# Simulated properties of MnVFeCl8, polymorph F3 (part 2 of 4)

The nominal charges in MnVFeCl8 are Mn +2, V +4, Fe +2 and Cl -1. A structure search gave the polymorphs and their orderings their names. “The learned potential” is the interatomic potential of that search. PET-MAD and PET-OMat are open learned potentials, and are named wherever they're used. Our DFT code, like VASP, is a plane-wave DFT code. These logs supplement a report on the compound, whose other calculations supply the inputs that aren't derived here.

F3-11, an ordering of polymorph F3, as relaxed in r²SCAN+rVV10 with no U, in fractional coordinates:
P1; a 6.799, b 11.040, c 13.918, α 96.5, β 102.7, γ 95.9
Mn 0.552 0.624 0.929
Mn 0.440 0.376 0.071
Mn 0.053 0.124 0.929
Mn 0.945 0.876 0.070
V 0.317 0.124 0.195
V 0.569 0.124 0.439
V 0.815 0.624 0.194
V 0.932 0.375 0.557
Fe 0.677 0.875 0.803
Fe 0.439 0.873 0.558
Fe 0.178 0.375 0.804
Fe 0.069 0.627 0.440
Cl 0.781 0.889 0.654
Cl 0.693 0.088 0.843
Cl 0.303 0.910 0.157
Cl 0.826 0.839 0.218
Cl 0.418 0.655 0.525
Cl 0.663 0.138 0.286
Cl 0.339 0.863 0.713
Cl 0.179 0.161 0.781
Cl 0.558 0.902 0.416
Cl 0.442 0.094 0.580
Cl 0.420 0.145 0.039
Cl 0.461 0.606 0.099
Cl 0.222 0.108 0.345
Cl 0.591 0.346 0.477
Cl 0.578 0.855 0.963
Cl 0.535 0.394 0.901
Cl 0.278 0.389 0.654
Cl 0.193 0.588 0.843
Cl 0.802 0.411 0.156
Cl 0.326 0.339 0.220
Cl 0.909 0.153 0.523
Cl 0.161 0.636 0.287
Cl 0.838 0.362 0.714
Cl 0.679 0.661 0.782
Cl 0.061 0.404 0.418
Cl 0.945 0.596 0.582
Cl 0.920 0.644 0.039
Cl 0.964 0.106 0.099
Cl 0.721 0.611 0.344
Cl 0.087 0.844 0.476
Cl 0.076 0.354 0.962
Cl 0.036 0.894 0.900
Mn has 6 Cl at 2.43–2.61 Å; V has 6 Cl at 2.32–2.46 Å; Fe has 6 Cl at 2.34–2.49 Å.
By those neighbours, the Mn polyhedra share edges with one another and form chains; the V polyhedra share edges with one another and form isolated groups; the Fe polyhedra share edges with one another and form isolated groups. All the bonds between cations and anions together form sheets.

F3-1, one ordering of polymorph F3, as relaxed in r²SCAN+rVV10 with no U, in fractional coordinates:
P-1; a 6.166, b 6.760, c 13.952, α 90.9, β 102.7, γ 116.7
Mn 2i 0.822 0.069 0.070
V 2i 0.560 0.809 0.806
Fe 2i 0.695 0.448 0.439
Cl 2i 0.333 0.111 0.344
Cl 2i 0.215 0.393 0.156
Cl 2i 0.334 0.013 0.782
Cl 2i 0.928 0.240 0.476
Cl 2i 0.201 0.475 0.714
Cl 2i 0.536 0.346 0.582
Cl 2i 0.437 0.725 0.962
Cl 2i 0.931 0.145 0.901
Mn has 6 Cl at 2.43–2.59 Å; V has 6 Cl at 2.33–2.46 Å; Fe has 6 Cl at 2.35–2.44 Å.
By those neighbours, the Mn polyhedra share edges with one another and form chains; no two V share an anion; the Fe polyhedra share edges with one another and form chains. All the bonds between cations and anions together form sheets.

A calculation below may use another cell or other axes, or relax the structure again.

## Vibrations at the zone centre, in DFT: polymorph F3 of MnVFeCl8

Polymorph F3 of MnVFeCl8 has several orderings, and each that is calculated stands for those nearest to it. At 300 K, ordering F3-11 (P1) stands for 64% and ordering F3-1 (P-1) stands for 36% of the polymorph.

### Ordering F3-11 (P1)

#### The relaxed cell

A calculation with spin can converge on a state that isn't the lowest. With a U, here 3.98 eV on Fe, 2.82 eV on Mn and 4.14 eV on V, several fillings of a partly filled shell can each be self-consistent too. So a single point in r²SCAN+rVV10+U came before the relaxation, on a coarse k-mesh and with scf.lower_state_search set to standard. At that setting our DFT code can try other magnetic orders of the same cell and keep a lower one. It doesn't always try any, and no setting proves that a state is the lowest.

That run ended at an energy of -79916.0989 eV, with a net moment of -8.00 μB in its cell. It left the order that it started from, going from parallel moments on 4 V, 4 Mn and 4 Fe to opposed moments (4 Fe up, 4 V and 4 Mn down). The relaxed cell has a net moment of -8.00 μB, with opposed moments (4 Fe up, 4 V and 4 Mn down). The table has each atom that was given a starting moment or ended either run with at least 0.3 μB. These moments needn't add up to the cell's.

| Atom | Start (μB) | After the single point (μB) | Relaxed (μB) |
|---|---:|---:|---:|
| V1 | 1.74 | -1.80 | -1.82 |
| V2 | 1.74 | -1.79 | -1.82 |
| V3 | 1.74 | -1.80 | -1.82 |
| V4 | 1.74 | -1.79 | -1.83 |
| Mn1 | 4.37 | -4.45 | -4.46 |
| Mn2 | 4.37 | -4.44 | -4.47 |
| Mn3 | 4.37 | -4.45 | -4.46 |
| Mn4 | 4.37 | -4.44 | -4.47 |
| Fe1 | 3.99 | 4.07 | 4.09 |
| Fe2 | 3.99 | 4.08 | 4.09 |
| Fe3 | 3.99 | 4.08 | 4.09 |
| Fe4 | 3.99 | 4.08 | 4.09 |

Frequencies are curvatures of the energy at its minimum, and a low one moves a lot with a small error in the structure. So the cell and the atoms were relaxed again with the settings that give the forces: r²SCAN+rVV10 with a Hubbard U of 3.98 eV on Fe, 2.82 eV on Mn and 4.14 eV on V in our DFT code, with projector-augmented waves up to 500 eV and a mesh of 5×3×2 k-points through Γ. All the runs here are without spin–orbit coupling. Our DFT code's steps follow, between which the energy can also shift slightly as the basis follows the cell. The aim was forces under 0.004 eV/Å and stresses under 0.01 GPa.

| Step | Energy above the lowest (meV/atom) | Largest force component (eV/Å) | Pressure (GPa) |
| --- | --- | --- | --- |
| 1 | 3.465 | 0.3256 | 1.566 |
| 2 | 0.830 | 0.1992 | -0.388 |
| 3 | 0.434 | 0.1809 | 0.019 |
| 4 | 0.005 | 0.0160 | 0.006 |
| 5 | 0.000 | 0.0049 | 0.001 |
| 6 | 0.000 | 0.0008 | 0.000 |

The volume went from 22.814 to 23.361 Å³ per atom. The total energy at rest is -1816.2785 eV per atom, which compares only with runs of the same build and settings and the same U. The space group is P1 and the point group 1. The gap on this mesh is 2.00 eV. The primitive cell that it returned, averaged over that symmetry, has these vectors, as rows in Å. They fix the Cartesian axes x, y and z of every tensor below:

```
 6.8345   0.0253   0.0137
-1.0952  11.0826  -0.0103
-3.0579  -1.9413  13.5608
```

| Atom | Fractional coordinates in the primitive cell | Moment (μB) |
| --- | --- | --- |
| Cl1 | 0.77888 0.88865 0.65431 | 0.20 |
| Cl2 | 0.69256 0.08804 0.84269 | 0.08 |
| Cl3 | 0.30439 0.91018 0.15582 | 0.01 |
| Cl4 | 0.82461 0.83950 0.21897 | 0.00 |
| Cl5 | 0.41698 0.65451 0.52537 | 0.20 |
| Cl6 | 0.66365 0.13803 0.28704 | 0.03 |
| Cl7 | 0.33845 0.86242 0.71338 | 0.20 |
| Cl8 | 0.17987 0.16159 0.78210 | 0.08 |
| Cl9 | 0.55868 0.90096 0.41660 | 0.12 |
| Cl10 | 0.44121 0.09294 0.58147 | 0.12 |
| Cl11 | 0.41858 0.14451 0.03827 | -0.02 |
| Cl12 | 0.46160 0.60661 0.09800 | -0.03 |
| Cl13 | 0.22353 0.10904 0.34507 | 0.05 |
| Cl14 | 0.59036 0.34681 0.47695 | 0.04 |
| Cl15 | 0.57640 0.85565 0.96141 | 0.04 |
| Cl16 | 0.53304 0.39299 0.90041 | 0.04 |
| Cl17 | 0.27899 0.38957 0.65466 | 0.13 |
| Cl18 | 0.19190 0.58774 0.84325 | 0.08 |
| Cl19 | 0.80334 0.40996 0.15609 | 0.01 |
| Cl20 | 0.32313 0.33944 0.21942 | 0.00 |
| Cl21 | 0.91341 0.15198 0.52414 | 0.04 |
| Cl22 | 0.16366 0.63589 0.28762 | 0.10 |
| Cl23 | 0.83881 0.36105 0.71371 | 0.13 |
| Cl24 | 0.67844 0.66132 0.78221 | 0.08 |
| Cl25 | 0.06163 0.40518 0.41777 | 0.13 |
| Cl26 | 0.94534 0.59747 0.58242 | 0.11 |
| Cl27 | 0.91864 0.64388 0.03835 | -0.02 |
| Cl28 | 0.96186 0.10629 0.09772 | -0.03 |
| Cl29 | 0.72389 0.61079 0.34519 | 0.12 |
| Cl30 | 0.08823 0.84449 0.47589 | 0.20 |
| Cl31 | 0.07593 0.35517 0.96136 | 0.04 |
| Cl32 | 0.03279 0.89269 0.89997 | 0.04 |
| V1 | 0.31659 0.12389 0.19329 | -1.82 |
| V2 | 0.57055 0.12288 0.44097 | -1.82 |
| V3 | 0.81719 0.62380 0.19389 | -1.82 |
| V4 | 0.93419 0.37606 0.55822 | -1.83 |
| Mn1 | 0.55040 0.62443 0.92795 | -4.46 |
| Mn2 | 0.44160 0.37686 0.07063 | -4.47 |
| Mn3 | 0.05067 0.12368 0.92741 | -4.46 |
| Mn4 | 0.94277 0.87611 0.07004 | -4.47 |
| Fe1 | 0.67712 0.87438 0.80399 | 4.09 |
| Fe2 | 0.43687 0.87242 0.55841 | 4.09 |
| Fe3 | 0.17877 0.37461 0.80483 | 4.09 |
| Fe4 | 0.06944 0.62651 0.44050 | 4.09 |

The spins are collinear and not all parallel, with 8.0 μB in the cell: opposed moments (4 Fe up, 4 V and 4 Mn down), reached from a parallel start; the magnetic calculations found this polymorph's lowest order in another arrangement of its atoms, so it isn't used here.

The U is the same as in the magnetic calculations, where it is calculated by linear response. A U belongs to its program's projectors, so this one is our DFT code's alone.

The tensors are averaged over the crystal's symmetry without its spins, which this order may break slightly.

#### Displaced cells and force constants

Each atom that symmetry doesn't relate to an earlier one was moved by 0.015 Å, in as many directions as its site's symmetry needs, and in both senses unless symmetry turns one into the other. That takes 264 cells, where there would be 264 without symmetry. Our DFT code returned these energies in eV (at zero smearing) and forces along x, y and z in eV/Å, with the shifts in Å:

```
at rest; energy -79916.253450
Cl1 -0.00011 -0.00006 -0.00004
Cl2 0.00011 -0.00006 -0.00006
Cl3 0.00015 0.00005 -0.00018
Cl4 0.00028 0.00015 0.00017
Cl5 0.00001 0.00005 -0.00007
Cl6 0.00024 -0.00012 0.00028
Cl7 -0.00010 -0.00005 -0.00006
Cl8 0.00014 0.00025 0.00000
Cl9 -0.00025 -0.00011 0.00002
Cl10 0.00005 0.00017 0.00003
Cl11 0.00000 -0.00020 -0.00020
Cl12 0.00014 0.00009 -0.00002
Cl13 0.00015 0.00003 -0.00032
Cl14 -0.00038 -0.00029 0.00051
Cl15 -0.00007 0.00008 -0.00022
Cl16 0.00003 0.00011 -0.00003
Cl17 -0.00005 -0.00040 0.00011
Cl18 0.00001 -0.00001 -0.00001
Cl19 0.00010 -0.00001 0.00018
Cl20 0.00032 0.00017 -0.00043
Cl21 0.00042 -0.00001 -0.00033
Cl22 -0.00029 0.00010 0.00008
Cl23 -0.00019 0.00019 -0.00012
Cl24 0.00003 0.00023 0.00000
Cl25 -0.00013 -0.00025 0.00001
Cl26 0.00001 -0.00033 0.00020
Cl27 -0.00009 -0.00001 -0.00012
Cl28 -0.00004 0.00006 -0.00005
Cl29 0.00031 -0.00004 0.00023
Cl30 0.00009 -0.00003 -0.00003
Cl31 -0.00021 -0.00009 -0.00009
Cl32 0.00025 0.00003 -0.00010
V1 -0.00078 -0.00018 0.00051
V2 0.00007 0.00030 -0.00027
V3 -0.00043 0.00020 -0.00017
V4 0.00052 0.00042 -0.00037
Mn1 -0.00009 -0.00026 0.00008
Mn2 0.00001 -0.00001 0.00047
Mn3 -0.00012 0.00001 0.00003
Mn4 -0.00004 -0.00030 0.00043
Fe1 -0.00011 0.00003 0.00009
Fe2 0.00001 -0.00013 -0.00007
Fe3 -0.00001 0.00004 0.00019
Fe4 0.00008 0.00016 -0.00031

Cl1 moved by 0.01500 0.00006 0.00003; energy -79916.252622
Cl1 -0.10968 -0.00937 0.01439
Cl2 0.00015 -0.00308 -0.00350
Cl3 0.00031 0.00008 0.00011
Cl4 0.00017 0.00020 0.00038
Cl5 0.00328 0.00580 0.00377
Cl6 0.00015 -0.00029 0.00051
Cl7 0.02184 0.00311 -0.00753
Cl8 0.00030 0.00179 0.00056
Cl9 -0.00218 -0.00122 0.00266
Cl10 0.00357 -0.00712 0.00324
Cl11 0.00004 -0.00017 0.00008
Cl12 0.00019 0.00017 0.00015
Cl13 0.00003 0.00005 -0.00003
Cl14 -0.00073 -0.00047 0.00040
Cl15 0.00021 0.00053 -0.00102
Cl16 0.00015 0.00025 0.00016
Cl17 0.00011 -0.00039 -0.00014
Cl18 -0.00004 0.00018 0.00004
Cl19 0.00012 0.00011 0.00033
Cl20 0.00031 0.00019 -0.00033
Cl21 -0.00009 0.00079 -0.00092
Cl22 -0.00020 0.00013 0.00028
Cl23 -0.00026 0.00028 -0.00027
Cl24 -0.00067 0.00310 -0.00135
Cl25 0.00021 0.00020 -0.00029
Cl26 0.00097 -0.00187 -0.00093
Cl27 -0.00021 -0.00013 0.00013
Cl28 -0.00011 0.00019 0.00026
Cl29 0.00050 0.00021 0.00066
Cl30 0.00469 0.00106 -0.00037
Cl31 -0.00025 -0.00002 0.00010
Cl32 -0.00037 -0.00049 0.00485
V1 -0.00074 -0.00019 -0.00005
V2 0.00200 0.00084 -0.00080
V3 -0.00042 0.00001 -0.00084
V4 0.00078 0.00056 0.00009
Mn1 -0.00007 -0.00057 -0.00030
Mn2 -0.00005 -0.00012 0.00013
Mn3 0.00024 -0.00092 -0.00113
Mn4 0.00088 0.00003 -0.00048
Fe1 0.03120 0.00854 -0.03394
Fe2 0.04527 0.00079 0.02094
Fe3 0.00015 -0.00100 0.00024
Fe4 -0.00172 -0.00174 -0.00027

Cl1 moved by -0.01500 -0.00006 -0.00003; energy -79916.252607
Cl1 0.11314 0.00962 -0.01363
Cl2 0.00010 0.00294 0.00334
Cl3 0.00000 0.00003 -0.00048
Cl4 0.00040 0.00011 -0.00005
Cl5 -0.00325 -0.00578 -0.00395
Cl6 0.00031 0.00005 0.00005
Cl7 -0.02258 -0.00332 0.00765
Cl8 -0.00003 -0.00126 -0.00055
Cl9 0.00171 0.00100 -0.00256
Cl10 -0.00354 0.00760 -0.00323
Cl11 -0.00005 -0.00022 -0.00048
Cl12 0.00008 0.00002 -0.00019
Cl13 0.00027 0.00002 -0.00061
Cl14 -0.00003 -0.00011 0.00063
Cl15 -0.00035 -0.00036 0.00057
Cl16 -0.00009 -0.00002 -0.00023
Cl17 -0.00021 -0.00041 0.00037
Cl18 0.00008 -0.00018 -0.00006
Cl19 0.00008 -0.00012 0.00003
Cl20 0.00034 0.00015 -0.00053
Cl21 0.00092 -0.00080 0.00024
Cl22 -0.00038 0.00008 -0.00012
Cl23 -0.00012 0.00009 0.00004
Cl24 0.00079 -0.00256 0.00130
Cl25 -0.00048 -0.00071 0.00030
Cl26 -0.00093 0.00117 0.00132
Cl27 0.00003 0.00011 -0.00037
Cl28 0.00002 -0.00008 -0.00035
Cl29 0.00012 -0.00028 -0.00021
Cl30 -0.00448 -0.00115 0.00026
Cl31 -0.00017 -0.00017 -0.00027
Cl32 0.00083 0.00055 -0.00504
V1 -0.00082 -0.00017 0.00107
V2 -0.00184 -0.00022 0.00027
V3 -0.00045 0.00038 0.00052
V4 0.00026 0.00028 -0.00084
Mn1 -0.00014 0.00004 0.00047
Mn2 0.00007 0.00009 0.00083
Mn3 -0.00045 0.00094 0.00119
Mn4 -0.00095 -0.00063 0.00134
Fe1 -0.03168 -0.00881 0.03552
Fe2 -0.04819 -0.00107 -0.02335
Fe3 -0.00017 0.00107 0.00014
Fe4 0.00187 0.00210 -0.00034

Cl1 moved by -0.00148 0.01493 -0.00001; energy -79916.253186
Cl1 0.00132 -0.03517 0.01239
Cl2 -0.00279 0.00281 0.00675
Cl3 0.00009 -0.00014 -0.00043
Cl4 0.00033 0.00006 -0.00002
Cl5 0.00493 0.00302 0.00372
Cl6 0.00033 0.00008 -0.00010
Cl7 0.00088 -0.00256 0.00083
Cl8 0.00054 0.00093 0.00039
Cl9 -0.00067 -0.00005 -0.00308
Cl10 -0.00552 0.00691 -0.00426
Cl11 -0.00003 -0.00015 -0.00031
Cl12 0.00014 0.00018 -0.00016
Cl13 0.00016 0.00011 -0.00089
Cl14 -0.00012 0.00003 0.00068
Cl15 -0.00002 0.00024 -0.00068
Cl16 0.00026 0.00060 -0.00013
Cl17 -0.00004 -0.00040 0.00031
Cl18 0.00036 0.00036 0.00016
Cl19 0.00010 0.00008 0.00014
Cl20 0.00034 0.00033 -0.00052
Cl21 0.00081 0.00144 -0.00092
Cl22 -0.00030 0.00005 0.00010
Cl23 -0.00012 0.00015 0.00003
Cl24 0.00419 0.00973 -0.00792
Cl25 0.00002 0.00008 0.00008
Cl26 -0.00111 0.00224 0.00094
Cl27 -0.00020 0.00001 -0.00062
Cl28 -0.00004 -0.00010 -0.00016
Cl29 0.00057 -0.00004 0.00020
Cl30 -0.00057 -0.00054 -0.00027
Cl31 -0.00015 0.00002 -0.00011
Cl32 -0.00026 -0.00058 -0.00177
V1 -0.00085 -0.00028 0.00110
V2 -0.00129 -0.00075 0.00146
V3 -0.00057 0.00017 0.00027
V4 0.00010 -0.00035 -0.00065
Mn1 -0.00097 -0.00044 0.00137
Mn2 -0.00006 -0.00025 0.00068
Mn3 -0.00078 0.00033 -0.00012
Mn4 0.00009 -0.00004 0.00105
Fe1 0.00336 0.00660 -0.00694
Fe2 -0.00118 0.00474 -0.00169
Fe3 -0.00015 -0.00063 -0.00018
Fe4 -0.00110 0.00118 -0.00072

Cl1 moved by 0.00148 -0.01493 0.00001; energy -79916.253187
Cl1 -0.00188 0.03504 -0.01238
Cl2 0.00294 -0.00291 -0.00675
Cl3 0.00022 0.00024 0.00006
Cl4 0.00023 0.00024 0.00035
Cl5 -0.00498 -0.00297 -0.00393
Cl6 0.00014 -0.00031 0.00066
Cl7 -0.00095 0.00248 -0.00099
Cl8 -0.00025 -0.00042 -0.00038
Cl9 0.00016 -0.00019 0.00315
Cl10 0.00544 -0.00642 0.00422
Cl11 0.00002 -0.00024 -0.00008
Cl12 0.00014 0.00001 0.00012
Cl13 0.00013 -0.00004 0.00025
Cl14 -0.00064 -0.00060 0.00035
Cl15 -0.00011 -0.00006 0.00023
Cl16 -0.00020 -0.00037 0.00006
Cl17 -0.00006 -0.00040 -0.00008
Cl18 -0.00034 -0.00037 -0.00019
Cl19 0.00010 -0.00008 0.00023
Cl20 0.00030 0.00001 -0.00034
Cl21 0.00005 -0.00141 0.00022
Cl22 -0.00028 0.00016 0.00006
Cl23 -0.00026 0.00023 -0.00027
Cl24 -0.00424 -0.00950 0.00815
Cl25 -0.00028 -0.00059 -0.00007
Cl26 0.00120 -0.00303 -0.00057
Cl27 0.00002 -0.00003 0.00040
Cl28 -0.00004 0.00021 0.00007
Cl29 0.00004 -0.00003 0.00026
Cl30 0.00076 0.00047 0.00023
Cl31 -0.00027 -0.00021 -0.00006
Cl32 0.00074 0.00064 0.00155
V1 -0.00071 -0.00008 -0.00008
V2 0.00142 0.00137 -0.00199
V3 -0.00029 0.00023 -0.00061
V4 0.00095 0.00118 -0.00009
Mn1 0.00079 -0.00010 -0.00122
Mn2 0.00008 0.00023 0.00027
Mn3 0.00054 -0.00031 0.00018
Mn4 -0.00017 -0.00056 -0.00020
Fe1 -0.00337 -0.00634 0.00686
Fe2 0.00153 -0.00502 0.00170
Fe3 0.00013 0.00071 0.00057
Fe4 0.00127 -0.00086 0.00009

Cl1 moved by -0.00327 -0.00207 0.01449; energy -79916.252612
Cl1 0.04082 0.02080 -0.10436
Cl2 -0.00354 0.00969 0.00914
Cl3 0.00044 0.00052 0.00106
Cl4 0.00004 -0.00028 0.00139
Cl5 0.00401 0.00461 0.00248
Cl6 0.00033 -0.00059 0.00173
Cl7 -0.01177 -0.00020 -0.00603
Cl8 0.00061 0.00103 -0.00054
Cl9 0.00268 -0.00536 0.01447
Cl10 0.00267 -0.00460 0.00132
Cl11 -0.00010 -0.00003 0.00096
Cl12 0.00032 -0.00025 0.00098
Cl13 0.00027 -0.00037 0.00150
Cl14 -0.00062 -0.00082 0.00010
Cl15 -0.00105 -0.00186 0.00404
Cl16 -0.00044 -0.00038 0.00007
Cl17 -0.00020 -0.00016 -0.00138
Cl18 -0.00058 -0.00092 -0.00051
Cl19 0.00026 0.00028 0.00077
Cl20 0.00016 0.00018 0.00025
Cl21 0.00018 -0.00185 0.00015
Cl22 -0.00003 0.00008 0.00144
Cl23 -0.00022 0.00026 -0.00157
Cl24 -0.00337 -0.01259 0.00595
Cl25 0.00017 0.00052 -0.00024
Cl26 0.00005 0.00121 -0.00001
Cl27 -0.00002 -0.00067 0.00152
Cl28 0.00044 0.00038 0.00134
Cl29 0.00059 -0.00007 0.00189
Cl30 0.00071 0.00176 0.00301
Cl31 0.00008 0.00027 -0.00009
Cl32 0.00414 -0.00015 0.00963
V1 -0.00100 -0.00022 -0.00317
V2 0.00033 0.00433 -0.00272
V3 -0.00037 0.00057 -0.00379
V4 0.00060 0.00033 0.00226
Mn1 0.00112 0.00196 -0.00202
Mn2 -0.00009 -0.00017 -0.00089
Mn3 -0.00240 -0.00227 -0.00124
Mn4 -0.00056 0.00027 -0.00345
Fe1 -0.02935 -0.01117 0.05386
Fe2 -0.00374 -0.00191 0.01082
Fe3 0.00032 0.00035 0.00257
Fe4 -0.00188 -0.00253 -0.00271

Cl1 moved by 0.00327 0.00207 -0.01449; energy -79916.252637
Cl1 -0.03776 -0.01989 0.10002
Cl2 0.00366 -0.00957 -0.00909
Cl3 -0.00013 -0.00041 -0.00142
Cl4 0.00052 0.00058 -0.00104
Cl5 -0.00396 -0.00449 -0.00257
Cl6 0.00014 0.00035 -0.00115
Cl7 0.01147 0.00011 0.00577
Cl8 -0.00034 -0.00054 0.00052
Cl9 -0.00332 0.00525 -0.01487
Cl10 -0.00256 0.00489 -0.00120
Cl11 0.00009 -0.00036 -0.00135
Cl12 -0.00004 0.00043 -0.00101
Cl13 0.00003 0.00043 -0.00212
Cl14 -0.00014 0.00024 0.00092
Cl15 0.00090 0.00200 -0.00440
Cl16 0.00049 0.00060 -0.00014
Cl17 0.00010 -0.00064 0.00159
Cl18 0.00060 0.00090 0.00048
Cl19 -0.00007 -0.00028 -0.00040
Cl20 0.00048 0.00016 -0.00110
Cl21 0.00067 0.00187 -0.00083
Cl22 -0.00055 0.00012 -0.00125
Cl23 -0.00016 0.00012 0.00132
Cl24 0.00338 0.01278 -0.00587
Cl25 -0.00043 -0.00101 0.00026
Cl26 -0.00002 -0.00187 0.00043
Cl27 -0.00016 0.00065 -0.00174
Cl28 -0.00052 -0.00027 -0.00142
Cl29 0.00003 0.00000 -0.00142
Cl30 -0.00041 -0.00181 -0.00313
Cl31 -0.00049 -0.00045 -0.00009
Cl32 -0.00352 0.00019 -0.00955
V1 -0.00056 -0.00015 0.00415
V2 -0.00018 -0.00370 0.00213
V3 -0.00050 -0.00017 0.00342
V4 0.00044 0.00050 -0.00298
Mn1 -0.00129 -0.00246 0.00216
Mn2 0.00011 0.00014 0.00183
Mn3 0.00213 0.00226 0.00131
Mn4 0.00048 -0.00086 0.00427
Fe1 0.02641 0.01018 -0.04927
Fe2 0.00334 0.00163 -0.01108
Fe3 -0.00034 -0.00025 -0.00216
Fe4 0.00202 0.00284 0.00206

Cl2 moved by 0.01500 0.00006 0.00003; energy -79916.252820
Cl1 -0.00010 -0.00291 -0.00409
Cl2 -0.08447 0.01095 -0.02642
Cl3 0.00037 -0.00002 0.00018
Cl4 0.00018 0.00009 0.00020
Cl5 -0.00002 0.00035 0.00025
Cl6 0.00011 -0.00017 0.00058
Cl7 0.00387 0.00662 0.00700
Cl8 0.01132 0.00354 -0.00243
Cl9 -0.00043 -0.00023 0.00030
Cl10 -0.00033 -0.00006 0.00133
Cl11 0.00195 -0.00007 -0.00142
Cl12 0.00028 0.00042 -0.00008
Cl13 0.00026 -0.00008 0.00018
Cl14 -0.00040 -0.00036 0.00046
Cl15 -0.00060 0.00574 -0.00340
Cl16 0.00063 -0.00023 -0.00006
Cl17 -0.00008 -0.00002 -0.00050
Cl18 0.00035 0.00043 0.00003
Cl19 0.00010 0.00013 0.00030
Cl20 0.00042 0.00012 -0.00031
Cl21 0.00028 -0.00011 -0.00031
Cl22 -0.00026 0.00010 0.00031
Cl23 -0.00048 0.00042 -0.00049
Cl24 0.00022 0.00132 -0.00012
Cl25 -0.00015 -0.00014 -0.00002
Cl26 0.00001 -0.00016 0.00027
Cl27 -0.00054 -0.00002 -0.00011
Cl28 0.00040 -0.00078 0.00416
Cl29 0.00033 -0.00004 0.00047
Cl30 0.00022 0.00013 0.00025
Cl31 0.00143 0.00310 0.00085
Cl32 0.00772 -0.01372 0.00380
V1 -0.00145 -0.00032 0.00004
V2 0.00050 0.00077 -0.00129
V3 -0.00039 0.00007 -0.00061
V4 0.00083 0.00031 -0.00011
Mn1 -0.00019 -0.00135 0.00000
Mn2 -0.00064 -0.00013 0.00005
Mn3 0.04610 0.00432 0.02469
Mn4 0.00174 0.00075 -0.00064
Fe1 0.00927 -0.01603 -0.00157
Fe2 0.00154 -0.00020 -0.00211
Fe3 0.00027 -0.00233 0.00122
Fe4 -0.00013 -0.00023 -0.00083

Cl2 moved by -0.01500 -0.00006 -0.00003; energy -79916.252831
Cl1 -0.00015 0.00280 0.00405
Cl2 0.08199 -0.01158 0.02440
Cl3 -0.00007 0.00012 -0.00056
Cl4 0.00038 0.00022 0.00013
Cl5 0.00005 -0.00026 -0.00039
Cl6 0.00036 -0.00007 -0.00002
Cl7 -0.00407 -0.00683 -0.00722
Cl8 -0.01102 -0.00287 0.00234
Cl9 -0.00007 0.00000 -0.00025
Cl10 0.00043 0.00040 -0.00126
Cl11 -0.00203 -0.00033 0.00108
Cl12 0.00000 -0.00023 0.00005
Cl13 0.00003 0.00014 -0.00081
Cl14 -0.00036 -0.00022 0.00057
Cl15 0.00052 -0.00552 0.00294
Cl16 -0.00058 0.00048 0.00000
Cl17 -0.00003 -0.00078 0.00072
Cl18 -0.00032 -0.00043 -0.00005
Cl19 0.00009 -0.00014 0.00007
Cl20 0.00022 0.00022 -0.00055
Cl21 0.00057 0.00009 -0.00037
Cl22 -0.00032 0.00011 -0.00014
Cl23 0.00010 -0.00004 0.00024
Cl24 -0.00015 -0.00084 0.00012
Cl25 -0.00011 -0.00037 0.00003
Cl26 0.00002 -0.00051 0.00013
Cl27 0.00036 0.00000 -0.00012
Cl28 -0.00051 0.00089 -0.00425
Cl29 0.00029 -0.00003 -0.00001
Cl30 -0.00004 -0.00019 -0.00030
Cl31 -0.00184 -0.00327 -0.00101
Cl32 -0.00711 0.01353 -0.00392
V1 -0.00010 -0.00003 0.00096
V2 -0.00036 -0.00016 0.00075
V3 -0.00047 0.00032 0.00027
V4 0.00021 0.00052 -0.00062
Mn1 0.00000 0.00080 0.00016
Mn2 0.00067 0.00010 0.00089
Mn3 -0.04349 -0.00387 -0.02272
Mn4 -0.00181 -0.00136 0.00150
Fe1 -0.00975 0.01631 0.00182
Fe2 -0.00155 -0.00005 0.00197
Fe3 -0.00028 0.00236 -0.00083
Fe4 0.00029 0.00056 0.00021

Cl2 moved by -0.00148 0.01493 -0.00001; energy -79916.252678
Cl1 -0.00310 0.00278 0.00989
Cl2 0.01974 -0.10041 -0.01067
Cl3 0.00015 -0.00124 -0.00078
Cl4 0.00025 0.00043 -0.00011
Cl5 0.00042 0.00049 0.00044
Cl6 0.00035 -0.00028 0.00059
Cl7 0.00689 0.00427 0.00785
Cl8 0.00175 0.00262 -0.00155
Cl9 -0.00030 -0.00104 0.00074
Cl10 0.00023 -0.00105 -0.00065
Cl11 -0.00042 -0.00069 0.00150
Cl12 0.00053 0.00136 0.00002
Cl13 0.00014 -0.00018 0.00018
Cl14 -0.00049 -0.00028 0.00028
Cl15 0.00378 0.01260 -0.00959
Cl16 -0.00071 0.00373 0.00031
Cl17 0.00018 -0.00002 -0.00074
Cl18 0.00039 0.00270 0.00034
Cl19 0.00023 0.00096 0.00057
Cl20 0.00025 0.00014 0.00001
Cl21 0.00034 -0.00019 -0.00036
Cl22 -0.00027 0.00022 0.00038
Cl23 0.00049 0.00168 -0.00184
Cl24 0.00014 0.00483 -0.00142
Cl25 0.00008 0.00042 -0.00031
Cl26 0.00001 0.00047 0.00021
Cl27 -0.00027 0.00079 -0.00084
Cl28 0.00031 -0.00216 0.00126
Cl29 0.00043 0.00008 0.00054
Cl30 0.00034 0.00032 0.00060
Cl31 0.00382 0.00470 0.00175
Cl32 -0.01243 0.00668 -0.00692
V1 -0.00109 0.00156 -0.00134
V2 -0.00017 0.00118 -0.00021
V3 -0.00069 -0.00119 -0.00033
V4 0.00019 -0.00060 0.00156
Mn1 -0.00137 -0.00509 0.00113
Mn2 -0.00103 -0.00124 -0.00165
Mn3 -0.00999 0.00420 -0.00505
Mn4 0.00073 0.00092 0.00394
Fe1 -0.00752 0.06027 0.01300
Fe2 -0.00107 0.00214 -0.00370
Fe3 -0.00075 -0.00575 0.00221
Fe4 -0.00047 -0.00113 -0.00129

Cl2 moved by 0.00148 -0.01493 0.00001; energy -79916.252652
Cl1 0.00295 -0.00291 -0.01011
Cl2 -0.01993 0.10599 0.01203
Cl3 0.00015 0.00137 0.00041
Cl4 0.00031 -0.00012 0.00045
Cl5 -0.00040 -0.00040 -0.00059
Cl6 0.00012 0.00005 -0.00004
Cl7 -0.00723 -0.00444 -0.00811
Cl8 -0.00155 -0.00222 0.00158
Cl9 -0.00021 0.00083 -0.00070
Cl10 -0.00014 0.00140 0.00072
Cl11 0.00041 0.00029 -0.00193
Cl12 -0.00025 -0.00118 -0.00005
Cl13 0.00016 0.00025 -0.00083
Cl14 -0.00027 -0.00030 0.00074
Cl15 -0.00405 -0.01272 0.00942
Cl16 0.00071 -0.00341 -0.00036
Cl17 -0.00029 -0.00079 0.00097
Cl18 -0.00037 -0.00273 -0.00037
Cl19 -0.00003 -0.00097 -0.00020
Cl20 0.00039 0.00019 -0.00088
Cl21 0.00050 0.00018 -0.00032
Cl22 -0.00031 -0.00001 -0.00022
Cl23 -0.00083 -0.00127 0.00157
Cl24 -0.00006 -0.00445 0.00145
Cl25 -0.00034 -0.00093 0.00031
Cl26 0.00002 -0.00115 0.00019
Cl27 0.00010 -0.00080 0.00062
Cl28 -0.00044 0.00230 -0.00146
Cl29 0.00018 -0.00015 -0.00009
Cl30 -0.00017 -0.00039 -0.00066
Cl31 -0.00418 -0.00488 -0.00188
Cl32 0.01321 -0.00668 0.00687
V1 -0.00045 -0.00193 0.00240
V2 0.00032 -0.00058 -0.00031
V3 -0.00018 0.00159 0.00000
V4 0.00085 0.00145 -0.00229
Mn1 0.00119 0.00458 -0.00100
Mn2 0.00105 0.00125 0.00258
Mn3 0.00957 -0.00413 0.00502
Mn4 -0.00082 -0.00157 -0.00309
Fe1 0.00786 -0.06557 -0.01432
Fe2 0.00110 -0.00241 0.00360
Fe3 0.00072 0.00591 -0.00182
Fe4 0.00064 0.00147 0.00068

Cl2 moved by -0.00327 -0.00207 0.01449; energy -79916.253199
Cl1 -0.00300 0.00636 0.00870
Cl2 -0.00771 -0.00195 -0.03657
Cl3 0.00033 -0.00041 -0.00011
Cl4 0.00020 -0.00014 0.00042
Cl5 0.00038 0.00041 0.00034
Cl6 0.00032 -0.00019 0.00098
Cl7 0.00312 0.00348 0.00217
Cl8 -0.00236 -0.00127 -0.00035
Cl9 -0.00041 -0.00047 0.00043
Cl10 0.00019 -0.00045 0.00276
Cl11 -0.00179 -0.00003 0.00189
Cl12 0.00022 -0.00003 0.00014
Cl13 0.00034 -0.00024 0.00098
Cl14 -0.00028 -0.00028 0.00055
Cl15 -0.00182 -0.00959 0.00207
Cl16 -0.00010 0.00049 -0.00040
Cl17 0.00001 -0.00034 -0.00012
Cl18 -0.00008 -0.00014 -0.00036
Cl19 0.00018 0.00017 0.00029
Cl20 0.00039 0.00053 -0.00015
Cl21 0.00053 -0.00005 -0.00023
Cl22 -0.00026 0.00007 0.00058
Cl23 -0.00055 -0.00039 0.00000
Cl24 -0.00003 0.00180 -0.00026
Cl25 -0.00016 -0.00010 0.00012
Cl26 -0.00004 -0.00008 0.00042
Cl27 0.00000 -0.00018 -0.00003
Cl28 0.00318 -0.00130 0.00702
Cl29 0.00040 -0.00009 0.00077
Cl30 0.00032 0.00022 0.00024
Cl31 0.00089 0.00152 -0.00037
Cl32 0.00255 -0.00324 -0.00221
V1 -0.00226 0.00015 -0.00152
V2 0.00010 0.00101 -0.00212
V3 -0.00054 0.00030 -0.00101
V4 0.00053 0.00024 -0.00045
Mn1 -0.00063 0.00043 0.00145
Mn2 -0.00034 -0.00059 0.00053
Mn3 0.01141 0.00133 0.00770
Mn4 -0.00045 0.00126 0.00006
Fe1 -0.00066 0.00127 0.00760
Fe2 -0.00150 0.00004 -0.00223
Fe3 -0.00032 0.00079 0.00174
Fe4 -0.00027 -0.00031 -0.00145

Cl2 moved by 0.00327 0.00207 -0.01449; energy -79916.253201
Cl1 0.00287 -0.00665 -0.00893
Cl2 0.00804 0.00169 0.03651
Cl3 -0.00002 0.00051 -0.00027
Cl4 0.00036 0.00044 -0.00009
Cl5 -0.00035 -0.00031 -0.00048
Cl6 0.00015 -0.00004 -0.00042
Cl7 -0.00332 -0.00360 -0.00225
Cl8 0.00267 0.00177 0.00038
Cl9 -0.00009 0.00025 -0.00038
Cl10 -0.00013 0.00080 -0.00281
Cl11 0.00170 -0.00035 -0.00221
Cl12 0.00006 0.00022 -0.00017
Cl13 -0.00004 0.00030 -0.00161
Cl14 -0.00048 -0.00029 0.00048
Cl15 0.00164 0.00958 -0.00248
Cl16 0.00015 -0.00026 0.00033
Cl17 -0.00011 -0.00046 0.00035
Cl18 0.00010 0.00013 0.00033
Cl19 0.00002 -0.00018 0.00008
Cl20 0.00025 -0.00018 -0.00071
Cl21 0.00031 0.00004 -0.00044
Cl22 -0.00032 0.00013 -0.00041
Cl23 0.00018 0.00079 -0.00024
Cl24 0.00010 -0.00132 0.00026
Cl25 -0.00010 -0.00041 -0.00010
Cl26 0.00007 -0.00059 -0.00001
Cl27 -0.00018 0.00017 -0.00021
Cl28 -0.00317 0.00139 -0.00693
Cl29 0.00021 0.00002 -0.00031
Cl30 -0.00014 -0.00029 -0.00029
Cl31 -0.00131 -0.00172 0.00020
Cl32 -0.00212 0.00338 0.00196
V1 0.00067 -0.00050 0.00253
V2 0.00003 -0.00040 0.00158
V3 -0.00033 0.00009 0.00068
V4 0.00051 0.00060 -0.00029
Mn1 0.00044 -0.00097 -0.00128
Mn2 0.00036 0.00057 0.00042
Mn3 -0.01166 -0.00126 -0.00785
Mn4 0.00037 -0.00186 0.00082
Fe1 0.00036 -0.00086 -0.00730
Fe2 0.00153 -0.00029 0.00209
Fe3 0.00031 -0.00071 -0.00135
Fe4 0.00043 0.00063 0.00083

Cl3 moved by 0.01500 0.00006 0.00003; energy -79916.252864
Cl1 0.00005 -0.00011 0.00029
Cl2 0.00033 -0.00004 0.00017
Cl3 -0.07793 0.01798 -0.02215
Cl4 0.01143 0.00372 -0.00258
Cl5 -0.00003 -0.00004 -0.00009
Cl6 0.00286 0.00514 0.00611
Cl7 -0.00011 -0.00011 0.00021
Cl8 0.00007 0.00019 0.00002
Cl9 -0.00053 -0.00041 0.00129
Cl10 -0.00026 -0.00010 0.00024
Cl11 -0.00033 0.00519 -0.00267
Cl12 0.00077 -0.00043 -0.00008
Cl13 0.00028 -0.00224 -0.00451
Cl14 -0.00051 -0.00007 0.00070
Cl15 0.00216 0.00025 -0.00169
Cl16 0.00012 0.00040 -0.00014
Cl17 -0.00004 -0.00039 0.00027
Cl18 0.00001 0.00011 0.00007
Cl19 0.00041 0.00061 0.00025
Cl20 -0.00098 0.00062 -0.00268
Cl21 0.00054 0.00010 -0.00001
Cl22 -0.00055 0.00031 -0.00015
Cl23 -0.00015 0.00019 0.00003
Cl24 0.00014 0.00014 0.00002
Cl25 -0.00015 -0.00012 0.00003
Cl26 -0.00001 -0.00025 0.00018
Cl27 0.00149 0.00321 0.00065
Cl28 0.00466 -0.01239 0.00232
Cl29 0.00025 0.00035 -0.00038
Cl30 -0.00003 -0.00009 -0.00001
Cl31 -0.00062 -0.00005 -0.00014
Cl32 0.00080 -0.00083 0.00415
V1 0.01433 -0.02050 0.00342
V2 0.00196 0.00052 -0.00219
V3 -0.00016 -0.00246 0.00072
V4 0.00037 0.00009 -0.00074
Mn1 -0.00070 -0.00032 -0.00025
Mn2 -0.00002 -0.00107 0.00034
Mn3 0.00130 0.00096 -0.00063
Mn4 0.03898 0.00187 0.02074
Fe1 -0.00117 -0.00026 -0.00010
Fe2 0.00054 0.00035 -0.00087
Fe3 0.00001 -0.00009 -0.00006
Fe4 0.00044 0.00008 -0.00011

Cl3 moved by -0.01500 -0.00006 -0.00003; energy -79916.252847
Cl1 -0.00026 -0.00001 -0.00036
Cl2 -0.00011 -0.00007 -0.00028
Cl3 0.08061 -0.01755 0.02363
Cl4 -0.01091 -0.00355 0.00300
Cl5 0.00006 0.00014 -0.00006
Cl6 -0.00254 -0.00523 -0.00562
Cl7 -0.00010 0.00001 -0.00034
Cl8 0.00020 0.00031 -0.00002
Cl9 0.00002 0.00020 -0.00125
Cl10 0.00037 0.00045 -0.00017
Cl11 0.00024 -0.00556 0.00221
Cl12 -0.00048 0.00060 0.00005
Cl13 0.00004 0.00222 0.00409
Cl14 -0.00024 -0.00052 0.00033
Cl15 -0.00222 -0.00007 0.00121
Cl16 -0.00007 -0.00017 0.00008
Cl17 -0.00007 -0.00041 -0.00004
Cl18 0.00002 -0.00013 -0.00010
Cl19 -0.00021 -0.00065 0.00013
Cl20 0.00163 -0.00035 0.00190
Cl21 0.00030 -0.00012 -0.00067
Cl22 -0.00004 -0.00011 0.00032
Cl23 -0.00022 0.00019 -0.00027
Cl24 -0.00007 0.00031 -0.00001
Cl25 -0.00012 -0.00039 -0.00002
Cl26 0.00003 -0.00042 0.00022
Cl27 -0.00168 -0.00324 -0.00089
Cl28 -0.00474 0.01280 -0.00242
Cl29 0.00037 -0.00042 0.00084
Cl30 0.00021 0.00002 -0.00004
Cl31 0.00019 -0.00014 -0.00005
Cl32 -0.00030 0.00090 -0.00433
V1 -0.01538 0.02007 -0.00262
V2 -0.00195 0.00006 0.00169
V3 -0.00072 0.00290 -0.00105
V4 0.00067 0.00076 0.00001
Mn1 0.00051 -0.00020 0.00041
Mn2 0.00003 0.00103 0.00058
Mn3 -0.00150 -0.00093 0.00063
Mn4 -0.04167 -0.00288 -0.02166
Fe1 0.00095 0.00031 0.00029
Fe2 -0.00051 -0.00060 0.00074
Fe3 -0.00003 0.00017 0.00045
Fe4 -0.00028 0.00026 -0.00051

Cl3 moved by -0.00148 0.01493 -0.00001; energy -79916.252542
Cl1 -0.00009 -0.00024 0.00040
Cl2 0.00003 -0.00138 -0.00075
Cl3 0.02643 -0.12030 -0.01437
Cl4 0.00216 0.00202 -0.00118
Cl5 0.00000 0.00010 -0.00013
Cl6 0.00698 0.00114 0.00754
Cl7 0.00007 -0.00025 0.00031
Cl8 0.00016 0.00041 -0.00023
Cl9 -0.00012 -0.00107 -0.00095
Cl10 -0.00041 -0.00088 0.00079
Cl11 0.00366 0.01021 -0.00605
Cl12 -0.00077 0.00388 0.00025
Cl13 -0.00243 0.00318 0.00449
Cl14 -0.00006 0.00015 0.00104
Cl15 -0.00076 -0.00047 0.00155
Cl16 0.00036 0.00117 -0.00007
Cl17 0.00009 -0.00031 0.00041
Cl18 0.00014 0.00095 0.00030
Cl19 0.00054 0.00305 0.00023
Cl20 0.00051 0.01130 -0.00237
Cl21 0.00081 0.00027 0.00042
Cl22 0.00044 0.00149 -0.00143
Cl23 -0.00011 0.00028 0.00018
Cl24 -0.00005 0.00035 0.00046
Cl25 -0.00011 0.00060 0.00003
Cl26 0.00007 0.00023 0.00003
Cl27 0.00383 0.00452 0.00133
Cl28 -0.01005 0.00349 -0.00514
Cl29 0.00059 0.00038 -0.00066
Cl30 0.00002 -0.00004 -0.00003
Cl31 -0.00020 0.00068 -0.00073
Cl32 0.00091 -0.00203 0.00074
V1 -0.01747 0.07989 0.01696
V2 0.00155 0.00284 -0.00414
V3 -0.00135 -0.00577 0.00207
V4 -0.00009 -0.00058 -0.00140
Mn1 -0.00109 -0.00151 -0.00176
Mn2 -0.00133 -0.00443 0.00318
Mn3 -0.00007 0.00102 0.00383
Mn4 -0.01137 0.00559 -0.00454
Fe1 -0.00048 0.00166 -0.00185
Fe2 -0.00037 0.00072 -0.00005
Fe3 -0.00031 -0.00122 0.00018
Fe4 -0.00022 -0.00108 0.00112

Cl3 moved by 0.00148 -0.01493 0.00001; energy -79916.252575
Cl1 -0.00012 0.00012 -0.00046
Cl2 0.00020 0.00125 0.00065
Cl3 -0.02550 0.11360 0.01228
Cl4 -0.00154 -0.00160 0.00149
Cl5 0.00004 0.00000 -0.00001
Cl6 -0.00684 -0.00134 -0.00744
Cl7 -0.00027 0.00015 -0.00043
Cl8 0.00010 0.00008 0.00022
Cl9 -0.00037 0.00086 0.00097
Cl10 0.00055 0.00122 -0.00072
Cl11 -0.00357 -0.01020 0.00525
Cl12 0.00113 -0.00379 -0.00032
Cl13 0.00264 -0.00324 -0.00450
Cl14 -0.00068 -0.00074 -0.00003
Cl15 0.00064 0.00067 -0.00193
Cl16 -0.00030 -0.00093 -0.00002
Cl17 -0.00020 -0.00049 -0.00018
Cl18 -0.00011 -0.00096 -0.00033
Cl19 -0.00029 -0.00306 0.00017
Cl20 0.00014 -0.01071 0.00148
Cl21 0.00002 -0.00029 -0.00113
Cl22 -0.00107 -0.00132 0.00164
Cl23 -0.00027 0.00010 -0.00043
Cl24 0.00012 0.00014 -0.00045
Cl25 -0.00016 -0.00111 -0.00001
Cl26 -0.00004 -0.00090 0.00038
Cl27 -0.00407 -0.00455 -0.00161
Cl28 0.01008 -0.00330 0.00527
Cl29 0.00002 -0.00044 0.00111
Cl30 0.00016 -0.00003 -0.00001
Cl31 -0.00026 -0.00088 0.00051
Cl32 -0.00039 0.00207 -0.00080
V1 0.01545 -0.07359 -0.01433
V2 -0.00180 -0.00232 0.00376
V3 0.00049 0.00609 -0.00243
V4 0.00114 0.00145 0.00067
Mn1 0.00090 0.00094 0.00194
Mn2 0.00130 0.00429 -0.00220
Mn3 -0.00002 -0.00090 -0.00387
Mn4 0.01147 -0.00648 0.00545
Fe1 0.00023 -0.00161 0.00198
Fe2 0.00036 -0.00097 -0.00010
Fe3 0.00030 0.00130 0.00023
Fe4 0.00040 0.00141 -0.00177

Cl3 moved by -0.00327 -0.00207 0.01449; energy -79916.253199
Cl1 0.00014 -0.00023 0.00110
Cl2 0.00043 -0.00042 0.00007
Cl3 -0.00715 -0.00287 -0.03643
Cl4 -0.00250 -0.00123 -0.00006
Cl5 0.00010 0.00005 0.00002
Cl6 0.00007 0.00290 -0.00006
Cl7 0.00016 -0.00019 0.00076
Cl8 0.00003 -0.00003 0.00019
Cl9 -0.00007 -0.00074 0.00281
Cl10 0.00007 -0.00030 0.00054
Cl11 -0.00149 -0.00902 0.00024
Cl12 0.00016 0.00063 -0.00029
Cl13 -0.00227 0.00628 0.01034
Cl14 0.00009 -0.00005 0.00073
Cl15 -0.00179 0.00020 0.00208
Cl16 0.00010 0.00008 0.00010
Cl17 0.00005 -0.00045 0.00059
Cl18 0.00009 0.00019 0.00008
Cl19 0.00011 -0.00040 0.00002
Cl20 -0.00059 0.00233 -0.00043
Cl21 0.00070 0.00008 -0.00004
Cl22 -0.00076 -0.00035 0.00020
Cl23 -0.00013 0.00013 0.00031
Cl24 0.00009 0.00068 0.00022
Cl25 -0.00022 -0.00001 0.00023
Cl26 -0.00004 -0.00025 0.00036
Cl27 0.00089 0.00158 -0.00040
Cl28 0.00347 -0.00294 -0.00142
Cl29 0.00035 -0.00002 0.00003
Cl30 0.00023 -0.00013 0.00004
Cl31 -0.00028 -0.00031 -0.00022
Cl32 0.00305 -0.00118 0.00677
V1 0.00318 0.00275 0.01012
V2 -0.00328 0.00031 -0.00216
V3 -0.00082 0.00109 0.00117
V4 0.00026 0.00019 -0.00139
Mn1 -0.00042 -0.00082 0.00015
Mn2 -0.00082 0.00020 0.00167
Mn3 0.00014 0.00165 -0.00068
Mn4 0.01067 -0.00029 0.00749
Fe1 -0.00194 0.00013 -0.00202
Fe2 0.00010 0.00069 -0.00183
Fe3 -0.00019 0.00006 -0.00055
Fe4 0.00008 0.00002 -0.00045

Cl3 moved by 0.00327 0.00207 -0.01449; energy -79916.253207
Cl1 -0.00036 0.00012 -0.00118
Cl2 -0.00022 0.00031 -0.00018
Cl3 0.00725 0.00333 0.03588
Cl4 0.00302 0.00153 0.00038
Cl5 -0.00007 0.00004 -0.00017
Cl6 0.00039 -0.00308 0.00056
Cl7 -0.00037 0.00009 -0.00089
Cl8 0.00024 0.00053 -0.00019
Cl9 -0.00040 0.00051 -0.00266
Cl10 0.00002 0.00066 -0.00049
Cl11 0.00157 0.00884 -0.00067
Cl12 0.00012 -0.00045 0.00026
Cl13 0.00248 -0.00603 -0.01082
Cl14 -0.00085 -0.00052 0.00030
Cl15 0.00175 -0.00004 -0.00260
Cl16 -0.00005 0.00015 -0.00017
Cl17 -0.00016 -0.00035 -0.00036
Cl18 -0.00006 -0.00021 -0.00010
Cl19 0.00010 0.00039 0.00035
Cl20 0.00117 -0.00209 -0.00056
Cl21 0.00014 -0.00010 -0.00064
Cl22 0.00018 0.00054 -0.00003
Cl23 -0.00024 0.00024 -0.00055
Cl24 -0.00002 -0.00023 -0.00021
Cl25 -0.00005 -0.00050 -0.00021
Cl26 0.00007 -0.00042 0.00004
Cl27 -0.00107 -0.00159 0.00017
Cl28 -0.00356 0.00296 0.00140
Cl29 0.00026 -0.00006 0.00043
Cl30 -0.00005 0.00006 -0.00010
Cl31 -0.00014 0.00012 0.00005
Cl32 -0.00264 0.00126 -0.00711
V1 -0.00450 -0.00365 -0.00901
V2 0.00341 0.00029 0.00168
V3 -0.00005 -0.00069 -0.00152
V4 0.00078 0.00066 0.00066
Mn1 0.00024 0.00030 0.00001
Mn2 0.00087 -0.00022 -0.00074
Mn3 -0.00038 -0.00165 0.00073
Mn4 -0.01077 -0.00038 -0.00644
Fe1 0.00175 -0.00008 0.00221
Fe2 -0.00007 -0.00094 0.00171
Fe3 0.00017 0.00002 0.00094
Fe4 0.00008 0.00031 -0.00017

Cl4 moved by 0.01500 0.00006 0.00003; energy -79916.253116
Cl1 -0.00022 -0.00002 -0.00030
Cl2 0.00001 -0.00010 -0.00017
Cl3 0.01136 0.00309 -0.00015
Cl4 -0.04488 0.00524 0.03072
Cl5 -0.00008 0.00016 -0.00009
Cl6 0.00074 -0.00094 0.00034
Cl7 -0.00014 0.00000 -0.00040
Cl8 0.00015 0.00031 -0.00011
Cl9 0.00075 -0.00008 -0.00141
Cl10 0.00008 0.00000 -0.00003
Cl11 -0.00005 0.00022 -0.00031
Cl12 0.00251 0.00660 0.00389
Cl13 0.00035 0.00048 0.00045
Cl14 -0.00042 -0.00031 0.00046
Cl15 -0.00084 -0.00013 0.00055
Cl16 -0.00030 0.00014 0.00010
Cl17 -0.00006 -0.00038 -0.00004
Cl18 0.00011 -0.00006 0.00008
Cl19 -0.00141 0.00007 -0.00069
Cl20 0.00045 0.00075 -0.00046
Cl21 0.00041 -0.00007 -0.00032
Cl22 0.00168 -0.00563 0.00222
Cl23 -0.00022 0.00021 -0.00025
Cl24 -0.00003 0.00040 -0.00019
Cl25 -0.00027 -0.00008 -0.00002
Cl26 0.00006 -0.00028 0.00015
Cl27 0.00000 -0.00635 -0.00696
Cl28 0.00042 0.00175 -0.00036
Cl29 -0.00038 0.00368 -0.00142
Cl30 0.00004 -0.00009 0.00062
Cl31 0.00003 0.00010 0.00002
Cl32 0.00018 0.00027 -0.00071
V1 -0.00029 -0.00195 -0.00073
V2 -0.00010 0.00065 -0.00038
V3 0.01196 -0.01186 -0.00172
V4 0.00058 0.00035 -0.00011
Mn1 0.00153 -0.00008 -0.00036
Mn2 0.00040 -0.00169 0.00012
Mn3 -0.00010 -0.00035 0.00035
Mn4 0.01425 0.00652 -0.02381
Fe1 0.00048 -0.00007 0.00060
Fe2 0.00016 -0.00026 0.00078
Fe3 0.00003 -0.00001 0.00042
Fe4 0.00108 -0.00019 -0.00038

Cl4 moved by -0.01500 -0.00006 -0.00003; energy -79916.253107
Cl1 0.00001 -0.00009 0.00023
Cl2 0.00020 -0.00002 0.00005
Cl3 -0.01098 -0.00285 -0.00031
Cl4 0.04557 -0.00560 -0.02958
Cl5 0.00011 -0.00007 -0.00006
Cl6 -0.00029 0.00073 0.00023
Cl7 -0.00007 -0.00010 0.00028
Cl8 0.00012 0.00019 0.00010
Cl9 -0.00130 -0.00014 0.00151
Cl10 0.00002 0.00035 0.00009
Cl11 0.00004 -0.00060 -0.00009
Cl12 -0.00221 -0.00651 -0.00396
Cl13 -0.00006 -0.00041 -0.00107
Cl14 -0.00034 -0.00027 0.00058
Cl15 0.00072 0.00029 -0.00097
Cl16 0.00035 0.00009 -0.00016
Cl17 -0.00005 -0.00042 0.00027
Cl18 -0.00008 0.00004 -0.00010
Cl19 0.00164 -0.00010 0.00109
Cl20 0.00020 -0.00039 -0.00040
Cl21 0.00043 0.00006 -0.00035
Cl22 -0.00224 0.00569 -0.00205
Cl23 -0.00016 0.00016 0.00001
Cl24 0.00009 0.00006 0.00021
Cl25 0.00001 -0.00043 0.00003
Cl26 -0.00003 -0.00039 0.00026
Cl27 -0.00024 0.00633 0.00666
Cl28 -0.00050 -0.00163 0.00027
Cl29 0.00104 -0.00378 0.00195
Cl30 0.00013 0.00002 -0.00069
Cl31 -0.00045 -0.00028 -0.00019
Cl32 0.00032 -0.00022 0.00053
V1 -0.00125 0.00156 0.00173
V2 0.00024 -0.00004 -0.00016
V3 -0.01311 0.01277 0.00143
V4 0.00045 0.00049 -0.00063
Mn1 -0.00170 -0.00044 0.00049
Mn2 -0.00038 0.00164 0.00082
Mn3 -0.00014 0.00036 -0.00029
Mn4 -0.01424 -0.00682 0.02385
Fe1 -0.00070 0.00013 -0.00042
Fe2 -0.00012 0.00003 -0.00092
Fe3 -0.00005 0.00009 -0.00004
Fe4 -0.00096 0.00050 -0.00021

Cl4 moved by -0.00148 0.01493 -0.00001; energy -79916.252580
Cl1 -0.00005 -0.00015 -0.00046
Cl2 0.00005 0.00021 -0.00033
Cl3 0.00262 0.00188 -0.00049
Cl4 0.01020 -0.11453 -0.01055
Cl5 -0.00049 -0.00104 -0.00092
Cl6 -0.00190 0.00252 0.00131
Cl7 -0.00026 -0.00011 -0.00053
Cl8 0.00018 0.00105 -0.00005
Cl9 -0.00075 -0.00064 0.00071
Cl10 -0.00008 -0.00007 0.00048
Cl11 0.00063 0.00151 -0.00080
Cl12 0.00439 0.00399 0.00486
Cl13 0.00169 0.00073 0.00148
Cl14 -0.00004 0.00052 0.00088
Cl15 -0.00084 -0.00108 -0.00476
Cl16 0.00040 0.00035 0.00081
Cl17 -0.00003 -0.00025 0.00010
Cl18 -0.00006 -0.00002 0.00030
Cl19 0.00063 0.01084 0.00428
Cl20 0.00082 0.00300 -0.00034
Cl21 0.00087 0.00056 0.00007
Cl22 -0.00559 0.00431 -0.00435
Cl23 -0.00005 0.00031 -0.00019
Cl24 0.00019 -0.00097 0.00001
Cl25 0.00002 0.00058 -0.00066
Cl26 0.00012 0.00018 -0.00067
Cl27 -0.00440 0.00062 0.00997
Cl28 0.00320 0.00732 -0.00300
Cl29 0.00205 0.00795 -0.00894
Cl30 -0.00022 -0.00134 -0.00096
Cl31 -0.00009 0.00098 0.00013
Cl32 0.00021 0.00016 -0.00130
V1 -0.00155 -0.00557 -0.00051
V2 -0.00112 0.00000 -0.00289
V3 -0.00796 0.07260 0.00982
V4 -0.00016 -0.00111 0.00014
Mn1 -0.00072 0.00234 -0.00215
Mn2 -0.00301 -0.00330 -0.00122
Mn3 -0.00082 -0.00169 0.00191
Mn4 0.00034 0.00492 0.00199
Fe1 -0.00065 0.00047 0.00234
Fe2 0.00056 0.00168 0.00015
Fe3 -0.00040 -0.00079 -0.00050
Fe4 0.00211 0.00108 0.00481

Cl4 moved by 0.00148 -0.01493 0.00001; energy -79916.252543
Cl1 -0.00017 0.00003 0.00039
Cl2 0.00016 -0.00033 0.00021
Cl3 -0.00241 -0.00188 0.00012
Cl4 -0.01037 0.12154 0.01201
Cl5 0.00053 0.00115 0.00078
Cl6 0.00228 -0.00265 -0.00073
Cl7 0.00006 0.00001 0.00040
Cl8 0.00009 -0.00056 0.00004
Cl9 0.00027 0.00041 -0.00069
Cl10 0.00017 0.00041 -0.00041
Cl11 -0.00064 -0.00191 0.00040
Cl12 -0.00417 -0.00380 -0.00497
Cl13 -0.00136 -0.00065 -0.00208
Cl14 -0.00072 -0.00111 0.00016
Cl15 0.00072 0.00124 0.00440
Cl16 -0.00034 -0.00012 -0.00088
Cl17 -0.00007 -0.00055 0.00013
Cl18 0.00009 0.00001 -0.00033
Cl19 -0.00046 -0.01114 -0.00399
Cl20 -0.00018 -0.00267 -0.00052
Cl21 -0.00003 -0.00057 -0.00075
Cl22 0.00510 -0.00416 0.00455
Cl23 -0.00032 0.00006 -0.00005
Cl24 -0.00013 0.00144 0.00001
Cl25 -0.00028 -0.00109 0.00068
Cl26 -0.00009 -0.00085 0.00108
Cl27 0.00427 -0.00054 -0.01035
Cl28 -0.00322 -0.00713 0.00285
Cl29 -0.00151 -0.00826 0.00968
Cl30 0.00039 0.00129 0.00089
Cl31 -0.00033 -0.00116 -0.00030
Cl32 0.00028 -0.00011 0.00114
V1 0.00000 0.00532 0.00153
V2 0.00125 0.00064 0.00235
V3 0.00784 -0.07854 -0.01119
V4 0.00121 0.00197 -0.00088
Mn1 0.00053 -0.00290 0.00229
Mn2 0.00309 0.00327 0.00220
Mn3 0.00058 0.00172 -0.00184
Mn4 -0.00036 -0.00556 -0.00128
Fe1 0.00044 -0.00041 -0.00219
Fe2 -0.00053 -0.00194 -0.00028
Fe3 0.00038 0.00088 0.00089
Fe4 -0.00202 -0.00079 -0.00545

Cl4 moved by -0.00327 -0.00207 0.01449; energy -79916.252807
Cl1 0.00012 -0.00021 0.00133
Cl2 0.00017 -0.00035 0.00023
Cl3 -0.00543 -0.00246 -0.00120
Cl4 0.03759 0.00643 -0.07891
Cl5 0.00040 0.00025 0.00024
Cl6 -0.00020 0.00033 0.00003
Cl7 0.00018 -0.00027 0.00167
Cl8 0.00003 0.00006 0.00032
Cl9 -0.00179 -0.00005 0.00213
Cl10 -0.00006 0.00052 0.00021
Cl11 -0.00010 -0.00064 -0.00031
Cl12 0.00173 0.00277 -0.00108
Cl13 0.00056 0.00046 -0.00161
Cl14 -0.00031 -0.00045 0.00074
Cl15 0.00175 -0.00060 0.00781
Cl16 0.00017 0.00036 0.00000
Cl17 0.00001 -0.00054 0.00087
Cl18 0.00009 0.00044 0.00027
Cl19 -0.00168 -0.00361 -0.00043
Cl20 0.00023 -0.00031 -0.00115
Cl21 0.00051 -0.00004 -0.00038
Cl22 0.00084 -0.00244 -0.00057
Cl23 -0.00011 0.00008 0.00061
Cl24 -0.00017 0.00040 0.00067
Cl25 -0.00008 -0.00094 0.00060
Cl26 -0.00009 -0.00081 0.00087
Cl27 -0.00452 0.01328 0.00753
Cl28 -0.00190 -0.00444 0.00049
Cl29 0.00007 -0.01054 0.00711
Cl30 0.00216 -0.00044 0.00314
Cl31 -0.00042 -0.00010 0.00026
Cl32 0.00037 -0.00042 0.00104
V1 -0.00052 0.00135 0.00352
V2 0.00059 -0.00020 -0.00008
V3 -0.00187 0.01489 0.01442
V4 0.00050 0.00115 -0.00192
Mn1 -0.00140 -0.00188 -0.00103
Mn2 0.00108 0.00008 0.00135
Mn3 0.00018 0.00078 -0.00064
Mn4 -0.02499 -0.01322 0.04244
Fe1 0.00045 0.00076 -0.00370
Fe2 -0.00112 -0.00043 -0.00296
Fe3 -0.00002 -0.00006 -0.00121
Fe4 -0.00296 0.00110 -0.00273

Cl4 moved by 0.00327 0.00207 -0.01449; energy -79916.252788
Cl1 -0.00033 0.00010 -0.00139
Cl2 0.00004 0.00024 -0.00034
Cl3 0.00581 0.00256 0.00085
Cl4 -0.03919 -0.00745 0.08193
Cl5 -0.00037 -0.00016 -0.00039
Cl6 0.00065 -0.00055 0.00051
Cl7 -0.00038 0.00017 -0.00179
Cl8 0.00024 0.00044 -0.00032
Cl9 0.00122 -0.00017 -0.00201
Cl10 0.00016 -0.00017 -0.00015
Cl11 0.00009 0.00026 -0.00009
Cl12 -0.00147 -0.00255 0.00112
Cl13 -0.00027 -0.00040 0.00099
Cl14 -0.00045 -0.00012 0.00030
Cl15 -0.00194 0.00079 -0.00841
Cl16 -0.00010 -0.00014 -0.00005
Cl17 -0.00012 -0.00025 -0.00064
Cl18 -0.00007 -0.00046 -0.00030
Cl19 0.00184 0.00373 0.00072
Cl20 0.00041 0.00066 0.00029
Cl21 0.00034 0.00003 -0.00029
Cl22 -0.00145 0.00267 0.00063
Cl23 -0.00026 0.00029 -0.00085
Cl24 0.00024 0.00006 -0.00066
Cl25 -0.00018 0.00043 -0.00060
Cl26 0.00012 0.00014 -0.00047
Cl27 0.00452 -0.01354 -0.00793
Cl28 0.00183 0.00461 -0.00059
Cl29 0.00051 0.01022 -0.00658
Cl30 -0.00192 0.00035 -0.00307
Cl31 0.00001 -0.00008 -0.00043
Cl32 0.00012 0.00047 -0.00120
V1 -0.00103 -0.00170 -0.00251
V2 -0.00046 0.00080 -0.00045
V3 0.00104 -0.01412 -0.01430
V4 0.00053 -0.00032 0.00119
Mn1 0.00123 0.00137 0.00116
Mn2 -0.00108 -0.00014 -0.00041
Mn3 -0.00042 -0.00077 0.00070
Mn4 0.02705 0.01384 -0.04463
Fe1 -0.00068 -0.00070 0.00387
Fe2 0.00113 0.00019 0.00282
Fe3 -0.00001 0.00014 0.00159
Fe4 0.00310 -0.00077 0.00217

Cl5 moved by 0.01500 0.00006 0.00003; energy -79916.252754
Cl1 0.00316 0.00532 0.00565
Cl2 0.00007 0.00035 0.00037
Cl3 0.00011 0.00003 -0.00011
Cl4 0.00019 -0.00037 0.00047
Cl5 -0.09228 0.01763 -0.02964
Cl6 0.00036 0.00015 -0.00011
Cl7 0.00008 -0.00213 -0.00261
Cl8 0.00010 0.00058 0.00011
Cl9 0.00014 0.00562 -0.00188
Cl10 0.00016 0.00148 -0.00016
Cl11 0.00002 -0.00007 0.00002
Cl12 0.00020 0.00009 0.00060
Cl13 -0.00012 0.00021 -0.00052
Cl14 0.00017 -0.00014 0.00068
Cl15 -0.00017 -0.00008 0.00040
Cl16 0.00003 0.00010 0.00022
Cl17 -0.00044 -0.00002 -0.00022
Cl18 -0.00011 -0.00009 0.00005
Cl19 0.00023 0.00031 0.00051
Cl20 0.00029 0.00056 -0.00027
Cl21 0.00080 0.00056 -0.00025
Cl22 0.00014 -0.00061 0.00689
Cl23 -0.00019 0.00050 -0.00071
Cl24 -0.00010 0.00005 0.00192
Cl25 0.00195 0.00597 0.00102
Cl26 0.01440 0.00381 -0.00363
Cl27 -0.00005 -0.00032 0.00059
Cl28 -0.00002 0.00008 0.00018
Cl29 0.00504 -0.00020 0.00116
Cl30 0.00930 -0.01554 0.00238
Cl31 -0.00020 0.00001 0.00013
Cl32 0.00038 0.00009 0.00042
V1 -0.00066 -0.00059 0.00038
V2 0.00001 -0.00165 -0.00026
V3 -0.00080 0.00051 -0.00176
V4 0.00017 -0.00211 0.00121
Mn1 0.00032 0.00027 -0.00110
Mn2 -0.00018 -0.00037 -0.00015
Mn3 -0.00035 -0.00037 -0.00053
Mn4 0.00002 0.00009 -0.00040
Fe1 0.00098 -0.00032 -0.00248
Fe2 0.01116 -0.01906 -0.00063
Fe3 0.00033 -0.00024 0.00001
Fe4 0.04537 -0.00009 0.02201

Cl5 moved by -0.01500 -0.00006 -0.00003; energy -79916.252736
Cl1 -0.00337 -0.00534 -0.00564
Cl2 0.00014 -0.00047 -0.00049
Cl3 0.00020 0.00008 -0.00025
Cl4 0.00037 0.00068 -0.00014
Cl5 0.09579 -0.01730 0.03185
Cl6 0.00011 -0.00039 0.00068
Cl7 -0.00027 0.00201 0.00242
Cl8 0.00018 -0.00008 -0.00012
Cl9 -0.00069 -0.00587 0.00195
Cl10 -0.00007 -0.00117 0.00023
Cl11 -0.00003 -0.00032 -0.00041
Cl12 0.00008 0.00010 -0.00065
Cl13 0.00041 -0.00015 -0.00011
Cl14 -0.00093 -0.00046 0.00034
Cl15 0.00003 0.00025 -0.00084
Cl16 0.00002 0.00013 -0.00029
Cl17 0.00035 -0.00077 0.00045
Cl18 0.00013 0.00007 -0.00008
Cl19 -0.00003 -0.00033 -0.00015
Cl20 0.00035 -0.00023 -0.00060
Cl21 0.00003 -0.00059 -0.00042
Cl22 -0.00067 0.00082 -0.00674
Cl23 -0.00018 -0.00013 0.00047
Cl24 0.00015 0.00042 -0.00191
Cl25 -0.00223 -0.00657 -0.00102
Cl26 -0.01459 -0.00465 0.00418
Cl27 -0.00013 0.00031 -0.00083
Cl28 -0.00007 0.00003 -0.00027
Cl29 -0.00442 0.00014 -0.00081
Cl30 -0.00926 0.01580 -0.00250
Cl31 -0.00021 -0.00020 -0.00030
Cl32 0.00012 -0.00003 -0.00062
V1 -0.00091 0.00024 0.00063
V2 0.00014 0.00229 -0.00030
V3 -0.00008 -0.00013 0.00147
V4 0.00086 0.00298 -0.00197
Mn1 -0.00050 -0.00079 0.00127
Mn2 0.00020 0.00036 0.00111
Mn3 0.00011 0.00039 0.00059
Mn4 -0.00010 -0.00070 0.00126
Fe1 -0.00114 0.00037 0.00268
Fe2 -0.01090 0.01876 0.00045
Fe3 -0.00036 0.00033 0.00038
Fe4 -0.04860 0.00012 -0.02496

Cl5 moved by -0.00148 0.01493 -0.00001; energy -79916.252677
Cl1 0.00535 0.00301 0.00594
Cl2 0.00041 0.00038 0.00040
Cl3 0.00007 0.00010 -0.00020
Cl4 0.00040 -0.00089 0.00022
Cl5 0.02731 -0.10171 -0.00447
Cl6 0.00053 0.00052 -0.00056
Cl7 -0.00288 0.00302 0.00883
Cl8 0.00014 0.00126 -0.00001
Cl9 0.00354 0.01095 -0.00561
Cl10 0.00020 0.00511 -0.00083
Cl11 0.00004 0.00012 -0.00011
Cl12 0.00031 0.00005 0.00045
Cl13 0.00001 0.00032 -0.00105
Cl14 -0.00024 0.00307 0.00104
Cl15 -0.00002 -0.00049 0.00039
Cl16 0.00001 0.00021 -0.00002
Cl17 0.00067 0.00120 -0.00150
Cl18 -0.00007 -0.00016 -0.00012
Cl19 0.00025 0.00029 0.00049
Cl20 0.00024 0.00086 -0.00036
Cl21 0.00096 0.00156 -0.00008
Cl22 0.00027 -0.00123 0.00117
Cl23 0.00012 0.00032 -0.00087
Cl24 0.00008 -0.00118 -0.00077
Cl25 0.00621 0.00728 0.00174
Cl26 0.00285 0.00052 -0.00104
Cl27 -0.00012 -0.00054 0.00045
Cl28 -0.00004 0.00017 0.00010
Cl29 0.00104 -0.00033 0.00208
Cl30 -0.01674 0.00749 -0.00629
Cl31 -0.00013 0.00026 -0.00008
Cl32 0.00035 -0.00006 0.00057
V1 -0.00074 -0.00130 0.00096
V2 -0.00102 -0.00484 0.00100
V3 -0.00103 0.00124 -0.00235
V4 -0.00166 -0.00346 0.00260
Mn1 -0.00009 0.00037 -0.00016
Mn2 -0.00020 -0.00049 0.00002
Mn3 -0.00049 -0.00068 -0.00051
Mn4 0.00002 0.00028 -0.00015
Fe1 -0.00131 0.00204 -0.00291
Fe2 -0.00746 0.05576 0.00810
Fe3 -0.00025 -0.00103 0.00146
Fe4 -0.01690 0.01066 -0.00797

Cl5 moved by 0.00148 -0.01493 0.00001; energy -79916.252701
Cl1 -0.00547 -0.00308 -0.00592
Cl2 -0.00020 -0.00049 -0.00052
Cl3 0.00024 0.00001 -0.00017
Cl4 0.00016 0.00117 0.00012
Cl5 -0.02676 0.09679 0.00322
Cl6 -0.00006 -0.00074 0.00111
Cl7 0.00262 -0.00309 -0.00881
Cl8 0.00013 -0.00076 0.00001
Cl9 -0.00393 -0.01092 0.00549
Cl10 -0.00011 -0.00469 0.00088
Cl11 -0.00005 -0.00051 -0.00028
Cl12 -0.00003 0.00014 -0.00047
Cl13 0.00028 -0.00025 0.00040
Cl14 -0.00048 -0.00372 -0.00003
Cl15 -0.00012 0.00066 -0.00081
Cl16 0.00005 0.00002 -0.00004
Cl17 -0.00081 -0.00204 0.00177
Cl18 0.00010 0.00015 0.00009
Cl19 -0.00005 -0.00029 -0.00011
Cl20 0.00040 -0.00051 -0.00050
Cl21 -0.00011 -0.00157 -0.00059
Cl22 -0.00079 0.00142 -0.00087
Cl23 -0.00050 0.00006 0.00063
Cl24 -0.00002 0.00164 0.00077
Cl25 -0.00661 -0.00789 -0.00181
Cl26 -0.00273 -0.00111 0.00140
Cl27 -0.00006 0.00051 -0.00067
Cl28 -0.00005 -0.00006 -0.00019
Cl29 -0.00041 0.00025 -0.00158
Cl30 0.01655 -0.00742 0.00611
Cl31 -0.00029 -0.00044 -0.00008
Cl32 0.00014 0.00012 -0.00075
V1 -0.00082 0.00093 0.00006
V2 0.00116 0.00543 -0.00151
V3 0.00013 -0.00083 0.00197
V4 0.00270 0.00424 -0.00334
Mn1 -0.00010 -0.00088 0.00030
Mn2 0.00022 0.00046 0.00092
Mn3 0.00025 0.00069 0.00056
Mn4 -0.00010 -0.00087 0.00099
Fe1 0.00109 -0.00197 0.00307
Fe2 0.00706 -0.05114 -0.00716
Fe3 0.00023 0.00110 -0.00109
Fe4 0.01715 -0.01051 0.00742

Cl5 moved by -0.00327 -0.00207 0.01449; energy -79916.253160
Cl1 0.00210 0.00238 0.00178
Cl2 0.00038 0.00032 0.00033
Cl3 0.00016 0.00000 -0.00011
Cl4 0.00027 -0.00041 0.00029
Cl5 -0.01151 0.00317 -0.04205
Cl6 0.00033 -0.00016 0.00019
Cl7 -0.00272 0.00572 0.00744
Cl8 0.00013 0.00058 0.00012
Cl9 -0.00129 -0.00658 0.00091
Cl10 0.00011 0.00127 -0.00015
Cl11 0.00004 -0.00012 0.00005
Cl12 0.00049 0.00013 0.00051
Cl13 0.00010 0.00005 -0.00041
Cl14 -0.00036 -0.00036 0.00040
Cl15 -0.00005 -0.00018 0.00031
Cl16 0.00010 0.00014 0.00022
Cl17 -0.00045 -0.00123 0.00043
Cl18 0.00006 -0.00004 0.00001
Cl19 0.00033 0.00047 0.00045
Cl20 0.00033 0.00034 -0.00039
Cl21 0.00044 -0.00005 -0.00048
Cl22 0.00605 -0.00082 0.01198
Cl23 -0.00016 0.00029 -0.00033
Cl24 0.00075 -0.00031 0.00292
Cl25 0.00130 0.00212 -0.00030
Cl26 -0.00432 -0.00184 -0.00046
Cl27 0.00005 -0.00036 0.00073
Cl28 -0.00002 0.00005 0.00022
Cl29 -0.00090 -0.00017 0.00246
Cl30 0.00265 -0.00321 -0.00258
Cl31 -0.00018 0.00000 0.00018
Cl32 0.00038 0.00003 0.00037
V1 -0.00084 -0.00029 0.00025
V2 -0.00066 0.00085 0.00106
V3 -0.00263 0.00038 -0.00103
V4 -0.00002 0.00096 0.00074
Mn1 -0.00005 0.00017 -0.00087
Mn2 -0.00024 -0.00033 -0.00010
Mn3 -0.00034 -0.00030 -0.00058
Mn4 -0.00005 0.00017 -0.00044
Fe1 -0.00145 0.00031 -0.00179
Fe2 0.00035 -0.00282 0.00557
Fe3 0.00001 -0.00018 -0.00005
Fe4 0.01137 -0.00016 0.01218

Cl5 moved by 0.00327 0.00207 -0.01449; energy -79916.253163
Cl1 -0.00232 -0.00248 -0.00187
Cl2 -0.00016 -0.00043 -0.00045
Cl3 0.00015 0.00011 -0.00025
Cl4 0.00029 0.00071 0.00005
Cl5 0.01157 -0.00277 0.04188
Cl6 0.00014 -0.00008 0.00037
Cl7 0.00245 -0.00566 -0.00743
Cl8 0.00015 -0.00008 -0.00012
Cl9 0.00081 0.00646 -0.00087
Cl10 -0.00002 -0.00095 0.00022
Cl11 -0.00005 -0.00027 -0.00044
Cl12 -0.00022 0.00005 -0.00054
Cl13 0.00019 0.00001 -0.00022
Cl14 -0.00040 -0.00023 0.00064
Cl15 -0.00009 0.00034 -0.00074
Cl16 -0.00004 0.00009 -0.00029
Cl17 0.00034 0.00040 -0.00019
Cl18 -0.00004 0.00002 -0.00004
Cl19 -0.00014 -0.00048 -0.00008
Cl20 0.00031 0.00001 -0.00047
Cl21 0.00040 0.00004 -0.00020
Cl22 -0.00682 0.00105 -0.01216
Cl23 -0.00021 0.00009 0.00009
Cl24 -0.00064 0.00076 -0.00279
Cl25 -0.00157 -0.00261 0.00033
Cl26 0.00431 0.00116 0.00083
Cl27 -0.00023 0.00034 -0.00096
Cl28 -0.00007 0.00006 -0.00031
Cl29 0.00161 0.00009 -0.00206
Cl30 -0.00238 0.00306 0.00258
Cl31 -0.00023 -0.00019 -0.00034
Cl32 0.00012 0.00003 -0.00057
V1 -0.00073 -0.00007 0.00075
V2 0.00081 -0.00022 -0.00160
V3 0.00180 0.00001 0.00067
V4 0.00105 -0.00011 -0.00148
Mn1 -0.00013 -0.00069 0.00103
Mn2 0.00027 0.00030 0.00105
Mn3 0.00009 0.00031 0.00063
Mn4 -0.00003 -0.00077 0.00129
Fe1 0.00123 -0.00025 0.00198
Fe2 -0.00025 0.00219 -0.00573
Fe3 -0.00003 0.00026 0.00044
Fe4 -0.01127 0.00039 -0.01258

Cl6 moved by 0.01500 0.00006 0.00003; energy -79916.252598
Cl1 -0.00019 0.00003 0.00006
Cl2 -0.00001 0.00004 0.00003
Cl3 0.00280 0.00700 0.00136
Cl4 0.00081 -0.00186 -0.00046
Cl5 0.00014 0.00037 0.00010
Cl6 -0.11328 -0.00892 0.00869
Cl7 -0.00010 0.00010 -0.00004
Cl8 0.00016 0.00008 0.00024
Cl9 -0.00100 0.00096 -0.00041
Cl10 0.00143 0.00208 -0.00087
Cl11 -0.00081 -0.00150 0.00251
Cl12 -0.00035 -0.00008 -0.00016
Cl13 0.01679 0.00312 -0.00778
Cl14 -0.00053 -0.00144 -0.00112
Cl15 -0.00016 0.00020 -0.00023
Cl16 0.00002 -0.00006 0.00012
Cl17 0.00006 -0.00044 0.00042
Cl18 0.00005 0.00002 0.00003
Cl19 -0.00031 0.00084 -0.00039
Cl20 0.00269 -0.00518 0.00031
Cl21 0.00042 0.00013 0.00721
Cl22 0.00020 0.00012 0.00006
Cl23 -0.00015 0.00034 0.00037
Cl24 0.00001 0.00036 0.00004
Cl25 0.00007 0.00113 0.00087
Cl26 -0.00013 -0.00009 0.00020
Cl27 0.00013 0.00018 -0.00049
Cl28 0.00320 -0.00024 0.00153
Cl29 0.00024 0.00000 0.00030
Cl30 0.00011 0.00040 0.00008
Cl31 0.00001 -0.00019 0.00052
Cl32 0.00054 -0.00003 -0.00005
V1 0.05503 -0.00265 0.02469
V2 0.03266 0.00800 -0.03588
V3 -0.00040 0.00043 0.00012
V4 0.00096 -0.00114 -0.00174
Mn1 -0.00002 -0.00030 0.00014
Mn2 0.00162 0.00119 0.00045
Mn3 -0.00061 -0.00005 -0.00004
Mn4 -0.00193 -0.00036 0.00100
Fe1 -0.00017 -0.00024 -0.00012
Fe2 0.00005 -0.00151 -0.00075
Fe3 -0.00006 0.00015 -0.00051
Fe4 0.00003 -0.00099 -0.00042

Cl6 moved by -0.01500 -0.00006 -0.00003; energy -79916.252574
Cl1 -0.00003 -0.00015 -0.00013
Cl2 0.00024 -0.00016 -0.00013
Cl3 -0.00261 -0.00750 -0.00161
Cl4 -0.00023 0.00222 0.00076
Cl5 -0.00011 -0.00026 -0.00024
Cl6 0.11706 0.00901 -0.00772
Cl7 -0.00010 -0.00020 -0.00010
Cl8 0.00011 0.00043 -0.00026
Cl9 0.00054 -0.00112 0.00040
Cl10 -0.00126 -0.00172 0.00091
Cl11 0.00075 0.00127 -0.00319
Cl12 0.00065 0.00027 0.00013
Cl13 -0.01690 -0.00335 0.00805
Cl14 -0.00020 0.00083 0.00210
Cl15 0.00006 -0.00002 -0.00019
Cl16 0.00004 0.00032 -0.00020
Cl17 -0.00017 -0.00036 -0.00020
Cl18 -0.00003 -0.00003 -0.00006
Cl19 0.00055 -0.00086 0.00079
Cl20 -0.00211 0.00560 -0.00100
Cl21 0.00038 -0.00012 -0.00789
Cl22 -0.00080 0.00008 0.00012
Cl23 -0.00023 0.00003 -0.00062
Cl24 0.00006 0.00011 -0.00003
Cl25 -0.00034 -0.00161 -0.00084
Cl26 0.00015 -0.00059 0.00021
Cl27 -0.00031 -0.00018 0.00027
Cl28 -0.00297 0.00050 -0.00149
Cl29 0.00037 -0.00007 0.00014
Cl30 0.00008 -0.00048 -0.00013
Cl31 -0.00048 0.00000 -0.00074
Cl32 -0.00008 0.00009 -0.00009
V1 -0.05925 0.00299 -0.02628
V2 -0.03322 -0.00779 0.03678
V3 -0.00046 -0.00005 -0.00046
V4 0.00014 0.00199 0.00105
Mn1 -0.00018 -0.00024 0.00001
Mn2 -0.00165 -0.00137 0.00044
Mn3 0.00055 0.00011 0.00001
Mn4 0.00195 -0.00043 -0.00019
Fe1 -0.00004 0.00029 0.00030
Fe2 -0.00006 0.00126 0.00062
Fe3 0.00004 -0.00009 0.00093
Fe4 0.00015 0.00132 -0.00021

Cl6 moved by -0.00148 0.01493 -0.00001; energy -79916.253207
Cl1 -0.00027 0.00011 -0.00054
Cl2 0.00007 -0.00024 -0.00019
Cl3 0.00498 0.00105 0.00410
Cl4 -0.00059 0.00279 0.00084
Cl5 0.00027 0.00067 0.00003
Cl6 0.00246 -0.03215 0.01234
Cl7 -0.00003 0.00007 -0.00053
Cl8 0.00020 0.00016 -0.00022
Cl9 0.00146 0.00424 -0.00573
Cl10 0.00244 -0.00057 -0.00053
Cl11 -0.00110 0.00015 -0.00191
Cl12 0.00027 0.00031 -0.00005
Cl13 0.00100 -0.00411 0.00130
Cl14 -0.00109 0.00173 0.00582
Cl15 -0.00001 0.00009 -0.00039
Cl16 0.00005 0.00025 -0.00019
Cl17 0.00012 -0.00022 0.00002
Cl18 0.00000 0.00008 -0.00006
Cl19 0.00040 0.00154 -0.00008
Cl20 -0.00583 0.00458 -0.00397
Cl21 -0.00056 -0.00106 -0.00128
Cl22 -0.00035 0.00015 0.00023
Cl23 -0.00001 0.00004 -0.00010
Cl24 0.00005 0.00037 -0.00010
Cl25 0.00030 0.00071 0.00073
Cl26 0.00001 -0.00008 0.00002
Cl27 0.00001 0.00027 0.00000
Cl28 0.00010 -0.00180 -0.00040
Cl29 0.00038 -0.00003 0.00027
Cl30 0.00045 0.00013 0.00015
Cl31 -0.00024 -0.00007 -0.00045
Cl32 0.00013 -0.00012 -0.00018
V1 -0.00339 0.01175 -0.00269
V2 0.00217 0.01254 -0.00893
V3 -0.00058 -0.00119 -0.00045
V4 -0.00043 0.00052 -0.00109
Mn1 -0.00020 -0.00044 0.00022
Mn2 -0.00055 -0.00081 0.00153
Mn3 0.00035 0.00019 0.00057
Mn4 -0.00046 0.00009 0.00014
Fe1 -0.00004 -0.00003 0.00084
Fe2 -0.00159 -0.00097 0.00102
Fe3 -0.00008 -0.00016 0.00053
Fe4 -0.00022 -0.00054 -0.00064

Cl6 moved by 0.00148 -0.01493 0.00001; energy -79916.253212
Cl1 0.00005 -0.00023 0.00047
Cl2 0.00014 0.00012 0.00006
Cl3 -0.00478 -0.00102 -0.00458
Cl4 0.00120 -0.00261 -0.00053
Cl5 -0.00024 -0.00058 -0.00017
Cl6 -0.00254 0.03167 -0.01157
Cl7 -0.00017 -0.00017 0.00039
Cl8 0.00007 0.00034 0.00021
Cl9 -0.00199 -0.00449 0.00591
Cl10 -0.00246 0.00081 0.00064
Cl11 0.00110 -0.00053 0.00150
Cl12 0.00001 -0.00012 0.00002
Cl13 -0.00064 0.00423 -0.00202
Cl14 0.00021 -0.00241 -0.00472
Cl15 -0.00012 0.00008 -0.00005
Cl16 0.00001 -0.00002 0.00012
Cl17 -0.00023 -0.00057 0.00020
Cl18 0.00002 -0.00010 0.00003
Cl19 -0.00019 -0.00150 0.00043
Cl20 0.00626 -0.00409 0.00299
Cl21 0.00149 0.00109 0.00067
Cl22 -0.00023 0.00006 -0.00006
Cl23 -0.00037 0.00033 -0.00014
Cl24 0.00002 0.00009 0.00011
Cl25 -0.00056 -0.00121 -0.00071
Cl26 0.00002 -0.00060 0.00039
Cl27 -0.00019 -0.00029 -0.00023
Cl28 -0.00019 0.00190 0.00033
Cl29 0.00022 -0.00005 0.00020
Cl30 -0.00028 -0.00020 -0.00020
Cl31 -0.00018 -0.00012 0.00027
Cl32 0.00037 0.00018 -0.00001
V1 0.00224 -0.01209 0.00387
V2 -0.00158 -0.01158 0.00791
V3 -0.00028 0.00158 0.00008
V4 0.00156 0.00029 0.00043
Mn1 0.00002 -0.00008 -0.00006
Mn2 0.00057 0.00078 -0.00058
Mn3 -0.00059 -0.00018 -0.00050
Mn4 0.00038 -0.00069 0.00071
Fe1 -0.00018 0.00010 -0.00066
Fe2 0.00160 0.00074 -0.00106
Fe3 0.00006 0.00023 -0.00013
Fe4 0.00039 0.00087 0.00001

Cl6 moved by -0.00327 -0.00207 0.01449; energy -79916.252581
Cl1 0.00015 -0.00045 0.00146
Cl2 0.00044 0.00028 0.00076
Cl3 0.00443 0.00587 0.00102
Cl4 0.00033 0.00129 0.00012
Cl5 -0.00043 -0.00097 -0.00042
Cl6 0.03610 0.01930 -0.11029
Cl7 0.00015 -0.00076 0.00158
Cl8 -0.00014 -0.00006 0.00151
Cl9 -0.00179 -0.00604 0.00247
Cl10 -0.00585 -0.00516 0.00689
Cl11 0.00443 -0.00245 0.00777
Cl12 -0.00003 -0.00023 0.00023
Cl13 -0.01064 0.00079 -0.00944
Cl14 -0.00151 0.00499 0.00554
Cl15 -0.00013 0.00009 0.00087
Cl16 0.00026 -0.00019 0.00106
Cl17 0.00010 -0.00044 0.00136
Cl18 0.00020 0.00022 0.00051
Cl19 -0.00021 -0.00192 0.00011
Cl20 0.00282 -0.00342 -0.00127
Cl21 0.00539 0.00128 0.01065
Cl22 -0.00027 0.00025 -0.00134
Cl23 0.00028 0.00025 0.00111
Cl24 -0.00005 0.00012 0.00065
Cl25 0.00047 0.00029 -0.00048
Cl26 0.00019 0.00028 -0.00015
Cl27 0.00016 0.00014 0.00009
Cl28 0.00011 0.00020 0.00254
Cl29 0.00024 0.00006 -0.00121
Cl30 -0.00055 -0.00085 -0.00050
Cl31 0.00005 -0.00068 0.00158
Cl32 0.00088 0.00027 0.00121
V1 -0.00114 -0.00523 0.02280
V2 -0.02848 -0.01263 0.06401
V3 -0.00061 0.00064 0.00181
V4 -0.00172 -0.00278 -0.00152
Mn1 -0.00022 -0.00029 -0.00126
Mn2 0.00032 0.00309 -0.00134
Mn3 -0.00195 0.00025 -0.00354
Mn4 -0.00168 -0.00134 -0.00104
Fe1 -0.00082 0.00020 -0.00344
Fe2 0.00059 0.00499 -0.00157
Fe3 -0.00037 0.00013 -0.00322
Fe4 0.00053 0.00061 0.00230

Cl6 moved by 0.00327 0.00207 -0.01449; energy -79916.252605
Cl1 -0.00037 0.00033 -0.00151
Cl2 -0.00020 -0.00039 -0.00085
Cl3 -0.00425 -0.00619 -0.00125
Cl4 0.00023 -0.00090 0.00019
Cl5 0.00045 0.00105 0.00027
Cl6 -0.03279 -0.01831 0.10532
Cl7 -0.00035 0.00066 -0.00169
Cl8 0.00040 0.00057 -0.00152
Cl9 0.00129 0.00574 -0.00244
Cl10 0.00588 0.00538 -0.00666
Cl11 -0.00464 0.00223 -0.00862
Cl12 0.00032 0.00043 -0.00025
Cl13 0.01086 -0.00090 0.00933
Cl14 0.00074 -0.00548 -0.00448
Cl15 0.00001 0.00009 -0.00126
Cl16 -0.00020 0.00044 -0.00113
Cl17 -0.00020 -0.00036 -0.00113
Cl18 -0.00017 -0.00023 -0.00053
Cl19 0.00044 0.00192 0.00028
Cl20 -0.00217 0.00373 0.00062
Cl21 -0.00440 -0.00130 -0.01098
Cl22 -0.00033 -0.00005 0.00150
Cl23 -0.00066 0.00012 -0.00136
Cl24 0.00011 0.00034 -0.00064
Cl25 -0.00074 -0.00082 0.00047
Cl26 -0.00016 -0.00095 0.00055
Cl27 -0.00034 -0.00014 -0.00030
Cl28 0.00020 0.00002 -0.00245
Cl29 0.00037 -0.00013 0.00164
Cl30 0.00072 0.00076 0.00044
Cl31 -0.00051 0.00049 -0.00177
Cl32 -0.00041 -0.00020 -0.00136
V1 -0.00032 0.00540 -0.02230
V2 0.02539 0.01204 -0.05949
V3 -0.00025 -0.00027 -0.00213
V4 0.00277 0.00361 0.00083
Mn1 0.00003 -0.00026 0.00139
Mn2 -0.00034 -0.00323 0.00222
Mn3 0.00187 -0.00018 0.00348
Mn4 0.00167 0.00056 0.00182
Fe1 0.00061 -0.00014 0.00358
Fe2 -0.00058 -0.00515 0.00145
Fe3 0.00035 -0.00007 0.00360
Fe4 -0.00034 -0.00025 -0.00290

Cl7 moved by 0.01500 0.00006 0.00003; energy -79916.252540
Cl1 0.02236 0.00310 -0.00676
Cl2 0.00407 0.00751 0.00529
Cl3 0.00015 0.00022 0.00012
Cl4 0.00024 -0.00002 0.00043
Cl5 0.00019 -0.00266 -0.00304
Cl6 0.00024 -0.00005 0.00056
Cl7 -0.12185 -0.00669 -0.00563
Cl8 0.00079 -0.00130 -0.00078
Cl9 -0.00009 0.00020 -0.00007
Cl10 -0.00040 0.00253 -0.00079
Cl11 0.00002 -0.00002 -0.00003
Cl12 0.00014 0.00001 0.00013
Cl13 0.00013 0.00001 -0.00005
Cl14 -0.00026 -0.00007 0.00058
Cl15 -0.00134 -0.00070 0.00211
Cl16 -0.00035 -0.00003 -0.00018
Cl17 -0.00012 -0.00033 0.00008
Cl18 -0.00027 0.00050 -0.00032
Cl19 0.00014 0.00005 0.00027
Cl20 0.00029 0.00029 -0.00034
Cl21 0.00037 0.00023 -0.00028
Cl22 -0.00037 0.00020 0.00057
Cl23 0.00013 0.00014 -0.00021
Cl24 0.00473 -0.00868 0.00326
Cl25 -0.00020 -0.00005 0.00006
Cl26 0.00021 0.00101 0.00105
Cl27 -0.00015 -0.00014 0.00027
Cl28 0.00003 0.00006 0.00032
Cl29 0.00038 -0.00006 0.00063
Cl30 0.00052 0.00046 0.00638
Cl31 0.00008 0.00025 -0.00044
Cl32 0.00436 0.00069 0.00069
V1 -0.00085 -0.00052 -0.00010
V2 0.00014 -0.00009 -0.00091
V3 -0.00041 0.00034 -0.00093
V4 0.00055 -0.00043 -0.00023
Mn1 0.00136 0.00022 -0.00046
Mn2 0.00004 -0.00012 0.00038
Mn3 -0.00166 -0.00087 0.00010
Mn4 0.00023 -0.00006 -0.00040
Fe1 0.05951 -0.00008 0.02762
Fe2 0.02612 0.00586 -0.02796
Fe3 0.00012 0.00043 0.00057
Fe4 0.00071 -0.00135 -0.00161

Cl7 moved by -0.01500 -0.00006 -0.00003; energy -79916.252565
Cl1 -0.02205 -0.00310 0.00643
Cl2 -0.00387 -0.00753 -0.00536
Cl3 0.00016 -0.00011 -0.00048
Cl4 0.00032 0.00032 -0.00009
Cl5 -0.00017 0.00278 0.00294
Cl6 0.00023 -0.00019 0.00002
Cl7 0.11730 0.00642 0.00406
Cl8 -0.00052 0.00183 0.00078
Cl9 -0.00042 -0.00043 0.00013
Cl10 0.00045 -0.00224 0.00091
Cl11 -0.00003 -0.00037 -0.00036
Cl12 0.00014 0.00018 -0.00015
Cl13 0.00017 0.00005 -0.00057
Cl14 -0.00050 -0.00051 0.00044
Cl15 0.00118 0.00086 -0.00255
Cl16 0.00042 0.00025 0.00011
Cl17 0.00001 -0.00046 0.00013
Cl18 0.00030 -0.00052 0.00029
Cl19 0.00006 -0.00006 0.00010
Cl20 0.00035 0.00005 -0.00052
Cl21 0.00046 -0.00024 -0.00040
Cl22 -0.00020 0.00001 -0.00039
Cl23 -0.00051 0.00023 -0.00004
Cl24 -0.00459 0.00898 -0.00320
Cl25 -0.00006 -0.00045 -0.00005
Cl26 -0.00018 -0.00171 -0.00067
Cl27 -0.00003 0.00012 -0.00049
Cl28 -0.00012 0.00005 -0.00040
Cl29 0.00024 -0.00001 -0.00016
Cl30 -0.00029 -0.00053 -0.00644
Cl31 -0.00050 -0.00043 0.00027
Cl32 -0.00388 -0.00062 -0.00081
V1 -0.00071 0.00016 0.00109
V2 0.00002 0.00071 0.00035
V3 -0.00046 0.00005 0.00057
V4 0.00049 0.00127 -0.00049
Mn1 -0.00155 -0.00074 0.00061
Mn2 -0.00002 0.00009 0.00056
Mn3 0.00143 0.00086 -0.00005
Mn4 -0.00030 -0.00054 0.00122
Fe1 -0.05613 0.00008 -0.02480
Fe2 -0.02585 -0.00587 0.02668
Fe3 -0.00014 -0.00035 -0.00017
Fe4 -0.00059 0.00167 0.00098

Cl7 moved by -0.00148 0.01493 -0.00001; energy -79916.253198
Cl1 0.00085 -0.00258 0.00088
Cl2 0.00643 0.00425 0.00533
Cl3 0.00009 -0.00017 -0.00041
Cl4 0.00033 0.00011 -0.00008
Cl5 -0.00206 0.00315 0.00596
Cl6 0.00039 0.00001 -0.00043
Cl7 0.00541 -0.03321 0.00655
Cl8 -0.00062 0.00266 0.00058
Cl9 -0.00014 0.00010 -0.00018
Cl10 0.00381 0.00694 -0.00660
Cl11 0.00002 -0.00021 -0.00042
Cl12 0.00017 0.00023 -0.00016
Cl13 0.00010 0.00010 -0.00079
Cl14 -0.00011 0.00019 0.00066
Cl15 -0.00065 0.00002 -0.00245
Cl16 0.00020 0.00036 -0.00005
Cl17 0.00003 -0.00046 0.00026
Cl18 0.00025 0.00134 -0.00021
Cl19 0.00010 0.00009 0.00015
Cl20 0.00035 0.00028 -0.00053
Cl21 0.00076 0.00027 -0.00019
Cl22 -0.00019 0.00007 0.00006
Cl23 -0.00022 0.00023 0.00005
Cl24 -0.00736 0.00753 -0.00397
Cl25 -0.00007 -0.00015 -0.00003
Cl26 0.00053 0.00038 0.00071
Cl27 -0.00008 0.00010 -0.00050
Cl28 -0.00008 -0.00019 -0.00004
Cl29 0.00034 -0.00006 0.00010
Cl30 -0.00070 -0.00135 -0.00204
Cl31 -0.00008 0.00020 0.00004
Cl32 -0.00040 -0.00026 -0.00073
V1 -0.00077 -0.00023 0.00121
V2 -0.00120 0.00027 0.00149
V3 -0.00058 0.00010 0.00027
V4 0.00022 -0.00008 -0.00069
Mn1 -0.00093 -0.00114 0.00133
Mn2 -0.00010 -0.00019 0.00060
Mn3 -0.00082 0.00087 -0.00015
Mn4 0.00027 -0.00006 0.00119
Fe1 -0.00335 0.00549 -0.00237
Fe2 0.00098 0.00526 -0.00380
Fe3 -0.00018 -0.00106 -0.00014
Fe4 -0.00093 0.00083 -0.00048

Cl7 moved by 0.00148 -0.01493 0.00001; energy -79916.253199
Cl1 -0.00121 0.00244 -0.00093
Cl2 -0.00611 -0.00430 -0.00536
Cl3 0.00022 0.00028 0.00004
Cl4 0.00023 0.00019 0.00042
Cl5 0.00214 -0.00308 -0.00621
Cl6 0.00009 -0.00024 0.00098
Cl7 -0.00529 0.03309 -0.00673
Cl8 0.00085 -0.00206 -0.00056
Cl9 -0.00037 -0.00032 0.00023
Cl10 -0.00363 -0.00644 0.00649
Cl11 -0.00003 -0.00018 0.00003
Cl12 0.00011 -0.00004 0.00013
Cl13 0.00019 -0.00004 0.00015
Cl14 -0.00065 -0.00077 0.00037
Cl15 0.00052 0.00016 0.00200
Cl16 -0.00013 -0.00013 -0.00002
Cl17 -0.00014 -0.00033 -0.00003
Cl18 -0.00024 -0.00139 0.00021
Cl19 0.00010 -0.00010 0.00022
Cl20 0.00029 0.00006 -0.00034
Cl21 0.00009 -0.00028 -0.00048
Cl22 -0.00039 0.00014 0.00011
Cl23 -0.00016 0.00014 -0.00029
Cl24 0.00763 -0.00721 0.00407
Cl25 -0.00019 -0.00036 0.00004
Cl26 -0.00052 -0.00107 -0.00032
Cl27 -0.00009 -0.00011 0.00027
Cl28 -0.00001 0.00030 -0.00005
Cl29 0.00028 -0.00001 0.00035
Cl30 0.00091 0.00127 0.00202
Cl31 -0.00034 -0.00039 -0.00021
Cl32 0.00087 0.00031 0.00051
V1 -0.00079 -0.00013 -0.00020
V2 0.00134 0.00036 -0.00202
V3 -0.00028 0.00029 -0.00061
V4 0.00082 0.00092 -0.00005
Mn1 0.00075 0.00061 -0.00117
Mn2 0.00012 0.00017 0.00035
Mn3 0.00058 -0.00085 0.00021
Mn4 -0.00035 -0.00054 -0.00033
Fe1 0.00276 -0.00537 0.00240
Fe2 -0.00114 -0.00562 0.00389
Fe3 0.00015 0.00115 0.00053
Fe4 0.00110 -0.00050 -0.00015

Cl7 moved by -0.00327 -0.00207 0.01449; energy -79916.252794
Cl1 -0.01266 -0.00028 -0.00612
Cl2 0.00514 0.00603 0.00290
Cl3 0.00043 0.00043 0.00071
Cl4 -0.00005 -0.00029 0.00173
Cl5 -0.00218 0.00848 0.00777
Cl6 0.00024 -0.00059 0.00189
Cl7 0.02108 0.01159 -0.08332
Cl8 0.00036 0.00168 -0.00041
Cl9 -0.00264 -0.00269 0.00306
Cl10 -0.00302 -0.00946 0.00539
Cl11 -0.00003 -0.00015 0.00088
Cl12 0.00032 -0.00023 0.00102
Cl13 0.00023 -0.00030 0.00136
Cl14 -0.00092 -0.00104 0.00001
Cl15 0.00387 -0.00257 0.01018
Cl16 -0.00008 -0.00021 0.00014
Cl17 -0.00011 -0.00018 -0.00145
Cl18 -0.00026 -0.00197 -0.00012
Cl19 0.00026 0.00030 0.00075
Cl20 0.00018 0.00012 0.00024
Cl21 -0.00018 -0.00068 -0.00062
Cl22 0.00013 0.00013 0.00144
Cl23 -0.00038 0.00029 -0.00160
Cl24 0.00394 -0.00503 0.00040
Cl25 0.00018 0.00050 -0.00044
Cl26 0.00069 0.00043 -0.00032
Cl27 -0.00002 -0.00075 0.00140
Cl28 0.00042 0.00041 0.00138
Cl29 0.00041 -0.00004 0.00170
Cl30 0.00678 0.00153 0.01223
Cl31 0.00007 0.00020 0.00018
Cl32 -0.00003 0.00041 0.00342
V1 -0.00106 -0.00006 -0.00299
V2 0.00135 0.00292 -0.00286
V3 -0.00052 0.00041 -0.00372
V4 0.00102 0.00047 0.00233
Mn1 0.00018 0.00274 -0.00184
Mn2 -0.00021 -0.00009 -0.00092
Mn3 -0.00154 -0.00146 -0.00142
Mn4 -0.00152 0.00015 -0.00337
Fe1 -0.00024 -0.00202 0.01273
Fe2 -0.01715 -0.00628 0.03578
Fe3 0.00002 0.00034 0.00248
Fe4 -0.00250 -0.00321 -0.00195

Cl7 moved by 0.00327 0.00207 -0.01449; energy -79916.252773
Cl1 0.01254 0.00016 0.00615
Cl2 -0.00495 -0.00617 -0.00308
Cl3 -0.00012 -0.00032 -0.00109
Cl4 0.00061 0.00059 -0.00139
Cl5 0.00228 -0.00858 -0.00806
Cl6 0.00023 0.00036 -0.00134
Cl7 -0.02381 -0.01246 0.08710
Cl8 -0.00009 -0.00120 0.00040
Cl9 0.00217 0.00251 -0.00307
Cl10 0.00316 0.01002 -0.00540
Cl11 0.00002 -0.00024 -0.00128
Cl12 -0.00005 0.00041 -0.00106
Cl13 0.00006 0.00036 -0.00200
Cl14 0.00017 0.00047 0.00103
Cl15 -0.00388 0.00269 -0.01032
Cl16 0.00014 0.00043 -0.00021
Cl17 0.00000 -0.00062 0.00169
Cl18 0.00029 0.00193 0.00010
Cl19 -0.00006 -0.00031 -0.00039
Cl20 0.00046 0.00022 -0.00110
Cl21 0.00103 0.00067 -0.00005
Cl22 -0.00071 0.00008 -0.00127
Cl23 0.00001 0.00009 0.00137
Cl24 -0.00391 0.00555 -0.00045
Cl25 -0.00044 -0.00101 0.00045
Cl26 -0.00066 -0.00109 0.00074
Cl27 -0.00015 0.00073 -0.00165
Cl28 -0.00051 -0.00029 -0.00148
Cl29 0.00020 -0.00003 -0.00125
Cl30 -0.00680 -0.00160 -0.01263
Cl31 -0.00049 -0.00039 -0.00035
Cl32 0.00041 -0.00036 -0.00357
V1 -0.00050 -0.00031 0.00402
V2 -0.00122 -0.00234 0.00233
V3 -0.00035 -0.00001 0.00340
V4 0.00002 0.00037 -0.00308
Mn1 -0.00037 -0.00325 0.00202
Mn2 0.00023 0.00007 0.00189
Mn3 0.00130 0.00148 0.00149
Mn4 0.00141 -0.00075 0.00424
Fe1 0.00035 0.00209 -0.01247
Fe2 0.01935 0.00678 -0.03960
Fe3 -0.00005 -0.00024 -0.00210
Fe4 0.00268 0.00355 0.00131

Cl8 moved by 0.01500 0.00006 0.00003; energy -79916.253082
Cl1 0.00006 0.00035 0.00055
Cl2 0.01126 0.00264 0.00029
Cl3 0.00009 0.00008 -0.00030
Cl4 0.00030 0.00020 0.00007
Cl5 -0.00002 0.00005 -0.00009
Cl6 0.00026 -0.00005 0.00002
Cl7 0.00056 -0.00072 0.00022
Cl8 -0.04920 0.00650 0.02999
Cl9 -0.00022 -0.00023 -0.00004
Cl10 0.00099 0.00009 -0.00132
Cl11 -0.00083 -0.00042 0.00071
Cl12 -0.00016 0.00008 0.00025
Cl13 0.00001 0.00008 -0.00061
Cl14 -0.00049 -0.00025 0.00062
Cl15 -0.00007 0.00041 -0.00028
Cl16 0.00311 0.00808 0.00535
Cl17 -0.00077 0.00371 -0.00294
Cl18 0.00019 0.00015 0.00000
Cl19 0.00020 -0.00008 0.00025
Cl20 0.00026 0.00031 -0.00064
Cl21 0.00035 0.00002 0.00028
Cl22 -0.00030 0.00012 -0.00001
Cl23 0.00476 -0.00693 0.00392
Cl24 0.00019 0.00068 -0.00004
Cl25 -0.00020 -0.00018 -0.00003
Cl26 -0.00017 -0.00028 0.00025
Cl27 0.00015 0.00019 -0.00002
Cl28 -0.00016 0.00023 -0.00060
Cl29 0.00030 -0.00001 0.00010
Cl30 0.00006 -0.00010 -0.00001
Cl31 0.00092 -0.00702 -0.00762
Cl32 0.00068 0.00156 -0.00037
V1 -0.00025 -0.00031 0.00097
V2 0.00030 0.00006 0.00039
V3 -0.00048 0.00017 0.00004
V4 0.00224 0.00023 -0.00086
Mn1 0.00029 -0.00165 0.00004
Mn2 0.00160 0.00020 0.00008
Mn3 0.01615 0.00770 -0.02418
Mn4 -0.00006 -0.00065 0.00076
Fe1 -0.00003 -0.00176 -0.00117
Fe2 0.00001 0.00031 -0.00027
Fe3 0.00794 -0.01366 -0.00359
Fe4 0.00018 0.00012 -0.00016

Cl8 moved by -0.01500 -0.00006 -0.00003; energy -79916.253078
Cl1 -0.00028 -0.00048 -0.00063
Cl2 -0.01107 -0.00290 -0.00031
Cl3 0.00022 0.00003 -0.00007
Cl4 0.00027 0.00010 0.00026
Cl5 0.00005 0.00004 -0.00005
Cl6 0.00021 -0.00018 0.00054
Cl7 -0.00075 0.00061 -0.00036
Cl8 0.04947 -0.00548 -0.03095
Cl9 -0.00027 0.00001 0.00007
Cl10 -0.00086 0.00025 0.00133
Cl11 0.00080 0.00003 -0.00112
Cl12 0.00044 0.00011 -0.00028
Cl13 0.00028 -0.00001 -0.00003
Cl14 -0.00027 -0.00033 0.00042
Cl15 -0.00007 -0.00025 -0.00014
Cl16 -0.00305 -0.00775 -0.00535
Cl17 0.00061 -0.00452 0.00319
Cl18 -0.00017 -0.00019 -0.00004
Cl19 0.00000 0.00007 0.00011
Cl20 0.00038 0.00003 -0.00023
Cl21 0.00050 -0.00003 -0.00095
Cl22 -0.00028 0.00009 0.00018
Cl23 -0.00522 0.00745 -0.00422
Cl24 -0.00012 -0.00023 0.00006
Cl25 -0.00007 -0.00034 0.00004
Cl26 0.00020 -0.00039 0.00015
Cl27 -0.00032 -0.00020 -0.00021
Cl28 0.00007 -0.00011 0.00050
Cl29 0.00031 -0.00006 0.00035
Cl30 0.00011 0.00003 -0.00005
Cl31 -0.00130 0.00687 0.00749
Cl32 -0.00017 -0.00149 0.00018
V1 -0.00132 -0.00005 0.00005
V2 -0.00016 0.00054 -0.00091
V3 -0.00039 0.00022 -0.00037
V4 -0.00120 0.00062 0.00011
Mn1 -0.00047 0.00113 0.00012
Mn2 -0.00157 -0.00022 0.00088
Mn3 -0.01657 -0.00806 0.02517
Mn4 -0.00002 0.00004 0.00009
Fe1 -0.00020 0.00184 0.00136
Fe2 0.00000 -0.00055 0.00015
Fe3 -0.00770 0.01346 0.00392
Fe4 -0.00001 0.00021 -0.00046

Cl8 moved by -0.00148 0.01493 -0.00001; energy -79916.252622
Cl1 0.00137 0.00072 0.00117
Cl2 0.00223 0.00245 -0.00054
Cl3 0.00010 0.00021 -0.00045
Cl4 0.00033 0.00096 0.00011
Cl5 0.00034 0.00110 0.00050
Cl6 0.00006 -0.00023 -0.00007
Cl7 -0.00170 0.00217 0.00134
Cl8 0.01176 -0.11103 -0.00774
Cl9 -0.00037 -0.00030 0.00043
Cl10 -0.00039 -0.00034 0.00066
Cl11 -0.00081 -0.00150 -0.00495
Cl12 0.00036 0.00042 0.00089
Cl13 0.00026 -0.00005 -0.00069
Cl14 -0.00098 -0.00120 -0.00066
Cl15 0.00065 0.00155 -0.00052
Cl16 0.00827 0.00790 0.00842
Cl17 0.00286 0.00934 -0.01082
Cl18 0.00101 0.00471 0.00248
Cl19 0.00002 0.00011 0.00067
Cl20 0.00050 -0.00105 -0.00036
Cl21 0.00030 -0.00117 -0.00087
Cl22 -0.00017 0.00025 0.00011
Cl23 -0.00980 0.00737 -0.00718
Cl24 0.00047 0.00328 -0.00027
Cl25 0.00011 0.00051 -0.00111
Cl26 0.00026 0.00055 -0.00033
Cl27 0.00016 0.00116 0.00015
Cl28 0.00000 0.00018 -0.00120
Cl29 0.00034 0.00015 0.00030
Cl30 0.00049 0.00072 0.00037
Cl31 -0.00590 0.00058 0.01227
Cl32 0.00323 0.00691 -0.00277
V1 -0.00150 0.00045 0.00269
V2 0.00041 0.00199 -0.00031
V3 -0.00074 -0.00082 -0.00093
V4 0.00175 0.00094 0.00519
Mn1 -0.00211 -0.00406 -0.00103
Mn2 -0.00052 0.00282 -0.00215
Mn3 0.00046 0.00524 0.00100
Mn4 -0.00083 -0.00210 0.00245
Fe1 -0.00151 -0.00613 -0.00092
Fe2 -0.00073 -0.00070 -0.00289
Fe3 -0.00947 0.06772 0.00769
Fe4 -0.00058 -0.00176 -0.00012

Cl8 moved by 0.00148 -0.01493 0.00001; energy -79916.252647
Cl1 -0.00162 -0.00085 -0.00125
Cl2 -0.00194 -0.00247 0.00043
Cl3 0.00021 -0.00010 0.00008
Cl4 0.00023 -0.00065 0.00022
Cl5 -0.00031 -0.00100 -0.00064
Cl6 0.00041 -0.00001 0.00063
Cl7 0.00157 -0.00237 -0.00150
Cl8 -0.01066 0.10532 0.00687
Cl9 -0.00013 0.00009 -0.00039
Cl10 0.00047 0.00069 -0.00058
Cl11 0.00078 0.00112 0.00449
Cl12 -0.00008 -0.00024 -0.00091
Cl13 0.00004 0.00012 0.00005
Cl14 0.00021 0.00061 0.00167
Cl15 -0.00079 -0.00137 0.00009
Cl16 -0.00803 -0.00758 -0.00832
Cl17 -0.00287 -0.00989 0.01079
Cl18 -0.00098 -0.00464 -0.00247
Cl19 0.00018 -0.00012 -0.00030
Cl20 0.00015 0.00138 -0.00050
Cl21 0.00056 0.00115 0.00021
Cl22 -0.00041 -0.00004 0.00005
Cl23 0.00919 -0.00686 0.00680
Cl24 -0.00040 -0.00281 0.00028
Cl25 -0.00037 -0.00102 0.00111
Cl26 -0.00023 -0.00121 0.00073
Cl27 -0.00034 -0.00117 -0.00038
Cl28 -0.00009 -0.00006 0.00110
Cl29 0.00028 -0.00022 0.00016
Cl30 -0.00031 -0.00078 -0.00042
Cl31 0.00540 -0.00085 -0.01228
Cl32 -0.00279 -0.00693 0.00265
V1 -0.00008 -0.00081 -0.00165
V2 -0.00028 -0.00137 -0.00023
V3 -0.00013 0.00121 0.00059
V4 -0.00070 -0.00007 -0.00588
Mn1 0.00190 0.00352 0.00117
Mn2 0.00055 -0.00281 0.00311
Mn3 -0.00076 -0.00517 -0.00084
Mn4 0.00075 0.00148 -0.00161
Fe1 0.00130 0.00611 0.00108
Fe2 0.00075 0.00042 0.00276
Fe3 0.00865 -0.06184 -0.00648
Fe4 0.00075 0.00208 -0.00049

Cl8 moved by -0.00327 -0.00207 0.01449; energy -79916.252794
Cl1 0.00018 0.00017 -0.00068
Cl2 -0.00508 -0.00279 -0.00120
Cl3 0.00019 -0.00019 0.00004
Cl4 0.00017 -0.00002 0.00049
Cl5 0.00009 -0.00009 0.00000
Cl6 0.00049 -0.00030 0.00193
Cl7 -0.00078 0.00027 -0.00083
Cl8 0.04070 0.01019 -0.08038
Cl9 -0.00036 0.00017 0.00019
Cl10 -0.00128 0.00045 0.00188
Cl11 0.00198 -0.00091 0.00843
Cl12 0.00040 0.00030 -0.00009
Cl13 0.00028 -0.00019 0.00107
Cl14 0.00013 0.00003 0.00082
Cl15 -0.00028 -0.00028 -0.00059
Cl16 0.00141 0.00278 -0.00134
Cl17 -0.00158 -0.01051 0.00669
Cl18 -0.00024 -0.00205 -0.00080
Cl19 0.00011 0.00045 0.00039
Cl20 0.00011 0.00030 0.00020
Cl21 0.00241 -0.00018 0.00287
Cl22 -0.00027 -0.00001 0.00073
Cl23 0.00330 -0.00288 0.00045
Cl24 -0.00010 -0.00057 -0.00044
Cl25 -0.00034 -0.00071 0.00074
Cl26 0.00000 -0.00094 0.00058
Cl27 -0.00037 -0.00004 0.00008
Cl28 0.00000 -0.00039 0.00084
Cl29 0.00037 -0.00015 0.00096
Cl30 0.00018 -0.00007 -0.00005
Cl31 -0.00526 0.01292 0.00929
Cl32 -0.00155 -0.00417 0.00030
V1 0.00006 0.00053 -0.00297
V2 -0.00127 0.00012 -0.00305
V3 -0.00033 0.00006 -0.00143
V4 -0.00116 0.00127 -0.00326
Mn1 0.00064 0.00027 0.00111
Mn2 -0.00170 -0.00182 -0.00035
Mn3 -0.02833 -0.01487 0.04411
Mn4 0.00035 0.00057 -0.00023
Fe1 0.00087 0.00217 0.00293
Fe2 0.00006 -0.00087 0.00031
Fe3 -0.00417 0.01115 0.01192
Fe4 0.00000 0.00085 -0.00163

Cl8 moved by 0.00327 0.00207 -0.01449; energy -79916.252812
Cl1 -0.00040 -0.00028 0.00062
Cl2 0.00526 0.00267 0.00107
Cl3 0.00011 0.00030 -0.00041
Cl4 0.00039 0.00032 -0.00015
Cl5 -0.00006 0.00019 -0.00014
Cl6 -0.00002 0.00007 -0.00137
Cl7 0.00058 -0.00037 0.00071
Cl8 -0.03829 -0.00848 0.07765
Cl9 -0.00014 -0.00039 -0.00015
Cl10 0.00144 -0.00012 -0.00189
Cl11 -0.00193 0.00049 -0.00862
Cl12 -0.00012 -0.00012 0.00005
Cl13 0.00001 0.00026 -0.00171
Cl14 -0.00089 -0.00060 0.00022
Cl15 0.00015 0.00044 0.00016
Cl16 -0.00139 -0.00262 0.00120
Cl17 0.00151 0.00995 -0.00652
Cl18 0.00027 0.00201 0.00076
Cl19 0.00009 -0.00046 -0.00003
Cl20 0.00053 0.00005 -0.00106
Cl21 -0.00162 0.00019 -0.00367
Cl22 -0.00031 0.00022 -0.00056
Cl23 -0.00364 0.00320 -0.00062
Cl24 0.00017 0.00102 0.00046
Cl25 0.00008 0.00020 -0.00072
Cl26 0.00002 0.00027 -0.00017
Cl27 0.00019 0.00002 -0.00031
Cl28 -0.00008 0.00052 -0.00096
Cl29 0.00024 0.00008 -0.00050
Cl30 0.00000 0.00000 -0.00001
Cl31 0.00472 -0.01286 -0.00932
Cl32 0.00203 0.00419 -0.00048
V1 -0.00160 -0.00089 0.00399
V2 0.00143 0.00048 0.00253
V3 -0.00053 0.00034 0.00111
V4 0.00221 -0.00044 0.00249
Mn1 -0.00082 -0.00076 -0.00095
Mn2 0.00171 0.00178 0.00133
Mn3 0.02588 0.01365 -0.04117
Mn4 -0.00043 -0.00116 0.00108
Fe1 -0.00109 -0.00211 -0.00276
Fe2 -0.00004 0.00063 -0.00044
Fe3 0.00423 -0.01137 -0.01174
Fe4 0.00017 -0.00051 0.00102

Cl9 moved by 0.01500 0.00006 0.00003; energy -79916.253026
Cl1 -0.00207 -0.00066 0.00253
Cl2 -0.00007 -0.00012 -0.00028
Cl3 -0.00012 0.00015 -0.00005
Cl4 0.00133 -0.00027 -0.00124
Cl5 0.00044 0.00387 -0.00054
Cl6 -0.00055 0.00154 -0.00127
Cl7 0.00006 0.00008 -0.00250
Cl8 0.00016 0.00014 -0.00013
Cl9 -0.05633 0.00445 0.04025
Cl10 0.00170 -0.01000 -0.00732
Cl11 -0.00003 -0.00012 -0.00050
Cl12 0.00013 0.00007 -0.00014
Cl13 0.00218 -0.00391 0.00159
Cl14 -0.00238 0.00008 0.00062
Cl15 -0.00018 0.00014 -0.00050
Cl16 -0.00001 0.00012 -0.00019
Cl17 0.00016 -0.00025 0.00028
Cl18 -0.00001 0.00006 -0.00007
Cl19 0.00010 -0.00008 0.00010
Cl20 0.00012 0.00033 -0.00044
Cl21 0.00123 0.00565 0.00140
Cl22 -0.00012 0.00063 0.00091
Cl23 -0.00033 0.00015 0.00000
Cl24 0.00000 0.00034 -0.00019
Cl25 -0.00011 0.00001 -0.00007
Cl26 0.00007 0.00035 0.00028
Cl27 -0.00010 -0.00010 -0.00039
Cl28 -0.00014 0.00017 -0.00030
Cl29 0.00124 -0.00112 0.00018
Cl30 0.01420 0.00405 -0.00077
Cl31 -0.00022 -0.00008 -0.00029
Cl32 0.00021 0.00003 -0.00044
V1 0.00039 -0.00037 0.00059
V2 0.01427 -0.00921 -0.00489
V3 -0.00059 0.00077 0.00001
V4 0.00072 -0.00124 -0.00067
Mn1 -0.00006 -0.00039 0.00052
Mn2 0.00005 -0.00011 0.00076
Mn3 0.00003 0.00006 0.00053
Mn4 0.00029 -0.00040 0.00122
Fe1 0.00159 -0.00002 0.00099
Fe2 0.02292 0.00697 -0.02796
Fe3 -0.00004 0.00015 0.00039
Fe4 -0.00011 -0.00192 -0.00204

Cl9 moved by -0.01500 -0.00006 -0.00003; energy -79916.253032
Cl1 0.00183 0.00056 -0.00264
Cl2 0.00028 0.00001 0.00016
Cl3 0.00044 -0.00004 -0.00030
Cl4 -0.00072 0.00056 0.00152
Cl5 -0.00040 -0.00377 0.00040
Cl6 0.00099 -0.00178 0.00183
Cl7 -0.00028 -0.00018 0.00237
Cl8 0.00011 0.00036 0.00012
Cl9 0.05615 -0.00403 -0.04157
Cl10 -0.00159 0.01038 0.00749
Cl11 0.00002 -0.00027 0.00011
Cl12 0.00015 0.00011 0.00010
Cl13 -0.00194 0.00408 -0.00225
Cl14 0.00158 -0.00072 0.00036
Cl15 0.00004 0.00003 0.00007
Cl16 0.00007 0.00010 0.00012
Cl17 -0.00027 -0.00055 -0.00005
Cl18 0.00004 -0.00008 0.00004
Cl19 0.00010 0.00006 0.00027
Cl20 0.00052 0.00001 -0.00042
Cl21 -0.00036 -0.00556 -0.00200
Cl22 -0.00046 -0.00044 -0.00075
Cl23 -0.00005 0.00022 -0.00024
Cl24 0.00007 0.00012 0.00020
Cl25 -0.00016 -0.00053 0.00008
Cl26 -0.00005 -0.00103 0.00013
Cl27 -0.00007 0.00008 0.00015
Cl28 0.00005 -0.00006 0.00021
Cl29 -0.00062 0.00104 0.00026
Cl30 -0.01424 -0.00427 0.00084
Cl31 -0.00019 -0.00010 0.00012
Cl32 0.00029 0.00002 0.00025
V1 -0.00195 0.00003 0.00041
V2 -0.01391 0.00961 0.00424
V3 -0.00029 -0.00037 -0.00034
V4 0.00037 0.00207 -0.00004
Mn1 -0.00013 -0.00013 -0.00036
Mn2 -0.00003 0.00008 0.00019
Mn3 -0.00027 -0.00005 -0.00048
Mn4 -0.00038 -0.00021 -0.00037
Fe1 -0.00180 0.00007 -0.00082
Fe2 -0.02318 -0.00765 0.02916
Fe3 0.00001 -0.00006 0.00001
Fe4 0.00026 0.00228 0.00143

Cl9 moved by -0.00148 0.01493 -0.00001; energy -79916.252668
Cl1 -0.00102 -0.00002 -0.00606
Cl2 0.00001 -0.00100 -0.00057
Cl3 -0.00012 -0.00096 -0.00105
Cl4 0.00021 -0.00033 0.00030
Cl5 0.00559 0.01105 -0.00374
Cl6 0.00136 0.00425 -0.00481
Cl7 0.00020 0.00017 -0.00241
Cl8 0.00001 0.00005 0.00024
Cl9 0.01013 -0.10457 -0.00778
Cl10 -0.00626 0.00198 0.01007
Cl11 0.00001 0.00002 -0.00097
Cl12 0.00034 0.00034 0.00010
Cl13 -0.00442 0.00420 -0.00436
Cl14 0.00091 0.00708 0.00282
Cl15 -0.00004 0.00022 -0.00100
Cl16 0.00015 0.00038 0.00008
Cl17 0.00046 -0.00019 0.00074
Cl18 0.00010 0.00055 0.00019
Cl19 0.00024 0.00072 0.00059
Cl20 0.00048 0.00099 -0.00088
Cl21 0.00420 0.00493 0.00297
Cl22 0.00098 0.00101 0.00106
Cl23 0.00006 0.00031 0.00054
Cl24 0.00010 0.00074 -0.00034
Cl25 0.00043 0.00169 -0.00031
Cl26 0.00071 0.00156 -0.00006
Cl27 -0.00017 -0.00001 -0.00003
Cl28 -0.00022 -0.00025 -0.00082
Cl29 -0.00131 0.00253 0.00200
Cl30 0.00286 0.00070 -0.00047
Cl31 -0.00027 0.00000 -0.00010
Cl32 0.00001 -0.00026 -0.00095
V1 -0.00035 -0.00012 0.00449
V2 -0.00835 0.06093 0.00898
V3 -0.00069 0.00034 -0.00206
V4 -0.00195 -0.00371 -0.00203
Mn1 -0.00038 -0.00086 0.00030
Mn2 -0.00034 -0.00081 0.00080
Mn3 0.00033 0.00060 0.00071
Mn4 0.00036 0.00038 0.00114
Fe1 -0.00009 -0.00002 0.00321
Fe2 -0.00120 0.00942 0.00173
Fe3 -0.00032 -0.00050 -0.00078
Fe4 -0.00272 -0.00352 -0.00151

Cl9 moved by 0.00148 -0.01493 0.00001; energy -79916.252697
Cl1 0.00079 -0.00005 0.00590
Cl2 0.00020 0.00088 0.00045
Cl3 0.00042 0.00105 0.00069
Cl4 0.00034 0.00063 0.00004
Cl5 -0.00570 -0.01120 0.00374
Cl6 -0.00085 -0.00436 0.00528
Cl7 -0.00040 -0.00028 0.00227
Cl8 0.00026 0.00044 -0.00025
Cl9 -0.01010 0.09917 0.00707
Cl10 0.00631 -0.00163 -0.00989
Cl11 -0.00002 -0.00041 0.00057
Cl12 -0.00007 -0.00015 -0.00014
Cl13 0.00461 -0.00409 0.00367
Cl14 -0.00165 -0.00751 -0.00173
Cl15 -0.00009 -0.00005 0.00056
Cl16 -0.00009 -0.00015 -0.00014
Cl17 -0.00056 -0.00061 -0.00050
Cl18 -0.00007 -0.00056 -0.00022
Cl19 -0.00005 -0.00073 -0.00023
Cl20 0.00017 -0.00065 0.00002
Cl21 -0.00329 -0.00490 -0.00359
Cl22 -0.00158 -0.00082 -0.00091
Cl23 -0.00043 0.00007 -0.00077
Cl24 -0.00004 -0.00027 0.00034
Cl25 -0.00069 -0.00219 0.00032
Cl26 -0.00069 -0.00221 0.00046
Cl27 -0.00001 0.00000 -0.00021
Cl28 0.00013 0.00036 0.00073
Cl29 0.00201 -0.00272 -0.00160
Cl30 -0.00260 -0.00070 0.00041
Cl31 -0.00015 -0.00018 -0.00007
Cl32 0.00049 0.00032 0.00075
V1 -0.00120 -0.00024 -0.00348
V2 0.00798 -0.05517 -0.00875
V3 -0.00018 0.00003 0.00173
V4 0.00295 0.00454 0.00127
Mn1 0.00019 0.00033 -0.00014
Mn2 0.00037 0.00078 0.00015
Mn3 -0.00057 -0.00058 -0.00064
Mn4 -0.00044 -0.00099 -0.00028
Fe1 -0.00013 0.00007 -0.00300
Fe2 0.00127 -0.00964 -0.00196
Fe3 0.00030 0.00058 0.00115
Fe4 0.00290 0.00380 0.00089

Cl9 moved by -0.00327 -0.00207 0.01449; energy -79916.252610
Cl1 0.00305 -0.00273 0.01526
Cl2 0.00042 0.00082 0.00063
Cl3 0.00146 -0.00062 0.00275
Cl4 -0.00132 0.00085 0.00226
Cl5 -0.00271 -0.00801 0.00024
Cl6 -0.00010 -0.00671 0.00288
Cl7 -0.00029 -0.00032 0.00387
Cl8 0.00009 0.00070 0.00020
Cl9 0.05266 0.01035 -0.10358
Cl10 -0.00646 0.01506 0.00680
Cl11 0.00000 -0.00047 0.00073
Cl12 0.00021 -0.00003 0.00040
Cl13 0.00191 -0.00288 0.00091
Cl14 -0.00048 -0.00188 -0.00210
Cl15 0.00000 -0.00037 0.00143
Cl16 0.00006 -0.00001 0.00036
Cl17 -0.00061 -0.00043 -0.00017
Cl18 -0.00001 -0.00031 0.00007
Cl19 0.00012 0.00002 0.00041
Cl20 0.00032 -0.00055 -0.00001
Cl21 0.00002 -0.00057 -0.00090
Cl22 0.00038 0.00053 -0.00055
Cl23 -0.00022 0.00009 -0.00062
Cl24 -0.00003 -0.00072 0.00055
Cl25 -0.00035 -0.00098 -0.00038
Cl26 -0.00005 -0.00106 0.00002
Cl27 -0.00005 0.00003 0.00072
Cl28 0.00033 0.00006 0.00093
Cl29 -0.00077 0.00046 -0.00020
Cl30 -0.00743 -0.00265 -0.00136
Cl31 -0.00015 -0.00008 0.00042
Cl32 0.00064 0.00014 0.00161
V1 -0.00168 0.00189 -0.00241
V2 -0.00614 0.01119 0.01772
V3 -0.00023 -0.00077 -0.00093
V4 0.00166 0.00227 0.00070
Mn1 -0.00002 0.00043 -0.00121
Mn2 -0.00006 0.00030 -0.00060
Mn3 -0.00065 -0.00053 -0.00161
Mn4 -0.00082 -0.00025 -0.00205
Fe1 -0.00049 0.00069 -0.00487
Fe2 -0.03414 -0.01488 0.05872
Fe3 0.00017 0.00000 -0.00002
Fe4 0.00179 0.00195 0.00298

Cl9 moved by 0.00327 0.00207 -0.01449; energy -79916.252632
Cl1 -0.00312 0.00253 -0.01489
Cl2 -0.00021 -0.00092 -0.00075
Cl3 -0.00119 0.00077 -0.00322
Cl4 0.00197 -0.00056 -0.00200
Cl5 0.00270 0.00797 -0.00037
Cl6 0.00060 0.00663 -0.00235
Cl7 0.00007 0.00022 -0.00393
Cl8 0.00018 -0.00020 -0.00021
Cl9 -0.05011 -0.00913 0.09935
Cl10 0.00641 -0.01438 -0.00659
Cl11 -0.00001 0.00009 -0.00111
Cl12 0.00006 0.00022 -0.00043
Cl13 -0.00159 0.00293 -0.00149
Cl14 -0.00030 0.00123 0.00314
Cl15 -0.00013 0.00054 -0.00185
Cl16 -0.00001 0.00024 -0.00043
Cl17 0.00050 -0.00037 0.00038
Cl18 0.00003 0.00029 -0.00010
Cl19 0.00007 -0.00003 -0.00004
Cl20 0.00032 0.00088 -0.00084
Cl21 0.00083 0.00053 0.00017
Cl22 -0.00095 -0.00032 0.00072
Cl23 -0.00016 0.00029 0.00036
Cl24 0.00010 0.00117 -0.00054
Cl25 0.00008 0.00045 0.00039
Cl26 0.00007 0.00037 0.00038
Cl27 -0.00013 -0.00006 -0.00095
Cl28 -0.00041 0.00005 -0.00101
Cl29 0.00138 -0.00053 0.00067
Cl30 0.00750 0.00258 0.00125
Cl31 -0.00026 -0.00010 -0.00059
Cl32 -0.00014 -0.00008 -0.00179
V1 0.00014 -0.00228 0.00337
V2 0.00628 -0.01076 -0.01847
V3 -0.00063 0.00119 0.00059
V4 -0.00060 -0.00139 -0.00139
Mn1 -0.00016 -0.00094 0.00137
Mn2 0.00008 -0.00032 0.00154
Mn3 0.00040 0.00054 0.00166
Mn4 0.00075 -0.00035 0.00290
Fe1 0.00028 -0.00063 0.00502
Fe2 0.03113 0.01318 -0.05474
Fe3 -0.00019 0.00008 0.00042
Fe4 -0.00160 -0.00160 -0.00360

Cl10 moved by 0.01500 0.00006 0.00003; energy -79916.252997
Cl1 0.00347 -0.00524 0.00274
Cl2 -0.00028 0.00008 0.00004
Cl3 -0.00016 -0.00047 -0.00031
Cl4 0.00031 0.00003 0.00005
Cl5 0.00014 0.00024 0.00006
Cl6 0.00162 0.00247 -0.00513
Cl7 -0.00051 0.00366 -0.00286
Cl8 0.00105 -0.00009 -0.00122
Cl9 0.00135 -0.00626 -0.00710
Cl10 -0.06063 0.00514 0.04608
Cl11 -0.00033 -0.00002 -0.00072
Cl12 0.00014 0.00014 -0.00013
Cl13 -0.00185 -0.00127 0.00335
Cl14 0.00015 0.00200 0.00113
Cl15 -0.00010 0.00020 -0.00051
Cl16 0.00003 0.00015 -0.00014
Cl17 0.00074 -0.00124 0.00016
Cl18 -0.00001 0.00006 -0.00007
Cl19 0.00010 0.00018 0.00018
Cl20 0.00037 0.00041 -0.00042
Cl21 0.01322 0.00394 -0.00148
Cl22 -0.00039 0.00015 0.00041
Cl23 0.00002 0.00066 0.00054
Cl24 -0.00015 0.00044 -0.00005
Cl25 0.00002 0.00087 0.00014
Cl26 0.00005 0.00030 0.00003
Cl27 -0.00011 0.00000 -0.00026
Cl28 0.00012 0.00013 -0.00040
Cl29 0.00063 0.00015 0.00061
Cl30 0.00229 0.00697 0.00303
Cl31 -0.00026 -0.00015 -0.00038
Cl32 0.00003 0.00010 -0.00039
V1 0.00166 -0.00028 0.00152
V2 0.02784 0.00539 -0.03483
V3 -0.00048 0.00020 -0.00027
V4 -0.00009 -0.00183 -0.00177
Mn1 -0.00006 -0.00040 0.00038
Mn2 0.00000 -0.00035 0.00091
Mn3 0.00041 0.00002 0.00081
Mn4 0.00025 -0.00027 0.00097
Fe1 0.00169 -0.00072 0.00040
Fe2 0.00752 -0.01326 -0.00438
Fe3 -0.00007 0.00026 0.00019
Fe4 0.00032 -0.00251 -0.00093

Cl10 moved by -0.01500 -0.00006 -0.00003; energy -79916.252997
Cl1 -0.00363 0.00503 -0.00278
Cl2 0.00048 -0.00020 -0.00017
Cl3 0.00047 0.00056 -0.00006
Cl4 0.00025 0.00027 0.00029
Cl5 -0.00009 -0.00012 -0.00019
Cl6 -0.00109 -0.00270 0.00567
Cl7 0.00035 -0.00376 0.00271
Cl8 -0.00081 0.00059 0.00127
Cl9 -0.00191 0.00601 0.00709
Cl10 0.06040 -0.00539 -0.04443
Cl11 0.00032 -0.00037 0.00032
Cl12 0.00014 0.00004 0.00010
Cl13 0.00215 0.00131 -0.00396
Cl14 -0.00093 -0.00260 -0.00011
Cl15 -0.00003 -0.00003 0.00008
Cl16 0.00003 0.00008 0.00008
Cl17 -0.00085 0.00046 0.00007
Cl18 0.00003 -0.00008 0.00004
Cl19 0.00010 -0.00018 0.00019
Cl20 0.00027 -0.00006 -0.00044
Cl21 -0.01217 -0.00379 0.00069
Cl22 -0.00019 0.00005 -0.00025
Cl23 -0.00040 -0.00027 -0.00078
Cl24 0.00022 0.00002 0.00005
Cl25 -0.00028 -0.00138 -0.00013
Cl26 -0.00003 -0.00096 0.00037
Cl27 -0.00007 -0.00002 0.00003
Cl28 -0.00020 -0.00002 0.00031
Cl29 -0.00001 -0.00022 -0.00015
Cl30 -0.00210 -0.00712 -0.00312
Cl31 -0.00016 -0.00003 0.00021
Cl32 0.00047 -0.00004 0.00019
V1 -0.00320 -0.00008 -0.00049
V2 -0.02742 -0.00425 0.03279
V3 -0.00039 0.00018 -0.00007
V4 0.00117 0.00264 0.00103
Mn1 -0.00013 -0.00012 -0.00022
Mn2 0.00002 0.00032 0.00004
Mn3 -0.00064 0.00000 -0.00075
Mn4 -0.00033 -0.00033 -0.00011
Fe1 -0.00191 0.00077 -0.00019
Fe2 -0.00776 0.01315 0.00429
Fe3 0.00005 -0.00019 0.00020
Fe4 -0.00018 0.00284 0.00030

Cl10 moved by -0.00148 0.01493 -0.00001; energy -79916.252782
Cl1 -0.00769 0.00631 -0.00594
Cl2 -0.00008 -0.00131 -0.00095
Cl3 -0.00008 -0.00097 -0.00088
Cl4 0.00011 -0.00010 0.00046
Cl5 0.00130 0.00503 0.00206
Cl6 0.00197 -0.00091 -0.00426
Cl7 0.00227 0.00642 -0.00821
Cl8 -0.00003 -0.00024 0.00032
Cl9 -0.01047 0.00134 0.01361
Cl10 0.01117 -0.08779 -0.00504
Cl11 0.00013 0.00005 -0.00101
Cl12 0.00028 0.00039 0.00012
Cl13 0.00013 0.00024 -0.00680
Cl14 0.00464 0.00683 -0.00131
Cl15 -0.00004 0.00025 -0.00105
Cl16 0.00025 0.00042 0.00015
Cl17 -0.00132 0.00171 0.00162
Cl18 0.00018 0.00092 0.00043
Cl19 0.00020 0.00062 0.00046
Cl20 0.00044 0.00086 -0.00070
Cl21 0.00327 0.00213 -0.00124
Cl22 -0.00012 0.00025 0.00088
Cl23 0.00117 0.00109 0.00091
Cl24 0.00016 0.00112 -0.00061
Cl25 0.00096 0.00218 -0.00019
Cl26 0.00030 0.00165 -0.00018
Cl27 -0.00017 0.00010 -0.00010
Cl28 -0.00032 -0.00029 -0.00095
Cl29 0.00071 0.00031 0.00113
Cl30 0.00640 0.00789 0.00487
Cl31 -0.00029 -0.00007 0.00006
Cl32 -0.00001 -0.00037 -0.00104
V1 -0.00084 -0.00122 0.00373
V2 -0.00235 0.01552 0.00306
V3 -0.00063 -0.00027 -0.00136
V4 -0.00252 -0.00385 -0.00094
Mn1 -0.00053 -0.00117 0.00046
Mn2 -0.00027 -0.00070 0.00064
Mn3 0.00034 0.00087 0.00070
Mn4 0.00046 0.00039 0.00126
Fe1 0.00042 0.00042 0.00462
Fe2 -0.00642 0.03911 0.00564
Fe3 -0.00055 -0.00022 -0.00185
Fe4 -0.00245 -0.00495 -0.00260

Cl10 moved by 0.00148 -0.01493 0.00001; energy -79916.252755
Cl1 0.00768 -0.00658 0.00600
Cl2 0.00029 0.00121 0.00082
Cl3 0.00040 0.00108 0.00052
Cl4 0.00046 0.00040 -0.00012
Cl5 -0.00127 -0.00501 -0.00223
Cl6 -0.00157 0.00061 0.00483
Cl7 -0.00255 -0.00670 0.00827
Cl8 0.00031 0.00075 -0.00033
Cl9 0.01019 -0.00146 -0.01375
Cl10 -0.01185 0.09256 0.00575
Cl11 -0.00014 -0.00044 0.00061
Cl12 0.00000 -0.00020 -0.00015
Cl13 0.00008 -0.00022 0.00626
Cl14 -0.00533 -0.00735 0.00210
Cl15 -0.00009 -0.00009 0.00063
Cl16 -0.00019 -0.00020 -0.00021
Cl17 0.00113 -0.00240 -0.00136
Cl18 -0.00015 -0.00094 -0.00045
Cl19 0.00000 -0.00064 -0.00009
Cl20 0.00020 -0.00052 -0.00016
Cl21 -0.00243 -0.00227 0.00072
Cl22 -0.00046 -0.00004 -0.00072
Cl23 -0.00154 -0.00072 -0.00116
Cl24 -0.00009 -0.00067 0.00062
Cl25 -0.00124 -0.00272 0.00020
Cl26 -0.00027 -0.00234 0.00060
Cl27 -0.00001 -0.00012 -0.00013
Cl28 0.00024 0.00039 0.00086
Cl29 -0.00010 -0.00038 -0.00068
Cl30 -0.00637 -0.00811 -0.00504
Cl31 -0.00013 -0.00011 -0.00023
Cl32 0.00051 0.00044 0.00086
V1 -0.00074 0.00093 -0.00271
V2 0.00260 -0.01468 -0.00368
V3 -0.00023 0.00067 0.00102
V4 0.00367 0.00476 0.00019
Mn1 0.00035 0.00065 -0.00031
Mn2 0.00029 0.00068 0.00030
Mn3 -0.00058 -0.00087 -0.00065
Mn4 -0.00055 -0.00099 -0.00042
Fe1 -0.00063 -0.00037 -0.00447
Fe2 0.00695 -0.04361 -0.00634
Fe3 0.00053 0.00032 0.00225
Fe4 0.00265 0.00533 0.00200

Cl10 moved by -0.00327 -0.00207 0.01449; energy -79916.252597
Cl1 0.00325 -0.00354 0.00154
Cl2 0.00149 -0.00048 0.00308
Cl3 0.00045 0.00106 0.00060
Cl4 0.00024 0.00064 0.00039
Cl5 -0.00037 -0.00153 -0.00074
Cl6 -0.00117 -0.00122 0.00856
Cl7 -0.00116 -0.00834 0.00604
Cl8 -0.00137 0.00088 0.00195
Cl9 -0.00638 0.01003 0.00608
Cl10 0.05477 0.00972 -0.10311
Cl11 -0.00011 -0.00070 0.00152
Cl12 0.00013 -0.00009 0.00038
Cl13 0.00130 -0.00310 0.01256
Cl14 -0.00149 -0.00440 -0.00018
Cl15 -0.00004 -0.00017 0.00088
Cl16 0.00012 -0.00005 0.00038
Cl17 -0.00090 -0.00006 -0.00041
Cl18 0.00004 -0.00022 0.00014
Cl19 0.00007 -0.00037 0.00024
Cl20 0.00032 -0.00091 0.00019
Cl21 -0.00604 -0.00193 -0.00214
Cl22 -0.00021 0.00004 -0.00052
Cl23 0.00035 0.00058 -0.00057
Cl24 0.00011 -0.00058 0.00058
Cl25 -0.00019 -0.00099 -0.00021
Cl26 -0.00010 -0.00106 -0.00014
Cl27 -0.00001 -0.00004 0.00043
Cl28 0.00042 0.00028 0.00169
Cl29 -0.00009 -0.00007 -0.00024
Cl30 -0.00013 -0.00068 -0.00114
Cl31 -0.00016 -0.00008 0.00070
Cl32 0.00068 0.00010 0.00101
V1 -0.00091 0.00010 -0.00439
V2 -0.03699 -0.01322 0.05978
V3 -0.00027 0.00008 -0.00025
V4 0.00198 0.00208 0.00222
Mn1 -0.00006 0.00021 -0.00108
Mn2 0.00007 0.00083 -0.00094
Mn3 -0.00101 -0.00014 -0.00247
Mn4 -0.00061 -0.00091 -0.00145
Fe1 -0.00177 0.00128 -0.00353
Fe2 -0.00511 0.01526 0.01148
Fe3 0.00004 -0.00059 -0.00026
Fe4 0.00083 0.00228 0.00134

Cl10 moved by 0.00327 0.00207 -0.01449; energy -79916.252571
Cl1 -0.00350 0.00347 -0.00168
Cl2 -0.00123 0.00032 -0.00309
Cl3 -0.00015 -0.00097 -0.00098
Cl4 0.00032 -0.00034 -0.00005
Cl5 0.00040 0.00164 0.00061
Cl6 0.00168 0.00106 -0.00817
Cl7 0.00092 0.00806 -0.00611
Cl8 0.00157 -0.00037 -0.00188
Cl9 0.00593 -0.01040 -0.00614
Cl10 -0.05800 -0.01082 0.10752
Cl11 0.00010 0.00032 -0.00193
Cl12 0.00015 0.00028 -0.00041
Cl13 -0.00110 0.00320 -0.01358
Cl14 0.00076 0.00387 0.00123
Cl15 -0.00009 0.00034 -0.00132
Cl16 -0.00006 0.00028 -0.00045
Cl17 0.00079 -0.00074 0.00063
Cl18 -0.00001 0.00020 -0.00017
Cl19 0.00013 0.00037 0.00014
Cl20 0.00032 0.00127 -0.00105
Cl21 0.00696 0.00197 0.00154
Cl22 -0.00037 0.00017 0.00069
Cl23 -0.00073 -0.00020 0.00033
Cl24 -0.00004 0.00104 -0.00058
Cl25 -0.00007 0.00051 0.00023
Cl26 0.00013 0.00041 0.00053
Cl27 -0.00017 0.00002 -0.00066
Cl28 -0.00051 -0.00017 -0.00179
Cl29 0.00071 0.00000 0.00072
Cl30 0.00035 0.00073 0.00114
Cl31 -0.00026 -0.00010 -0.00087
Cl32 -0.00019 -0.00005 -0.00121
V1 -0.00064 -0.00049 0.00542
V2 0.04044 0.01529 -0.06458
V3 -0.00060 0.00031 -0.00011
V4 -0.00094 -0.00129 -0.00294
Mn1 -0.00013 -0.00073 0.00124
Mn2 -0.00005 -0.00087 0.00189
Mn3 0.00077 0.00016 0.00253
Mn4 0.00054 0.00032 0.00231
Fe1 0.00154 -0.00123 0.00376
Fe2 0.00507 -0.01549 -0.01138
Fe3 -0.00006 0.00065 0.00065
Fe4 -0.00067 -0.00201 -0.00199

Cl11 moved by 0.01500 0.00006 0.00003; energy -79916.252904
Cl1 -0.00006 -0.00008 -0.00012
Cl2 0.00213 -0.00029 -0.00147
Cl3 -0.00012 0.00369 -0.00136
Cl4 0.00024 0.00079 0.00015
Cl5 0.00004 0.00010 -0.00002
Cl6 -0.00057 -0.00129 0.00462
Cl7 -0.00008 -0.00002 -0.00008
Cl8 -0.00068 -0.00065 0.00175
Cl9 -0.00028 -0.00010 0.00002
Cl10 -0.00028 0.00028 -0.00013
Cl11 -0.07264 0.00336 0.02271
Cl12 0.00005 0.00045 0.00000
Cl13 -0.00110 0.00092 -0.00514
Cl14 -0.00060 -0.00027 0.00053
Cl15 0.00089 -0.00136 -0.00089
Cl16 -0.00041 0.00247 -0.00193
Cl17 -0.00018 -0.00052 0.00015
Cl18 -0.00044 -0.00024 -0.00005
Cl19 0.00165 0.00420 0.00219
Cl20 0.00058 -0.00406 -0.00541
Cl21 0.00043 0.00001 -0.00023
Cl22 -0.00007 0.00021 0.00041
Cl23 -0.00025 0.00019 -0.00005
Cl24 0.00027 0.00050 -0.00019
Cl25 -0.00015 -0.00034 0.00004
Cl26 0.00001 -0.00039 0.00025
Cl27 0.00014 0.00024 -0.00027
Cl28 0.01504 0.00399 -0.00622
Cl29 0.00029 0.00000 0.00062
Cl30 0.00009 0.00010 0.00002
Cl31 0.00254 -0.00655 0.00258
Cl32 0.00193 0.00324 0.00155
V1 0.02606 0.00521 -0.02119
V2 0.00286 0.00053 -0.00062
V3 0.00000 -0.00187 -0.00057
V4 0.00064 0.00047 -0.00040
Mn1 0.00008 -0.00075 0.00028
Mn2 0.00390 -0.01076 -0.00138
Mn3 0.01772 -0.00045 0.01011
Mn4 -0.00061 -0.00163 0.00047
Fe1 -0.00091 0.00018 0.00030
Fe2 0.00003 -0.00040 -0.00004
Fe3 0.00184 0.00072 -0.00029
Fe4 -0.00004 0.00015 -0.00070

Cl11 moved by -0.01500 -0.00006 -0.00003; energy -79916.252896
Cl1 -0.00016 -0.00004 0.00004
Cl2 -0.00184 0.00016 0.00130
Cl3 0.00045 -0.00357 0.00097
Cl4 0.00032 -0.00048 0.00019
Cl5 -0.00001 0.00000 -0.00013
Cl6 0.00099 0.00107 -0.00409
Cl7 -0.00013 -0.00008 -0.00005
Cl8 0.00095 0.00113 -0.00171
Cl9 -0.00022 -0.00012 0.00002
Cl10 0.00037 0.00007 0.00020
Cl11 0.07409 -0.00324 -0.02314
Cl12 0.00023 -0.00028 -0.00003
Cl13 0.00139 -0.00087 0.00457
Cl14 -0.00016 -0.00031 0.00050
Cl15 -0.00102 0.00150 0.00045
Cl16 0.00045 -0.00223 0.00188
Cl17 0.00007 -0.00028 0.00007
Cl18 0.00046 0.00022 0.00002
Cl19 -0.00145 -0.00416 -0.00180
Cl20 0.00013 0.00442 0.00452
Cl21 0.00041 -0.00002 -0.00045
Cl22 -0.00051 -0.00001 -0.00024
Cl23 -0.00012 0.00018 -0.00019
Cl24 -0.00020 -0.00004 0.00020
Cl25 -0.00011 -0.00017 -0.00003
Cl26 0.00002 -0.00029 0.00015
Cl27 -0.00032 -0.00026 0.00004
Cl28 -0.01540 -0.00402 0.00641
Cl29 0.00032 -0.00007 -0.00016
Cl30 0.00008 -0.00017 -0.00007
Cl31 -0.00300 0.00647 -0.00278
Cl32 -0.00144 -0.00322 -0.00176
V1 -0.02784 -0.00587 0.02309
V2 -0.00274 0.00007 0.00009
V3 -0.00086 0.00225 0.00023
V4 0.00040 0.00037 -0.00033
Mn1 -0.00027 0.00024 -0.00013
Mn2 -0.00373 0.01058 0.00227
Mn3 -0.01913 0.00043 -0.01107
Mn4 0.00051 0.00102 0.00038
Fe1 0.00069 -0.00012 -0.00010
Fe2 -0.00001 0.00015 -0.00009
Fe3 -0.00186 -0.00062 0.00067
Fe4 0.00020 0.00018 0.00008

Cl11 moved by -0.00148 0.01493 -0.00001; energy -79916.252875
Cl1 -0.00009 -0.00001 0.00015
Cl2 0.00005 -0.00051 0.00021
Cl3 0.00542 0.01025 -0.00641
Cl4 0.00069 0.00185 0.00005
Cl5 0.00014 0.00037 0.00007
Cl6 -0.00108 0.00021 -0.00287
Cl7 0.00007 -0.00005 0.00002
Cl8 -0.00001 -0.00101 -0.00113
Cl9 -0.00017 0.00012 -0.00022
Cl10 0.00026 0.00043 -0.00040
Cl11 0.01085 -0.07622 -0.00211
Cl12 0.00061 0.00166 0.00012
Cl13 0.00101 0.00000 -0.00221
Cl14 -0.00044 -0.00076 0.00016
Cl15 -0.00139 0.00362 0.00103
Cl16 0.00102 0.00487 -0.00484
Cl17 -0.00014 -0.00033 -0.00061
Cl18 0.00005 0.00082 -0.00006
Cl19 0.00329 0.00451 0.00317
Cl20 -0.00588 0.00028 0.01251
Cl21 0.00007 -0.00045 -0.00090
Cl22 -0.00015 0.00036 0.00034
Cl23 -0.00032 0.00026 -0.00090
Cl24 0.00020 0.00139 0.00019
Cl25 -0.00018 -0.00019 -0.00002
Cl26 0.00004 -0.00020 0.00019
Cl27 0.00014 0.00109 -0.00013
Cl28 0.00227 -0.00101 0.00001
Cl29 0.00039 0.00012 0.00059
Cl30 0.00020 0.00030 0.00014
Cl31 -0.00705 0.00498 -0.00580
Cl32 0.00314 0.00250 0.00240
V1 -0.00122 0.01236 0.00253
V2 -0.00019 0.00039 0.00204
V3 -0.00044 -0.00333 -0.00103
V4 0.00080 0.00080 0.00056
Mn1 -0.00058 -0.00310 0.00020
Mn2 -0.00383 0.03272 0.00572
Mn3 -0.00411 0.00461 -0.00419
Mn4 -0.00192 -0.00252 -0.00028
Fe1 -0.00106 0.00010 -0.00144
Fe2 -0.00033 -0.00069 -0.00007
Fe3 0.00012 -0.00011 0.00402
Fe4 -0.00021 -0.00042 -0.00081

Cl11 moved by 0.00148 -0.01493 0.00001; energy -79916.252894
Cl1 -0.00013 -0.00010 -0.00022
Cl2 0.00017 0.00040 -0.00032
Cl3 -0.00529 -0.01051 0.00629
Cl4 -0.00013 -0.00153 0.00029
Cl5 -0.00010 -0.00027 -0.00021
Cl6 0.00151 -0.00042 0.00336
Cl7 -0.00027 -0.00004 -0.00015
Cl8 0.00027 0.00148 0.00115
Cl9 -0.00033 -0.00033 0.00026
Cl10 -0.00016 -0.00007 0.00046
Cl11 -0.01067 0.07318 0.00114
Cl12 -0.00034 -0.00149 -0.00016
Cl13 -0.00071 0.00002 0.00158
Cl14 -0.00032 0.00018 0.00087
Cl15 0.00133 -0.00358 -0.00151
Cl16 -0.00094 -0.00454 0.00467
Cl17 0.00003 -0.00046 0.00084
Cl18 -0.00003 -0.00084 0.00004
Cl19 -0.00303 -0.00446 -0.00275
Cl20 0.00644 0.00006 -0.01319
Cl21 0.00077 0.00043 0.00022
Cl22 -0.00043 -0.00015 -0.00017
Cl23 -0.00006 0.00012 0.00065
Cl24 -0.00014 -0.00093 -0.00019
Cl25 -0.00008 -0.00033 0.00003
Cl26 -0.00001 -0.00047 0.00021
Cl27 -0.00032 -0.00110 -0.00010
Cl28 -0.00224 0.00118 -0.00012
Cl29 0.00022 -0.00019 -0.00013
Cl30 -0.00002 -0.00036 -0.00019
Cl31 0.00646 -0.00507 0.00551
Cl32 -0.00269 -0.00245 -0.00262
V1 -0.00017 -0.01256 -0.00168
V2 0.00030 0.00021 -0.00254
V3 -0.00042 0.00371 0.00069
V4 0.00024 0.00005 -0.00128
Mn1 0.00040 0.00257 -0.00005
Mn2 0.00363 -0.02991 -0.00421
Mn3 0.00394 -0.00462 0.00425
Mn4 0.00186 0.00187 0.00114
Fe1 0.00085 -0.00006 0.00163
Fe2 0.00035 0.00044 -0.00006
Fe3 -0.00014 0.00021 -0.00360
Fe4 0.00038 0.00076 0.00018

Cl11 moved by -0.00327 -0.00207 0.01449; energy -79916.252727
Cl1 0.00015 -0.00014 0.00117
Cl2 -0.00151 0.00160 0.00219
Cl3 -0.00289 -0.00809 0.00009
Cl4 0.00013 -0.00082 -0.00004
Cl5 0.00020 0.00010 0.00020
Cl6 0.00329 -0.00127 0.00830
Cl7 0.00003 -0.00026 0.00102
Cl8 0.00119 -0.00382 0.00774
Cl9 -0.00054 -0.00092 0.00080
Cl10 -0.00040 -0.00073 0.00163
Cl11 0.03915 0.01047 -0.09004
Cl12 0.00008 0.00001 -0.00101
Cl13 -0.00275 -0.00084 0.00601
Cl14 0.00028 0.00037 0.00137
Cl15 -0.00078 0.00114 -0.00074
Cl16 -0.00057 -0.00461 0.00225
Cl17 0.00020 -0.00091 0.00181
Cl18 0.00011 -0.00083 -0.00003
Cl19 0.00000 0.00002 -0.00064
Cl20 -0.00550 0.01032 0.00632
Cl21 0.00126 0.00057 0.00095
Cl22 -0.00065 0.00011 0.00018
Cl23 0.00024 -0.00015 0.00148
Cl24 0.00004 0.00022 0.00028
Cl25 -0.00038 -0.00014 0.00080
Cl26 -0.00017 -0.00036 0.00067
Cl27 -0.00032 -0.00030 -0.00126
Cl28 -0.00615 -0.00110 -0.00427
Cl29 0.00050 -0.00012 0.00026
Cl30 0.00027 -0.00006 0.00025
Cl31 0.00295 -0.00415 0.00087
Cl32 0.00246 0.00294 0.00008
V1 -0.02475 -0.01141 0.05024
V2 -0.00045 0.00124 -0.00612
V3 -0.00041 0.00112 0.00114
V4 -0.00032 0.00008 -0.00378
Mn1 0.00006 0.00102 0.00149
Mn2 -0.00112 0.00734 0.00822
Mn3 -0.00202 -0.00215 0.00413
Mn4 0.00112 0.00105 0.00421
Fe1 -0.00084 -0.00124 -0.00153
Fe2 -0.00015 0.00084 -0.00259
Fe3 -0.00104 0.00394 -0.00277
Fe4 0.00004 -0.00005 -0.00135

Cl11 moved by 0.00327 0.00207 -0.01449; energy -79916.252754
Cl1 -0.00036 0.00002 -0.00123
Cl2 0.00183 -0.00173 -0.00238
Cl3 0.00312 0.00790 -0.00043
Cl4 0.00043 0.00113 0.00036
Cl5 -0.00017 0.00000 -0.00035
Cl6 -0.00289 0.00103 -0.00776
Cl7 -0.00023 0.00016 -0.00114
Cl8 -0.00099 0.00440 -0.00795
Cl9 0.00005 0.00070 -0.00075
Cl10 0.00051 0.00106 -0.00155
Cl11 -0.03654 -0.00976 0.08581
Cl12 0.00020 0.00016 0.00098
Cl13 0.00300 0.00084 -0.00627
Cl14 -0.00103 -0.00094 -0.00034
Cl15 0.00065 -0.00096 0.00033
Cl16 0.00064 0.00491 -0.00232
Cl17 -0.00031 0.00012 -0.00157
Cl18 -0.00008 0.00081 0.00001
Cl19 0.00017 -0.00010 0.00098
Cl20 0.00604 -0.00973 -0.00705
Cl21 -0.00041 -0.00057 -0.00163
Cl22 0.00006 0.00010 -0.00002
Cl23 -0.00062 0.00053 -0.00171
Cl24 0.00003 0.00024 -0.00027
Cl25 0.00012 -0.00036 -0.00079
Cl26 0.00020 -0.00030 -0.00027
Cl27 0.00015 0.00028 0.00103
Cl28 0.00617 0.00129 0.00418
Cl29 0.00011 0.00005 0.00018
Cl30 -0.00010 -0.00001 -0.00031
Cl31 -0.00334 0.00392 -0.00097
Cl32 -0.00196 -0.00287 -0.00024
V1 0.02100 0.01011 -0.04546
V2 0.00040 -0.00066 0.00559
V3 -0.00046 -0.00069 -0.00146
V4 0.00135 0.00075 0.00304
Mn1 -0.00025 -0.00154 -0.00134
Mn2 0.00113 -0.00743 -0.00732
Mn3 0.00161 0.00214 -0.00422
Mn4 -0.00115 -0.00173 -0.00335
Fe1 0.00063 0.00131 0.00168
Fe2 0.00017 -0.00107 0.00244
Fe3 0.00103 -0.00388 0.00309
Fe4 0.00013 0.00039 0.00074

Cl12 moved by 0.01500 0.00006 0.00003; energy -79916.252791
Cl1 -0.00005 -0.00005 0.00017
Cl2 0.00024 0.00035 0.00012
Cl3 0.00078 -0.00081 -0.00014
Cl4 0.00266 0.00473 0.00307
Cl5 0.00007 0.00023 0.00033
Cl6 -0.00027 -0.00004 0.00000
Cl7 -0.00011 -0.00002 0.00014
Cl8 -0.00016 0.00045 0.00023
Cl9 -0.00026 0.00010 0.00013
Cl10 0.00005 0.00032 0.00005
Cl11 -0.00009 0.00029 -0.00022
Cl12 -0.08847 0.00894 -0.01081
Cl13 0.00026 0.00025 -0.00061
Cl14 -0.00038 -0.00038 0.00060
Cl15 -0.00047 0.00147 -0.00106
Cl16 -0.00062 -0.00223 -0.00258
Cl17 -0.00015 -0.00043 0.00060
Cl18 0.00044 0.00042 0.00341
Cl19 0.00505 -0.00885 0.00366
Cl20 0.00080 0.00331 -0.00174
Cl21 0.00045 0.00000 -0.00034
Cl22 0.00338 0.00024 0.00179
Cl23 -0.00012 0.00017 0.00038
Cl24 -0.00007 0.00023 0.00006
Cl25 -0.00022 -0.00049 0.00037
Cl26 0.00008 -0.00062 0.00063
Cl27 0.01534 0.00345 -0.00202
Cl28 0.00042 0.00041 -0.00008
Cl29 -0.00042 -0.00108 0.00442
Cl30 0.00035 0.00001 0.00008
Cl31 0.00149 0.00315 0.00319
Cl32 0.00029 0.00041 -0.00024
V1 -0.00046 -0.00118 0.00057
V2 0.00009 0.00011 -0.00013
V3 0.04547 0.00033 0.01487
V4 0.00064 0.00084 -0.00122
Mn1 0.01035 0.00293 -0.01350
Mn2 0.00465 -0.01186 -0.00077
Mn3 -0.00013 -0.00138 -0.00015
Mn4 -0.00085 -0.00245 0.00073
Fe1 -0.00011 -0.00025 -0.00013
Fe2 -0.00017 -0.00054 -0.00052
Fe3 0.00141 -0.00084 -0.00154
Fe4 -0.00117 0.00035 -0.00180

Cl12 moved by -0.01500 -0.00006 -0.00003; energy -79916.252801
Cl1 -0.00016 -0.00006 -0.00023
Cl2 -0.00004 -0.00047 -0.00024
Cl3 -0.00047 0.00094 -0.00021
Cl4 -0.00208 -0.00439 -0.00264
Cl5 -0.00004 -0.00013 -0.00047
Cl6 0.00073 -0.00020 0.00056
Cl7 -0.00010 -0.00008 -0.00026
Cl8 0.00044 0.00006 -0.00023
Cl9 -0.00024 -0.00031 -0.00008
Cl10 0.00005 0.00003 0.00002
Cl11 0.00009 -0.00066 -0.00017
Cl12 0.08596 -0.00898 0.00933
Cl13 0.00004 -0.00018 -0.00003
Cl14 -0.00038 -0.00020 0.00043
Cl15 0.00029 -0.00133 0.00061
Cl16 0.00064 0.00248 0.00256
Cl17 0.00005 -0.00037 -0.00036
Cl18 -0.00036 -0.00043 -0.00341
Cl19 -0.00485 0.00849 -0.00319
Cl20 -0.00013 -0.00293 0.00084
Cl21 0.00040 -0.00001 -0.00033
Cl22 -0.00410 -0.00002 -0.00169
Cl23 -0.00026 0.00020 -0.00061
Cl24 0.00013 0.00021 -0.00004
Cl25 -0.00004 -0.00002 -0.00035
Cl26 -0.00004 -0.00006 -0.00021
Cl27 -0.01532 -0.00332 0.00156
Cl28 -0.00050 -0.00029 -0.00001
Cl29 0.00100 0.00092 -0.00373
Cl30 -0.00016 -0.00008 -0.00014
Cl31 -0.00190 -0.00338 -0.00339
Cl32 0.00020 -0.00035 0.00004
V1 -0.00110 0.00079 0.00045
V2 0.00006 0.00050 -0.00041
V3 -0.04344 0.00036 -0.01347
V4 0.00040 0.00002 0.00046
Mn1 -0.01044 -0.00330 0.01318
Mn2 -0.00475 0.01191 0.00175
Mn3 -0.00012 0.00138 0.00021
Mn4 0.00077 0.00179 0.00011
Fe1 -0.00010 0.00031 0.00031
Fe2 0.00019 0.00029 0.00038
Fe3 -0.00146 0.00091 0.00190
Fe4 0.00116 -0.00003 0.00119

Cl12 moved by -0.00148 0.01493 -0.00001; energy -79916.252864
Cl1 -0.00004 0.00003 -0.00038
Cl2 0.00042 0.00121 0.00005
Cl3 -0.00046 0.00398 0.00080
Cl4 0.00661 0.00429 0.00481
Cl5 0.00000 -0.00002 -0.00008
Cl6 0.00011 0.00007 -0.00004
Cl7 -0.00019 0.00007 -0.00042
Cl8 0.00015 0.00056 0.00023
Cl9 -0.00027 0.00011 -0.00009
Cl10 0.00010 0.00046 -0.00010
Cl11 0.00036 0.00138 0.00004
Cl12 0.01778 -0.07624 -0.00332
Cl13 0.00026 0.00052 -0.00069
Cl14 -0.00041 -0.00025 0.00056
Cl15 0.00247 0.00539 -0.00398
Cl16 -0.00192 0.00107 0.00734
Cl17 0.00007 -0.00057 0.00044
Cl18 -0.00086 -0.00243 -0.00228
Cl19 -0.01272 0.00336 -0.00560
Cl20 0.00192 0.00709 -0.00342
Cl21 0.00044 0.00008 -0.00036
Cl22 -0.00065 -0.00187 0.00003
Cl23 -0.00019 -0.00004 0.00018
Cl24 0.00022 0.00036 -0.00040
Cl25 -0.00004 -0.00063 0.00005
Cl26 0.00005 -0.00063 0.00030
Cl27 0.00234 -0.00121 -0.00009
Cl28 0.00025 0.00098 0.00009
Cl29 0.00002 -0.00042 0.00047
Cl30 0.00012 -0.00014 -0.00011
Cl31 0.00281 0.00236 0.00418
Cl32 0.00063 0.00058 -0.00011
V1 -0.00074 -0.00523 -0.00001
V2 0.00000 -0.00022 0.00015
V3 -0.00900 0.01849 -0.00575
V4 0.00048 0.00072 -0.00053
Mn1 -0.00112 0.00304 0.00355
Mn2 -0.00440 0.03616 0.00482
Mn3 -0.00074 -0.00188 -0.00066
Mn4 -0.00152 -0.00227 0.00055
Fe1 -0.00096 -0.00097 0.00211
Fe2 0.00001 -0.00042 0.00027
Fe3 -0.00113 0.00244 -0.00207
Fe4 -0.00027 0.00064 -0.00055

Cl12 moved by 0.00148 -0.01493 0.00001; energy -79916.252846
Cl1 -0.00018 -0.00015 0.00030
Cl2 -0.00020 -0.00132 -0.00017
Cl3 0.00072 -0.00376 -0.00115
Cl4 -0.00591 -0.00390 -0.00435
Cl5 0.00002 0.00011 -0.00007
Cl6 0.00036 -0.00031 0.00061
Cl7 -0.00002 -0.00017 0.00028
Cl8 0.00013 -0.00006 -0.00024
Cl9 -0.00023 -0.00033 0.00013
Cl10 0.00000 -0.00011 0.00017
Cl11 -0.00037 -0.00175 -0.00043
Cl12 -0.01782 0.07962 0.00377
Cl13 0.00003 -0.00046 0.00006
Cl14 -0.00035 -0.00033 0.00047
Cl15 -0.00254 -0.00513 0.00345
Cl16 0.00202 -0.00084 -0.00750
Cl17 -0.00018 -0.00023 -0.00022
Cl18 0.00090 0.00241 0.00228
Cl19 0.01320 -0.00350 0.00608
Cl20 -0.00132 -0.00686 0.00262
Cl21 0.00041 -0.00009 -0.00032
Cl22 0.00004 0.00209 0.00009
Cl23 -0.00018 0.00042 -0.00042
Cl24 -0.00016 0.00009 0.00042
Cl25 -0.00023 0.00012 -0.00005
Cl26 -0.00002 -0.00003 0.00010
Cl27 -0.00262 0.00115 -0.00015
Cl28 -0.00035 -0.00087 -0.00019
Cl29 0.00057 0.00036 -0.00003
Cl30 0.00005 0.00007 0.00005
Cl31 -0.00327 -0.00257 -0.00440
Cl32 -0.00013 -0.00052 -0.00008
V1 -0.00084 0.00487 0.00103
V2 0.00014 0.00084 -0.00069
V3 0.00799 -0.01803 0.00535
V4 0.00056 0.00012 -0.00020
Mn1 0.00089 -0.00358 -0.00336
Mn2 0.00469 -0.03948 -0.00442
Mn3 0.00049 0.00189 0.00072
Mn4 0.00143 0.00169 0.00031
Fe1 0.00073 0.00105 -0.00190
Fe2 0.00002 0.00018 -0.00040
Fe3 0.00111 -0.00237 0.00246
Fe4 0.00043 -0.00031 -0.00004

Cl12 moved by -0.00327 -0.00207 0.01449; energy -79916.252998
Cl1 0.00003 -0.00019 0.00098
Cl2 -0.00003 -0.00030 0.00003
Cl3 0.00003 0.00000 -0.00058
Cl4 0.00263 0.00367 -0.00066
Cl5 0.00061 0.00052 0.00057
Cl6 0.00022 -0.00021 0.00059
Cl7 0.00005 -0.00020 0.00099
Cl8 0.00046 0.00106 0.00003
Cl9 -0.00036 -0.00008 0.00041
Cl10 -0.00007 0.00022 0.00044
Cl11 -0.00001 -0.00038 -0.00119
Cl12 0.00765 0.00403 -0.05958
Cl13 0.00030 -0.00020 0.00000
Cl14 -0.00010 -0.00028 0.00093
Cl15 -0.00209 -0.00566 0.00147
Cl16 -0.00156 0.00713 0.00610
Cl17 0.00019 -0.00050 0.00140
Cl18 0.00401 0.00201 0.00756
Cl19 0.00311 -0.00233 -0.00166
Cl20 -0.00036 -0.00452 0.00042
Cl21 0.00064 0.00011 -0.00007
Cl22 0.00100 -0.00001 0.00335
Cl23 0.00015 0.00030 0.00122
Cl24 -0.00049 -0.00099 0.00070
Cl25 -0.00039 -0.00107 0.00083
Cl26 -0.00040 -0.00107 0.00154
Cl27 -0.00973 -0.00140 -0.00470
Cl28 -0.00027 -0.00004 -0.00090
Cl29 0.00501 -0.00039 0.00623
Cl30 0.00053 0.00064 0.00066
Cl31 0.00070 0.00131 -0.00049
Cl32 -0.00003 -0.00015 -0.00045
V1 -0.00125 0.00175 0.00188
V2 -0.00011 0.00022 -0.00139
V3 0.00116 -0.00415 0.01696
V4 0.00035 0.00123 -0.00312
Mn1 -0.00818 -0.00240 0.01890
Mn2 -0.00032 0.00402 0.00653
Mn3 0.00009 -0.00030 0.00132
Mn4 0.00039 0.00054 0.00355
Fe1 0.00025 0.00114 -0.00182
Fe2 -0.00048 -0.00063 -0.00230
Fe3 -0.00209 -0.00314 -0.00222
Fe4 -0.00123 0.00074 -0.00448

Cl12 moved by 0.00327 0.00207 -0.01449; energy -79916.252989
Cl1 -0.00025 0.00008 -0.00105
Cl2 0.00024 0.00019 -0.00015
Cl3 0.00028 0.00012 0.00021
Cl4 -0.00209 -0.00339 0.00095
Cl5 -0.00057 -0.00042 -0.00071
Cl6 0.00025 -0.00002 -0.00003
Cl7 -0.00025 0.00010 -0.00112
Cl8 -0.00019 -0.00057 -0.00003
Cl9 -0.00014 -0.00013 -0.00037
Cl10 0.00016 0.00013 -0.00038
Cl11 0.00001 0.00000 0.00080
Cl12 -0.00868 -0.00447 0.06143
Cl13 0.00000 0.00027 -0.00064
Cl14 -0.00066 -0.00030 0.00010
Cl15 0.00198 0.00593 -0.00193
Cl16 0.00167 -0.00706 -0.00626
Cl17 -0.00030 -0.00030 -0.00118
Cl18 -0.00408 -0.00205 -0.00778
Cl19 -0.00299 0.00239 0.00194
Cl20 0.00099 0.00483 -0.00129
Cl21 0.00020 -0.00012 -0.00060
Cl22 -0.00164 0.00022 -0.00313
Cl23 -0.00053 0.00007 -0.00147
Cl24 0.00054 0.00144 -0.00067
Cl25 0.00013 0.00055 -0.00082
Cl26 0.00042 0.00040 -0.00114
Cl27 0.00968 0.00138 0.00453
Cl28 0.00018 0.00015 0.00082
Cl29 -0.00427 0.00032 -0.00563
Cl30 -0.00035 -0.00070 -0.00071
Cl31 -0.00111 -0.00149 0.00036
Cl32 0.00052 0.00021 0.00026
V1 -0.00031 -0.00213 -0.00086
V2 0.00025 0.00039 0.00086
V3 -0.00179 0.00458 -0.01711
V4 0.00069 -0.00039 0.00239
Mn1 0.00900 0.00234 -0.02071
Mn2 0.00031 -0.00388 -0.00555
Mn3 -0.00033 0.00030 -0.00128
Mn4 -0.00046 -0.00113 -0.00271
Fe1 -0.00047 -0.00108 0.00201
Fe2 0.00051 0.00038 0.00217
Fe3 0.00208 0.00326 0.00259
Fe4 0.00140 -0.00040 0.00386

Cl13 moved by 0.01500 0.00006 0.00003; energy -79916.252568
Cl1 -0.00023 -0.00005 0.00007
Cl2 0.00022 -0.00006 0.00017
Cl3 0.00026 -0.00247 -0.00291
Cl4 0.00048 0.00169 0.00086
Cl5 -0.00024 -0.00012 -0.00020
Cl6 0.01727 0.00241 -0.00685
Cl7 -0.00012 -0.00010 0.00002
Cl8 0.00000 0.00035 0.00012
Cl9 0.00183 -0.00445 0.00167
Cl10 -0.00197 -0.00002 0.00079
Cl11 -0.00126 0.00054 -0.00334
Cl12 0.00025 0.00022 0.00018
Cl13 -0.11835 -0.01020 0.01300
Cl14 0.00094 0.00245 0.00267
Cl15 0.00001 0.00011 0.00000
Cl16 0.00007 0.00025 0.00008
Cl17 0.00013 -0.00021 0.00037
Cl18 0.00004 0.00013 0.00010
Cl19 0.00006 0.00030 0.00029
Cl20 -0.00049 0.00208 -0.00080
Cl21 0.00889 0.00213 0.00071
Cl22 -0.00037 0.00017 0.00007
Cl23 -0.00009 0.00034 0.00004
Cl24 0.00004 0.00026 0.00005
Cl25 0.00064 -0.00145 -0.00084
Cl26 0.00023 0.00018 -0.00020
Cl27 -0.00013 0.00006 0.00008
Cl28 -0.00107 -0.00036 0.00458
Cl29 0.00046 -0.00002 0.00014
Cl30 -0.00027 0.00065 -0.00039
Cl31 -0.00037 -0.00010 0.00007
Cl32 0.00015 0.00007 0.00012
V1 0.03793 0.00936 -0.03494
V2 0.05336 -0.00006 0.02658
V3 -0.00021 -0.00077 -0.00026
V4 -0.00065 -0.00167 0.00027
Mn1 -0.00017 -0.00039 -0.00020
Mn2 -0.00001 -0.00066 0.00000
Mn3 0.00101 0.00040 -0.00080
Mn4 0.00042 -0.00103 -0.00066
Fe1 -0.00009 -0.00001 -0.00020
Fe2 0.00128 0.00008 -0.00017
Fe3 -0.00004 -0.00031 -0.00033
Fe4 0.00021 0.00028 0.00000

Cl13 moved by -0.01500 -0.00006 -0.00003; energy -79916.252582
Cl1 0.00001 -0.00006 -0.00013
Cl2 -0.00001 -0.00006 -0.00028
Cl3 0.00002 0.00258 0.00258
Cl4 0.00008 -0.00142 -0.00054
Cl5 0.00028 0.00022 0.00006
Cl6 -0.01642 -0.00252 0.00714
Cl7 -0.00008 0.00000 -0.00014
Cl8 0.00027 0.00015 -0.00012
Cl9 -0.00230 0.00420 -0.00163
Cl10 0.00203 0.00035 -0.00078
Cl11 0.00122 -0.00093 0.00294
Cl12 0.00003 -0.00004 -0.00021
Cl13 0.11487 0.01001 -0.01466
Cl14 -0.00173 -0.00300 -0.00165
Cl15 -0.00014 0.00006 -0.00043
Cl16 -0.00001 -0.00002 -0.00014
Cl17 -0.00023 -0.00058 -0.00014
Cl18 -0.00001 -0.00015 -0.00012
Cl19 0.00013 -0.00032 0.00007
Cl20 0.00110 -0.00180 0.00001
Cl21 -0.00802 -0.00206 -0.00132
Cl22 -0.00020 0.00004 0.00009
Cl23 -0.00028 0.00003 -0.00027
Cl24 0.00003 0.00020 -0.00004
Cl25 -0.00091 0.00098 0.00086
Cl26 -0.00021 -0.00085 0.00061
Cl27 -0.00004 -0.00007 -0.00032
Cl28 0.00102 0.00048 -0.00468
Cl29 0.00015 -0.00005 0.00030
Cl30 0.00046 -0.00072 0.00033
Cl31 -0.00005 -0.00009 -0.00023
Cl32 0.00035 -0.00001 -0.00030
V1 -0.03919 -0.00942 0.03472
V2 -0.05006 0.00053 -0.02467
V3 -0.00067 0.00118 -0.00006
V4 0.00172 0.00246 -0.00101
Mn1 -0.00002 -0.00013 0.00035
Mn2 0.00005 0.00064 0.00093
Mn3 -0.00125 -0.00038 0.00085
Mn4 -0.00052 0.00042 0.00151
Fe1 -0.00013 0.00006 0.00037
Fe2 -0.00129 -0.00033 0.00006
Fe3 0.00002 0.00039 0.00069
Fe4 -0.00004 0.00004 -0.00061

Cl13 moved by -0.00148 0.01493 -0.00001; energy -79916.253196
Cl1 -0.00008 0.00002 -0.00045
Cl2 -0.00002 -0.00029 -0.00042
Cl3 -0.00210 0.00324 0.00628
Cl4 0.00069 0.00072 0.00074
Cl5 0.00022 0.00037 0.00005
Cl6 0.00173 -0.00422 0.00196
Cl7 -0.00012 0.00002 -0.00041
Cl8 0.00019 0.00016 -0.00025
Cl9 -0.00434 0.00405 -0.00346
Cl10 -0.00104 0.00029 -0.00354
Cl11 0.00102 -0.00017 -0.00054
Cl12 0.00034 0.00060 -0.00016
Cl13 0.00192 -0.03387 0.01317
Cl14 0.00285 0.00059 0.00386
Cl15 -0.00017 0.00008 -0.00041
Cl16 0.00001 0.00019 -0.00027
Cl17 0.00009 -0.00051 -0.00005
Cl18 0.00001 0.00006 -0.00008
Cl19 0.00045 0.00041 0.00032
Cl20 0.00390 0.00848 -0.00921
Cl21 0.00047 -0.00250 -0.00193
Cl22 -0.00025 0.00005 0.00026
Cl23 -0.00027 0.00020 -0.00021
Cl24 0.00006 0.00038 -0.00010
Cl25 -0.00107 0.00191 0.00049
Cl26 0.00016 -0.00023 0.00034
Cl27 -0.00006 0.00010 -0.00021
Cl28 -0.00138 -0.00036 -0.00152
Cl29 0.00033 -0.00007 0.00058
Cl30 0.00044 0.00146 -0.00046
Cl31 -0.00026 0.00000 -0.00061
Cl32 0.00038 -0.00015 -0.00029
V1 0.00221 0.00713 -0.00811
V2 -0.00200 0.01281 -0.00063
V3 -0.00048 -0.00038 -0.00062
V4 -0.00061 0.00143 -0.00007
Mn1 -0.00015 -0.00047 0.00033
Mn2 -0.00078 -0.00028 0.00206
Mn3 -0.00028 0.00019 0.00109
Mn4 -0.00096 0.00047 0.00040
Fe1 -0.00013 0.00005 0.00075
Fe2 -0.00058 -0.00138 0.00131
Fe3 -0.00012 0.00010 0.00083
Fe4 -0.00023 -0.00065 -0.00082

Cl13 moved by 0.00148 -0.01493 0.00001; energy -79916.253195
Cl1 -0.00014 -0.00014 0.00037
Cl2 0.00023 0.00017 0.00030
Cl3 0.00241 -0.00324 -0.00677
Cl4 -0.00015 -0.00043 -0.00042
Cl5 -0.00019 -0.00027 -0.00019
Cl6 -0.00142 0.00396 -0.00152
Cl7 -0.00009 -0.00012 0.00028
Cl8 0.00008 0.00034 0.00025
Cl9 0.00404 -0.00431 0.00357
Cl10 0.00113 0.00004 0.00366
Cl11 -0.00102 -0.00017 0.00016
Cl12 -0.00006 -0.00040 0.00012
Cl13 -0.00107 0.03401 -0.01380
Cl14 -0.00357 -0.00118 -0.00277
Cl15 0.00004 0.00009 -0.00002
Cl16 0.00005 0.00004 0.00020
Cl17 -0.00020 -0.00029 0.00027
Cl18 0.00002 -0.00008 0.00005
Cl19 -0.00024 -0.00042 0.00006
Cl20 -0.00314 -0.00787 0.00813
Cl21 0.00044 0.00254 0.00122
Cl22 -0.00034 0.00015 -0.00009
Cl23 -0.00011 0.00018 -0.00004
Cl24 0.00001 0.00008 0.00011
Cl25 0.00075 -0.00232 -0.00044
Cl26 -0.00013 -0.00044 0.00006
Cl27 -0.00011 -0.00012 -0.00002
Cl28 0.00135 0.00049 0.00148
Cl29 0.00028 0.00000 -0.00012
Cl30 -0.00028 -0.00158 0.00044
Cl31 -0.00016 -0.00019 0.00042
Cl32 0.00011 0.00021 0.00011
V1 -0.00400 -0.00768 0.00939
V2 0.00154 -0.01226 -0.00005
V3 -0.00039 0.00077 0.00027
V4 0.00167 -0.00060 -0.00061
Mn1 -0.00004 -0.00005 -0.00017
Mn2 0.00078 0.00024 -0.00110
Mn3 0.00006 -0.00016 -0.00105
Mn4 0.00090 -0.00111 0.00045
Fe1 -0.00009 0.00000 -0.00057
Fe2 0.00058 0.00115 -0.00139
Fe3 0.00009 -0.00002 -0.00044
Fe4 0.00039 0.00099 0.00020

Cl13 moved by -0.00327 -0.00207 0.01449; energy -79916.252572
Cl1 0.00019 -0.00060 0.00179
Cl2 0.00059 0.00051 0.00145
Cl3 -0.00386 0.00357 0.00973
Cl4 0.00091 0.00160 -0.00098
Cl5 -0.00015 -0.00068 -0.00030
Cl6 -0.01197 0.00079 -0.00988
Cl7 0.00016 -0.00048 0.00163
Cl8 -0.00013 -0.00013 0.00126
Cl9 0.00173 -0.00335 0.00119
Cl10 0.00432 -0.00587 0.01361
Cl11 -0.00458 -0.00246 0.00495
Cl12 -0.00017 -0.00038 0.00016
Cl13 0.03880 0.02068 -0.10794
Cl14 0.00276 0.00241 0.00170
Cl15 0.00005 0.00038 0.00134
Cl16 0.00028 -0.00013 0.00107
Cl17 0.00019 -0.00055 0.00164
Cl18 0.00021 0.00027 0.00057
Cl19 -0.00033 -0.00122 -0.00018
Cl20 -0.00166 -0.01044 0.00620
Cl21 0.00253 0.00101 0.00423
Cl22 -0.00033 0.00021 -0.00149
Cl23 0.00016 0.00007 0.00119
Cl24 -0.00010 0.00022 0.00074
Cl25 -0.00025 0.00128 -0.00008
Cl26 0.00007 0.00012 0.00018
Cl27 0.00030 0.00043 0.00005
Cl28 0.00580 0.00160 0.00729
Cl29 0.00002 0.00025 -0.00177
Cl30 -0.00015 -0.00219 0.00021
Cl31 -0.00045 -0.00082 0.00117
Cl32 0.00044 0.00047 0.00175
V1 -0.02823 -0.00772 0.06273
V2 -0.00454 -0.00172 0.01261
V3 -0.00039 0.00039 0.00253
V4 -0.00069 -0.00157 -0.00264
Mn1 -0.00027 -0.00055 -0.00128
Mn2 0.00035 0.00201 -0.00211
Mn3 0.00024 0.00094 -0.00511
Mn4 -0.00128 -0.00414 -0.00148
Fe1 -0.00068 -0.00011 -0.00422
Fe2 -0.00012 0.00508 -0.00246
Fe3 -0.00031 0.00028 -0.00348
Fe4 0.00056 0.00056 0.00243

Cl13 moved by 0.00327 0.00207 -0.01449; energy -79916.252547
Cl1 -0.00041 0.00048 -0.00187
Cl2 -0.00034 -0.00063 -0.00152
Cl3 0.00397 -0.00455 -0.01016
Cl4 -0.00033 -0.00113 0.00127
Cl5 0.00018 0.00077 0.00015
Cl6 0.01154 -0.00090 0.00939
Cl7 -0.00036 0.00038 -0.00177
Cl8 0.00039 0.00065 -0.00130
Cl9 -0.00222 0.00323 -0.00120
Cl10 -0.00397 0.00605 -0.01306
Cl11 0.00451 0.00244 -0.00607
Cl12 0.00050 0.00060 -0.00018
Cl13 -0.04192 -0.02207 0.11347
Cl14 -0.00351 -0.00303 -0.00077
Cl15 -0.00013 -0.00018 -0.00174
Cl16 -0.00022 0.00041 -0.00117
Cl17 -0.00031 -0.00024 -0.00144
Cl18 -0.00019 -0.00028 -0.00060
Cl19 0.00062 0.00119 0.00062
Cl20 0.00231 0.01093 -0.00688
Cl21 -0.00183 -0.00102 -0.00486
Cl22 -0.00030 0.00000 0.00166
Cl23 -0.00054 0.00031 -0.00147
Cl24 0.00017 0.00024 -0.00073
Cl25 -0.00001 -0.00182 0.00008
Cl26 -0.00004 -0.00081 0.00022
Cl27 -0.00048 -0.00042 -0.00025
Cl28 -0.00537 -0.00122 -0.00697
Cl29 0.00058 -0.00031 0.00220
Cl30 0.00033 0.00206 -0.00025
Cl31 -0.00007 0.00063 -0.00143
Cl32 -0.00002 -0.00039 -0.00185
V1 0.03071 0.00969 -0.06712
V2 0.00402 0.00207 -0.01279
V3 -0.00047 -0.00005 -0.00289
V4 0.00178 0.00247 0.00199
Mn1 0.00006 -0.00002 0.00144
Mn2 -0.00043 -0.00237 0.00297
Mn3 -0.00011 -0.00081 0.00498
Mn4 0.00142 0.00316 0.00223
Fe1 0.00047 0.00016 0.00440
Fe2 0.00009 -0.00526 0.00240
Fe3 0.00031 -0.00024 0.00393
Fe4 -0.00037 -0.00018 -0.00305

Cl14 moved by 0.01500 0.00006 0.00003; energy -79916.252574
Cl1 -0.00046 0.00017 -0.00034
Cl2 0.00008 -0.00017 0.00002
Cl3 0.00002 0.00036 0.00032
Cl4 0.00024 0.00049 0.00029
Cl5 0.00056 0.00025 0.00010
Cl6 0.00007 -0.00077 -0.00095
Cl7 0.00002 0.00024 -0.00057
Cl8 0.00003 -0.00037 0.00042
Cl9 -0.00223 0.00105 -0.00038
Cl10 0.00059 0.00526 -0.00030
Cl11 -0.00022 -0.00028 0.00043
Cl12 0.00014 0.00007 0.00027
Cl13 0.00148 0.00337 0.00368
Cl14 -0.11722 0.01356 -0.04278
Cl15 -0.00004 0.00022 0.00002
Cl16 0.00004 0.00011 0.00086
Cl17 0.00851 0.00088 0.00506
Cl18 0.00014 0.00037 0.00036
Cl19 -0.00003 -0.00008 0.00028
Cl20 0.00031 -0.00007 0.00179
Cl21 0.00560 -0.01149 0.00161
Cl22 -0.00027 0.00049 -0.00053
Cl23 0.00000 -0.00104 0.00484
Cl24 0.00002 0.00071 0.00013
Cl25 0.01245 0.00396 -0.00319
Cl26 0.00089 0.00391 0.00032
Cl27 -0.00008 0.00011 0.00013
Cl28 0.00026 0.00015 0.00056
Cl29 -0.00016 0.00026 -0.00005
Cl30 0.00051 0.00060 0.00017
Cl31 -0.00016 -0.00039 0.00066
Cl32 0.00026 0.00005 0.00014
V1 0.00013 -0.00077 -0.00233
V2 0.01624 -0.01412 -0.00014
V3 -0.00011 -0.00006 -0.00048
V4 0.07244 -0.00119 0.03400
Mn1 -0.00032 -0.00075 -0.00059
Mn2 0.00049 0.00057 -0.00098
Mn3 0.00002 0.00043 -0.00092
Mn4 -0.00019 -0.00075 -0.00018
Fe1 0.00003 -0.00035 0.00012
Fe2 -0.00030 -0.00220 0.00000
Fe3 0.00034 0.00043 -0.00295
Fe4 -0.00012 -0.00321 0.00106

Cl14 moved by -0.01500 -0.00006 -0.00003; energy -79916.252609
Cl1 0.00024 -0.00028 0.00026
Cl2 0.00012 0.00005 -0.00014
Cl3 0.00029 -0.00024 -0.00069
Cl4 0.00032 -0.00019 0.00006
Cl5 -0.00053 -0.00013 -0.00024
Cl6 0.00040 0.00053 0.00157
Cl7 -0.00022 -0.00034 0.00043
Cl8 0.00025 0.00085 -0.00042
Cl9 0.00174 -0.00120 0.00040
Cl10 -0.00048 -0.00491 0.00037
Cl11 0.00022 -0.00012 -0.00081
Cl12 0.00014 0.00012 -0.00030
Cl13 -0.00118 -0.00337 -0.00440
Cl14 0.11175 -0.01455 0.04071
Cl15 -0.00010 -0.00005 -0.00045
Cl16 0.00002 0.00012 -0.00091
Cl17 -0.00853 -0.00171 -0.00467
Cl18 -0.00012 -0.00037 -0.00038
Cl19 0.00022 0.00007 0.00009
Cl20 0.00034 0.00041 -0.00266
Cl21 -0.00463 0.01128 -0.00221
Cl22 -0.00031 -0.00028 0.00069
Cl23 -0.00045 0.00144 -0.00509
Cl24 0.00005 -0.00024 -0.00012
Cl25 -0.01254 -0.00431 0.00307
Cl26 -0.00090 -0.00457 0.00009
Cl27 -0.00010 -0.00012 -0.00035
Cl28 -0.00035 -0.00004 -0.00064
Cl29 0.00076 -0.00033 0.00051
Cl30 -0.00033 -0.00066 -0.00022
Cl31 -0.00026 0.00020 -0.00081
Cl32 0.00023 0.00000 -0.00033
V1 -0.00175 0.00041 0.00333
V2 -0.01630 0.01483 -0.00040
V3 -0.00075 0.00045 0.00013
V4 -0.06681 0.00242 -0.03166
Mn1 0.00013 0.00021 0.00073
Mn2 -0.00047 -0.00059 0.00191
Mn3 -0.00027 -0.00041 0.00097
Mn4 0.00011 0.00014 0.00103
Fe1 -0.00024 0.00040 0.00007
Fe2 0.00031 0.00191 -0.00009
Fe3 -0.00033 -0.00032 0.00326
Fe4 0.00031 0.00347 -0.00170

Cl14 moved by -0.00148 0.01493 -0.00001; energy -79916.252751
Cl1 -0.00025 0.00021 -0.00055
Cl2 0.00004 -0.00005 -0.00008
Cl3 0.00039 0.00049 0.00012
Cl4 0.00026 0.00093 0.00010
Cl5 0.00009 0.00348 0.00038
Cl6 -0.00089 0.00186 0.00580
Cl7 0.00010 0.00042 -0.00067
Cl8 0.00019 -0.00060 0.00015
Cl9 0.00033 0.00705 -0.00040
Cl10 0.00222 0.00691 -0.00262
Cl11 0.00004 -0.00066 0.00035
Cl12 0.00005 0.00013 -0.00005
Cl13 0.00271 0.00088 0.00286
Cl14 0.02498 -0.09023 -0.00550
Cl15 -0.00006 0.00032 -0.00015
Cl16 0.00012 0.00010 0.00023
Cl17 0.00168 -0.00134 0.00076
Cl18 0.00011 0.00015 0.00011
Cl19 0.00003 -0.00012 0.00002
Cl20 0.00029 -0.00086 -0.00111
Cl21 -0.01173 0.00589 -0.00269
Cl22 0.00007 0.00042 -0.00046
Cl23 0.00010 -0.00132 0.00019
Cl24 -0.00003 0.00076 0.00002
Cl25 0.00235 0.00184 -0.00024
Cl26 0.00600 0.00558 0.00128
Cl27 0.00003 0.00028 -0.00018
Cl28 0.00000 -0.00001 0.00041
Cl29 0.00113 0.00139 -0.00139
Cl30 0.00065 0.00157 0.00025
Cl31 -0.00021 -0.00041 0.00027
Cl32 0.00027 0.00012 0.00000
V1 -0.00161 0.00114 -0.00186
V2 -0.01030 0.05004 0.00595
V3 -0.00079 -0.00067 0.00119
V4 -0.01400 0.01467 -0.00462
Mn1 -0.00023 -0.00061 -0.00017
Mn2 0.00001 0.00051 0.00035
Mn3 -0.00008 0.00039 -0.00040
Mn4 -0.00032 -0.00078 0.00005
Fe1 -0.00008 -0.00074 0.00048
Fe2 -0.00157 -0.00523 0.00169
Fe3 -0.00014 -0.00022 -0.00163
Fe4 -0.00191 -0.00369 0.00174

Cl14 moved by 0.00148 -0.01493 0.00001; energy -79916.252737
Cl1 0.00004 -0.00033 0.00047
Cl2 0.00017 -0.00008 -0.00005
Cl3 -0.00008 -0.00038 -0.00049
Cl4 0.00030 -0.00063 0.00024
Cl5 -0.00011 -0.00331 -0.00050
Cl6 0.00137 -0.00218 -0.00528
Cl7 -0.00031 -0.00053 0.00054
Cl8 0.00009 0.00109 -0.00018
Cl9 -0.00080 -0.00739 0.00047
Cl10 -0.00221 -0.00672 0.00271
Cl11 -0.00004 0.00026 -0.00075
Cl12 0.00023 0.00007 0.00002
Cl13 -0.00243 -0.00077 -0.00350
Cl14 -0.02632 0.09397 0.00784
Cl15 -0.00008 -0.00015 -0.00028
Cl16 -0.00006 0.00013 -0.00028
Cl17 -0.00188 0.00041 -0.00051
Cl18 -0.00008 -0.00015 -0.00013
Cl19 0.00017 0.00012 0.00035
Cl20 0.00035 0.00119 0.00025
Cl21 0.01291 -0.00591 0.00202
Cl22 -0.00066 -0.00022 0.00066
Cl23 -0.00065 0.00170 -0.00043
Cl24 0.00010 -0.00030 -0.00002
Cl25 -0.00264 -0.00234 0.00007
Cl26 -0.00584 -0.00648 -0.00066
Cl27 -0.00021 -0.00029 -0.00005
Cl28 -0.00008 0.00011 -0.00050
Cl29 -0.00049 -0.00141 0.00183
Cl30 -0.00050 -0.00165 -0.00031
Cl31 -0.00021 0.00022 -0.00043
Cl32 0.00022 -0.00006 -0.00019
V1 0.00004 -0.00146 0.00287
V2 0.01094 -0.05387 -0.00760
V3 -0.00008 0.00106 -0.00153
V4 0.01492 -0.01320 0.00376
Mn1 0.00004 0.00007 0.00033
Mn2 0.00001 -0.00054 0.00059
Mn3 -0.00017 -0.00037 0.00046
Mn4 0.00024 0.00018 0.00081
Fe1 -0.00013 0.00081 -0.00027
Fe2 0.00163 0.00499 -0.00184
Fe3 0.00007 0.00037 0.00201
Fe4 0.00222 0.00399 -0.00254

Cl14 moved by -0.00327 -0.00207 0.01449; energy -79916.253183
Cl1 -0.00011 0.00000 -0.00032
Cl2 0.00007 -0.00027 -0.00009
Cl3 0.00033 0.00045 -0.00001
Cl4 0.00023 0.00031 0.00041
Cl5 0.00004 0.00008 -0.00017
Cl6 -0.00112 0.00465 0.00510
Cl7 -0.00009 -0.00004 -0.00034
Cl8 0.00025 -0.00062 0.00004
Cl9 0.00027 0.00090 -0.00212
Cl10 0.00021 -0.00362 -0.00030
Cl11 0.00005 -0.00046 0.00039
Cl12 0.00024 0.00015 0.00036
Cl13 0.00155 0.00255 0.00053
Cl14 -0.01759 -0.00150 -0.04166
Cl15 -0.00001 0.00019 -0.00006
Cl16 0.00052 0.00016 0.00091
Cl17 -0.00171 -0.00285 0.00349
Cl18 0.00028 0.00077 0.00047
Cl19 0.00015 0.00007 0.00034
Cl20 0.00091 -0.00021 0.00239
Cl21 0.00269 -0.00079 -0.00493
Cl22 -0.00029 0.00014 0.00010
Cl23 0.00656 0.00048 0.01111
Cl24 0.00009 0.00049 -0.00008
Cl25 -0.00439 -0.00220 -0.00182
Cl26 0.00061 0.00035 0.00064
Cl27 -0.00010 0.00005 0.00021
Cl28 -0.00007 0.00001 0.00033
Cl29 -0.00020 -0.00086 0.00093
Cl30 -0.00004 -0.00017 -0.00016
Cl31 -0.00011 -0.00053 0.00099
Cl32 0.00026 -0.00001 0.00006
V1 -0.00145 -0.00085 -0.00119
V2 -0.00194 -0.00220 0.01118
V3 -0.00032 0.00008 -0.00100
V4 0.01824 0.00317 0.01682
Mn1 -0.00047 -0.00078 -0.00052
Mn2 0.00006 0.00039 -0.00074
Mn3 -0.00009 0.00060 -0.00069
Mn4 -0.00017 -0.00044 -0.00012
Fe1 -0.00010 -0.00007 0.00032
Fe2 -0.00058 0.00000 0.00117
Fe3 -0.00268 0.00131 -0.00199
Fe4 0.00004 0.00111 0.00002

Cl14 moved by 0.00327 0.00207 -0.01449; energy -79916.253165
Cl1 -0.00010 -0.00012 0.00023
Cl2 0.00014 0.00014 -0.00004
Cl3 -0.00002 -0.00036 -0.00035
Cl4 0.00033 0.00000 -0.00007
Cl5 -0.00001 0.00003 0.00004
Cl6 0.00166 -0.00503 -0.00467
Cl7 -0.00012 -0.00007 0.00021
Cl8 0.00002 0.00110 -0.00004
Cl9 -0.00074 -0.00102 0.00214
Cl10 -0.00015 0.00381 0.00041
Cl11 -0.00006 0.00006 -0.00079
Cl12 0.00004 0.00004 -0.00040
Cl13 -0.00127 -0.00251 -0.00112
Cl14 0.01685 0.00053 0.04260
Cl15 -0.00012 -0.00003 -0.00038
Cl16 -0.00045 0.00008 -0.00097
Cl17 0.00154 0.00210 -0.00332
Cl18 -0.00025 -0.00077 -0.00050
Cl19 0.00004 -0.00007 0.00003
Cl20 -0.00031 0.00055 -0.00338
Cl21 -0.00186 0.00090 0.00442
Cl22 -0.00029 0.00008 0.00007
Cl23 -0.00674 -0.00022 -0.01098
Cl24 -0.00002 -0.00003 0.00008
Cl25 0.00425 0.00191 0.00174
Cl26 -0.00058 -0.00123 -0.00023
Cl27 -0.00008 -0.00006 -0.00045
Cl28 -0.00001 0.00009 -0.00042
Cl29 0.00083 0.00082 -0.00047
Cl30 0.00022 0.00011 0.00011
Cl31 -0.00031 0.00034 -0.00115
Cl32 0.00024 0.00007 -0.00026
V1 -0.00010 0.00053 0.00219
V2 0.00182 0.00316 -0.01179
V3 -0.00054 0.00029 0.00066
V4 -0.01726 -0.00204 -0.01755
Mn1 0.00028 0.00025 0.00069
Mn2 -0.00005 -0.00042 0.00169
Mn3 -0.00015 -0.00058 0.00075
Mn4 0.00009 -0.00016 0.00098
Fe1 -0.00011 0.00014 -0.00010
Fe2 0.00057 -0.00023 -0.00124
Fe3 0.00259 -0.00131 0.00240
Fe4 0.00020 -0.00090 -0.00077

Cl15 moved by 0.01500 0.00006 0.00003; energy -79916.252930
Cl1 0.00018 0.00001 -0.00096
Cl2 -0.00048 0.00383 -0.00144
Cl3 0.00230 -0.00043 -0.00157
Cl4 -0.00050 -0.00071 0.00177
Cl5 -0.00009 0.00009 -0.00007
Cl6 0.00013 -0.00007 0.00020
Cl7 -0.00135 -0.00076 0.00358
Cl8 0.00014 0.00098 -0.00012
Cl9 -0.00036 -0.00010 0.00007
Cl10 0.00001 0.00019 0.00005
Cl11 0.00095 -0.00144 -0.00089
Cl12 -0.00023 0.00259 -0.00188
Cl13 0.00022 -0.00007 -0.00022
Cl14 -0.00035 -0.00027 0.00058
Cl15 -0.06953 0.00563 0.01416
Cl16 -0.00002 0.00053 -0.00002
Cl17 -0.00010 -0.00036 0.00041
Cl18 0.00161 0.00412 0.00206
Cl19 -0.00033 -0.00017 0.00004
Cl20 0.00057 0.00035 -0.00055
Cl21 0.00043 0.00007 -0.00033
Cl22 -0.00020 0.00011 0.00025
Cl23 0.00010 0.00035 0.00025
Cl24 0.00104 -0.00532 -0.00560
Cl25 -0.00016 -0.00034 0.00006
Cl26 -0.00001 -0.00041 0.00022
Cl27 0.00258 -0.00642 0.00270
Cl28 0.00176 0.00339 0.00183
Cl29 0.00014 -0.00015 0.00020
Cl30 0.00019 -0.00004 0.00013
Cl31 0.00004 0.00022 -0.00023
Cl32 0.01913 0.00474 -0.00514
V1 -0.00152 0.00023 0.00060
V2 -0.00007 0.00014 -0.00028
V3 0.00124 0.00084 -0.00075
V4 0.00047 0.00049 -0.00071
Mn1 0.00330 -0.01116 -0.00161
Mn2 0.00012 -0.00062 0.00063
Mn3 -0.00042 -0.00208 -0.00014
Mn4 0.02059 -0.00085 0.01262
Fe1 0.01648 0.00470 -0.01882
Fe2 0.00139 -0.00003 -0.00049
Fe3 0.00037 -0.00208 -0.00021
Fe4 0.00029 0.00029 -0.00038

Cl15 moved by -0.01500 -0.00006 -0.00003; energy -79916.252940
Cl1 -0.00038 -0.00013 0.00090
Cl2 0.00065 -0.00398 0.00133
Cl3 -0.00208 0.00055 0.00124
Cl4 0.00106 0.00103 -0.00147
Cl5 0.00012 0.00001 -0.00007
Cl6 0.00034 -0.00016 0.00037
Cl7 0.00118 0.00066 -0.00369
Cl8 0.00014 -0.00048 0.00012
Cl9 -0.00014 -0.00012 -0.00003
Cl10 0.00008 0.00016 0.00001
Cl11 -0.00096 0.00108 0.00052
Cl12 0.00053 -0.00239 0.00183
Cl13 0.00007 0.00013 -0.00041
Cl14 -0.00041 -0.00030 0.00045
Cl15 0.06789 -0.00587 -0.01486
Cl16 0.00009 -0.00029 -0.00005
Cl17 0.00000 -0.00044 -0.00019
Cl18 -0.00157 -0.00418 -0.00210
Cl19 0.00053 0.00016 0.00034
Cl20 0.00007 0.00000 -0.00030
Cl21 0.00041 -0.00008 -0.00035
Cl22 -0.00039 0.00010 -0.00009
Cl23 -0.00048 0.00002 -0.00049
Cl24 -0.00104 0.00575 0.00562
Cl25 -0.00011 -0.00017 -0.00005
Cl26 0.00004 -0.00026 0.00019
Cl27 -0.00273 0.00630 -0.00290
Cl28 -0.00184 -0.00325 -0.00190
Cl29 0.00048 0.00008 0.00026
Cl30 -0.00001 -0.00003 -0.00018
Cl31 -0.00045 -0.00041 0.00006
Cl32 -0.01828 -0.00454 0.00474
V1 -0.00004 -0.00060 0.00040
V2 0.00021 0.00047 -0.00027
V3 -0.00211 -0.00047 0.00041
V4 0.00057 0.00034 -0.00003
Mn1 -0.00362 0.01080 0.00180
Mn2 -0.00010 0.00057 0.00032
Mn3 0.00020 0.00207 0.00020
Mn4 -0.01941 0.00028 -0.01068
Fe1 -0.01658 -0.00440 0.01826
Fe2 -0.00137 -0.00022 0.00037
Fe3 -0.00040 0.00216 0.00060
Fe4 -0.00013 0.00004 -0.00024

Cl15 moved by -0.00148 0.01493 -0.00001; energy -79916.252878
Cl1 0.00031 0.00013 -0.00180
Cl2 0.00581 0.01293 -0.00677
Cl3 0.00010 -0.00046 0.00003
Cl4 0.00016 -0.00093 -0.00094
Cl5 -0.00014 -0.00055 -0.00046
Cl6 0.00036 -0.00010 0.00032
Cl7 -0.00074 -0.00013 -0.00331
Cl8 0.00046 0.00166 -0.00008
Cl9 -0.00018 0.00003 -0.00042
Cl10 0.00016 0.00035 -0.00018
Cl11 -0.00158 0.00345 0.00115
Cl12 0.00154 0.00519 -0.00467
Cl13 0.00016 0.00004 -0.00004
Cl14 -0.00025 -0.00005 0.00069
Cl15 0.01258 -0.07499 -0.00433
Cl16 0.00035 0.00183 0.00015
Cl17 0.00001 -0.00031 0.00048
Cl18 0.00290 0.00463 0.00280
Cl19 0.00017 0.00076 0.00008
Cl20 0.00048 0.00125 -0.00021
Cl21 0.00054 0.00029 -0.00022
Cl22 -0.00041 0.00013 -0.00060
Cl23 0.00015 0.00053 0.00025
Cl24 -0.00697 0.00094 0.01230
Cl25 -0.00014 -0.00018 0.00001
Cl26 -0.00008 -0.00039 0.00026
Cl27 -0.00665 0.00492 -0.00530
Cl28 0.00312 0.00255 0.00241
Cl29 0.00031 0.00004 -0.00050
Cl30 -0.00020 -0.00055 -0.00056
Cl31 0.00007 0.00101 -0.00011
Cl32 0.00263 -0.00120 -0.00039
V1 -0.00148 0.00002 -0.00116
V2 -0.00031 -0.00017 -0.00023
V3 -0.00063 -0.00003 0.00326
V4 0.00026 0.00005 -0.00091
Mn1 -0.00318 0.03210 0.00489
Mn2 -0.00044 -0.00300 0.00061
Mn3 -0.00226 -0.00191 -0.00047
Mn4 -0.00472 0.00452 -0.00351
Fe1 -0.00284 0.00828 0.00565
Fe2 0.00026 0.00024 0.00199
Fe3 -0.00011 -0.00360 -0.00073
Fe4 0.00044 0.00068 0.00054

Cl15 moved by 0.00148 -0.01493 0.00001; energy -79916.252862
Cl1 -0.00053 -0.00024 0.00174
Cl2 -0.00545 -0.01274 0.00642
Cl3 0.00021 0.00056 -0.00041
Cl4 0.00041 0.00126 0.00126
Cl5 0.00017 0.00064 0.00032
Cl6 0.00011 -0.00013 0.00025
Cl7 0.00055 0.00002 0.00322
Cl8 -0.00018 -0.00117 0.00007
Cl9 -0.00032 -0.00025 0.00047
Cl10 -0.00007 -0.00001 0.00025
Cl11 0.00149 -0.00371 -0.00149
Cl12 -0.00130 -0.00512 0.00474
Cl13 0.00013 0.00002 -0.00060
Cl14 -0.00051 -0.00053 0.00034
Cl15 -0.01294 0.07788 0.00459
Cl16 -0.00029 -0.00159 -0.00022
Cl17 -0.00011 -0.00049 -0.00026
Cl18 -0.00292 -0.00471 -0.00287
Cl19 0.00003 -0.00077 0.00029
Cl20 0.00016 -0.00091 -0.00064
Cl21 0.00030 -0.00030 -0.00045
Cl22 -0.00017 0.00008 0.00077
Cl23 -0.00053 -0.00015 -0.00050
Cl24 0.00713 -0.00047 -0.01246
Cl25 -0.00012 -0.00033 0.00000
Cl26 0.00011 -0.00028 0.00015
Cl27 0.00664 -0.00503 0.00517
Cl28 -0.00316 -0.00242 -0.00247
Cl29 0.00030 -0.00011 0.00096
Cl30 0.00038 0.00049 0.00051
Cl31 -0.00049 -0.00119 -0.00006
Cl32 -0.00225 0.00120 0.00024
V1 -0.00009 -0.00036 0.00217
V2 0.00045 0.00079 -0.00031
V3 -0.00024 0.00041 -0.00362
V4 0.00078 0.00079 0.00018
Mn1 0.00318 -0.03559 -0.00534
Mn2 0.00046 0.00298 0.00034
Mn3 0.00201 0.00195 0.00052
Mn4 0.00457 -0.00509 0.00434
Fe1 0.00257 -0.00823 -0.00542
Fe2 -0.00024 -0.00050 -0.00214
Fe3 0.00007 0.00370 0.00113
Fe4 -0.00028 -0.00035 -0.00117

Cl15 moved by -0.00327 -0.00207 0.01449; energy -79916.252879
Cl1 -0.00100 -0.00061 0.00437
Cl2 -0.00354 -0.01216 0.00139
Cl3 -0.00181 0.00180 0.00240
Cl4 0.00125 -0.00390 0.00769
Cl5 0.00066 0.00076 0.00073
Cl6 0.00022 -0.00030 0.00133
Cl7 0.00247 -0.00178 0.00989
Cl8 0.00003 -0.00042 -0.00040
Cl9 -0.00051 -0.00091 0.00153
Cl10 -0.00024 -0.00069 0.00097
Cl11 -0.00066 0.00077 -0.00074
Cl12 -0.00077 -0.00492 0.00206
Cl13 0.00033 -0.00011 0.00118
Cl14 -0.00018 -0.00024 0.00070
Cl15 0.02729 0.00592 -0.07097
Cl16 -0.00004 -0.00003 -0.00104
Cl17 0.00015 -0.00042 -0.00001
Cl18 0.00011 0.00018 -0.00070
Cl19 0.00014 -0.00076 0.00002
Cl20 0.00032 0.00026 -0.00005
Cl21 0.00063 -0.00010 0.00002
Cl22 0.00016 -0.00015 0.00181
Cl23 -0.00065 0.00017 -0.00009
Cl24 -0.00650 0.01255 0.00879
Cl25 -0.00029 -0.00024 0.00048
Cl26 -0.00024 -0.00023 0.00091
Cl27 0.00272 -0.00433 0.00065
Cl28 0.00231 0.00342 0.00019
Cl29 0.00048 -0.00051 0.00180
Cl30 0.00077 0.00064 0.00120
Cl31 -0.00044 -0.00034 -0.00128
Cl32 -0.00820 -0.00136 -0.00386
V1 -0.00127 -0.00167 -0.00141
V2 -0.00014 0.00122 -0.00295
V3 -0.00108 0.00407 -0.00282
V4 0.00058 0.00027 -0.00133
Mn1 -0.00110 0.00711 0.00712
Mn2 0.00007 0.00126 0.00201
Mn3 0.00146 0.00106 0.00376
Mn4 -0.00081 -0.00204 0.00454
Fe1 -0.01143 -0.00416 0.02753
Fe2 -0.00085 0.00057 -0.00548
Fe3 0.00022 0.00075 0.00179
Fe4 -0.00060 -0.00038 -0.00373

Cl15 moved by 0.00327 0.00207 -0.01449; energy -79916.252869
Cl1 0.00080 0.00050 -0.00450
Cl2 0.00381 0.01226 -0.00153
Cl3 0.00201 -0.00167 -0.00268
Cl4 -0.00063 0.00414 -0.00718
Cl5 -0.00063 -0.00067 -0.00087
Cl6 0.00025 0.00006 -0.00078
Cl7 -0.00277 0.00173 -0.01030
Cl8 0.00024 0.00092 0.00039
Cl9 0.00001 0.00070 -0.00150
Cl10 0.00034 0.00105 -0.00091
Cl11 0.00065 -0.00116 0.00033
Cl12 0.00104 0.00503 -0.00209
Cl13 -0.00004 0.00018 -0.00182
Cl14 -0.00058 -0.00034 0.00033
Cl15 -0.02939 -0.00657 0.07341
Cl16 0.00010 0.00028 0.00098
Cl17 -0.00026 -0.00038 0.00025
Cl18 -0.00006 -0.00014 0.00071
Cl19 0.00006 0.00075 0.00034
Cl20 0.00032 0.00009 -0.00081
Cl21 0.00021 0.00009 -0.00069
Cl22 -0.00074 0.00036 -0.00165
Cl23 0.00028 0.00021 -0.00014
Cl24 0.00669 -0.01238 -0.00890
Cl25 0.00002 -0.00028 -0.00047
Cl26 0.00026 -0.00044 -0.00051
Cl27 -0.00293 0.00436 -0.00095
Cl28 -0.00241 -0.00332 -0.00030
Cl29 0.00013 0.00044 -0.00136
Cl30 -0.00060 -0.00071 -0.00126
Cl31 0.00003 0.00016 0.00111
Cl32 0.00878 0.00141 0.00377
V1 -0.00029 0.00130 0.00244
V2 0.00028 -0.00062 0.00243
V3 0.00020 -0.00366 0.00254
V4 0.00046 0.00057 0.00059
Mn1 0.00090 -0.00754 -0.00691
Mn2 -0.00005 -0.00129 -0.00105
Mn3 -0.00171 -0.00105 -0.00372
Mn4 0.00097 0.00148 -0.00359
Fe1 0.01286 0.00498 -0.03024
Fe2 0.00088 -0.00083 0.00539
Fe3 -0.00024 -0.00071 -0.00142
Fe4 0.00077 0.00072 0.00313

Cl16 moved by 0.01500 0.00006 0.00003; energy -79916.252859
Cl1 0.00001 0.00018 -0.00046
Cl2 0.00071 -0.00071 -0.00014
Cl3 0.00025 0.00040 -0.00004
Cl4 -0.00005 0.00049 0.00028
Cl5 0.00002 0.00003 0.00000
Cl6 0.00022 -0.00010 0.00052
Cl7 -0.00049 0.00008 -0.00024
Cl8 0.00321 0.00874 0.00335
Cl9 -0.00029 0.00001 0.00006
Cl10 0.00005 0.00039 0.00015
Cl11 -0.00042 0.00078 -0.00080
Cl12 -0.00048 -0.00195 -0.00210
Cl13 0.00019 0.00002 -0.00005
Cl14 -0.00037 -0.00020 0.00103
Cl15 -0.00013 0.00040 -0.00026
Cl16 -0.07846 0.00869 -0.00576
Cl17 -0.00067 -0.00101 0.00388
Cl18 0.00750 -0.01206 0.00230
Cl19 0.00057 0.00062 0.00335
Cl20 0.00026 0.00017 -0.00036
Cl21 0.00059 0.00013 -0.00019
Cl22 -0.00009 0.00004 0.00068
Cl23 0.00398 0.00010 0.00062
Cl24 0.00044 0.00334 -0.00133
Cl25 -0.00021 -0.00054 0.00042
Cl26 -0.00017 -0.00060 0.00053
Cl27 0.00163 0.00321 0.00299
Cl28 0.00000 0.00045 -0.00027
Cl29 0.00019 0.00004 0.00060
Cl30 0.00011 -0.00001 0.00003
Cl31 0.01827 0.00415 -0.00388
Cl32 0.00065 0.00033 -0.00020
V1 -0.00065 -0.00043 0.00014
V2 -0.00015 -0.00008 -0.00085
V3 0.00061 -0.00103 -0.00174
V4 0.00073 0.00073 -0.00202
Mn1 0.00415 -0.01285 -0.00102
Mn2 0.00982 0.00296 -0.01296
Mn3 -0.00073 -0.00213 0.00089
Mn4 -0.00003 -0.00166 0.00047
Fe1 0.00021 -0.00104 0.00019
Fe2 0.00013 -0.00036 -0.00007
Fe3 0.02856 -0.00025 0.01347
Fe4 0.00033 0.00056 -0.00122

Cl16 moved by -0.01500 -0.00006 -0.00003; energy -79916.252845
Cl1 -0.00023 -0.00030 0.00038
Cl2 -0.00050 0.00056 0.00002
Cl3 0.00006 -0.00029 -0.00033
Cl4 0.00061 -0.00019 0.00005
Cl5 0.00001 0.00007 -0.00014
Cl6 0.00024 -0.00013 0.00004
Cl7 0.00028 -0.00018 0.00011
Cl8 -0.00295 -0.00835 -0.00340
Cl9 -0.00021 -0.00023 -0.00003
Cl10 0.00005 -0.00005 -0.00009
Cl11 0.00044 -0.00113 0.00040
Cl12 0.00078 0.00210 0.00202
Cl13 0.00010 0.00004 -0.00059
Cl14 -0.00040 -0.00038 -0.00001
Cl15 -0.00001 -0.00025 -0.00017
Cl16 0.08101 -0.00819 0.00693
Cl17 0.00060 0.00022 -0.00365
Cl18 -0.00756 0.01230 -0.00236
Cl19 -0.00043 -0.00063 -0.00300
Cl20 0.00039 0.00019 -0.00052
Cl21 0.00025 -0.00014 -0.00049
Cl22 -0.00049 0.00017 -0.00052
Cl23 -0.00434 0.00029 -0.00093
Cl24 -0.00039 -0.00290 0.00136
Cl25 -0.00005 0.00004 -0.00042
Cl26 0.00020 -0.00006 -0.00014
Cl27 -0.00181 -0.00319 -0.00319
Cl28 -0.00008 -0.00034 0.00018
Cl29 0.00042 -0.00011 -0.00016
Cl30 0.00007 -0.00006 -0.00008
Cl31 -0.01901 -0.00447 0.00393
Cl32 -0.00015 -0.00028 0.00001
V1 -0.00092 0.00005 0.00089
V2 0.00030 0.00070 0.00034
V3 -0.00145 0.00143 0.00143
V4 0.00030 0.00009 0.00134
Mn1 -0.00419 0.01222 0.00112
Mn2 -0.00984 -0.00312 0.01433
Mn3 0.00046 0.00217 -0.00085
Mn4 -0.00004 0.00106 0.00038
Fe1 -0.00042 0.00112 -0.00001
Fe2 -0.00011 0.00012 -0.00006
Fe3 -0.03079 0.00026 -0.01474
Fe4 -0.00016 -0.00023 0.00062

Cl16 moved by -0.00148 0.01493 -0.00001; energy -79916.252881
Cl1 0.00001 0.00042 -0.00040
Cl2 -0.00030 0.00349 0.00074
Cl3 0.00042 0.00110 -0.00002
Cl4 0.00034 0.00036 0.00046
Cl5 0.00000 0.00014 -0.00005
Cl6 0.00005 0.00000 -0.00009
Cl7 -0.00021 0.00017 -0.00038
Cl8 0.00759 0.00788 0.00537
Cl9 -0.00024 0.00014 -0.00007
Cl10 0.00008 0.00047 -0.00010
Cl11 0.00234 0.00460 -0.00376
Cl12 -0.00218 0.00101 0.00711
Cl13 0.00028 0.00012 -0.00058
Cl14 -0.00039 -0.00031 0.00050
Cl15 0.00034 0.00179 -0.00003
Cl16 0.01675 -0.07513 -0.00435
Cl17 -0.00050 -0.00095 -0.00061
Cl18 -0.01446 0.00651 -0.00598
Cl19 -0.00079 -0.00212 -0.00189
Cl20 0.00058 0.00033 -0.00080
Cl21 0.00048 -0.00006 -0.00032
Cl22 -0.00033 -0.00006 0.00026
Cl23 0.00003 -0.00002 0.00034
Cl24 0.00151 0.00706 -0.00290
Cl25 -0.00015 -0.00056 0.00011
Cl26 0.00013 -0.00060 0.00010
Cl27 0.00301 0.00248 0.00375
Cl28 0.00037 0.00062 0.00000
Cl29 0.00036 -0.00020 0.00055
Cl30 0.00012 0.00007 -0.00003
Cl31 0.00263 -0.00120 -0.00022
Cl32 0.00051 0.00104 0.00000
V1 -0.00157 -0.00111 0.00240
V2 -0.00014 0.00001 0.00000
V3 -0.00117 0.00231 -0.00202
V4 0.00064 0.00095 -0.00077
Mn1 -0.00394 0.03500 0.00496
Mn2 -0.00123 0.00334 0.00388
Mn3 -0.00163 -0.00198 0.00062
Mn4 -0.00061 -0.00218 -0.00027
Fe1 0.00005 -0.00474 -0.00022
Fe2 -0.00002 -0.00077 0.00028
Fe3 -0.00862 0.01017 -0.00527
Fe4 -0.00010 0.00042 -0.00032

Cl16 moved by 0.00148 -0.01493 0.00001; energy -79916.252893
Cl1 -0.00023 -0.00053 0.00032
Cl2 0.00055 -0.00370 -0.00089
Cl3 -0.00011 -0.00099 -0.00035
Cl4 0.00022 -0.00006 -0.00012
Cl5 0.00003 -0.00005 -0.00010
Cl6 0.00042 -0.00023 0.00066
Cl7 0.00000 -0.00027 0.00024
Cl8 -0.00747 -0.00747 -0.00550
Cl9 -0.00027 -0.00036 0.00011
Cl10 0.00001 -0.00012 0.00016
Cl11 -0.00241 -0.00509 0.00347
Cl12 0.00242 -0.00083 -0.00704
Cl13 0.00002 -0.00006 -0.00005
Cl14 -0.00037 -0.00026 0.00053
Cl15 -0.00047 -0.00164 -0.00040
Cl16 -0.01632 0.07248 0.00389
Cl17 0.00041 0.00014 0.00090
Cl18 0.01420 -0.00641 0.00584
Cl19 0.00097 0.00211 0.00223
Cl20 0.00007 0.00003 -0.00006
Cl21 0.00036 0.00006 -0.00036
Cl22 -0.00025 0.00026 -0.00009
Cl23 -0.00040 0.00040 -0.00056
Cl24 -0.00141 -0.00649 0.00285
Cl25 -0.00012 0.00005 -0.00010
Cl26 -0.00011 -0.00007 0.00030
Cl27 -0.00314 -0.00247 -0.00393
Cl28 -0.00046 -0.00051 -0.00009
Cl29 0.00025 0.00013 -0.00009
Cl30 0.00006 -0.00014 -0.00003
Cl31 -0.00292 0.00107 0.00002
Cl32 0.00000 -0.00098 -0.00019
V1 0.00002 0.00073 -0.00142
V2 0.00028 0.00059 -0.00054
V3 0.00031 -0.00191 0.00168
V4 0.00039 -0.00011 0.00001
Mn1 0.00351 -0.03253 -0.00429
Mn2 0.00130 -0.00335 -0.00297
Mn3 0.00139 0.00197 -0.00056
Mn4 0.00053 0.00157 0.00112
Fe1 -0.00025 0.00479 0.00039
Fe2 0.00005 0.00051 -0.00041
Fe3 0.00868 -0.01019 0.00569
Fe4 0.00026 -0.00009 -0.00030

Cl16 moved by -0.00327 -0.00207 0.01449; energy -79916.253022
Cl1 0.00003 -0.00025 0.00025
Cl2 0.00000 -0.00009 -0.00048
Cl3 -0.00001 -0.00021 -0.00014
Cl4 0.00048 0.00087 0.00028
Cl5 0.00026 0.00007 0.00023
Cl6 0.00042 -0.00027 0.00139
Cl7 -0.00014 -0.00014 0.00016
Cl8 0.00352 0.00587 -0.00039
Cl9 -0.00040 -0.00008 0.00039
Cl10 -0.00007 0.00025 0.00044
Cl11 -0.00207 -0.00593 0.00165
Cl12 -0.00194 0.00748 0.00614
Cl13 0.00023 -0.00019 0.00077
Cl14 0.00046 0.00003 0.00157
Cl15 -0.00009 -0.00006 -0.00122
Cl16 0.01080 0.00398 -0.05638
Cl17 0.00484 -0.00159 0.00974
Cl18 0.00406 -0.00449 -0.00190
Cl19 0.00425 0.00144 0.00783
Cl20 -0.00031 -0.00110 0.00038
Cl21 0.00096 0.00053 0.00019
Cl22 -0.00019 0.00003 0.00134
Cl23 -0.00038 -0.00011 0.00319
Cl24 -0.00052 -0.00412 0.00068
Cl25 -0.00049 -0.00108 0.00141
Cl26 -0.00026 -0.00112 0.00098
Cl27 0.00073 0.00147 -0.00037
Cl28 -0.00030 -0.00016 -0.00044
Cl29 0.00057 -0.00012 0.00170
Cl30 0.00029 0.00009 0.00028
Cl31 -0.00966 -0.00172 -0.00421
Cl32 0.00003 -0.00011 -0.00102
V1 -0.00030 0.00109 -0.00156
V2 -0.00038 -0.00013 -0.00254
V3 -0.00179 -0.00240 -0.00259
V4 -0.00167 0.00126 -0.00453
Mn1 -0.00043 0.00257 0.00579
Mn2 -0.00787 -0.00197 0.01950
Mn3 0.00002 0.00105 0.00337
Mn4 0.00017 -0.00063 0.00171
Fe1 -0.00050 0.00168 0.00149
Fe2 -0.00016 -0.00025 -0.00110
Fe3 -0.00192 -0.00241 0.00903
Fe4 -0.00023 0.00098 -0.00303

Cl16 moved by 0.00327 0.00207 -0.01449; energy -79916.253034
Cl1 -0.00025 0.00014 -0.00032
Cl2 0.00021 -0.00003 0.00036
Cl3 0.00032 0.00031 -0.00023
Cl4 0.00009 -0.00057 0.00006
Cl5 -0.00023 0.00002 -0.00037
Cl6 0.00005 0.00004 -0.00082
Cl7 -0.00006 0.00004 -0.00028
Cl8 -0.00324 -0.00533 0.00043
Cl9 -0.00011 -0.00014 -0.00035
Cl10 0.00016 0.00010 -0.00037
Cl11 0.00203 0.00543 -0.00201
Cl12 0.00217 -0.00713 -0.00608
Cl13 0.00007 0.00025 -0.00141
Cl14 -0.00124 -0.00061 -0.00055
Cl15 -0.00004 0.00021 0.00078
Cl16 -0.00958 -0.00322 0.05452
Cl17 -0.00509 0.00082 -0.00977
Cl18 -0.00394 0.00440 0.00194
Cl19 -0.00396 -0.00144 -0.00728
Cl20 0.00096 0.00145 -0.00127
Cl21 -0.00011 -0.00054 -0.00086
Cl22 -0.00040 0.00018 -0.00118
Cl23 0.00008 0.00049 -0.00348
Cl24 0.00059 0.00460 -0.00066
Cl25 0.00023 0.00058 -0.00140
Cl26 0.00029 0.00046 -0.00057
Cl27 -0.00093 -0.00150 0.00010
Cl28 0.00021 0.00027 0.00034
Cl29 0.00005 0.00005 -0.00124
Cl30 -0.00012 -0.00015 -0.00033
Cl31 0.00916 0.00154 0.00397
Cl32 0.00047 0.00016 0.00082
V1 -0.00126 -0.00144 0.00256
V2 0.00053 0.00075 0.00200
V3 0.00092 0.00277 0.00226
V4 0.00275 -0.00042 0.00379
Mn1 0.00026 -0.00323 -0.00566
Mn2 0.00693 0.00152 -0.01665
Mn3 -0.00026 -0.00104 -0.00330
Mn4 -0.00024 0.00004 -0.00084
Fe1 0.00029 -0.00160 -0.00131
Fe2 0.00018 0.00000 0.00095
Fe3 0.00169 0.00243 -0.00871
Fe4 0.00039 -0.00066 0.00240

Cl17 moved by 0.01500 0.00006 0.00003; energy -79916.252596
Cl1 0.00005 -0.00003 -0.00015
Cl2 0.00008 0.00018 0.00003
Cl3 0.00017 0.00020 -0.00005
Cl4 0.00028 0.00017 0.00024
Cl5 -0.00039 0.00075 -0.00047
Cl6 0.00035 0.00007 0.00049
Cl7 -0.00017 0.00003 -0.00012
Cl8 -0.00053 0.00311 -0.00140
Cl9 -0.00003 0.00043 -0.00043
Cl10 0.00085 -0.00098 -0.00083
Cl11 -0.00013 -0.00029 0.00003
Cl12 0.00004 0.00021 0.00023
Cl13 0.00033 0.00019 0.00000
Cl14 0.00813 0.00231 0.00108
Cl15 -0.00012 0.00014 -0.00001
Cl16 -0.00063 -0.00040 0.00491
Cl17 -0.11313 -0.00833 0.00858
Cl18 0.00020 -0.00307 -0.00382
Cl19 0.00024 0.00000 0.00044
Cl20 0.00019 0.00022 -0.00021
Cl21 0.00191 0.00291 0.00206
Cl22 -0.00032 0.00000 0.00020
Cl23 0.02002 0.00277 -0.00545
Cl24 0.00021 0.00180 0.00065
Cl25 -0.00206 -0.00075 0.00146
Cl26 0.00225 -0.00458 0.00185
Cl27 -0.00003 0.00001 0.00012
Cl28 0.00000 0.00016 0.00012
Cl29 0.00020 -0.00005 0.00039
Cl30 -0.00019 -0.00024 -0.00019
Cl31 0.00003 0.00039 -0.00091
Cl32 0.00039 0.00020 0.00012
V1 -0.00079 -0.00051 -0.00018
V2 -0.00126 -0.00185 0.00036
V3 -0.00040 0.00020 -0.00056
V4 0.05189 -0.00115 0.02493
Mn1 0.00040 -0.00111 -0.00101
Mn2 0.00098 0.00033 -0.00040
Mn3 -0.00013 -0.00039 -0.00034
Mn4 -0.00011 -0.00041 0.00010
Fe1 0.00006 -0.00102 -0.00003
Fe2 0.00014 -0.00004 0.00031
Fe3 0.02977 0.00767 -0.03181
Fe4 0.00129 0.00076 -0.00034

Cl17 moved by -0.01500 -0.00006 -0.00003; energy -79916.252579
Cl1 -0.00027 -0.00008 0.00008
Cl2 0.00014 -0.00029 -0.00015
Cl3 0.00014 -0.00010 -0.00032
Cl4 0.00029 0.00013 0.00010
Cl5 0.00041 -0.00066 0.00033
Cl6 0.00012 -0.00030 0.00007
Cl7 -0.00004 -0.00013 0.00000
Cl8 0.00085 -0.00254 0.00134
Cl9 -0.00047 -0.00065 0.00047
Cl10 -0.00075 0.00130 0.00089
Cl11 0.00012 -0.00010 -0.00043
Cl12 0.00024 -0.00002 -0.00027
Cl13 -0.00003 -0.00014 -0.00065
Cl14 -0.00891 -0.00296 -0.00014
Cl15 -0.00002 0.00002 -0.00042
Cl16 0.00065 0.00063 -0.00497
Cl17 0.11685 0.00773 -0.00721
Cl18 -0.00015 0.00304 0.00377
Cl19 -0.00004 -0.00001 -0.00008
Cl20 0.00045 0.00013 -0.00066
Cl21 -0.00104 -0.00296 -0.00272
Cl22 -0.00026 0.00021 -0.00004
Cl23 -0.02087 -0.00250 0.00539
Cl24 -0.00014 -0.00131 -0.00062
Cl25 0.00184 0.00027 -0.00141
Cl26 -0.00226 0.00394 -0.00146
Cl27 -0.00015 -0.00003 -0.00036
Cl28 -0.00009 -0.00004 -0.00021
Cl29 0.00041 -0.00002 0.00007
Cl30 0.00037 0.00018 0.00013
Cl31 -0.00045 -0.00056 0.00072
Cl32 0.00011 -0.00014 -0.00031
V1 -0.00077 0.00015 0.00120
V2 0.00137 0.00250 -0.00088
V3 -0.00047 0.00019 0.00024
V4 -0.05405 0.00214 -0.02815
Mn1 -0.00056 0.00059 0.00117
Mn2 -0.00095 -0.00036 0.00135
Mn3 -0.00013 0.00039 0.00042
Mn4 0.00003 -0.00019 0.00076
Fe1 -0.00027 0.00106 0.00021
Fe2 -0.00012 -0.00020 -0.00046
Fe3 -0.03000 -0.00789 0.03350
Fe4 -0.00110 -0.00044 -0.00031

Cl17 moved by -0.00148 0.01493 -0.00001; energy -79916.253201
Cl1 -0.00011 -0.00006 0.00022
Cl2 0.00048 0.00034 0.00013
Cl3 0.00016 0.00013 -0.00024
Cl4 0.00030 0.00030 0.00004
Cl5 0.00043 0.00166 -0.00056
Cl6 0.00018 0.00003 0.00024
Cl7 -0.00004 -0.00012 0.00017
Cl8 0.00423 0.00987 -0.00796
Cl9 -0.00012 0.00007 0.00010
Cl10 -0.00086 0.00221 0.00054
Cl11 -0.00011 -0.00014 -0.00076
Cl12 0.00012 -0.00009 -0.00018
Cl13 0.00032 -0.00008 -0.00047
Cl14 -0.00003 -0.00137 -0.00194
Cl15 -0.00002 0.00017 -0.00024
Cl16 -0.00052 -0.00044 -0.00198
Cl17 0.00305 -0.03270 0.01346
Cl18 -0.00289 0.00269 0.00679
Cl19 0.00002 -0.00021 -0.00014
Cl20 0.00036 0.00010 -0.00071
Cl21 0.00347 0.00075 0.00371
Cl22 -0.00026 0.00021 -0.00030
Cl23 0.00120 -0.00404 0.00026
Cl24 0.00047 0.00092 0.00046
Cl25 -0.00109 -0.00009 -0.00310
Cl26 -0.00413 0.00480 -0.00401
Cl27 -0.00011 0.00002 -0.00027
Cl28 -0.00005 0.00015 -0.00022
Cl29 0.00041 0.00004 -0.00028
Cl30 0.00035 0.00036 0.00009
Cl31 -0.00015 0.00012 -0.00073
Cl32 0.00049 0.00053 -0.00019
V1 -0.00095 -0.00016 0.00105
V2 -0.00125 0.00106 0.00061
V3 -0.00052 0.00018 0.00054
V4 -0.00332 0.01015 -0.00134
Mn1 -0.00070 0.00018 0.00000
Mn2 0.00014 0.00022 0.00126
Mn3 -0.00103 -0.00030 0.00136
Mn4 -0.00011 -0.00054 0.00067
Fe1 -0.00025 -0.00059 -0.00038
Fe2 -0.00028 -0.00098 -0.00060
Fe3 0.00353 0.00574 -0.00667
Fe4 -0.00078 -0.00111 0.00154

Cl17 moved by 0.00148 -0.01493 0.00001; energy -79916.253213
Cl1 -0.00010 -0.00006 -0.00031
Cl2 -0.00028 -0.00046 -0.00026
Cl3 0.00015 -0.00002 -0.00013
Cl4 0.00026 0.00000 0.00030
Cl5 -0.00039 -0.00152 0.00040
Cl6 0.00029 -0.00027 0.00034
Cl7 -0.00018 0.00002 -0.00031
Cl8 -0.00406 -0.00962 0.00816
Cl9 -0.00038 -0.00028 -0.00006
Cl10 0.00101 -0.00196 -0.00051
Cl11 0.00010 -0.00026 0.00038
Cl12 0.00015 0.00028 0.00015
Cl13 -0.00001 0.00014 -0.00014
Cl14 -0.00094 0.00065 0.00291
Cl15 -0.00011 0.00000 -0.00020
Cl16 0.00057 0.00068 0.00194
Cl17 -0.00375 0.03179 -0.01325
Cl18 0.00288 -0.00267 -0.00672
Cl19 0.00018 0.00021 0.00051
Cl20 0.00028 0.00023 -0.00016
Cl21 -0.00262 -0.00066 -0.00442
Cl22 -0.00032 0.00001 0.00048
Cl23 -0.00148 0.00448 -0.00040
Cl24 -0.00038 -0.00044 -0.00044
Cl25 0.00087 -0.00028 0.00291
Cl26 0.00393 -0.00563 0.00440
Cl27 -0.00007 -0.00004 0.00004
Cl28 -0.00004 -0.00005 0.00014
Cl29 0.00021 -0.00010 0.00076
Cl30 -0.00019 -0.00043 -0.00014
Cl31 -0.00025 -0.00031 0.00056
Cl32 0.00001 -0.00048 -0.00001
V1 -0.00061 -0.00018 -0.00005
V2 0.00132 -0.00040 -0.00126
V3 -0.00034 0.00020 -0.00089
V4 0.00517 -0.00912 0.00108
Mn1 0.00051 -0.00073 0.00016
Mn2 -0.00012 -0.00025 -0.00032
Mn3 0.00080 0.00032 -0.00130
Mn4 0.00003 -0.00007 0.00019
Fe1 0.00004 0.00065 0.00060
Fe2 0.00031 0.00073 0.00047
Fe3 -0.00344 -0.00547 0.00675
Fe4 0.00103 0.00134 -0.00237

Cl17 moved by -0.00327 -0.00207 0.01449; energy -79916.252614
Cl1 -0.00039 0.00010 -0.00157
Cl2 -0.00053 -0.00106 -0.00061
Cl3 0.00030 0.00031 0.00035
Cl4 0.00013 0.00010 0.00089
Cl5 -0.00026 -0.00193 0.00009
Cl6 0.00051 -0.00023 0.00156
Cl7 -0.00012 0.00008 -0.00164
Cl8 -0.00323 -0.01266 0.00587
Cl9 -0.00016 0.00037 -0.00004
Cl10 0.00003 0.00161 -0.00015
Cl11 0.00008 -0.00088 0.00144
Cl12 0.00063 0.00046 0.00140
Cl13 0.00033 -0.00012 0.00121
Cl14 0.00234 0.00034 0.00526
Cl15 0.00023 0.00045 -0.00027
Cl16 0.00393 -0.00007 0.00975
Cl17 0.03554 0.02011 -0.10557
Cl18 -0.00373 0.00990 0.00938
Cl19 0.00040 0.00053 0.00148
Cl20 0.00006 -0.00021 0.00082
Cl21 0.00331 0.00284 0.00082
Cl22 -0.00020 -0.00034 0.00159
Cl23 -0.01270 0.00021 -0.00587
Cl24 0.00054 0.00097 -0.00059
Cl25 0.00353 -0.00583 0.01245
Cl26 0.00182 -0.00406 0.00127
Cl27 -0.00020 0.00015 0.00108
Cl28 0.00011 -0.00031 0.00093
Cl29 0.00049 -0.00055 0.00209
Cl30 -0.00009 -0.00076 -0.00028
Cl31 -0.00125 -0.00209 0.00422
Cl32 -0.00024 -0.00051 -0.00005
V1 -0.00072 0.00013 -0.00300
V2 -0.00117 -0.00176 -0.00260
V3 -0.00062 0.00010 -0.00408
V4 0.00062 0.00012 0.01401
Mn1 -0.00244 -0.00263 -0.00112
Mn2 -0.00053 0.00052 -0.00346
Mn3 0.00111 0.00232 -0.00199
Mn4 -0.00010 -0.00040 -0.00089
Fe1 0.00027 0.00047 0.00261
Fe2 0.00025 0.00013 0.00260
Fe3 -0.02804 -0.01081 0.05321
Fe4 0.00019 0.00489 -0.00260

Cl17 moved by 0.00327 0.00207 -0.01449; energy -79916.252634
Cl1 0.00017 -0.00021 0.00148
Cl2 0.00073 0.00094 0.00048
Cl3 0.00001 -0.00020 -0.00071
Cl4 0.00044 0.00020 -0.00055
Cl5 0.00030 0.00207 -0.00024
Cl6 -0.00004 0.00000 -0.00097
Cl7 -0.00008 -0.00018 0.00151
Cl8 0.00345 0.01289 -0.00580
Cl9 -0.00034 -0.00057 0.00008
Cl10 0.00006 -0.00125 0.00021
Cl11 -0.00009 0.00049 -0.00182
Cl12 -0.00035 -0.00027 -0.00143
Cl13 -0.00003 0.00018 -0.00183
Cl14 -0.00296 -0.00089 -0.00437
Cl15 -0.00036 -0.00028 -0.00017
Cl16 -0.00375 0.00028 -0.00955
Cl17 -0.03240 -0.01983 0.10142
Cl18 0.00366 -0.00968 -0.00923
Cl19 -0.00020 -0.00053 -0.00111
Cl20 0.00058 0.00054 -0.00168
Cl21 -0.00246 -0.00284 -0.00142
Cl22 -0.00038 0.00055 -0.00141
Cl23 0.01220 0.00013 0.00555
Cl24 -0.00047 -0.00052 0.00059
Cl25 -0.00394 0.00548 -0.01289
Cl26 -0.00177 0.00332 -0.00083
Cl27 0.00002 -0.00017 -0.00131
Cl28 -0.00020 0.00042 -0.00101
Cl29 0.00013 0.00048 -0.00162
Cl30 0.00026 0.00069 0.00023
Cl31 0.00082 0.00189 -0.00433
Cl32 0.00073 0.00056 -0.00015
V1 -0.00085 -0.00048 0.00398
V2 0.00128 0.00235 0.00206
V3 -0.00025 0.00028 0.00372
V4 0.00004 0.00070 -0.01472
Mn1 0.00223 0.00209 0.00129
Mn2 0.00055 -0.00054 0.00438
Mn3 -0.00134 -0.00228 0.00203
Mn4 0.00002 -0.00020 0.00174
Fe1 -0.00048 -0.00040 -0.00240
Fe2 -0.00023 -0.00040 -0.00272
Fe3 0.02532 0.00980 -0.04840
Fe4 -0.00001 -0.00459 0.00191

Cl18 moved by 0.01500 0.00006 0.00003; energy -79916.252822
Cl1 -0.00017 0.00029 -0.00062
Cl2 0.00044 0.00037 -0.00002
Cl3 0.00015 0.00019 -0.00009
Cl4 0.00038 0.00008 0.00027
Cl5 -0.00010 -0.00005 -0.00006
Cl6 0.00027 -0.00012 0.00049
Cl7 -0.00039 0.00017 -0.00039
Cl8 0.00032 0.00130 -0.00009
Cl9 -0.00028 -0.00002 0.00000
Cl10 0.00002 0.00034 0.00008
Cl11 -0.00046 -0.00020 -0.00020
Cl12 0.00053 -0.00076 0.00416
Cl13 0.00017 0.00003 -0.00010
Cl14 -0.00025 -0.00018 0.00084
Cl15 0.00153 0.00319 0.00068
Cl16 0.00762 -0.01365 0.00387
Cl17 0.00011 -0.00326 -0.00401
Cl18 -0.08421 0.01164 -0.02569
Cl19 0.00033 0.00000 0.00054
Cl20 0.00022 0.00011 -0.00040
Cl21 0.00040 0.00023 -0.00012
Cl22 -0.00036 0.00002 0.00041
Cl23 0.00377 0.00671 0.00676
Cl24 0.01112 0.00350 -0.00245
Cl25 -0.00039 -0.00051 0.00029
Cl26 -0.00031 -0.00065 0.00153
Cl27 0.00192 0.00008 -0.00140
Cl28 0.00008 0.00038 -0.00012
Cl29 0.00044 -0.00011 0.00062
Cl30 0.00006 -0.00013 -0.00005
Cl31 -0.00077 0.00562 -0.00331
Cl32 0.00084 -0.00033 -0.00012
V1 -0.00074 -0.00032 0.00011
V2 -0.00013 -0.00003 -0.00074
V3 -0.00115 -0.00003 -0.00057
V4 0.00187 0.00060 -0.00240
Mn1 0.04555 0.00424 0.02443
Mn2 0.00177 0.00105 -0.00055
Mn3 -0.00020 -0.00108 -0.00005
Mn4 -0.00067 -0.00037 0.00003
Fe1 0.00019 -0.00230 0.00107
Fe2 0.00034 -0.00023 0.00016
Fe3 0.00956 -0.01650 -0.00158
Fe4 0.00058 0.00069 -0.00122

Cl18 moved by -0.01500 -0.00006 -0.00003; energy -79916.252835
Cl1 -0.00005 -0.00041 0.00054
Cl2 -0.00023 -0.00048 -0.00010
Cl3 0.00016 -0.00007 -0.00028
Cl4 0.00018 0.00022 0.00007
Cl5 0.00013 0.00014 -0.00008
Cl6 0.00020 -0.00011 0.00008
Cl7 0.00017 -0.00027 0.00026
Cl8 -0.00004 -0.00078 0.00008
Cl9 -0.00022 -0.00020 0.00004
Cl10 0.00007 0.00001 -0.00001
Cl11 0.00045 -0.00019 -0.00019
Cl12 -0.00028 0.00095 -0.00420
Cl13 0.00012 0.00003 -0.00053
Cl14 -0.00051 -0.00040 0.00019
Cl15 -0.00166 -0.00302 -0.00110
Cl16 -0.00744 0.01363 -0.00386
Cl17 -0.00024 0.00247 0.00426
Cl18 0.08159 -0.01218 0.02378
Cl19 -0.00013 -0.00001 -0.00018
Cl20 0.00042 0.00024 -0.00046
Cl21 0.00045 -0.00024 -0.00055
Cl22 -0.00022 0.00019 -0.00025
Cl23 -0.00415 -0.00645 -0.00708
Cl24 -0.01102 -0.00288 0.00237
Cl25 0.00012 -0.00001 -0.00027
Cl26 0.00034 -0.00002 -0.00112
Cl27 -0.00217 -0.00010 0.00121
Cl28 -0.00017 -0.00026 0.00003
Cl29 0.00017 0.00004 -0.00016
Cl30 0.00012 0.00006 0.00000
Cl31 0.00041 -0.00576 0.00311
Cl32 -0.00034 0.00041 -0.00006
V1 -0.00082 -0.00004 0.00089
V2 0.00027 0.00063 0.00020
V3 0.00030 0.00043 0.00023
V4 -0.00085 0.00024 0.00165
Mn1 -0.04291 -0.00432 -0.02238
Mn2 -0.00174 -0.00109 0.00151
Mn3 -0.00005 0.00107 0.00012
Mn4 0.00059 -0.00023 0.00081
Fe1 -0.00039 0.00232 -0.00089
Fe2 -0.00032 -0.00002 -0.00029
Fe3 -0.00987 0.01681 0.00203
Fe4 -0.00042 -0.00035 0.00059

Cl18 moved by -0.00148 0.01493 -0.00001; energy -79916.252669
Cl1 0.00008 0.00029 -0.00081
Cl2 0.00049 0.00265 0.00029
Cl3 0.00027 0.00101 0.00017
Cl4 0.00022 0.00013 0.00061
Cl5 -0.00005 -0.00011 -0.00015
Cl6 0.00025 -0.00002 0.00051
Cl7 0.00045 0.00136 -0.00174
Cl8 0.00028 0.00479 -0.00137
Cl9 -0.00018 0.00044 -0.00019
Cl10 0.00012 0.00109 -0.00004
Cl11 -0.00019 0.00061 -0.00098
Cl12 0.00051 -0.00218 0.00136
Cl13 0.00028 0.00012 -0.00002
Cl14 -0.00003 -0.00011 0.00138
Cl15 0.00391 0.00486 0.00154
Cl16 -0.01270 0.00669 -0.00691
Cl17 -0.00311 0.00226 0.01018
Cl18 0.02024 -0.10168 -0.01079
Cl19 0.00010 -0.00131 -0.00042
Cl20 0.00029 0.00045 -0.00072
Cl21 0.00088 0.00041 0.00004
Cl22 -0.00016 -0.00007 0.00040
Cl23 0.00667 0.00454 0.00786
Cl24 0.00173 0.00263 -0.00160
Cl25 -0.00030 -0.00143 0.00093
Cl26 0.00024 -0.00136 -0.00071
Cl27 -0.00053 -0.00051 0.00161
Cl28 0.00034 0.00133 -0.00003
Cl29 0.00031 -0.00027 0.00071
Cl30 0.00004 -0.00007 -0.00015
Cl31 0.00371 0.01263 -0.00962
Cl32 -0.00049 0.00369 0.00023
V1 -0.00100 -0.00160 0.00043
V2 -0.00055 -0.00076 -0.00115
V3 -0.00075 0.00191 -0.00205
V4 -0.00046 0.00281 -0.00436
Mn1 -0.00989 0.00391 -0.00488
Mn2 0.00080 0.00126 0.00404
Mn3 -0.00138 -0.00486 0.00113
Mn4 -0.00105 -0.00156 -0.00164
Fe1 -0.00076 -0.00575 0.00214
Fe2 -0.00027 -0.00126 0.00168
Fe3 -0.00803 0.06176 0.01329
Fe4 -0.00030 0.00129 -0.00021

Cl18 moved by 0.00148 -0.01493 0.00001; energy -79916.252640
Cl1 -0.00029 -0.00041 0.00075
Cl2 -0.00028 -0.00278 -0.00041
Cl3 0.00004 -0.00091 -0.00054
Cl4 0.00034 0.00016 -0.00028
Cl5 0.00008 0.00020 0.00000
Cl6 0.00022 -0.00021 0.00005
Cl7 -0.00062 -0.00142 0.00159
Cl8 0.00000 -0.00438 0.00138
Cl9 -0.00032 -0.00066 0.00023
Cl10 -0.00002 -0.00075 0.00010
Cl11 0.00019 -0.00100 0.00059
Cl12 -0.00027 0.00240 -0.00150
Cl13 0.00001 -0.00006 -0.00062
Cl14 -0.00073 -0.00047 -0.00036
Cl15 -0.00399 -0.00468 -0.00193
Cl16 0.01305 -0.00652 0.00698
Cl17 0.00306 -0.00307 -0.01010
Cl18 -0.02066 0.10745 0.01226
Cl19 0.00010 0.00132 0.00079
Cl20 0.00035 -0.00010 -0.00014
Cl21 -0.00004 -0.00042 -0.00071
Cl22 -0.00042 0.00028 -0.00024
Cl23 -0.00718 -0.00423 -0.00824
Cl24 -0.00174 -0.00226 0.00164
Cl25 0.00003 0.00093 -0.00093
Cl26 -0.00021 0.00070 0.00112
Cl27 0.00036 0.00048 -0.00187
Cl28 -0.00043 -0.00123 -0.00005
Cl29 0.00030 0.00021 -0.00027
Cl30 0.00014 0.00000 0.00010
Cl31 -0.00425 -0.01311 0.00972
Cl32 0.00092 -0.00353 -0.00039
V1 -0.00056 0.00125 0.00058
V2 0.00070 0.00138 0.00062
V3 -0.00009 -0.00153 0.00175
V4 0.00150 -0.00199 0.00366
Mn1 0.00954 -0.00438 0.00494
Mn2 -0.00079 -0.00134 -0.00310
Mn3 0.00114 0.00488 -0.00109
Mn4 0.00098 0.00099 0.00248
Fe1 0.00054 0.00588 -0.00195
Fe2 0.00029 0.00102 -0.00180
Fe3 0.00860 -0.06712 -0.01442
Fe4 0.00047 -0.00097 -0.00040

Cl18 moved by -0.00327 -0.00207 0.01449; energy -79916.253197
Cl1 -0.00007 -0.00001 -0.00025
Cl2 0.00001 -0.00018 -0.00041
Cl3 0.00022 0.00020 -0.00010
Cl4 0.00036 0.00048 0.00044
Cl5 0.00012 0.00000 -0.00003
Cl6 0.00027 -0.00017 0.00073
Cl7 -0.00040 -0.00052 0.00002
Cl8 0.00009 0.00179 -0.00023
Cl9 -0.00031 -0.00001 0.00015
Cl10 -0.00001 0.00043 0.00023
Cl11 0.00009 -0.00036 -0.00013
Cl12 0.00332 -0.00129 0.00705
Cl13 0.00023 -0.00003 0.00019
Cl14 -0.00010 -0.00018 0.00091
Cl15 0.00101 0.00165 -0.00049
Cl16 0.00231 -0.00312 -0.00219
Cl17 -0.00333 0.00601 0.00894
Cl18 -0.00732 -0.00197 -0.03686
Cl19 0.00030 -0.00038 0.00026
Cl20 0.00024 -0.00011 -0.00019
Cl21 0.00075 0.00030 -0.00007
Cl22 -0.00015 -0.00003 0.00083
Cl23 0.00297 0.00374 0.00216
Cl24 -0.00249 -0.00130 -0.00030
Cl25 -0.00031 -0.00073 0.00048
Cl26 0.00017 -0.00109 0.00307
Cl27 -0.00194 0.00012 0.00209
Cl28 0.00003 -0.00007 0.00010
Cl29 0.00053 -0.00024 0.00142
Cl30 0.00017 -0.00004 0.00006
Cl31 -0.00198 -0.00985 0.00220
Cl32 0.00012 0.00040 -0.00045
V1 -0.00088 -0.00008 -0.00026
V2 -0.00022 -0.00003 -0.00136
V3 -0.00196 0.00045 -0.00219
V4 -0.00073 0.00084 -0.00262
Mn1 0.01123 0.00114 0.00765
Mn2 -0.00042 0.00155 0.00014
Mn3 -0.00066 0.00067 0.00141
Mn4 -0.00038 -0.00083 0.00050
Fe1 -0.00043 0.00078 0.00156
Fe2 0.00003 -0.00031 -0.00016
Fe3 -0.00064 0.00147 0.00770
Fe4 0.00018 0.00090 -0.00200

Cl18 moved by 0.00327 0.00207 -0.01449; energy -79916.253197
Cl1 -0.00015 -0.00010 0.00018
Cl2 0.00020 0.00007 0.00029
Cl3 0.00009 -0.00010 -0.00026
Cl4 0.00021 -0.00018 -0.00010
Cl5 -0.00009 0.00010 -0.00010
Cl6 0.00020 -0.00007 -0.00017
Cl7 0.00020 0.00044 -0.00016
Cl8 0.00018 -0.00127 0.00021
Cl9 -0.00019 -0.00021 -0.00011
Cl10 0.00011 -0.00008 -0.00017
Cl11 -0.00010 -0.00003 -0.00027
Cl12 -0.00295 0.00145 -0.00691
Cl13 0.00007 0.00010 -0.00083
Cl14 -0.00066 -0.00039 0.00012
Cl15 -0.00115 -0.00149 0.00006
Cl16 -0.00232 0.00342 0.00207
Cl17 0.00332 -0.00699 -0.00888
Cl18 0.00746 0.00180 0.03690
Cl19 -0.00010 0.00036 0.00010
Cl20 0.00040 0.00045 -0.00068
Cl21 0.00009 -0.00031 -0.00060
Cl22 -0.00042 0.00023 -0.00066
Cl23 -0.00335 -0.00338 -0.00236
Cl24 0.00259 0.00177 0.00034
Cl25 0.00005 0.00021 -0.00047
Cl26 -0.00017 0.00043 -0.00277
Cl27 0.00168 -0.00014 -0.00224
Cl28 -0.00012 0.00019 -0.00019
Cl29 0.00009 0.00017 -0.00096
Cl30 0.00001 -0.00003 -0.00011
Cl31 0.00152 0.00949 -0.00235
Cl32 0.00037 -0.00033 0.00026
V1 -0.00069 -0.00028 0.00128
V2 0.00037 0.00064 0.00082
V3 0.00107 -0.00005 0.00185
V4 0.00178 0.00000 0.00187
Mn1 -0.01143 -0.00161 -0.00770
Mn2 0.00044 -0.00157 0.00084
Mn3 0.00041 -0.00068 -0.00134
Mn4 0.00030 0.00023 0.00035
Fe1 0.00023 -0.00073 -0.00138
Fe2 -0.00001 0.00006 0.00002
Fe3 0.00053 -0.00102 -0.00718
Fe4 -0.00003 -0.00057 0.00138

Cl19 moved by 0.01500 0.00006 0.00003; energy -79916.252858
Cl1 -0.00009 -0.00005 0.00014
Cl2 0.00011 0.00008 0.00005
Cl3 0.00046 0.00050 -0.00004
Cl4 -0.00122 0.00057 -0.00190
Cl5 0.00014 0.00021 0.00022
Cl6 -0.00019 0.00014 -0.00012
Cl7 -0.00006 -0.00005 0.00011
Cl8 0.00024 0.00018 0.00002
Cl9 -0.00025 0.00004 0.00007
Cl10 0.00004 0.00027 0.00001
Cl11 0.00155 0.00315 0.00054
Cl12 0.00509 -0.01229 0.00243
Cl13 0.00011 0.00037 -0.00077
Cl14 -0.00051 -0.00037 0.00053
Cl15 -0.00050 0.00012 -0.00028
Cl16 0.00054 -0.00073 0.00423
Cl17 0.00009 -0.00047 0.00045
Cl18 0.00025 0.00001 0.00025
Cl19 -0.07857 0.01700 -0.02179
Cl20 0.01152 0.00383 -0.00311
Cl21 0.00038 -0.00008 -0.00037
Cl22 0.00202 0.00573 0.00563
Cl23 -0.00019 0.00015 0.00018
Cl24 -0.00004 0.00016 0.00003
Cl25 -0.00049 -0.00047 0.00120
Cl26 -0.00016 -0.00045 0.00047
Cl27 -0.00047 0.00556 -0.00276
Cl28 0.00070 -0.00038 -0.00003
Cl29 0.00028 -0.00259 -0.00330
Cl30 0.00000 0.00024 0.00021
Cl31 0.00197 0.00010 -0.00146
Cl32 0.00034 0.00034 -0.00018
V1 -0.00036 -0.00269 0.00133
V2 0.00028 0.00020 -0.00005
V3 0.01566 -0.01930 0.00247
V4 0.00101 0.00088 -0.00129
Mn1 0.00145 0.00073 -0.00070
Mn2 0.03931 0.00179 0.02070
Mn3 -0.00069 -0.00008 -0.00036
Mn4 -0.00010 -0.00152 0.00024
Fe1 -0.00010 -0.00011 -0.00022
Fe2 -0.00014 -0.00051 -0.00048
Fe3 -0.00107 -0.00025 -0.00006
Fe4 0.00166 0.00003 -0.00224

Cl19 moved by -0.01500 -0.00006 -0.00003; energy -79916.252843
Cl1 -0.00013 -0.00006 -0.00021
Cl2 0.00010 -0.00020 -0.00017
Cl3 -0.00015 -0.00043 -0.00032
Cl4 0.00182 -0.00033 0.00233
Cl5 -0.00011 -0.00012 -0.00037
Cl6 0.00065 -0.00038 0.00068
Cl7 -0.00014 -0.00006 -0.00025
Cl8 0.00003 0.00032 -0.00003
Cl9 -0.00025 -0.00026 -0.00003
Cl10 0.00005 0.00007 0.00005
Cl11 -0.00157 -0.00355 -0.00094
Cl12 -0.00484 0.01276 -0.00251
Cl13 0.00018 -0.00032 0.00015
Cl14 -0.00026 -0.00021 0.00050
Cl15 0.00036 0.00005 -0.00016
Cl16 -0.00047 0.00096 -0.00429
Cl17 -0.00019 -0.00033 -0.00023
Cl18 -0.00022 -0.00002 -0.00027
Cl19 0.08121 -0.01666 0.02401
Cl20 -0.01092 -0.00364 0.00234
Cl21 0.00046 0.00007 -0.00030
Cl22 -0.00268 -0.00539 -0.00544
Cl23 -0.00019 0.00023 -0.00042
Cl24 0.00011 0.00030 -0.00002
Cl25 0.00022 -0.00004 -0.00119
Cl26 0.00019 -0.00022 -0.00006
Cl27 0.00021 -0.00558 0.00249
Cl28 -0.00078 0.00047 -0.00006
Cl29 0.00037 0.00247 0.00388
Cl30 0.00019 -0.00031 -0.00027
Cl31 -0.00232 -0.00028 0.00124
Cl32 0.00016 -0.00028 -0.00001
V1 -0.00121 0.00239 -0.00032
V2 -0.00014 0.00041 -0.00049
V3 -0.01616 0.01956 -0.00304
V4 0.00003 -0.00004 0.00055
Mn1 -0.00162 -0.00124 0.00082
Mn2 -0.04194 -0.00218 -0.02153
Mn3 0.00044 0.00009 0.00042
Mn4 0.00002 0.00092 0.00059
Fe1 -0.00011 0.00017 0.00040
Fe2 0.00016 0.00026 0.00036
Fe3 0.00104 0.00032 0.00045
Fe4 -0.00157 0.00029 0.00166

Cl19 moved by -0.00148 0.01493 -0.00001; energy -79916.252535
Cl1 0.00000 0.00003 0.00027
Cl2 0.00023 0.00091 0.00028
Cl3 0.00075 0.00312 -0.00001
Cl4 0.00050 0.01123 -0.00181
Cl5 0.00031 0.00035 0.00050
Cl6 0.00109 0.00144 -0.00123
Cl7 -0.00005 0.00005 0.00026
Cl8 0.00005 0.00037 0.00046
Cl9 -0.00032 0.00059 0.00013
Cl10 0.00022 0.00081 -0.00021
Cl11 0.00394 0.00436 0.00141
Cl12 -0.00896 0.00394 -0.00423
Cl13 0.00046 0.00045 -0.00138
Cl14 -0.00044 -0.00041 0.00056
Cl15 -0.00020 0.00082 -0.00093
Cl16 0.00062 -0.00187 0.00093
Cl17 -0.00006 -0.00060 0.00060
Cl18 0.00001 -0.00133 -0.00060
Cl19 0.02550 -0.12126 -0.01429
Cl20 0.00209 0.00222 -0.00178
Cl21 0.00035 0.00003 -0.00047
Cl22 0.00513 0.00158 0.00572
Cl23 -0.00003 0.00001 0.00028
Cl24 0.00003 0.00039 -0.00024
Cl25 -0.00002 -0.00141 -0.00069
Cl26 -0.00017 -0.00121 0.00084
Cl27 0.00347 0.01076 -0.00668
Cl28 -0.00090 0.00379 0.00019
Cl29 -0.00229 0.00267 0.00665
Cl30 0.00041 0.00041 0.00049
Cl31 -0.00079 -0.00059 0.00171
Cl32 0.00058 0.00115 -0.00016
V1 -0.00181 -0.00627 0.00265
V2 -0.00017 -0.00065 0.00132
V3 -0.01518 0.08128 0.01695
V4 0.00026 0.00118 -0.00043
Mn1 0.00043 0.00089 0.00347
Mn2 -0.01111 0.00533 -0.00461
Mn3 -0.00119 -0.00129 -0.00182
Mn4 -0.00151 -0.00501 0.00300
Fe1 -0.00040 -0.00121 0.00003
Fe2 -0.00045 -0.00124 -0.00118
Fe3 -0.00043 0.00168 -0.00183
Fe4 0.00005 0.00250 -0.00410

Cl19 moved by 0.00148 -0.01493 0.00001; energy -79916.252569
Cl1 -0.00022 -0.00015 -0.00035
Cl2 -0.00002 -0.00102 -0.00039
Cl3 -0.00041 -0.00302 -0.00034
Cl4 0.00011 -0.01067 0.00218
Cl5 -0.00029 -0.00026 -0.00066
Cl6 -0.00068 -0.00171 0.00182
Cl7 -0.00016 -0.00015 -0.00039
Cl8 0.00022 0.00014 -0.00047
Cl9 -0.00018 -0.00081 -0.00009
Cl10 -0.00013 -0.00046 0.00028
Cl11 -0.00402 -0.00476 -0.00184
Cl12 0.00929 -0.00367 0.00429
Cl13 -0.00016 -0.00038 0.00074
Cl14 -0.00032 -0.00017 0.00048
Cl15 0.00004 -0.00067 0.00046
Cl16 -0.00053 0.00208 -0.00088
Cl17 -0.00004 -0.00020 -0.00036
Cl18 0.00003 0.00130 0.00059
Cl19 -0.02470 0.11445 0.01299
Cl20 -0.00139 -0.00177 0.00088
Cl21 0.00050 -0.00004 -0.00020
Cl22 -0.00590 -0.00136 -0.00585
Cl23 -0.00034 0.00036 -0.00051
Cl24 0.00003 0.00006 0.00025
Cl25 -0.00022 0.00091 0.00069
Cl26 0.00023 0.00053 -0.00042
Cl27 -0.00360 -0.01045 0.00610
Cl28 0.00090 -0.00377 -0.00031
Cl29 0.00289 -0.00281 -0.00571
Cl30 -0.00021 -0.00049 -0.00056
Cl31 0.00039 0.00043 -0.00184
Cl32 -0.00009 -0.00108 -0.00005
V1 0.00026 0.00585 -0.00165
V2 0.00031 0.00125 -0.00188
V3 0.01374 -0.07428 -0.01571
V4 0.00076 -0.00033 -0.00032
Mn1 -0.00051 -0.00133 -0.00340
Mn2 0.01130 -0.00558 0.00561
Mn3 0.00094 0.00126 0.00190
Mn4 0.00137 0.00432 -0.00211
Fe1 0.00019 0.00126 0.00016
Fe2 0.00047 0.00100 0.00105
Fe3 0.00037 -0.00159 0.00217
Fe4 -0.00021 -0.00220 0.00360

Cl19 moved by -0.00327 -0.00207 0.01449; energy -79916.253211
Cl1 0.00001 -0.00010 0.00049
Cl2 0.00020 0.00016 0.00005
Cl3 0.00007 -0.00044 -0.00038
Cl4 -0.00031 0.00241 0.00066
Cl5 0.00026 0.00029 0.00016
Cl6 -0.00036 -0.00070 0.00034
Cl7 -0.00004 -0.00009 0.00043
Cl8 0.00019 0.00072 0.00022
Cl9 -0.00033 0.00015 0.00026
Cl10 0.00002 0.00033 0.00016
Cl11 0.00100 0.00147 -0.00053
Cl12 0.00359 -0.00292 -0.00176
Cl13 0.00022 0.00003 -0.00042
Cl14 -0.00025 -0.00040 0.00066
Cl15 -0.00010 -0.00014 -0.00031
Cl16 0.00285 -0.00110 0.00678
Cl17 0.00017 -0.00064 0.00128
Cl18 0.00031 -0.00038 0.00010
Cl19 -0.00697 -0.00291 -0.03511
Cl20 -0.00240 -0.00127 -0.00066
Cl21 0.00052 -0.00001 -0.00030
Cl22 0.00011 0.00296 0.00034
Cl23 0.00008 0.00009 0.00072
Cl24 -0.00006 -0.00008 0.00023
Cl25 0.00005 -0.00085 0.00265
Cl26 -0.00001 -0.00076 0.00073
Cl27 -0.00182 -0.00907 0.00060
Cl28 0.00000 0.00058 -0.00029
Cl29 -0.00143 0.00637 0.01030
Cl30 0.00062 0.00022 0.00031
Cl31 -0.00191 0.00001 0.00215
Cl32 0.00033 -0.00003 0.00009
V1 -0.00110 0.00086 0.00194
V2 -0.00004 0.00014 -0.00038
V3 0.00238 0.00306 0.00824
V4 0.00065 0.00128 -0.00229
Mn1 0.00000 0.00136 -0.00061
Mn2 0.01063 0.00006 0.00748
Mn3 -0.00044 -0.00056 0.00006
Mn4 -0.00090 0.00006 0.00162
Fe1 -0.00032 0.00008 -0.00077
Fe2 -0.00034 -0.00053 -0.00117
Fe3 -0.00185 0.00016 -0.00192
Fe4 -0.00329 0.00013 -0.00215

Cl19 moved by 0.00327 0.00207 -0.01449; energy -79916.253207
Cl1 -0.00024 -0.00002 -0.00057
Cl2 0.00001 -0.00028 -0.00017
Cl3 0.00025 0.00055 0.00002
Cl4 0.00078 -0.00221 -0.00044
Cl5 -0.00023 -0.00019 -0.00031
Cl6 0.00082 0.00045 0.00023
Cl7 -0.00017 -0.00001 -0.00056
Cl8 0.00008 -0.00023 -0.00022
Cl9 -0.00018 -0.00037 -0.00022
Cl10 0.00007 0.00002 -0.00010
Cl11 -0.00102 -0.00185 0.00014
Cl12 -0.00330 0.00303 0.00183
Cl13 0.00007 0.00003 -0.00021
Cl14 -0.00052 -0.00017 0.00036
Cl15 -0.00004 0.00031 -0.00012
Cl16 -0.00287 0.00135 -0.00700
Cl17 -0.00027 -0.00016 -0.00106
Cl18 -0.00028 0.00037 -0.00011
Cl19 0.00693 0.00322 0.03532
Cl20 0.00299 0.00162 -0.00022
Cl21 0.00032 -0.00001 -0.00038
Cl22 -0.00074 -0.00270 -0.00031
Cl23 -0.00047 0.00029 -0.00096
Cl24 0.00013 0.00054 -0.00022
Cl25 -0.00029 0.00033 -0.00253
Cl26 0.00005 0.00009 -0.00034
Cl27 0.00174 0.00928 -0.00089
Cl28 -0.00008 -0.00048 0.00020
Cl29 0.00196 -0.00626 -0.00962
Cl30 -0.00044 -0.00029 -0.00037
Cl31 0.00159 -0.00020 -0.00240
Cl32 0.00017 0.00009 -0.00029
V1 -0.00046 -0.00122 -0.00094
V2 0.00018 0.00047 -0.00016
V3 -0.00289 -0.00316 -0.00848
V4 0.00040 -0.00044 0.00156
Mn1 -0.00017 -0.00188 0.00074
Mn2 -0.01062 -0.00018 -0.00634
Mn3 0.00020 0.00057 0.00000
Mn4 0.00084 -0.00067 -0.00079
Fe1 0.00011 -0.00002 0.00095
Fe2 0.00037 0.00029 0.00104
Fe3 0.00184 -0.00009 0.00232
Fe4 0.00337 0.00019 0.00160

Cl20 moved by 0.01500 0.00006 0.00003; energy -79916.253115
Cl1 -0.00012 -0.00004 -0.00019
Cl2 0.00020 -0.00012 0.00003
Cl3 -0.00114 0.00013 -0.00135
Cl4 0.00041 0.00068 0.00017
Cl5 -0.00001 -0.00003 -0.00007
Cl6 0.00265 -0.00602 0.00255
Cl7 -0.00013 -0.00002 -0.00021
Cl8 0.00008 0.00041 -0.00020
Cl9 -0.00045 0.00003 -0.00001
Cl10 0.00010 0.00030 0.00006
Cl11 0.00021 -0.00634 -0.00698
Cl12 0.00061 0.00179 -0.00039
Cl13 -0.00064 0.00349 -0.00203
Cl14 -0.00040 -0.00033 0.00114
Cl15 0.00019 0.00028 -0.00013
Cl16 -0.00003 0.00036 -0.00067
Cl17 -0.00018 -0.00037 -0.00017
Cl18 -0.00009 -0.00005 -0.00012
Cl19 0.01135 0.00293 0.00028
Cl20 -0.04503 0.00596 0.02960
Cl21 0.00030 0.00004 -0.00032
Cl22 0.00030 -0.00081 0.00012
Cl23 -0.00022 0.00028 -0.00045
Cl24 0.00005 0.00030 -0.00010
Cl25 0.00089 -0.00030 -0.00143
Cl26 0.00005 -0.00046 0.00013
Cl27 -0.00014 0.00039 -0.00020
Cl28 0.00217 0.00651 0.00411
Cl29 0.00052 0.00035 0.00095
Cl30 0.00007 -0.00008 -0.00009
Cl31 -0.00099 -0.00031 0.00068
Cl32 -0.00007 0.00005 0.00007
V1 0.01126 -0.01248 -0.00070
V2 0.00108 -0.00005 -0.00045
V3 -0.00004 -0.00151 -0.00148
V4 0.00071 0.00018 0.00042
Mn1 -0.00009 -0.00063 0.00041
Mn2 0.01428 0.00688 -0.02357
Mn3 0.00153 0.00021 -0.00039
Mn4 0.00034 -0.00196 0.00014
Fe1 -0.00008 -0.00002 0.00035
Fe2 0.00006 -0.00016 0.00018
Fe3 0.00058 -0.00007 0.00071
Fe4 -0.00009 0.00060 -0.00038

Cl20 moved by -0.01500 -0.00006 -0.00003; energy -79916.253105
Cl1 -0.00010 -0.00008 0.00013
Cl2 0.00001 0.00000 -0.00015
Cl3 0.00147 -0.00005 0.00102
Cl4 0.00016 -0.00036 0.00016
Cl5 0.00004 0.00013 -0.00007
Cl6 -0.00215 0.00563 -0.00200
Cl7 -0.00007 -0.00008 0.00008
Cl8 0.00020 0.00008 0.00020
Cl9 -0.00005 -0.00024 0.00005
Cl10 0.00000 0.00005 0.00000
Cl11 -0.00027 0.00596 0.00651
Cl12 -0.00033 -0.00160 0.00035
Cl13 0.00096 -0.00345 0.00149
Cl14 -0.00037 -0.00025 -0.00012
Cl15 -0.00032 -0.00011 -0.00030
Cl16 0.00009 -0.00014 0.00061
Cl17 0.00008 -0.00042 0.00040
Cl18 0.00011 0.00003 0.00010
Cl19 -0.01109 -0.00280 -0.00001
Cl20 0.04578 -0.00628 -0.02966
Cl21 0.00053 -0.00006 -0.00036
Cl22 -0.00090 0.00103 0.00005
Cl23 -0.00016 0.00010 0.00021
Cl24 0.00001 0.00017 0.00011
Cl25 -0.00120 -0.00021 0.00150
Cl26 -0.00003 -0.00021 0.00028
Cl27 -0.00003 -0.00039 -0.00003
Cl28 -0.00223 -0.00649 -0.00423
Cl29 0.00009 -0.00041 -0.00049
Cl30 0.00011 0.00001 0.00004
Cl31 0.00059 0.00012 -0.00084
Cl32 0.00056 0.00002 -0.00025
V1 -0.01307 0.01265 0.00176
V2 -0.00100 0.00063 -0.00005
V3 -0.00081 0.00188 0.00113
V4 0.00035 0.00067 -0.00117
Mn1 -0.00010 0.00010 -0.00025
Mn2 -0.01417 -0.00660 0.02371
Mn3 -0.00175 -0.00019 0.00043
Mn4 -0.00042 0.00133 0.00070
Fe1 -0.00013 0.00007 -0.00017
Fe2 -0.00004 -0.00010 -0.00032
Fe3 -0.00061 0.00015 -0.00032
Fe4 0.00026 -0.00027 -0.00025

Cl20 moved by -0.00148 0.01493 -0.00001; energy -79916.252579
Cl1 -0.00009 0.00010 0.00002
Cl2 0.00004 -0.00008 0.00028
Cl3 0.00070 0.01095 0.00386
Cl4 0.00082 0.00298 0.00021
Cl5 0.00041 0.00077 0.00029
Cl6 -0.00534 0.00423 -0.00428
Cl7 0.00001 0.00007 -0.00005
Cl8 0.00029 -0.00097 0.00001
Cl9 -0.00007 0.00071 -0.00056
Cl10 0.00028 0.00088 -0.00094
Cl11 -0.00424 0.00015 0.00972
Cl12 0.00321 0.00725 -0.00309
Cl13 0.00211 0.00793 -0.00938
Cl14 -0.00062 -0.00133 -0.00016
Cl15 0.00008 0.00116 0.00006
Cl16 0.00003 0.00024 -0.00126
Cl17 0.00000 -0.00046 -0.00024
Cl18 -0.00004 0.00026 -0.00027
Cl19 0.00266 0.00203 -0.00014
Cl20 0.01094 -0.11462 -0.01156
Cl21 -0.00017 -0.00090 -0.00129
Cl22 -0.00241 0.00277 0.00160
Cl23 -0.00036 0.00009 -0.00051
Cl24 0.00008 0.00103 -0.00003
Cl25 -0.00060 -0.00070 0.00067
Cl26 -0.00008 -0.00053 0.00061
Cl27 0.00055 0.00162 -0.00054
Cl28 0.00427 0.00407 0.00499
Cl29 0.00185 0.00075 0.00168
Cl30 0.00041 0.00096 0.00052
Cl31 -0.00096 -0.00129 -0.00454
Cl32 0.00062 0.00027 0.00080
V1 -0.00879 0.07220 0.01105
V2 0.00182 0.00096 0.00485
V3 -0.00149 -0.00539 -0.00120
V4 0.00098 0.00202 -0.00035
Mn1 -0.00090 -0.00200 0.00196
Mn2 0.00040 0.00533 0.00202
Mn3 -0.00075 0.00261 -0.00229
Mn4 -0.00306 -0.00357 -0.00131
Fe1 -0.00052 -0.00075 -0.00069
Fe2 -0.00065 -0.00194 0.00021
Fe3 -0.00056 0.00055 0.00236
Fe4 -0.00083 -0.00040 -0.00309

Cl20 moved by 0.00148 -0.01493 0.00001; energy -79916.252541
Cl1 -0.00013 -0.00022 -0.00008
Cl2 0.00017 -0.00003 -0.00040
Cl3 -0.00043 -0.01115 -0.00430
Cl4 -0.00026 -0.00270 0.00013
Cl5 -0.00037 -0.00068 -0.00043
Cl6 0.00588 -0.00452 0.00486
Cl7 -0.00022 -0.00017 -0.00007
Cl8 -0.00002 0.00147 -0.00001
Cl9 -0.00043 -0.00093 0.00060
Cl10 -0.00018 -0.00053 0.00101
Cl11 0.00428 -0.00043 -0.01025
Cl12 -0.00287 -0.00698 0.00299
Cl13 -0.00189 -0.00811 0.00904
Cl14 -0.00015 0.00076 0.00117
Cl15 -0.00021 -0.00099 -0.00049
Cl16 0.00003 -0.00002 0.00121
Cl17 -0.00011 -0.00033 0.00048
Cl18 0.00007 -0.00029 0.00024
Cl19 -0.00256 -0.00214 0.00051
Cl20 -0.01106 0.12166 0.01186
Cl21 0.00102 0.00090 0.00062
Cl22 0.00174 -0.00245 -0.00140
Cl23 -0.00001 0.00028 0.00027
Cl24 -0.00002 -0.00057 0.00004
Cl25 0.00035 0.00018 -0.00068
Cl26 0.00011 -0.00015 -0.00020
Cl27 -0.00073 -0.00165 0.00031
Cl28 -0.00440 -0.00396 -0.00515
Cl29 -0.00121 -0.00081 -0.00120
Cl30 -0.00023 -0.00104 -0.00057
Cl31 0.00056 0.00109 0.00443
Cl32 -0.00013 -0.00020 -0.00099
V1 0.00803 -0.07885 -0.01112
V2 -0.00175 -0.00039 -0.00540
V3 0.00063 0.00588 0.00087
V4 0.00007 -0.00119 -0.00038
Mn1 0.00071 0.00150 -0.00179
Mn2 -0.00032 -0.00541 -0.00121
Mn3 0.00051 -0.00263 0.00233
Mn4 0.00304 0.00295 0.00219
Fe1 0.00031 0.00081 0.00087
Fe2 0.00068 0.00170 -0.00036
Fe3 0.00055 -0.00046 -0.00200
Fe4 0.00099 0.00077 0.00246

Cl20 moved by -0.00327 -0.00207 0.01449; energy -79916.252799
Cl1 -0.00001 -0.00016 0.00068
Cl2 0.00021 0.00040 0.00024
Cl3 -0.00183 -0.00349 -0.00124
Cl4 0.00015 -0.00028 -0.00055
Cl5 0.00013 0.00005 -0.00003
Cl6 0.00112 -0.00268 -0.00090
Cl7 -0.00002 -0.00016 0.00065
Cl8 -0.00007 0.00042 0.00064
Cl9 -0.00023 -0.00069 0.00045
Cl10 0.00001 -0.00021 0.00074
Cl11 -0.00424 0.01306 0.00722
Cl12 -0.00162 -0.00431 0.00062
Cl13 -0.00033 -0.01044 0.00661
Cl14 0.00183 -0.00059 0.00383
Cl15 -0.00027 0.00009 0.00011
Cl16 0.00012 -0.00032 0.00110
Cl17 0.00019 -0.00064 0.00150
Cl18 0.00007 -0.00031 0.00026
Cl19 -0.00546 -0.00251 -0.00083
Cl20 0.03708 0.00584 -0.07956
Cl21 0.00088 0.00021 -0.00010
Cl22 -0.00089 0.00065 -0.00028
Cl23 0.00010 -0.00003 0.00159
Cl24 -0.00007 0.00004 0.00032
Cl25 -0.00168 -0.00006 0.00210
Cl26 -0.00014 -0.00008 0.00042
Cl27 -0.00018 -0.00039 -0.00033
Cl28 0.00162 0.00288 -0.00080
Cl29 0.00060 0.00030 -0.00088
Cl30 0.00016 -0.00014 0.00013
Cl31 0.00154 -0.00075 0.00788
Cl32 0.00038 0.00030 -0.00003
V1 -0.00140 0.01486 0.01648
V2 -0.00301 0.00093 -0.00276
V3 0.00004 0.00175 0.00286
V4 -0.00088 0.00042 -0.00326
Mn1 0.00027 0.00053 -0.00060
Mn2 -0.02469 -0.01314 0.04213
Mn3 -0.00130 -0.00160 -0.00109
Mn4 0.00101 -0.00039 0.00130
Fe1 -0.00013 -0.00012 -0.00128
Fe2 -0.00011 0.00050 -0.00156
Fe3 0.00057 0.00077 -0.00353
Fe4 0.00049 -0.00050 -0.00025

Cl20 moved by 0.00327 0.00207 -0.01449; energy -79916.252798
Cl1 -0.00021 0.00005 -0.00075
Cl2 0.00001 -0.00052 -0.00036
Cl3 0.00213 0.00378 0.00080
Cl4 0.00041 0.00058 0.00089
Cl5 -0.00010 0.00005 -0.00011
Cl6 -0.00063 0.00246 0.00142
Cl7 -0.00018 0.00006 -0.00078
Cl8 0.00034 0.00007 -0.00064
Cl9 -0.00026 0.00048 -0.00042
Cl10 0.00008 0.00056 -0.00069
Cl11 0.00441 -0.01371 -0.00776
Cl12 0.00191 0.00455 -0.00067
Cl13 0.00059 0.01028 -0.00724
Cl14 -0.00253 -0.00001 -0.00268
Cl15 0.00013 0.00008 -0.00054
Cl16 -0.00007 0.00053 -0.00113
Cl17 -0.00029 -0.00016 -0.00126
Cl18 -0.00005 0.00030 -0.00029
Cl19 0.00572 0.00250 0.00122
Cl20 -0.03857 -0.00681 0.08135
Cl21 -0.00004 -0.00023 -0.00058
Cl22 0.00030 -0.00043 0.00044
Cl23 -0.00048 0.00040 -0.00182
Cl24 0.00014 0.00042 -0.00030
Cl25 0.00134 -0.00044 -0.00201
Cl26 0.00017 -0.00058 -0.00002
Cl27 0.00000 0.00038 0.00010
Cl28 -0.00176 -0.00274 0.00076
Cl29 0.00001 -0.00038 0.00134
Cl30 0.00002 0.00008 -0.00018
Cl31 -0.00201 0.00059 -0.00822
Cl32 0.00013 -0.00024 -0.00015
V1 -0.00021 -0.01494 -0.01501
V2 0.00317 -0.00031 0.00228
V3 -0.00090 -0.00135 -0.00319
V4 0.00190 0.00043 0.00251
Mn1 -0.00046 -0.00105 0.00075
Mn2 0.02684 0.01436 -0.04418
Mn3 0.00105 0.00162 0.00114
Mn4 -0.00113 -0.00022 -0.00046
Fe1 -0.00009 0.00017 0.00146
Fe2 0.00013 -0.00076 0.00143
Fe3 -0.00062 -0.00068 0.00391
Fe4 -0.00034 0.00082 -0.00037

Cl21 moved by 0.01500 0.00006 0.00003; energy -79916.252619
Cl1 -0.00061 0.00028 -0.00036
Cl2 -0.00004 -0.00015 0.00000
Cl3 0.00028 0.00046 0.00019
Cl4 0.00027 0.00060 0.00032
Cl5 0.00040 0.00062 0.00012
Cl6 0.00030 -0.00115 0.00523
Cl7 -0.00014 0.00028 -0.00065
Cl8 0.00005 0.00011 0.00205
Cl9 0.00057 0.00375 0.00035
Cl10 0.01265 0.00420 -0.00321
Cl11 0.00000 -0.00055 0.00062
Cl12 0.00016 0.00011 0.00022
Cl13 0.00855 0.00087 0.00390
Cl14 0.00466 -0.01205 0.00226
Cl15 -0.00006 0.00020 0.00002
Cl16 0.00020 0.00019 0.00057
Cl17 0.00142 0.00285 0.00394
Cl18 -0.00002 0.00046 0.00039
Cl19 0.00006 -0.00008 0.00027
Cl20 0.00021 -0.00044 -0.00007
Cl21 -0.11047 0.01410 -0.04133
Cl22 -0.00014 0.00040 -0.00039
Cl23 -0.00014 -0.00040 -0.00115
Cl24 -0.00001 0.00055 0.00011
Cl25 0.00034 0.00466 -0.00059
Cl26 -0.00202 0.00052 0.00009
Cl27 -0.00006 0.00013 0.00010
Cl28 0.00000 0.00003 0.00077
Cl29 -0.00002 0.00018 -0.00004
Cl30 0.00061 0.00011 0.00016
Cl31 -0.00029 -0.00026 0.00065
Cl32 0.00025 0.00000 0.00018
V1 -0.00064 0.00035 -0.00218
V2 0.06626 -0.00108 0.03187
V3 -0.00031 -0.00018 -0.00019
V4 0.01727 -0.01327 0.00014
Mn1 -0.00032 -0.00069 -0.00048
Mn2 0.00006 0.00042 -0.00046
Mn3 0.00038 0.00064 -0.00135
Mn4 -0.00027 -0.00074 -0.00026
Fe1 0.00026 -0.00023 -0.00012
Fe2 -0.00002 -0.00339 0.00121
Fe3 0.00051 -0.00059 -0.00249
Fe4 -0.00012 -0.00182 -0.00044

Cl21 moved by -0.01500 -0.00006 -0.00003; energy -79916.252583
Cl1 0.00040 -0.00039 0.00029
Cl2 0.00025 0.00004 -0.00013
Cl3 0.00003 -0.00036 -0.00057
Cl4 0.00030 -0.00031 0.00002
Cl5 -0.00037 -0.00055 -0.00026
Cl6 0.00024 0.00091 -0.00466
Cl7 -0.00006 -0.00039 0.00053
Cl8 0.00021 0.00040 -0.00205
Cl9 -0.00104 -0.00399 -0.00028
Cl10 -0.01275 -0.00405 0.00337
Cl11 -0.00001 0.00016 -0.00102
Cl12 0.00011 0.00007 -0.00026
Cl13 -0.00835 -0.00081 -0.00469
Cl14 -0.00556 0.01166 -0.00134
Cl15 -0.00007 -0.00004 -0.00045
Cl16 -0.00014 0.00004 -0.00064
Cl17 -0.00153 -0.00359 -0.00364
Cl18 0.00003 -0.00048 -0.00042
Cl19 0.00014 0.00007 0.00010
Cl20 0.00043 0.00079 -0.00080
Cl21 0.11589 -0.01375 0.04377
Cl22 -0.00044 -0.00020 0.00057
Cl23 -0.00025 0.00078 0.00087
Cl24 0.00008 -0.00010 -0.00010
Cl25 -0.00062 -0.00517 0.00058
Cl26 0.00204 -0.00128 0.00035
Cl27 -0.00012 -0.00015 -0.00034
Cl28 -0.00009 0.00008 -0.00087
Cl29 0.00063 -0.00025 0.00050
Cl30 -0.00044 -0.00020 -0.00021
Cl31 -0.00012 0.00008 -0.00082
Cl32 0.00024 0.00006 -0.00038
V1 -0.00096 -0.00070 0.00327
V2 -0.07059 0.00138 -0.03549
V3 -0.00055 0.00058 -0.00016
V4 -0.01600 0.01406 -0.00086
Mn1 0.00013 0.00017 0.00065
Mn2 -0.00004 -0.00046 0.00142
Mn3 -0.00062 -0.00064 0.00143
Mn4 0.00019 0.00015 0.00112
Fe1 -0.00048 0.00030 0.00031
Fe2 0.00004 0.00321 -0.00134
Fe3 -0.00048 0.00067 0.00290
Fe4 0.00031 0.00219 -0.00024

Cl21 moved by -0.00148 0.01493 -0.00001; energy -79916.252718
Cl1 0.00071 0.00139 -0.00151
Cl2 0.00002 -0.00024 -0.00016
Cl3 0.00025 0.00031 -0.00006
Cl4 0.00022 0.00067 0.00019
Cl5 0.00055 0.00161 0.00023
Cl6 0.00041 -0.00107 0.00102
Cl7 0.00014 0.00022 -0.00062
Cl8 0.00017 -0.00089 -0.00056
Cl9 0.00514 0.00498 0.00138
Cl10 0.00267 0.00239 -0.00038
Cl11 0.00001 -0.00060 0.00025
Cl12 0.00014 0.00017 0.00009
Cl13 0.00143 -0.00234 0.00043
Cl14 -0.01237 0.00570 -0.00240
Cl15 0.00000 0.00037 -0.00027
Cl16 0.00015 0.00006 0.00049
Cl17 0.00272 0.00025 0.00347
Cl18 0.00024 0.00039 0.00037
Cl19 0.00003 0.00003 0.00016
Cl20 0.00039 -0.00066 -0.00035
Cl21 0.02604 -0.09625 -0.00642
Cl22 -0.00003 0.00062 -0.00052
Cl23 -0.00136 0.00236 0.00539
Cl24 0.00005 0.00104 -0.00006
Cl25 0.00213 0.00633 -0.00281
Cl26 0.00064 0.00687 -0.00014
Cl27 -0.00005 0.00024 -0.00006
Cl28 0.00001 0.00008 0.00030
Cl29 0.00021 0.00024 -0.00032
Cl30 0.00018 0.00324 0.00044
Cl31 -0.00017 -0.00053 0.00043
Cl32 0.00022 0.00009 -0.00012
V1 -0.00100 -0.00010 -0.00155
V2 -0.01361 0.01636 -0.00459
V3 -0.00048 -0.00061 0.00023
V4 -0.01051 0.05587 0.00643
Mn1 -0.00041 -0.00082 -0.00030
Mn2 0.00005 0.00043 0.00002
Mn3 -0.00009 0.00053 -0.00015
Mn4 -0.00017 -0.00065 0.00014
Fe1 -0.00034 -0.00072 0.00129
Fe2 -0.00176 -0.00407 0.00158
Fe3 -0.00104 0.00161 -0.00235
Fe4 -0.00151 -0.00487 0.00138

Cl21 moved by 0.00148 -0.01493 0.00001; energy -79916.252742
Cl1 -0.00097 -0.00155 0.00147
Cl2 0.00019 0.00013 0.00004
Cl3 0.00006 -0.00020 -0.00031
Cl4 0.00035 -0.00036 0.00016
Cl5 -0.00050 -0.00151 -0.00036
Cl6 0.00017 0.00085 -0.00040
Cl7 -0.00034 -0.00031 0.00047
Cl8 0.00010 0.00139 0.00055
Cl9 -0.00581 -0.00520 -0.00149
Cl10 -0.00251 -0.00195 0.00051
Cl11 -0.00002 0.00021 -0.00064
Cl12 0.00014 0.00001 -0.00012
Cl13 -0.00109 0.00244 -0.00109
Cl14 0.01133 -0.00620 0.00343
Cl15 -0.00014 -0.00020 -0.00015
Cl16 -0.00009 0.00017 -0.00055
Cl17 -0.00280 -0.00111 -0.00323
Cl18 -0.00022 -0.00040 -0.00040
Cl19 0.00017 -0.00004 0.00021
Cl20 0.00025 0.00100 -0.00050
Cl21 -0.02475 0.09173 0.00447
Cl22 -0.00054 -0.00041 0.00068
Cl23 0.00098 -0.00191 -0.00557
Cl24 0.00002 -0.00058 0.00007
Cl25 -0.00231 -0.00671 0.00277
Cl26 -0.00063 -0.00743 0.00053
Cl27 -0.00013 -0.00026 -0.00017
Cl28 -0.00009 0.00003 -0.00039
Cl29 0.00040 -0.00031 0.00078
Cl30 0.00004 -0.00339 -0.00051
Cl31 -0.00025 0.00035 -0.00059
Cl32 0.00028 -0.00003 -0.00007
V1 -0.00056 -0.00031 0.00252
V2 0.01401 -0.01610 0.00432
V3 -0.00039 0.00100 -0.00057
V4 0.01102 -0.05043 -0.00614
Mn1 0.00022 0.00029 0.00045
Mn2 -0.00003 -0.00045 0.00092
Mn3 -0.00015 -0.00052 0.00020
Mn4 0.00009 0.00005 0.00071
Fe1 0.00013 0.00077 -0.00111
Fe2 0.00173 0.00378 -0.00168
Fe3 0.00101 -0.00154 0.00273
Fe4 0.00164 0.00520 -0.00199

Cl21 moved by -0.00327 -0.00207 0.01449; energy -79916.253160
Cl1 -0.00067 -0.00097 0.00052
Cl2 0.00018 -0.00003 0.00005
Cl3 0.00042 0.00069 0.00020
Cl4 0.00030 0.00037 0.00015
Cl5 -0.00007 -0.00004 -0.00024
Cl6 0.00738 0.00007 0.01126
Cl7 -0.00007 -0.00001 -0.00011
Cl8 0.00076 -0.00003 0.00300
Cl9 0.00044 0.00173 0.00004
Cl10 -0.00434 -0.00222 -0.00134
Cl11 0.00009 -0.00059 0.00078
Cl12 0.00013 0.00006 0.00017
Cl13 -0.00095 -0.00124 0.00317
Cl14 0.00192 -0.00052 -0.00413
Cl15 -0.00007 0.00013 0.00011
Cl16 0.00012 0.00014 0.00032
Cl17 0.00153 0.00296 0.00099
Cl18 0.00020 0.00022 0.00021
Cl19 0.00009 -0.00012 0.00018
Cl20 0.00036 -0.00049 -0.00041
Cl21 -0.01782 0.00063 -0.04345
Cl22 -0.00020 0.00013 -0.00014
Cl23 -0.00149 0.00469 0.00468
Cl24 0.00000 0.00042 0.00019
Cl25 0.00003 -0.00406 -0.00001
Cl26 0.00058 0.00109 -0.00225
Cl27 -0.00003 0.00008 0.00007
Cl28 0.00036 0.00005 0.00063
Cl29 0.00031 0.00003 -0.00003
Cl30 0.00016 0.00003 -0.00017
Cl31 -0.00019 -0.00025 0.00040
Cl32 0.00035 0.00005 0.00024
V1 -0.00326 0.00063 -0.00086
V2 0.01781 0.00014 0.01695
V3 -0.00048 0.00003 -0.00010
V4 -0.00124 -0.00408 0.01075
Mn1 -0.00020 -0.00044 -0.00045
Mn2 0.00004 0.00051 -0.00026
Mn3 -0.00010 0.00034 -0.00108
Mn4 -0.00039 -0.00067 -0.00020
Fe1 -0.00006 -0.00010 -0.00055
Fe2 -0.00043 0.00102 0.00097
Fe3 -0.00075 -0.00079 -0.00135
Fe4 -0.00072 0.00040 0.00111

Cl21 moved by 0.00327 0.00207 -0.01449; energy -79916.253173
Cl1 0.00044 0.00081 -0.00060
Cl2 0.00003 -0.00009 -0.00017
Cl3 -0.00012 -0.00061 -0.00056
Cl4 0.00026 -0.00007 0.00019
Cl5 0.00010 0.00014 0.00010
Cl6 -0.00712 -0.00024 -0.01110
Cl7 -0.00014 -0.00009 -0.00003
Cl8 -0.00045 0.00052 -0.00288
Cl9 -0.00094 -0.00176 -0.00004
Cl10 0.00433 0.00240 0.00147
Cl11 -0.00011 0.00020 -0.00119
Cl12 0.00015 0.00013 -0.00020
Cl13 0.00135 0.00135 -0.00377
Cl14 -0.00271 -0.00015 0.00501
Cl15 -0.00006 0.00004 -0.00055
Cl16 -0.00006 0.00009 -0.00038
Cl17 -0.00160 -0.00371 -0.00080
Cl18 -0.00017 -0.00023 -0.00024
Cl19 0.00011 0.00012 0.00019
Cl20 0.00028 0.00084 -0.00045
Cl21 0.01870 -0.00014 0.04280
Cl22 -0.00038 0.00008 0.00031
Cl23 0.00104 -0.00419 -0.00478
Cl24 0.00007 0.00004 -0.00018
Cl25 -0.00024 0.00374 -0.00005
Cl26 -0.00058 -0.00188 0.00267
Cl27 -0.00015 -0.00010 -0.00030
Cl28 -0.00045 0.00005 -0.00072
Cl29 0.00030 -0.00010 0.00051
Cl30 0.00002 -0.00010 0.00012
Cl31 -0.00023 0.00007 -0.00056
Cl32 0.00014 0.00001 -0.00043
V1 0.00178 -0.00094 0.00184
V2 -0.01774 0.00009 -0.01735
V3 -0.00038 0.00035 -0.00027
V4 0.00250 0.00450 -0.01132
Mn1 0.00001 -0.00009 0.00061
Mn2 -0.00002 -0.00055 0.00121
Mn3 -0.00013 -0.00032 0.00113
Mn4 0.00031 0.00007 0.00105
Fe1 -0.00015 0.00017 0.00075
Fe2 0.00039 -0.00119 -0.00099
Fe3 0.00070 0.00083 0.00174
Fe4 0.00093 -0.00012 -0.00182

Cl22 moved by 0.01500 0.00006 0.00003; energy -79916.252600
Cl1 -0.00002 -0.00006 0.00025
Cl2 0.00014 -0.00003 -0.00002
Cl3 -0.00010 0.00078 -0.00062
Cl4 0.00224 -0.00499 0.00111
Cl5 0.00038 0.00062 0.00677
Cl6 0.00073 -0.00013 0.00042
Cl7 -0.00019 0.00004 0.00036
Cl8 0.00013 0.00037 0.00003
Cl9 -0.00008 0.00122 0.00095
Cl10 -0.00006 0.00034 0.00012
Cl11 0.00022 -0.00002 -0.00049
Cl12 0.00396 0.00015 0.00218
Cl13 0.00006 0.00007 -0.00035
Cl14 -0.00036 0.00008 0.00057
Cl15 0.00002 -0.00003 0.00024
Cl16 0.00022 0.00010 0.00013
Cl17 -0.00008 -0.00037 0.00021
Cl18 -0.00005 0.00012 0.00013
Cl19 0.00245 0.00563 0.00205
Cl20 0.00094 -0.00184 -0.00121
Cl21 0.00057 0.00027 -0.00017
Cl22 -0.11245 -0.00678 0.00318
Cl23 -0.00017 0.00030 -0.00001
Cl24 0.00003 0.00010 0.00018
Cl25 -0.00041 0.00233 -0.00119
Cl26 0.00035 0.00028 -0.00033
Cl27 -0.00104 -0.00089 0.00176
Cl28 -0.00051 -0.00011 -0.00023
Cl29 0.01974 0.00255 -0.00417
Cl30 0.00003 -0.00281 -0.00330
Cl31 -0.00022 0.00006 -0.00006
Cl32 0.00023 -0.00009 -0.00001
V1 -0.00085 0.00008 0.00075
V2 0.00020 -0.00052 -0.00037
V3 0.05638 -0.00096 0.02431
V4 0.00045 -0.00032 -0.00077
Mn1 -0.00011 -0.00017 -0.00024
Mn2 -0.00159 -0.00056 0.00099
Mn3 -0.00010 -0.00008 0.00012
Mn4 0.00137 0.00053 0.00032
Fe1 -0.00012 0.00017 -0.00048
Fe2 0.00100 -0.00166 -0.00132
Fe3 -0.00011 -0.00030 -0.00007
Fe4 0.02679 0.00655 -0.03174

Cl22 moved by -0.01500 -0.00006 -0.00003; energy -79916.252590
Cl1 -0.00020 -0.00006 -0.00033
Cl2 0.00007 -0.00008 -0.00010
Cl3 0.00042 -0.00068 0.00026
Cl4 -0.00167 0.00536 -0.00063
Cl5 -0.00042 -0.00053 -0.00694
Cl6 -0.00027 -0.00011 0.00015
Cl7 -0.00002 -0.00014 -0.00050
Cl8 0.00014 0.00013 -0.00004
Cl9 -0.00042 -0.00140 -0.00088
Cl10 0.00015 0.00001 -0.00005
Cl11 -0.00022 -0.00036 0.00010
Cl12 -0.00351 0.00011 -0.00225
Cl13 0.00023 0.00000 -0.00029
Cl14 -0.00040 -0.00066 0.00046
Cl15 -0.00017 0.00020 -0.00070
Cl16 -0.00018 0.00013 -0.00018
Cl17 -0.00002 -0.00043 0.00002
Cl18 0.00009 -0.00013 -0.00015
Cl19 -0.00227 -0.00597 -0.00156
Cl20 -0.00028 0.00219 0.00031
Cl21 0.00027 -0.00027 -0.00050
Cl22 0.11551 0.00719 -0.00214
Cl23 -0.00020 0.00008 -0.00023
Cl24 0.00003 0.00037 -0.00018
Cl25 0.00021 -0.00279 0.00117
Cl26 -0.00031 -0.00096 0.00073
Cl27 0.00081 0.00093 -0.00211
Cl28 0.00043 0.00022 0.00014
Cl29 -0.01952 -0.00279 0.00511
Cl30 0.00019 0.00271 0.00320
Cl31 -0.00019 -0.00024 -0.00010
Cl32 0.00026 0.00016 -0.00018
V1 -0.00072 -0.00044 0.00027
V2 -0.00005 0.00113 -0.00017
V3 -0.06036 0.00176 -0.02723
V4 0.00057 0.00117 0.00005
Mn1 0.00000 -0.00033 0.00036
Mn2 0.00166 0.00046 -0.00007
Mn3 -0.00015 0.00008 -0.00007
Mn4 -0.00149 -0.00120 0.00049
Fe1 -0.00009 -0.00012 0.00068
Fe2 -0.00095 0.00142 0.00120
Fe3 0.00009 0.00038 0.00045
Fe4 -0.02703 -0.00651 0.03242

Cl22 moved by -0.00148 0.01493 -0.00001; energy -79916.253198
Cl1 -0.00009 -0.00011 -0.00009
Cl2 0.00010 0.00005 -0.00008
Cl3 0.00039 0.00143 -0.00036
Cl4 -0.00565 0.00440 -0.00334
Cl5 -0.00075 -0.00140 -0.00209
Cl6 0.00021 -0.00007 0.00044
Cl7 0.00000 -0.00009 -0.00006
Cl8 0.00015 0.00038 -0.00010
Cl9 0.00027 0.00074 0.00064
Cl10 0.00010 0.00031 -0.00001
Cl11 0.00008 0.00005 -0.00010
Cl12 -0.00008 -0.00188 -0.00060
Cl13 0.00022 -0.00002 -0.00020
Cl14 0.00000 0.00003 0.00068
Cl15 -0.00007 0.00012 -0.00052
Cl16 -0.00006 -0.00005 -0.00016
Cl17 -0.00016 -0.00031 -0.00037
Cl18 -0.00006 -0.00020 -0.00021
Cl19 0.00533 0.00140 0.00441
Cl20 -0.00064 0.00283 0.00033
Cl21 0.00070 0.00051 -0.00018
Cl22 0.00392 -0.03349 0.00870
Cl23 -0.00007 0.00031 -0.00089
Cl24 0.00007 0.00016 -0.00020
Cl25 0.00378 0.00663 -0.00693
Cl26 0.00009 -0.00012 0.00011
Cl27 -0.00100 0.00011 -0.00168
Cl28 0.00009 0.00027 -0.00006
Cl29 0.00155 -0.00269 0.00138
Cl30 -0.00194 0.00309 0.00640
Cl31 -0.00018 -0.00009 -0.00030
Cl32 0.00027 0.00014 -0.00022
V1 -0.00091 -0.00143 0.00014
V2 -0.00021 -0.00034 -0.00055
V3 -0.00438 0.01259 -0.00312
V4 -0.00082 0.00035 0.00149
Mn1 0.00027 -0.00010 0.00071
Mn2 -0.00051 0.00056 0.00024
Mn3 -0.00023 -0.00017 0.00015
Mn4 -0.00058 -0.00104 0.00149
Fe1 -0.00020 -0.00001 0.00037
Fe2 -0.00107 0.00058 -0.00041
Fe3 0.00016 -0.00007 0.00098
Fe4 0.00195 0.00663 -0.00583

Cl22 moved by 0.00148 -0.01493 0.00001; energy -79916.253194
Cl1 -0.00013 0.00000 0.00002
Cl2 0.00011 -0.00017 -0.00004
Cl3 -0.00007 -0.00128 -0.00003
Cl4 0.00602 -0.00398 0.00358
Cl5 0.00075 0.00151 0.00192
Cl6 0.00026 -0.00017 0.00013
Cl7 -0.00021 -0.00001 -0.00007
Cl8 0.00012 0.00012 0.00010
Cl9 -0.00075 -0.00094 -0.00058
Cl10 -0.00001 0.00004 0.00007
Cl11 -0.00009 -0.00044 -0.00030
Cl12 0.00038 0.00206 0.00059
Cl13 0.00007 0.00008 -0.00044
Cl14 -0.00076 -0.00061 0.00035
Cl15 -0.00006 0.00005 0.00009
Cl16 0.00012 0.00028 0.00010
Cl17 0.00005 -0.00048 0.00059
Cl18 0.00009 0.00019 0.00018
Cl19 -0.00525 -0.00149 -0.00413
Cl20 0.00133 -0.00260 -0.00123
Cl21 0.00014 -0.00052 -0.00049
Cl22 -0.00481 0.03370 -0.00843
Cl23 -0.00031 0.00006 0.00066
Cl24 0.00000 0.00030 0.00021
Cl25 -0.00414 -0.00731 0.00713
Cl26 -0.00005 -0.00054 0.00028
Cl27 0.00082 -0.00013 0.00144
Cl28 -0.00018 -0.00016 -0.00003
Cl29 -0.00082 0.00263 -0.00091
Cl30 0.00207 -0.00313 -0.00634
Cl31 -0.00024 -0.00009 0.00013
Cl32 0.00022 -0.00009 0.00003
V1 -0.00065 0.00107 0.00087
V2 0.00036 0.00095 0.00001
V3 0.00389 -0.01219 0.00291
V4 0.00187 0.00047 -0.00224
Mn1 -0.00045 -0.00042 -0.00056
Mn2 0.00054 -0.00060 0.00071
Mn3 -0.00001 0.00018 -0.00009
Mn4 0.00049 0.00045 -0.00063
Fe1 -0.00001 0.00007 -0.00018
Fe2 0.00109 -0.00083 0.00028
Fe3 -0.00018 0.00015 -0.00059
Fe4 -0.00160 -0.00616 0.00493

Cl22 moved by -0.00327 -0.00207 0.01449; energy -79916.252657
Cl1 0.00006 -0.00001 0.00130
Cl2 0.00031 0.00023 0.00052
Cl3 -0.00004 -0.00181 -0.00021
Cl4 0.00274 -0.00336 -0.00020
Cl5 0.00667 0.00177 0.01259
Cl6 0.00009 0.00002 -0.00118
Cl7 0.00037 -0.00004 0.00130
Cl8 0.00004 0.00023 0.00063
Cl9 0.00044 0.00050 -0.00059
Cl10 0.00038 0.00093 -0.00040
Cl11 0.00024 0.00001 0.00007
Cl12 0.00110 0.00052 0.00319
Cl13 0.00015 0.00020 -0.00189
Cl14 -0.00103 -0.00103 0.00028
Cl15 0.00007 -0.00054 0.00139
Cl16 0.00056 0.00037 0.00138
Cl17 0.00008 -0.00078 0.00164
Cl18 0.00036 0.00033 0.00085
Cl19 0.00412 0.00451 0.00165
Cl20 0.00034 0.00174 -0.00051
Cl21 -0.00012 -0.00077 -0.00082
Cl22 0.02969 0.01533 -0.10165
Cl23 -0.00004 -0.00019 0.00156
Cl24 -0.00025 -0.00015 0.00147
Cl25 -0.00337 -0.01052 0.00557
Cl26 -0.00244 -0.00292 0.00292
Cl27 0.00406 -0.00193 0.00692
Cl28 -0.00012 -0.00022 0.00024
Cl29 -0.01375 0.00010 -0.00812
Cl30 -0.00225 0.00869 0.00816
Cl31 -0.00020 -0.00004 0.00106
Cl32 0.00051 -0.00022 0.00103
V1 -0.00093 0.00007 0.00255
V2 0.00054 0.00051 0.00237
V3 0.00100 -0.00334 0.02155
V4 0.00187 0.00312 -0.00294
Mn1 -0.00146 0.00018 -0.00376
Mn2 -0.00133 -0.00151 -0.00118
Mn3 -0.00031 -0.00012 -0.00137
Mn4 0.00010 0.00247 -0.00160
Fe1 -0.00053 0.00018 -0.00347
Fe2 -0.00260 -0.00372 -0.00154
Fe3 -0.00069 0.00020 -0.00334
Fe4 -0.02441 -0.00901 0.05258

Cl22 moved by 0.00327 0.00207 -0.01449; energy -79916.252679
Cl1 -0.00028 -0.00011 -0.00137
Cl2 -0.00010 -0.00034 -0.00064
Cl3 0.00036 0.00193 -0.00016
Cl4 -0.00212 0.00363 0.00071
Cl5 -0.00646 -0.00166 -0.01237
Cl6 0.00037 -0.00025 0.00174
Cl7 -0.00057 -0.00005 -0.00143
Cl8 0.00023 0.00027 -0.00063
Cl9 -0.00094 -0.00073 0.00061
Cl10 -0.00028 -0.00058 0.00046
Cl11 -0.00025 -0.00040 -0.00045
Cl12 -0.00058 -0.00029 -0.00321
Cl13 0.00015 -0.00013 0.00123
Cl14 0.00026 0.00043 0.00075
Cl15 -0.00022 0.00071 -0.00183
Cl16 -0.00052 -0.00014 -0.00143
Cl17 -0.00019 -0.00002 -0.00140
Cl18 -0.00033 -0.00035 -0.00086
Cl19 -0.00397 -0.00471 -0.00114
Cl20 0.00030 -0.00135 -0.00036
Cl21 0.00095 0.00075 0.00014
Cl22 -0.02741 -0.01420 0.09708
Cl23 -0.00034 0.00056 -0.00179
Cl24 0.00032 0.00061 -0.00146
Cl25 0.00307 0.00979 -0.00549
Cl26 0.00245 0.00221 -0.00245
Cl27 -0.00442 0.00199 -0.00745
Cl28 0.00004 0.00033 -0.00032
Cl29 0.01429 -0.00023 0.00874
Cl30 0.00237 -0.00857 -0.00808
Cl31 -0.00021 -0.00014 -0.00121
Cl32 -0.00001 0.00028 -0.00121
V1 -0.00063 -0.00045 -0.00153
V2 -0.00039 0.00012 -0.00288
V3 -0.00212 0.00396 -0.02232
V4 -0.00082 -0.00224 0.00220
Mn1 0.00135 -0.00068 0.00387
Mn2 0.00139 0.00142 0.00208
Mn3 0.00006 0.00013 0.00141
Mn4 -0.00020 -0.00312 0.00240
Fe1 0.00031 -0.00014 0.00364
Fe2 0.00260 0.00344 0.00144
Fe3 0.00066 -0.00012 0.00369
Fe4 0.02185 0.00843 -0.04873

Cl23 moved by 0.01500 0.00006 0.00003; energy -79916.252552
Cl1 -0.00017 0.00000 -0.00008
Cl2 -0.00018 0.00058 -0.00042
Cl3 0.00019 0.00014 -0.00010
Cl4 0.00025 0.00028 0.00026
Cl5 0.00001 0.00035 0.00000
Cl6 0.00027 0.00007 0.00081
Cl7 0.00022 -0.00004 -0.00020
Cl8 0.00518 -0.00887 0.00344
Cl9 -0.00039 0.00013 -0.00001
Cl10 0.00025 0.00154 0.00082
Cl11 -0.00007 -0.00034 0.00022
Cl12 0.00021 0.00010 0.00036
Cl13 0.00025 -0.00004 0.00006
Cl14 -0.00015 0.00009 0.00750
Cl15 0.00023 0.00045 -0.00058
Cl16 0.00418 0.00074 0.00079
Cl17 0.02064 0.00301 -0.00783
Cl18 0.00398 0.00743 0.00526
Cl19 0.00010 0.00015 0.00050
Cl20 0.00029 -0.00001 -0.00016
Cl21 0.00048 -0.00114 -0.00176
Cl22 -0.00027 0.00023 0.00027
Cl23 -0.12016 -0.00798 0.00023
Cl24 0.00070 -0.00123 -0.00078
Cl25 0.00116 0.00135 -0.00022
Cl26 -0.00076 0.00069 -0.00013
Cl27 -0.00006 0.00017 0.00006
Cl28 -0.00005 -0.00003 0.00010
Cl29 0.00027 0.00002 0.00047
Cl30 0.00019 0.00021 0.00010
Cl31 -0.00151 -0.00087 0.00221
Cl32 -0.00014 -0.00011 -0.00025
V1 -0.00077 -0.00014 -0.00031
V2 0.00024 -0.00118 -0.00159
V3 -0.00049 -0.00013 -0.00073
V4 0.02959 0.00665 -0.03332
Mn1 -0.00163 -0.00116 0.00016
Mn2 0.00030 0.00025 -0.00035
Mn3 0.00140 0.00050 -0.00051
Mn4 -0.00001 -0.00042 0.00034
Fe1 0.00004 0.00033 0.00050
Fe2 -0.00001 -0.00119 0.00003
Fe3 0.05614 0.00019 0.02600
Fe4 0.00012 -0.00076 -0.00119

Cl23 moved by -0.01500 -0.00006 -0.00003; energy -79916.252578
Cl1 -0.00004 -0.00012 0.00000
Cl2 0.00040 -0.00070 0.00030
Cl3 0.00012 -0.00003 -0.00026
Cl4 0.00031 0.00002 0.00008
Cl5 0.00002 -0.00027 -0.00014
Cl6 0.00020 -0.00031 -0.00024
Cl7 -0.00042 -0.00006 0.00006
Cl8 -0.00482 0.00919 -0.00339
Cl9 -0.00011 -0.00034 0.00005
Cl10 -0.00016 -0.00123 -0.00078
Cl11 0.00006 -0.00006 -0.00060
Cl12 0.00007 0.00009 -0.00039
Cl13 0.00005 0.00010 -0.00069
Cl14 -0.00058 -0.00070 -0.00652
Cl15 -0.00036 -0.00029 0.00015
Cl16 -0.00414 -0.00051 -0.00079
Cl17 -0.02026 -0.00369 0.00779
Cl18 -0.00395 -0.00735 -0.00522
Cl19 0.00010 -0.00016 -0.00012
Cl20 0.00035 0.00035 -0.00070
Cl21 0.00037 0.00116 0.00111
Cl22 -0.00031 -0.00003 -0.00009
Cl23 0.11574 0.00813 -0.00181
Cl24 -0.00064 0.00171 0.00079
Cl25 -0.00146 -0.00188 0.00026
Cl26 0.00077 -0.00141 0.00059
Cl27 -0.00011 -0.00019 -0.00028
Cl28 -0.00003 0.00014 -0.00018
Cl29 0.00035 -0.00009 0.00000
Cl30 -0.00002 -0.00028 -0.00016
Cl31 0.00107 0.00068 -0.00241
Cl32 0.00064 0.00016 0.00006
V1 -0.00079 -0.00022 0.00130
V2 -0.00015 0.00180 0.00103
V3 -0.00038 0.00052 0.00037
V4 -0.02839 -0.00554 0.03146
Mn1 0.00145 0.00062 -0.00002
Mn2 -0.00027 -0.00027 0.00127
Mn3 -0.00164 -0.00048 0.00057
Mn4 -0.00007 -0.00018 0.00051
Fe1 -0.00025 -0.00028 -0.00030
Fe2 0.00003 0.00095 -0.00014
Fe3 -0.05278 -0.00012 -0.02308
Fe4 0.00007 0.00112 0.00055

Cl23 moved by -0.00148 0.01493 -0.00001; energy -79916.253218
Cl1 0.00000 -0.00009 0.00005
Cl2 0.00036 0.00136 -0.00036
Cl3 0.00015 0.00014 -0.00024
Cl4 0.00031 0.00027 0.00007
Cl5 0.00033 0.00018 0.00012
Cl6 0.00039 -0.00027 0.00032
Cl7 -0.00018 -0.00001 0.00004
Cl8 -0.00743 0.00747 -0.00412
Cl9 -0.00027 -0.00001 -0.00007
Cl10 0.00048 0.00098 0.00059
Cl11 0.00001 -0.00012 -0.00058
Cl12 0.00012 -0.00014 0.00003
Cl13 0.00030 0.00005 -0.00044
Cl14 -0.00169 -0.00199 -0.00039
Cl15 0.00007 0.00040 -0.00011
Cl16 -0.00048 -0.00017 -0.00047
Cl17 0.00053 -0.00477 0.00100
Cl18 0.00619 0.00433 0.00537
Cl19 0.00006 -0.00019 0.00001
Cl20 0.00042 0.00009 -0.00068
Cl21 -0.00013 0.00224 0.00451
Cl22 -0.00018 0.00023 -0.00027
Cl23 0.00373 -0.03091 0.01002
Cl24 -0.00067 0.00262 0.00051
Cl25 0.00223 -0.00078 -0.00112
Cl26 0.00161 0.00328 -0.00497
Cl27 -0.00006 -0.00003 -0.00030
Cl28 -0.00002 0.00017 -0.00018
Cl29 0.00017 0.00014 -0.00022
Cl30 0.00028 0.00048 0.00008
Cl31 -0.00076 -0.00018 -0.00216
Cl32 0.00039 0.00026 -0.00013
V1 -0.00093 -0.00032 0.00093
V2 -0.00083 0.00086 -0.00119
V3 -0.00051 0.00017 0.00048
V4 0.00219 0.01217 -0.00609
Mn1 -0.00083 0.00047 -0.00012
Mn2 0.00029 0.00023 0.00118
Mn3 -0.00094 -0.00075 0.00125
Mn4 -0.00014 -0.00047 0.00056
Fe1 -0.00025 -0.00111 -0.00009
Fe2 -0.00026 -0.00066 -0.00043
Fe3 -0.00279 0.00509 -0.00261
Fe4 -0.00123 -0.00073 0.00019

Cl23 moved by 0.00148 -0.01493 0.00001; energy -79916.253211
Cl1 -0.00021 -0.00002 -0.00014
Cl2 -0.00016 -0.00152 0.00025
Cl3 0.00016 -0.00003 -0.00013
Cl4 0.00025 0.00004 0.00026
Cl5 -0.00030 -0.00008 -0.00025
Cl6 0.00009 0.00003 0.00026
Cl7 -0.00003 -0.00009 -0.00018
Cl8 0.00790 -0.00713 0.00421
Cl9 -0.00023 -0.00020 0.00011
Cl10 -0.00039 -0.00065 -0.00054
Cl11 -0.00002 -0.00028 0.00019
Cl12 0.00016 0.00033 -0.00005
Cl13 0.00001 0.00000 -0.00019
Cl14 0.00081 0.00136 0.00131
Cl15 -0.00020 -0.00024 -0.00032
Cl16 0.00052 0.00039 0.00041
Cl17 -0.00073 0.00390 -0.00067
Cl18 -0.00607 -0.00427 -0.00530
Cl19 0.00014 0.00019 0.00036
Cl20 0.00023 0.00024 -0.00019
Cl21 0.00109 -0.00214 -0.00524
Cl22 -0.00040 -0.00002 0.00045
Cl23 -0.00363 0.03147 -0.01045
Cl24 0.00070 -0.00205 -0.00048
Cl25 -0.00239 0.00039 0.00103
Cl26 -0.00154 -0.00398 0.00526
Cl27 -0.00012 0.00001 0.00007
Cl28 -0.00006 -0.00007 0.00009
Cl29 0.00044 -0.00020 0.00069
Cl30 -0.00012 -0.00055 -0.00013
Cl31 0.00036 0.00000 0.00199
Cl32 0.00010 -0.00020 -0.00006
V1 -0.00063 -0.00003 0.00007
V2 0.00089 -0.00020 0.00057
V3 -0.00036 0.00021 -0.00082
V4 -0.00150 -0.01160 0.00595
Mn1 0.00064 -0.00101 0.00028
Mn2 -0.00027 -0.00026 -0.00024
Mn3 0.00070 0.00078 -0.00119
Mn4 0.00006 -0.00013 0.00029
Fe1 0.00003 0.00116 0.00030
Fe2 0.00028 0.00040 0.00031
Fe3 0.00241 -0.00496 0.00277
Fe4 0.00142 0.00101 -0.00094

Cl23 moved by -0.00327 -0.00207 0.01449; energy -79916.252691
Cl1 -0.00026 0.00006 -0.00149
Cl2 -0.00021 -0.00210 -0.00013
Cl3 0.00029 0.00033 0.00031
Cl4 0.00016 0.00003 0.00085
Cl5 -0.00059 -0.00082 -0.00056
Cl6 0.00068 -0.00007 0.00151
Cl7 -0.00025 0.00009 -0.00153
Cl8 0.00398 -0.00503 0.00026
Cl9 -0.00010 0.00047 -0.00033
Cl10 0.00057 0.00081 -0.00038
Cl11 0.00008 -0.00092 0.00126
Cl12 0.00060 0.00047 0.00139
Cl13 0.00025 -0.00002 0.00096
Cl14 0.00444 0.00064 0.01108
Cl15 0.00020 0.00035 0.00002
Cl16 -0.00018 0.00052 0.00345
Cl17 -0.01006 -0.00078 -0.00506
Cl18 0.00489 0.00615 0.00297
Cl19 0.00039 0.00040 0.00109
Cl20 0.00000 -0.00019 0.00111
Cl21 -0.00049 0.00514 0.00454
Cl22 -0.00020 -0.00068 0.00168
Cl23 0.02635 0.01582 -0.09554
Cl24 0.00024 0.00154 -0.00040
Cl25 -0.00559 -0.00528 0.00659
Cl26 -0.00156 -0.00613 0.00288
Cl27 -0.00013 0.00002 0.00095
Cl28 0.00011 -0.00027 0.00093
Cl29 0.00049 -0.00044 0.00189
Cl30 -0.00034 -0.00105 -0.00041
Cl31 0.00372 -0.00273 0.01049
Cl32 0.00014 -0.00030 0.00005
V1 -0.00087 -0.00011 -0.00279
V2 -0.00213 -0.00260 -0.00167
V3 -0.00073 0.00030 -0.00375
V4 -0.02209 -0.00888 0.04936
Mn1 -0.00152 -0.00170 -0.00132
Mn2 -0.00147 0.00038 -0.00327
Mn3 0.00016 0.00294 -0.00176
Mn4 -0.00022 -0.00031 -0.00091
Fe1 -0.00003 0.00041 0.00229
Fe2 0.00051 0.00026 0.00257
Fe3 0.00010 -0.00185 0.01280
Fe4 0.00071 0.00516 -0.00200

Cl23 moved by 0.00327 0.00207 -0.01449; energy -79916.252668
Cl1 0.00004 -0.00018 0.00143
Cl2 0.00042 0.00196 0.00002
Cl3 0.00002 -0.00023 -0.00068
Cl4 0.00040 0.00028 -0.00052
Cl5 0.00063 0.00093 0.00042
Cl6 -0.00021 -0.00016 -0.00095
Cl7 0.00005 -0.00020 0.00141
Cl8 -0.00374 0.00560 -0.00033
Cl9 -0.00040 -0.00069 0.00037
Cl10 -0.00048 -0.00046 0.00046
Cl11 -0.00008 0.00053 -0.00166
Cl12 -0.00033 -0.00027 -0.00143
Cl13 0.00004 0.00008 -0.00160
Cl14 -0.00535 -0.00122 -0.01039
Cl15 -0.00034 -0.00019 -0.00045
Cl16 0.00013 -0.00030 -0.00347
Cl17 0.01002 -0.00002 0.00539
Cl18 -0.00488 -0.00620 -0.00307
Cl19 -0.00020 -0.00041 -0.00074
Cl20 0.00065 0.00052 -0.00198
Cl21 0.00137 -0.00525 -0.00528
Cl22 -0.00038 0.00089 -0.00153
Cl23 -0.02961 -0.01648 0.09989
Cl24 -0.00018 -0.00110 0.00040
Cl25 0.00543 0.00487 -0.00674
Cl26 0.00160 0.00556 -0.00248
Cl27 -0.00005 -0.00004 -0.00120
Cl28 -0.00020 0.00038 -0.00102
Cl29 0.00012 0.00037 -0.00145
Cl30 0.00052 0.00100 0.00036
Cl31 -0.00401 0.00250 -0.01038
Cl32 0.00036 0.00036 -0.00024
V1 -0.00069 -0.00023 0.00382
V2 0.00227 0.00324 0.00110
V3 -0.00013 0.00009 0.00344
V4 0.02563 0.01073 -0.05452
Mn1 0.00135 0.00119 0.00149
Mn2 0.00146 -0.00041 0.00424
Mn3 -0.00041 -0.00293 0.00185
Mn4 0.00014 -0.00029 0.00178
Fe1 -0.00018 -0.00035 -0.00211
Fe2 -0.00049 -0.00053 -0.00273
Fe3 0.00024 0.00195 -0.01231
Fe4 -0.00054 -0.00490 0.00137

Cl24 moved by 0.01500 0.00006 0.00003; energy -79916.253085
Cl1 -0.00086 0.00411 -0.00312
Cl2 0.00029 0.00006 -0.00007
Cl3 0.00026 -0.00002 -0.00011
Cl4 0.00022 0.00030 -0.00004
Cl5 -0.00010 0.00008 0.00063
Cl6 0.00021 -0.00010 0.00020
Cl7 0.00451 -0.00703 0.00399
Cl8 0.00029 0.00070 -0.00004
Cl9 -0.00029 -0.00004 -0.00005
Cl10 -0.00014 0.00028 0.00008
Cl11 0.00023 0.00000 -0.00011
Cl12 0.00004 0.00028 -0.00056
Cl13 0.00015 0.00005 -0.00045
Cl14 -0.00040 -0.00036 0.00056
Cl15 0.00100 -0.00686 -0.00772
Cl16 0.00046 0.00165 -0.00031
Cl17 0.00012 0.00005 0.00074
Cl18 0.01106 0.00277 0.00030
Cl19 0.00002 -0.00001 0.00006
Cl20 0.00034 0.00022 -0.00053
Cl21 0.00038 0.00001 -0.00038
Cl22 -0.00029 0.00014 -0.00021
Cl23 0.00048 -0.00043 0.00016
Cl24 -0.04882 0.00625 0.03003
Cl25 -0.00012 -0.00044 -0.00004
Cl26 0.00096 -0.00036 -0.00114
Cl27 -0.00091 -0.00022 0.00079
Cl28 -0.00034 0.00004 0.00022
Cl29 0.00017 0.00000 -0.00002
Cl30 0.00001 0.00011 0.00001
Cl31 -0.00021 0.00024 -0.00016
Cl32 0.00333 0.00797 0.00520
V1 -0.00083 -0.00020 0.00071
V2 0.00017 0.00022 -0.00010
V3 0.00012 0.00010 0.00028
V4 0.00050 0.00081 -0.00057
Mn1 0.01617 0.00731 -0.02426
Mn2 0.00000 -0.00036 0.00082
Mn3 0.00027 -0.00139 -0.00001
Mn4 0.00154 -0.00012 0.00002
Fe1 0.00780 -0.01358 -0.00354
Fe2 0.00188 -0.00047 -0.00062
Fe3 0.00006 -0.00175 -0.00108
Fe4 0.00025 0.00000 0.00043

Cl24 moved by -0.01500 -0.00006 -0.00003; energy -79916.253084
Cl1 0.00060 -0.00424 0.00307
Cl2 -0.00009 -0.00020 -0.00006
Cl3 0.00005 0.00013 -0.00026
Cl4 0.00034 0.00000 0.00037
Cl5 0.00014 0.00002 -0.00077
Cl6 0.00025 -0.00013 0.00037
Cl7 -0.00479 0.00707 -0.00418
Cl8 -0.00002 -0.00022 0.00004
Cl9 -0.00021 -0.00018 0.00009
Cl10 0.00023 0.00006 -0.00002
Cl11 -0.00024 -0.00039 -0.00029
Cl12 0.00024 -0.00008 0.00051
Cl13 0.00014 0.00001 -0.00019
Cl14 -0.00037 -0.00022 0.00047
Cl15 -0.00109 0.00706 0.00732
Cl16 -0.00039 -0.00141 0.00025
Cl17 -0.00023 -0.00085 -0.00052
Cl18 -0.01107 -0.00293 -0.00023
Cl19 0.00017 0.00000 0.00030
Cl20 0.00030 0.00012 -0.00034
Cl21 0.00046 -0.00002 -0.00029
Cl22 -0.00029 0.00007 0.00037
Cl23 -0.00085 0.00079 -0.00041
Cl24 0.04887 -0.00527 -0.03098
Cl25 -0.00014 -0.00007 0.00005
Cl26 -0.00089 -0.00031 0.00150
Cl27 0.00071 0.00021 -0.00104
Cl28 0.00025 0.00007 -0.00030
Cl29 0.00044 -0.00007 0.00047
Cl30 0.00017 -0.00017 -0.00006
Cl31 -0.00021 -0.00043 -0.00001
Cl32 -0.00283 -0.00780 -0.00533
V1 -0.00074 -0.00016 0.00031
V2 -0.00002 0.00040 -0.00043
V3 -0.00099 0.00029 -0.00061
V4 0.00053 0.00004 -0.00015
Mn1 -0.01653 -0.00819 0.02535
Mn2 0.00002 0.00034 0.00013
Mn3 -0.00051 0.00140 0.00007
Mn4 -0.00161 -0.00048 0.00084
Fe1 -0.00774 0.01335 0.00367
Fe2 -0.00186 0.00023 0.00047
Fe3 -0.00011 0.00186 0.00147
Fe4 -0.00009 0.00032 -0.00104

Cl24 moved by -0.00148 0.01493 -0.00001; energy -79916.252624
Cl1 0.00281 0.00954 -0.01089
Cl2 0.00115 0.00472 0.00248
Cl3 0.00006 0.00016 0.00027
Cl4 0.00046 -0.00106 0.00023
Cl5 -0.00015 -0.00139 -0.00093
Cl6 0.00036 0.00003 0.00023
Cl7 -0.00948 0.00721 -0.00704
Cl8 0.00056 0.00330 -0.00027
Cl9 -0.00014 0.00040 -0.00085
Cl10 0.00027 0.00108 -0.00063
Cl11 0.00024 0.00097 0.00002
Cl12 0.00016 0.00022 -0.00120
Cl13 0.00018 0.00018 -0.00029
Cl14 0.00009 0.00030 0.00097
Cl15 -0.00574 0.00088 0.01222
Cl16 0.00305 0.00701 -0.00275
Cl17 0.00145 0.00038 0.00128
Cl18 0.00214 0.00252 -0.00051
Cl19 0.00004 0.00016 -0.00012
Cl20 0.00038 0.00098 -0.00049
Cl21 0.00075 0.00084 0.00006
Cl22 -0.00042 0.00001 -0.00033
Cl23 -0.00169 0.00239 0.00118
Cl24 0.01138 -0.11083 -0.00753
Cl25 -0.00032 -0.00053 0.00045
Cl26 -0.00046 -0.00094 0.00087
Cl27 -0.00089 -0.00130 -0.00487
Cl28 0.00018 0.00039 0.00083
Cl29 0.00043 -0.00014 -0.00025
Cl30 -0.00039 -0.00119 -0.00097
Cl31 0.00052 0.00138 -0.00043
Cl32 0.00843 0.00775 0.00820
V1 -0.00106 -0.00123 -0.00019
V2 -0.00064 -0.00126 0.00014
V3 -0.00116 0.00075 0.00213
V4 -0.00019 0.00021 -0.00312
Mn1 0.00042 0.00497 0.00115
Mn2 -0.00077 -0.00179 0.00256
Mn3 -0.00212 -0.00377 -0.00103
Mn4 -0.00057 0.00254 -0.00214
Fe1 -0.00963 0.06753 0.00718
Fe2 0.00124 0.00072 0.00528
Fe3 -0.00144 -0.00618 -0.00075
Fe4 0.00056 0.00210 -0.00017

Cl24 moved by 0.00148 -0.01493 0.00001; energy -79916.252649
Cl1 -0.00293 -0.00941 0.01056
Cl2 -0.00093 -0.00475 -0.00257
Cl3 0.00025 -0.00005 -0.00064
Cl4 0.00011 0.00135 0.00010
Cl5 0.00019 0.00147 0.00081
Cl6 0.00011 -0.00026 0.00034
Cl7 0.00904 -0.00717 0.00678
Cl8 -0.00029 -0.00279 0.00027
Cl9 -0.00036 -0.00062 0.00088
Cl10 -0.00018 -0.00073 0.00069
Cl11 -0.00025 -0.00136 -0.00040
Cl12 0.00012 -0.00002 0.00115
Cl13 0.00011 -0.00012 -0.00035
Cl14 -0.00086 -0.00087 0.00006
Cl15 0.00552 -0.00080 -0.01248
Cl16 -0.00305 -0.00686 0.00276
Cl17 -0.00159 -0.00119 -0.00106
Cl18 -0.00203 -0.00244 0.00049
Cl19 0.00016 -0.00016 0.00049
Cl20 0.00026 -0.00063 -0.00037
Cl21 0.00010 -0.00085 -0.00073
Cl22 -0.00016 0.00019 0.00049
Cl23 0.00139 -0.00211 -0.00145
Cl24 -0.01049 0.10509 0.00670
Cl25 0.00006 0.00003 -0.00044
Cl26 0.00048 0.00027 -0.00045
Cl27 0.00070 0.00129 0.00457
Cl28 -0.00027 -0.00028 -0.00091
Cl29 0.00019 0.00006 0.00070
Cl30 0.00056 0.00111 0.00090
Cl31 -0.00093 -0.00155 0.00026
Cl32 -0.00775 -0.00760 -0.00823
V1 -0.00050 0.00087 0.00120
V2 0.00078 0.00186 -0.00067
V3 0.00028 -0.00036 -0.00243
V4 0.00123 0.00061 0.00239
Mn1 -0.00066 -0.00544 -0.00091
Mn2 0.00079 0.00175 -0.00162
Mn3 0.00186 0.00377 0.00107
Mn4 0.00050 -0.00310 0.00300
Fe1 0.00863 -0.06167 -0.00622
Fe2 -0.00120 -0.00094 -0.00537
Fe3 0.00142 0.00618 0.00112
Fe4 -0.00040 -0.00176 -0.00046

Cl24 moved by -0.00327 -0.00207 0.01449; energy -79916.252791
Cl1 -0.00158 -0.01014 0.00662
Cl2 -0.00019 -0.00216 -0.00089
Cl3 0.00016 0.00050 0.00001
Cl4 0.00008 0.00027 0.00082
Cl5 0.00189 -0.00031 0.00302
Cl6 0.00026 -0.00024 0.00095
Cl7 0.00325 -0.00303 0.00060
Cl8 -0.00001 -0.00056 -0.00045
Cl9 -0.00044 -0.00054 0.00061
Cl10 0.00001 -0.00058 0.00060
Cl11 -0.00028 -0.00024 0.00001
Cl12 0.00021 -0.00035 0.00089
Cl13 0.00018 -0.00010 0.00043
Cl14 -0.00032 -0.00032 0.00039
Cl15 -0.00507 0.01319 0.00915
Cl16 -0.00179 -0.00413 0.00038
Cl17 0.00030 -0.00012 -0.00057
Cl18 -0.00518 -0.00281 -0.00112
Cl19 0.00015 -0.00026 0.00045
Cl20 0.00020 0.00000 -0.00012
Cl21 0.00049 -0.00018 -0.00018
Cl22 -0.00010 -0.00007 0.00168
Cl23 -0.00088 0.00043 -0.00088
Cl24 0.04057 0.01038 -0.08089
Cl25 -0.00018 0.00012 0.00015
Cl26 -0.00132 -0.00014 0.00205
Cl27 0.00191 -0.00073 0.00847
Cl28 0.00022 0.00025 -0.00011
Cl29 0.00042 -0.00021 0.00162
Cl30 0.00048 0.00021 0.00032
Cl31 -0.00043 -0.00047 -0.00044
Cl32 0.00158 0.00262 -0.00141
V1 -0.00068 -0.00030 -0.00075
V2 0.00008 0.00101 -0.00168
V3 0.00045 0.00093 -0.00370
V4 0.00058 -0.00024 0.00007
Mn1 -0.02839 -0.01502 0.04459
Mn2 0.00040 0.00084 -0.00021
Mn3 0.00063 0.00055 0.00105
Mn4 -0.00176 -0.00211 -0.00041
Fe1 -0.00418 0.01108 0.01163
Fe2 -0.00167 0.00101 -0.00278
Fe3 0.00098 0.00222 0.00308
Fe4 -0.00101 -0.00025 -0.00305

Cl24 moved by 0.00327 0.00207 -0.01449; energy -79916.252808
Cl1 0.00139 0.01026 -0.00676
Cl2 0.00040 0.00202 0.00076
Cl3 0.00015 -0.00040 -0.00039
Cl4 0.00049 0.00004 -0.00049
Cl5 -0.00192 0.00043 -0.00328
Cl6 0.00021 0.00000 -0.00039
Cl7 -0.00341 0.00288 -0.00065
Cl8 0.00028 0.00104 0.00045
Cl9 -0.00006 0.00033 -0.00057
Cl10 0.00008 0.00093 -0.00053
Cl11 0.00027 -0.00015 -0.00040
Cl12 0.00008 0.00055 -0.00096
Cl13 0.00011 0.00016 -0.00107
Cl14 -0.00044 -0.00026 0.00064
Cl15 0.00482 -0.01278 -0.00943
Cl16 0.00183 0.00433 -0.00044
Cl17 -0.00041 -0.00068 0.00081
Cl18 0.00516 0.00280 0.00108
Cl19 0.00005 0.00025 -0.00008
Cl20 0.00044 0.00033 -0.00074
Cl21 0.00035 0.00017 -0.00050
Cl22 -0.00048 0.00028 -0.00152
Cl23 0.00051 -0.00005 0.00064
Cl24 -0.03835 -0.00871 0.07814
Cl25 -0.00009 -0.00063 -0.00014
Cl26 0.00141 -0.00053 -0.00171
Cl27 -0.00203 0.00068 -0.00850
Cl28 -0.00030 -0.00015 0.00001
Cl29 0.00019 0.00014 -0.00117
Cl30 -0.00030 -0.00027 -0.00036
Cl31 0.00001 0.00028 0.00027
Cl32 -0.00112 -0.00263 0.00114
V1 -0.00088 -0.00006 0.00178
V2 0.00007 -0.00040 0.00115
V3 -0.00130 -0.00054 0.00337
V4 0.00046 0.00109 -0.00081
Mn1 0.02599 0.01327 -0.04151
Mn2 -0.00038 -0.00086 0.00117
Mn3 -0.00086 -0.00051 -0.00099
Mn4 0.00167 0.00149 0.00130
Fe1 0.00405 -0.01132 -0.01165
Fe2 0.00171 -0.00126 0.00261
Fe3 -0.00100 -0.00213 -0.00271
Fe4 0.00119 0.00057 0.00244

Cl25 moved by 0.01500 0.00006 0.00003; energy -79916.252995
Cl1 0.00024 0.00013 0.00038
Cl2 0.00008 0.00015 -0.00007
Cl3 0.00014 0.00008 -0.00027
Cl4 0.00014 0.00029 0.00021
Cl5 0.00210 0.00677 0.00286
Cl6 0.00045 0.00034 0.00102
Cl7 -0.00018 0.00000 0.00025
Cl8 0.00007 0.00048 -0.00020
Cl9 -0.00022 0.00046 -0.00012
Cl10 0.00019 0.00130 0.00016
Cl11 -0.00002 -0.00025 -0.00047
Cl12 0.00005 0.00018 -0.00029
Cl13 0.00092 -0.00081 -0.00039
Cl14 0.01201 0.00339 -0.00055
Cl15 -0.00009 0.00007 -0.00038
Cl16 -0.00005 0.00009 -0.00043
Cl17 -0.00201 -0.00157 0.00336
Cl18 -0.00024 -0.00020 -0.00028
Cl19 -0.00025 0.00006 0.00030
Cl20 0.00139 -0.00020 -0.00184
Cl21 0.00091 0.00230 0.00023
Cl22 -0.00062 0.00406 -0.00277
Cl23 0.00110 0.00262 -0.00518
Cl24 0.00004 0.00004 -0.00007
Cl25 -0.06056 0.00403 0.04642
Cl26 0.00164 -0.00647 -0.00682
Cl27 -0.00018 0.00009 -0.00043
Cl28 -0.00006 0.00007 -0.00017
Cl29 0.00344 -0.00487 0.00306
Cl30 0.00021 0.00024 0.00015
Cl31 -0.00036 0.00002 -0.00047
Cl32 0.00023 0.00007 -0.00021
V1 -0.00092 0.00014 0.00064
V2 -0.00047 -0.00179 -0.00179
V3 0.00123 -0.00036 -0.00024
V4 0.02914 0.00536 -0.03481
Mn1 0.00014 -0.00011 0.00060
Mn2 0.00044 -0.00010 0.00133
Mn3 -0.00011 -0.00027 0.00050
Mn4 0.00001 -0.00041 0.00073
Fe1 -0.00014 0.00006 -0.00004
Fe2 0.00021 -0.00275 -0.00069
Fe3 0.00236 -0.00025 0.00141
Fe4 0.00765 -0.01246 -0.00464

Cl25 moved by -0.01500 -0.00006 -0.00003; energy -79916.252997
Cl1 -0.00045 -0.00024 -0.00045
Cl2 0.00013 -0.00027 -0.00005
Cl3 0.00017 0.00002 -0.00010
Cl4 0.00042 0.00001 0.00013
Cl5 -0.00208 -0.00660 -0.00298
Cl6 0.00003 -0.00058 -0.00046
Cl7 -0.00003 -0.00010 -0.00038
Cl8 0.00020 0.00001 0.00020
Cl9 -0.00028 -0.00069 0.00016
Cl10 -0.00010 -0.00096 -0.00010
Cl11 0.00001 -0.00014 0.00007
Cl12 0.00023 0.00001 0.00027
Cl13 -0.00062 0.00086 -0.00026
Cl14 -0.01297 -0.00411 0.00170
Cl15 -0.00004 0.00009 -0.00005
Cl16 0.00011 0.00014 0.00036
Cl17 0.00190 0.00080 -0.00315
Cl18 0.00027 0.00019 0.00026
Cl19 0.00045 -0.00006 0.00008
Cl20 -0.00070 0.00054 0.00092
Cl21 -0.00006 -0.00229 -0.00089
Cl22 0.00000 -0.00385 0.00296
Cl23 -0.00154 -0.00226 0.00495
Cl24 0.00002 0.00042 0.00007
Cl25 0.06062 -0.00394 -0.04802
Cl26 -0.00154 0.00584 0.00728
Cl27 0.00000 -0.00011 0.00020
Cl28 -0.00003 0.00004 0.00008
Cl29 -0.00287 0.00488 -0.00263
Cl30 -0.00004 -0.00033 -0.00022
Cl31 -0.00006 -0.00021 0.00031
Cl32 0.00027 -0.00001 0.00002
V1 -0.00066 -0.00049 0.00038
V2 0.00058 0.00243 0.00126
V3 -0.00208 0.00078 -0.00013
V4 -0.02839 -0.00506 0.03560
Mn1 -0.00032 -0.00042 -0.00045
Mn2 -0.00043 0.00007 -0.00038
Mn3 -0.00014 0.00029 -0.00044
Mn4 -0.00009 -0.00019 0.00013
Fe1 -0.00007 0.00000 0.00023
Fe2 -0.00016 0.00250 0.00057
Fe3 -0.00238 0.00034 -0.00103
Fe4 -0.00724 0.01264 0.00399

Cl25 moved by -0.00148 0.01493 -0.00001; energy -79916.252764
Cl1 0.00031 0.00031 0.00087
Cl2 0.00022 0.00061 0.00023
Cl3 0.00029 0.00092 0.00023
Cl4 0.00047 0.00100 -0.00038
Cl5 0.00608 0.00767 0.00471
Cl6 0.00156 0.00093 0.00124
Cl7 0.00010 0.00007 0.00075
Cl8 0.00022 0.00100 -0.00032
Cl9 0.00001 0.00181 -0.00037
Cl10 0.00115 0.00264 -0.00013
Cl11 -0.00009 -0.00013 -0.00007
Cl12 -0.00008 -0.00031 -0.00094
Cl13 -0.00111 0.00205 0.00127
Cl14 0.00252 0.00193 -0.00027
Cl15 -0.00015 0.00016 -0.00019
Cl16 -0.00025 -0.00022 -0.00097
Cl17 -0.00031 -0.00019 -0.00619
Cl18 -0.00021 -0.00120 -0.00071
Cl19 -0.00008 -0.00120 -0.00065
Cl20 0.00017 -0.00024 -0.00017
Cl21 0.00520 0.00674 -0.00219
Cl22 0.00232 0.00703 -0.00860
Cl23 0.00133 -0.00046 -0.00456
Cl24 -0.00015 -0.00005 0.00031
Cl25 0.01044 -0.09133 -0.00505
Cl26 -0.01054 0.00135 0.01438
Cl27 -0.00007 0.00018 -0.00099
Cl28 0.00016 0.00036 0.00010
Cl29 -0.00664 0.00612 -0.00582
Cl30 0.00126 0.00495 0.00227
Cl31 -0.00017 0.00014 -0.00092
Cl32 0.00040 0.00032 0.00006
V1 -0.00106 -0.00050 -0.00147
V2 -0.00284 -0.00398 -0.00082
V3 -0.00026 0.00062 0.00447
V4 -0.00142 0.01559 0.00194
Mn1 0.00048 0.00048 0.00086
Mn2 0.00043 0.00078 0.00120
Mn3 -0.00047 -0.00074 0.00021
Mn4 -0.00042 -0.00117 0.00081
Fe1 -0.00040 -0.00041 -0.00120
Fe2 -0.00254 -0.00522 -0.00233
Fe3 0.00039 -0.00079 0.00372
Fe4 -0.00623 0.04238 0.00568

Cl25 moved by 0.00148 -0.01493 0.00001; energy -79916.252794
Cl1 -0.00052 -0.00042 -0.00094
Cl2 -0.00001 -0.00072 -0.00035
Cl3 0.00002 -0.00081 -0.00060
Cl4 0.00010 -0.00069 0.00071
Cl5 -0.00591 -0.00743 -0.00474
Cl6 -0.00111 -0.00117 -0.00068
Cl7 -0.00031 -0.00017 -0.00087
Cl8 0.00005 -0.00050 0.00032
Cl9 -0.00052 -0.00201 0.00039
Cl10 -0.00104 -0.00226 0.00020
Cl11 0.00008 -0.00026 -0.00032
Cl12 0.00036 0.00050 0.00090
Cl13 0.00148 -0.00210 -0.00195
Cl14 -0.00324 -0.00234 0.00117
Cl15 0.00002 0.00001 -0.00024
Cl16 0.00031 0.00044 0.00089
Cl17 0.00029 -0.00052 0.00633
Cl18 0.00023 0.00117 0.00067
Cl19 0.00027 0.00117 0.00102
Cl20 0.00046 0.00058 -0.00069
Cl21 -0.00445 -0.00683 0.00175
Cl22 -0.00282 -0.00664 0.00857
Cl23 -0.00164 0.00088 0.00430
Cl24 0.00022 0.00051 -0.00030
Cl25 -0.01002 0.08645 0.00448
Cl26 0.01036 -0.00205 -0.01380
Cl27 -0.00011 -0.00019 0.00075
Cl28 -0.00025 -0.00025 -0.00019
Cl29 0.00707 -0.00604 0.00615
Cl30 -0.00108 -0.00494 -0.00229
Cl31 -0.00024 -0.00032 0.00075
Cl32 0.00010 -0.00026 -0.00026
V1 -0.00051 0.00012 0.00248
V2 0.00290 0.00452 0.00030
V3 -0.00061 -0.00021 -0.00477
V4 0.00234 -0.01504 -0.00265
Mn1 -0.00065 -0.00100 -0.00069
Mn2 -0.00041 -0.00080 -0.00024
Mn3 0.00023 0.00074 -0.00015
Mn4 0.00034 0.00056 0.00006
Fe1 0.00019 0.00046 0.00138
Fe2 0.00254 0.00492 0.00218
Fe3 -0.00039 0.00080 -0.00332
Fe4 0.00592 -0.03786 -0.00572

Cl25 moved by -0.00327 -0.00207 0.01449; energy -79916.252545
Cl1 -0.00054 -0.00011 -0.00057
Cl2 0.00007 -0.00051 -0.00004
Cl3 0.00016 -0.00006 0.00001
Cl4 0.00027 -0.00065 0.00074
Cl5 -0.00034 -0.00078 -0.00126
Cl6 0.00083 0.00040 -0.00020
Cl7 -0.00006 -0.00011 -0.00069
Cl8 0.00011 -0.00100 0.00065
Cl9 -0.00036 -0.00083 -0.00033
Cl10 -0.00001 -0.00062 -0.00019
Cl11 0.00004 -0.00022 0.00065
Cl12 0.00054 0.00022 0.00110
Cl13 -0.00068 0.00031 -0.00074
Cl14 -0.00674 -0.00196 -0.00167
Cl15 0.00001 0.00009 0.00031
Cl16 0.00049 0.00031 0.00171
Cl17 0.00186 -0.00297 0.01301
Cl18 0.00037 0.00114 0.00082
Cl19 0.00133 -0.00039 0.00300
Cl20 -0.00129 0.00082 0.00162
Cl21 -0.00091 -0.00425 -0.00072
Cl22 -0.00168 -0.00859 0.00619
Cl23 -0.00096 -0.00136 0.00821
Cl24 0.00002 0.00075 0.00017
Cl25 0.06006 0.01166 -0.11065
Cl26 -0.00595 0.01011 0.00615
Cl27 -0.00006 -0.00028 0.00098
Cl28 0.00002 -0.00014 0.00039
Cl29 0.00331 -0.00341 0.00220
Cl30 -0.00026 -0.00173 -0.00079
Cl31 -0.00008 -0.00058 0.00173
Cl32 0.00026 -0.00014 0.00029
V1 -0.00062 -0.00092 -0.00014
V2 0.00141 0.00190 0.00254
V3 -0.00150 0.00152 -0.00400
V4 -0.04199 -0.01543 0.06781
Mn1 -0.00073 -0.00093 -0.00171
Mn2 -0.00084 -0.00008 -0.00208
Mn3 0.00001 0.00089 -0.00136
Mn4 -0.00007 0.00015 -0.00078
Fe1 0.00006 -0.00006 0.00015
Fe2 0.00080 0.00206 0.00169
Fe3 -0.00130 0.00025 -0.00541
Fe4 -0.00504 0.01552 0.01125

Cl25 moved by 0.00327 0.00207 -0.01449; energy -79916.252570
Cl1 0.00031 -0.00001 0.00048
Cl2 0.00014 0.00038 -0.00009
Cl3 0.00015 0.00016 -0.00038
Cl4 0.00029 0.00095 -0.00039
Cl5 0.00032 0.00076 0.00107
Cl6 -0.00036 -0.00065 0.00077
Cl7 -0.00015 0.00000 0.00055
Cl8 0.00016 0.00148 -0.00066
Cl9 -0.00013 0.00059 0.00039
Cl10 0.00009 0.00094 0.00025
Cl11 -0.00005 -0.00018 -0.00104
Cl12 -0.00026 -0.00002 -0.00112
Cl13 0.00097 -0.00024 0.00011
Cl14 0.00586 0.00128 0.00267
Cl15 -0.00014 0.00008 -0.00074
Cl16 -0.00043 -0.00008 -0.00176
Cl17 -0.00188 0.00207 -0.01239
Cl18 -0.00034 -0.00114 -0.00083
Cl19 -0.00118 0.00042 -0.00272
Cl20 0.00201 -0.00050 -0.00256
Cl21 0.00175 0.00422 -0.00001
Cl22 0.00113 0.00899 -0.00608
Cl23 0.00053 0.00171 -0.00827
Cl24 0.00005 -0.00028 -0.00017
Cl25 -0.05688 -0.01071 0.10612
Cl26 0.00591 -0.01068 -0.00563
Cl27 -0.00012 0.00027 -0.00120
Cl28 -0.00011 0.00024 -0.00047
Cl29 -0.00267 0.00329 -0.00166
Cl30 0.00043 0.00165 0.00073
Cl31 -0.00033 0.00039 -0.00188
Cl32 0.00023 0.00020 -0.00048
V1 -0.00094 0.00058 0.00115
V2 -0.00126 -0.00124 -0.00312
V3 0.00066 -0.00113 0.00360
V4 0.03963 0.01482 -0.06408
Mn1 0.00054 0.00039 0.00186
Mn2 0.00086 0.00005 0.00302
Mn3 -0.00025 -0.00086 0.00142
Mn4 -0.00001 -0.00074 0.00163
Fe1 -0.00027 0.00012 0.00006
Fe2 -0.00076 -0.00225 -0.00179
Fe3 0.00124 -0.00011 0.00576
Fe4 0.00528 -0.01520 -0.01211

Cl26 moved by 0.01500 0.00006 0.00003; energy -79916.253031
Cl1 0.00083 -0.00111 0.00007
Cl2 0.00010 -0.00006 -0.00012
Cl3 0.00013 0.00011 -0.00024
Cl4 0.00033 0.00026 0.00009
Cl5 0.01462 0.00436 -0.00073
Cl6 0.00009 -0.00013 0.00043
Cl7 0.00010 0.00051 0.00076
Cl8 -0.00005 0.00047 -0.00002
Cl9 -0.00019 0.00061 0.00007
Cl10 0.00009 0.00048 -0.00004
Cl11 -0.00001 -0.00017 -0.00039
Cl12 0.00020 0.00013 -0.00042
Cl13 0.00037 0.00020 -0.00018
Cl14 0.00049 0.00572 0.00216
Cl15 -0.00009 -0.00001 -0.00049
Cl16 -0.00016 0.00021 -0.00035
Cl17 0.00223 -0.00427 0.00194
Cl18 -0.00032 0.00018 0.00011
Cl19 -0.00008 -0.00023 0.00008
Cl20 0.00036 0.00008 -0.00059
Cl21 -0.00159 0.00049 -0.00011
Cl22 0.00005 0.00020 -0.00236
Cl23 -0.00094 0.00170 -0.00173
Cl24 0.00094 -0.00015 -0.00123
Cl25 0.00147 -0.01058 -0.00725
Cl26 -0.05599 0.00443 0.03970
Cl27 -0.00032 0.00005 -0.00045
Cl28 -0.00006 0.00008 -0.00020
Cl29 -0.00174 -0.00075 0.00300
Cl30 0.00051 0.00393 -0.00044
Cl31 -0.00024 0.00003 -0.00041
Cl32 0.00024 0.00002 -0.00020
V1 -0.00084 -0.00009 0.00071
V2 0.00020 -0.00149 -0.00045
V3 0.00109 0.00033 0.00061
V4 0.01455 -0.00968 -0.00514
Mn1 0.00028 -0.00027 0.00087
Mn2 0.00018 0.00000 0.00103
Mn3 -0.00010 -0.00012 0.00033
Mn4 -0.00003 -0.00046 0.00087
Fe1 -0.00020 0.00052 0.00010
Fe2 -0.00022 -0.00233 -0.00180
Fe3 0.00134 -0.00060 0.00060
Fe4 0.02242 0.00741 -0.02821

Cl26 moved by -0.01500 -0.00006 -0.00003; energy -79916.253032
Cl1 -0.00106 0.00101 -0.00014
Cl2 0.00011 -0.00005 0.00000
Cl3 0.00017 0.00000 -0.00013
Cl4 0.00024 0.00004 0.00025
Cl5 -0.01436 -0.00411 0.00047
Cl6 0.00038 -0.00010 0.00014
Cl7 -0.00030 -0.00059 -0.00088
Cl8 0.00032 0.00002 0.00002
Cl9 -0.00031 -0.00082 -0.00003
Cl10 0.00001 -0.00012 0.00010
Cl11 0.00000 -0.00022 0.00000
Cl12 0.00008 0.00006 0.00039
Cl13 -0.00007 -0.00014 -0.00045
Cl14 -0.00128 -0.00640 -0.00121
Cl15 -0.00004 0.00018 0.00006
Cl16 0.00022 0.00001 0.00028
Cl17 -0.00227 0.00335 -0.00168
Cl18 0.00033 -0.00019 -0.00015
Cl19 0.00027 0.00021 0.00029
Cl20 0.00028 0.00026 -0.00027
Cl21 0.00247 -0.00043 -0.00053
Cl22 -0.00062 0.00000 0.00252
Cl23 0.00059 -0.00132 0.00149
Cl24 -0.00091 0.00061 0.00128
Cl25 -0.00175 0.01003 0.00714
Cl26 0.05569 -0.00574 -0.03795
Cl27 0.00015 -0.00006 0.00021
Cl28 -0.00002 0.00003 0.00011
Cl29 0.00238 0.00067 -0.00250
Cl30 -0.00034 -0.00400 0.00039
Cl31 -0.00017 -0.00021 0.00024
Cl32 0.00026 0.00004 0.00001
V1 -0.00072 -0.00027 0.00030
V2 -0.00011 0.00211 -0.00011
V3 -0.00195 0.00006 -0.00094
V4 -0.01371 0.01076 0.00453
Mn1 -0.00046 -0.00025 -0.00071
Mn2 -0.00016 -0.00002 -0.00007
Mn3 -0.00015 0.00013 -0.00027
Mn4 -0.00005 -0.00014 -0.00002
Fe1 0.00000 -0.00047 0.00008
Fe2 0.00026 0.00205 0.00165
Fe3 -0.00136 0.00066 -0.00020
Fe4 -0.02196 -0.00665 0.02628

Cl26 moved by -0.00148 0.01493 -0.00001; energy -79916.252677
Cl1 -0.00177 0.00259 0.00158
Cl2 0.00028 0.00077 0.00036
Cl3 0.00024 0.00062 0.00001
Cl4 0.00033 0.00065 -0.00023
Cl5 0.00276 0.00082 -0.00042
Cl6 0.00049 0.00015 0.00099
Cl7 0.00124 0.00076 0.00107
Cl8 0.00021 0.00111 -0.00049
Cl9 0.00043 0.00176 -0.00028
Cl10 0.00066 0.00219 -0.00029
Cl11 -0.00005 -0.00007 -0.00020
Cl12 -0.00014 -0.00024 -0.00084
Cl13 0.00063 0.00017 0.00028
Cl14 0.00365 0.00543 0.00307
Cl15 -0.00014 0.00003 -0.00010
Cl16 -0.00022 -0.00019 -0.00091
Cl17 -0.00450 0.00464 -0.00409
Cl18 -0.00027 -0.00108 -0.00104
Cl19 0.00000 -0.00086 -0.00039
Cl20 0.00020 -0.00002 -0.00021
Cl21 0.00150 0.00714 0.00233
Cl22 0.00030 0.00036 -0.00213
Cl23 0.00089 0.00376 -0.00516
Cl24 -0.00007 -0.00035 0.00023
Cl25 -0.00641 0.00183 0.01009
Cl26 0.01063 -0.10131 -0.00777
Cl27 0.00011 0.00010 -0.00082
Cl28 0.00006 0.00032 0.00005
Cl29 -0.00039 -0.00001 -0.00592
Cl30 0.00600 0.01170 -0.00375
Cl31 -0.00018 0.00012 -0.00085
Cl32 0.00045 0.00027 0.00006
V1 -0.00106 -0.00077 -0.00042
V2 -0.00254 -0.00394 -0.00153
V3 -0.00104 0.00015 0.00257
V4 -0.00792 0.05684 0.00865
Mn1 0.00037 0.00055 0.00077
Mn2 0.00040 0.00056 0.00125
Mn3 -0.00054 -0.00084 0.00035
Mn4 -0.00029 -0.00085 0.00066
Fe1 -0.00062 0.00016 -0.00184
Fe2 -0.00278 -0.00387 -0.00145
Fe3 0.00076 -0.00026 0.00439
Fe4 -0.00162 0.00908 0.00235

Cl26 moved by 0.00148 -0.01493 0.00001; energy -79916.252661
Cl1 0.00147 -0.00259 -0.00161
Cl2 -0.00006 -0.00089 -0.00049
Cl3 0.00007 -0.00052 -0.00038
Cl4 0.00024 -0.00037 0.00057
Cl5 -0.00282 -0.00081 0.00030
Cl6 -0.00003 -0.00042 -0.00044
Cl7 -0.00142 -0.00085 -0.00119
Cl8 0.00007 -0.00062 0.00047
Cl9 -0.00092 -0.00200 0.00034
Cl10 -0.00058 -0.00186 0.00035
Cl11 0.00005 -0.00032 -0.00019
Cl12 0.00042 0.00043 0.00082
Cl13 -0.00034 -0.00010 -0.00093
Cl14 -0.00457 -0.00630 -0.00192
Cl15 0.00001 0.00013 -0.00033
Cl16 0.00028 0.00042 0.00087
Cl17 0.00444 -0.00572 0.00443
Cl18 0.00029 0.00109 0.00101
Cl19 0.00019 0.00086 0.00077
Cl20 0.00044 0.00037 -0.00065
Cl21 -0.00062 -0.00724 -0.00319
Cl22 -0.00089 -0.00016 0.00232
Cl23 -0.00135 -0.00339 0.00504
Cl24 0.00015 0.00080 -0.00023
Cl25 0.00620 -0.00240 -0.01029
Cl26 -0.01122 0.10578 0.00909
Cl27 -0.00029 -0.00012 0.00060
Cl28 -0.00015 -0.00022 -0.00015
Cl29 0.00101 -0.00011 0.00648
Cl30 -0.00568 -0.01153 0.00355
Cl31 -0.00023 -0.00031 0.00069
Cl32 0.00005 -0.00022 -0.00025
V1 -0.00050 0.00041 0.00145
V2 0.00276 0.00462 0.00090
V3 0.00019 0.00025 -0.00296
V4 0.00961 -0.06086 -0.01018
Mn1 -0.00056 -0.00108 -0.00062
Mn2 -0.00038 -0.00059 -0.00031
Mn3 0.00029 0.00086 -0.00030
Mn4 0.00021 0.00026 0.00019
Fe1 0.00041 -0.00008 0.00203
Fe2 0.00279 0.00369 0.00132
Fe3 -0.00082 0.00044 -0.00402
Fe4 0.00181 -0.00875 -0.00298

Cl26 moved by -0.00327 -0.00207 0.01449; energy -79916.252667
Cl1 -0.00119 0.00046 -0.00066
Cl2 0.00015 -0.00015 0.00012
Cl3 0.00013 -0.00021 -0.00006
Cl4 0.00021 -0.00079 0.00078
Cl5 -0.00744 -0.00260 -0.00157
Cl6 0.00023 -0.00034 -0.00022
Cl7 0.00050 0.00029 -0.00067
Cl8 0.00022 -0.00043 0.00038
Cl9 -0.00028 -0.00077 -0.00015
Cl10 -0.00021 -0.00056 -0.00034
Cl11 0.00005 -0.00022 0.00033
Cl12 0.00056 0.00027 0.00164
Cl13 -0.00036 0.00007 -0.00052
Cl14 -0.00108 -0.00157 0.00041
Cl15 -0.00004 0.00017 0.00055
Cl16 0.00043 0.00007 0.00100
Cl17 0.00163 -0.00418 0.00111
Cl18 0.00143 -0.00067 0.00326
Cl19 0.00040 0.00080 0.00097
Cl20 0.00026 0.00060 -0.00017
Cl21 0.00065 -0.00140 -0.00332
Cl22 -0.00096 -0.00009 0.00348
Cl23 -0.00052 -0.00572 0.00287
Cl24 -0.00148 0.00092 0.00196
Cl25 -0.00642 0.01469 0.00637
Cl26 0.04771 0.00752 -0.09564
Cl27 -0.00031 -0.00046 0.00133
Cl28 -0.00002 -0.00009 0.00037
Cl29 0.00296 -0.00278 0.01531
Cl30 -0.00266 -0.00824 0.00012
Cl31 -0.00019 -0.00039 0.00091
Cl32 0.00035 -0.00007 0.00029
V1 -0.00056 -0.00022 0.00018
V2 0.00116 0.00218 0.00034
V3 0.00052 0.00087 -0.00420
V4 -0.00520 0.01250 0.01810
Mn1 -0.00091 -0.00032 -0.00237
Mn2 -0.00049 -0.00050 -0.00131
Mn3 -0.00014 0.00038 -0.00100
Mn4 -0.00003 0.00035 -0.00094
Fe1 -0.00003 -0.00086 -0.00038
Fe2 0.00177 0.00171 0.00324
Fe3 -0.00144 0.00228 -0.00281
Fe4 -0.02934 -0.01250 0.05090

Cl26 moved by 0.00327 0.00207 -0.01449; energy -79916.252636
Cl1 0.00098 -0.00057 0.00058
Cl2 0.00006 0.00004 -0.00025
Cl3 0.00018 0.00032 -0.00030
Cl4 0.00035 0.00110 -0.00044
Cl5 0.00757 0.00270 0.00149
Cl6 0.00024 0.00009 0.00080
Cl7 -0.00070 -0.00039 0.00054
Cl8 0.00006 0.00093 -0.00039
Cl9 -0.00022 0.00057 0.00019
Cl10 0.00031 0.00092 0.00040
Cl11 -0.00006 -0.00017 -0.00072
Cl12 -0.00029 -0.00008 -0.00168
Cl13 0.00066 -0.00001 -0.00010
Cl14 0.00025 0.00095 0.00068
Cl15 -0.00009 0.00000 -0.00098
Cl16 -0.00037 0.00016 -0.00107
Cl17 -0.00178 0.00333 -0.00093
Cl18 -0.00136 0.00063 -0.00317
Cl19 -0.00021 -0.00082 -0.00060
Cl20 0.00038 -0.00027 -0.00069
Cl21 0.00024 0.00148 0.00261
Cl22 0.00039 0.00029 -0.00336
Cl23 0.00010 0.00597 -0.00306
Cl24 0.00148 -0.00045 -0.00188
Cl25 0.00632 -0.01552 -0.00656
Cl26 -0.05063 -0.00970 0.10014
Cl27 0.00013 0.00045 -0.00157
Cl28 -0.00007 0.00020 -0.00046
Cl29 -0.00249 0.00280 -0.01528
Cl30 0.00287 0.00830 -0.00017
Cl31 -0.00022 0.00020 -0.00108
Cl32 0.00014 0.00013 -0.00048
V1 -0.00101 -0.00014 0.00081
V2 -0.00105 -0.00158 -0.00096
V3 -0.00140 -0.00048 0.00387
V4 0.00629 -0.01132 -0.01853
Mn1 0.00072 -0.00021 0.00253
Mn2 0.00051 0.00048 0.00226
Mn3 -0.00011 -0.00037 0.00106
Mn4 -0.00005 -0.00095 0.00180
Fe1 -0.00018 0.00090 0.00058
Fe2 -0.00176 -0.00198 -0.00337
Fe3 0.00138 -0.00215 0.00323
Fe4 0.03245 0.01420 -0.05547

Cl27 moved by 0.01500 0.00006 0.00003; energy -79916.252906
Cl1 -0.00023 -0.00018 -0.00001
Cl2 -0.00035 -0.00029 -0.00010
Cl3 0.00173 0.00422 0.00180
Cl4 0.00043 -0.00417 -0.00504
Cl5 0.00005 0.00002 0.00008
Cl6 0.00045 0.00000 0.00061
Cl7 -0.00017 -0.00005 -0.00001
Cl8 0.00038 0.00052 -0.00020
Cl9 -0.00026 -0.00019 0.00005
Cl10 0.00003 0.00009 0.00010
Cl11 0.00022 0.00006 -0.00035
Cl12 0.01534 0.00402 -0.00591
Cl13 0.00010 0.00005 0.00008
Cl14 -0.00037 -0.00017 0.00052
Cl15 0.00257 -0.00627 0.00236
Cl16 0.00175 0.00338 0.00168
Cl17 0.00001 -0.00041 0.00001
Cl18 0.00210 -0.00026 -0.00147
Cl19 -0.00022 0.00353 -0.00126
Cl20 0.00026 0.00082 -0.00045
Cl21 0.00045 0.00003 -0.00026
Cl22 -0.00125 -0.00090 0.00410
Cl23 -0.00016 0.00022 -0.00015
Cl24 -0.00078 -0.00067 0.00177
Cl25 -0.00022 -0.00024 0.00002
Cl26 -0.00022 -0.00016 -0.00005
Cl27 -0.07223 0.00389 0.02251
Cl28 -0.00013 0.00042 -0.00003
Cl29 -0.00122 0.00056 -0.00432
Cl30 -0.00013 0.00001 -0.00002
Cl31 0.00078 -0.00153 -0.00078
Cl32 -0.00019 0.00238 -0.00200
V1 -0.00035 -0.00225 0.00010
V2 -0.00003 0.00033 -0.00068
V3 0.02658 0.00570 -0.02104
V4 0.00052 0.00013 -0.00033
Mn1 0.01775 -0.00083 0.00999
Mn2 -0.00055 -0.00143 0.00055
Mn3 0.00006 -0.00049 0.00024
Mn4 0.00382 -0.01107 -0.00138
Fe1 0.00171 0.00071 -0.00035
Fe2 0.00015 -0.00001 -0.00008
Fe3 -0.00084 0.00020 0.00043
Fe4 0.00267 0.00027 -0.00071

Cl27 moved by -0.01500 -0.00006 -0.00003; energy -79916.252902
Cl1 0.00001 0.00007 -0.00006
Cl2 0.00056 0.00017 -0.00002
Cl3 -0.00142 -0.00407 -0.00215
Cl4 0.00021 0.00449 0.00536
Cl5 -0.00002 0.00008 -0.00022
Cl6 0.00002 -0.00024 -0.00004
Cl7 -0.00004 -0.00005 -0.00012
Cl8 -0.00010 -0.00003 0.00019
Cl9 -0.00024 -0.00003 -0.00001
Cl10 0.00006 0.00026 -0.00003
Cl11 -0.00023 -0.00045 -0.00004
Cl12 -0.01533 -0.00397 0.00616
Cl13 0.00019 0.00001 -0.00072
Cl14 -0.00039 -0.00041 0.00050
Cl15 -0.00274 0.00654 -0.00282
Cl16 -0.00170 -0.00318 -0.00176
Cl17 -0.00012 -0.00039 0.00021
Cl18 -0.00199 0.00023 0.00140
Cl19 0.00044 -0.00355 0.00162
Cl20 0.00038 -0.00047 -0.00042
Cl21 0.00039 -0.00005 -0.00042
Cl22 0.00062 0.00112 -0.00398
Cl23 -0.00021 0.00015 -0.00010
Cl24 0.00084 0.00112 -0.00172
Cl25 -0.00004 -0.00027 -0.00001
Cl26 0.00025 -0.00051 0.00046
Cl27 0.07350 -0.00341 -0.02277
Cl28 0.00004 -0.00033 -0.00006
Cl29 0.00183 -0.00065 0.00485
Cl30 0.00031 -0.00007 -0.00004
Cl31 -0.00118 0.00132 0.00060
Cl32 0.00067 -0.00231 0.00182
V1 -0.00120 0.00188 0.00091
V2 0.00018 0.00029 0.00014
V3 -0.02765 -0.00559 0.02156
V4 0.00052 0.00071 -0.00040
Mn1 -0.01911 0.00029 -0.01086
Mn2 0.00055 0.00140 0.00040
Mn3 -0.00030 0.00051 -0.00019
Mn4 -0.00375 0.01031 0.00218
Fe1 -0.00192 -0.00063 0.00053
Fe2 -0.00013 -0.00024 -0.00005
Fe3 0.00081 -0.00011 -0.00003
Fe4 -0.00255 0.00005 0.00010

Cl27 moved by -0.00148 0.01493 -0.00001; energy -79916.252874
Cl1 -0.00022 -0.00004 -0.00075
Cl2 0.00014 0.00076 -0.00012
Cl3 0.00322 0.00453 0.00270
Cl4 -0.00610 0.00054 0.01315
Cl5 -0.00030 -0.00051 -0.00060
Cl6 0.00039 0.00017 0.00048
Cl7 -0.00022 0.00004 -0.00086
Cl8 0.00030 0.00141 0.00019
Cl9 -0.00034 -0.00011 0.00004
Cl10 0.00006 0.00029 0.00002
Cl11 0.00022 0.00090 -0.00026
Cl12 0.00206 -0.00112 -0.00023
Cl13 0.00022 0.00015 0.00011
Cl14 -0.00027 0.00000 0.00064
Cl15 -0.00675 0.00511 -0.00581
Cl16 0.00300 0.00257 0.00243
Cl17 -0.00004 -0.00036 0.00029
Cl18 -0.00009 -0.00047 0.00022
Cl19 0.00557 0.01063 -0.00616
Cl20 0.00071 0.00178 -0.00050
Cl21 0.00055 0.00025 -0.00019
Cl22 -0.00111 0.00024 -0.00256
Cl23 -0.00001 0.00018 -0.00005
Cl24 -0.00010 -0.00101 -0.00112
Cl25 -0.00003 -0.00006 -0.00023
Cl26 0.00009 -0.00023 -0.00022
Cl27 0.01107 -0.07655 -0.00223
Cl28 0.00042 0.00162 0.00011
Cl29 0.00121 0.00031 -0.00229
Cl30 -0.00003 -0.00068 -0.00046
Cl31 -0.00158 0.00345 0.00115
Cl32 0.00122 0.00474 -0.00487
V1 -0.00076 -0.00370 -0.00036
V2 -0.00028 -0.00016 -0.00074
V3 -0.00152 0.01174 0.00242
V4 0.00020 -0.00005 -0.00028
Mn1 -0.00435 0.00436 -0.00405
Mn2 -0.00197 -0.00201 -0.00016
Mn3 -0.00058 -0.00282 0.00016
Mn4 -0.00369 0.03304 0.00567
Fe1 0.00004 -0.00012 0.00391
Fe2 0.00035 0.00038 0.00090
Fe3 -0.00096 0.00012 -0.00134
Fe4 0.00028 0.00068 0.00187

Cl27 moved by 0.00148 -0.01493 0.00001; energy -79916.252887
Cl1 0.00000 -0.00008 0.00067
Cl2 0.00007 -0.00088 0.00000
Cl3 -0.00285 -0.00436 -0.00302
Cl4 0.00658 -0.00023 -0.01262
Cl5 0.00032 0.00060 0.00045
Cl6 0.00008 -0.00040 0.00009
Cl7 0.00002 -0.00014 0.00072
Cl8 -0.00003 -0.00091 -0.00020
Cl9 -0.00016 -0.00011 0.00000
Cl10 0.00003 0.00006 0.00005
Cl11 -0.00023 -0.00128 -0.00013
Cl12 -0.00168 0.00136 0.00016
Cl13 0.00008 -0.00009 -0.00074
Cl14 -0.00049 -0.00057 0.00039
Cl15 0.00645 -0.00485 0.00527
Cl16 -0.00299 -0.00236 -0.00253
Cl17 -0.00007 -0.00043 -0.00007
Cl18 0.00012 0.00046 -0.00023
Cl19 -0.00554 -0.01098 0.00678
Cl20 -0.00007 -0.00143 -0.00036
Cl21 0.00029 -0.00026 -0.00049
Cl22 0.00051 -0.00002 0.00268
Cl23 -0.00037 0.00019 -0.00019
Cl24 0.00016 0.00144 0.00116
Cl25 -0.00024 -0.00045 0.00024
Cl26 -0.00006 -0.00043 0.00062
Cl27 -0.01106 0.07385 0.00144
Cl28 -0.00051 -0.00153 -0.00020
Cl29 -0.00059 -0.00041 0.00272
Cl30 0.00020 0.00061 0.00040
Cl31 0.00125 -0.00376 -0.00137
Cl32 -0.00070 -0.00459 0.00458
V1 -0.00080 0.00333 0.00137
V2 0.00042 0.00077 0.00020
V3 0.00079 -0.01123 -0.00290
V4 0.00084 0.00088 -0.00045
Mn1 0.00423 -0.00491 0.00421
Mn2 0.00201 0.00195 0.00112
Mn3 0.00034 0.00282 -0.00010
Mn4 0.00341 -0.03077 -0.00426
Fe1 -0.00025 0.00020 -0.00370
Fe2 -0.00033 -0.00063 -0.00102
Fe3 0.00094 -0.00006 0.00173
Fe4 -0.00012 -0.00035 -0.00246

Cl27 moved by -0.00327 -0.00207 0.01449; energy -79916.252734
Cl1 0.00018 -0.00050 0.00168
Cl2 0.00021 -0.00083 -0.00005
Cl3 0.00009 -0.00005 -0.00096
Cl4 -0.00554 0.01044 0.00720
Cl5 0.00073 0.00074 0.00106
Cl6 -0.00021 -0.00011 0.00030
Cl7 0.00030 -0.00040 0.00160
Cl8 0.00015 0.00029 0.00027
Cl9 -0.00050 -0.00002 0.00080
Cl10 -0.00009 0.00018 0.00053
Cl11 -0.00023 -0.00043 -0.00134
Cl12 -0.00536 -0.00078 -0.00365
Cl13 0.00034 -0.00006 -0.00030
Cl14 -0.00017 -0.00040 0.00087
Cl15 0.00297 -0.00396 0.00071
Cl16 0.00219 0.00304 0.00025
Cl17 0.00016 -0.00053 0.00134
Cl18 -0.00166 0.00167 0.00235
Cl19 -0.00313 -0.00889 0.00068
Cl20 0.00020 -0.00062 -0.00072
Cl21 0.00061 0.00002 -0.00013
Cl22 0.00190 -0.00102 0.00696
Cl23 -0.00006 0.00002 0.00097
Cl24 0.00109 -0.00384 0.00771
Cl25 -0.00043 -0.00117 0.00094
Cl26 -0.00026 -0.00111 0.00160
Cl27 0.03861 0.01040 -0.08929
Cl28 -0.00004 0.00000 -0.00100
Cl29 -0.00255 -0.00101 0.00768
Cl30 0.00071 0.00076 0.00086
Cl31 -0.00088 0.00100 -0.00057
Cl32 -0.00034 -0.00461 0.00220
V1 -0.00069 0.00075 0.00188
V2 0.00003 0.00016 -0.00125
V3 -0.02320 -0.00989 0.04795
V4 0.00045 0.00141 -0.00300
Mn1 -0.00169 -0.00230 0.00394
Mn2 0.00133 0.00093 0.00414
Mn3 0.00001 0.00121 0.00140
Mn4 -0.00122 0.00678 0.00797
Fe1 -0.00116 0.00391 -0.00297
Fe2 -0.00081 -0.00068 -0.00355
Fe3 -0.00075 -0.00127 -0.00144
Fe4 -0.00126 0.00077 -0.00565

Cl27 moved by 0.00327 0.00207 -0.01449; energy -79916.252758
Cl1 -0.00039 0.00039 -0.00174
Cl2 0.00000 0.00071 -0.00007
Cl3 0.00018 0.00009 0.00055
Cl4 0.00602 -0.00989 -0.00676
Cl5 -0.00070 -0.00064 -0.00120
Cl6 0.00067 -0.00012 0.00026
Cl7 -0.00050 0.00030 -0.00171
Cl8 0.00013 0.00021 -0.00027
Cl9 0.00000 -0.00019 -0.00075
Cl10 0.00018 0.00017 -0.00047
Cl11 0.00022 0.00004 0.00094
Cl12 0.00569 0.00102 0.00356
Cl13 -0.00005 0.00012 -0.00035
Cl14 -0.00059 -0.00018 0.00016
Cl15 -0.00307 0.00409 -0.00107
Cl16 -0.00213 -0.00280 -0.00029
Cl17 -0.00027 -0.00027 -0.00111
Cl18 0.00180 -0.00170 -0.00246
Cl19 0.00327 0.00865 -0.00028
Cl20 0.00044 0.00096 -0.00015
Cl21 0.00023 -0.00003 -0.00054
Cl22 -0.00247 0.00120 -0.00672
Cl23 -0.00032 0.00036 -0.00120
Cl24 -0.00109 0.00438 -0.00789
Cl25 0.00016 0.00065 -0.00092
Cl26 0.00029 0.00043 -0.00118
Cl27 -0.03622 -0.00935 0.08530
Cl28 -0.00004 0.00009 0.00090
Cl29 0.00312 0.00091 -0.00697
Cl30 -0.00052 -0.00082 -0.00091
Cl31 0.00046 -0.00118 0.00041
Cl32 0.00085 0.00474 -0.00239
V1 -0.00087 -0.00106 -0.00085
V2 0.00012 0.00045 0.00072
V3 0.02010 0.00928 -0.04452
V4 0.00059 -0.00055 0.00225
Mn1 0.00131 0.00175 -0.00391
Mn2 -0.00128 -0.00100 -0.00318
Mn3 -0.00025 -0.00120 -0.00135
Mn4 0.00114 -0.00744 -0.00716
Fe1 0.00095 -0.00388 0.00309
Fe2 0.00082 0.00041 0.00340
Fe3 0.00072 0.00136 0.00180
Fe4 0.00132 -0.00045 0.00502

Cl28 moved by 0.01500 0.00006 0.00003; energy -79916.252783
Cl1 -0.00018 -0.00007 0.00045
Cl2 0.00058 0.00037 0.00341
Cl3 0.00484 -0.00981 0.00315
Cl4 0.00075 0.00347 -0.00122
Cl5 0.00005 0.00006 -0.00003
Cl6 0.00321 0.00034 0.00092
Cl7 -0.00003 -0.00008 0.00044
Cl8 0.00001 0.00027 0.00002
Cl9 -0.00034 -0.00030 0.00036
Cl10 0.00022 -0.00010 0.00052
Cl11 0.01532 0.00367 -0.00276
Cl12 0.00060 0.00045 -0.00010
Cl13 -0.00093 -0.00151 0.00520
Cl14 -0.00006 -0.00022 0.00056
Cl15 0.00174 0.00342 0.00312
Cl16 0.00007 0.00054 -0.00023
Cl17 0.00000 -0.00040 0.00029
Cl18 0.00013 0.00040 0.00015
Cl19 0.00085 -0.00081 0.00029
Cl20 0.00253 0.00479 0.00252
Cl21 0.00047 0.00005 0.00010
Cl22 -0.00076 0.00019 -0.00010
Cl23 -0.00020 0.00021 0.00004
Cl24 -0.00026 0.00044 0.00024
Cl25 -0.00015 -0.00004 0.00010
Cl26 -0.00001 -0.00023 0.00024
Cl27 -0.00017 0.00047 -0.00007
Cl28 -0.08942 0.00902 -0.01111
Cl29 0.00038 0.00020 -0.00020
Cl30 0.00010 -0.00013 0.00003
Cl31 -0.00073 0.00128 -0.00100
Cl32 -0.00047 -0.00228 -0.00249
V1 0.04756 0.00116 0.01678
V2 -0.00199 0.00026 -0.00202
V3 -0.00016 -0.00093 -0.00010
V4 0.00035 0.00013 -0.00078
Mn1 -0.00014 -0.00170 -0.00007
Mn2 -0.00086 -0.00244 0.00073
Mn3 0.01071 0.00329 -0.01375
Mn4 0.00487 -0.01261 -0.00086
Fe1 0.00125 -0.00088 -0.00169
Fe2 0.00006 0.00033 -0.00091
Fe3 0.00002 -0.00028 0.00002
Fe4 0.00022 0.00000 -0.00021

Cl28 moved by -0.01500 -0.00006 -0.00003; energy -79916.252798
Cl1 -0.00004 -0.00005 -0.00051
Cl2 -0.00031 -0.00047 -0.00350
Cl3 -0.00455 0.00948 -0.00345
Cl4 -0.00016 -0.00311 0.00152
Cl5 -0.00001 0.00004 -0.00011
Cl6 -0.00297 -0.00055 -0.00053
Cl7 -0.00017 -0.00002 -0.00056
Cl8 0.00025 0.00021 -0.00002
Cl9 -0.00016 0.00008 -0.00031
Cl10 -0.00010 0.00044 -0.00044
Cl11 -0.01512 -0.00386 0.00209
Cl12 -0.00031 -0.00025 0.00006
Cl13 0.00116 0.00144 -0.00547
Cl14 -0.00068 -0.00036 0.00046
Cl15 -0.00185 -0.00329 -0.00357
Cl16 -0.00001 -0.00030 0.00015
Cl17 -0.00010 -0.00040 -0.00006
Cl18 -0.00011 -0.00041 -0.00018
Cl19 -0.00063 0.00082 0.00010
Cl20 -0.00189 -0.00441 -0.00331
Cl21 0.00038 -0.00006 -0.00078
Cl22 0.00017 0.00001 0.00026
Cl23 -0.00018 0.00017 -0.00028
Cl24 0.00033 0.00003 -0.00023
Cl25 -0.00012 -0.00046 -0.00008
Cl26 0.00004 -0.00044 0.00017
Cl27 0.00000 -0.00046 -0.00016
Cl28 0.08656 -0.00911 0.00962
Cl29 0.00023 -0.00027 0.00064
Cl30 0.00008 0.00006 -0.00008
Cl31 0.00027 -0.00149 0.00081
Cl32 0.00092 0.00236 0.00237
V1 -0.04606 -0.00111 -0.01397
V2 0.00187 0.00031 0.00150
V3 -0.00070 0.00129 -0.00023
V4 0.00070 0.00071 0.00004
Mn1 -0.00005 0.00116 0.00023
Mn2 0.00088 0.00232 0.00021
Mn3 -0.01081 -0.00310 0.01331
Mn4 -0.00506 0.01202 0.00174
Fe1 -0.00150 0.00092 0.00184
Fe2 -0.00004 -0.00056 0.00075
Fe3 -0.00004 0.00036 0.00036
Fe4 -0.00005 0.00033 -0.00041

Cl28 moved by -0.00148 0.01493 -0.00001; energy -79916.252873
Cl1 0.00003 -0.00020 0.00026
Cl2 -0.00075 -0.00241 -0.00229
Cl3 -0.01270 0.00309 -0.00601
Cl4 0.00188 0.00716 -0.00290
Cl5 0.00004 0.00016 -0.00006
Cl6 -0.00044 -0.00204 -0.00008
Cl7 -0.00010 -0.00029 0.00021
Cl8 0.00031 0.00038 -0.00041
Cl9 -0.00012 -0.00038 -0.00002
Cl10 0.00011 -0.00013 0.00018
Cl11 0.00245 -0.00129 -0.00039
Cl12 0.00043 0.00102 0.00011
Cl13 -0.00018 -0.00028 0.00043
Cl14 -0.00032 -0.00035 0.00048
Cl15 0.00302 0.00255 0.00405
Cl16 0.00042 0.00067 -0.00006
Cl17 0.00004 -0.00029 -0.00024
Cl18 0.00031 0.00127 0.00009
Cl19 -0.00043 0.00387 0.00117
Cl20 0.00662 0.00442 0.00436
Cl21 0.00039 0.00001 -0.00039
Cl22 -0.00041 0.00029 -0.00019
Cl23 -0.00027 0.00030 -0.00048
Cl24 0.00005 0.00055 0.00023
Cl25 -0.00012 0.00003 -0.00015
Cl26 0.00004 -0.00008 0.00010
Cl27 0.00029 0.00157 0.00015
Cl28 0.01778 -0.07512 -0.00294
Cl29 0.00040 0.00046 -0.00020
Cl30 0.00008 0.00005 0.00002
Cl31 0.00230 0.00521 -0.00391
Cl32 -0.00172 0.00099 0.00730
V1 -0.00901 0.01823 -0.00517
V2 -0.00059 0.00047 -0.00060
V3 -0.00042 -0.00486 -0.00065
V4 0.00044 0.00014 0.00003
Mn1 -0.00073 -0.00215 -0.00059
Mn2 -0.00152 -0.00208 0.00059
Mn3 -0.00100 0.00332 0.00339
Mn4 -0.00443 0.03465 0.00464
Fe1 -0.00121 0.00235 -0.00212
Fe2 -0.00012 0.00018 -0.00020
Fe3 -0.00088 -0.00098 0.00223
Fe4 0.00009 -0.00047 0.00004

Cl28 moved by 0.00148 -0.01493 0.00001; energy -79916.252855
Cl1 -0.00025 0.00009 -0.00033
Cl2 0.00098 0.00230 0.00220
Cl3 0.01330 -0.00311 0.00576
Cl4 -0.00135 -0.00698 0.00330
Cl5 -0.00001 -0.00007 -0.00008
Cl6 0.00088 0.00182 0.00058
Cl7 -0.00010 0.00019 -0.00034
Cl8 -0.00005 0.00011 0.00042
Cl9 -0.00038 0.00017 0.00006
Cl10 -0.00002 0.00048 -0.00012
Cl11 -0.00255 0.00085 -0.00001
Cl12 -0.00016 -0.00083 -0.00014
Cl13 0.00046 0.00036 -0.00107
Cl14 -0.00045 -0.00023 0.00054
Cl15 -0.00320 -0.00241 -0.00453
Cl16 -0.00035 -0.00045 0.00000
Cl17 -0.00015 -0.00051 0.00047
Cl18 -0.00029 -0.00128 -0.00012
Cl19 0.00059 -0.00378 -0.00078
Cl20 -0.00584 -0.00398 -0.00510
Cl21 0.00045 -0.00002 -0.00029
Cl22 -0.00017 -0.00009 0.00036
Cl23 -0.00011 0.00008 0.00023
Cl24 0.00002 -0.00008 -0.00022
Cl25 -0.00015 -0.00054 0.00016
Cl26 -0.00001 -0.00060 0.00031
Cl27 -0.00046 -0.00157 -0.00038
Cl28 -0.01817 0.07835 0.00334
Cl29 0.00022 -0.00054 0.00066
Cl30 0.00010 -0.00012 -0.00008
Cl31 -0.00265 -0.00530 0.00364
Cl32 0.00225 -0.00092 -0.00758
V1 0.00730 -0.01852 0.00611
V2 0.00073 0.00013 0.00010
V3 -0.00047 0.00526 0.00032
V4 0.00061 0.00071 -0.00076
Mn1 0.00054 0.00163 0.00075
Mn2 0.00153 0.00208 0.00036
Mn3 0.00072 -0.00332 -0.00330
Mn4 0.00463 -0.03847 -0.00433
Fe1 0.00099 -0.00231 0.00231
Fe2 0.00014 -0.00044 0.00008
Fe3 0.00084 0.00107 -0.00182
Fe4 0.00007 0.00080 -0.00067

Cl28 moved by -0.00327 -0.00207 0.01449; energy -79916.253000
Cl1 0.00018 -0.00012 0.00125
Cl2 0.00412 0.00189 0.00749
Cl3 0.00314 -0.00296 -0.00175
Cl4 -0.00034 -0.00447 0.00097
Cl5 0.00022 0.00019 0.00026
Cl6 0.00103 -0.00016 0.00297
Cl7 0.00023 0.00003 0.00130
Cl8 -0.00040 -0.00095 0.00067
Cl9 -0.00049 -0.00081 0.00075
Cl10 -0.00034 -0.00063 0.00143
Cl11 -0.00991 -0.00146 -0.00527
Cl12 -0.00004 0.00002 -0.00086
Cl13 0.00497 -0.00060 0.00641
Cl14 0.00012 0.00020 0.00109
Cl15 0.00089 0.00152 -0.00054
Cl16 -0.00025 -0.00004 -0.00042
Cl17 0.00008 -0.00057 0.00110
Cl18 -0.00013 -0.00027 0.00006
Cl19 0.00001 -0.00010 -0.00018
Cl20 0.00296 0.00384 -0.00088
Cl21 0.00121 0.00039 0.00048
Cl22 -0.00034 0.00002 0.00040
Cl23 -0.00004 0.00005 0.00088
Cl24 0.00035 0.00100 0.00004
Cl25 -0.00026 -0.00021 0.00043
Cl26 -0.00013 -0.00031 0.00060
Cl27 -0.00010 -0.00017 -0.00108
Cl28 0.00735 0.00419 -0.05946
Cl29 0.00046 -0.00025 0.00055
Cl30 0.00034 0.00002 0.00031
Cl31 -0.00229 -0.00584 0.00152
Cl32 -0.00142 0.00710 0.00610
V1 0.00143 -0.00388 0.01788
V2 -0.00198 0.00097 -0.00466
V3 -0.00090 0.00210 0.00116
V4 0.00006 0.00007 -0.00251
Mn1 0.00012 -0.00057 0.00136
Mn2 0.00032 0.00063 0.00357
Mn3 -0.00786 -0.00196 0.01842
Mn4 -0.00021 0.00344 0.00641
Fe1 -0.00217 -0.00311 -0.00238
Fe2 -0.00023 0.00067 -0.00276
Fe3 0.00037 0.00111 -0.00162
Fe4 -0.00011 0.00003 -0.00146

Cl28 moved by 0.00327 0.00207 -0.01449; energy -79916.252990
Cl1 -0.00040 0.00000 -0.00132
Cl2 -0.00400 -0.00203 -0.00780
Cl3 -0.00290 0.00308 0.00132
Cl4 0.00090 0.00475 -0.00065
Cl5 -0.00020 -0.00010 -0.00040
Cl6 -0.00066 -0.00008 -0.00240
Cl7 -0.00044 -0.00013 -0.00143
Cl8 0.00066 0.00144 -0.00066
Cl9 -0.00001 0.00059 -0.00071
Cl10 0.00044 0.00098 -0.00136
Cl11 0.01000 0.00108 0.00491
Cl12 0.00032 0.00017 0.00083
Cl13 -0.00454 0.00064 -0.00684
Cl14 -0.00088 -0.00078 -0.00006
Cl15 -0.00101 -0.00134 0.00016
Cl16 0.00031 0.00027 0.00036
Cl17 -0.00018 -0.00022 -0.00088
Cl18 0.00016 0.00026 -0.00009
Cl19 0.00019 0.00009 0.00055
Cl20 -0.00232 -0.00351 0.00000
Cl21 -0.00036 -0.00040 -0.00115
Cl22 -0.00024 0.00019 -0.00023
Cl23 -0.00034 0.00033 -0.00112
Cl24 -0.00028 -0.00055 -0.00003
Cl25 -0.00001 -0.00030 -0.00042
Cl26 0.00016 -0.00036 -0.00020
Cl27 -0.00007 0.00017 0.00086
Cl28 -0.00870 -0.00466 0.06125
Cl29 0.00016 0.00018 -0.00010
Cl30 -0.00017 -0.00009 -0.00036
Cl31 0.00190 0.00577 -0.00172
Cl32 0.00196 -0.00719 -0.00638
V1 -0.00275 0.00361 -0.01671
V2 0.00207 -0.00036 0.00413
V3 0.00003 -0.00173 -0.00149
V4 0.00098 0.00077 0.00178
Mn1 -0.00031 0.00003 -0.00121
Mn2 -0.00031 -0.00066 -0.00264
Mn3 0.00863 0.00242 -0.02032
Mn4 0.00011 -0.00390 -0.00553
Fe1 0.00197 0.00320 0.00255
Fe2 0.00025 -0.00091 0.00264
Fe3 -0.00040 -0.00103 0.00201
Fe4 0.00028 0.00030 0.00085

Cl29 moved by 0.01500 0.00006 0.00003; energy -79916.252616
Cl1 0.00008 0.00023 0.00035
Cl2 0.00013 0.00007 0.00006
Cl3 0.00009 0.00033 -0.00011
Cl4 -0.00044 0.00185 0.00005
Cl5 0.00472 0.00126 -0.00010
Cl6 0.00017 -0.00004 0.00020
Cl7 -0.00003 -0.00001 0.00007
Cl8 0.00013 0.00028 0.00007
Cl9 0.00068 -0.00166 -0.00110
Cl10 0.00037 0.00062 -0.00025
Cl11 -0.00002 -0.00011 0.00002
Cl12 -0.00055 -0.00024 0.00458
Cl13 0.00030 0.00007 -0.00058
Cl14 -0.00084 0.00048 -0.00001
Cl15 -0.00024 0.00007 -0.00007
Cl16 -0.00008 0.00016 0.00022
Cl17 -0.00016 -0.00031 0.00029
Cl18 0.00015 0.00001 0.00025
Cl19 0.00003 -0.00260 -0.00187
Cl20 0.00053 0.00172 0.00013
Cl21 0.00010 -0.00013 -0.00042
Cl22 0.01957 0.00328 -0.00975
Cl23 -0.00022 0.00005 0.00005
Cl24 -0.00010 0.00033 0.00012
Cl25 0.00306 -0.00688 0.00289
Cl26 -0.00206 -0.00125 0.00241
Cl27 -0.00163 0.00074 -0.00330
Cl28 0.00003 0.00015 0.00014
Cl29 -0.11203 -0.01042 0.02119
Cl30 0.00294 0.00519 0.00342
Cl31 -0.00013 -0.00006 0.00019
Cl32 0.00030 0.00016 0.00004
V1 -0.00059 -0.00121 0.00058
V2 0.00035 0.00043 0.00015
V3 0.03903 0.01047 -0.03854
V4 0.00226 0.00066 -0.00075
Mn1 0.00106 0.00013 -0.00082
Mn2 0.00041 -0.00085 -0.00073
Mn3 -0.00021 -0.00014 -0.00028
Mn4 -0.00008 -0.00095 -0.00013
Fe1 -0.00009 -0.00024 -0.00043
Fe2 -0.00156 -0.00215 0.00012
Fe3 0.00001 -0.00003 -0.00023
Fe4 0.04459 0.00056 0.02187

Cl29 moved by -0.01500 -0.00006 -0.00003; energy -79916.252624
Cl1 -0.00030 -0.00034 -0.00041
Cl2 0.00009 -0.00019 -0.00018
Cl3 0.00021 -0.00024 -0.00026
Cl4 0.00097 -0.00162 0.00038
Cl5 -0.00473 -0.00113 0.00001
Cl6 0.00030 -0.00019 0.00036
Cl7 -0.00017 -0.00009 -0.00019
Cl8 0.00014 0.00022 -0.00007
Cl9 -0.00119 0.00148 0.00115
Cl10 -0.00028 -0.00027 0.00031
Cl11 0.00001 -0.00028 -0.00041
Cl12 0.00088 0.00044 -0.00463
Cl13 -0.00001 -0.00001 -0.00007
Cl14 0.00008 -0.00106 0.00105
Cl15 0.00010 0.00010 -0.00035
Cl16 0.00014 0.00007 -0.00028
Cl17 0.00005 -0.00049 -0.00006
Cl18 -0.00012 -0.00003 -0.00028
Cl19 0.00013 0.00257 0.00231
Cl20 0.00011 -0.00141 -0.00102
Cl21 0.00075 0.00012 -0.00025
Cl22 -0.01971 -0.00295 0.00956
Cl23 -0.00015 0.00032 -0.00028
Cl24 0.00017 0.00013 -0.00010
Cl25 -0.00326 0.00624 -0.00283
Cl26 0.00206 0.00059 -0.00208
Cl27 0.00143 -0.00075 0.00303
Cl28 -0.00012 -0.00005 -0.00023
Cl29 0.10920 0.00999 -0.02134
Cl30 -0.00276 -0.00518 -0.00343
Cl31 -0.00029 -0.00012 -0.00036
Cl32 0.00020 -0.00010 -0.00022
V1 -0.00098 0.00087 0.00045
V2 -0.00020 0.00017 -0.00067
V3 -0.03957 -0.00973 0.03688
V4 -0.00123 0.00018 0.00001
Mn1 -0.00125 -0.00065 0.00096
Mn2 -0.00041 0.00081 0.00167
Mn3 -0.00004 0.00014 0.00034
Mn4 0.00001 0.00035 0.00095
Fe1 -0.00012 0.00030 0.00059
Fe2 0.00160 0.00187 -0.00027
Fe3 -0.00004 0.00011 0.00060
Fe4 -0.04168 -0.00022 -0.02033

Cl29 moved by -0.00148 0.01493 -0.00001; energy -79916.253190
Cl1 0.00012 -0.00006 -0.00005
Cl2 0.00010 0.00004 -0.00011
Cl3 0.00055 0.00047 -0.00002
Cl4 0.00412 0.00859 -0.00858
Cl5 -0.00063 -0.00039 -0.00029
Cl6 0.00027 -0.00011 0.00040
Cl7 -0.00013 -0.00008 -0.00009
Cl8 0.00016 0.00043 -0.00010
Cl9 -0.00146 0.00262 0.00077
Cl10 0.00020 0.00049 0.00012
Cl11 0.00003 -0.00005 -0.00027
Cl12 -0.00076 -0.00036 -0.00112
Cl13 0.00015 -0.00001 0.00000
Cl14 -0.00005 0.00104 -0.00001
Cl15 -0.00017 0.00014 -0.00074
Cl16 0.00011 -0.00005 -0.00015
Cl17 -0.00006 -0.00034 -0.00043
Cl18 -0.00007 -0.00026 -0.00030
Cl19 -0.00242 0.00270 0.00661
Cl20 0.00067 0.00083 0.00005
Cl21 0.00067 0.00030 -0.00017
Cl22 0.00037 -0.00260 0.00147
Cl23 -0.00013 0.00038 -0.00051
Cl24 0.00008 0.00012 -0.00019
Cl25 -0.00523 0.00592 -0.00397
Cl26 -0.00048 -0.00025 -0.00308
Cl27 0.00066 0.00034 -0.00058
Cl28 0.00018 0.00057 -0.00016
Cl29 0.00132 -0.03464 0.01326
Cl30 0.00467 0.00263 0.00350
Cl31 -0.00028 -0.00006 -0.00023
Cl32 0.00024 0.00014 -0.00030
V1 -0.00080 -0.00088 0.00008
V2 -0.00041 -0.00045 -0.00059
V3 0.00314 0.00779 -0.00821
V4 -0.00074 -0.00068 0.00131
Mn1 -0.00005 0.00001 0.00089
Mn2 -0.00080 0.00046 0.00035
Mn3 -0.00019 -0.00026 0.00024
Mn4 -0.00085 -0.00066 0.00196
Fe1 -0.00018 0.00001 0.00058
Fe2 -0.00108 0.00082 -0.00039
Fe3 -0.00004 -0.00001 0.00082
Fe4 -0.00077 0.00534 -0.00179

Cl29 moved by 0.00148 -0.01493 0.00001; energy -79916.253192
Cl1 -0.00033 -0.00005 -0.00002
Cl2 0.00011 -0.00016 -0.00001
Cl3 -0.00023 -0.00037 -0.00035
Cl4 -0.00343 -0.00803 0.00869
Cl5 0.00064 0.00047 0.00013
Cl6 0.00019 -0.00012 0.00016
Cl7 -0.00007 -0.00002 -0.00003
Cl8 0.00011 0.00007 0.00009
Cl9 0.00089 -0.00272 -0.00069
Cl10 -0.00010 -0.00015 -0.00005
Cl11 -0.00004 -0.00034 -0.00012
Cl12 0.00109 0.00055 0.00111
Cl13 0.00014 0.00007 -0.00064
Cl14 -0.00072 -0.00167 0.00107
Cl15 0.00003 0.00002 0.00030
Cl16 -0.00006 0.00028 0.00009
Cl17 -0.00005 -0.00046 0.00066
Cl18 0.00010 0.00024 0.00028
Cl19 0.00265 -0.00279 -0.00637
Cl20 -0.00004 -0.00050 -0.00093
Cl21 0.00017 -0.00032 -0.00050
Cl22 -0.00110 0.00280 -0.00130
Cl23 -0.00025 -0.00001 0.00028
Cl24 -0.00002 0.00034 0.00020
Cl25 0.00513 -0.00658 0.00409
Cl26 0.00052 -0.00039 0.00346
Cl27 -0.00085 -0.00035 0.00040
Cl28 -0.00027 -0.00046 0.00007
Cl29 -0.00029 0.03460 -0.01292
Cl30 -0.00441 -0.00265 -0.00348
Cl31 -0.00013 -0.00012 0.00007
Cl32 0.00026 -0.00008 0.00011
V1 -0.00076 0.00052 0.00093
V2 0.00055 0.00106 0.00006
V3 -0.00428 -0.00761 0.00821
V4 0.00180 0.00152 -0.00206
Mn1 -0.00014 -0.00053 -0.00076
Mn2 0.00083 -0.00051 0.00059
Mn3 -0.00006 0.00027 -0.00018
Mn4 0.00076 0.00006 -0.00109
Fe1 -0.00003 0.00005 -0.00040
Fe2 0.00109 -0.00106 0.00026
Fe3 0.00001 0.00009 -0.00045
Fe4 0.00058 -0.00499 0.00105

Cl29 moved by -0.00327 -0.00207 0.01449; energy -79916.252554
Cl1 0.00023 -0.00011 0.00162
Cl2 0.00033 0.00023 0.00056
Cl3 -0.00045 -0.00100 -0.00067
Cl4 -0.00163 -0.01049 0.00665
Cl5 -0.00011 0.00170 0.00274
Cl6 0.00031 -0.00009 -0.00112
Cl7 0.00026 -0.00014 0.00144
Cl8 0.00001 0.00027 0.00070
Cl9 -0.00034 0.00162 -0.00003
Cl10 0.00032 0.00094 -0.00018
Cl11 0.00037 0.00016 -0.00004
Cl12 0.00449 0.00096 0.00602
Cl13 0.00003 0.00036 -0.00226
Cl14 -0.00059 -0.00227 0.00113
Cl15 -0.00007 -0.00063 0.00126
Cl16 0.00038 0.00048 0.00154
Cl17 0.00013 -0.00091 0.00197
Cl18 0.00038 0.00053 0.00132
Cl19 -0.00308 0.00552 0.00976
Cl20 0.00092 0.00124 -0.00139
Cl21 0.00021 -0.00058 -0.00075
Cl22 -0.00963 0.00043 -0.00743
Cl23 0.00004 -0.00023 0.00155
Cl24 -0.00018 -0.00026 0.00127
Cl25 0.00262 -0.00510 0.00162
Cl26 0.00330 -0.00594 0.01544
Cl27 -0.00431 -0.00299 0.00637
Cl28 -0.00048 -0.00049 0.00010
Cl29 0.04484 0.02114 -0.10963
Cl30 0.00442 0.00441 0.00274
Cl31 -0.00021 0.00012 0.00135
Cl32 0.00051 -0.00032 0.00111
V1 -0.00087 0.00004 0.00310
V2 0.00038 0.00033 0.00241
V3 -0.03181 -0.00982 0.06376
V4 0.00083 0.00480 -0.00319
Mn1 -0.00058 0.00044 -0.00448
Mn2 -0.00167 -0.00283 -0.00125
Mn3 -0.00031 -0.00022 -0.00133
Mn4 0.00052 0.00241 -0.00203
Fe1 -0.00050 0.00044 -0.00378
Fe2 -0.00199 -0.00260 -0.00266
Fe3 -0.00060 0.00002 -0.00391
Fe4 -0.00640 -0.00159 0.00857

Cl29 moved by 0.00327 0.00207 -0.01449; energy -79916.252517
Cl1 -0.00045 -0.00001 -0.00171
Cl2 -0.00012 -0.00034 -0.00068
Cl3 0.00079 0.00109 0.00033
Cl4 0.00228 0.01100 -0.00616
Cl5 0.00003 -0.00161 -0.00283
Cl6 0.00013 -0.00014 0.00169
Cl7 -0.00047 0.00004 -0.00160
Cl8 0.00026 0.00022 -0.00071
Cl9 -0.00015 -0.00185 0.00005
Cl10 -0.00023 -0.00060 0.00024
Cl11 -0.00038 -0.00054 -0.00033
Cl12 -0.00396 -0.00062 -0.00599
Cl13 0.00026 -0.00029 0.00162
Cl14 -0.00018 0.00164 -0.00009
Cl15 -0.00011 0.00080 -0.00176
Cl16 -0.00037 -0.00024 -0.00158
Cl17 -0.00023 0.00011 -0.00175
Cl18 -0.00033 -0.00055 -0.00133
Cl19 0.00322 -0.00622 -0.00940
Cl20 -0.00026 -0.00080 0.00051
Cl21 0.00064 0.00057 0.00007
Cl22 0.00861 -0.00020 0.00719
Cl23 -0.00042 0.00060 -0.00180
Cl24 0.00024 0.00073 -0.00128
Cl25 -0.00288 0.00466 -0.00169
Cl26 -0.00309 0.00515 -0.01458
Cl27 0.00406 0.00317 -0.00704
Cl28 0.00043 0.00062 -0.00018
Cl29 -0.04766 -0.02249 0.11573
Cl30 -0.00424 -0.00453 -0.00288
Cl31 -0.00018 -0.00029 -0.00150
Cl32 -0.00002 0.00041 -0.00132
V1 -0.00068 -0.00043 -0.00211
V2 -0.00023 0.00031 -0.00295
V3 0.03444 0.01199 -0.06970
V4 0.00020 -0.00394 0.00251
Mn1 0.00058 -0.00091 0.00455
Mn2 0.00183 0.00263 0.00212
Mn3 0.00006 0.00022 0.00139
Mn4 -0.00068 -0.00319 0.00285
Fe1 0.00029 -0.00041 0.00400
Fe2 0.00203 0.00237 0.00259
Fe3 0.00058 0.00006 0.00431
Fe4 0.00638 0.00184 -0.00882

Cl30 moved by 0.01500 0.00006 0.00003; energy -79916.252729
Cl1 0.00447 -0.00028 0.00162
Cl2 0.00023 0.00022 0.00025
Cl3 0.00004 -0.00003 -0.00008
Cl4 0.00024 -0.00017 0.00223
Cl5 0.00937 -0.01591 0.00238
Cl6 0.00025 0.00025 -0.00033
Cl7 0.00028 -0.00082 0.00698
Cl8 0.00011 0.00065 0.00014
Cl9 0.01408 0.00412 -0.00399
Cl10 0.00225 0.00689 0.00124
Cl11 0.00000 -0.00008 0.00002
Cl12 0.00039 0.00015 0.00051
Cl13 -0.00022 0.00036 -0.00061
Cl14 0.00004 0.00034 0.00057
Cl15 0.00003 -0.00020 0.00049
Cl16 0.00005 0.00015 0.00019
Cl17 -0.00034 -0.00015 -0.00010
Cl18 -0.00002 -0.00006 0.00005
Cl19 0.00001 0.00031 0.00076
Cl20 0.00030 0.00050 -0.00031
Cl21 0.00094 0.00014 -0.00012
Cl22 -0.00038 -0.00189 -0.00254
Cl23 -0.00008 0.00040 -0.00052
Cl24 -0.00004 -0.00027 0.00032
Cl25 -0.00001 0.00098 -0.00016
Cl26 0.00046 0.00563 -0.00176
Cl27 -0.00031 -0.00015 0.00046
Cl28 -0.00003 0.00005 0.00022
Cl29 0.00315 0.00479 0.00603
Cl30 -0.09679 0.01734 -0.03103
Cl31 -0.00019 0.00004 0.00014
Cl32 0.00028 0.00002 0.00069
V1 -0.00046 -0.00042 0.00026
V2 -0.00033 -0.00226 0.00134
V3 0.00084 0.00015 -0.00328
V4 0.00047 -0.00167 -0.00041
Mn1 0.00003 0.00014 -0.00075
Mn2 -0.00017 -0.00042 -0.00012
Mn3 -0.00030 -0.00040 -0.00057
Mn4 0.00035 0.00021 -0.00083
Fe1 -0.00039 0.00048 -0.00241
Fe2 0.05014 0.00013 0.02391
Fe3 0.00013 -0.00039 0.00009
Fe4 0.01113 -0.01884 -0.00098

Cl30 moved by -0.01500 -0.00006 -0.00003; energy -79916.252745
Cl1 -0.00470 0.00015 -0.00158
Cl2 -0.00002 -0.00033 -0.00036
Cl3 0.00027 0.00014 -0.00029
Cl4 0.00033 0.00046 -0.00189
Cl5 -0.00920 0.01567 -0.00245
Cl6 0.00022 -0.00048 0.00089
Cl7 -0.00054 0.00072 -0.00710
Cl8 0.00016 -0.00015 -0.00015
Cl9 -0.01437 -0.00418 0.00388
Cl10 -0.00214 -0.00646 -0.00116
Cl11 -0.00001 -0.00031 -0.00041
Cl12 -0.00012 0.00003 -0.00054
Cl13 0.00051 -0.00030 -0.00002
Cl14 -0.00080 -0.00090 0.00046
Cl15 -0.00017 0.00036 -0.00090
Cl16 0.00001 0.00008 -0.00025
Cl17 0.00023 -0.00064 0.00032
Cl18 0.00005 0.00004 -0.00008
Cl19 0.00020 -0.00031 -0.00039
Cl20 0.00034 -0.00015 -0.00054
Cl21 -0.00010 -0.00013 -0.00055
Cl22 -0.00022 0.00212 0.00276
Cl23 -0.00029 -0.00002 0.00027
Cl24 0.00011 0.00072 -0.00031
Cl25 -0.00025 -0.00144 0.00016
Cl26 -0.00038 -0.00626 0.00213
Cl27 0.00013 0.00013 -0.00068
Cl28 -0.00005 0.00006 -0.00031
Cl29 -0.00254 -0.00495 -0.00565
Cl30 0.09336 -0.01765 0.02863
Cl31 -0.00023 -0.00022 -0.00031
Cl32 0.00021 0.00004 -0.00087
V1 -0.00110 0.00006 0.00075
V2 0.00048 0.00283 -0.00186
V3 -0.00175 0.00025 0.00293
V4 0.00057 0.00247 -0.00031
Mn1 -0.00022 -0.00065 0.00090
Mn2 0.00019 0.00039 0.00106
Mn3 0.00005 0.00041 0.00062
Mn4 -0.00043 -0.00081 0.00167
Fe1 0.00018 -0.00041 0.00255
Fe2 -0.04659 -0.00006 -0.02172
Fe3 -0.00016 0.00047 0.00030
Fe4 -0.01120 0.01920 0.00041

Cl30 moved by -0.00148 0.01493 -0.00001; energy -79916.252707
Cl1 0.00053 -0.00043 0.00181
Cl2 0.00025 0.00028 0.00026
Cl3 0.00011 0.00004 -0.00031
Cl4 0.00024 -0.00114 -0.00064
Cl5 -0.01633 0.00745 -0.00615
Cl6 0.00067 0.00005 -0.00036
Cl7 0.00032 -0.00122 0.00072
Cl8 0.00007 0.00094 0.00003
Cl9 0.00244 0.00056 -0.00118
Cl10 0.00688 0.00826 0.00205
Cl11 0.00013 0.00013 -0.00017
Cl12 0.00016 -0.00001 0.00061
Cl13 0.00088 0.00161 -0.00212
Cl14 0.00019 0.00132 0.00074
Cl15 -0.00008 -0.00041 0.00033
Cl16 0.00005 0.00022 0.00009
Cl17 -0.00023 -0.00005 -0.00060
Cl18 -0.00008 -0.00004 -0.00005
Cl19 0.00038 0.00044 0.00052
Cl20 0.00027 0.00113 -0.00043
Cl21 0.00049 0.00335 0.00022
Cl22 -0.00303 0.00313 0.00894
Cl23 0.00005 0.00070 -0.00100
Cl24 0.00018 -0.00085 0.00009
Cl25 0.00012 0.00456 -0.00094
Cl26 0.00383 0.01095 -0.00544
Cl27 -0.00003 -0.00063 0.00055
Cl28 -0.00014 0.00013 -0.00003
Cl29 0.00512 0.00262 0.00583
Cl30 0.02698 -0.09608 -0.00407
Cl31 -0.00018 0.00021 0.00001
Cl32 0.00047 -0.00004 0.00046
V1 -0.00118 -0.00139 0.00182
V2 -0.00204 -0.00333 0.00276
V3 -0.00129 0.00208 -0.00299
V4 -0.00055 -0.00477 0.00085
Mn1 -0.00001 0.00033 -0.00046
Mn2 -0.00031 -0.00059 -0.00006
Mn3 -0.00041 -0.00054 -0.00037
Mn4 -0.00008 0.00034 0.00018
Fe1 -0.00072 0.00114 -0.00230
Fe2 -0.01677 0.01062 -0.00746
Fe3 0.00011 -0.00101 0.00072
Fe4 -0.00745 0.04993 0.00754

Cl30 moved by 0.00148 -0.01493 0.00001; energy -79916.252683
Cl1 -0.00076 0.00032 -0.00193
Cl2 -0.00004 -0.00041 -0.00039
Cl3 0.00020 0.00006 -0.00007
Cl4 0.00033 0.00144 0.00099
Cl5 0.01672 -0.00749 0.00614
Cl6 -0.00020 -0.00029 0.00092
Cl7 -0.00059 0.00114 -0.00098
Cl8 0.00021 -0.00046 -0.00004
Cl9 -0.00304 -0.00084 0.00125
Cl10 -0.00664 -0.00780 -0.00190
Cl11 -0.00013 -0.00053 -0.00023
Cl12 0.00012 0.00020 -0.00066
Cl13 -0.00056 -0.00150 0.00144
Cl14 -0.00096 -0.00191 0.00028
Cl15 -0.00006 0.00058 -0.00078
Cl16 0.00001 0.00001 -0.00016
Cl17 0.00013 -0.00075 0.00084
Cl18 0.00011 0.00003 0.00003
Cl19 -0.00019 -0.00045 -0.00015
Cl20 0.00037 -0.00079 -0.00044
Cl21 0.00031 -0.00329 -0.00088
Cl22 0.00250 -0.00295 -0.00892
Cl23 -0.00042 -0.00034 0.00077
Cl24 -0.00011 0.00133 -0.00008
Cl25 -0.00038 -0.00515 0.00097
Cl26 -0.00392 -0.01189 0.00601
Cl27 -0.00015 0.00062 -0.00079
Cl28 0.00005 -0.00002 -0.00007
Cl29 -0.00459 -0.00273 -0.00546
Cl30 -0.02735 0.10091 0.00516
Cl31 -0.00024 -0.00040 -0.00018
Cl32 0.00002 0.00010 -0.00067
V1 -0.00039 0.00104 -0.00078
V2 0.00218 0.00399 -0.00329
V3 0.00042 -0.00169 0.00267
V4 0.00159 0.00563 -0.00161
Mn1 -0.00018 -0.00086 0.00063
Mn2 0.00033 0.00057 0.00102
Mn3 0.00017 0.00057 0.00044
Mn4 0.00000 -0.00095 0.00069
Fe1 0.00054 -0.00110 0.00254
Fe2 0.01669 -0.01070 0.00725
Fe3 -0.00014 0.00110 -0.00034
Fe4 0.00808 -0.05436 -0.00930

Cl30 moved by -0.00327 -0.00207 0.01449; energy -79916.253166
Cl1 -0.00162 -0.00022 0.00232
Cl2 0.00032 0.00047 0.00024
Cl3 0.00020 0.00007 -0.00012
Cl4 0.00091 -0.00043 0.00288
Cl5 0.00249 -0.00308 -0.00268
Cl6 0.00028 -0.00005 0.00009
Cl7 0.00601 -0.00107 0.01199
Cl8 0.00017 0.00044 0.00000
Cl9 -0.00467 -0.00167 -0.00043
Cl10 0.00156 0.00261 -0.00027
Cl11 0.00002 -0.00010 0.00007
Cl12 0.00019 0.00003 0.00047
Cl13 -0.00021 -0.00071 0.00007
Cl14 -0.00037 -0.00036 0.00042
Cl15 0.00006 -0.00029 0.00074
Cl16 0.00007 0.00010 0.00021
Cl17 -0.00012 -0.00041 -0.00002
Cl18 0.00001 -0.00012 0.00003
Cl19 0.00031 0.00040 0.00047
Cl20 0.00027 0.00049 -0.00024
Cl21 0.00046 -0.00001 -0.00050
Cl22 -0.00303 0.00595 0.00764
Cl23 -0.00012 0.00018 -0.00025
Cl24 0.00007 -0.00041 0.00014
Cl25 -0.00002 0.00104 -0.00023
Cl26 -0.00101 -0.00692 0.00099
Cl27 -0.00004 -0.00031 0.00049
Cl28 0.00002 0.00010 0.00025
Cl29 0.00227 0.00218 0.00220
Cl30 -0.01033 0.00203 -0.04117
Cl31 -0.00017 -0.00001 0.00015
Cl32 0.00067 0.00008 0.00067
V1 -0.00073 -0.00043 0.00012
V2 -0.00048 0.00084 0.00078
V3 -0.00136 0.00048 -0.00216
V4 -0.00026 0.00090 0.00108
Mn1 -0.00009 0.00024 -0.00074
Mn2 -0.00019 -0.00026 -0.00016
Mn3 -0.00039 -0.00039 -0.00051
Mn4 0.00000 0.00014 -0.00060
Fe1 -0.00238 0.00038 -0.00165
Fe2 0.01120 -0.00017 0.01173
Fe3 -0.00008 -0.00003 0.00002
Fe4 0.00015 -0.00172 0.00547

Cl30 moved by 0.00327 0.00207 -0.01449; energy -79916.253167
Cl1 0.00130 0.00011 -0.00235
Cl2 -0.00010 -0.00058 -0.00036
Cl3 0.00010 0.00004 -0.00025
Cl4 -0.00039 0.00074 -0.00265
Cl5 -0.00255 0.00325 0.00249
Cl6 0.00019 -0.00019 0.00047
Cl7 -0.00603 0.00095 -0.01178
Cl8 0.00010 0.00006 0.00000
Cl9 0.00422 0.00146 0.00051
Cl10 -0.00146 -0.00229 0.00032
Cl11 -0.00003 -0.00029 -0.00046
Cl12 0.00009 0.00016 -0.00050
Cl13 0.00051 0.00080 -0.00072
Cl14 -0.00039 -0.00021 0.00061
Cl15 -0.00020 0.00045 -0.00117
Cl16 -0.00001 0.00013 -0.00028
Cl17 0.00001 -0.00039 0.00024
Cl18 0.00002 0.00010 -0.00006
Cl19 -0.00012 -0.00041 -0.00010
Cl20 0.00037 -0.00015 -0.00062
Cl21 0.00038 0.00001 -0.00018
Cl22 0.00253 -0.00591 -0.00761
Cl23 -0.00026 0.00020 0.00000
Cl24 0.00000 0.00087 -0.00013
Cl25 -0.00024 -0.00152 0.00024
Cl26 0.00102 0.00615 -0.00058
Cl27 -0.00014 0.00029 -0.00072
Cl28 -0.00011 0.00001 -0.00033
Cl29 -0.00165 -0.00227 -0.00172
Cl30 0.01053 -0.00237 0.04115
Cl31 -0.00024 -0.00017 -0.00032
Cl32 -0.00016 -0.00002 -0.00086
V1 -0.00084 0.00007 0.00089
V2 0.00063 -0.00024 -0.00131
V3 0.00050 -0.00009 0.00182
V4 0.00129 -0.00009 -0.00180
Mn1 -0.00009 -0.00076 0.00090
Mn2 0.00021 0.00023 0.00111
Mn3 0.00014 0.00040 0.00058
Mn4 -0.00009 -0.00074 0.00145
Fe1 0.00214 -0.00032 0.00185
Fe2 -0.01115 0.00002 -0.01208
Fe3 0.00005 0.00011 0.00037
Fe4 -0.00008 0.00239 -0.00605

Cl31 moved by 0.01500 0.00006 0.00003; energy -79916.252923
Cl1 -0.00015 0.00000 0.00026
Cl2 0.00174 0.00412 0.00205
Cl3 -0.00025 0.00004 -0.00035
Cl4 0.00052 0.00030 0.00003
Cl5 0.00002 0.00013 -0.00003
Cl6 0.00047 -0.00012 0.00062
Cl7 0.00019 0.00011 0.00031
Cl8 0.00120 -0.00531 -0.00564
Cl9 -0.00027 -0.00017 0.00006
Cl10 -0.00001 0.00009 0.00006
Cl11 0.00278 -0.00675 0.00276
Cl12 0.00184 0.00335 0.00178
Cl13 -0.00001 -0.00003 -0.00055
Cl14 -0.00033 -0.00029 0.00063
Cl15 0.00018 0.00040 -0.00036
Cl16 0.01884 0.00480 -0.00502
Cl17 0.00019 -0.00033 -0.00088
Cl18 -0.00059 0.00394 -0.00141
Cl19 0.00220 -0.00038 -0.00117
Cl20 -0.00047 -0.00067 0.00109
Cl21 0.00034 0.00002 -0.00033
Cl22 -0.00030 0.00013 0.00009
Cl23 -0.00147 -0.00051 0.00350
Cl24 0.00003 0.00097 -0.00012
Cl25 -0.00028 -0.00023 0.00011
Cl26 -0.00002 -0.00032 0.00021
Cl27 0.00089 -0.00130 -0.00076
Cl28 -0.00053 0.00251 -0.00200
Cl29 0.00039 -0.00010 0.00022
Cl30 0.00011 0.00000 0.00002
Cl31 -0.07035 0.00520 0.01443
Cl32 0.00021 0.00044 -0.00009
V1 0.00075 0.00027 -0.00005
V2 0.00044 0.00044 -0.00036
V3 -0.00125 0.00050 -0.00005
V4 0.00196 0.00050 -0.00078
Mn1 -0.00044 -0.00235 -0.00008
Mn2 0.02080 -0.00034 0.01295
Mn3 0.00326 -0.01096 -0.00167
Mn4 0.00005 -0.00081 0.00060
Fe1 0.00027 -0.00211 -0.00031
Fe2 -0.00005 -0.00009 -0.00039
Fe3 0.01711 0.00490 -0.01903
Fe4 0.00001 0.00002 -0.00033

Cl31 moved by -0.01500 -0.00006 -0.00003; energy -79916.252937
Cl1 -0.00007 -0.00011 -0.00033
Cl2 -0.00152 -0.00428 -0.00218
Cl3 0.00056 0.00006 -0.00001
Cl4 0.00004 0.00001 0.00031
Cl5 0.00001 -0.00003 -0.00011
Cl6 -0.00001 -0.00011 -0.00006
Cl7 -0.00040 -0.00021 -0.00044
Cl8 -0.00100 0.00578 0.00565
Cl9 -0.00023 -0.00004 -0.00002
Cl10 0.00010 0.00026 0.00000
Cl11 -0.00276 0.00626 -0.00312
Cl12 -0.00156 -0.00314 -0.00179
Cl13 0.00030 0.00010 -0.00008
Cl14 -0.00043 -0.00029 0.00040
Cl15 -0.00031 -0.00023 -0.00007
Cl16 -0.01844 -0.00444 0.00475
Cl17 -0.00029 -0.00047 0.00112
Cl18 0.00058 -0.00399 0.00140
Cl19 -0.00209 0.00038 0.00159
Cl20 0.00111 0.00103 -0.00200
Cl21 0.00051 -0.00004 -0.00035
Cl22 -0.00028 0.00007 0.00008
Cl23 0.00112 0.00088 -0.00373
Cl24 0.00003 -0.00050 0.00013
Cl25 0.00002 -0.00028 -0.00010
Cl26 0.00005 -0.00035 0.00019
Cl27 -0.00107 0.00132 0.00055
Cl28 0.00047 -0.00239 0.00189
Cl29 0.00023 0.00003 0.00024
Cl30 0.00007 -0.00007 -0.00007
Cl31 0.06842 -0.00580 -0.01485
Cl32 0.00030 -0.00036 -0.00010
V1 -0.00231 -0.00064 0.00106
V2 -0.00030 0.00017 -0.00017
V3 0.00039 -0.00012 -0.00030
V4 -0.00093 0.00034 0.00006
Mn1 0.00028 0.00180 0.00023
Mn2 -0.01952 0.00035 -0.01090
Mn3 -0.00364 0.01113 0.00176
Mn4 -0.00014 0.00019 0.00026
Fe1 -0.00049 0.00216 0.00049
Fe2 0.00007 -0.00017 0.00026
Fe3 -0.01701 -0.00456 0.01866
Fe4 0.00015 0.00031 -0.00029

Cl31 moved by -0.00148 0.01493 -0.00001; energy -79916.252879
Cl1 -0.00003 0.00006 0.00034
Cl2 0.00307 0.00460 0.00282
Cl3 0.00024 0.00084 -0.00027
Cl4 0.00044 0.00122 0.00037
Cl5 0.00012 0.00040 0.00010
Cl6 0.00012 -0.00010 -0.00037
Cl7 0.00021 0.00026 0.00033
Cl8 -0.00686 0.00083 0.01218
Cl9 -0.00024 -0.00001 0.00004
Cl10 -0.00001 0.00019 0.00003
Cl11 -0.00668 0.00478 -0.00543
Cl12 0.00323 0.00257 0.00240
Cl13 0.00016 0.00014 -0.00103
Cl14 -0.00068 -0.00063 -0.00006
Cl15 0.00022 0.00118 -0.00023
Cl16 0.00243 -0.00108 -0.00034
Cl17 0.00040 -0.00014 -0.00169
Cl18 0.00578 0.01318 -0.00676
Cl19 0.00008 -0.00046 0.00039
Cl20 0.00019 -0.00094 -0.00151
Cl21 0.00026 -0.00047 -0.00061
Cl22 -0.00014 0.00011 0.00017
Cl23 -0.00082 0.00008 -0.00336
Cl24 0.00036 0.00165 -0.00008
Cl25 -0.00001 -0.00002 -0.00045
Cl26 0.00014 -0.00011 -0.00005
Cl27 -0.00166 0.00365 0.00127
Cl28 0.00136 0.00515 -0.00470
Cl29 0.00033 0.00000 0.00045
Cl30 0.00021 0.00028 0.00013
Cl31 0.01225 -0.07472 -0.00375
Cl32 0.00058 0.00175 0.00010
V1 -0.00098 -0.00040 0.00389
V2 0.00037 0.00068 0.00058
V3 -0.00116 0.00036 -0.00182
V4 0.00072 0.00048 0.00167
Mn1 -0.00226 -0.00219 -0.00044
Mn2 -0.00459 0.00474 -0.00344
Mn3 -0.00326 0.03167 0.00478
Mn4 -0.00050 -0.00326 0.00055
Fe1 -0.00020 -0.00359 -0.00083
Fe2 -0.00024 -0.00067 -0.00063
Fe3 -0.00263 0.00833 0.00553
Fe4 -0.00027 -0.00043 -0.00029

Cl31 moved by 0.00148 -0.01493 0.00001; energy -79916.252868
Cl1 -0.00018 -0.00018 -0.00041
Cl2 -0.00291 -0.00478 -0.00299
Cl3 0.00007 -0.00074 -0.00010
Cl4 0.00012 -0.00092 -0.00003
Cl5 -0.00009 -0.00031 -0.00024
Cl6 0.00035 -0.00013 0.00094
Cl7 -0.00041 -0.00036 -0.00046
Cl8 0.00722 -0.00032 -0.01235
Cl9 -0.00026 -0.00021 0.00000
Cl10 0.00010 0.00015 0.00003
Cl11 0.00685 -0.00526 0.00514
Cl12 -0.00290 -0.00237 -0.00239
Cl13 0.00014 -0.00007 0.00040
Cl14 -0.00009 0.00006 0.00109
Cl15 -0.00035 -0.00102 -0.00020
Cl16 -0.00250 0.00125 0.00031
Cl17 -0.00051 -0.00065 0.00193
Cl18 -0.00560 -0.01290 0.00651
Cl19 0.00012 0.00045 -0.00004
Cl20 0.00045 0.00131 0.00063
Cl21 0.00058 0.00046 -0.00006
Cl22 -0.00044 0.00009 0.00000
Cl23 0.00046 0.00028 0.00316
Cl24 -0.00029 -0.00120 0.00009
Cl25 -0.00026 -0.00049 0.00046
Cl26 -0.00011 -0.00056 0.00045
Cl27 0.00140 -0.00354 -0.00145
Cl28 -0.00148 -0.00515 0.00472
Cl29 0.00029 -0.00008 0.00001
Cl30 -0.00004 -0.00035 -0.00018
Cl31 -0.01290 0.07722 0.00427
Cl32 -0.00008 -0.00167 -0.00029
V1 -0.00058 0.00003 -0.00290
V2 -0.00023 -0.00007 -0.00113
V3 0.00029 0.00005 0.00148
V4 0.00032 0.00036 -0.00242
Mn1 0.00207 0.00170 0.00059
Mn2 0.00454 -0.00474 0.00436
Mn3 0.00321 -0.03458 -0.00533
Mn4 0.00041 0.00266 0.00031
Fe1 -0.00003 0.00366 0.00102
Fe2 0.00026 0.00041 0.00051
Fe3 0.00256 -0.00826 -0.00509
Fe4 0.00044 0.00077 -0.00033

Cl31 moved by -0.00327 -0.00207 0.01449; energy -79916.252876
Cl1 0.00007 -0.00009 -0.00011
Cl2 0.00022 0.00020 -0.00075
Cl3 0.00020 -0.00066 -0.00037
Cl4 0.00030 0.00019 0.00057
Cl5 0.00021 0.00000 0.00021
Cl6 0.00080 -0.00041 0.00206
Cl7 -0.00055 -0.00004 0.00000
Cl8 -0.00645 0.01251 0.00880
Cl9 -0.00044 -0.00014 0.00046
Cl10 -0.00022 0.00030 0.00077
Cl11 0.00288 -0.00459 0.00058
Cl12 0.00248 0.00347 0.00016
Cl13 0.00033 -0.00045 0.00110
Cl14 0.00035 0.00017 0.00185
Cl15 -0.00030 -0.00018 -0.00141
Cl16 -0.00834 -0.00129 -0.00381
Cl17 -0.00096 -0.00115 0.00456
Cl18 -0.00367 -0.01231 0.00142
Cl19 -0.00177 0.00175 0.00273
Cl20 0.00129 -0.00379 0.00705
Cl21 0.00117 0.00061 0.00042
Cl22 -0.00029 -0.00011 0.00118
Cl23 0.00237 -0.00140 0.01003
Cl24 -0.00008 -0.00047 -0.00037
Cl25 -0.00049 -0.00114 0.00163
Cl26 -0.00031 -0.00115 0.00105
Cl27 -0.00077 0.00095 -0.00064
Cl28 -0.00099 -0.00501 0.00194
Cl29 0.00055 -0.00014 0.00166
Cl30 0.00029 0.00003 0.00024
Cl31 0.02743 0.00618 -0.07158
Cl32 0.00018 -0.00012 -0.00113
V1 -0.00158 0.00353 -0.00209
V2 -0.00053 0.00004 -0.00365
V3 -0.00096 -0.00130 -0.00214
V4 -0.00018 0.00128 -0.00587
Mn1 0.00151 0.00083 0.00386
Mn2 -0.00065 -0.00173 0.00470
Mn3 -0.00119 0.00734 0.00719
Mn4 0.00002 0.00104 0.00200
Fe1 0.00012 0.00075 0.00161
Fe2 0.00005 -0.00033 -0.00109
Fe3 -0.01188 -0.00432 0.02812
Fe4 -0.00018 0.00115 -0.00294

Cl31 moved by 0.00327 0.00207 -0.01449; energy -79916.252860
Cl1 -0.00029 -0.00002 0.00005
Cl2 0.00002 -0.00026 0.00067
Cl3 0.00011 0.00077 -0.00001
Cl4 0.00026 0.00012 -0.00023
Cl5 -0.00018 0.00010 -0.00035
Cl6 -0.00033 0.00017 -0.00151
Cl7 0.00035 -0.00006 -0.00012
Cl8 0.00684 -0.01231 -0.00893
Cl9 -0.00006 -0.00008 -0.00042
Cl10 0.00031 0.00004 -0.00070
Cl11 -0.00292 0.00425 -0.00104
Cl12 -0.00221 -0.00330 -0.00021
Cl13 -0.00003 0.00052 -0.00174
Cl14 -0.00112 -0.00075 -0.00083
Cl15 0.00017 0.00035 0.00098
Cl16 0.00848 0.00150 0.00385
Cl17 0.00087 0.00035 -0.00440
Cl18 0.00376 0.01251 -0.00146
Cl19 0.00186 -0.00174 -0.00228
Cl20 -0.00059 0.00406 -0.00774
Cl21 -0.00033 -0.00063 -0.00109
Cl22 -0.00029 0.00032 -0.00102
Cl23 -0.00284 0.00182 -0.01056
Cl24 0.00015 0.00094 0.00038
Cl25 0.00023 0.00064 -0.00164
Cl26 0.00034 0.00048 -0.00065
Cl27 0.00060 -0.00097 0.00039
Cl28 0.00090 0.00505 -0.00203
Cl29 0.00007 0.00007 -0.00121
Cl30 -0.00011 -0.00009 -0.00029
Cl31 -0.02987 -0.00720 0.07430
Cl32 0.00032 0.00020 0.00094
V1 0.00001 -0.00388 0.00315
V2 0.00068 0.00058 0.00312
V3 0.00010 0.00168 0.00182
V4 0.00122 -0.00044 0.00519
Mn1 -0.00171 -0.00135 -0.00371
Mn2 0.00092 0.00175 -0.00365
Mn3 0.00093 -0.00724 -0.00707
Mn4 -0.00010 -0.00165 -0.00114
Fe1 -0.00033 -0.00073 -0.00145
Fe2 -0.00003 0.00008 0.00095
Fe3 0.01355 0.00518 -0.03065
Fe4 0.00034 -0.00083 0.00233

Cl32 moved by 0.01500 0.00006 0.00003; energy -79916.252875
Cl1 -0.00069 -0.00062 0.00373
Cl2 0.00748 -0.01207 0.00226
Cl3 0.00068 0.00076 0.00298
Cl4 0.00022 0.00011 0.00027
Cl5 0.00015 0.00016 0.00011
Cl6 0.00054 -0.00021 0.00100
Cl7 0.00403 -0.00027 0.00058
Cl8 0.00055 0.00332 -0.00132
Cl9 -0.00028 -0.00036 0.00038
Cl10 -0.00017 -0.00011 0.00039
Cl11 0.00168 0.00294 0.00294
Cl12 0.00018 0.00048 -0.00023
Cl13 0.00004 0.00015 -0.00009
Cl14 -0.00037 -0.00026 0.00053
Cl15 0.01847 0.00431 -0.00407
Cl16 0.00043 0.00041 -0.00013
Cl17 0.00009 -0.00014 -0.00032
Cl18 0.00061 -0.00066 -0.00010
Cl19 0.00019 0.00035 0.00034
Cl20 0.00000 0.00052 -0.00032
Cl21 0.00042 -0.00004 -0.00024
Cl22 -0.00031 0.00013 0.00035
Cl23 -0.00058 0.00030 -0.00031
Cl24 0.00311 0.00866 0.00329
Cl25 -0.00015 -0.00011 0.00004
Cl26 0.00000 -0.00014 0.00034
Cl27 -0.00050 0.00094 -0.00071
Cl28 -0.00073 -0.00201 -0.00222
Cl29 0.00035 -0.00004 0.00051
Cl30 0.00012 0.00019 0.00044
Cl31 -0.00026 0.00023 -0.00012
Cl32 -0.07654 0.00865 -0.00450
V1 0.00013 -0.00150 -0.00107
V2 0.00044 0.00068 -0.00120
V3 -0.00033 -0.00002 -0.00056
V4 0.00063 0.00021 -0.00033
Mn1 -0.00069 -0.00238 0.00092
Mn2 0.00003 -0.00133 0.00051
Mn3 0.00403 -0.01261 -0.00104
Mn4 0.00978 0.00280 -0.01323
Fe1 0.02690 -0.00023 0.01250
Fe2 0.00012 0.00015 -0.00169
Fe3 0.00030 -0.00102 0.00031
Fe4 -0.00010 -0.00033 -0.00092

Cl32 moved by -0.01500 -0.00006 -0.00003; energy -79916.252855
Cl1 0.00050 0.00050 -0.00380
Cl2 -0.00735 0.01220 -0.00241
Cl3 -0.00043 -0.00065 -0.00337
Cl4 0.00036 0.00021 0.00005
Cl5 -0.00012 -0.00008 -0.00025
Cl6 -0.00007 -0.00003 -0.00045
Cl7 -0.00421 0.00019 -0.00078
Cl8 -0.00030 -0.00284 0.00134
Cl9 -0.00021 0.00014 -0.00035
Cl10 0.00027 0.00047 -0.00033
Cl11 -0.00169 -0.00329 -0.00331
Cl12 0.00010 -0.00030 0.00021
Cl13 0.00025 -0.00009 -0.00056
Cl14 -0.00040 -0.00032 0.00050
Cl15 -0.01894 -0.00428 0.00386
Cl16 -0.00037 -0.00019 0.00007
Cl17 -0.00020 -0.00066 0.00054
Cl18 -0.00058 0.00061 0.00007
Cl19 0.00001 -0.00035 0.00003
Cl20 0.00063 -0.00018 -0.00054
Cl21 0.00042 0.00003 -0.00044
Cl22 -0.00027 0.00008 -0.00019
Cl23 0.00020 0.00008 0.00007
Cl24 -0.00305 -0.00831 -0.00333
Cl25 -0.00011 -0.00040 -0.00003
Cl26 0.00003 -0.00054 0.00006
Cl27 0.00035 -0.00092 0.00048
Cl28 0.00066 0.00209 0.00208
Cl29 0.00026 -0.00003 -0.00006
Cl30 0.00005 -0.00026 -0.00050
Cl31 -0.00017 -0.00043 -0.00005
Cl32 0.07944 -0.00831 0.00547
V1 -0.00167 0.00115 0.00210
V2 -0.00029 -0.00008 0.00069
V3 -0.00055 0.00040 0.00024
V4 0.00041 0.00063 -0.00040
Mn1 0.00048 0.00188 -0.00078
Mn2 0.00000 0.00131 0.00043
Mn3 -0.00413 0.01251 0.00104
Mn4 -0.00990 -0.00354 0.01450
Fe1 -0.02923 0.00022 -0.01391
Fe2 -0.00011 -0.00041 0.00160
Fe3 -0.00033 0.00113 0.00007
Fe4 0.00027 0.00067 0.00032

Cl32 moved by -0.00148 0.01493 -0.00001; energy -79916.252873
Cl1 -0.00056 -0.00067 -0.00077
Cl2 -0.01435 0.00654 -0.00606
Cl3 -0.00076 -0.00215 -0.00227
Cl4 0.00053 0.00032 -0.00023
Cl5 0.00006 -0.00005 -0.00009
Cl6 0.00015 -0.00027 0.00042
Cl7 0.00015 -0.00025 0.00039
Cl8 0.00161 0.00707 -0.00286
Cl9 -0.00024 -0.00038 0.00006
Cl10 0.00014 -0.00020 0.00003
Cl11 0.00305 0.00231 0.00364
Cl12 0.00051 0.00065 -0.00001
Cl13 0.00020 -0.00016 0.00008
Cl14 -0.00036 -0.00020 0.00049
Cl15 0.00278 -0.00105 -0.00033
Cl16 0.00029 0.00113 0.00006
Cl17 0.00010 0.00010 -0.00029
Cl18 -0.00041 0.00358 0.00079
Cl19 0.00039 0.00111 0.00034
Cl20 0.00036 0.00037 -0.00013
Cl21 0.00039 0.00005 -0.00032
Cl22 -0.00041 0.00020 -0.00021
Cl23 -0.00029 0.00039 -0.00044
Cl24 0.00746 0.00780 0.00529
Cl25 -0.00009 0.00003 -0.00012
Cl26 0.00000 -0.00011 0.00012
Cl27 0.00225 0.00475 -0.00360
Cl28 -0.00232 0.00098 0.00715
Cl29 0.00043 0.00008 -0.00013
Cl30 0.00007 -0.00012 -0.00003
Cl31 0.00018 0.00162 0.00010
Cl32 0.01684 -0.07612 -0.00459
V1 -0.00148 0.00200 -0.00138
V2 -0.00009 0.00051 -0.00033
V3 -0.00130 -0.00082 0.00176
V4 0.00046 -0.00012 0.00007
Mn1 -0.00164 -0.00227 0.00068
Mn2 -0.00058 -0.00189 -0.00024
Mn3 -0.00395 0.03629 0.00505
Mn4 -0.00125 0.00309 0.00378
Fe1 -0.00857 0.01015 -0.00530
Fe2 0.00010 0.00062 -0.00036
Fe3 0.00014 -0.00480 -0.00011
Fe4 0.00001 -0.00013 -0.00009

Cl32 moved by 0.00148 -0.01493 0.00001; energy -79916.252888
Cl1 0.00036 0.00054 0.00076
Cl2 0.01427 -0.00653 0.00582
Cl3 0.00105 0.00226 0.00188
Cl4 0.00003 -0.00001 0.00056
Cl5 -0.00003 0.00015 -0.00005
Cl6 0.00032 0.00003 0.00015
Cl7 -0.00034 0.00015 -0.00050
Cl8 -0.00130 -0.00646 0.00280
Cl9 -0.00026 0.00016 -0.00001
Cl10 -0.00005 0.00054 0.00003
Cl11 -0.00301 -0.00267 -0.00398
Cl12 -0.00024 -0.00046 -0.00002
Cl13 0.00010 0.00022 -0.00072
Cl14 -0.00040 -0.00038 0.00054
Cl15 -0.00279 0.00128 -0.00013
Cl16 -0.00023 -0.00090 -0.00012
Cl17 -0.00021 -0.00090 0.00050
Cl18 0.00048 -0.00369 -0.00084
Cl19 -0.00020 -0.00112 0.00003
Cl20 0.00028 -0.00003 -0.00073
Cl21 0.00045 -0.00006 -0.00035
Cl22 -0.00017 0.00000 0.00038
Cl23 -0.00009 -0.00002 0.00020
Cl24 -0.00755 -0.00743 -0.00541
Cl25 -0.00018 -0.00053 0.00013
Cl26 0.00002 -0.00056 0.00028
Cl27 -0.00248 -0.00486 0.00347
Cl28 0.00219 -0.00088 -0.00715
Cl29 0.00019 -0.00015 0.00059
Cl30 0.00010 0.00006 -0.00001
Cl31 -0.00061 -0.00182 -0.00027
Cl32 -0.01596 0.07323 0.00400
V1 -0.00008 -0.00236 0.00239
V2 0.00024 0.00011 -0.00021
V3 0.00044 0.00119 -0.00212
V4 0.00058 0.00096 -0.00079
Mn1 0.00146 0.00172 -0.00053
Mn2 0.00060 0.00186 0.00118
Mn3 0.00347 -0.03322 -0.00447
Mn4 0.00122 -0.00368 -0.00298
Fe1 0.00843 -0.01020 0.00551
Fe2 -0.00009 -0.00086 0.00021
Fe3 -0.00015 0.00488 0.00048
Fe4 0.00015 0.00045 -0.00054

Cl32 moved by -0.00327 -0.00207 0.01449; energy -79916.253017
Cl1 0.00478 -0.00096 0.00957
Cl2 0.00417 -0.00451 -0.00189
Cl3 0.00427 0.00135 0.00749
Cl4 -0.00033 -0.00110 0.00099
Cl5 0.00048 0.00072 0.00057
Cl6 0.00019 -0.00015 0.00137
Cl7 -0.00033 -0.00050 0.00328
Cl8 -0.00042 -0.00404 0.00065
Cl9 -0.00057 -0.00087 0.00143
Cl10 -0.00019 -0.00066 0.00086
Cl11 0.00077 0.00133 -0.00058
Cl12 -0.00006 -0.00010 -0.00036
Cl13 0.00037 -0.00014 0.00140
Cl14 -0.00016 -0.00019 0.00074
Cl15 -0.00958 -0.00153 -0.00432
Cl16 -0.00020 -0.00002 -0.00095
Cl17 0.00010 -0.00060 0.00036
Cl18 -0.00009 -0.00007 -0.00043
Cl19 -0.00005 -0.00031 0.00029
Cl20 0.00054 0.00095 -0.00027
Cl21 0.00070 0.00000 0.00003
Cl22 -0.00019 -0.00003 0.00119
Cl23 -0.00023 0.00008 0.00008
Cl24 0.00334 0.00571 -0.00041
Cl25 -0.00024 -0.00018 0.00040
Cl26 -0.00008 -0.00027 0.00057
Cl27 -0.00217 -0.00571 0.00173
Cl28 -0.00198 0.00748 0.00622
Cl29 0.00040 -0.00023 0.00143
Cl30 0.00083 0.00055 0.00089
Cl31 -0.00025 -0.00023 -0.00111
Cl32 0.01196 0.00398 -0.05667
V1 -0.00202 -0.00261 -0.00198
V2 -0.00037 0.00109 -0.00302
V3 0.00009 0.00153 -0.00237
V4 0.00037 0.00034 -0.00135
Mn1 0.00009 0.00083 0.00336
Mn2 0.00019 -0.00044 0.00172
Mn3 -0.00041 0.00294 0.00570
Mn4 -0.00813 -0.00253 0.02013
Fe1 -0.00251 -0.00242 0.00845
Fe2 -0.00219 0.00036 -0.00422
Fe3 -0.00041 0.00168 0.00167
Fe4 -0.00046 -0.00053 -0.00261

Cl32 moved by 0.00327 0.00207 -0.01449; energy -79916.253032
Cl1 -0.00515 0.00087 -0.00990
Cl2 -0.00386 0.00433 0.00184
Cl3 -0.00387 -0.00124 -0.00767
Cl4 0.00090 0.00141 -0.00068
Cl5 -0.00045 -0.00063 -0.00071
Cl6 0.00027 -0.00008 -0.00082
Cl7 0.00020 0.00040 -0.00346
Cl8 0.00069 0.00456 -0.00064
Cl9 0.00007 0.00066 -0.00140
Cl10 0.00029 0.00101 -0.00079
Cl11 -0.00079 -0.00173 0.00014
Cl12 0.00033 0.00029 0.00032
Cl13 -0.00007 0.00020 -0.00202
Cl14 -0.00060 -0.00038 0.00029
Cl15 0.00936 0.00170 0.00382
Cl16 0.00026 0.00024 0.00089
Cl17 -0.00021 -0.00020 -0.00013
Cl18 0.00012 0.00005 0.00040
Cl19 0.00024 0.00029 0.00008
Cl20 0.00011 -0.00061 -0.00059
Cl21 0.00015 -0.00001 -0.00071
Cl22 -0.00039 0.00023 -0.00102
Cl23 -0.00014 0.00029 -0.00031
Cl24 -0.00327 -0.00521 0.00046
Cl25 -0.00002 -0.00033 -0.00038
Cl26 0.00011 -0.00040 -0.00016
Cl27 0.00196 0.00559 -0.00193
Cl28 0.00185 -0.00720 -0.00621
Cl29 0.00021 0.00016 -0.00097
Cl30 -0.00066 -0.00062 -0.00095
Cl31 -0.00017 0.00002 0.00093
Cl32 -0.01029 -0.00336 0.05465
V1 0.00046 0.00225 0.00300
V2 0.00050 -0.00049 0.00248
V3 -0.00096 -0.00114 0.00203
V4 0.00067 0.00050 0.00060
Mn1 -0.00027 -0.00136 -0.00319
Mn2 -0.00017 0.00042 -0.00076
Mn3 0.00019 -0.00307 -0.00566
Mn4 0.00707 0.00149 -0.01734
Fe1 0.00210 0.00242 -0.00834
Fe2 0.00225 -0.00061 0.00409
Fe3 0.00039 -0.00158 -0.00129
Fe4 0.00063 0.00087 0.00198

V1 moved by 0.01500 0.00006 0.00003; energy -79916.252223
Cl1 -0.00006 -0.00013 -0.00026
Cl2 -0.00053 -0.00045 -0.00174
Cl3 0.01448 -0.01521 0.00540
Cl4 0.00077 -0.00045 0.00038
Cl5 0.00014 0.00010 -0.00010
Cl6 0.05834 0.00287 0.01352
Cl7 -0.00017 -0.00004 -0.00037
Cl8 0.00066 -0.00040 0.00086
Cl9 0.00094 0.00047 -0.00058
Cl10 0.00257 0.00037 0.00049
Cl11 0.02687 0.00232 -0.01825
Cl12 0.00050 0.00018 -0.00040
Cl13 0.03851 0.00650 -0.01940
Cl14 0.00060 -0.00106 -0.00013
Cl15 -0.00076 -0.00067 -0.00097
Cl16 0.00016 -0.00063 0.00036
Cl17 -0.00007 -0.00057 0.00014
Cl18 0.00005 -0.00022 -0.00013
Cl19 0.00059 -0.00106 -0.00014
Cl20 0.01245 -0.00708 0.00107
Cl21 0.00057 -0.00022 -0.00299
Cl22 -0.00041 -0.00003 -0.00010
Cl23 -0.00018 0.00004 -0.00026
Cl24 -0.00001 -0.00005 0.00005
Cl25 -0.00027 -0.00055 0.00009
Cl26 -0.00005 -0.00063 0.00038
Cl27 0.00033 0.00006 0.00012
Cl28 0.04564 -0.00324 0.01147
Cl29 0.00048 -0.00003 0.00014
Cl30 0.00042 -0.00042 0.00005
Cl31 0.00124 -0.00015 -0.00065
Cl32 0.00108 -0.00056 -0.00121
V1 -0.16229 0.00381 -0.01327
V2 -0.02563 -0.00527 0.01305
V3 -0.00131 0.00083 0.00037
V4 0.00100 0.00198 0.00013
Mn1 -0.00035 0.00042 0.00022
Mn2 -0.00324 0.00671 0.00284
Mn3 -0.01041 -0.00274 0.00613
Mn4 -0.00118 0.01220 0.00236
Fe1 0.00018 0.00101 0.00091
Fe2 -0.00086 0.00021 0.00033
Fe3 -0.00065 0.00107 0.00047
Fe4 -0.00013 0.00071 -0.00040

V1 moved by -0.01500 -0.00006 -0.00003; energy -79916.252235
Cl1 -0.00015 0.00001 0.00020
Cl2 0.00081 0.00033 0.00170
Cl3 -0.01507 0.01444 -0.00512
Cl4 -0.00017 0.00103 -0.00016
Cl5 -0.00011 -0.00001 -0.00005
Cl6 -0.05578 -0.00290 -0.01212
Cl7 -0.00003 -0.00005 0.00025
Cl8 -0.00041 0.00091 -0.00089
Cl9 -0.00140 -0.00063 0.00061
Cl10 -0.00231 -0.00002 -0.00037
Cl11 -0.02699 -0.00208 0.01625
Cl12 -0.00015 0.00004 0.00039
Cl13 -0.03855 -0.00728 0.02181
Cl14 -0.00127 0.00043 0.00108
Cl15 0.00070 0.00087 0.00061
Cl16 -0.00010 0.00093 -0.00046
Cl17 -0.00004 -0.00023 0.00007
Cl18 -0.00003 0.00022 0.00011
Cl19 -0.00028 0.00097 0.00059
Cl20 -0.01176 0.00681 -0.00142
Cl21 0.00025 0.00020 0.00223
Cl22 -0.00027 0.00024 0.00027
Cl23 -0.00020 0.00034 -0.00001
Cl24 0.00008 0.00052 -0.00004
Cl25 -0.00001 0.00003 -0.00009
Cl26 0.00007 -0.00005 0.00002
Cl27 -0.00050 -0.00003 -0.00029
Cl28 -0.04809 0.00372 -0.01312
Cl29 0.00011 -0.00002 0.00024
Cl30 -0.00023 0.00031 -0.00010
Cl31 -0.00180 -0.00007 0.00032
Cl32 -0.00070 0.00067 0.00114
V1 0.16301 -0.00225 0.01296
V2 0.02419 0.00558 -0.01336
V3 0.00046 -0.00051 -0.00068
V4 0.00006 -0.00109 -0.00078
Mn1 0.00013 -0.00100 -0.00009
Mn2 0.00301 -0.00716 -0.00203
Mn3 0.01066 0.00292 -0.00646
Mn4 0.00145 -0.01343 -0.00173
Fe1 -0.00038 -0.00097 -0.00080
Fe2 0.00085 -0.00040 -0.00049
Fe3 0.00063 -0.00103 -0.00005
Fe4 0.00035 -0.00032 -0.00021

V1 moved by -0.00148 0.01493 -0.00001; energy -79916.251935
Cl1 -0.00012 -0.00016 -0.00006
Cl2 0.00003 0.00170 0.00067
Cl3 -0.02146 0.07272 0.00784
Cl4 -0.00148 -0.00536 0.00050
Cl5 -0.00041 -0.00112 -0.00044
Cl6 -0.00866 0.01128 -0.00588
Cl7 -0.00043 -0.00013 0.00001
Cl8 -0.00006 0.00095 0.00070
Cl9 -0.00056 -0.00011 0.00218
Cl10 -0.00027 -0.00095 0.00018
Cl11 0.00271 0.01272 -0.00650
Cl12 -0.00085 -0.00507 0.00107
Cl13 0.00584 0.00775 -0.00386
Cl14 -0.00105 0.00102 -0.00011
Cl15 0.00043 0.00040 -0.00151
Cl16 -0.00022 -0.00073 0.00105
Cl17 -0.00038 -0.00040 0.00035
Cl18 -0.00012 -0.00141 -0.00013
Cl19 -0.00243 -0.00625 -0.00014
Cl20 -0.01410 0.07839 0.02319
Cl21 0.00095 0.00019 0.00088
Cl22 -0.00003 -0.00110 0.00023
Cl23 -0.00015 0.00006 -0.00006
Cl24 0.00002 -0.00079 -0.00027
Cl25 0.00020 -0.00050 -0.00076
Cl26 0.00011 -0.00089 0.00008
Cl27 -0.00217 -0.00373 -0.00018
Cl28 -0.00328 0.01887 -0.00202
Cl29 -0.00075 -0.00084 0.00011
Cl30 -0.00017 -0.00126 -0.00052
Cl31 0.00005 -0.00025 0.00384
Cl32 -0.00117 0.00213 -0.00244
V1 0.01923 -0.20092 -0.00135
V2 -0.00626 -0.00257 -0.00524
V3 0.00034 0.01373 -0.00055
V4 0.00130 -0.00062 0.00040
Mn1 0.00113 0.00261 0.00033
Mn2 0.01040 0.01028 -0.02012
Mn3 -0.00166 -0.00427 -0.00379
Mn4 0.02063 -0.00038 0.01283
Fe1 0.00098 -0.00126 0.00185
Fe2 0.00175 0.00207 -0.00126
Fe3 0.00100 0.00126 -0.00237
Fe4 0.00115 0.00293 0.00127

V1 moved by 0.00148 -0.01493 0.00001; energy -79916.251936
Cl1 -0.00009 0.00003 -0.00001
Cl2 0.00021 -0.00184 -0.00077
Cl3 0.02247 -0.07965 -0.00987
Cl4 0.00206 0.00572 -0.00019
Cl5 0.00044 0.00121 0.00029
Cl6 0.00827 -0.01143 0.00560
Cl7 0.00023 0.00003 -0.00014
Cl8 0.00032 -0.00042 -0.00072
Cl9 0.00008 -0.00008 -0.00216
Cl10 0.00040 0.00125 -0.00001
Cl11 -0.00298 -0.01287 0.00615
Cl12 0.00114 0.00524 -0.00108
Cl13 -0.00527 -0.00756 0.00352
Cl14 0.00031 -0.00162 0.00110
Cl15 -0.00054 -0.00022 0.00114
Cl16 0.00028 0.00100 -0.00110
Cl17 0.00027 -0.00039 -0.00013
Cl18 0.00015 0.00141 0.00011
Cl19 0.00265 0.00618 0.00057
Cl20 0.01397 -0.07155 -0.02276
Cl21 -0.00006 -0.00017 -0.00152
Cl22 -0.00056 0.00132 -0.00010
Cl23 -0.00023 0.00032 -0.00019
Cl24 0.00005 0.00125 0.00029
Cl25 -0.00045 0.00000 0.00075
Cl26 -0.00009 0.00022 0.00032
Cl27 0.00199 0.00371 -0.00002
Cl28 0.00382 -0.01879 0.00235
Cl29 0.00135 0.00077 0.00032
Cl30 0.00035 0.00116 0.00046
Cl31 -0.00054 0.00008 -0.00404
Cl32 0.00165 -0.00209 0.00234
V1 -0.02019 0.20102 0.00323
V2 0.00574 0.00307 0.00459
V3 -0.00119 -0.01329 0.00021
V4 -0.00023 0.00141 -0.00109
Mn1 -0.00133 -0.00316 -0.00021
Mn2 -0.01034 -0.01043 0.02073
Mn3 0.00166 0.00434 0.00380
Mn4 -0.02078 -0.00045 -0.01212
Fe1 -0.00120 0.00134 -0.00171
Fe2 -0.00178 -0.00223 0.00116
Fe3 -0.00102 -0.00123 0.00274
Fe4 -0.00097 -0.00257 -0.00182

V1 moved by -0.00327 -0.00207 0.01449; energy -79916.251974
Cl1 -0.00065 0.00049 -0.00369
Cl2 -0.00015 -0.00208 -0.00216
Cl3 0.00243 0.00891 0.00966
Cl4 -0.00079 -0.00003 0.00267
Cl5 -0.00008 0.00062 -0.00023
Cl6 0.01290 -0.00307 0.02604
Cl7 -0.00061 0.00059 -0.00356
Cl8 0.00048 0.00246 -0.00339
Cl9 -0.00040 0.00365 -0.00247
Cl10 0.00049 0.00349 -0.00431
Cl11 -0.02689 -0.00196 0.04556
Cl12 0.00026 0.00029 0.00123
Cl13 -0.04483 -0.01504 0.06325
Cl14 -0.00325 -0.00287 -0.00194
Cl15 0.00014 -0.00139 -0.00200
Cl16 -0.00033 0.00222 -0.00216
Cl17 -0.00067 0.00011 -0.00351
Cl18 -0.00035 0.00012 -0.00084
Cl19 0.00115 0.00326 0.00224
Cl20 -0.00188 0.00166 0.01273
Cl21 -0.00230 -0.00222 -0.00215
Cl22 -0.00008 -0.00002 0.00216
Cl23 -0.00097 0.00057 -0.00354
Cl24 0.00025 -0.00022 -0.00129
Cl25 -0.00001 -0.00207 -0.00080
Cl26 0.00021 -0.00108 -0.00022
Cl27 -0.00030 -0.00039 0.00099
Cl28 0.00417 -0.00576 0.01741
Cl29 0.00047 -0.00034 0.00283
Cl30 -0.00019 0.00147 -0.00024
Cl31 -0.00114 0.00317 -0.00279
Cl32 -0.00127 -0.00209 -0.00261
V1 0.02249 0.02329 -0.19604
V2 0.02367 -0.00093 0.02191
V3 0.00011 -0.00206 -0.00486
V4 0.00321 0.00326 0.00626
Mn1 0.00007 -0.00001 0.00038
Mn2 0.00179 -0.01794 -0.00492
Mn3 0.00962 -0.00113 0.01548
Mn4 0.00114 0.00855 -0.00134
Fe1 0.00127 0.00175 0.00797
Fe2 0.00024 -0.00533 0.00700
Fe3 0.00100 -0.00269 0.00805
Fe4 -0.00038 0.00077 -0.00278

V1 moved by 0.00327 0.00207 -0.01449; energy -79916.251956
Cl1 0.00044 -0.00060 0.00360
Cl2 0.00037 0.00196 0.00202
Cl3 -0.00240 -0.00777 -0.01032
Cl4 0.00132 0.00029 -0.00228
Cl5 0.00011 -0.00053 0.00009
Cl6 -0.01201 0.00286 -0.02544
Cl7 0.00040 -0.00069 0.00341
Cl8 -0.00021 -0.00196 0.00337
Cl9 -0.00011 -0.00385 0.00249
Cl10 -0.00042 -0.00316 0.00437
Cl11 0.02940 0.00266 -0.05014
Cl12 0.00001 -0.00011 -0.00128
Cl13 0.04208 0.01389 -0.05875
Cl14 0.00243 0.00229 0.00295
Cl15 -0.00028 0.00156 0.00153
Cl16 0.00039 -0.00201 0.00209
Cl17 0.00056 -0.00090 0.00372
Cl18 0.00038 -0.00015 0.00081
Cl19 -0.00093 -0.00325 -0.00189
Cl20 0.00240 -0.00212 -0.01434
Cl21 0.00315 0.00220 0.00150
Cl22 -0.00049 0.00023 -0.00197
Cl23 0.00059 -0.00020 0.00329
Cl24 -0.00018 0.00068 0.00129
Cl25 -0.00025 0.00153 0.00080
Cl26 -0.00019 0.00041 0.00062
Cl27 0.00010 0.00036 -0.00124
Cl28 -0.00481 0.00579 -0.01769
Cl29 0.00015 0.00025 -0.00233
Cl30 0.00037 -0.00151 0.00018
Cl31 0.00075 -0.00338 0.00265
Cl32 0.00180 0.00216 0.00242
V1 -0.02327 -0.02382 0.19683
V2 -0.02314 0.00155 -0.02217
V3 -0.00097 0.00245 0.00447
V4 -0.00215 -0.00242 -0.00697
Mn1 -0.00024 -0.00050 -0.00019
Mn2 -0.00172 0.01805 0.00598
Mn3 -0.01000 0.00113 -0.01546
Mn4 -0.00122 -0.00908 0.00231
Fe1 -0.00150 -0.00169 -0.00774
Fe2 -0.00021 0.00505 -0.00709
Fe3 -0.00101 0.00278 -0.00764
Fe4 0.00053 -0.00044 0.00212

V2 moved by 0.01500 0.00006 0.00003; energy -79916.252069
Cl1 0.00182 -0.00121 0.00051
Cl2 0.00055 -0.00026 0.00006
Cl3 0.00202 0.00167 -0.00288
Cl4 0.00012 -0.00101 0.00048
Cl5 -0.00006 -0.00109 -0.00100
Cl6 0.03298 0.00522 -0.02006
Cl7 -0.00004 -0.00131 0.00111
Cl8 0.00036 0.00063 -0.00131
Cl9 0.01374 -0.00656 -0.00409
Cl10 0.02756 0.00031 -0.03292
Cl11 0.00275 -0.00008 -0.00016
Cl12 0.00016 0.00003 -0.00021
Cl13 0.05024 0.00332 0.00681
Cl14 0.01596 -0.00919 0.00095
Cl15 -0.00019 -0.00030 -0.00051
Cl16 -0.00020 -0.00011 -0.00060
Cl17 -0.00135 -0.00180 -0.00167
Cl18 -0.00019 -0.00066 -0.00046
Cl19 0.00033 -0.00024 0.00010
Cl20 0.00135 0.00205 -0.00303
Cl21 0.07119 -0.00678 0.03407
Cl22 -0.00018 -0.00017 0.00056
Cl23 0.00003 -0.00067 -0.00250
Cl24 0.00013 -0.00048 -0.00007
Cl25 -0.00065 -0.00319 0.00088
Cl26 0.00016 -0.00299 0.00099
Cl27 -0.00019 -0.00037 -0.00023
Cl28 -0.00178 -0.00072 -0.00256
Cl29 0.00059 -0.00049 0.00053
Cl30 -0.00032 -0.00220 -0.00100
Cl31 0.00014 0.00025 -0.00061
Cl32 0.00060 -0.00009 -0.00046
V1 -0.02520 -0.00833 0.01783
V2 -0.18442 -0.01184 -0.00388
V3 -0.00079 0.00122 -0.00047
V4 -0.00058 0.02472 0.00396
Mn1 0.00020 0.00050 0.00056
Mn2 -0.00020 0.00038 0.00168
Mn3 -0.00231 -0.00126 0.00190
Mn4 -0.00007 0.00174 0.00157
Fe1 -0.00108 0.00141 0.00000
Fe2 -0.00378 0.01545 0.00361
Fe3 0.00074 0.00096 0.00329
Fe4 -0.00010 0.00356 -0.00075

V2 moved by -0.01500 -0.00006 -0.00003; energy -79916.252077
Cl1 -0.00203 0.00112 -0.00058
Cl2 -0.00031 0.00015 -0.00014
Cl3 -0.00189 -0.00212 0.00264
Cl4 0.00045 0.00142 -0.00019
Cl5 0.00007 0.00116 0.00086
Cl6 -0.03285 -0.00509 0.01915
Cl7 -0.00016 0.00122 -0.00122
Cl8 -0.00010 -0.00013 0.00129
Cl9 -0.01441 0.00659 0.00414
Cl10 -0.02772 -0.00026 0.03446
Cl11 -0.00286 -0.00013 -0.00057
Cl12 0.00014 0.00017 0.00018
Cl13 -0.05323 -0.00347 -0.00874
Cl14 -0.01654 0.00852 0.00002
Cl15 0.00009 0.00049 0.00011
Cl16 0.00026 0.00036 0.00052
Cl17 0.00127 0.00104 0.00189
Cl18 0.00021 0.00065 0.00043
Cl19 -0.00008 0.00021 0.00030
Cl20 -0.00073 -0.00177 0.00237
Cl21 -0.06571 0.00727 -0.03172
Cl22 -0.00043 0.00039 -0.00040
Cl23 -0.00037 0.00102 0.00224
Cl24 -0.00006 0.00095 0.00008
Cl25 0.00041 0.00271 -0.00083
Cl26 -0.00015 0.00233 -0.00063
Cl27 0.00002 0.00037 0.00002
Cl28 0.00208 0.00101 0.00278
Cl29 0.00003 0.00043 -0.00011
Cl30 0.00048 0.00214 0.00094
Cl31 -0.00061 -0.00044 0.00039
Cl32 -0.00014 0.00017 0.00033
V1 0.02447 0.00866 -0.01716
V2 0.18259 0.01166 0.00201
V3 -0.00007 -0.00086 0.00016
V4 0.00155 -0.02387 -0.00463
Mn1 -0.00040 -0.00105 -0.00041
Mn2 0.00017 -0.00057 -0.00080
Mn3 0.00228 0.00134 -0.00198
Mn4 0.00011 -0.00259 -0.00077
Fe1 0.00085 -0.00137 0.00016
Fe2 0.00381 -0.01567 -0.00386
Fe3 -0.00075 -0.00093 -0.00289
Fe4 0.00027 -0.00323 0.00015

V2 moved by -0.00148 0.01493 -0.00001; energy -79916.252116
Cl1 0.00023 -0.00097 0.00400
Cl2 0.00052 0.00088 0.00089
Cl3 0.00020 0.00246 0.00051
Cl4 0.00064 -0.00003 -0.00033
Cl5 -0.00191 -0.00517 -0.00063
Cl6 0.00464 0.01196 -0.00685
Cl7 -0.00051 -0.00003 0.00243
Cl8 -0.00014 0.00189 0.00012
Cl9 -0.01095 0.05506 0.01733
Cl10 0.00198 0.01566 -0.00825
Cl11 -0.00004 -0.00007 0.00081
Cl12 -0.00005 -0.00045 -0.00020
Cl13 -0.00523 0.01234 -0.00143
Cl14 -0.01695 0.05334 0.00215
Cl15 -0.00021 -0.00038 0.00065
Cl16 -0.00033 -0.00019 -0.00056
Cl17 -0.00210 0.00025 -0.00225
Cl18 -0.00029 -0.00105 -0.00054
Cl19 -0.00002 -0.00093 -0.00013
Cl20 -0.00013 0.00065 0.00049
Cl21 -0.00780 0.01691 -0.00180
Cl22 -0.00112 -0.00059 -0.00004
Cl23 -0.00171 0.00066 -0.00319
Cl24 -0.00006 -0.00128 0.00049
Cl25 -0.00219 -0.00445 0.00040
Cl26 -0.00177 -0.00455 0.00104
Cl27 -0.00006 -0.00044 -0.00030
Cl28 0.00010 0.00029 0.00088
Cl29 0.00040 -0.00074 0.00015
Cl30 -0.00239 -0.00374 -0.00052
Cl31 -0.00011 0.00027 -0.00023
Cl32 0.00059 0.00027 0.00087
V1 -0.00373 -0.00271 -0.00411
V2 0.00756 -0.17810 0.00624
V3 0.00001 0.00206 0.00091
V4 0.02477 0.00645 0.01392
Mn1 0.00054 0.00093 0.00012
Mn2 0.00082 0.00090 -0.00019
Mn3 -0.00100 -0.00123 -0.00124
Mn4 -0.00031 -0.00104 0.00009
Fe1 0.00009 0.00139 -0.00459
Fe2 0.01368 0.01438 -0.01991
Fe3 0.00150 -0.00090 0.00337
Fe4 0.00286 0.01003 -0.00055

V2 moved by 0.00148 -0.01493 0.00001; energy -79916.252104
Cl1 -0.00043 0.00082 -0.00412
Cl2 -0.00031 -0.00101 -0.00103
Cl3 0.00014 -0.00238 -0.00090
Cl4 -0.00009 0.00030 0.00070
Cl5 0.00196 0.00527 0.00048
Cl6 -0.00455 -0.01267 0.00755
Cl7 0.00031 -0.00010 -0.00256
Cl8 0.00040 -0.00136 -0.00013
Cl9 0.01105 -0.06049 -0.01811
Cl10 -0.00213 -0.01540 0.00795
Cl11 0.00005 -0.00029 -0.00126
Cl12 0.00033 0.00064 0.00018
Cl13 0.00567 -0.01201 0.00059
Cl14 0.01548 -0.04944 -0.00009
Cl15 0.00008 0.00054 -0.00109
Cl16 0.00039 0.00042 0.00049
Cl17 0.00198 -0.00105 0.00246
Cl18 0.00032 0.00103 0.00052
Cl19 0.00022 0.00094 0.00051
Cl20 0.00076 -0.00025 -0.00134
Cl21 0.00829 -0.01668 0.00058
Cl22 0.00055 0.00080 0.00023
Cl23 0.00128 -0.00027 0.00291
Cl24 0.00013 0.00173 -0.00048
Cl25 0.00188 0.00389 -0.00045
Cl26 0.00181 0.00384 -0.00060
Cl27 -0.00012 0.00041 0.00008
Cl28 -0.00023 -0.00021 -0.00105
Cl29 0.00019 0.00065 0.00035
Cl30 0.00258 0.00366 0.00044
Cl31 -0.00031 -0.00044 0.00006
Cl32 -0.00010 -0.00023 -0.00108
V1 0.00213 0.00229 0.00528
V2 -0.00656 0.17953 -0.00662
V3 -0.00087 -0.00166 -0.00133
V4 -0.02343 -0.00551 -0.01435
Mn1 -0.00073 -0.00145 0.00004
Mn2 -0.00080 -0.00097 0.00114
Mn3 0.00076 0.00123 0.00135
Mn4 0.00024 0.00051 0.00077
Fe1 -0.00031 -0.00130 0.00482
Fe2 -0.01381 -0.01464 0.02012
Fe3 -0.00152 0.00097 -0.00293
Fe4 -0.00266 -0.00968 -0.00009

V2 moved by -0.00327 -0.00207 0.01449; energy -79916.251958
Cl1 -0.00112 0.00197 -0.00302
Cl2 -0.00103 -0.00019 -0.00229
Cl3 -0.00216 -0.00482 -0.00252
Cl4 0.00017 -0.00207 -0.00005
Cl5 0.00030 0.00222 0.00173
Cl6 -0.04179 -0.01399 0.05537
Cl7 -0.00067 0.00188 -0.00316
Cl8 0.00075 -0.00004 -0.00236
Cl9 -0.00650 0.00184 0.01687
Cl10 -0.04115 -0.00282 0.06604
Cl11 -0.00100 0.00199 -0.00604
Cl12 0.00030 0.00061 -0.00098
Cl13 0.01355 -0.00030 0.01682
Cl14 -0.00181 0.00116 0.01260
Cl15 -0.00001 0.00029 -0.00294
Cl16 -0.00044 0.00042 -0.00219
Cl17 0.00114 0.00079 -0.00119
Cl18 -0.00034 -0.00061 -0.00115
Cl19 0.00028 0.00174 0.00042
Cl20 -0.00005 0.00461 -0.00175
Cl21 0.01813 -0.00172 0.01648
Cl22 -0.00031 -0.00001 0.00255
Cl23 -0.00130 -0.00066 -0.00094
Cl24 0.00018 0.00101 -0.00136
Cl25 -0.00119 0.00033 0.00211
Cl26 0.00006 -0.00038 0.00037
Cl27 -0.00046 -0.00035 -0.00120
Cl28 -0.00124 -0.00027 -0.00437
Cl29 0.00062 -0.00011 0.00289
Cl30 0.00205 0.00408 0.00211
Cl31 -0.00041 0.00059 -0.00324
Cl32 -0.00080 -0.00012 -0.00310
V1 0.01799 -0.00123 0.02139
V2 0.03954 0.03364 -0.19172
V3 -0.00050 0.00088 -0.00269
V4 0.00118 0.00716 -0.00247
Mn1 0.00023 -0.00024 0.00320
Mn2 -0.00048 -0.00384 0.00522
Mn3 0.00166 -0.00068 0.00739
Mn4 0.00232 0.00196 0.00508
Fe1 0.00119 -0.00186 0.00795
Fe2 0.00315 -0.02957 -0.00683
Fe3 0.00076 0.00046 0.00609
Fe4 -0.00080 -0.00372 -0.00509

V2 moved by 0.00327 0.00207 -0.01449; energy -79916.251965
Cl1 0.00090 -0.00207 0.00297
Cl2 0.00124 0.00009 0.00218
Cl3 0.00246 0.00477 0.00223
Cl4 0.00039 0.00242 0.00037
Cl5 -0.00029 -0.00218 -0.00187
Cl6 0.04510 0.01505 -0.06008
Cl7 0.00047 -0.00199 0.00306
Cl8 -0.00048 0.00054 0.00237
Cl9 0.00594 -0.00160 -0.01667
Cl10 0.03785 0.00147 -0.06143
Cl11 0.00096 -0.00234 0.00557
Cl12 -0.00002 -0.00042 0.00095
Cl13 -0.01340 0.00029 -0.01700
Cl14 0.00109 -0.00191 -0.01176
Cl15 -0.00012 -0.00011 0.00253
Cl16 0.00050 -0.00019 0.00214
Cl17 -0.00123 -0.00163 0.00144
Cl18 0.00037 0.00060 0.00113
Cl19 -0.00008 -0.00177 -0.00004
Cl20 0.00073 -0.00429 0.00096
Cl21 -0.01737 0.00185 -0.01728
Cl22 -0.00028 0.00022 -0.00240
Cl23 0.00089 0.00104 0.00074
Cl24 -0.00012 -0.00055 0.00138
Cl25 0.00095 -0.00081 -0.00217
Cl26 -0.00004 -0.00037 0.00008
Cl27 0.00028 0.00035 0.00097
Cl28 0.00130 0.00042 0.00437
Cl29 -0.00001 0.00004 -0.00245
Cl30 -0.00188 -0.00412 -0.00215
Cl31 -0.00003 -0.00079 0.00307
Cl32 0.00129 0.00019 0.00294
V1 -0.01969 0.00117 -0.02060
V2 -0.03872 -0.03302 0.19186
V3 -0.00037 -0.00051 0.00239
V4 -0.00009 -0.00629 0.00168
Mn1 -0.00042 -0.00029 -0.00305
Mn2 0.00049 0.00379 -0.00431
Mn3 -0.00185 0.00072 -0.00740
Mn4 -0.00239 -0.00264 -0.00427
Fe1 -0.00142 0.00189 -0.00781
Fe2 -0.00310 0.02929 0.00663
Fe3 -0.00079 -0.00036 -0.00573
Fe4 0.00103 0.00402 0.00445

V3 moved by 0.01500 0.00006 0.00003; energy -79916.252204
Cl1 -0.00009 -0.00020 0.00001
Cl2 0.00015 -0.00031 -0.00019
Cl3 0.00045 -0.00089 -0.00063
Cl4 0.01293 -0.00651 0.00091
Cl5 -0.00034 -0.00057 -0.00255
Cl6 0.00024 -0.00027 0.00009
Cl7 -0.00007 -0.00020 -0.00017
Cl8 0.00009 -0.00006 0.00005
Cl9 -0.00040 -0.00038 0.00015
Cl10 0.00000 -0.00003 0.00016
Cl11 0.00042 -0.00016 -0.00004
Cl12 0.04333 -0.00388 0.01006
Cl13 0.00037 0.00001 -0.00025
Cl14 -0.00006 -0.00063 0.00066
Cl15 0.00157 0.00005 -0.00054
Cl16 0.00102 -0.00050 -0.00128
Cl17 -0.00002 -0.00049 -0.00008
Cl18 -0.00069 -0.00041 -0.00178
Cl19 0.01572 -0.01279 0.00509
Cl20 0.00072 -0.00079 -0.00004
Cl21 0.00054 -0.00004 -0.00037
Cl22 0.05952 0.00176 0.01604
Cl23 -0.00025 0.00011 -0.00045
Cl24 0.00058 -0.00043 0.00094
Cl25 0.00154 0.00011 -0.00070
Cl26 0.00157 -0.00081 0.00150
Cl27 0.02699 0.00175 -0.01671
Cl28 0.00024 0.00009 -0.00045
Cl29 0.03950 0.00729 -0.02291
Cl30 0.00142 -0.00079 -0.00084
Cl31 -0.00100 -0.00089 -0.00092
Cl32 0.00036 -0.00082 0.00035
V1 -0.00166 0.00053 0.00097
V2 -0.00027 0.00074 -0.00035
V3 -0.16550 0.00146 -0.01169
V4 -0.00029 0.00113 0.00010
Mn1 -0.01101 -0.00321 0.00658
Mn2 -0.00144 0.01326 0.00267
Mn3 -0.00033 0.00078 0.00019
Mn4 -0.00289 0.00705 0.00296
Fe1 -0.00071 0.00108 0.00029
Fe2 0.00030 0.00141 0.00025
Fe3 0.00024 0.00109 0.00104
Fe4 -0.02278 -0.00367 0.01191

V3 moved by -0.01500 -0.00006 -0.00003; energy -79916.252215
Cl1 -0.00012 0.00008 -0.00007
Cl2 0.00006 0.00020 0.00008
Cl3 -0.00011 0.00094 0.00030
Cl4 -0.01206 0.00628 -0.00012
Cl5 0.00036 0.00067 0.00238
Cl6 0.00017 0.00003 0.00047
Cl7 -0.00013 0.00010 0.00004
Cl8 0.00018 0.00056 -0.00004
Cl9 -0.00011 0.00016 -0.00011
Cl10 0.00009 0.00038 -0.00010
Cl11 -0.00042 -0.00020 -0.00031
Cl12 -0.04565 0.00425 -0.01196
Cl13 -0.00008 0.00007 -0.00044
Cl14 -0.00070 0.00002 0.00038
Cl15 -0.00177 0.00009 0.00002
Cl16 -0.00103 0.00077 0.00127
Cl17 -0.00009 -0.00032 0.00032
Cl18 0.00075 0.00040 0.00180
Cl19 -0.01597 0.01254 -0.00405
Cl20 -0.00004 0.00130 -0.00090
Cl21 0.00030 0.00002 -0.00031
Cl22 -0.05717 -0.00158 -0.01403
Cl23 -0.00013 0.00026 0.00023
Cl24 -0.00053 0.00089 -0.00092
Cl25 -0.00177 -0.00059 0.00070
Cl26 -0.00148 0.00010 -0.00104
Cl27 -0.02720 -0.00138 0.01528
Cl28 -0.00029 0.00003 0.00037
Cl29 -0.03907 -0.00788 0.02544
Cl30 -0.00118 0.00068 0.00073
Cl31 0.00062 0.00073 0.00080
Cl32 0.00014 0.00091 -0.00054
V1 0.00011 -0.00092 0.00008
V2 0.00045 -0.00010 -0.00017
V3 0.16503 0.00003 0.00972
V4 0.00132 -0.00024 -0.00086
Mn1 0.01106 0.00277 -0.00666
Mn2 0.00168 -0.01362 -0.00190
Mn3 0.00006 -0.00080 -0.00015
Mn4 0.00261 -0.00784 -0.00217
Fe1 0.00049 -0.00104 -0.00011
Fe2 -0.00029 -0.00167 -0.00035
Fe3 -0.00025 -0.00101 -0.00071
Fe4 0.02216 0.00391 -0.01236

V3 moved by -0.00148 0.01493 -0.00001; energy -79916.251927
Cl1 -0.00030 -0.00009 0.00030
Cl2 -0.00002 -0.00143 -0.00016
Cl3 -0.00252 -0.00608 -0.00068
Cl4 -0.01389 0.07843 0.02353
Cl5 0.00036 0.00119 0.00059
Cl6 0.00047 -0.00146 0.00061
Cl7 0.00004 -0.00011 0.00019
Cl8 0.00012 -0.00074 -0.00030
Cl9 0.00034 0.00013 -0.00086
Cl10 0.00007 -0.00027 -0.00016
Cl11 -0.00208 -0.00392 -0.00026
Cl12 -0.00407 0.01874 -0.00289
Cl13 -0.00085 -0.00064 -0.00043
Cl14 -0.00066 -0.00116 0.00021
Cl15 0.00039 -0.00006 0.00391
Cl16 -0.00131 0.00215 -0.00253
Cl17 -0.00005 -0.00040 0.00005
Cl18 -0.00014 0.00172 0.00062
Cl19 -0.02076 0.07362 0.00858
Cl20 -0.00137 -0.00550 -0.00010
Cl21 0.00003 -0.00085 -0.00071
Cl22 -0.00776 0.01221 -0.00404
Cl23 -0.00051 0.00014 -0.00005
Cl24 -0.00013 0.00085 0.00072
Cl25 -0.00085 0.00005 0.00136
Cl26 0.00001 -0.00034 0.00082
Cl27 0.00269 0.01192 -0.00538
Cl28 -0.00115 -0.00513 0.00099
Cl29 0.00668 0.00800 -0.00515
Cl30 -0.00007 0.00193 0.00059
Cl31 0.00018 0.00018 -0.00141
Cl32 0.00003 -0.00090 0.00106
V1 -0.00007 0.01335 0.00023
V2 0.00113 0.00223 0.00100
V3 0.01748 -0.20250 -0.00303
V4 0.00190 0.00198 -0.00190
Mn1 -0.00220 -0.00467 -0.00340
Mn2 0.02038 0.00047 0.01283
Mn3 0.00109 0.00287 0.00027
Mn4 0.01046 0.01023 -0.01998
Fe1 0.00081 0.00129 -0.00267
Fe2 -0.00005 -0.00157 0.00066
Fe3 0.00112 -0.00121 0.00208
Fe4 -0.00495 -0.00464 -0.00514

V3 moved by 0.00148 -0.01493 0.00001; energy -79916.251919
Cl1 0.00008 -0.00002 -0.00036
Cl2 0.00023 0.00133 0.00005
Cl3 0.00282 0.00613 0.00035
Cl4 0.01374 -0.07156 -0.02189
Cl5 -0.00033 -0.00107 -0.00072
Cl6 -0.00001 0.00123 -0.00008
Cl7 -0.00024 0.00001 -0.00032
Cl8 0.00015 0.00123 0.00030
Cl9 -0.00083 -0.00034 0.00087
Cl10 0.00003 0.00063 0.00022
Cl11 0.00207 0.00352 -0.00011
Cl12 0.00483 -0.01858 0.00309
Cl13 0.00113 0.00070 -0.00024
Cl14 -0.00010 0.00056 0.00082
Cl15 -0.00056 0.00024 -0.00435
Cl16 0.00135 -0.00194 0.00253
Cl17 -0.00005 -0.00040 0.00019
Cl18 0.00018 -0.00175 -0.00064
Cl19 0.02168 -0.08059 -0.00982
Cl20 0.00204 0.00589 -0.00079
Cl21 0.00081 0.00083 0.00003
Cl22 0.00655 -0.01196 0.00361
Cl23 0.00013 0.00023 -0.00018
Cl24 0.00019 -0.00036 -0.00073
Cl25 0.00062 -0.00060 -0.00135
Cl26 0.00005 -0.00036 -0.00038
Cl27 -0.00318 -0.01186 0.00531
Cl28 0.00107 0.00521 -0.00106
Cl29 -0.00573 -0.00790 0.00561
Cl30 0.00029 -0.00198 -0.00066
Cl31 -0.00059 -0.00036 0.00129
Cl32 0.00047 0.00098 -0.00122
V1 -0.00149 -0.01366 0.00079
V2 -0.00098 -0.00160 -0.00147
V3 -0.01793 0.20323 0.00358
V4 -0.00087 -0.00109 0.00116
Mn1 0.00217 0.00416 0.00354
Mn2 -0.02044 -0.00064 -0.01203
Mn3 -0.00134 -0.00287 -0.00025
Mn4 -0.01050 -0.01090 0.02052
Fe1 -0.00102 -0.00127 0.00282
Fe2 0.00006 0.00128 -0.00077
Fe3 -0.00114 0.00132 -0.00174
Fe4 0.00462 0.00495 0.00449

V3 moved by -0.00327 -0.00207 0.01449; energy -79916.251978
Cl1 -0.00074 0.00034 -0.00380
Cl2 -0.00031 -0.00001 -0.00098
Cl3 0.00132 0.00338 0.00186
Cl4 -0.00241 0.00090 0.01203
Cl5 -0.00149 -0.00222 -0.00110
Cl6 0.00046 -0.00012 0.00229
Cl7 -0.00085 0.00034 -0.00375
Cl8 0.00035 -0.00026 -0.00130
Cl9 -0.00012 -0.00192 -0.00088
Cl10 -0.00004 -0.00089 -0.00023
Cl11 -0.00021 -0.00056 0.00086
Cl12 0.00390 -0.00557 0.01735
Cl13 0.00013 -0.00032 0.00232
Cl14 -0.00072 0.00120 -0.00019
Cl15 -0.00109 0.00338 -0.00306
Cl16 -0.00154 -0.00196 -0.00242
Cl17 -0.00044 0.00027 -0.00373
Cl18 -0.00016 -0.00204 -0.00206
Cl19 0.00171 0.00876 0.00899
Cl20 -0.00080 0.00008 0.00202
Cl21 0.00043 0.00051 -0.00014
Cl22 0.01207 -0.00237 0.02443
Cl23 -0.00066 0.00079 -0.00369
Cl24 0.00035 0.00256 -0.00344
Cl25 -0.00048 0.00410 -0.00321
Cl26 0.00041 0.00252 -0.00364
Cl27 -0.02626 -0.00089 0.04387
Cl28 0.00012 0.00030 0.00118
Cl29 -0.04780 -0.01507 0.06626
Cl30 -0.00319 -0.00319 -0.00305
Cl31 0.00006 -0.00152 -0.00189
Cl32 -0.00014 0.00220 -0.00238
V1 -0.00014 -0.00254 -0.00418
V2 -0.00030 0.00101 -0.00290
V3 0.02644 0.02384 -0.19382
V4 0.00032 -0.00456 0.00727
Mn1 0.01000 -0.00146 0.01544
Mn2 0.00130 0.00846 -0.00122
Mn3 0.00010 0.00030 0.00044
Mn4 0.00171 -0.01862 -0.00471
Fe1 0.00104 -0.00286 0.00828
Fe2 0.00291 0.00330 0.00726
Fe3 0.00133 0.00166 0.00813
Fe4 0.02345 -0.00128 0.02151

V3 moved by 0.00327 0.00207 -0.01449; energy -79916.251984
Cl1 0.00052 -0.00046 0.00372
Cl2 0.00052 -0.00011 0.00086
Cl3 -0.00098 -0.00327 -0.00223
Cl4 0.00276 -0.00144 -0.01238
Cl5 0.00154 0.00232 0.00098
Cl6 -0.00001 -0.00010 -0.00171
Cl7 0.00064 -0.00044 0.00361
Cl8 -0.00008 0.00076 0.00129
Cl9 -0.00038 0.00167 0.00091
Cl10 0.00013 0.00123 0.00030
Cl11 0.00018 0.00016 -0.00127
Cl12 -0.00408 0.00574 -0.01749
Cl13 0.00016 0.00037 -0.00292
Cl14 -0.00005 -0.00177 0.00122
Cl15 0.00096 -0.00324 0.00264
Cl16 0.00162 0.00220 0.00238
Cl17 0.00034 -0.00107 0.00394
Cl18 0.00021 0.00202 0.00203
Cl19 -0.00193 -0.00796 -0.00889
Cl20 0.00142 0.00027 -0.00284
Cl21 0.00041 -0.00052 -0.00053
Cl22 -0.01247 0.00264 -0.02454
Cl23 0.00028 -0.00041 0.00343
Cl24 -0.00029 -0.00209 0.00344
Cl25 0.00021 -0.00460 0.00320
Cl26 -0.00038 -0.00319 0.00405
Cl27 0.02852 0.00197 -0.04832
Cl28 -0.00019 -0.00018 -0.00127
Cl29 0.04519 0.01374 -0.06027
Cl30 0.00332 0.00311 0.00297
Cl31 -0.00048 0.00135 0.00169
Cl32 0.00063 -0.00215 0.00219
V1 -0.00140 0.00218 0.00514
V2 0.00043 -0.00038 0.00232
V3 -0.02576 -0.02333 0.19312
V4 0.00072 0.00539 -0.00797
Mn1 -0.01026 0.00094 -0.01537
Mn2 -0.00123 -0.00851 0.00227
Mn3 -0.00033 -0.00028 -0.00035
Mn4 -0.00177 0.01809 0.00567
Fe1 -0.00124 0.00292 -0.00808
Fe2 -0.00286 -0.00354 -0.00736
Fe3 -0.00138 -0.00158 -0.00771
Fe4 -0.02313 0.00156 -0.02187

V4 moved by 0.01500 0.00006 0.00003; energy -79916.252066
Cl1 0.00015 -0.00046 0.00006
Cl2 0.00042 -0.00036 -0.00002
Cl3 0.00001 -0.00059 -0.00058
Cl4 0.00035 -0.00054 0.00007
Cl5 -0.00032 -0.00220 -0.00101
Cl6 0.00063 -0.00108 -0.00210
Cl7 -0.00007 -0.00035 0.00042
Cl8 0.00186 0.00168 -0.00117
Cl9 -0.00006 -0.00256 0.00090
Cl10 -0.00061 -0.00304 0.00095
Cl11 0.00011 0.00010 -0.00100
Cl12 0.00026 0.00007 -0.00017
Cl13 -0.00105 -0.00124 -0.00205
Cl14 0.06689 -0.00812 0.03204
Cl15 -0.00012 -0.00019 -0.00020
Cl16 0.00025 0.00026 -0.00226
Cl17 0.05460 0.00055 0.01364
Cl18 0.00138 -0.00087 -0.00114
Cl19 0.00059 -0.00020 0.00039
Cl20 0.00050 0.00066 -0.00176
Cl21 0.01698 -0.00892 0.00022
Cl22 -0.00036 -0.00125 0.00126
Cl23 0.02866 0.00481 -0.01716
Cl24 0.00002 -0.00050 -0.00004
Cl25 0.02882 0.00092 -0.03624
Cl26 0.01420 -0.00765 -0.00351
Cl27 -0.00009 -0.00033 -0.00024
Cl28 -0.00022 -0.00005 -0.00058
Cl29 0.00205 -0.00115 0.00081
Cl30 0.00005 -0.00112 -0.00099
Cl31 0.00124 0.00025 -0.00045
Cl32 0.00036 -0.00002 -0.00024
V1 -0.00032 0.00065 0.00353
V2 -0.00097 0.02444 0.00361
V3 -0.00124 0.00152 -0.00038
V4 -0.18478 -0.00886 -0.00617
Mn1 0.00049 0.00095 0.00088
Mn2 -0.00139 -0.00097 0.00173
Mn3 -0.00077 0.00002 0.00082
Mn4 0.00014 0.00030 0.00087
Fe1 -0.00053 0.00090 -0.00010
Fe2 -0.00007 0.00349 -0.00039
Fe3 -0.02455 -0.00445 0.01461
Fe4 -0.00348 0.01552 0.00313

V4 moved by -0.01500 -0.00006 -0.00003; energy -79916.252043
Cl1 -0.00038 0.00035 -0.00013
Cl2 -0.00020 0.00024 -0.00010
Cl3 0.00030 0.00069 0.00022
Cl4 0.00021 0.00084 0.00027
Cl5 0.00037 0.00227 0.00088
Cl6 -0.00019 0.00085 0.00266
Cl7 -0.00013 0.00025 -0.00055
Cl8 -0.00158 -0.00115 0.00114
Cl9 -0.00041 0.00236 -0.00083
Cl10 0.00066 0.00334 -0.00091
Cl11 -0.00012 -0.00049 0.00060
Cl12 0.00002 0.00012 0.00014
Cl13 0.00132 0.00129 0.00143
Cl14 -0.07241 0.00701 -0.03410
Cl15 -0.00001 0.00036 -0.00022
Cl16 -0.00019 -0.00003 0.00219
Cl17 -0.05138 -0.00148 -0.01124
Cl18 -0.00134 0.00083 0.00109
Cl19 -0.00040 0.00019 -0.00002
Cl20 0.00014 -0.00031 0.00091
Cl21 -0.01625 0.00900 -0.00085
Cl22 -0.00023 0.00146 -0.00111
Cl23 -0.02927 -0.00467 0.01762
Cl24 0.00005 0.00095 0.00005
Cl25 -0.02874 -0.00107 0.03475
Cl26 -0.01403 0.00668 0.00391
Cl27 -0.00009 0.00031 0.00001
Cl28 0.00013 0.00016 0.00049
Cl29 -0.00144 0.00106 -0.00034
Cl30 0.00015 0.00108 0.00094
Cl31 -0.00165 -0.00044 0.00027
Cl32 0.00014 0.00008 0.00005
V1 -0.00125 -0.00098 -0.00251
V2 0.00116 -0.02387 -0.00419
V3 0.00038 -0.00112 0.00003
V4 0.18724 0.01046 0.00702
Mn1 -0.00067 -0.00147 -0.00072
Mn2 0.00142 0.00095 -0.00078
Mn3 0.00052 0.00000 -0.00075
Mn4 -0.00022 -0.00090 -0.00002
Fe1 0.00032 -0.00083 0.00026
Fe2 0.00010 -0.00371 0.00028
Fe3 0.02439 0.00457 -0.01412
Fe4 0.00362 -0.01521 -0.00369

V4 moved by -0.00148 0.01493 -0.00001; energy -79916.252130
Cl1 0.00002 -0.00076 -0.00024
Cl2 -0.00003 -0.00109 -0.00044
Cl3 -0.00016 -0.00094 -0.00061
Cl4 0.00021 -0.00133 0.00071
Cl5 -0.00249 -0.00384 -0.00055
Cl6 -0.00133 -0.00010 -0.00310
Cl7 -0.00097 -0.00061 -0.00037
Cl8 -0.00022 0.00054 0.00099
Cl9 -0.00191 -0.00415 0.00085
Cl10 -0.00208 -0.00403 0.00055
Cl11 0.00003 0.00013 -0.00039
Cl12 0.00054 0.00046 0.00100
Cl13 -0.00178 0.00095 -0.00254
Cl14 -0.00914 0.01378 0.00189
Cl15 0.00002 -0.00025 -0.00042
Cl16 0.00034 0.00067 0.00128
Cl17 -0.00714 0.00861 -0.00036
Cl18 0.00005 0.00257 0.00092
Cl19 0.00051 0.00084 0.00129
Cl20 0.00006 0.00168 -0.00013
Cl21 -0.01460 0.05054 -0.00101
Cl22 -0.00104 0.00011 0.00258
Cl23 0.00305 0.01244 -0.00522
Cl24 0.00043 0.00016 -0.00064
Cl25 0.00238 0.01559 -0.00865
Cl26 -0.01221 0.06047 0.01936
Cl27 -0.00038 -0.00046 0.00078
Cl28 -0.00031 -0.00026 -0.00046
Cl29 0.00034 -0.00098 0.00464
Cl30 -0.00198 -0.00536 -0.00065
Cl31 -0.00026 -0.00010 0.00093
Cl32 0.00002 -0.00053 -0.00030
V1 0.00069 -0.00108 0.00332
V2 0.02408 0.00637 0.01262
V3 0.00034 0.00163 -0.00496
V4 0.00994 -0.17616 0.00471
Mn1 -0.00040 -0.00130 -0.00035
Mn2 -0.00069 -0.00113 -0.00112
Mn3 0.00069 0.00105 -0.00070
Mn4 0.00048 0.00078 0.00042
Fe1 0.00051 0.00174 0.00149
Fe2 0.00272 0.00997 0.00002
Fe3 -0.00309 -0.00123 -0.00558
Fe4 0.01479 0.01463 -0.02157

V4 moved by 0.00148 -0.01493 0.00001; energy -79916.252117
Cl1 -0.00021 0.00066 0.00010
Cl2 0.00023 0.00092 0.00028
Cl3 0.00046 0.00103 0.00024
Cl4 0.00035 0.00164 -0.00035
Cl5 0.00249 0.00394 0.00046
Cl6 0.00186 -0.00019 0.00373
Cl7 0.00073 0.00051 0.00018
Cl8 0.00051 -0.00015 -0.00105
Cl9 0.00139 0.00395 -0.00080
Cl10 0.00222 0.00440 -0.00044
Cl11 -0.00004 -0.00056 0.00002
Cl12 -0.00025 -0.00024 -0.00099
Cl13 0.00210 -0.00092 0.00197
Cl14 0.00836 -0.01515 -0.00010
Cl15 -0.00014 0.00043 -0.00003
Cl16 -0.00025 -0.00042 -0.00120
Cl17 0.00669 -0.01008 0.00075
Cl18 -0.00003 -0.00246 -0.00094
Cl19 -0.00031 -0.00080 -0.00089
Cl20 0.00060 -0.00138 -0.00073
Cl21 0.01626 -0.05485 -0.00063
Cl22 0.00044 0.00011 -0.00236
Cl23 -0.00333 -0.01159 0.00528
Cl24 -0.00035 0.00034 0.00060
Cl25 -0.00231 -0.01586 0.00879
Cl26 0.01143 -0.05658 -0.01781
Cl27 0.00020 0.00046 -0.00099
Cl28 0.00023 0.00035 0.00038
Cl29 0.00023 0.00095 -0.00407
Cl30 0.00210 0.00525 0.00061
Cl31 -0.00014 -0.00015 -0.00098
Cl32 0.00046 0.00058 0.00009
V1 -0.00226 0.00079 -0.00237
V2 -0.02437 -0.00564 -0.01372
V3 -0.00119 -0.00130 0.00451
V4 -0.00889 0.17734 -0.00571
Mn1 0.00018 0.00066 0.00050
Mn2 0.00069 0.00111 0.00199
Mn3 -0.00092 -0.00094 0.00076
Mn4 -0.00055 -0.00138 0.00042
Fe1 -0.00072 -0.00167 -0.00116
Fe2 -0.00270 -0.01020 -0.00010
Fe3 0.00292 0.00150 0.00559
Fe4 -0.01418 -0.01442 0.02016

V4 moved by -0.00327 -0.00207 0.01449; energy -79916.251983
Cl1 0.00026 -0.00009 0.00267
Cl2 0.00029 0.00206 0.00023
Cl3 -0.00012 -0.00070 -0.00129
Cl4 0.00053 0.00103 -0.00131
Cl5 0.00196 0.00412 0.00210
Cl6 -0.00096 -0.00076 -0.00031
Cl7 0.00014 -0.00020 0.00256
Cl8 -0.00071 0.00521 -0.00210
Cl9 -0.00036 -0.00060 0.00044
Cl10 -0.00087 0.00081 0.00194
Cl11 -0.00007 0.00058 -0.00328
Cl12 -0.00075 -0.00020 -0.00310
Cl13 0.00130 0.00052 -0.00175
Cl14 0.01646 -0.00140 0.01696
Cl15 -0.00039 -0.00037 -0.00130
Cl16 -0.00168 -0.00053 -0.00431
Cl17 0.01435 -0.00044 0.01752
Cl18 -0.00226 -0.00426 -0.00316
Cl19 -0.00095 -0.00023 -0.00216
Cl20 0.00109 -0.00006 -0.00287
Cl21 -0.00089 0.00102 0.01170
Cl22 -0.00057 0.00219 -0.00296
Cl23 -0.04004 -0.01205 0.05050
Cl24 -0.00021 -0.00230 0.00011
Cl25 -0.03953 -0.00290 0.06520
Cl26 -0.00632 0.00178 0.01687
Cl27 -0.00001 0.00021 -0.00282
Cl28 -0.00036 0.00047 -0.00205
Cl29 -0.00047 0.00195 -0.00322
Cl30 0.00034 0.00217 0.00188
Cl31 -0.00094 0.00178 -0.00549
Cl32 0.00029 0.00054 -0.00094
V1 -0.00068 0.00052 0.00624
V2 0.00105 0.00801 -0.00201
V3 0.00011 -0.00173 0.00808
V4 0.03563 0.03105 -0.18944
Mn1 0.00220 0.00252 0.00455
Mn2 0.00146 -0.00089 0.00826
Mn3 -0.00071 -0.00368 0.00471
Mn4 0.00037 -0.00038 0.00367
Fe1 -0.00046 0.00061 -0.00280
Fe2 -0.00079 -0.00403 -0.00526
Fe3 0.02044 -0.00257 0.02445
Fe4 0.00288 -0.02880 -0.00672

V4 moved by 0.00327 0.00207 -0.01449; energy -79916.251997
Cl1 -0.00048 -0.00003 -0.00272
Cl2 -0.00008 -0.00215 -0.00034
Cl3 0.00043 0.00081 0.00092
Cl4 0.00003 -0.00073 0.00164
Cl5 -0.00193 -0.00406 -0.00225
Cl6 0.00147 0.00055 0.00085
Cl7 -0.00033 0.00010 -0.00267
Cl8 0.00095 -0.00469 0.00210
Cl9 -0.00015 0.00040 -0.00043
Cl10 0.00096 -0.00047 -0.00184
Cl11 0.00006 -0.00096 0.00288
Cl12 0.00103 0.00037 0.00305
Cl13 -0.00102 -0.00045 0.00108
Cl14 -0.01704 0.00092 -0.01586
Cl15 0.00026 0.00053 0.00088
Cl16 0.00173 0.00076 0.00421
Cl17 -0.01420 -0.00015 -0.01754
Cl18 0.00226 0.00421 0.00311
Cl19 0.00116 0.00020 0.00253
Cl20 -0.00045 0.00041 0.00199
Cl21 0.00166 -0.00086 -0.01215
Cl22 -0.00001 -0.00197 0.00308
Cl23 0.03702 0.01131 -0.04622
Cl24 0.00028 0.00273 -0.00010
Cl25 0.04278 0.00411 -0.06988
Cl26 0.00643 -0.00274 -0.01669
Cl27 -0.00017 -0.00023 0.00258
Cl28 0.00027 -0.00035 0.00195
Cl29 0.00109 -0.00203 0.00365
Cl30 -0.00014 -0.00218 -0.00194
Cl31 0.00051 -0.00194 0.00530
Cl32 0.00021 -0.00048 0.00075
V1 -0.00089 -0.00091 -0.00521
V2 -0.00094 -0.00742 0.00168
V3 -0.00097 0.00215 -0.00837
V4 -0.03606 -0.03096 0.18860
Mn1 -0.00236 -0.00302 -0.00438
Mn2 -0.00144 0.00086 -0.00728
Mn3 0.00046 0.00366 -0.00464
Mn4 -0.00045 -0.00022 -0.00281
Fe1 0.00024 -0.00055 0.00294
Fe2 0.00077 0.00377 0.00511
Fe3 -0.02015 0.00247 -0.02379
Fe4 -0.00279 0.02921 0.00625

Mn1 moved by 0.01500 0.00006 0.00003; energy -79916.252842
Cl1 -0.00008 -0.00093 0.00109
Cl2 0.00002 -0.00136 -0.00082
Cl3 -0.00045 -0.00102 -0.00082
Cl4 0.00191 -0.00032 -0.00090
Cl5 0.00042 0.00009 0.00007
Cl6 0.00031 -0.00022 0.00015
Cl7 0.00135 -0.00076 0.00045
Cl8 0.00051 -0.00175 0.00055
Cl9 -0.00021 -0.00040 0.00006
Cl10 0.00008 -0.00027 0.00001
Cl11 0.00017 -0.00068 -0.00005
Cl12 0.01053 0.00009 -0.00637
Cl13 0.00007 -0.00003 -0.00052
Cl14 -0.00061 -0.00045 0.00005
Cl15 0.00340 -0.00278 -0.00086
Cl16 0.00411 -0.00294 0.00012
Cl17 0.00042 -0.00095 -0.00228
Cl18 0.04286 -0.00554 0.02005
Cl19 0.00164 0.00062 0.00072
Cl20 0.00033 -0.00064 -0.00017
Cl21 0.00020 -0.00035 -0.00055
Cl22 -0.00036 0.00046 -0.00136
Cl23 -0.00173 -0.00070 -0.00209
Cl24 0.01651 0.00255 -0.02452
Cl25 0.00010 0.00034 -0.00052
Cl26 0.00039 0.00017 -0.00049
Cl27 0.01893 -0.00249 0.00255
Cl28 -0.00009 -0.00060 0.00007
Cl29 0.00147 0.00012 -0.00008
Cl30 0.00021 0.00007 0.00002
Cl31 -0.00057 -0.00230 0.00120
Cl32 -0.00033 -0.00160 -0.00026
V1 -0.00102 0.00105 0.00079
V2 0.00037 0.00097 0.00024
V3 -0.01151 -0.00311 0.00738
V4 0.00110 0.00019 0.00211
Mn1 -0.08063 -0.01840 -0.00262
Mn2 -0.00193 0.00489 -0.00039
Mn3 0.00013 0.00205 -0.00023
Mn4 -0.00028 0.00894 0.00259
Fe1 -0.00304 0.01044 0.00162
Fe2 -0.00069 0.00067 -0.00065
Fe3 -0.00249 0.01783 0.00389
Fe4 -0.00155 -0.00096 0.00072

Mn1 moved by -0.01500 -0.00006 -0.00003; energy -79916.252837
Cl1 -0.00014 0.00082 -0.00118
Cl2 0.00020 0.00126 0.00070
Cl3 0.00075 0.00111 0.00045
Cl4 -0.00133 0.00061 0.00124
Cl5 -0.00040 0.00000 -0.00021
Cl6 0.00016 -0.00001 0.00041
Cl7 -0.00156 0.00065 -0.00059
Cl8 -0.00025 0.00223 -0.00056
Cl9 -0.00029 0.00018 -0.00002
Cl10 0.00001 0.00062 0.00005
Cl11 -0.00018 0.00029 -0.00033
Cl12 -0.01025 0.00004 0.00662
Cl13 0.00022 0.00009 -0.00012
Cl14 -0.00016 -0.00013 0.00098
Cl15 -0.00345 0.00266 0.00036
Cl16 -0.00415 0.00344 -0.00015
Cl17 -0.00054 0.00017 0.00252
Cl18 -0.04569 0.00517 -0.02191
Cl19 -0.00143 -0.00065 -0.00034
Cl20 0.00032 0.00098 -0.00070
Cl21 0.00065 0.00034 -0.00013
Cl22 -0.00025 -0.00025 0.00148
Cl23 0.00135 0.00108 0.00185
Cl24 -0.01624 -0.00177 0.02365
Cl25 -0.00036 -0.00085 0.00053
Cl26 -0.00036 -0.00084 0.00090
Cl27 -0.01797 0.00247 -0.00197
Cl28 0.00001 0.00071 -0.00016
Cl29 -0.00084 -0.00020 0.00058
Cl30 -0.00004 -0.00014 -0.00007
Cl31 0.00015 0.00214 -0.00137
Cl32 0.00085 0.00164 0.00008
V1 -0.00054 -0.00140 0.00022
V2 -0.00023 -0.00036 -0.00078
V3 0.01059 0.00352 -0.00769
V4 -0.00006 0.00065 -0.00285
Mn1 0.08201 0.01803 0.00434
Mn2 0.00199 -0.00491 0.00131
Mn3 -0.00038 -0.00204 0.00028
Mn4 0.00014 -0.00946 -0.00173
Fe1 0.00277 -0.01043 -0.00140
Fe2 0.00072 -0.00092 0.00053
Fe3 0.00254 -0.01783 -0.00352
Fe4 0.00168 0.00128 -0.00132

Mn1 moved by -0.00148 0.01493 -0.00001; energy -79916.252774
Cl1 -0.00042 -0.00016 0.00203
Cl2 -0.00093 -0.00486 -0.00021
Cl3 0.00017 -0.00107 -0.00089
Cl4 0.00030 0.00285 -0.00099
Cl5 0.00050 0.00072 0.00057
Cl6 0.00020 -0.00029 0.00024
Cl7 0.00023 -0.00081 0.00297
Cl8 -0.00127 -0.00349 -0.00040
Cl9 -0.00039 -0.00068 0.00061
Cl10 -0.00010 -0.00071 0.00036
Cl11 -0.00050 -0.00303 0.00058
Cl12 0.00226 0.00371 -0.00067
Cl13 0.00002 -0.00019 -0.00063
Cl14 -0.00083 -0.00066 -0.00013
Cl15 -0.01162 0.03460 0.00989
Cl16 -0.01283 0.03148 0.00450
Cl17 -0.00094 0.00002 -0.00221
Cl18 0.00008 0.00510 0.00104
Cl19 0.00092 0.00112 0.00218
Cl20 -0.00003 -0.00154 0.00002
Cl21 0.00002 -0.00057 -0.00068
Cl22 -0.00021 0.00023 0.00071
Cl23 -0.00093 0.00092 -0.00152
Cl24 0.00612 0.00590 -0.00955
Cl25 0.00000 0.00044 -0.00048
Cl26 -0.00003 0.00042 0.00033
Cl27 -0.00257 0.00485 -0.00194
Cl28 -0.00146 -0.00192 -0.00098
Cl29 0.00059 0.00025 0.00109
Cl30 0.00047 0.00060 0.00067
Cl31 -0.00222 -0.00203 0.00014
Cl32 -0.00181 -0.00201 0.00026
V1 -0.00006 0.00266 0.00132
V2 0.00081 0.00151 0.00006
V3 -0.00232 -0.00417 -0.00355
V4 0.00166 -0.00040 0.00238
Mn1 -0.01003 -0.09131 0.00506
Mn2 0.00492 0.00718 -0.01128
Mn3 0.00183 0.00621 -0.00040
Mn4 0.00932 -0.00074 0.00925
Fe1 0.00724 0.00997 -0.01550
Fe2 -0.00002 0.00065 -0.00357
Fe3 0.01464 0.00067 0.01101
Fe4 -0.00076 -0.00140 -0.00171

Mn1 moved by 0.00148 -0.01493 0.00001; energy -79916.252781
Cl1 0.00020 0.00007 -0.00211
Cl2 0.00114 0.00477 0.00009
Cl3 0.00015 0.00118 0.00051
Cl4 0.00026 -0.00252 0.00132
Cl5 -0.00047 -0.00062 -0.00071
Cl6 0.00027 0.00006 0.00032
Cl7 -0.00044 0.00071 -0.00308
Cl8 0.00154 0.00397 0.00040
Cl9 -0.00012 0.00047 -0.00057
Cl10 0.00019 0.00106 -0.00029
Cl11 0.00050 0.00265 -0.00098
Cl12 -0.00190 -0.00352 0.00052
Cl13 0.00027 0.00025 -0.00001
Cl14 0.00007 0.00008 0.00116
Cl15 0.01120 -0.03147 -0.00970
Cl16 0.01321 -0.03422 -0.00508
Cl17 0.00084 -0.00083 0.00245
Cl18 0.00035 -0.00510 -0.00087
Cl19 -0.00073 -0.00117 -0.00184
Cl20 0.00068 0.00187 -0.00089
Cl21 0.00082 0.00056 0.00001
Cl22 -0.00037 -0.00003 -0.00054
Cl23 0.00054 -0.00056 0.00128
Cl24 -0.00612 -0.00559 0.00969
Cl25 -0.00026 -0.00095 0.00049
Cl26 0.00006 -0.00110 0.00007
Cl27 0.00222 -0.00480 0.00163
Cl28 0.00136 0.00202 0.00088
Cl29 0.00003 -0.00033 -0.00062
Cl30 -0.00029 -0.00066 -0.00072
Cl31 0.00183 0.00183 -0.00030
Cl32 0.00229 0.00207 -0.00044
V1 -0.00150 -0.00301 -0.00029
V2 -0.00066 -0.00090 -0.00059
V3 0.00143 0.00460 0.00312
V4 -0.00062 0.00126 -0.00312
Mn1 0.00954 0.09085 -0.00512
Mn2 -0.00498 -0.00723 0.01240
Mn3 -0.00208 -0.00619 0.00045
Mn4 -0.00930 0.00009 -0.00831
Fe1 -0.00738 -0.00996 0.01554
Fe2 0.00005 -0.00091 0.00342
Fe3 -0.01477 -0.00048 -0.01068
Fe4 0.00092 0.00173 0.00109

Mn1 moved by -0.00327 -0.00207 0.01449; energy -79916.252774
Cl1 -0.00045 0.00138 -0.00259
Cl2 0.00019 0.00194 0.00163
Cl3 -0.00001 -0.00137 -0.00020
Cl4 -0.00050 -0.00231 -0.00091
Cl5 -0.00128 -0.00040 -0.00145
Cl6 0.00029 0.00007 -0.00097
Cl7 -0.00100 0.00137 -0.00249
Cl8 0.00020 0.00014 0.00079
Cl9 0.00019 0.00029 -0.00123
Cl10 0.00035 0.00080 -0.00105
Cl11 0.00021 0.00045 0.00115
Cl12 -0.01601 0.00147 0.01975
Cl13 -0.00009 0.00029 -0.00162
Cl14 -0.00090 -0.00050 -0.00008
Cl15 -0.00093 0.00081 0.00586
Cl16 -0.00023 0.00085 0.00543
Cl17 -0.00109 -0.00051 -0.00049
Cl18 0.01241 -0.00203 0.00751
Cl19 -0.00113 0.00294 -0.00059
Cl20 0.00069 0.00246 -0.00090
Cl21 -0.00002 -0.00027 -0.00095
Cl22 -0.00059 0.00059 -0.00349
Cl23 0.00035 0.00011 -0.00090
Cl24 -0.02758 -0.00185 0.04288
Cl25 0.00030 0.00031 -0.00136
Cl26 0.00070 0.00020 -0.00183
Cl27 0.00611 -0.00310 0.00539
Cl28 0.00002 -0.00018 0.00122
Cl29 -0.00085 0.00060 -0.00440
Cl30 -0.00079 -0.00076 -0.00122
Cl31 0.00000 0.00018 0.00328
Cl32 0.00148 0.00135 0.00344
V1 -0.00068 -0.00058 0.00068
V2 0.00036 0.00007 0.00281
V3 0.00884 -0.00114 0.01507
V4 0.00099 0.00025 0.00328
Mn1 0.01621 0.02077 -0.08670
Mn2 -0.00093 -0.01416 -0.00311
Mn3 -0.00069 -0.00172 -0.00272
Mn4 0.00089 0.00651 -0.00319
Fe1 0.00188 -0.02102 -0.00532
Fe2 0.00095 -0.00105 0.00535
Fe3 0.00018 0.00702 -0.00292
Fe4 0.00197 -0.00028 0.00715

Mn1 moved by 0.00327 0.00207 -0.01449; energy -79916.252765
Cl1 0.00023 -0.00149 0.00250
Cl2 0.00003 -0.00205 -0.00175
Cl3 0.00033 0.00147 -0.00016
Cl4 0.00105 0.00260 0.00127
Cl5 0.00132 0.00049 0.00131
Cl6 0.00018 -0.00030 0.00154
Cl7 0.00080 -0.00148 0.00235
Cl8 0.00007 0.00034 -0.00080
Cl9 -0.00069 -0.00051 0.00127
Cl10 -0.00026 -0.00045 0.00111
Cl11 -0.00023 -0.00084 -0.00153
Cl12 0.01527 -0.00169 -0.01781
Cl13 0.00038 -0.00023 0.00098
Cl14 0.00014 -0.00007 0.00111
Cl15 0.00086 -0.00093 -0.00637
Cl16 0.00021 -0.00033 -0.00542
Cl17 0.00099 -0.00028 0.00069
Cl18 -0.01232 0.00196 -0.00734
Cl19 0.00130 -0.00296 0.00096
Cl20 -0.00004 -0.00209 0.00003
Cl21 0.00086 0.00025 0.00028
Cl22 -0.00002 -0.00038 0.00362
Cl23 -0.00074 0.00027 0.00063
Cl24 0.02982 0.00345 -0.04584
Cl25 -0.00056 -0.00082 0.00137
Cl26 -0.00067 -0.00086 0.00223
Cl27 -0.00614 0.00310 -0.00559
Cl28 -0.00010 0.00030 -0.00130
Cl29 0.00147 -0.00068 0.00489
Cl30 0.00096 0.00069 0.00116
Cl31 -0.00042 -0.00036 -0.00342
Cl32 -0.00098 -0.00131 -0.00364
V1 -0.00088 0.00021 0.00032
V2 -0.00022 0.00054 -0.00334
V3 -0.00955 0.00156 -0.01529
V4 0.00005 0.00058 -0.00400
Mn1 -0.01783 -0.02196 0.08748
Mn2 0.00096 0.01397 0.00400
Mn3 0.00044 0.00174 0.00277
Mn4 -0.00101 -0.00713 0.00398
Fe1 -0.00211 0.02116 0.00557
Fe2 -0.00092 0.00081 -0.00547
Fe3 -0.00015 -0.00688 0.00339
Fe4 -0.00184 0.00061 -0.00775

Mn2 moved by 0.01500 0.00006 0.00003; energy -79916.252864
Cl1 -0.00017 -0.00014 -0.00016
Cl2 -0.00054 -0.00117 -0.00073
Cl3 0.00013 -0.00128 -0.00126
Cl4 0.00068 -0.00289 0.00095
Cl5 -0.00017 -0.00019 -0.00041
Cl6 0.00188 -0.00051 0.00095
Cl7 -0.00007 -0.00016 -0.00030
Cl8 0.00172 -0.00012 -0.00146
Cl9 -0.00021 -0.00047 -0.00010
Cl10 0.00004 -0.00011 0.00005
Cl11 0.00373 -0.00332 -0.00089
Cl12 0.00487 -0.00400 0.00016
Cl13 0.00011 -0.00076 -0.00002
Cl14 0.00010 -0.00024 0.00069
Cl15 0.00005 -0.00036 -0.00019
Cl16 0.00986 -0.00014 -0.00561
Cl17 0.00091 -0.00017 -0.00021
Cl18 0.00176 0.00097 0.00008
Cl19 0.04211 -0.00712 0.02020
Cl20 0.01449 0.00181 -0.02320
Cl21 0.00048 0.00004 -0.00029
Cl22 -0.00192 -0.00059 -0.00181
Cl23 0.00010 0.00050 -0.00153
Cl24 0.00003 -0.00056 0.00029
Cl25 0.00031 0.00021 -0.00072
Cl26 0.00019 0.00008 -0.00022
Cl27 -0.00063 -0.00208 0.00082
Cl28 -0.00093 -0.00156 -0.00015
Cl29 0.00072 -0.00083 -0.00161
Cl30 -0.00009 -0.00038 -0.00032
Cl31 0.01935 -0.00267 0.00283
Cl32 0.00026 -0.00057 0.00001
V1 -0.00388 0.00995 0.00297
V2 -0.00011 0.00110 -0.00070
V3 -0.00206 0.02067 0.00373
V4 -0.00089 -0.00042 0.00071
Mn1 -0.00207 0.00451 -0.00071
Mn2 -0.07831 -0.01615 -0.00482
Mn3 -0.00047 0.00922 0.00231
Mn4 0.00014 0.00173 0.00002
Fe1 -0.00030 0.00120 0.00040
Fe2 0.00018 0.00050 0.00055
Fe3 -0.01174 -0.00355 0.00768
Fe4 0.00039 0.00002 0.00202

Mn2 moved by -0.01500 -0.00006 -0.00003; energy -79916.252871
Cl1 -0.00004 0.00002 0.00009
Cl2 0.00076 0.00107 0.00062
Cl3 0.00017 0.00139 0.00088
Cl4 -0.00011 0.00318 -0.00060
Cl5 0.00020 0.00028 0.00027
Cl6 -0.00140 0.00028 -0.00038
Cl7 -0.00013 0.00006 0.00017
Cl8 -0.00146 0.00064 0.00147
Cl9 -0.00029 0.00025 0.00014
Cl10 0.00005 0.00046 0.00002
Cl11 -0.00383 0.00317 0.00056
Cl12 -0.00447 0.00390 -0.00022
Cl13 0.00018 0.00082 -0.00061
Cl14 -0.00086 -0.00033 0.00034
Cl15 -0.00018 0.00053 -0.00025
Cl16 -0.00979 0.00043 0.00528
Cl17 -0.00102 -0.00062 0.00043
Cl18 -0.00175 -0.00101 -0.00011
Cl19 -0.03922 0.00731 -0.01813
Cl20 -0.01399 -0.00174 0.02309
Cl21 0.00037 -0.00005 -0.00038
Cl22 0.00132 0.00079 0.00195
Cl23 -0.00047 -0.00013 0.00130
Cl24 0.00004 0.00102 -0.00029
Cl25 -0.00057 -0.00072 0.00073
Cl26 -0.00016 -0.00075 0.00062
Cl27 0.00046 0.00204 -0.00106
Cl28 0.00082 0.00169 0.00005
Cl29 -0.00010 0.00074 0.00209
Cl30 0.00027 0.00031 0.00027
Cl31 -0.02102 0.00249 -0.00393
Cl32 0.00024 0.00063 -0.00020
V1 0.00237 -0.01027 -0.00199
V2 0.00026 -0.00049 0.00016
V3 0.00115 -0.02008 -0.00405
V4 0.00192 0.00126 -0.00144
Mn1 0.00185 -0.00505 0.00089
Mn2 0.07693 0.01606 0.00448
Mn3 0.00027 -0.00930 -0.00226
Mn4 -0.00023 -0.00233 0.00083
Fe1 0.00008 -0.00116 -0.00021
Fe2 -0.00016 -0.00075 -0.00068
Fe3 0.01178 0.00365 -0.00733
Fe4 -0.00026 0.00030 -0.00262

Mn2 moved by -0.00148 0.01493 -0.00001; energy -79916.252746
Cl1 -0.00021 -0.00030 -0.00024
Cl2 0.00006 -0.00120 -0.00079
Cl3 -0.00087 -0.00431 -0.00074
Cl4 -0.00140 -0.00299 -0.00066
Cl5 -0.00033 -0.00044 -0.00052
Cl6 0.00132 -0.00074 0.00362
Cl7 -0.00021 -0.00023 -0.00017
Cl8 0.00018 0.00311 -0.00125
Cl9 -0.00035 -0.00088 0.00022
Cl10 -0.00028 -0.00052 0.00073
Cl11 -0.01099 0.02898 0.00911
Cl12 -0.01244 0.03879 0.00687
Cl13 -0.00050 -0.00023 0.00176
Cl14 0.00015 0.00028 0.00113
Cl15 -0.00067 -0.00292 0.00053
Cl16 0.00204 0.00378 -0.00004
Cl17 0.00019 -0.00015 0.00081
Cl18 0.00090 0.00132 0.00204
Cl19 -0.00216 0.00635 -0.00042
Cl20 0.00568 0.00608 -0.01002
Cl21 0.00085 0.00047 0.00037
Cl22 -0.00066 0.00070 -0.00131
Cl23 0.00004 0.00043 0.00052
Cl24 -0.00031 -0.00149 0.00052
Cl25 -0.00026 0.00048 0.00011
Cl26 0.00001 0.00020 -0.00018
Cl27 -0.00145 -0.00192 0.00014
Cl28 -0.00230 -0.00209 -0.00023
Cl29 -0.00055 0.00044 -0.00249
Cl30 -0.00029 -0.00062 -0.00043
Cl31 -0.00247 0.00484 -0.00158
Cl32 -0.00106 -0.00192 -0.00113
V1 0.00642 0.00990 -0.01505
V2 0.00054 0.00121 -0.00390
V3 0.01317 0.00007 0.01151
V4 -0.00029 -0.00071 -0.00177
Mn1 0.00501 0.00697 -0.01222
Mn2 -0.00793 -0.09513 0.00540
Mn3 0.00876 -0.00041 0.00906
Mn4 0.00180 0.00612 0.00044
Fe1 0.00088 0.00281 0.00081
Fe2 0.00054 0.00121 0.00027
Fe3 -0.00215 -0.00486 -0.00295
Fe4 0.00159 -0.00048 0.00210

Mn2 moved by 0.00148 -0.01493 0.00001; energy -79916.252750
Cl1 -0.00001 0.00019 0.00017
Cl2 0.00015 0.00108 0.00068
Cl3 0.00118 0.00436 0.00037
Cl4 0.00197 0.00331 0.00101
Cl5 0.00036 0.00054 0.00038
Cl6 -0.00088 0.00051 -0.00312
Cl7 0.00001 0.00013 0.00004
Cl8 0.00009 -0.00264 0.00126
Cl9 -0.00015 0.00066 -0.00018
Cl10 0.00038 0.00087 -0.00067
Cl11 0.01126 -0.03219 -0.01007
Cl12 0.01244 -0.03530 -0.00631
Cl13 0.00080 0.00027 -0.00236
Cl14 -0.00091 -0.00087 -0.00011
Cl15 0.00052 0.00309 -0.00095
Cl16 -0.00207 -0.00356 0.00009
Cl17 -0.00030 -0.00064 -0.00059
Cl18 -0.00087 -0.00130 -0.00204
Cl19 0.00197 -0.00637 0.00062
Cl20 -0.00497 -0.00562 0.00903
Cl21 -0.00001 -0.00049 -0.00105
Cl22 0.00004 -0.00049 0.00142
Cl23 -0.00042 -0.00005 -0.00078
Cl24 0.00037 0.00196 -0.00050
Cl25 0.00000 -0.00099 -0.00010
Cl26 0.00003 -0.00087 0.00058
Cl27 0.00124 0.00192 -0.00041
Cl28 0.00225 0.00221 0.00015
Cl29 0.00117 -0.00052 0.00301
Cl30 0.00047 0.00055 0.00037
Cl31 0.00224 -0.00508 0.00149
Cl32 0.00156 0.00198 0.00095
V1 -0.00803 -0.01021 0.01621
V2 -0.00043 -0.00059 0.00339
V3 -0.01387 0.00031 -0.01180
V4 0.00133 0.00156 0.00104
Mn1 -0.00511 -0.00746 0.01221
Mn2 0.00815 0.09455 -0.00446
Mn3 -0.00909 0.00047 -0.00909
Mn4 -0.00188 -0.00675 0.00041
Fe1 -0.00109 -0.00276 -0.00065
Fe2 -0.00052 -0.00146 -0.00041
Fe3 0.00215 0.00491 0.00344
Fe4 -0.00148 0.00079 -0.00270

Mn2 moved by -0.00327 -0.00207 0.01449; energy -79916.252783
Cl1 -0.00042 0.00016 -0.00139
Cl2 -0.00014 -0.00173 -0.00014
Cl3 0.00017 0.00357 0.00169
Cl4 0.00009 -0.00040 0.00067
Cl5 -0.00049 -0.00033 -0.00071
Cl6 -0.00029 0.00109 -0.00196
Cl7 -0.00018 0.00011 -0.00140
Cl8 -0.00060 -0.00264 -0.00079
Cl9 0.00003 0.00042 -0.00094
Cl10 0.00051 0.00054 -0.00135
Cl11 -0.00117 0.00111 0.00673
Cl12 -0.00044 0.00010 0.00538
Cl13 -0.00021 0.00173 -0.00310
Cl14 -0.00196 -0.00063 -0.00118
Cl15 0.00013 0.00075 0.00125
Cl16 -0.01526 0.00189 0.01569
Cl17 -0.00115 0.00020 -0.00392
Cl18 -0.00151 0.00294 -0.00041
Cl19 0.01133 -0.00213 0.00683
Cl20 -0.02769 -0.00230 0.04567
Cl21 -0.00055 -0.00061 -0.00146
Cl22 0.00066 0.00000 -0.00083
Cl23 -0.00106 0.00069 -0.00373
Cl24 0.00040 0.00270 -0.00046
Cl25 0.00062 0.00031 -0.00210
Cl26 0.00051 0.00030 -0.00120
Cl27 0.00029 0.00012 0.00320
Cl28 0.00071 0.00087 0.00319
Cl29 -0.00083 -0.00016 -0.00093
Cl30 -0.00039 -0.00045 -0.00075
Cl31 0.00687 -0.00284 0.00572
Cl32 0.00046 -0.00025 0.00117
V1 0.00140 -0.02356 -0.00565
V2 0.00124 -0.00053 0.00529
V3 0.00023 0.00775 -0.00222
V4 0.00216 -0.00061 0.00742
Mn1 -0.00111 -0.01387 -0.00341
Mn2 0.01549 0.02151 -0.08623
Mn3 0.00072 0.00669 -0.00358
Mn4 -0.00075 -0.00172 -0.00250
Fe1 0.00010 -0.00025 0.00039
Fe2 0.00043 -0.00018 0.00317
Fe3 0.01079 -0.00068 0.01509
Fe4 0.00087 0.00032 0.00377

Mn2 moved by 0.00327 0.00207 -0.01449; energy -79916.252775
Cl1 0.00020 -0.00027 0.00132
Cl2 0.00034 0.00162 0.00002
Cl3 0.00013 -0.00344 -0.00206
Cl4 0.00047 0.00071 -0.00033
Cl5 0.00053 0.00042 0.00057
Cl6 0.00077 -0.00131 0.00255
Cl7 -0.00002 -0.00021 0.00128
Cl8 0.00090 0.00316 0.00078
Cl9 -0.00053 -0.00064 0.00098
Cl10 -0.00042 -0.00019 0.00142
Cl11 0.00111 -0.00124 -0.00703
Cl12 0.00078 -0.00023 -0.00549
Cl13 0.00050 -0.00167 0.00246
Cl14 0.00119 0.00006 0.00220
Cl15 -0.00027 -0.00058 -0.00170
Cl16 0.01634 -0.00129 -0.01763
Cl17 0.00104 -0.00099 0.00415
Cl18 0.00157 -0.00298 0.00038
Cl19 -0.01118 0.00217 -0.00663
Cl20 0.02626 0.00149 -0.04349
Cl21 0.00140 0.00060 0.00079
Cl22 -0.00122 0.00020 0.00100
Cl23 0.00069 -0.00031 0.00348
Cl24 -0.00034 -0.00226 0.00047
Cl25 -0.00088 -0.00082 0.00211
Cl26 -0.00048 -0.00097 0.00161
Cl27 -0.00047 -0.00014 -0.00346
Cl28 -0.00081 -0.00076 -0.00327
Cl29 0.00143 0.00008 0.00141
Cl30 0.00056 0.00039 0.00070
Cl31 -0.00747 0.00263 -0.00593
Cl32 0.00003 0.00030 -0.00137
V1 -0.00295 0.02309 0.00659
V2 -0.00109 0.00113 -0.00584
V3 -0.00112 -0.00742 0.00179
V4 -0.00112 0.00146 -0.00816
Mn1 0.00092 0.01350 0.00363
Mn2 -0.01409 -0.02076 0.08629
Mn3 -0.00094 -0.00667 0.00370
Mn4 0.00067 0.00112 0.00337
Fe1 -0.00031 0.00032 -0.00019
Fe2 -0.00041 -0.00007 -0.00330
Fe3 -0.01095 0.00076 -0.01477
Fe4 -0.00071 0.00002 -0.00441

Mn3 moved by 0.01500 0.00006 0.00003; energy -79916.252839
Cl1 0.00023 -0.00068 -0.00239
Cl2 0.04349 -0.00560 0.02033
Cl3 0.00156 0.00015 0.00043
Cl4 0.00031 -0.00055 0.00038
Cl5 -0.00021 -0.00035 -0.00040
Cl6 -0.00037 0.00031 -0.00181
Cl7 -0.00164 -0.00090 -0.00201
Cl8 0.01662 0.00265 -0.02443
Cl9 -0.00010 0.00036 -0.00043
Cl10 0.00057 0.00069 -0.00070
Cl11 0.01901 -0.00240 0.00217
Cl12 0.00013 -0.00054 0.00011
Cl13 0.00128 -0.00004 0.00013
Cl14 -0.00024 -0.00023 0.00059
Cl15 -0.00039 -0.00208 0.00106
Cl16 -0.00055 -0.00148 -0.00023
Cl17 -0.00006 -0.00132 0.00124
Cl18 -0.00005 -0.00129 -0.00076
Cl19 -0.00046 -0.00115 -0.00043
Cl20 0.00197 -0.00030 -0.00135
Cl21 0.00092 0.00008 -0.00020
Cl22 -0.00026 0.00000 -0.00012
Cl23 0.00133 -0.00049 0.00043
Cl24 0.00042 -0.00175 0.00059
Cl25 -0.00012 -0.00060 0.00010
Cl26 0.00004 -0.00075 0.00013
Cl27 0.00008 -0.00046 0.00001
Cl28 0.01072 0.00025 -0.00593
Cl29 0.00022 -0.00011 0.00000
Cl30 -0.00009 -0.00035 -0.00039
Cl31 0.00325 -0.00301 -0.00080
Cl32 0.00424 -0.00302 0.00010
V1 -0.01135 -0.00288 0.00791
V2 -0.00225 -0.00082 0.00089
V3 -0.00063 0.00141 0.00018
V4 -0.00013 0.00116 -0.00101
Mn1 0.00016 0.00175 -0.00018
Mn2 -0.00039 0.00898 0.00255
Mn3 -0.08097 -0.01796 -0.00341
Mn4 -0.00187 0.00430 -0.00046
Fe1 -0.00245 0.01778 0.00378
Fe2 0.00067 -0.00018 0.00229
Fe3 -0.00303 0.01046 0.00178
Fe4 0.00037 0.00100 0.00028

Mn3 moved by -0.01500 -0.00006 -0.00003; energy -79916.252835
Cl1 -0.00046 0.00058 0.00234
Cl2 -0.04617 0.00514 -0.02231
Cl3 -0.00125 -0.00010 -0.00078
Cl4 0.00026 0.00086 -0.00005
Cl5 0.00024 0.00045 0.00026
Cl6 0.00077 -0.00053 0.00228
Cl7 0.00144 0.00081 0.00188
Cl8 -0.01614 -0.00183 0.02354
Cl9 -0.00040 -0.00058 0.00047
Cl10 -0.00047 -0.00034 0.00077
Cl11 -0.01789 0.00202 -0.00177
Cl12 0.00015 0.00072 -0.00014
Cl13 -0.00098 0.00008 -0.00067
Cl14 -0.00052 -0.00035 0.00044
Cl15 0.00024 0.00228 -0.00148
Cl16 0.00064 0.00169 0.00017
Cl17 -0.00005 0.00052 -0.00103
Cl18 0.00009 0.00129 0.00074
Cl19 0.00066 0.00112 0.00080
Cl20 -0.00131 0.00063 0.00050
Cl21 -0.00008 -0.00009 -0.00048
Cl22 -0.00032 0.00021 0.00029
Cl23 -0.00171 0.00086 -0.00067
Cl24 -0.00036 0.00220 -0.00058
Cl25 -0.00015 0.00010 -0.00009
Cl26 -0.00001 0.00008 0.00027
Cl27 -0.00027 0.00044 -0.00023
Cl28 -0.01078 -0.00018 0.00615
Cl29 0.00039 0.00004 0.00045
Cl30 0.00027 0.00028 0.00034
Cl31 -0.00358 0.00255 0.00056
Cl32 -0.00385 0.00335 -0.00024
V1 0.00978 0.00259 -0.00688
V2 0.00232 0.00141 -0.00141
V3 -0.00024 -0.00101 -0.00053
V4 0.00117 -0.00032 0.00029
Mn1 -0.00035 -0.00228 0.00033
Mn2 0.00035 -0.00893 -0.00160
Mn3 0.08235 0.01807 0.00507
Mn4 0.00184 -0.00491 0.00127
Fe1 0.00231 -0.01780 -0.00361
Fe2 -0.00065 -0.00007 -0.00242
Fe3 0.00295 -0.01043 -0.00135
Fe4 -0.00021 -0.00067 -0.00090

Mn3 moved by -0.00148 0.01493 -0.00001; energy -79916.252777
Cl1 -0.00106 0.00023 -0.00230
Cl2 -0.00007 0.00504 0.00084
Cl3 0.00095 0.00107 0.00181
Cl4 -0.00007 -0.00153 0.00061
Cl5 -0.00034 -0.00064 -0.00054
Cl6 0.00021 0.00002 0.00072
Cl7 -0.00082 0.00080 -0.00147
Cl8 0.00636 0.00593 -0.00967
Cl9 -0.00022 0.00044 -0.00039
Cl10 0.00000 0.00099 0.00007
Cl11 -0.00236 0.00463 -0.00209
Cl12 -0.00123 -0.00187 -0.00094
Cl13 0.00042 0.00025 0.00067
Cl14 0.00002 0.00013 0.00127
Cl15 -0.00209 -0.00184 -0.00002
Cl16 -0.00205 -0.00192 0.00027
Cl17 -0.00044 -0.00065 0.00223
Cl18 -0.00103 -0.00485 -0.00019
Cl19 0.00008 -0.00118 -0.00054
Cl20 0.00035 0.00287 -0.00158
Cl21 0.00101 0.00058 0.00022
Cl22 -0.00037 -0.00007 -0.00007
Cl23 0.00014 -0.00046 0.00287
Cl24 -0.00138 -0.00349 -0.00037
Cl25 -0.00041 -0.00099 0.00072
Cl26 -0.00011 -0.00116 0.00044
Cl27 -0.00059 -0.00283 0.00059
Cl28 0.00212 0.00366 -0.00054
Cl29 0.00018 -0.00030 -0.00005
Cl30 -0.00030 -0.00060 -0.00057
Cl31 -0.01182 0.03368 0.00988
Cl32 -0.01263 0.03234 0.00467
V1 -0.00256 -0.00448 -0.00273
V2 -0.00100 -0.00094 -0.00159
V3 0.00036 0.00303 0.00071
V4 0.00060 0.00133 -0.00395
Mn1 0.00190 0.00594 -0.00031
Mn2 0.00929 -0.00044 0.00934
Mn3 -0.00982 -0.09117 0.00504
Mn4 0.00493 0.00685 -0.01141
Fe1 0.01449 0.00052 0.01086
Fe2 0.00120 -0.00079 0.00263
Fe3 0.00744 0.01017 -0.01527
Fe4 0.00072 0.00168 0.00013

Mn3 moved by 0.00148 -0.01493 0.00001; energy -79916.252775
Cl1 0.00085 -0.00035 0.00224
Cl2 0.00069 -0.00515 -0.00075
Cl3 -0.00065 -0.00101 -0.00220
Cl4 0.00063 0.00182 -0.00028
Cl5 0.00037 0.00073 0.00039
Cl6 0.00025 -0.00025 -0.00015
Cl7 0.00060 -0.00091 0.00134
Cl8 -0.00615 -0.00558 0.00978
Cl9 -0.00029 -0.00066 0.00043
Cl10 0.00009 -0.00065 -0.00001
Cl11 0.00218 -0.00495 0.00162
Cl12 0.00150 0.00205 0.00090
Cl13 -0.00013 -0.00019 -0.00129
Cl14 -0.00078 -0.00070 -0.00024
Cl15 0.00197 0.00200 -0.00040
Cl16 0.00209 0.00215 -0.00032
Cl17 0.00033 -0.00013 -0.00201
Cl18 0.00105 0.00485 0.00017
Cl19 0.00012 0.00117 0.00090
Cl20 0.00028 -0.00250 0.00071
Cl21 -0.00016 -0.00059 -0.00089
Cl22 -0.00021 0.00028 0.00023
Cl23 -0.00053 0.00084 -0.00309
Cl24 0.00145 0.00393 0.00039
Cl25 0.00015 0.00048 -0.00071
Cl26 0.00014 0.00049 -0.00004
Cl27 0.00042 0.00282 -0.00083
Cl28 -0.00212 -0.00355 0.00034
Cl29 0.00044 0.00023 0.00050
Cl30 0.00047 0.00053 0.00052
Cl31 0.01112 -0.03096 -0.00943
Cl32 0.01345 -0.03533 -0.00539
V1 0.00098 0.00416 0.00366
V2 0.00113 0.00155 0.00105
V3 -0.00123 -0.00263 -0.00102
V4 0.00045 -0.00050 0.00320
Mn1 -0.00208 -0.00646 0.00046
Mn2 -0.00917 0.00037 -0.00830
Mn3 0.00929 0.09137 -0.00516
Mn4 -0.00509 -0.00748 0.01242
Fe1 -0.01481 -0.00036 -0.01075
Fe2 -0.00118 0.00056 -0.00276
Fe3 -0.00739 -0.01013 0.01551
Fe4 -0.00055 -0.00135 -0.00074

Mn3 moved by -0.00327 -0.00207 0.01449; energy -79916.252778
Cl1 -0.00117 -0.00021 -0.00075
Cl2 0.01269 -0.00216 0.00756
Cl3 -0.00092 0.00355 -0.00092
Cl4 0.00063 0.00241 -0.00028
Cl5 -0.00042 -0.00034 -0.00074
Cl6 0.00033 0.00029 -0.00279
Cl7 0.00042 -0.00014 -0.00089
Cl8 -0.02738 -0.00194 0.04248
Cl9 0.00020 0.00041 -0.00125
Cl10 0.00069 0.00067 -0.00203
Cl11 0.00634 -0.00342 0.00566
Cl12 0.00016 -0.00017 0.00125
Cl13 -0.00095 0.00096 -0.00560
Cl14 -0.00138 -0.00087 -0.00061
Cl15 0.00012 0.00036 0.00311
Cl16 0.00128 0.00141 0.00358
Cl17 -0.00037 0.00111 -0.00236
Cl18 0.00009 0.00203 0.00169
Cl19 -0.00014 -0.00143 0.00011
Cl20 -0.00046 -0.00238 -0.00158
Cl21 -0.00111 -0.00041 -0.00190
Cl22 -0.00019 0.00028 -0.00120
Cl23 -0.00111 0.00155 -0.00242
Cl24 0.00010 0.00017 0.00079
Cl25 0.00036 0.00015 -0.00137
Cl26 0.00031 0.00022 -0.00074
Cl27 0.00015 0.00064 0.00121
Cl28 -0.01645 0.00127 0.01910
Cl29 0.00005 0.00020 -0.00109
Cl30 -0.00039 -0.00034 -0.00061
Cl31 -0.00108 0.00069 0.00613
Cl32 0.00004 0.00077 0.00531
V1 0.00808 -0.00199 0.01571
V2 0.00258 -0.00034 0.00733
V3 -0.00033 -0.00021 0.00010
V4 0.00142 -0.00051 0.00504
Mn1 -0.00067 -0.00202 -0.00268
Mn2 0.00099 0.00699 -0.00311
Mn3 0.01549 0.02096 -0.08616
Mn4 -0.00110 -0.01422 -0.00313
Fe1 0.00009 0.00699 -0.00284
Fe2 0.00058 -0.00004 0.00367
Fe3 0.00200 -0.02094 -0.00560
Fe4 0.00047 0.00001 0.00280

Mn3 moved by 0.00327 0.00207 -0.01449; energy -79916.252771
Cl1 0.00097 0.00010 0.00066
Cl2 -0.01242 0.00199 -0.00748
Cl3 0.00120 -0.00347 0.00055
Cl4 -0.00006 -0.00208 0.00062
Cl5 0.00045 0.00043 0.00060
Cl6 0.00010 -0.00051 0.00329
Cl7 -0.00065 0.00004 0.00074
Cl8 0.02981 0.00359 -0.04542
Cl9 -0.00070 -0.00062 0.00128
Cl10 -0.00059 -0.00032 0.00209
Cl11 -0.00620 0.00305 -0.00603
Cl12 0.00013 0.00036 -0.00127
Cl13 0.00123 -0.00092 0.00502
Cl14 0.00061 0.00029 0.00163
Cl15 -0.00025 -0.00019 -0.00351
Cl16 -0.00123 -0.00120 -0.00366
Cl17 0.00026 -0.00190 0.00258
Cl18 -0.00006 -0.00204 -0.00172
Cl19 0.00034 0.00141 0.00026
Cl20 0.00108 0.00271 0.00073
Cl21 0.00196 0.00039 0.00122
Cl22 -0.00039 -0.00007 0.00136
Cl23 0.00073 -0.00120 0.00218
Cl24 -0.00004 0.00027 -0.00078
Cl25 -0.00062 -0.00066 0.00138
Cl26 -0.00028 -0.00089 0.00114
Cl27 -0.00033 -0.00065 -0.00142
Cl28 0.01537 -0.00156 -0.01722
Cl29 0.00057 -0.00027 0.00154
Cl30 0.00057 0.00027 0.00055
Cl31 0.00072 -0.00116 -0.00638
Cl32 0.00038 -0.00041 -0.00541
V1 -0.00946 0.00168 -0.01458
V2 -0.00249 0.00093 -0.00784
V3 -0.00054 0.00059 -0.00045
V4 -0.00037 0.00136 -0.00576
Mn1 0.00048 0.00150 0.00282
Mn2 -0.00100 -0.00703 0.00400
Mn3 -0.01717 -0.02162 0.08684
Mn4 0.00103 0.01344 0.00392
Fe1 -0.00025 -0.00687 0.00311
Fe2 -0.00056 -0.00022 -0.00379
Fe3 -0.00203 0.02110 0.00606
Fe4 -0.00030 0.00032 -0.00342

Mn4 moved by 0.01500 0.00006 0.00003; energy -79916.252865
Cl1 0.00081 0.00016 -0.00034
Cl2 0.00187 0.00090 0.00006
Cl3 0.04186 -0.00730 0.01982
Cl4 0.01447 0.00178 -0.02286
Cl5 0.00008 0.00012 -0.00006
Cl6 -0.00171 -0.00073 -0.00200
Cl7 0.00016 0.00029 -0.00147
Cl8 0.00012 -0.00054 0.00028
Cl9 0.00009 0.00033 -0.00066
Cl10 0.00034 0.00071 -0.00043
Cl11 -0.00056 -0.00217 0.00058
Cl12 -0.00068 -0.00146 0.00003
Cl13 0.00062 -0.00087 -0.00174
Cl14 -0.00053 -0.00059 0.00030
Cl15 0.01933 -0.00258 0.00255
Cl16 0.00003 -0.00047 0.00010
Cl17 -0.00013 -0.00048 0.00002
Cl18 -0.00061 -0.00109 -0.00066
Cl19 0.00004 -0.00148 -0.00094
Cl20 0.00071 -0.00287 0.00034
Cl21 0.00019 -0.00016 -0.00078
Cl22 0.00115 -0.00029 0.00051
Cl23 -0.00015 0.00009 -0.00032
Cl24 0.00160 -0.00014 -0.00147
Cl25 -0.00008 -0.00063 -0.00007
Cl26 0.00003 -0.00059 0.00018
Cl27 0.00362 -0.00295 -0.00086
Cl28 0.00495 -0.00399 0.00036
Cl29 0.00026 -0.00085 0.00074
Cl30 0.00048 -0.00004 0.00010
Cl31 -0.00011 -0.00055 -0.00006
Cl32 0.01009 -0.00019 -0.00587
V1 -0.00215 0.02062 0.00442
V2 -0.00003 0.00002 0.00213
V3 -0.00315 0.01048 0.00238
V4 0.00070 0.00096 0.00018
Mn1 -0.00028 0.00904 0.00236
Mn2 0.00019 0.00187 0.00004
Mn3 -0.00199 0.00485 -0.00085
Mn4 -0.07813 -0.01687 -0.00429
Fe1 -0.01168 -0.00353 0.00759
Fe2 -0.00125 -0.00105 0.00091
Fe3 -0.00022 0.00121 0.00045
Fe4 -0.00031 0.00101 -0.00072

Mn4 moved by -0.01500 -0.00006 -0.00003; energy -79916.252873
Cl1 -0.00103 -0.00028 0.00027
Cl2 -0.00167 -0.00103 -0.00018
Cl3 -0.03888 0.00761 -0.01850
Cl4 -0.01405 -0.00175 0.02396
Cl5 -0.00005 -0.00002 -0.00008
Cl6 0.00215 0.00050 0.00252
Cl7 -0.00037 -0.00039 0.00135
Cl8 0.00015 0.00104 -0.00029
Cl9 -0.00059 -0.00055 0.00069
Cl10 -0.00024 -0.00036 0.00049
Cl11 0.00056 0.00177 -0.00099
Cl12 0.00094 0.00167 -0.00006
Cl13 -0.00032 0.00090 0.00115
Cl14 -0.00023 0.00001 0.00073
Cl15 -0.02072 0.00277 -0.00390
Cl16 0.00002 0.00070 -0.00016
Cl17 0.00002 -0.00032 0.00021
Cl18 0.00064 0.00109 0.00064
Cl19 0.00015 0.00145 0.00130
Cl20 -0.00006 0.00321 -0.00119
Cl21 0.00065 0.00015 0.00010
Cl22 -0.00172 0.00050 -0.00034
Cl23 -0.00022 0.00029 0.00008
Cl24 -0.00155 0.00062 0.00149
Cl25 -0.00018 0.00012 0.00008
Cl26 0.00000 -0.00008 0.00022
Cl27 -0.00389 0.00318 0.00068
Cl28 -0.00491 0.00383 -0.00047
Cl29 0.00036 0.00077 -0.00027
Cl30 -0.00030 -0.00003 -0.00016
Cl31 -0.00030 0.00037 -0.00011
Cl32 -0.00958 0.00031 0.00541
V1 0.00057 -0.02077 -0.00338
V2 0.00013 0.00059 -0.00266
V3 0.00235 -0.01004 -0.00276
V4 0.00034 -0.00012 -0.00092
Mn1 0.00014 -0.00966 -0.00222
Mn2 -0.00018 -0.00191 0.00091
Mn3 0.00173 -0.00485 0.00093
Mn4 0.07667 0.01614 0.00387
Fe1 0.01153 0.00361 -0.00745
Fe2 0.00127 0.00080 -0.00104
Fe3 0.00020 -0.00114 -0.00005
Fe4 0.00047 -0.00068 0.00009

Mn4 moved by -0.00148 0.01493 -0.00001; energy -79916.252749
Cl1 0.00012 0.00021 0.00069
Cl2 0.00098 0.00121 0.00198
Cl3 -0.00169 0.00703 -0.00069
Cl4 0.00557 0.00593 -0.00921
Cl5 0.00040 0.00065 0.00059
Cl6 0.00041 0.00034 -0.00048
Cl7 0.00011 0.00018 0.00062
Cl8 -0.00020 -0.00150 0.00053
Cl9 -0.00038 0.00053 0.00022
Cl10 0.00005 0.00082 -0.00045
Cl11 -0.00128 -0.00230 0.00050
Cl12 -0.00187 -0.00194 0.00004
Cl13 -0.00062 0.00082 -0.00391
Cl14 -0.00080 -0.00078 0.00022
Cl15 -0.00253 0.00507 -0.00177
Cl16 -0.00131 -0.00183 -0.00098
Cl17 -0.00016 -0.00064 -0.00004
Cl18 0.00001 -0.00118 -0.00069
Cl19 -0.00109 -0.00467 -0.00029
Cl20 -0.00134 -0.00295 -0.00144
Cl21 0.00000 -0.00039 -0.00083
Cl22 0.00042 -0.00052 0.00300
Cl23 -0.00031 0.00002 -0.00016
Cl24 0.00005 0.00309 -0.00125
Cl25 -0.00024 -0.00109 0.00032
Cl26 -0.00014 -0.00089 0.00076
Cl27 -0.01110 0.02972 0.00899
Cl28 -0.01306 0.03741 0.00627
Cl29 -0.00034 -0.00039 0.00287
Cl30 0.00055 0.00066 0.00063
Cl31 -0.00072 -0.00306 0.00076
Cl32 0.00239 0.00375 -0.00032
V1 0.01222 -0.00089 0.01230
V2 0.00218 -0.00024 0.00228
V3 0.00721 0.01051 -0.01596
V4 0.00110 0.00150 -0.00021
Mn1 0.00902 -0.00067 0.00897
Mn2 0.00199 0.00642 0.00045
Mn3 0.00470 0.00717 -0.01210
Mn4 -0.00838 -0.09460 0.00546
Fe1 -0.00225 -0.00476 -0.00315
Fe2 -0.00066 -0.00157 -0.00157
Fe3 0.00096 0.00290 0.00083
Fe4 0.00007 0.00090 -0.00379

Mn4 moved by 0.00148 -0.01493 0.00001; energy -79916.252760
Cl1 -0.00034 -0.00033 -0.00077
Cl2 -0.00076 -0.00129 -0.00206
Cl3 0.00160 -0.00698 0.00015
Cl4 -0.00494 -0.00550 0.00941
Cl5 -0.00037 -0.00056 -0.00074
Cl6 -0.00002 -0.00056 0.00093
Cl7 -0.00031 -0.00028 -0.00077
Cl8 0.00047 0.00200 -0.00053
Cl9 -0.00012 -0.00074 -0.00017
Cl10 0.00006 -0.00047 0.00051
Cl11 0.00124 0.00195 -0.00095
Cl12 0.00218 0.00213 -0.00008
Cl13 0.00090 -0.00078 0.00340
Cl14 0.00005 0.00020 0.00081
Cl15 0.00258 -0.00496 0.00141
Cl16 0.00138 0.00207 0.00092
Cl17 0.00005 -0.00016 0.00027
Cl18 0.00001 0.00116 0.00067
Cl19 0.00129 0.00462 0.00066
Cl20 0.00198 0.00331 0.00060
Cl21 0.00084 0.00038 0.00015
Cl22 -0.00101 0.00072 -0.00287
Cl23 -0.00006 0.00036 -0.00008
Cl24 0.00002 -0.00266 0.00127
Cl25 -0.00002 0.00058 -0.00031
Cl26 0.00017 0.00021 -0.00035
Cl27 0.01119 -0.03260 -0.00978
Cl28 0.01273 -0.03406 -0.00573
Cl29 0.00096 0.00030 -0.00241
Cl30 -0.00038 -0.00073 -0.00068
Cl31 0.00028 0.00287 -0.00093
Cl32 -0.00199 -0.00369 0.00025
V1 -0.01356 0.00057 -0.01125
V2 -0.00213 0.00082 -0.00279
V3 -0.00816 -0.01008 0.01577
V4 -0.00006 -0.00066 -0.00053
Mn1 -0.00930 0.00019 -0.00890
Mn2 -0.00198 -0.00648 0.00049
Mn3 -0.00483 -0.00712 0.01197
Mn4 0.00855 0.09352 -0.00457
Fe1 0.00206 0.00479 0.00343
Fe2 0.00069 0.00132 0.00145
Fe3 -0.00098 -0.00283 -0.00047
Fe4 0.00008 -0.00056 0.00319

Mn4 moved by -0.00327 -0.00207 0.01449; energy -79916.252776
Cl1 -0.00122 0.00037 -0.00405
Cl2 -0.00146 0.00284 -0.00051
Cl3 0.01148 -0.00198 0.00654
Cl4 -0.02792 -0.00229 0.04666
Cl5 -0.00085 -0.00068 -0.00130
Cl6 0.00123 -0.00026 -0.00043
Cl7 -0.00097 0.00050 -0.00373
Cl8 0.00050 0.00266 -0.00044
Cl9 0.00046 0.00046 -0.00205
Cl10 0.00050 0.00083 -0.00143
Cl11 0.00034 -0.00013 0.00320
Cl12 0.00089 0.00089 0.00319
Cl13 -0.00091 -0.00001 -0.00156
Cl14 -0.00087 -0.00058 -0.00014
Cl15 0.00681 -0.00270 0.00546
Cl16 0.00026 -0.00016 0.00125
Cl17 -0.00034 -0.00014 -0.00120
Cl18 -0.00021 -0.00162 -0.00007
Cl19 0.00009 0.00345 0.00202
Cl20 0.00020 -0.00041 0.00011
Cl21 -0.00013 -0.00026 -0.00099
Cl22 -0.00080 0.00131 -0.00229
Cl23 -0.00026 0.00035 -0.00141
Cl24 -0.00071 -0.00260 -0.00078
Cl25 0.00016 0.00034 -0.00111
Cl26 0.00046 0.00007 -0.00110
Cl27 -0.00120 0.00118 0.00665
Cl28 -0.00066 0.00011 0.00528
Cl29 -0.00012 0.00162 -0.00260
Cl30 -0.00127 -0.00049 -0.00150
Cl31 0.00000 0.00056 0.00141
Cl32 -0.01526 0.00173 0.01628
V1 -0.00032 0.00741 -0.00169
V2 0.00091 0.00023 0.00372
V3 0.00172 -0.02307 -0.00600
V4 0.00082 0.00019 0.00282
Mn1 0.00076 0.00637 -0.00353
Mn2 -0.00069 -0.00137 -0.00244
Mn3 -0.00113 -0.01368 -0.00345
Mn4 0.01598 0.02133 -0.08711
Fe1 0.01073 -0.00070 0.01500
Fe2 0.00152 -0.00076 0.00767
Fe3 0.00017 -0.00023 0.00037
Fe4 0.00129 -0.00068 0.00528

Mn4 moved by 0.00327 0.00207 -0.01449; energy -79916.252768
Cl1 0.00101 -0.00049 0.00398
Cl2 0.00170 -0.00298 0.00039
Cl3 -0.01122 0.00214 -0.00707
Cl4 0.02639 0.00145 -0.04324
Cl5 0.00088 0.00078 0.00116
Cl6 -0.00075 0.00002 0.00100
Cl7 0.00077 -0.00060 0.00359
Cl8 -0.00023 -0.00219 0.00043
Cl9 -0.00096 -0.00068 0.00209
Cl10 -0.00041 -0.00048 0.00150
Cl11 -0.00035 -0.00027 -0.00362
Cl12 -0.00062 -0.00069 -0.00321
Cl13 0.00119 0.00006 0.00096
Cl14 0.00011 0.00000 0.00117
Cl15 -0.00713 0.00285 -0.00593
Cl16 -0.00021 0.00038 -0.00133
Cl17 0.00023 -0.00065 0.00143
Cl18 0.00023 0.00162 0.00004
Cl19 0.00010 -0.00345 -0.00165
Cl20 0.00044 0.00077 -0.00097
Cl21 0.00097 0.00025 0.00032
Cl22 0.00022 -0.00109 0.00247
Cl23 -0.00012 0.00002 0.00117
Cl24 0.00080 0.00309 0.00079
Cl25 -0.00043 -0.00085 0.00112
Cl26 -0.00043 -0.00074 0.00151
Cl27 0.00097 -0.00093 -0.00680
Cl28 0.00064 -0.00030 -0.00545
Cl29 0.00073 -0.00170 0.00307
Cl30 0.00144 0.00043 0.00144
Cl31 -0.00041 -0.00074 -0.00159
Cl32 0.01680 -0.00128 -0.01840
V1 -0.00127 -0.00783 0.00261
V2 -0.00077 0.00038 -0.00427
V3 -0.00257 0.02336 0.00559
V4 0.00022 0.00065 -0.00356
Mn1 -0.00093 -0.00688 0.00375
Mn2 0.00071 0.00134 0.00341
Mn3 0.00089 0.01385 0.00357
Mn4 -0.01473 -0.02119 0.08712
Fe1 -0.01108 0.00075 -0.01488
Fe2 -0.00150 0.00051 -0.00782
Fe3 -0.00019 0.00032 0.00003
Fe4 -0.00113 0.00100 -0.00591

Fe1 moved by 0.01500 0.00006 0.00003; energy -79916.252593
Cl1 0.03142 0.00653 -0.02126
Cl2 0.00967 -0.00683 0.00059
Cl3 -0.00092 -0.00041 -0.00241
Cl4 0.00087 -0.00033 0.00080
Cl5 0.00107 -0.00104 -0.00136
Cl6 0.00017 -0.00005 -0.00047
Cl7 0.05598 0.00263 0.01196
Cl8 0.00022 -0.00120 0.00084
Cl9 0.00144 0.00009 0.00002
Cl10 0.00184 0.00088 -0.00116
Cl11 -0.00080 -0.00124 -0.00129
Cl12 0.00013 -0.00076 0.00023
Cl13 0.00017 0.00002 -0.00092
Cl14 -0.00025 -0.00025 0.00055
Cl15 0.01642 -0.00103 -0.00889
Cl16 0.00034 0.00027 -0.00034
Cl17 0.00010 -0.00053 0.00053
Cl18 0.00029 -0.00064 -0.00037
Cl19 0.00011 -0.00030 -0.00008
Cl20 0.00035 -0.00025 -0.00050
Cl21 0.00079 -0.00021 -0.00024
Cl22 -0.00030 0.00001 -0.00037
Cl23 -0.00003 0.00006 -0.00002
Cl24 0.00768 -0.00768 -0.00356
Cl25 -0.00017 -0.00056 0.00012
Cl26 -0.00008 -0.00086 0.00017
Cl27 0.00174 0.00034 -0.00074
Cl28 0.00134 -0.00093 -0.00204
Cl29 0.00032 -0.00011 -0.00019
Cl30 -0.00019 -0.00070 -0.00253
Cl31 0.00016 -0.00016 0.00023
Cl32 0.02943 -0.00570 0.00374
V1 -0.00050 0.00095 0.00219
V2 -0.00089 0.00041 0.00089
V3 -0.00104 0.00105 0.00100
V4 0.00009 0.00100 -0.00073
Mn1 -0.00295 0.00684 0.00238
Mn2 -0.00018 0.00097 0.00078
Mn3 -0.00253 0.01455 0.00176
Mn4 -0.01168 -0.00364 0.00866
Fe1 -0.11391 0.00110 -0.00400
Fe2 -0.02542 -0.00479 0.01520
Fe3 -0.00099 0.00060 0.00008
Fe4 0.00071 0.00192 0.00074

Fe1 moved by -0.01500 -0.00006 -0.00003; energy -79916.252590
Cl1 -0.03143 -0.00643 0.02024
Cl2 -0.00928 0.00622 -0.00080
Cl3 0.00120 0.00052 0.00203
Cl4 -0.00030 0.00064 -0.00048
Cl5 -0.00105 0.00115 0.00126
Cl6 0.00030 -0.00018 0.00103
Cl7 -0.05970 -0.00270 -0.01435
Cl8 0.00006 0.00166 -0.00085
Cl9 -0.00195 -0.00031 0.00002
Cl10 -0.00176 -0.00055 0.00125
Cl11 0.00078 0.00085 0.00090
Cl12 0.00015 0.00094 -0.00026
Cl13 0.00012 0.00004 0.00028
Cl14 -0.00052 -0.00033 0.00047
Cl15 -0.01665 0.00107 0.00897
Cl16 -0.00029 -0.00005 0.00028
Cl17 -0.00021 -0.00026 -0.00030
Cl18 -0.00028 0.00064 0.00035
Cl19 0.00009 0.00030 0.00045
Cl20 0.00029 0.00059 -0.00036
Cl21 0.00005 0.00019 -0.00044
Cl22 -0.00028 0.00020 0.00054
Cl23 -0.00033 0.00031 -0.00022
Cl24 -0.00782 0.00862 0.00366
Cl25 -0.00009 0.00005 -0.00011
Cl26 0.00011 0.00020 0.00023
Cl27 -0.00190 -0.00033 0.00051
Cl28 -0.00141 0.00101 0.00193
Cl29 0.00030 0.00004 0.00065
Cl30 0.00037 0.00063 0.00247
Cl31 -0.00057 -0.00003 -0.00040
Cl32 -0.02679 0.00577 -0.00256
V1 -0.00106 -0.00130 -0.00117
V2 0.00104 0.00020 -0.00143
V3 0.00017 -0.00067 -0.00134
V4 0.00094 -0.00017 0.00001
Mn1 0.00283 -0.00730 -0.00228
Mn2 0.00020 -0.00099 0.00016
Mn3 0.00219 -0.01447 -0.00172
Mn4 0.01153 0.00302 -0.00779
Fe1 0.11498 -0.00125 0.00565
Fe2 0.02558 0.00456 -0.01544
Fe3 0.00097 -0.00051 0.00031
Fe4 -0.00055 -0.00158 -0.00137

Fe1 moved by -0.00148 0.01493 -0.00001; energy -79916.252264
Cl1 0.00531 0.00654 -0.00583
Cl2 -0.01747 0.06461 0.00675
Cl3 -0.00003 0.00172 0.00032
Cl4 0.00012 0.00062 0.00090
Cl5 -0.00044 0.00211 0.00055
Cl6 -0.00003 -0.00021 0.00045
Cl7 -0.00566 0.00507 -0.00262
Cl8 -0.00165 -0.00591 0.00083
Cl9 -0.00046 -0.00017 0.00067
Cl10 -0.00088 0.00044 0.00133
Cl11 0.00023 0.00000 -0.00137
Cl12 -0.00014 -0.00087 0.00088
Cl13 0.00011 0.00006 -0.00040
Cl14 -0.00077 -0.00110 0.00020
Cl15 0.00289 0.00891 -0.00190
Cl16 -0.00105 -0.00476 0.00074
Cl17 -0.00109 -0.00111 0.00019
Cl18 -0.00228 -0.00598 -0.00058
Cl19 -0.00003 -0.00123 0.00005
Cl20 0.00027 -0.00057 -0.00070
Cl21 0.00013 -0.00076 -0.00065
Cl22 -0.00015 0.00008 0.00032
Cl23 0.00010 -0.00091 0.00018
Cl24 -0.01400 0.06138 0.01743
Cl25 -0.00010 -0.00066 -0.00015
Cl26 0.00051 -0.00012 -0.00056
Cl27 0.00039 -0.00015 0.00407
Cl28 -0.00109 0.00241 -0.00300
Cl29 0.00003 -0.00007 0.00063
Cl30 0.00055 0.00119 0.00083
Cl31 -0.00236 -0.00393 -0.00039
Cl32 -0.00294 0.01079 -0.00158
V1 0.00018 -0.00151 0.00217
V2 0.00155 0.00176 -0.00180
V3 0.00068 0.00151 -0.00281
V4 0.00141 0.00215 0.00070
Mn1 0.01053 0.01004 -0.01788
Mn2 0.00120 0.00280 0.00085
Mn3 0.01784 0.00072 0.01134
Mn4 -0.00245 -0.00509 -0.00272
Fe1 0.01277 -0.15754 -0.00181
Fe2 -0.00256 -0.00450 -0.00573
Fe3 0.00065 0.01355 -0.00024
Fe4 0.00019 -0.00131 0.00031

Fe1 moved by 0.00148 -0.01493 0.00001; energy -79916.252260
Cl1 -0.00580 -0.00684 0.00613
Cl2 0.01707 -0.05933 -0.00551
Cl3 0.00034 -0.00159 -0.00067
Cl4 0.00045 -0.00034 -0.00055
Cl5 0.00047 -0.00206 -0.00069
Cl6 0.00050 -0.00001 0.00010
Cl7 0.00595 -0.00525 0.00272
Cl8 0.00190 0.00640 -0.00082
Cl9 -0.00004 -0.00002 -0.00066
Cl10 0.00097 -0.00006 -0.00126
Cl11 -0.00023 -0.00038 0.00094
Cl12 0.00041 0.00104 -0.00094
Cl13 0.00018 0.00001 -0.00024
Cl14 0.00001 0.00053 0.00083
Cl15 -0.00289 -0.00870 0.00126
Cl16 0.00112 0.00502 -0.00082
Cl17 0.00100 0.00032 0.00006
Cl18 0.00233 0.00598 0.00055
Cl19 0.00023 0.00121 0.00031
Cl20 0.00037 0.00092 -0.00017
Cl21 0.00072 0.00076 -0.00002
Cl22 -0.00043 0.00012 -0.00016
Cl23 -0.00048 0.00127 -0.00040
Cl24 0.01489 -0.06679 -0.01830
Cl25 -0.00017 0.00014 0.00017
Cl26 -0.00050 -0.00056 0.00098
Cl27 -0.00057 0.00010 -0.00436
Cl28 0.00098 -0.00226 0.00287
Cl29 0.00058 0.00000 -0.00019
Cl30 -0.00039 -0.00128 -0.00092
Cl31 0.00193 0.00372 0.00020
Cl32 0.00313 -0.01065 0.00126
V1 -0.00174 0.00111 -0.00113
V2 -0.00141 -0.00118 0.00126
V3 -0.00155 -0.00109 0.00252
V4 -0.00037 -0.00131 -0.00148
Mn1 -0.01080 -0.01054 0.01821
Mn2 -0.00117 -0.00282 0.00014
Mn3 -0.01797 -0.00079 -0.01120
Mn4 0.00234 0.00451 0.00347
Fe1 -0.01329 0.15827 0.00104
Fe2 0.00264 0.00420 0.00578
Fe3 -0.00068 -0.01347 0.00060
Fe4 -0.00002 0.00170 -0.00093

Fe1 moved by -0.00327 -0.00207 0.01449; energy -79916.252384
Cl1 -0.04038 -0.01195 0.04595
Cl2 -0.00135 0.00575 0.00778
Cl3 0.00025 -0.00195 -0.00216
Cl4 0.00066 0.00245 -0.00344
Cl5 -0.00263 -0.00314 -0.00274
Cl6 0.00008 0.00059 -0.00303
Cl7 0.01253 -0.00119 0.01564
Cl8 -0.00085 0.00034 0.00210
Cl9 0.00026 0.00295 -0.00438
Cl10 0.00005 0.00441 -0.00281
Cl11 0.00036 -0.00146 -0.00154
Cl12 -0.00003 0.00235 -0.00189
Cl13 -0.00012 0.00065 -0.00445
Cl14 -0.00034 0.00018 0.00082
Cl15 -0.02315 0.00237 0.02891
Cl16 0.00020 0.00047 0.00132
Cl17 -0.00007 -0.00075 0.00241
Cl18 0.00121 0.00306 0.00214
Cl19 -0.00018 0.00015 -0.00068
Cl20 0.00058 -0.00036 -0.00179
Cl21 0.00017 0.00128 -0.00085
Cl22 -0.00086 0.00034 -0.00349
Cl23 0.00012 0.00022 0.00207
Cl24 -0.00336 -0.00028 0.01017
Cl25 -0.00025 -0.00140 -0.00017
Cl26 -0.00002 -0.00211 -0.00043
Cl27 -0.00102 0.00360 -0.00316
Cl28 -0.00192 -0.00237 -0.00235
Cl29 -0.00015 0.00041 -0.00367
Cl30 -0.00229 -0.00264 -0.00222
Cl31 -0.00038 -0.00048 0.00120
Cl32 0.00696 -0.00409 0.01007
V1 -0.00017 0.00156 0.00819
V2 0.00001 -0.00449 0.00688
V3 -0.00027 -0.00283 0.00778
V4 0.00032 0.00131 -0.00314
Mn1 0.00065 -0.01829 -0.00527
Mn2 0.00018 0.00011 0.00081
Mn3 0.00144 0.00736 -0.00260
Mn4 0.01028 -0.00133 0.01521
Fe1 0.01983 0.01947 -0.13967
Fe2 0.02065 -0.00220 0.02424
Fe3 0.00009 -0.00231 -0.00452
Fe4 0.00293 0.00426 0.00679

Fe1 moved by 0.00327 0.00207 -0.01449; energy -79916.252370
Cl1 0.04300 0.01289 -0.05045
Cl2 0.00168 -0.00635 -0.00810
Cl3 0.00006 0.00205 0.00179
Cl4 -0.00010 -0.00213 0.00377
Cl5 0.00269 0.00324 0.00261
Cl6 0.00039 -0.00082 0.00359
Cl7 -0.01285 0.00108 -0.01568
Cl8 0.00113 0.00016 -0.00211
Cl9 -0.00076 -0.00317 0.00441
Cl10 0.00007 -0.00407 0.00288
Cl11 -0.00035 0.00106 0.00116
Cl12 0.00032 -0.00215 0.00185
Cl13 0.00041 -0.00059 0.00381
Cl14 -0.00043 -0.00076 0.00021
Cl15 0.02130 -0.00291 -0.02637
Cl16 -0.00015 -0.00024 -0.00137
Cl17 -0.00005 -0.00004 -0.00219
Cl18 -0.00117 -0.00305 -0.00214
Cl19 0.00038 -0.00015 0.00105
Cl20 0.00006 0.00070 0.00093
Cl21 0.00068 -0.00131 0.00017
Cl22 0.00028 -0.00013 0.00366
Cl23 -0.00049 0.00016 -0.00233
Cl24 0.00331 0.00132 -0.01004
Cl25 -0.00001 0.00089 0.00017
Cl26 0.00004 0.00146 0.00083
Cl27 0.00082 -0.00359 0.00293
Cl28 0.00181 0.00246 0.00228
Cl29 0.00076 -0.00048 0.00413
Cl30 0.00247 0.00258 0.00217
Cl31 -0.00003 0.00031 -0.00136
Cl32 -0.00635 0.00417 -0.01027
V1 -0.00139 -0.00192 -0.00718
V2 0.00013 0.00511 -0.00743
V3 -0.00060 0.00320 -0.00811
V4 0.00072 -0.00047 0.00244
Mn1 -0.00080 0.01768 0.00530
Mn2 -0.00016 -0.00014 0.00012
Mn3 -0.00176 -0.00740 0.00257
Mn4 -0.01025 0.00074 -0.01430
Fe1 -0.02097 -0.01979 0.14168
Fe2 -0.02095 0.00196 -0.02461
Fe3 -0.00011 0.00238 0.00492
Fe4 -0.00276 -0.00394 -0.00741

Fe2 moved by 0.01500 0.00006 0.00003; energy -79916.252450
Cl1 0.04808 0.00324 0.00829
Cl2 0.00166 -0.00101 -0.00143
Cl3 0.00068 -0.00026 -0.00002
Cl4 0.00042 0.00072 -0.00089
Cl5 0.01092 -0.00572 0.00189
Cl6 0.00029 -0.00170 0.00068
Cl7 0.02577 0.00351 -0.01215
Cl8 0.00014 -0.00050 -0.00006
Cl9 0.02298 0.00112 -0.02889
Cl10 0.00774 -0.00579 -0.00430
Cl11 0.00002 -0.00054 -0.00041
Cl12 -0.00005 0.00007 -0.00058
Cl13 0.00143 -0.00043 -0.00019
Cl14 -0.00067 -0.00194 -0.00038
Cl15 0.00131 0.00047 -0.00076
Cl16 0.00015 0.00009 -0.00018
Cl17 0.00008 -0.00068 0.00036
Cl18 0.00035 -0.00025 0.00005
Cl19 -0.00005 -0.00049 -0.00029
Cl20 0.00037 -0.00050 -0.00064
Cl21 0.00040 -0.00177 -0.00101
Cl22 0.00068 -0.00088 -0.00253
Cl23 -0.00021 -0.00008 0.00036
Cl24 0.00191 0.00166 -0.00113
Cl25 0.00005 -0.00280 0.00050
Cl26 -0.00023 -0.00315 0.00158
Cl27 0.00005 0.00035 -0.00089
Cl28 0.00001 -0.00007 -0.00031
Cl29 -0.00127 -0.00128 -0.00240
Cl30 0.04673 -0.01208 0.01971
Cl31 -0.00027 -0.00035 -0.00009
Cl32 0.00037 0.00014 -0.00235
V1 -0.00163 0.00151 0.00078
V2 -0.00377 0.01372 0.00394
V3 -0.00014 0.00017 0.00290
V4 0.00043 0.00316 -0.00082
Mn1 -0.00080 -0.00037 0.00088
Mn2 0.00018 0.00054 0.00104
Mn3 0.00054 0.00127 0.00096
Mn4 -0.00130 -0.00111 0.00160
Fe1 -0.02568 -0.00513 0.01522
Fe2 -0.13319 -0.01049 -0.00187
Fe3 -0.00040 0.00099 -0.00006
Fe4 -0.00406 0.02667 0.00388

Fe2 moved by -0.01500 -0.00006 -0.00003; energy -79916.252447
Cl1 -0.04542 -0.00331 -0.00647
Cl2 -0.00144 0.00087 0.00128
Cl3 -0.00037 0.00036 -0.00035
Cl4 0.00014 -0.00042 0.00123
Cl5 -0.01104 0.00626 -0.00197
Cl6 0.00019 0.00150 -0.00013
Cl7 -0.02616 -0.00376 0.01272
Cl8 0.00013 0.00099 0.00005
Cl9 -0.02317 -0.00100 0.02778
Cl10 -0.00748 0.00581 0.00430
Cl11 -0.00003 0.00015 0.00001
Cl12 0.00032 0.00012 0.00055
Cl13 -0.00114 0.00048 -0.00046
Cl14 -0.00007 0.00137 0.00142
Cl15 -0.00144 -0.00030 0.00032
Cl16 -0.00009 0.00014 0.00012
Cl17 -0.00019 -0.00011 -0.00013
Cl18 -0.00032 0.00024 -0.00007
Cl19 0.00025 0.00048 0.00066
Cl20 0.00027 0.00084 -0.00022
Cl21 0.00047 0.00177 0.00035
Cl22 -0.00127 0.00111 0.00272
Cl23 -0.00016 0.00046 -0.00060
Cl24 -0.00183 -0.00118 0.00111
Cl25 -0.00032 0.00231 -0.00048
Cl26 0.00025 0.00253 -0.00118
Cl27 -0.00023 -0.00037 0.00066
Cl28 -0.00009 0.00018 0.00022
Cl29 0.00188 0.00121 0.00286
Cl30 -0.05011 0.01189 -0.02191
Cl31 -0.00015 0.00017 -0.00008
Cl32 0.00013 -0.00008 0.00217
V1 0.00008 -0.00188 0.00023
V2 0.00381 -0.01318 -0.00441
V3 -0.00073 0.00022 -0.00325
V4 0.00060 -0.00234 0.00010
Mn1 0.00061 -0.00015 -0.00072
Mn2 -0.00016 -0.00057 -0.00009
Mn3 -0.00078 -0.00126 -0.00090
Mn4 0.00122 0.00051 -0.00075
Fe1 0.02532 0.00516 -0.01496
Fe2 0.13381 0.01029 0.00236
Fe3 0.00037 -0.00090 0.00044
Fe4 0.00436 -0.02660 -0.00454

Fe2 moved by -0.00148 0.01493 -0.00001; energy -79916.252467
Cl1 -0.00402 0.00462 -0.00179
Cl2 -0.00013 0.00232 0.00055
Cl3 0.00057 0.00098 0.00088
Cl4 0.00012 0.00189 0.00018
Cl5 -0.01980 0.04978 -0.00022
Cl6 -0.00117 -0.00094 0.00503
Cl7 0.00330 0.00566 -0.00357
Cl8 0.00057 -0.00019 -0.00076
Cl9 0.00469 0.00995 -0.00843
Cl10 -0.01435 0.04299 0.01940
Cl11 -0.00028 -0.00075 0.00067
Cl12 -0.00025 -0.00025 -0.00062
Cl13 0.00021 -0.00118 0.00490
Cl14 -0.00238 -0.00544 -0.00052
Cl15 -0.00011 0.00042 0.00065
Cl16 -0.00022 -0.00055 -0.00029
Cl17 0.00001 -0.00121 0.00025
Cl18 -0.00012 -0.00115 -0.00040
Cl19 -0.00027 -0.00112 -0.00044
Cl20 0.00029 -0.00159 -0.00002
Cl21 -0.00286 -0.00410 -0.00044
Cl22 -0.00190 0.00075 -0.00359
Cl23 -0.00126 -0.00042 -0.00010
Cl24 -0.00050 0.00086 0.00132
Cl25 -0.00275 -0.00534 0.00083
Cl26 -0.00212 -0.00406 0.00091
Cl27 0.00001 0.00047 -0.00049
Cl28 0.00039 0.00042 0.00095
Cl29 -0.00154 0.00082 -0.00240
Cl30 -0.00439 0.01179 -0.00052
Cl31 -0.00016 -0.00060 -0.00036
Cl32 0.00052 0.00079 0.00081
V1 -0.00039 0.00184 -0.00450
V2 0.01601 0.01503 -0.02536
V3 0.00106 -0.00106 0.00320
V4 0.00409 0.01059 -0.00205
Mn1 0.00077 0.00062 -0.00067
Mn2 0.00061 0.00133 0.00070
Mn3 -0.00024 -0.00081 -0.00009
Mn4 -0.00083 -0.00176 -0.00079
Fe1 -0.00226 -0.00425 -0.00537
Fe2 0.00332 -0.13113 0.00534
Fe3 0.00065 0.00251 0.00149
Fe4 0.02712 0.00145 0.01572

Fe2 moved by 0.00148 -0.01493 0.00001; energy -79916.252469
Cl1 0.00338 -0.00468 0.00150
Cl2 0.00034 -0.00240 -0.00066
Cl3 -0.00026 -0.00086 -0.00124
Cl4 0.00045 -0.00160 0.00015
Cl5 0.02040 -0.05457 -0.00087
Cl6 0.00162 0.00072 -0.00444
Cl7 -0.00328 -0.00566 0.00312
Cl8 -0.00029 0.00069 0.00074
Cl9 -0.00533 -0.01033 0.00874
Cl10 0.01382 -0.03830 -0.01858
Cl11 0.00027 0.00036 -0.00105
Cl12 0.00053 0.00043 0.00059
Cl13 0.00006 0.00122 -0.00547
Cl14 0.00162 0.00486 0.00151
Cl15 -0.00002 -0.00026 -0.00105
Cl16 0.00028 0.00077 0.00022
Cl17 -0.00012 0.00043 -0.00004
Cl18 0.00015 0.00112 0.00037
Cl19 0.00046 0.00110 0.00081
Cl20 0.00035 0.00193 -0.00084
Cl21 0.00368 0.00405 -0.00016
Cl22 0.00135 -0.00055 0.00379
Cl23 0.00087 0.00079 -0.00016
Cl24 0.00057 -0.00045 -0.00132
Cl25 0.00248 0.00481 -0.00082
Cl26 0.00217 0.00338 -0.00049
Cl27 -0.00019 -0.00049 0.00027
Cl28 -0.00047 -0.00030 -0.00103
Cl29 0.00215 -0.00090 0.00288
Cl30 0.00506 -0.01191 0.00070
Cl31 -0.00026 0.00042 0.00019
Cl32 -0.00001 -0.00072 -0.00097
V1 -0.00117 -0.00218 0.00549
V2 -0.01570 -0.01439 0.02453
V3 -0.00194 0.00148 -0.00356
V4 -0.00302 -0.00973 0.00130
Mn1 -0.00095 -0.00112 0.00082
Mn2 -0.00059 -0.00136 0.00024
Mn3 -0.00001 0.00080 0.00014
Mn4 0.00075 0.00116 0.00162
Fe1 0.00200 0.00436 0.00539
Fe2 -0.00325 0.13135 -0.00479
Fe3 -0.00067 -0.00242 -0.00107
Fe4 -0.02723 -0.00103 -0.01650

Fe2 moved by -0.00327 -0.00207 0.01449; energy -79916.252315
Cl1 0.01103 -0.00096 0.01428
Cl2 -0.00219 -0.00391 -0.00297
Cl3 -0.00079 -0.00006 -0.00232
Cl4 0.00110 0.00007 -0.00225
Cl5 -0.00037 0.00182 0.00608
Cl6 -0.00025 0.00130 -0.00200
Cl7 -0.03417 -0.00838 0.03596
Cl8 -0.00011 -0.00229 0.00005
Cl9 -0.03252 -0.00203 0.05606
Cl10 -0.00396 0.00111 0.00959
Cl11 0.00006 -0.00004 -0.00278
Cl12 -0.00019 0.00043 -0.00210
Cl13 -0.00027 0.00159 -0.00333
Cl14 -0.00001 0.00251 0.00232
Cl15 -0.00080 0.00191 -0.00546
Cl16 0.00003 0.00054 -0.00094
Cl17 0.00027 -0.00070 0.00272
Cl18 0.00017 0.00192 0.00023
Cl19 -0.00022 -0.00087 -0.00098
Cl20 0.00056 0.00086 -0.00183
Cl21 0.00211 0.00265 0.00133
Cl22 -0.00150 -0.00021 -0.00064
Cl23 0.00004 -0.00002 0.00239
Cl24 -0.00088 0.00493 -0.00200
Cl25 -0.00042 -0.00123 0.00106
Cl26 -0.00130 -0.00067 0.00251
Cl27 -0.00014 0.00077 -0.00323
Cl28 -0.00091 -0.00019 -0.00304
Cl29 0.00111 -0.00016 -0.00144
Cl30 0.01158 -0.00387 0.01152
Cl31 -0.00051 -0.00055 -0.00122
Cl32 -0.00140 -0.00054 -0.00427
V1 -0.00025 -0.00196 0.00811
V2 0.00242 -0.02383 -0.00632
V3 -0.00044 0.00110 0.00614
V4 -0.00026 -0.00159 -0.00529
Mn1 -0.00061 -0.00381 0.00479
Mn2 0.00047 0.00007 0.00374
Mn3 0.00200 0.00267 0.00448
Mn4 0.00129 -0.00128 0.00808
Fe1 0.02100 -0.00230 0.02465
Fe2 0.02818 0.02469 -0.14662
Fe3 -0.00032 0.00079 -0.00241
Fe4 0.00140 0.00972 -0.00262

Fe2 moved by 0.00327 0.00207 -0.01449; energy -79916.252316
Cl1 -0.01106 0.00088 -0.01444
Cl2 0.00237 0.00379 0.00284
Cl3 0.00111 0.00016 0.00196
Cl4 -0.00054 0.00024 0.00258
Cl5 0.00029 -0.00124 -0.00610
Cl6 0.00072 -0.00155 0.00254
Cl7 0.03169 0.00751 -0.03239
Cl8 0.00039 0.00277 -0.00006
Cl9 0.03500 0.00309 -0.06018
Cl10 0.00414 -0.00117 -0.00966
Cl11 -0.00006 -0.00035 0.00238
Cl12 0.00047 -0.00024 0.00206
Cl13 0.00058 -0.00154 0.00270
Cl14 -0.00076 -0.00312 -0.00130
Cl15 0.00066 -0.00174 0.00504
Cl16 0.00003 -0.00032 0.00088
Cl17 -0.00038 -0.00010 -0.00248
Cl18 -0.00014 -0.00192 -0.00025
Cl19 0.00042 0.00086 0.00134
Cl20 0.00008 -0.00053 0.00097
Cl21 -0.00126 -0.00270 -0.00202
Cl22 0.00094 0.00042 0.00078
Cl23 -0.00042 0.00039 -0.00262
Cl24 0.00092 -0.00446 0.00201
Cl25 0.00015 0.00069 -0.00105
Cl26 0.00132 0.00000 -0.00209
Cl27 -0.00003 -0.00078 0.00300
Cl28 0.00083 0.00029 0.00294
Cl29 -0.00053 0.00009 0.00186
Cl30 -0.01134 0.00376 -0.01136
Cl31 0.00010 0.00036 0.00105
Cl32 0.00189 0.00060 0.00408
V1 -0.00131 0.00164 -0.00709
V2 -0.00235 0.02463 0.00596
V3 -0.00043 -0.00072 -0.00646
V4 0.00131 0.00245 0.00455
Mn1 0.00043 0.00328 -0.00463
Mn2 -0.00045 -0.00009 -0.00279
Mn3 -0.00224 -0.00265 -0.00442
Mn4 -0.00138 0.00067 -0.00723
Fe1 -0.02092 0.00234 -0.02421
Fe2 -0.02935 -0.02566 0.14638
Fe3 0.00029 -0.00070 0.00277
Fe4 -0.00115 -0.00931 0.00212

Fe3 moved by 0.01500 0.00006 0.00003; energy -79916.252605
Cl1 0.00004 -0.00018 0.00033
Cl2 0.00037 -0.00078 -0.00043
Cl3 0.00018 -0.00026 -0.00041
Cl4 0.00032 -0.00024 0.00012
Cl5 0.00035 -0.00016 0.00000
Cl6 0.00019 -0.00020 -0.00012
Cl7 0.00004 -0.00021 -0.00002
Cl8 0.00784 -0.00758 -0.00363
Cl9 -0.00027 -0.00043 0.00015
Cl10 -0.00001 -0.00038 -0.00001
Cl11 0.00186 0.00013 -0.00080
Cl12 0.00158 -0.00090 -0.00202
Cl13 0.00012 -0.00008 -0.00067
Cl14 -0.00005 -0.00037 -0.00215
Cl15 0.00031 0.00002 0.00011
Cl16 0.03086 -0.00561 0.00472
Cl17 0.02990 0.00614 -0.02021
Cl18 0.00979 -0.00738 0.00052
Cl19 -0.00097 -0.00051 -0.00205
Cl20 0.00092 -0.00032 0.00024
Cl21 0.00091 -0.00098 -0.00112
Cl22 -0.00039 0.00026 -0.00062
Cl23 0.05261 0.00299 0.01141
Cl24 0.00012 -0.00124 0.00086
Cl25 0.00223 0.00037 -0.00069
Cl26 0.00136 0.00058 -0.00081
Cl27 -0.00091 -0.00106 -0.00122
Cl28 -0.00001 -0.00081 0.00024
Cl29 0.00033 -0.00006 -0.00039
Cl30 0.00023 0.00010 -0.00004
Cl31 0.01680 -0.00105 -0.00920
Cl32 0.00055 0.00018 -0.00041
V1 -0.00143 0.00077 0.00154
V2 0.00082 0.00190 0.00094
V3 -0.00019 0.00136 0.00148
V4 -0.02388 -0.00499 0.01439
Mn1 -0.00264 0.01433 0.00178
Mn2 -0.01179 -0.00336 0.00863
Mn3 -0.00307 0.00720 0.00235
Mn4 -0.00025 0.00067 0.00070
Fe1 -0.00109 0.00066 0.00005
Fe2 -0.00037 0.00051 -0.00037
Fe3 -0.11242 0.00118 -0.00404
Fe4 -0.00085 -0.00022 0.00087

Fe3 moved by -0.01500 -0.00006 -0.00003; energy -79916.252600
Cl1 -0.00026 0.00007 -0.00040
Cl2 -0.00017 0.00068 0.00030
Cl3 0.00013 0.00037 0.00004
Cl4 0.00024 0.00054 0.00022
Cl5 -0.00033 0.00025 -0.00014
Cl6 0.00028 -0.00004 0.00069
Cl7 -0.00023 0.00011 -0.00011
Cl8 -0.00777 0.00856 0.00372
Cl9 -0.00023 0.00021 -0.00012
Cl10 0.00010 0.00073 0.00007
Cl11 -0.00185 -0.00050 0.00041
Cl12 -0.00129 0.00106 0.00197
Cl13 0.00018 0.00014 0.00003
Cl14 -0.00072 -0.00022 0.00317
Cl15 -0.00044 0.00015 -0.00054
Cl16 -0.02858 0.00585 -0.00335
Cl17 -0.02983 -0.00674 0.01952
Cl18 -0.00957 0.00686 -0.00064
Cl19 0.00114 0.00050 0.00240
Cl20 -0.00027 0.00067 -0.00111
Cl21 -0.00007 0.00098 0.00046
Cl22 -0.00019 -0.00006 0.00079
Cl23 -0.05633 -0.00259 -0.01389
Cl24 -0.00004 0.00166 -0.00084
Cl25 -0.00251 -0.00089 0.00070
Cl26 -0.00134 -0.00127 0.00123
Cl27 0.00072 0.00103 0.00098
Cl28 -0.00007 0.00092 -0.00033
Cl29 0.00028 -0.00001 0.00084
Cl30 -0.00006 -0.00017 -0.00001
Cl31 -0.01733 0.00073 0.00957
Cl32 -0.00007 -0.00013 0.00022
V1 -0.00014 -0.00114 -0.00054
V2 -0.00068 -0.00129 -0.00149
V3 -0.00068 -0.00096 -0.00181
V4 0.02505 0.00586 -0.01511
Mn1 0.00235 -0.01479 -0.00164
Mn2 0.01174 0.00332 -0.00766
Mn3 0.00289 -0.00713 -0.00234
Mn4 0.00017 -0.00126 0.00015
Fe1 0.00088 -0.00059 0.00014
Fe2 0.00039 -0.00076 0.00025
Fe3 0.11349 -0.00125 0.00567
Fe4 0.00103 0.00056 -0.00149

Fe3 moved by -0.00148 0.01493 -0.00001; energy -79916.252261
Cl1 -0.00115 -0.00082 -0.00010
Cl2 -0.00222 -0.00605 -0.00065
Cl3 0.00003 -0.00119 -0.00036
Cl4 0.00023 -0.00065 -0.00006
Cl5 -0.00030 -0.00102 -0.00052
Cl6 0.00036 -0.00030 0.00042
Cl7 0.00027 -0.00111 0.00017
Cl8 -0.01400 0.06157 0.01747
Cl9 -0.00014 -0.00061 -0.00008
Cl10 0.00027 -0.00003 -0.00058
Cl11 0.00047 -0.00033 0.00400
Cl12 -0.00088 0.00253 -0.00300
Cl13 -0.00020 0.00006 -0.00009
Cl14 -0.00008 -0.00056 0.00214
Cl15 -0.00221 -0.00378 -0.00053
Cl16 -0.00335 0.01088 -0.00161
Cl17 0.00464 0.00525 -0.00574
Cl18 -0.01810 0.06623 0.00710
Cl19 -0.00009 0.00167 0.00070
Cl20 0.00015 0.00070 0.00030
Cl21 -0.00024 0.00161 -0.00101
Cl22 -0.00062 -0.00005 0.00022
Cl23 -0.00518 0.00491 -0.00247
Cl24 -0.00176 -0.00599 0.00086
Cl25 -0.00065 -0.00110 0.00003
Cl26 -0.00076 -0.00085 0.00240
Cl27 0.00015 0.00020 -0.00133
Cl28 -0.00036 -0.00092 0.00080
Cl29 0.00024 -0.00008 0.00025
Cl30 -0.00035 -0.00114 -0.00035
Cl31 0.00288 0.00877 -0.00186
Cl32 -0.00083 -0.00492 0.00066
V1 0.00033 0.00109 -0.00197
V2 0.00092 -0.00066 0.00011
V3 0.00059 -0.00110 0.00142
V4 -0.00151 -0.00089 -0.00552
Mn1 0.01792 0.00059 0.01144
Mn2 -0.00241 -0.00491 -0.00268
Mn3 0.01052 0.01049 -0.01783
Mn4 0.00114 0.00259 0.00083
Fe1 0.00049 0.01353 -0.00027
Fe2 0.00098 0.00237 0.00129
Fe3 0.01278 -0.15802 -0.00223
Fe4 0.00203 0.00204 -0.00183

Fe3 moved by 0.00148 -0.01493 0.00001; energy -79916.252257
Cl1 0.00094 0.00071 0.00004
Cl2 0.00246 0.00594 0.00052
Cl3 0.00028 0.00129 -0.00002
Cl4 0.00033 0.00096 0.00039
Cl5 0.00033 0.00113 0.00039
Cl6 0.00011 0.00006 0.00014
Cl7 -0.00048 0.00100 -0.00028
Cl8 0.01509 -0.06693 -0.01840
Cl9 -0.00036 0.00039 0.00013
Cl10 -0.00019 0.00036 0.00066
Cl11 -0.00048 -0.00009 -0.00445
Cl12 0.00114 -0.00230 0.00293
Cl13 0.00050 -0.00001 -0.00055
Cl14 -0.00076 -0.00006 -0.00119
Cl15 0.00206 0.00392 0.00009
Cl16 0.00310 -0.01057 0.00141
Cl17 -0.00501 -0.00622 0.00630
Cl18 0.01747 -0.06076 -0.00575
Cl19 0.00029 -0.00165 -0.00032
Cl20 0.00049 -0.00038 -0.00116
Cl21 0.00111 -0.00161 0.00035
Cl22 0.00004 0.00027 -0.00006
Cl23 0.00528 -0.00461 0.00245
Cl24 0.00181 0.00644 -0.00083
Cl25 0.00041 0.00067 -0.00012
Cl26 0.00077 0.00015 -0.00197
Cl27 -0.00032 -0.00021 0.00106
Cl28 0.00027 0.00102 -0.00091
Cl29 0.00038 0.00002 0.00021
Cl30 0.00053 0.00108 0.00030
Cl31 -0.00315 -0.00892 0.00149
Cl32 0.00133 0.00501 -0.00087
V1 -0.00190 -0.00142 0.00301
V2 -0.00080 0.00134 -0.00067
V3 -0.00146 0.00145 -0.00173
V4 0.00265 0.00169 0.00514
Mn1 -0.01800 -0.00120 -0.01120
Mn2 0.00241 0.00491 0.00353
Mn3 -0.01084 -0.01045 0.01805
Mn4 -0.00122 -0.00319 0.00006
Fe1 -0.00071 -0.01348 0.00043
Fe2 -0.00096 -0.00262 -0.00146
Fe3 -0.01307 0.15868 0.00168
Fe4 -0.00183 -0.00178 0.00115

Fe3 moved by -0.00327 -0.00207 0.01449; energy -79916.252389
Cl1 0.00004 -0.00028 0.00221
Cl2 0.00135 0.00301 0.00218
Cl3 -0.00008 0.00025 -0.00092
Cl4 0.00051 -0.00030 -0.00123
Cl5 -0.00021 0.00146 -0.00013
Cl6 -0.00046 0.00017 -0.00317
Cl7 0.00017 -0.00016 0.00221
Cl8 -0.00340 0.00006 0.01037
Cl9 -0.00007 -0.00088 -0.00030
Cl10 0.00003 -0.00165 -0.00061
Cl11 -0.00098 0.00342 -0.00316
Cl12 -0.00171 -0.00239 -0.00225
Cl13 -0.00029 0.00062 -0.00400
Cl14 -0.00349 -0.00231 -0.00227
Cl15 -0.00025 -0.00030 0.00115
Cl16 0.00726 -0.00400 0.01061
Cl17 -0.03793 -0.01178 0.04564
Cl18 -0.00152 0.00589 0.00780
Cl19 0.00013 -0.00209 -0.00182
Cl20 0.00071 0.00238 -0.00399
Cl21 -0.00218 -0.00272 -0.00258
Cl22 -0.00047 0.00082 -0.00324
Cl23 0.01154 -0.00137 0.01520
Cl24 -0.00097 0.00040 0.00216
Cl25 0.00057 0.00326 -0.00467
Cl26 0.00018 0.00363 -0.00220
Cl27 0.00031 -0.00127 -0.00147
Cl28 -0.00017 0.00234 -0.00181
Cl29 -0.00009 0.00055 -0.00375
Cl30 0.00001 0.00059 -0.00011
Cl31 -0.02375 0.00189 0.02957
Cl32 0.00043 0.00040 0.00134
V1 -0.00055 -0.00304 0.00816
V2 0.00273 0.00343 0.00645
V3 0.00019 0.00205 0.00762
V4 0.02021 -0.00217 0.02354
Mn1 0.00151 0.00710 -0.00272
Mn2 0.01035 -0.00093 0.01527
Mn3 0.00069 -0.01794 -0.00569
Mn4 0.00008 -0.00027 0.00062
Fe1 -0.00007 -0.00241 -0.00465
Fe2 -0.00027 0.00060 -0.00264
Fe3 0.01961 0.01903 -0.13921
Fe4 0.00028 -0.00509 0.00649

Fe3 moved by 0.00327 0.00207 -0.01449; energy -79916.252373
Cl1 -0.00027 0.00016 -0.00229
Cl2 -0.00113 -0.00310 -0.00228
Cl3 0.00039 -0.00013 0.00055
Cl4 0.00005 0.00060 0.00157
Cl5 0.00024 -0.00138 -0.00001
Cl6 0.00093 -0.00040 0.00374
Cl7 -0.00037 0.00006 -0.00236
Cl8 0.00356 0.00103 -0.01025
Cl9 -0.00043 0.00067 0.00034
Cl10 0.00006 0.00202 0.00067
Cl11 0.00095 -0.00378 0.00276
Cl12 0.00197 0.00255 0.00224
Cl13 0.00058 -0.00055 0.00337
Cl14 0.00273 0.00173 0.00329
Cl15 0.00012 0.00048 -0.00156
Cl16 -0.00709 0.00425 -0.01070
Cl17 0.04051 0.01203 -0.04985
Cl18 0.00166 -0.00641 -0.00803
Cl19 0.00006 0.00207 0.00220
Cl20 -0.00006 -0.00202 0.00312
Cl21 0.00305 0.00272 0.00191
Cl22 -0.00011 -0.00062 0.00341
Cl23 -0.01202 0.00175 -0.01536
Cl24 0.00105 0.00006 -0.00216
Cl25 -0.00083 -0.00376 0.00466
Cl26 -0.00015 -0.00432 0.00262
Cl27 -0.00047 0.00124 0.00125
Cl28 0.00009 -0.00222 0.00172
Cl29 0.00070 -0.00062 0.00421
Cl30 0.00016 -0.00066 0.00005
Cl31 0.02158 -0.00280 -0.02675
Cl32 0.00006 -0.00034 -0.00152
V1 -0.00101 0.00265 -0.00715
V2 -0.00259 -0.00282 -0.00699
V3 -0.00106 -0.00165 -0.00796
V4 -0.01938 0.00302 -0.02444
Mn1 -0.00177 -0.00768 0.00279
Mn2 -0.01022 0.00092 -0.01427
Mn3 -0.00090 0.01787 0.00562
Mn4 -0.00016 -0.00033 0.00022
Fe1 -0.00015 0.00245 0.00484
Fe2 0.00030 -0.00086 0.00254
Fe3 -0.02047 -0.01931 0.14136
Fe4 -0.00012 0.00543 -0.00713

Fe4 moved by 0.01500 0.00006 0.00003; energy -79916.252471
Cl1 -0.00190 -0.00142 -0.00267
Cl2 -0.00011 -0.00065 -0.00056
Cl3 0.00052 -0.00024 -0.00014
Cl4 0.00132 0.00232 -0.00232
Cl5 0.04877 -0.01231 0.02158
Cl6 0.00015 -0.00044 0.00067
Cl7 0.00056 -0.00102 -0.00277
Cl8 0.00023 -0.00042 -0.00017
Cl9 -0.00043 -0.00298 0.00134
Cl10 0.00029 -0.00240 0.00050
Cl11 -0.00012 -0.00050 -0.00031
Cl12 -0.00089 -0.00032 -0.00166
Cl13 0.00028 -0.00026 0.00014
Cl14 -0.00062 -0.00242 0.00010
Cl15 0.00013 0.00047 -0.00085
Cl16 0.00026 -0.00003 -0.00031
Cl17 0.00114 -0.00120 0.00040
Cl18 0.00052 -0.00034 0.00017
Cl19 0.00167 0.00010 -0.00277
Cl20 0.00016 -0.00074 -0.00019
Cl21 0.00021 -0.00162 -0.00148
Cl22 0.02650 0.00463 -0.01763
Cl23 -0.00018 -0.00115 0.00037
Cl24 0.00020 0.00074 -0.00104
Cl25 0.00722 -0.00530 -0.00430
Cl26 0.02208 -0.00003 -0.02604
Cl27 0.00246 0.00049 -0.00089
Cl28 0.00010 0.00008 -0.00021
Cl29 0.04213 0.00349 0.00327
Cl30 0.01130 -0.00675 0.00163
Cl31 -0.00027 -0.00045 -0.00041
Cl32 0.00006 -0.00005 -0.00073
V1 -0.00102 0.00087 0.00014
V2 -0.00010 0.00312 -0.00089
V3 -0.02263 -0.00659 0.01776
V4 -0.00297 0.01469 0.00364
Mn1 -0.00166 -0.00126 0.00152
Mn2 0.00037 0.00150 0.00157
Mn3 0.00016 0.00067 0.00059
Mn4 -0.00046 -0.00039 0.00157
Fe1 0.00053 0.00019 0.00324
Fe2 -0.00427 0.02694 0.00422
Fe3 -0.00096 0.00190 0.00043
Fe4 -0.13072 -0.01094 0.00345

Fe4 moved by -0.01500 -0.00006 -0.00003; energy -79916.252474
Cl1 0.00169 0.00131 0.00260
Cl2 0.00032 0.00053 0.00044
Cl3 -0.00020 0.00032 -0.00021
Cl4 -0.00071 -0.00205 0.00288
Cl5 -0.04531 0.01252 -0.01960
Cl6 0.00029 0.00020 -0.00011
Cl7 -0.00075 0.00089 0.00261
Cl8 0.00004 0.00091 0.00016
Cl9 -0.00006 0.00273 -0.00130
Cl10 -0.00020 0.00273 -0.00045
Cl11 0.00011 0.00012 -0.00007
Cl12 0.00144 0.00062 0.00175
Cl13 0.00002 0.00033 -0.00080
Cl14 -0.00019 0.00178 0.00094
Cl15 -0.00029 -0.00031 0.00038
Cl16 -0.00023 0.00027 0.00028
Cl17 -0.00125 0.00039 -0.00015
Cl18 -0.00048 0.00033 -0.00017
Cl19 -0.00157 -0.00050 0.00334
Cl20 0.00050 0.00115 -0.00071
Cl21 0.00063 0.00162 0.00078
Cl22 -0.02729 -0.00424 0.01663
Cl23 -0.00022 0.00151 -0.00058
Cl24 -0.00014 -0.00028 0.00103
Cl25 -0.00761 0.00512 0.00436
Cl26 -0.02235 -0.00102 0.02759
Cl27 -0.00276 -0.00042 0.00046
Cl28 -0.00017 0.00004 0.00013
Cl29 -0.04418 -0.00372 -0.00405
Cl30 -0.01093 0.00623 -0.00177
Cl31 -0.00013 0.00028 0.00026
Cl32 0.00044 0.00013 0.00053
V1 -0.00054 -0.00124 0.00090
V2 0.00026 -0.00246 0.00034
V3 0.02224 0.00749 -0.01848
V4 0.00412 -0.01370 -0.00444
Mn1 0.00159 0.00077 -0.00145
Mn2 -0.00027 -0.00167 -0.00068
Mn3 -0.00041 -0.00067 -0.00054
Mn4 0.00032 -0.00031 -0.00076
Fe1 -0.00073 -0.00014 -0.00304
Fe2 0.00416 -0.02693 -0.00430
Fe3 0.00093 -0.00179 -0.00007
Fe4 0.12989 0.01112 -0.00465

Fe4 moved by -0.00148 0.01493 -0.00001; energy -79916.252489
Cl1 -0.00184 0.00091 -0.00286
Cl2 -0.00026 -0.00134 -0.00077
Cl3 0.00003 -0.00117 -0.00053
Cl4 -0.00017 0.00085 0.00144
Cl5 -0.00501 0.01189 -0.00103
Cl6 -0.00090 -0.00090 0.00031
Cl7 -0.00168 0.00056 -0.00357
Cl8 0.00009 -0.00161 0.00043
Cl9 -0.00232 -0.00369 0.00069
Cl10 -0.00262 -0.00496 0.00082
Cl11 0.00000 -0.00076 -0.00049
Cl12 0.00044 0.00063 0.00084
Cl13 0.00025 -0.00075 -0.00007
Cl14 -0.00366 -0.00423 0.00022
Cl15 0.00004 0.00058 -0.00062
Cl16 0.00040 0.00042 0.00096
Cl17 0.00043 -0.00147 0.00491
Cl18 0.00048 0.00120 0.00101
Cl19 -0.00020 0.00229 0.00075
Cl20 0.00077 -0.00028 -0.00111
Cl21 -0.00153 -0.00509 -0.00114
Cl22 0.00345 0.00663 -0.00457
Cl23 -0.00112 -0.00064 0.00465
Cl24 -0.00015 0.00210 -0.00008
Cl25 -0.01326 0.03701 0.01860
Cl26 0.00490 0.00931 -0.00812
Cl27 -0.00024 0.00048 0.00067
Cl28 -0.00021 -0.00059 -0.00029
Cl29 -0.00338 0.00478 -0.00099
Cl30 -0.02043 0.05326 0.00108
Cl31 -0.00034 -0.00067 0.00085
Cl32 -0.00023 -0.00030 -0.00091
V1 -0.00026 0.00252 0.00167
V2 0.00342 0.01020 -0.00198
V3 -0.00196 -0.00430 -0.00493
V4 0.01607 0.01503 -0.02478
Mn1 -0.00104 -0.00184 -0.00101
Mn2 -0.00015 -0.00081 0.00039
Mn3 0.00067 0.00154 0.00023
Mn4 0.00084 0.00051 -0.00025
Fe1 0.00157 -0.00133 0.00422
Fe2 0.02703 0.00104 0.01592
Fe3 -0.00030 0.00172 -0.00506
Fe4 0.00244 -0.12874 0.00448

Fe4 moved by 0.00148 -0.01493 0.00001; energy -79916.252487
Cl1 0.00162 -0.00102 0.00277
Cl2 0.00047 0.00123 0.00065
Cl3 0.00028 0.00128 0.00017
Cl4 0.00073 -0.00051 -0.00109
Cl5 0.00456 -0.01173 0.00065
Cl6 0.00138 0.00068 0.00026
Cl7 0.00144 -0.00065 0.00340
Cl8 0.00019 0.00210 -0.00044
Cl9 0.00180 0.00348 -0.00066
Cl10 0.00272 0.00533 -0.00076
Cl11 -0.00001 0.00037 0.00011
Cl12 -0.00017 -0.00045 -0.00090
Cl13 0.00004 0.00080 -0.00055
Cl14 0.00292 0.00370 0.00076
Cl15 -0.00017 -0.00040 0.00018
Cl16 -0.00034 -0.00020 -0.00104
Cl17 -0.00052 0.00071 -0.00475
Cl18 -0.00045 -0.00123 -0.00105
Cl19 0.00040 -0.00234 -0.00039
Cl20 -0.00014 0.00062 0.00026
Cl21 0.00237 0.00507 0.00050
Cl22 -0.00429 -0.00657 0.00513
Cl23 0.00076 0.00100 -0.00493
Cl24 0.00022 -0.00163 0.00009
Cl25 0.01356 -0.04180 -0.01932
Cl26 -0.00473 -0.00980 0.00826
Cl27 0.00006 -0.00048 -0.00093
Cl28 0.00013 0.00071 0.00021
Cl29 0.00440 -0.00491 0.00163
Cl30 0.02001 -0.04855 -0.00013
Cl31 -0.00007 0.00048 -0.00103
Cl32 0.00073 0.00036 0.00072
V1 -0.00130 -0.00288 -0.00069
V2 -0.00330 -0.00961 0.00145
V3 0.00112 0.00465 0.00474
V4 -0.01520 -0.01425 0.02430
Mn1 0.00086 0.00132 0.00119
Mn2 0.00018 0.00081 0.00056
Mn3 -0.00092 -0.00153 -0.00017
Mn4 -0.00092 -0.00113 0.00111
Fe1 -0.00178 0.00136 -0.00401
Fe2 -0.02673 -0.00138 -0.01590
Fe3 0.00029 -0.00165 0.00549
Fe4 -0.00219 0.12866 -0.00588

Fe4 moved by -0.00327 -0.00207 0.01449; energy -79916.252261
Cl1 0.00060 -0.00027 -0.00146
Cl2 -0.00029 -0.00075 -0.00125
Cl3 0.00028 0.00169 -0.00004
Cl4 0.00003 0.00452 -0.00113
Cl5 0.01244 -0.00390 0.01192
Cl6 0.00030 -0.00027 0.00271
Cl7 -0.00129 -0.00020 -0.00090
Cl8 0.00027 0.00085 -0.00129
Cl9 -0.00159 -0.00028 0.00233
Cl10 -0.00023 -0.00080 0.00102
Cl11 -0.00035 -0.00056 -0.00133
Cl12 -0.00102 -0.00025 -0.00428
Cl13 0.00040 -0.00026 0.00227
Cl14 0.00143 0.00292 0.00169
Cl15 -0.00020 0.00075 -0.00335
Cl16 -0.00096 0.00001 -0.00302
Cl17 -0.00043 0.00178 -0.00259
Cl18 -0.00104 -0.00009 -0.00208
Cl19 -0.00210 -0.00437 -0.00201
Cl20 0.00025 -0.00223 -0.00074
Cl21 0.00065 0.00272 0.00170
Cl22 -0.03686 -0.00964 0.04495
Cl23 -0.00091 0.00110 -0.00268
Cl24 0.00073 0.00006 -0.00230
Cl25 -0.00424 0.00084 0.00990
Cl26 -0.03369 -0.00242 0.05679
Cl27 -0.00108 0.00189 -0.00523
Cl28 0.00005 0.00049 -0.00105
Cl29 0.01114 -0.00092 0.01303
Cl30 -0.00034 0.00231 0.00619
Cl31 -0.00019 0.00009 -0.00277
Cl32 -0.00023 0.00025 -0.00224
V1 -0.00089 0.00069 -0.00181
V2 -0.00077 -0.00198 -0.00481
V3 0.01657 -0.00100 0.02004
V4 0.00262 -0.02481 -0.00656
Mn1 0.00141 -0.00106 0.00737
Mn2 0.00219 0.00227 0.00517
Mn3 0.00026 0.00012 0.00318
Mn4 -0.00047 -0.00383 0.00526
Fe1 0.00052 0.00089 0.00622
Fe2 0.00123 0.00948 -0.00247
Fe3 0.00137 -0.00194 0.00773
Fe4 0.03444 0.02609 -0.15208

Fe4 moved by 0.00327 0.00207 -0.01449; energy -79916.252268
Cl1 -0.00079 0.00015 0.00141
Cl2 0.00050 0.00063 0.00113
Cl3 0.00003 -0.00161 -0.00033
Cl4 0.00057 -0.00423 0.00154
Cl5 -0.01244 0.00404 -0.01229
Cl6 0.00016 0.00002 -0.00216
Cl7 0.00107 0.00010 0.00080
Cl8 0.00001 -0.00035 0.00128
Cl9 0.00110 0.00006 -0.00231
Cl10 0.00033 0.00117 -0.00096
Cl11 0.00034 0.00018 0.00094
Cl12 0.00140 0.00047 0.00428
Cl13 -0.00010 0.00032 -0.00293
Cl14 -0.00223 -0.00357 -0.00059
Cl15 0.00006 -0.00059 0.00292
Cl16 0.00102 0.00022 0.00298
Cl17 0.00028 -0.00267 0.00284
Cl18 0.00106 0.00009 0.00206
Cl19 0.00230 0.00425 0.00245
Cl20 0.00039 0.00261 -0.00013
Cl21 0.00023 -0.00268 -0.00241
Cl22 0.03882 0.01076 -0.04931
Cl23 0.00052 -0.00066 0.00248
Cl24 -0.00066 0.00039 0.00231
Cl25 0.00391 -0.00095 -0.00981
Cl26 0.03083 0.00044 -0.05238
Cl27 0.00087 -0.00189 0.00493
Cl28 -0.00013 -0.00038 0.00096
Cl29 -0.01066 0.00079 -0.01238
Cl30 0.00064 -0.00284 -0.00638
Cl31 -0.00022 -0.00027 0.00262
Cl32 0.00073 -0.00019 0.00206
V1 -0.00067 -0.00106 0.00285
V2 0.00092 0.00259 0.00424
V3 -0.01759 0.00152 -0.02054
V4 -0.00146 0.02563 0.00568
Mn1 -0.00156 0.00055 -0.00725
Mn2 -0.00216 -0.00234 -0.00425
Mn3 -0.00051 -0.00011 -0.00312
Mn4 0.00037 0.00322 -0.00444
Fe1 -0.00073 -0.00082 -0.00605
Fe2 -0.00130 -0.00980 0.00224
Fe3 -0.00141 0.00204 -0.00737
Fe4 -0.03382 -0.02526 0.15236
```

The force constants are Φ(iα, jβ) = −ΔF(jβ)/Δu(iα), with the forces at rest taken off. In the first cell the force on Cl1 changes by -0.10958 eV/Å along its shift, so its spring that way is 0.10958/0.015 = 7.305 eV/Å² from this one sense. The two senses are averaged, and symmetry supplies the other atoms.

An exact Φ is symmetric, and each row sums to zero over the atoms, since moving the whole crystal costs nothing. The raw one is asymmetric by 0.00051 eV/Å² in root mean square and 0.016 at most, and its sums miss zero by up to 0.00056. Both faults were taken out. That repair, weighted by the masses and applied to a mode's eigenvector, measures the mode's noise, which is taken as no less than the root-mean-square asymmetry divided by the mode's mean mass, weighted by the squared displacements. For the lowest mode its size is 2.58e-05 eV/Å²/amu, which is worth 521.47 × √2.58e-05 = 2.6 cm⁻¹. A mode whose frequency is under its own noise can't be told from zero.

Each site's own block of Φ gives the springs that hold it when all other atoms stand still, and the frequencies at which it would rattle alone:

| Site | Atoms | Principal springs (eV/Å²) | Lone frequencies (cm⁻¹) |
| --- | --- | --- | --- |
| Cl1 | 1 | 2.19 6.09 8.26 | 130 216 252 |
| Cl2 | 1 | 1.91 6.30 7.21 | 121 220 235 |
| Cl3 | 1 | 1.86 5.88 8.25 | 119 212 252 |
| Cl4 | 1 | 1.80 6.12 8.14 | 118 217 250 |
| Cl5 | 1 | 2.14 6.17 7.91 | 128 218 246 |
| Cl6 | 1 | 2.01 6.85 8.20 | 124 229 251 |
| Cl7 | 1 | 2.18 5.91 8.04 | 129 213 248 |
| Cl8 | 1 | 1.94 6.17 7.43 | 122 217 239 |
| Cl9 | 1 | 2.03 6.71 8.23 | 125 227 251 |
| Cl10 | 1 | 2.01 6.00 8.63 | 124 214 257 |
| Cl11 | 1 | 3.68 5.01 6.91 | 168 196 230 |
| Cl12 | 1 | 3.89 5.17 6.29 | 173 199 220 |
| Cl13 | 1 | 2.11 6.59 8.70 | 127 225 258 |
| Cl14 | 1 | 1.93 6.27 9.15 | 122 219 265 |
| Cl15 | 1 | 3.68 4.88 5.89 | 168 193 213 |
| Cl16 | 1 | 3.65 4.78 5.74 | 167 191 210 |
| Cl17 | 1 | 2.00 6.68 8.08 | 124 226 249 |
| Cl18 | 1 | 1.94 6.24 7.31 | 122 219 237 |
| Cl19 | 1 | 1.83 5.92 8.28 | 118 213 252 |
| Cl20 | 1 | 1.85 6.07 8.17 | 119 216 250 |
| Cl21 | 1 | 1.96 6.35 9.14 | 123 221 265 |
| Cl22 | 1 | 2.18 6.74 7.70 | 129 227 243 |
| Cl23 | 1 | 1.99 6.71 7.93 | 124 227 247 |
| Cl24 | 1 | 1.92 6.19 7.41 | 121 218 238 |
| Cl25 | 1 | 1.95 5.93 8.86 | 122 213 261 |
| Cl26 | 1 | 2.08 6.72 8.04 | 126 227 248 |
| Cl27 | 1 | 3.66 5.04 6.86 | 168 197 229 |
| Cl28 | 1 | 3.88 5.09 6.33 | 173 198 220 |
| Cl29 | 1 | 2.15 5.93 8.99 | 129 213 263 |
| Cl30 | 1 | 2.14 6.14 7.90 | 128 217 246 |
| Cl31 | 1 | 3.72 4.89 5.90 | 169 194 213 |
| Cl32 | 1 | 3.69 4.74 5.67 | 168 191 209 |
| V1 | 1 | 10.59 13.42 14.05 | 238 268 274 |
| V2 | 1 | 11.31 12.84 13.35 | 246 262 267 |
| V3 | 1 | 10.84 13.38 13.93 | 241 267 273 |
| V4 | 1 | 11.37 12.74 13.29 | 246 261 266 |
| Mn1 | 1 | 4.48 6.08 7.09 | 149 174 187 |
| Mn2 | 1 | 4.47 6.07 7.06 | 149 173 187 |
| Mn3 | 1 | 4.48 6.08 7.09 | 149 174 187 |
| Mn4 | 1 | 4.45 6.10 7.05 | 148 174 187 |
| Fe1 | 1 | 7.58 9.82 10.59 | 192 219 227 |
| Fe2 | 1 | 8.17 9.51 10.17 | 199 215 223 |
| Fe3 | 1 | 7.48 9.78 10.63 | 191 218 228 |
| Fe4 | 1 | 7.98 9.21 10.57 | 197 212 227 |

#### The modes

Dividing Φ by the square roots of the two masses gives the dynamical matrix, whose eigenvalues are the squared frequencies. Three are the crystal's rigid translations, which leaves 129 optical modes. The matrix was first split by the point group's representations, so that each mode has a label however close two frequencies lie. By symmetry the optical modes are 129A, allowed in both Raman and infrared spectra.

For the highest mode the eigenvalue is 0.4721 eV/Å²/amu, and 521.47 × √0.4721 = 358.3 cm⁻¹. These are transverse frequencies, without the field of a long polar wave. The number of atoms that take part is the inverse of the sum of the squares of their shares of the kinetic energy.

| Mode | cm⁻¹ | THz | Symmetry | Allowed in | Atoms taking part | Kinetic energy and motion |
| --- | --- | --- | --- | --- | --- | --- |
| 1 | 41.8 | 1.25 | A | Raman and infrared | 31.1 | Cl 65% |
| 2 | 44.2 | 1.32 | A | Raman and infrared | 32.3 | Cl 61%, Mn 17% |
| 3 | 47.4 | 1.42 | A | Raman and infrared | 20.6 | Cl 57%, Mn 36% |
| 4 | 47.9 | 1.44 | A | Raman and infrared | 30.9 | Cl 66% |
| 5 | 49.1 | 1.47 | A | Raman and infrared | 25.5 | Cl 61%, Mn 29% |
| 6 | 61.3 | 1.84 | A | Raman and infrared | 32.4 | Cl 70%, Fe 15% |
| 7 | 61.9 | 1.85 | A | Raman and infrared | 32.1 | Cl 67% |
| 8 | 64.8 | 1.94 | A | Raman and infrared | 29.5 | Cl 57%, Mn 19% |
| 9 | 65.9 | 1.98 | A | Raman and infrared | 31.8 | Cl 57%, Mn 16% |
| 10 | 68.5 | 2.05 | A | Raman and infrared | 26.6 | Cl 62% |
| 11 | 72.3 | 2.17 | A | Raman and infrared | 14.3 | Mn 49%, Cl 44% |
| 12 | 72.9 | 2.19 | A | Raman and infrared | 17.6 | Cl 50%, Mn 25%, Fe 21% |
| 13 | 75.8 | 2.27 | A | Raman and infrared | 23.5 | Cl 55%, Mn 22% |
| 14 | 79.9 | 2.40 | A | Raman and infrared | 19.7 | Cl 69%, Fe 26% |
| 15 | 83.8 | 2.51 | A | Raman and infrared | 20.9 | Cl 77%, V 19% |
| 16 | 88.1 | 2.64 | A | Raman and infrared | 29.0 | Cl 57%, Fe 18%, Mn 16% |
| 17 | 93.9 | 2.82 | A | Raman and infrared | 20.2 | Cl 82% |
| 18 | 95.3 | 2.86 | A | Raman and infrared | 23.0 | Cl 69%, Mn 18% |
| 19 | 96.4 | 2.89 | A | Raman and infrared | 19.2 | Cl 76% |
| 20 | 97.2 | 2.91 | A | Raman and infrared | 16.6 | Cl 86% |
| 21 | 99.2 | 2.97 | A | Raman and infrared | 15.0 | Cl 92% |
| 22 | 101.8 | 3.05 | A | Raman and infrared | 17.5 | Cl 69%, Mn 23% |
| 23 | 102.9 | 3.09 | A | Raman and infrared | 10.2 | Cl 69%, Fe 15% |
| 24 | 103.3 | 3.10 | A | Raman and infrared | 17.4 | Cl 65%, Mn 25% |
| 25 | 105.2 | 3.15 | A | Raman and infrared | 21.2 | Cl 79% |
| 26 | 106.0 | 3.18 | A | Raman and infrared | 21.5 | Cl 72% |
| 27 | 108.1 | 3.24 | A | Raman and infrared | 21.2 | Cl 70% |
| 28 | 109.6 | 3.28 | A | Raman and infrared | 23.9 | Cl 61%, Mn 20%, Fe 15% |
| 29 | 111.1 | 3.33 | A | Raman and infrared | 23.0 | Cl 72% |
| 30 | 112.6 | 3.37 | A | Raman and infrared | 25.3 | Cl 70% |
| 31 | 112.9 | 3.38 | A | Raman and infrared | 20.5 | Cl 69%, Fe 16% |
| 32 | 115.1 | 3.45 | A | Raman and infrared | 14.1 | Cl 78% |
| 33 | 117.6 | 3.53 | A | Raman and infrared | 21.1 | Cl 63%, V 18% |
| 34 | 122.7 | 3.68 | A | Raman and infrared | 23.6 | Cl 78% |
| 35 | 123.6 | 3.71 | A | Raman and infrared | 21.2 | Cl 76% |
| 36 | 124.3 | 3.73 | A | Raman and infrared | 20.0 | Cl 81% |
| 37 | 126.0 | 3.78 | A | Raman and infrared | 18.5 | Cl 78% |
| 38 | 126.4 | 3.79 | A | Raman and infrared | 19.9 | Cl 71% |
| 39 | 126.7 | 3.80 | A | Raman and infrared | 17.5 | Cl 77% |
| 40 | 130.7 | 3.92 | A | Raman and infrared | 21.9 | Cl 84% |
| 41 | 133.8 | 4.01 | A | Raman and infrared | 21.4 | Cl 66%, Mn 27% |
| 42 | 134.7 | 4.04 | A | Raman and infrared | 23.0 | Cl 77% |
| 43 | 138.5 | 4.15 | A | Raman and infrared | 21.8 | Cl 76% |
| 44 | 144.3 | 4.33 | A | Raman and infrared | 16.3 | Cl 86% |
| 45 | 145.5 | 4.36 | A | Raman and infrared | 22.7 | Cl 74% |
| 46 | 147.6 | 4.43 | A | Raman and infrared | 25.6 | Cl 81% |
| 47 | 148.2 | 4.44 | A | Raman and infrared | 23.9 | Cl 77% |
| 48 | 149.7 | 4.49 | A | Raman and infrared | 24.1 | Cl 69%, Mn 18% |
| 49 | 151.4 | 4.54 | A | Raman and infrared | 20.8 | Cl 59%, Mn 28% |
| 50 | 157.3 | 4.71 | A | Raman and infrared | 20.4 | Cl 73% |
| 51 | 158.6 | 4.75 | A | Raman and infrared | 20.3 | Cl 77% |
| 52 | 159.1 | 4.77 | A | Raman and infrared | 25.2 | Cl 75%, Fe 17% |
| 53 | 163.7 | 4.91 | A | Raman and infrared | 17.4 | Cl 81% |
| 54 | 164.6 | 4.94 | A | Raman and infrared | 24.6 | Cl 79% |
| 55 | 165.9 | 4.97 | A | Raman and infrared | 16.8 | Cl 78% |
| 56 | 167.0 | 5.01 | A | Raman and infrared | 21.8 | Cl 74%, Fe 18% |
| 57 | 168.0 | 5.04 | A | Raman and infrared | 24.4 | Cl 69% |
| 58 | 170.6 | 5.12 | A | Raman and infrared | 20.5 | Cl 80% |
| 59 | 170.7 | 5.12 | A | Raman and infrared | 24.0 | Cl 83% |
| 60 | 173.2 | 5.19 | A | Raman and infrared | 19.6 | Cl 84% |
| 61 | 177.2 | 5.31 | A | Raman and infrared | 26.0 | Cl 61%, Fe 24% |
| 62 | 179.9 | 5.39 | A | Raman and infrared | 12.6 | Cl 88% |
| 63 | 180.6 | 5.42 | A | Raman and infrared | 25.2 | Cl 78% |
| 64 | 182.2 | 5.46 | A | Raman and infrared | 20.6 | Cl 78%, V 15% |
| 65 | 186.0 | 5.57 | A | Raman and infrared | 17.9 | Cl 74% |
| 66 | 188.5 | 5.65 | A | Raman and infrared | 23.7 | Cl 72% |
| 67 | 193.0 | 5.79 | A | Raman and infrared | 11.4 | Cl 93% |
| 68 | 197.4 | 5.92 | A | Raman and infrared | 15.0 | Cl 94% |
| 69 | 199.3 | 5.97 | A | Raman and infrared | 26.4 | Cl 90% |
| 70 | 202.5 | 6.07 | A | Raman and infrared | 19.4 | Cl 94% |
| 71 | 203.2 | 6.09 | A | Raman and infrared | 10.8 | Cl 94% |
| 72 | 205.0 | 6.15 | A | Raman and infrared | 16.9 | Cl 87% |
| 73 | 208.1 | 6.24 | A | Raman and infrared | 15.7 | Cl 90% |
| 74 | 209.5 | 6.28 | A | Raman and infrared | 16.0 | Cl 91% |
| 75 | 214.1 | 6.42 | A | Raman and infrared | 17.7 | Cl 89% |
| 76 | 217.8 | 6.53 | A | Raman and infrared | 13.0 | Cl 86% |
| 77 | 218.5 | 6.55 | A | Raman and infrared | 15.4 | Cl 87% |
| 78 | 220.0 | 6.59 | A | Raman and infrared | 9.8 | Cl 88% |
| 79 | 221.9 | 6.65 | A | Raman and infrared | 16.6 | Cl 90% |
| 80 | 222.7 | 6.68 | A | Raman and infrared | 20.8 | Cl 89% |
| 81 | 224.3 | 6.73 | A | Raman and infrared | 14.4 | Cl 86% |
| 82 | 226.7 | 6.79 | A | Raman and infrared | 15.1 | Cl 91% |
| 83 | 228.8 | 6.86 | A | Raman and infrared | 21.5 | Cl 86% |
| 84 | 230.4 | 6.91 | A | Raman and infrared | 17.7 | Cl 81%, Mn 17% |
| 85 | 232.5 | 6.97 | A | Raman and infrared | 19.3 | Cl 89% |
| 86 | 233.5 | 7.00 | A | Raman and infrared | 17.8 | Cl 91% |
| 87 | 234.6 | 7.03 | A | Raman and infrared | 24.5 | Cl 86% |
| 88 | 237.5 | 7.12 | A | Raman and infrared | 22.7 | Cl 84% |
| 89 | 239.7 | 7.19 | A | Raman and infrared | 26.2 | Cl 78% |
| 90 | 240.8 | 7.22 | A | Raman and infrared | 20.6 | Cl 77%, Mn 22% |
| 91 | 243.5 | 7.30 | A | Raman and infrared | 18.3 | Cl 78% |
| 92 | 247.9 | 7.43 | A | Raman and infrared | 17.4 | Cl 80% |
| 93 | 252.4 | 7.57 | A | Raman and infrared | 20.7 | Cl 74%, Fe 15%; stretches Fe–Cl |
| 94 | 252.9 | 7.58 | A | Raman and infrared | 23.4 | Cl 71%, Mn 19% |
| 95 | 254.1 | 7.62 | A | Raman and infrared | 28.7 | Cl 71% |
| 96 | 255.0 | 7.65 | A | Raman and infrared | 10.4 | Cl 80%, Mn 18% |
| 97 | 256.4 | 7.69 | A | Raman and infrared | 11.9 | Cl 77%, Mn 20% |
| 98 | 260.6 | 7.81 | A | Raman and infrared | 20.1 | Cl 68% |
| 99 | 263.1 | 7.89 | A | Raman and infrared | 10.7 | Cl 79%, Mn 17% |
| 100 | 271.4 | 8.14 | A | Raman and infrared | 18.2 | Cl 83% |
| 101 | 273.0 | 8.18 | A | Raman and infrared | 13.1 | Cl 70%, Fe 26%; stretches Fe–Cl |
| 102 | 273.3 | 8.19 | A | Raman and infrared | 20.0 | Cl 79%, Mn 17% |
| 103 | 275.6 | 8.26 | A | Raman and infrared | 16.0 | Cl 83%; stretches Fe–Cl |
| 104 | 277.6 | 8.32 | A | Raman and infrared | 18.0 | Cl 92% |
| 105 | 278.5 | 8.35 | A | Raman and infrared | 15.1 | Cl 73%, Fe 23%; stretches Fe–Cl |
| 106 | 280.4 | 8.41 | A | Raman and infrared | 13.9 | Cl 93% |
| 107 | 281.8 | 8.45 | A | Raman and infrared | 8.4 | Cl 96%; stretches V–Cl |
| 108 | 282.9 | 8.48 | A | Raman and infrared | 20.7 | Cl 92% |
| 109 | 283.2 | 8.49 | A | Raman and infrared | 17.3 | Cl 94%; stretches V–Cl |
| 110 | 286.6 | 8.59 | A | Raman and infrared | 19.5 | Cl 71% |
| 111 | 288.2 | 8.64 | A | Raman and infrared | 15.9 | Cl 68% |
| 112 | 292.1 | 8.76 | A | Raman and infrared | 18.9 | Cl 70%, Fe 15%; stretches Fe–Cl and V–Cl |
| 113 | 296.5 | 8.89 | A | Raman and infrared | 15.7 | Cl 71%; stretches Fe–Cl and V–Cl |
| 114 | 301.7 | 9.05 | A | Raman and infrared | 11.9 | Cl 54%, Fe 27%; stretches Fe–Cl |
| 115 | 303.6 | 9.10 | A | Raman and infrared | 11.8 | Cl 52%, V 25%, Fe 19%; stretches V–Cl and Fe–Cl |
| 116 | 307.2 | 9.21 | A | Raman and infrared | 14.0 | Cl 56%, Fe 35%; stretches Fe–Cl |
| 117 | 310.0 | 9.29 | A | Raman and infrared | 19.0 | Cl 55%, Fe 29%; stretches Fe–Cl |
| 118 | 312.5 | 9.37 | A | Raman and infrared | 13.0 | Cl 51%, Fe 25%, V 21%; stretches Fe–Cl and V–Cl |
| 119 | 318.6 | 9.55 | A | Raman and infrared | 8.6 | Cl 50%, Fe 43%; stretches Fe–Cl |
| 120 | 319.3 | 9.57 | A | Raman and infrared | 8.8 | Cl 45%, V 31%, Fe 22%; stretches V–Cl and Fe–Cl |
| 121 | 328.2 | 9.84 | A | Raman and infrared | 16.2 | Cl 47%, V 28%, Fe 24%; stretches V–Cl and Fe–Cl |
| 122 | 332.7 | 9.97 | A | Raman and infrared | 10.3 | V 45%, Cl 44%; stretches V–Cl |
| 123 | 333.8 | 10.01 | A | Raman and infrared | 11.7 | V 47%, Cl 44%; stretches V–Cl |
| 124 | 339.6 | 10.18 | A | Raman and infrared | 9.6 | V 48%, Cl 44%; stretches V–Cl |
| 125 | 343.2 | 10.29 | A | Raman and infrared | 8.0 | V 54%, Cl 41%; stretches V–Cl |
| 126 | 345.3 | 10.35 | A | Raman and infrared | 8.0 | V 51%, Cl 43%; stretches V–Cl |
| 127 | 350.4 | 10.51 | A | Raman and infrared | 6.2 | V 52%, Cl 41%; stretches V–Cl |
| 128 | 355.7 | 10.66 | A | Raman and infrared | 6.9 | V 56%, Cl 41%; stretches V–Cl |
| 129 | 358.3 | 10.74 | A | Raman and infrared | 9.4 | V 55%, Cl 42%; stretches V–Cl |

The eigenvectors of the lowest and highest modes follow, weighted by mass and of unit length, with one partner of any degenerate set:

| Atom | 42 cm⁻¹ (A) | 44 cm⁻¹ (A) | 47 cm⁻¹ (A) | 356 cm⁻¹ (A) | 358 cm⁻¹ (A) |
| --- | --- | --- | --- | --- | --- |
| Cl1 | -0.077 0.019 -0.081 | 0.044 -0.087 -0.044 | -0.065 0.103 0.042 | -0.025 -0.002 -0.003 | 0.008 0.002 0.010 |
| Cl2 | 0.134 0.016 -0.015 | 0.014 0.074 -0.103 | -0.192 0.008 0.062 | -0.009 -0.019 -0.012 | -0.003 0.009 0.000 |
| Cl3 | 0.092 0.025 0.010 | -0.029 0.101 -0.079 | -0.174 0.028 0.046 | 0.071 -0.236 -0.017 | 0.011 -0.128 -0.037 |
| Cl4 | 0.077 0.036 -0.031 | 0.020 0.059 0.092 | -0.100 -0.050 0.026 | -0.060 0.264 0.103 | 0.007 0.025 -0.018 |
| Cl5 | -0.188 -0.035 0.068 | 0.020 -0.185 -0.002 | 0.044 0.034 -0.004 | 0.007 0.020 0.008 | 0.029 0.044 0.030 |
| Cl6 | -0.038 0.005 0.098 | -0.003 -0.050 0.000 | -0.078 -0.032 0.012 | 0.017 -0.034 0.050 | -0.140 -0.034 0.031 |
| Cl7 | -0.015 -0.015 0.099 | 0.051 -0.085 -0.004 | -0.051 -0.058 0.008 | 0.019 0.006 -0.018 | -0.002 0.005 0.011 |
| Cl8 | 0.131 0.019 -0.032 | 0.057 0.046 0.095 | -0.136 -0.057 0.027 | -0.004 0.012 0.003 | 0.010 0.001 -0.017 |
| Cl9 | -0.218 -0.026 -0.008 | -0.013 -0.156 -0.056 | -0.072 0.035 0.018 | 0.016 -0.018 -0.053 | 0.001 -0.064 0.033 |
| Cl10 | -0.198 -0.028 0.008 | -0.014 -0.178 -0.050 | -0.086 0.024 0.016 | -0.014 0.009 0.007 | -0.094 -0.018 0.164 |
| Cl11 | 0.124 0.003 0.017 | -0.041 0.149 0.026 | -0.109 -0.083 -0.003 | -0.058 -0.028 0.068 | 0.046 0.002 -0.104 |
| Cl12 | 0.089 0.016 -0.059 | -0.025 0.147 0.025 | 0.143 -0.098 -0.085 | 0.001 0.066 -0.001 | -0.010 0.017 -0.033 |
| Cl13 | -0.091 0.033 -0.061 | 0.001 -0.060 -0.015 | -0.087 0.104 0.047 | -0.160 -0.037 0.072 | 0.198 0.026 -0.119 |
| Cl14 | -0.178 -0.034 0.074 | 0.000 -0.172 0.028 | 0.028 0.043 0.003 | -0.017 -0.035 -0.011 | 0.219 -0.036 0.133 |
| Cl15 | 0.127 -0.001 -0.004 | -0.021 0.135 -0.002 | -0.084 -0.107 -0.020 | 0.003 0.001 0.029 | 0.000 0.002 -0.001 |
| Cl16 | 0.114 0.006 -0.044 | -0.009 0.122 0.041 | 0.129 -0.127 -0.074 | -0.006 0.022 -0.022 | -0.006 -0.002 -0.031 |
| Cl17 | -0.069 0.024 -0.083 | 0.039 -0.098 -0.044 | 0.065 -0.112 -0.048 | 0.013 0.009 0.000 | 0.126 -0.002 0.020 |
| Cl18 | 0.126 0.012 -0.019 | 0.038 0.081 -0.100 | 0.204 -0.025 -0.061 | 0.000 0.023 0.007 | -0.001 -0.022 -0.007 |
| Cl19 | 0.087 0.029 0.006 | -0.021 0.090 -0.085 | 0.171 -0.027 -0.032 | -0.078 0.287 0.032 | -0.024 0.027 -0.014 |
| Cl20 | 0.080 0.034 -0.027 | 0.015 0.070 0.090 | 0.089 0.055 -0.038 | 0.044 -0.233 -0.071 | 0.037 -0.086 -0.085 |
| Cl21 | -0.183 -0.043 0.069 | 0.000 -0.176 0.006 | -0.050 -0.020 0.004 | -0.160 0.020 -0.087 | 0.219 -0.038 0.140 |
| Cl22 | -0.043 0.003 0.096 | 0.013 -0.062 -0.009 | 0.070 0.044 -0.005 | -0.017 0.029 -0.003 | -0.038 0.016 -0.035 |
| Cl23 | -0.006 -0.026 0.097 | 0.043 -0.061 0.005 | 0.054 0.061 -0.005 | -0.037 -0.001 0.020 | -0.091 -0.027 0.073 |
| Cl24 | 0.117 0.021 -0.030 | 0.085 0.043 0.088 | 0.142 0.041 -0.037 | 0.003 -0.003 -0.002 | 0.002 -0.004 0.000 |
| Cl25 | -0.205 -0.022 -0.004 | -0.022 -0.169 -0.064 | 0.072 -0.012 -0.010 | -0.032 0.026 0.050 | -0.109 -0.010 0.177 |
| Cl26 | -0.207 -0.035 0.001 | 0.007 -0.167 -0.042 | 0.076 -0.011 -0.013 | -0.008 0.034 0.010 | 0.002 -0.059 0.038 |
| Cl27 | 0.117 0.001 0.016 | -0.019 0.149 0.025 | 0.114 0.070 0.010 | 0.016 0.023 -0.010 | 0.032 0.012 -0.058 |
| Cl28 | 0.100 0.016 -0.059 | -0.047 0.149 0.033 | -0.147 0.088 0.077 | -0.002 -0.065 0.024 | -0.038 -0.010 -0.063 |
| Cl29 | -0.096 0.037 -0.063 | 0.016 -0.072 -0.020 | 0.076 -0.079 -0.042 | 0.015 0.010 0.005 | 0.077 0.025 -0.089 |
| Cl30 | -0.190 -0.033 0.079 | 0.015 -0.184 0.016 | -0.035 -0.019 0.002 | -0.025 0.038 -0.005 | 0.021 0.050 0.025 |
| Cl31 | 0.128 -0.007 -0.009 | -0.026 0.150 0.003 | 0.092 0.088 0.013 | -0.004 0.002 -0.031 | 0.005 0.000 -0.038 |
| Cl32 | 0.113 -0.001 -0.044 | -0.013 0.137 0.045 | -0.118 0.106 0.071 | -0.003 -0.020 0.020 | 0.007 -0.001 -0.001 |
| V1 | 0.056 0.037 -0.005 | -0.016 0.094 0.015 | -0.121 0.035 0.042 | 0.026 0.460 -0.127 | -0.011 0.144 0.362 |
| V2 | -0.204 -0.032 0.042 | 0.008 -0.184 -0.021 | -0.076 0.037 0.032 | 0.227 0.080 0.101 | -0.169 0.145 -0.360 |
| V3 | 0.046 0.038 -0.006 | 0.005 0.083 0.007 | 0.107 -0.033 -0.038 | 0.047 -0.495 -0.067 | -0.014 -0.079 0.166 |
| V4 | -0.192 -0.043 0.036 | 0.026 -0.194 -0.026 | 0.055 -0.010 -0.026 | 0.052 -0.051 -0.066 | -0.149 0.139 -0.374 |
| Mn1 | 0.188 -0.005 -0.041 | -0.045 0.160 0.036 | 0.286 -0.156 -0.081 | -0.006 -0.026 -0.006 | -0.006 0.001 0.012 |
| Mn2 | 0.155 0.005 -0.034 | -0.117 0.181 0.053 | 0.245 -0.123 -0.057 | 0.034 -0.044 0.073 | -0.010 -0.001 0.081 |
| Mn3 | 0.206 -0.014 -0.046 | -0.088 0.178 0.047 | -0.267 0.130 0.076 | 0.024 0.024 0.010 | -0.014 0.002 0.022 |
| Mn4 | 0.165 0.003 -0.033 | -0.125 0.186 0.054 | -0.236 0.111 0.052 | -0.017 0.034 -0.098 | -0.015 0.006 0.023 |
| Fe1 | 0.093 0.024 -0.019 | 0.075 0.069 -0.010 | -0.081 0.023 0.034 | 0.001 0.020 -0.017 | -0.004 -0.005 -0.006 |
| Fe2 | -0.211 -0.038 0.036 | 0.039 -0.227 -0.038 | -0.066 0.031 0.031 | 0.007 -0.036 0.061 | -0.005 -0.052 -0.063 |
| Fe3 | 0.105 0.019 -0.022 | 0.068 0.077 -0.004 | 0.092 -0.045 -0.039 | 0.017 -0.032 0.025 | 0.009 0.008 0.086 |
| Fe4 | -0.219 -0.033 0.041 | 0.029 -0.220 -0.036 | 0.072 -0.011 -0.028 | -0.001 -0.067 -0.025 | -0.029 -0.071 -0.062 |

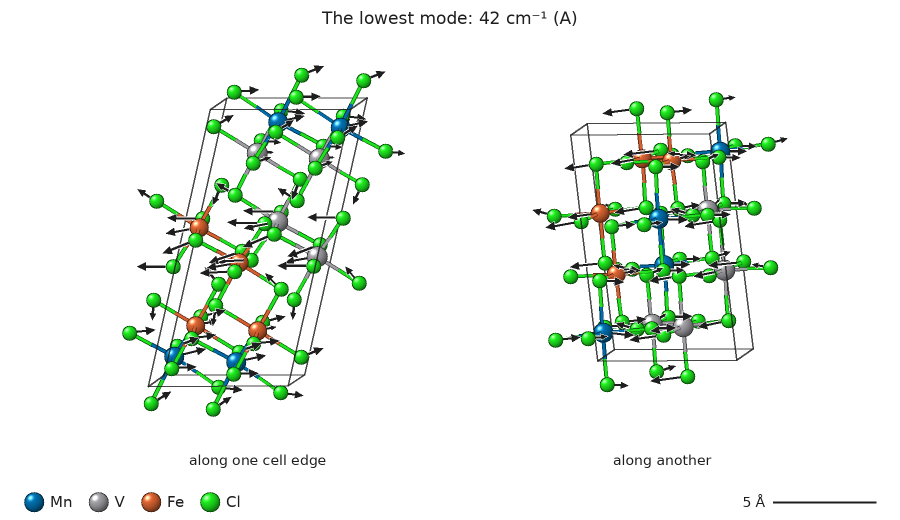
The lowest mode of ordering F3-11 (P1), at 42 cm⁻¹ (A). Its kinetic energy and motion: Cl 65%. The arrows give the atoms' displacements, much enlarged and seen along two edges of the cell. Those under 15% of the largest are left out.

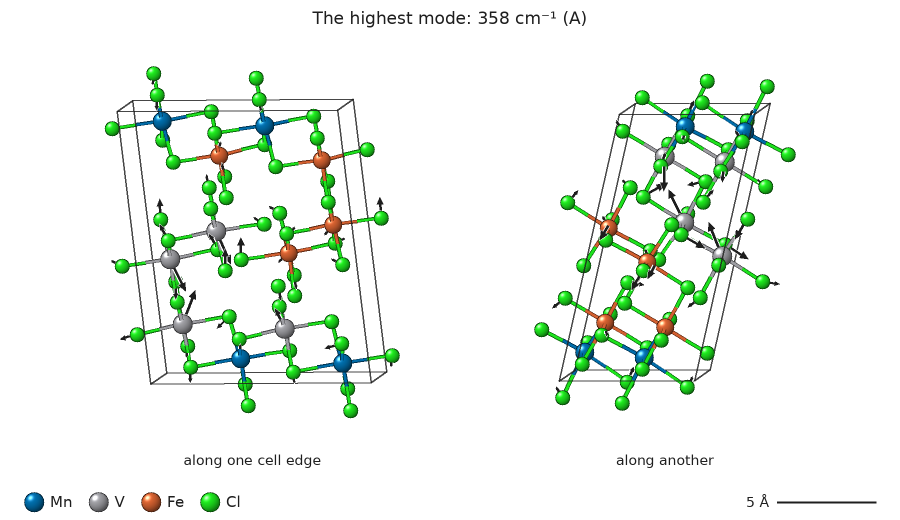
The highest mode of ordering F3-11 (P1), at 358 cm⁻¹ (A). Its kinetic energy and motion: V 55%, Cl 42%; stretches V–Cl. The arrows give the atoms' displacements, much enlarged and seen along two edges of the cell. Those under 15% of the largest are left out.

#### Convergence and error bars

To test the settings, a mode was frozen in, by 0.03 Å for the atom that moves most, in both senses. The table has its normal coordinate Q in Å √amu, and the returned forces projected on it, in eV/(Å √amu). The frequency is 521.47 times the root of (F₋ − F₊)/2Q.

| Mode | k-mesh | Cutoff (eV) | Q | F₊ | F₋ | cm⁻¹ |
| --- | --- | --- | --- | --- | --- | --- |
| 252 cm⁻¹ (A) | 5×3×2 | 500 | 0.54751 | -0.128049 | 0.128834 | 252.57 |
| 252 cm⁻¹ (A) | 7×4×3 | 500 | 0.54751 | -0.128050 | 0.128834 | 252.57 |
| 252 cm⁻¹ (A) | 5×3×2 | 650 | 0.54751 | -0.128039 | 0.128823 | 252.56 |
| 358 cm⁻¹ (A) | 5×3×2 | 500 | 0.50257 | -0.238699 | 0.236397 | 358.51 |
| 358 cm⁻¹ (A) | 7×4×3 | 500 | 0.50257 | -0.238698 | 0.236397 | 358.51 |
| 358 cm⁻¹ (A) | 5×3×2 | 650 | 0.50257 | -0.238648 | 0.236344 | 358.48 |

So the mode at 252 cm⁻¹ (A) moves by 0.00 for the finer mesh, 0.01 for the higher cutoff, 0.19 for freezing the mode in place of single atoms and 0.03 for the noise in the force constants, which add in quadrature to ±0.2 cm⁻¹.

So the mode at 358 cm⁻¹ (A) moves by 0.00 for the finer mesh, 0.04 for the higher cutoff, 0.23 for freezing the mode in place of single atoms and 0.05 for the noise in the force constants, which add in quadrature to ±0.3 cm⁻¹.

The error bars are numerical, and rounded up. They leave out the functional's own error, which is usually the larger, and all effects of temperature.

#### Against the learned potential

The search kept no frequencies for this cell, so they can't be compared.

### Ordering F3-1 (P-1)

#### The relaxed cell

A calculation with spin can converge on a state that isn't the lowest. With a U, here 3.98 eV on Fe, 2.82 eV on Mn and 4.14 eV on V, several fillings of a partly filled shell can each be self-consistent too. So a single point in r²SCAN+rVV10+U came before the relaxation, on a coarse k-mesh and with scf.lower_state_search set to standard. At that setting our DFT code can try other magnetic orders of the same cell and keep a lower one. It doesn't always try any, and no setting proves that a state is the lowest.

That run ended at an energy of -39958.0793 eV, with a net moment of -4.00 μB in its cell. It left the order that it started from, going from parallel moments on 2 V, 2 Mn and 2 Fe to opposed moments (2 Fe up, 2 V and 2 Mn down). The relaxed cell has a net moment of -4.00 μB, with opposed moments (2 Fe up, 2 V and 2 Mn down). The table has each atom that was given a starting moment or ended either run with at least 0.3 μB. These moments needn't add up to the cell's.

| Atom | Start (μB) | After the single point (μB) | Relaxed (μB) |
|---|---:|---:|---:|
| V1 | 1.75 | -1.80 | -1.82 |
| V2 | 1.75 | -1.80 | -1.82 |
| Mn1 | 4.36 | -4.44 | -4.47 |
| Mn2 | 4.36 | -4.44 | -4.47 |
| Fe1 | 3.99 | 4.08 | 4.09 |
| Fe2 | 3.99 | 4.08 | 4.09 |

Frequencies are curvatures of the energy at its minimum, and a low one moves a lot with a small error in the structure. So the cell and the atoms were relaxed again with the settings that give the forces: r²SCAN+rVV10 with a Hubbard U of 3.98 eV on Fe, 2.82 eV on Mn and 4.14 eV on V in our DFT code, with projector-augmented waves up to 500 eV and a mesh of 6×5×2 k-points through Γ. All the runs here are without spin–orbit coupling. Our DFT code's steps follow, between which the energy can also shift slightly as the basis follows the cell. The aim was forces under 0.004 eV/Å and stresses under 0.01 GPa.

| Step | Energy above the lowest (meV/atom) | Largest force component (eV/Å) | Pressure (GPa) |
| --- | --- | --- | --- |
| 1 | 3.451 | 0.2689 | 1.596 |
| 2 | 0.667 | 0.1023 | -0.325 |
| 3 | 0.202 | 0.1187 | 0.058 |
| 4 | 0.009 | 0.0112 | -0.012 |
| 5 | 0.000 | 0.0027 | 0.001 |

The volume went from 22.825 to 23.368 Å³ per atom. The total energy at rest is -1816.2799 eV per atom, which compares only with runs of the same build and settings and the same U. The space group is P-1 and the point group -1. The gap on this mesh is 2.01 eV. The primitive cell that it returned, averaged over that symmetry, has these vectors, as rows in Å. They fix the Cartesian axes x, y and z of every tensor below:

```
 6.2307   0.0019   0.0071
-3.0718   6.0680   0.0107
-3.0915  -1.7737  13.5881
```

| Atom | Fractional coordinates in the primitive cell | Moment (μB) |
| --- | --- | --- |
| Cl1 | 0.33501 0.11263 0.34529 | 0.12 |
| Cl2 | 0.21611 0.39626 0.15668 | 0.01 |
| Cl3 | 0.78389 0.60374 0.84332 | 0.01 |
| Cl4 | 0.33464 0.01501 0.78114 | 0.00 |
| Cl5 | 0.92798 0.24131 0.47523 | 0.20 |
| Cl6 | 0.19898 0.47247 0.71294 | 0.11 |
| Cl7 | 0.80102 0.52753 0.28706 | 0.11 |
| Cl8 | 0.66536 0.98499 0.21886 | 0.00 |
| Cl9 | 0.53460 0.34665 0.58230 | 0.20 |
| Cl10 | 0.46540 0.65335 0.41770 | 0.20 |
| Cl11 | 0.43591 0.72360 0.96156 | -0.02 |
| Cl12 | 0.92929 0.14322 0.90125 | -0.04 |
| Cl13 | 0.66499 0.88737 0.65471 | 0.12 |
| Cl14 | 0.07202 0.75869 0.52477 | 0.20 |
| Cl15 | 0.56409 0.27640 0.03844 | -0.02 |
| Cl16 | 0.07071 0.85678 0.09875 | -0.04 |
| V1 | 0.55751 0.80567 0.80562 | -1.82 |
| V2 | 0.44249 0.19433 0.19438 | -1.82 |
| Mn1 | 0.82330 0.07027 0.07080 | -4.47 |
| Mn2 | 0.17670 0.92973 0.92920 | -4.47 |
| Fe1 | 0.69403 0.44525 0.43939 | 4.09 |
| Fe2 | 0.30597 0.55475 0.56061 | 4.09 |

The spins are collinear and not all parallel, with 4.0 μB in the cell: opposed moments (2 Fe up, 2 V and 2 Mn down), reached from a parallel start; the lowest order of the magnetic calculations needs a larger cell.

The U is the same as in the magnetic calculations, where it is calculated by linear response. A U belongs to its program's projectors, so this one is our DFT code's alone.

The tensors are averaged over the crystal's symmetry without its spins, which this order may break slightly.

#### Displaced cells and force constants

Each atom that symmetry doesn't relate to an earlier one was moved by 0.015 Å, in as many directions as its site's symmetry needs, and in both senses unless symmetry turns one into the other. That takes 66 cells, where there would be 132 without symmetry. Our DFT code returned these energies in eV (at zero smearing) and forces along x, y and z in eV/Å, with the shifts in Å:

```
at rest; energy -39958.156724
Cl1 0.00053 -0.00114 -0.00045
Cl2 0.00144 -0.00028 -0.00016
Cl3 -0.00144 0.00028 0.00016
Cl4 -0.00083 0.00029 0.00037
Cl5 -0.00054 -0.00109 -0.00091
Cl6 -0.00015 0.00074 0.00101
Cl7 0.00015 -0.00074 -0.00101
Cl8 0.00083 -0.00029 -0.00037
Cl9 0.00013 -0.00004 0.00093
Cl10 -0.00013 0.00004 -0.00093
Cl11 -0.00083 0.00164 0.00043
Cl12 0.00111 0.00000 0.00067
Cl13 -0.00053 0.00114 0.00045
Cl14 0.00054 0.00109 0.00091
Cl15 0.00083 -0.00164 -0.00043
Cl16 -0.00111 0.00000 -0.00067
V1 0.00267 -0.00080 -0.00057
V2 -0.00267 0.00080 0.00057
Mn1 -0.00056 0.00027 -0.00066
Mn2 0.00056 -0.00027 0.00066
Fe1 0.00080 -0.00117 0.00033
Fe2 -0.00080 0.00117 -0.00033

Cl1 moved by 0.01500 0.00000 0.00002; energy -39958.156286
Cl1 -0.05891 -0.03691 0.02407
Cl2 0.00182 -0.00268 0.00458
Cl3 -0.00148 0.00032 0.00009
Cl4 -0.00073 0.00023 0.00019
Cl5 0.00865 0.00106 0.00400
Cl6 -0.00012 0.00078 0.00084
Cl7 0.00461 0.00939 -0.00493
Cl8 0.01137 -0.00179 -0.00758
Cl9 -0.00002 -0.00122 -0.00083
Cl10 0.00112 -0.00477 -0.00286
Cl11 -0.00083 0.00143 0.00006
Cl12 0.00117 0.00000 0.00060
Cl13 -0.00016 0.00127 0.00026
Cl14 0.00180 0.00259 0.00071
Cl15 0.00155 -0.00224 -0.00252
Cl16 -0.00153 -0.00076 0.00088
V1 0.00243 -0.00085 -0.00003
V2 0.01864 0.01791 -0.02839
Mn1 -0.00178 -0.00050 -0.00038
Mn2 0.00096 0.00017 0.00090
Fe1 0.01404 0.01663 0.00992
Fe2 -0.00261 -0.00005 0.00043

Cl1 moved by -0.01500 0.00000 -0.00002; energy -39958.156271
Cl1 0.05992 0.03388 -0.02455
Cl2 0.00108 0.00214 -0.00491
Cl3 -0.00141 0.00025 0.00024
Cl4 -0.00093 0.00034 0.00054
Cl5 -0.00961 -0.00316 -0.00562
Cl6 -0.00019 0.00069 0.00119
Cl7 -0.00433 -0.01076 0.00283
Cl8 -0.00952 0.00115 0.00658
Cl9 0.00031 0.00114 0.00263
Cl10 -0.00134 0.00483 0.00102
Cl11 -0.00082 0.00185 0.00080
Cl12 0.00106 0.00000 0.00075
Cl13 -0.00090 0.00101 0.00065
Cl14 -0.00071 -0.00044 0.00110
Cl15 0.00012 -0.00105 0.00169
Cl16 -0.00066 0.00077 -0.00220
V1 0.00292 -0.00075 -0.00112
V2 -0.02424 -0.01605 0.02892
Mn1 0.00067 0.00103 -0.00093
Mn2 0.00016 -0.00072 0.00041
Fe1 -0.01256 -0.01853 -0.00891
Fe2 0.00101 0.00238 -0.00110

Cl1 moved by -0.00677 0.01338 0.00002; energy -39958.156317
Cl1 -0.00446 -0.06178 -0.00116
Cl2 -0.00092 0.00295 -0.00670
Cl3 -0.00122 0.00032 0.00063
Cl4 -0.00090 0.00017 0.00073
Cl5 -0.00217 -0.00360 -0.00195
Cl6 -0.00021 0.00073 0.00143
Cl7 0.00769 0.00562 -0.00690
Cl8 -0.00590 -0.00094 0.00647
Cl9 -0.00056 -0.00034 0.00444
Cl10 -0.00669 0.01211 0.00290
Cl11 -0.00086 0.00174 0.00119
Cl12 0.00118 -0.00014 0.00111
Cl13 -0.00059 0.00094 0.00124
Cl14 0.00243 0.00320 0.00098
Cl15 0.00017 -0.00288 -0.00136
Cl16 -0.00128 0.00023 0.00272
V1 0.00272 -0.00054 -0.00199
V2 0.00379 0.01630 -0.01108
Mn1 -0.00053 0.00200 -0.00263
Mn2 0.00090 0.00014 -0.00080
Fe1 0.00807 0.02063 0.01217
Fe2 -0.00065 0.00315 -0.00143

Cl1 moved by 0.00677 -0.01338 -0.00002; energy -39958.156355
Cl1 0.00491 0.05905 -0.00060
Cl2 0.00372 -0.00345 0.00624
Cl3 -0.00166 0.00025 -0.00030
Cl4 -0.00076 0.00040 0.00001
Cl5 0.00105 0.00143 0.00013
Cl6 -0.00010 0.00074 0.00060
Cl7 -0.00730 -0.00717 0.00478
Cl8 0.00769 0.00042 -0.00728
Cl9 0.00082 0.00025 -0.00260
Cl10 0.00640 -0.01179 -0.00457
Cl11 -0.00080 0.00154 -0.00032
Cl12 0.00104 0.00014 0.00024
Cl13 -0.00048 0.00133 -0.00032
Cl14 -0.00136 -0.00102 0.00084
Cl15 0.00147 -0.00041 0.00053
Cl16 -0.00093 -0.00018 -0.00406
V1 0.00263 -0.00105 0.00082
V2 -0.00914 -0.01506 0.01256
Mn1 -0.00060 -0.00145 0.00131
Mn2 0.00022 -0.00069 0.00209
Fe1 -0.00589 -0.02249 -0.01085
Fe2 -0.00094 -0.00080 0.00075

Cl1 moved by -0.00330 -0.00189 0.01451; energy -39958.155802
Cl1 0.04038 0.02809 -0.11275
Cl2 0.00412 -0.00577 0.00859
Cl3 -0.00051 0.00032 0.00209
Cl4 -0.00147 0.00016 0.00245
Cl5 0.00395 0.00144 0.00222
Cl6 -0.00044 0.00130 0.00401
Cl7 -0.00343 -0.00870 -0.00952
Cl8 -0.00844 0.00294 0.00505
Cl9 -0.00299 0.00525 0.01522
Cl10 -0.00167 0.00449 0.00033
Cl11 -0.00133 0.00178 0.00335
Cl12 0.00133 0.00054 0.00329
Cl13 -0.00082 0.00187 0.00417
Cl14 0.00120 0.00023 0.00348
Cl15 -0.00326 -0.00369 0.00640
Cl16 0.00065 0.00312 0.00543
V1 0.00291 -0.00111 -0.00848
V2 -0.02673 -0.02293 0.06850
Mn1 -0.00093 -0.00080 -0.00467
Mn2 0.00063 -0.00121 -0.00531
Fe1 -0.00339 -0.00567 0.01145
Fe2 0.00023 -0.00166 -0.00531

Cl1 moved by 0.00330 0.00189 -0.01451; energy -39958.155783
Cl1 -0.04204 -0.03289 0.11741
Cl2 -0.00171 0.00547 -0.00892
Cl3 -0.00238 0.00026 -0.00175
Cl4 -0.00018 0.00041 -0.00174
Cl5 -0.00512 -0.00359 -0.00410
Cl6 0.00013 0.00017 -0.00201
Cl7 0.00359 0.00692 0.00729
Cl8 0.01040 -0.00356 -0.00568
Cl9 0.00320 -0.00512 -0.01294
Cl10 0.00146 -0.00444 -0.00227
Cl11 -0.00033 0.00147 -0.00252
Cl12 0.00090 -0.00058 -0.00195
Cl13 -0.00024 0.00041 -0.00329
Cl14 -0.00016 0.00187 -0.00161
Cl15 0.00503 0.00030 -0.00760
Cl16 -0.00268 -0.00301 -0.00677
V1 0.00243 -0.00047 0.00738
V2 0.02434 0.02683 -0.07301
Mn1 -0.00038 0.00149 0.00326
Mn2 0.00056 0.00077 0.00657
Fe1 0.00496 0.00334 -0.01050
Fe2 -0.00179 0.00398 0.00475

Cl2 moved by 0.01500 0.00000 0.00002; energy -39958.156041
Cl1 0.00085 -0.00352 0.00253
Cl2 -0.09316 0.02552 -0.02525
Cl3 -0.00150 0.00054 0.00020
Cl4 -0.00076 0.00018 0.00061
Cl5 -0.00012 -0.00116 -0.00035
Cl6 -0.00019 0.00090 0.00186
Cl7 0.00850 0.00213 0.00512
Cl8 0.01639 -0.00029 -0.00600
Cl9 -0.00024 -0.00002 0.00145
Cl10 -0.00049 0.00016 -0.00094
Cl11 -0.00042 0.00169 0.00065
Cl12 0.00066 0.00146 0.00371
Cl13 -0.00056 0.00137 0.00145
Cl14 0.00095 0.00117 0.00147
Cl15 0.02078 -0.00389 -0.00629
Cl16 -0.00374 -0.00465 -0.00275
V1 0.00236 -0.00162 -0.00271
V2 0.04374 -0.02874 0.01962
Mn1 0.00524 0.00969 0.00870
Mn2 0.00105 -0.00033 0.00129
Fe1 0.00184 -0.00129 -0.00242
Fe2 -0.00116 0.00070 -0.00196

Cl2 moved by -0.01500 0.00000 -0.00002; energy -39958.156015
Cl1 0.00011 0.00133 -0.00307
Cl2 0.09254 -0.02274 0.02429
Cl3 -0.00139 0.00004 0.00015
Cl4 -0.00089 0.00038 0.00012
Cl5 -0.00097 -0.00099 -0.00147
Cl6 -0.00011 0.00058 0.00017
Cl7 -0.00814 -0.00380 -0.00722
Cl8 -0.01464 -0.00044 0.00530
Cl9 0.00050 -0.00003 0.00042
Cl10 0.00025 -0.00007 -0.00094
Cl11 -0.00125 0.00156 0.00022
Cl12 0.00158 -0.00146 -0.00232
Cl13 -0.00050 0.00091 -0.00053
Cl14 0.00014 0.00101 0.00033
Cl15 -0.01888 0.00037 0.00503
Cl16 0.00153 0.00494 0.00149
V1 0.00298 0.00002 0.00153
V2 -0.04546 0.02788 -0.01747
Mn1 -0.00671 -0.00969 -0.01046
Mn2 0.00013 -0.00014 -0.00002
Fe1 -0.00038 -0.00127 0.00316
Fe2 -0.00044 0.00161 0.00129

Cl2 moved by -0.00677 0.01338 0.00002; energy -39958.155823
Cl1 -0.00177 0.00206 -0.00692
Cl2 0.06292 -0.10098 -0.00134
Cl3 -0.00120 0.00021 0.00054
Cl4 -0.00100 0.00045 0.00025
Cl5 -0.00086 -0.00128 -0.00118
Cl6 -0.00020 0.00060 0.00071
Cl7 -0.00135 -0.00444 -0.00152
Cl8 -0.00503 0.00661 -0.00007
Cl9 0.00035 -0.00016 0.00071
Cl10 0.00002 -0.00036 0.00028
Cl11 -0.00030 0.00292 -0.00111
Cl12 0.00125 -0.00066 0.00207
Cl13 -0.00048 0.00109 0.00006
Cl14 0.00030 0.00106 0.00066
Cl15 -0.00890 -0.00277 0.00278
Cl16 -0.00733 0.01519 0.00358
V1 0.00235 -0.00054 0.00075
V2 -0.05384 0.05070 -0.01250
Mn1 0.01350 0.02779 0.01221
Mn2 0.00145 0.00021 -0.00110
Fe1 0.00038 0.00053 0.00122
Fe2 -0.00026 0.00177 -0.00006

Cl2 moved by 0.00677 -0.01338 -0.00002; energy -39958.155827
Cl1 0.00283 -0.00437 0.00636
Cl2 -0.06400 0.10357 0.00028
Cl3 -0.00169 0.00037 -0.00020
Cl4 -0.00065 0.00012 0.00048
Cl5 -0.00023 -0.00088 -0.00064
Cl6 -0.00010 0.00087 0.00132
Cl7 0.00149 0.00283 -0.00068
Cl8 0.00699 -0.00707 -0.00063
Cl9 -0.00009 0.00010 0.00116
Cl10 -0.00027 0.00043 -0.00213
Cl11 -0.00133 0.00037 0.00195
Cl12 0.00097 0.00070 -0.00065
Cl13 -0.00058 0.00119 0.00086
Cl14 0.00079 0.00112 0.00115
Cl15 0.01067 -0.00056 -0.00381
Cl16 0.00525 -0.01534 -0.00496
V1 0.00298 -0.00108 -0.00192
V2 0.05284 -0.05163 0.01477
Mn1 -0.01537 -0.02758 -0.01398
Mn2 -0.00029 -0.00074 0.00239
Fe1 0.00112 -0.00300 -0.00050
Fe2 -0.00133 0.00056 -0.00062

Cl2 moved by -0.00330 -0.00189 0.01451; energy -39958.156471
Cl1 0.00539 -0.00569 0.00899
Cl2 -0.00499 -0.00575 -0.03638
Cl3 -0.00144 0.00063 0.00046
Cl4 -0.00081 0.00024 0.00089
Cl5 -0.00008 -0.00060 -0.00053
Cl6 -0.00023 0.00098 0.00227
Cl7 0.00230 -0.00166 -0.00027
Cl8 0.00020 -0.00365 -0.00016
Cl9 -0.00018 0.00007 0.00153
Cl10 -0.00028 0.00034 0.00186
Cl11 -0.00169 0.00016 0.00262
Cl12 0.00120 0.00318 0.00755
Cl13 -0.00060 0.00155 0.00219
Cl14 0.00092 0.00126 0.00125
Cl15 -0.00635 0.00130 0.00020
Cl16 -0.00184 0.00402 -0.00275
V1 0.00219 -0.00232 -0.00353
V2 0.00145 0.00104 0.01037
Mn1 0.00482 0.00914 0.00813
Mn2 0.00139 -0.00108 -0.00003
Fe1 -0.00075 -0.00382 -0.00162
Fe2 -0.00063 0.00067 -0.00304

Cl2 moved by 0.00330 0.00189 -0.01451; energy -39958.156485
Cl1 -0.00422 0.00326 -0.00966
Cl2 0.00805 0.00485 0.03592
Cl3 -0.00145 -0.00007 -0.00013
Cl4 -0.00085 0.00033 -0.00016
Cl5 -0.00101 -0.00158 -0.00129
Cl6 -0.00008 0.00049 -0.00025
Cl7 -0.00199 0.00012 -0.00189
Cl8 0.00131 0.00301 -0.00069
Cl9 0.00044 -0.00014 0.00032
Cl10 0.00003 -0.00024 -0.00362
Cl11 0.00007 0.00319 -0.00183
Cl12 0.00100 -0.00326 -0.00637
Cl13 -0.00046 0.00073 -0.00129
Cl14 0.00016 0.00092 0.00055
Cl15 0.00826 -0.00461 -0.00112
Cl16 -0.00043 -0.00396 0.00151
V1 0.00316 0.00075 0.00239
V2 -0.00705 0.00110 -0.00919
Mn1 -0.00602 -0.00854 -0.00929
Mn2 -0.00027 0.00056 0.00132
Fe1 0.00230 0.00141 0.00237
Fe2 -0.00096 0.00168 0.00239

Cl4 moved by 0.01500 0.00000 0.00002; energy -39958.155981
Cl1 0.00064 -0.00116 -0.00110
Cl2 0.00152 -0.00045 -0.00015
Cl3 0.01412 0.00129 0.00328
Cl4 -0.09877 0.03432 0.00667
Cl5 -0.00088 -0.00109 -0.00134
Cl6 -0.00041 -0.00481 -0.00027
Cl7 0.00022 -0.00080 -0.00163
Cl8 0.00074 -0.00005 -0.00057
Cl9 0.00058 -0.00016 0.00023
Cl10 0.00017 -0.00006 -0.00139
Cl11 -0.00353 -0.00056 0.00532
Cl12 0.01800 0.00050 0.00434
Cl13 0.01005 -0.00123 -0.00737
Cl14 0.00024 0.00123 0.00093
Cl15 0.00034 -0.00237 -0.00371
Cl16 -0.00067 -0.00015 -0.00131
V1 0.05282 -0.02851 0.00643
V2 -0.00326 0.00051 0.00232
Mn1 -0.00014 -0.00039 -0.00093
Mn2 0.00733 0.00262 -0.01275
Fe1 0.00073 -0.00111 0.00137
Fe2 0.00019 0.00243 0.00161

Cl4 moved by -0.01500 0.00000 -0.00002; energy -39958.156023
Cl1 0.00043 -0.00111 0.00019
Cl2 0.00138 -0.00012 -0.00018
Cl3 -0.01688 -0.00093 -0.00290
Cl4 0.09379 -0.03068 -0.00738
Cl5 -0.00021 -0.00110 -0.00048
Cl6 0.00003 0.00640 0.00232
Cl7 0.00009 -0.00067 -0.00040
Cl8 0.00092 -0.00052 -0.00017
Cl9 -0.00033 0.00007 0.00163
Cl10 -0.00042 0.00013 -0.00047
Cl11 0.00176 0.00390 -0.00445
Cl12 -0.01571 -0.00047 -0.00278
Cl13 -0.01085 0.00338 0.00794
Cl14 0.00084 0.00096 0.00090
Cl15 0.00133 -0.00091 0.00278
Cl16 -0.00155 0.00016 -0.00004
V1 -0.04422 0.02428 -0.00688
V2 -0.00210 0.00107 -0.00116
Mn1 -0.00096 0.00094 -0.00039
Mn2 -0.00645 -0.00352 0.01487
Fe1 0.00087 -0.00122 -0.00070
Fe2 -0.00175 -0.00002 -0.00226

Cl4 moved by -0.00677 0.01338 0.00002; energy -39958.156006
Cl1 0.00043 -0.00127 -0.00031
Cl2 0.00132 -0.00009 -0.00022
Cl3 -0.00823 0.00669 -0.00335
Cl4 0.06945 -0.07224 0.02457
Cl5 -0.00027 -0.00123 -0.00053
Cl6 -0.00458 0.01117 0.00442
Cl7 0.00014 -0.00073 -0.00090
Cl8 0.00108 -0.00062 -0.00051
Cl9 0.00015 0.00070 0.00023
Cl10 -0.00046 0.00023 -0.00062
Cl11 -0.00369 0.00647 -0.01077
Cl12 -0.00554 -0.00181 0.00105
Cl13 -0.00654 0.00083 0.00637
Cl14 0.00069 0.00094 0.00149
Cl15 0.00099 -0.00150 0.00336
Cl16 -0.00146 -0.00037 -0.00059
V1 -0.04669 0.04061 -0.00931
V2 -0.00201 0.00163 -0.00023
Mn1 -0.00037 0.00242 -0.00052
Mn2 0.00595 0.00820 -0.01175
Fe1 0.00081 -0.00092 0.00045
Fe2 -0.00117 0.00089 -0.00235

Cl4 moved by 0.00677 -0.01338 -0.00002; energy -39958.155967
Cl1 0.00063 -0.00101 -0.00061
Cl2 0.00157 -0.00048 -0.00012
Cl3 0.00566 -0.00605 0.00377
Cl4 -0.07554 0.07501 -0.02449
Cl5 -0.00082 -0.00096 -0.00129
Cl6 0.00432 -0.00979 -0.00251
Cl7 0.00017 -0.00074 -0.00114
Cl8 0.00058 0.00005 -0.00023
Cl9 0.00011 -0.00077 0.00161
Cl10 0.00021 -0.00016 -0.00125
Cl11 0.00202 -0.00323 0.01186
Cl12 0.00764 0.00181 0.00031
Cl13 0.00556 0.00144 -0.00561
Cl14 0.00039 0.00126 0.00033
Cl15 0.00066 -0.00180 -0.00427
Cl16 -0.00076 0.00037 -0.00077
V1 0.05614 -0.04449 0.00887
V2 -0.00335 -0.00003 0.00140
Mn1 -0.00074 -0.00189 -0.00078
Mn2 -0.00483 -0.00859 0.01297
Fe1 0.00078 -0.00142 0.00023
Fe2 -0.00039 0.00148 0.00170

Cl4 moved by -0.00330 -0.00189 0.01451; energy -39958.156064
Cl1 0.00034 -0.00082 0.00180
Cl2 0.00168 -0.00027 0.00042
Cl3 -0.01039 -0.00338 -0.00149
Cl4 0.02425 0.03238 -0.08233
Cl5 -0.00016 -0.00074 -0.00055
Cl6 -0.00165 0.00227 0.00021
Cl7 -0.00004 -0.00038 0.00129
Cl8 0.00063 -0.00056 0.00065
Cl9 -0.00085 -0.00091 0.00326
Cl10 -0.00040 -0.00004 -0.00012
Cl11 0.00859 -0.00849 0.00797
Cl12 -0.00076 0.00076 0.00021
Cl13 -0.00938 0.00577 0.00607
Cl14 0.00100 0.00314 0.00406
Cl15 0.00097 0.00007 0.00787
Cl16 -0.00118 0.00033 0.00043
V1 0.01607 -0.00905 0.01649
V2 -0.00174 0.00133 -0.00448
Mn1 -0.00176 -0.00024 -0.00251
Mn2 -0.02421 -0.01746 0.04722
Fe1 0.00060 -0.00247 -0.00384
Fe2 -0.00160 -0.00125 -0.00262

Cl4 moved by 0.00330 0.00189 -0.01451; energy -39958.156065
Cl1 0.00072 -0.00146 -0.00271
Cl2 0.00120 -0.00030 -0.00075
Cl3 0.00738 0.00397 0.00185
Cl4 -0.02373 -0.03046 0.08036
Cl5 -0.00092 -0.00144 -0.00125
Cl6 0.00133 -0.00077 0.00189
Cl7 0.00035 -0.00110 -0.00332
Cl8 0.00103 -0.00002 -0.00139
Cl9 0.00113 0.00090 -0.00147
Cl10 0.00014 0.00011 -0.00173
Cl11 -0.01011 0.01151 -0.00694
Cl12 0.00291 -0.00071 0.00109
Cl13 0.00856 -0.00358 -0.00523
Cl14 0.00008 -0.00103 -0.00237
Cl15 0.00069 -0.00329 -0.00856
Cl16 -0.00103 -0.00033 -0.00180
V1 -0.01107 0.00763 -0.01806
V2 -0.00359 0.00028 0.00563
Mn1 0.00063 0.00079 0.00122
Mn2 0.02327 0.01555 -0.04286
Fe1 0.00101 0.00015 0.00452
Fe2 0.00002 0.00360 0.00190

Cl5 moved by 0.01500 0.00000 0.00002; energy -39958.156148
Cl1 0.00957 0.00162 0.00655
Cl2 0.00187 -0.00042 0.00040
Cl3 -0.00105 0.00021 0.00063
Cl4 -0.00116 0.00043 0.00070
Cl5 -0.07585 0.00762 -0.02226
Cl6 -0.00028 0.00196 0.00437
Cl7 0.00089 -0.00353 0.00447
Cl8 0.00053 -0.00027 0.00006
Cl9 0.02559 -0.00139 -0.00205
Cl10 0.01214 0.00516 -0.00521
Cl11 -0.00104 0.00180 0.00149
Cl12 0.00126 0.00016 0.00165
Cl13 0.00074 0.00389 0.00180
Cl14 -0.00236 -0.00747 -0.00279
Cl15 0.00066 -0.00149 0.00057
Cl16 -0.00108 0.00010 0.00034
V1 0.00240 -0.00132 -0.00294
V2 -0.00225 0.00044 -0.00256
Mn1 -0.00060 0.00004 -0.00232
Mn2 0.00052 -0.00051 -0.00101
Fe1 0.02331 -0.01602 0.00971
Fe2 0.00618 0.00898 0.00839

Cl5 moved by -0.01500 0.00000 -0.00002; energy -39958.156154
Cl1 -0.00869 -0.00398 -0.00772
Cl2 0.00102 -0.00014 -0.00073
Cl3 -0.00185 0.00036 -0.00031
Cl4 -0.00049 0.00014 0.00003
Cl5 0.07687 -0.01248 0.02066
Cl6 -0.00007 -0.00053 -0.00241
Cl7 -0.00054 0.00206 -0.00651
Cl8 0.00113 -0.00030 -0.00077
Cl9 -0.02535 0.00145 0.00420
Cl10 -0.01237 -0.00496 0.00333
Cl11 -0.00062 0.00147 -0.00064
Cl12 0.00096 -0.00016 -0.00032
Cl13 -0.00177 -0.00162 -0.00090
Cl14 0.00355 0.00958 0.00460
Cl15 0.00100 -0.00179 -0.00145
Cl16 -0.00114 -0.00010 -0.00169
V1 0.00295 -0.00027 0.00181
V2 -0.00312 0.00115 0.00375
Mn1 -0.00051 0.00051 0.00101
Mn2 0.00059 -0.00004 0.00234
Fe1 -0.02408 0.01555 -0.00975
Fe2 -0.00747 -0.00590 -0.00855

Cl5 moved by -0.00677 0.01338 0.00002; energy -39958.155879
Cl1 -0.00167 -0.00397 -0.00112
Cl2 0.00118 -0.00046 -0.00001
Cl3 -0.00155 0.00032 0.00013
Cl4 -0.00067 0.00009 0.00052
Cl5 0.04421 -0.10378 -0.01250
Cl6 -0.00008 0.00023 0.00390
Cl7 -0.00204 0.00270 -0.00961
Cl8 0.00108 -0.00039 0.00138
Cl9 -0.01150 -0.00205 0.00339
Cl10 -0.00049 0.00496 -0.00072
Cl11 -0.00075 0.00161 0.00036
Cl12 0.00102 -0.00009 0.00060
Cl13 0.00024 0.00267 -0.00023
Cl14 -0.00579 0.02605 0.00726
Cl15 0.00088 -0.00195 -0.00056
Cl16 -0.00102 0.00011 -0.00084
V1 0.00276 -0.00047 -0.00007
V2 -0.00258 0.00275 0.00016
Mn1 -0.00032 0.00060 -0.00094
Mn2 0.00057 -0.00015 0.00074
Fe1 -0.03707 0.03421 -0.00832
Fe2 0.01359 0.03701 0.01650

Cl5 moved by 0.00677 -0.01338 -0.00002; energy -39958.155919
Cl1 0.00280 0.00170 0.00022
Cl2 0.00170 -0.00011 -0.00032
Cl3 -0.00134 0.00024 0.00020
Cl4 -0.00098 0.00048 0.00021
Cl5 -0.04272 0.09872 0.01085
Cl6 -0.00024 0.00118 -0.00196
Cl7 0.00232 -0.00410 0.00744
Cl8 0.00057 -0.00017 -0.00213
Cl9 0.01168 0.00198 -0.00149
Cl10 0.00013 -0.00497 -0.00112
Cl11 -0.00090 0.00166 0.00050
Cl12 0.00120 0.00009 0.00073
Cl13 -0.00133 -0.00042 0.00115
Cl14 0.00679 -0.02321 -0.00523
Cl15 0.00077 -0.00133 -0.00031
Cl16 -0.00120 -0.00011 -0.00050
V1 0.00260 -0.00110 -0.00107
V2 -0.00276 -0.00116 0.00100
Mn1 -0.00080 -0.00006 -0.00037
Mn2 0.00054 -0.00040 0.00059
Fe1 0.03549 -0.03482 0.00815
Fe2 -0.01434 -0.03410 -0.01654

Cl5 moved by -0.00330 -0.00189 0.01451; energy -39958.156425
Cl1 0.00291 -0.00032 0.00200
Cl2 0.00190 -0.00024 0.00016
Cl3 -0.00099 0.00031 0.00051
Cl4 -0.00117 0.00048 0.00053
Cl5 -0.00583 -0.01264 -0.04351
Cl6 0.00200 0.00698 0.01305
Cl7 0.00416 -0.00600 0.00647
Cl8 0.00088 0.00034 0.00251
Cl9 -0.00273 0.00209 0.00131
Cl10 -0.00200 -0.00306 -0.00187
Cl11 -0.00098 0.00192 0.00154
Cl12 0.00132 0.00035 0.00147
Cl13 -0.00121 0.00006 0.00269
Cl14 -0.00128 0.00494 -0.00207
Cl15 0.00071 -0.00150 0.00042
Cl16 -0.00110 0.00012 0.00009
V1 0.00175 -0.00288 -0.00169
V2 -0.00301 0.00003 -0.00172
Mn1 -0.00047 0.00005 -0.00228
Mn2 0.00054 -0.00058 -0.00077
Fe1 -0.00044 -0.00094 0.00747
Fe2 0.00502 0.01049 0.01367

Cl5 moved by 0.00330 0.00189 -0.01451; energy -39958.156443
Cl1 -0.00184 -0.00195 -0.00290
Cl2 0.00098 -0.00033 -0.00049
Cl3 -0.00190 0.00025 -0.00018
Cl4 -0.00049 0.00010 0.00020
Cl5 0.00449 0.01053 0.04173
Cl6 -0.00224 -0.00533 -0.01068
Cl7 -0.00397 0.00468 -0.00864
Cl8 0.00076 -0.00095 -0.00336
Cl9 0.00288 -0.00213 0.00053
Cl10 0.00180 0.00316 0.00003
Cl11 -0.00068 0.00136 -0.00067
Cl12 0.00090 -0.00034 -0.00013
Cl13 0.00011 0.00212 -0.00174
Cl14 0.00241 -0.00288 0.00382
Cl15 0.00095 -0.00178 -0.00129
Cl16 -0.00112 -0.00012 -0.00142
V1 0.00359 0.00125 0.00058
V2 -0.00233 0.00157 0.00286
Mn1 -0.00065 0.00050 0.00096
Mn2 0.00057 0.00004 0.00209
Fe1 0.00228 -0.00163 -0.00675
Fe2 -0.00652 -0.00812 -0.01454

Cl6 moved by 0.01500 0.00000 0.00002; energy -39958.156291
Cl1 0.00057 -0.00118 -0.00074
Cl2 0.00141 -0.00036 -0.00026
Cl3 0.00696 0.00294 0.00472
Cl4 -0.00104 -0.00480 -0.00190
Cl5 -0.00063 -0.00105 0.00130
Cl6 -0.05766 -0.03603 0.01132
Cl7 0.00049 -0.00074 -0.00138
Cl8 0.00089 -0.00027 -0.00055
Cl9 0.01020 -0.00101 -0.00527
Cl10 0.00084 0.00002 -0.00134
Cl11 -0.00137 0.00064 -0.00005
Cl12 0.00050 0.00233 0.00123
Cl13 0.00393 0.01185 -0.00082
Cl14 0.00128 -0.00100 0.00501
Cl15 0.00092 -0.00160 -0.00066
Cl16 -0.00122 0.00009 -0.00078
V1 0.02422 0.02024 0.01064
V2 -0.00286 0.00080 0.00111
Mn1 -0.00045 0.00050 -0.00006
Mn2 0.00004 -0.00117 0.00164
Fe1 -0.00131 -0.00208 0.00093
Fe2 0.01428 0.01186 -0.02409

Cl6 moved by -0.01500 0.00000 -0.00002; energy -39958.156296
Cl1 0.00050 -0.00109 -0.00017
Cl2 0.00148 -0.00021 -0.00007
Cl3 -0.00968 -0.00229 -0.00419
Cl4 -0.00059 0.00537 0.00261
Cl5 -0.00042 -0.00111 -0.00307
Cl6 0.05723 0.03673 -0.00903
Cl7 -0.00019 -0.00073 -0.00065
Cl8 0.00076 -0.00030 -0.00019
Cl9 -0.00980 0.00089 0.00690
Cl10 -0.00110 0.00005 -0.00050
Cl11 -0.00029 0.00263 0.00092
Cl12 0.00168 -0.00236 0.00010
Cl13 -0.00500 -0.00946 0.00165
Cl14 -0.00015 0.00318 -0.00319
Cl15 0.00074 -0.00168 -0.00021
Cl16 -0.00101 -0.00009 -0.00056
V1 -0.01899 -0.02140 -0.01144
V2 -0.00249 0.00080 0.00004
Mn1 -0.00066 0.00004 -0.00125
Mn2 0.00109 0.00060 -0.00030
Fe1 0.00292 -0.00028 -0.00025
Fe2 -0.01604 -0.00931 0.02285

Cl6 moved by -0.00677 0.01338 0.00002; energy -39958.156325
Cl1 0.00056 -0.00110 0.00022
Cl2 0.00161 -0.00031 0.00013
Cl3 -0.00250 -0.00321 -0.00240
Cl4 -0.00574 0.01063 0.00275
Cl5 0.00061 -0.00099 0.00408
Cl6 -0.00695 -0.06407 -0.00570
Cl7 -0.00001 -0.00095 -0.00023
Cl8 0.00074 -0.00032 0.00004
Cl9 -0.00579 -0.00111 0.00597
Cl10 -0.00008 -0.00009 -0.00096
Cl11 -0.00123 0.00217 0.00237
Cl12 0.00325 0.00102 0.00228
Cl13 0.00648 0.00722 -0.00281
Cl14 -0.00228 0.00420 -0.00621
Cl15 0.00082 -0.00164 0.00025
Cl16 -0.00107 0.00012 -0.00030
V1 0.00979 0.03317 0.01539
V2 -0.00266 0.00086 -0.00076
Mn1 -0.00058 0.00011 -0.00153
Mn2 0.00106 0.00037 0.00014
Fe1 0.00088 0.00157 -0.00179
Fe2 0.00310 0.01236 -0.01092

Cl6 moved by 0.00677 -0.01338 -0.00002; energy -39958.156304
Cl1 0.00050 -0.00118 -0.00112
Cl2 0.00128 -0.00025 -0.00046
Cl3 -0.00029 0.00374 0.00266
Cl4 0.00409 -0.00987 -0.00188
Cl5 -0.00171 -0.00114 -0.00587
Cl6 0.00598 0.06491 0.00688
Cl7 0.00031 -0.00052 -0.00180
Cl8 0.00092 -0.00026 -0.00077
Cl9 0.00609 0.00107 -0.00417
Cl10 -0.00020 0.00015 -0.00088
Cl11 -0.00044 0.00115 -0.00146
Cl12 -0.00107 -0.00108 -0.00093
Cl13 -0.00746 -0.00503 0.00355
Cl14 0.00333 -0.00196 0.00789
Cl15 0.00084 -0.00164 -0.00111
Cl16 -0.00115 -0.00011 -0.00104
V1 -0.00397 -0.03406 -0.01570
V2 -0.00269 0.00074 0.00190
Mn1 -0.00054 0.00041 0.00023
Mn2 0.00009 -0.00093 0.00120
Fe1 0.00073 -0.00392 0.00244
Fe2 -0.00465 -0.01024 0.01045

Cl6 moved by -0.00330 -0.00189 0.01451; energy -39958.155948
Cl1 0.00034 -0.00077 0.00254
Cl2 0.00224 -0.00018 0.00127
Cl3 0.00235 0.00257 0.00170
Cl4 -0.00134 0.00339 -0.00010
Cl5 0.00255 0.00362 0.01084
Cl6 0.02594 0.01753 -0.09884
Cl7 -0.00028 -0.00004 0.00194
Cl8 0.00022 -0.00046 0.00177
Cl9 -0.00976 0.00224 0.00574
Cl10 -0.00310 -0.00094 0.00140
Cl11 -0.00024 0.00633 0.00781
Cl12 0.00164 0.00065 0.00423
Cl13 -0.00649 -0.01094 -0.00909
Cl14 0.00597 -0.00525 0.00857
Cl15 0.00034 -0.00132 0.00224
Cl16 -0.00082 0.00060 0.00174
V1 0.00086 0.00230 0.02341
V2 -0.00263 0.00038 -0.00634
Mn1 -0.00091 -0.00127 -0.00599
Mn2 0.00105 -0.00188 -0.00291
Fe1 0.00075 -0.00259 -0.00378
Fe2 -0.01870 -0.01399 0.05183

Cl6 moved by 0.00330 0.00189 -0.01451; energy -39958.155894
Cl1 0.00072 -0.00150 -0.00347
Cl2 0.00064 -0.00039 -0.00161
Cl3 -0.00516 -0.00204 -0.00148
Cl4 -0.00035 -0.00285 0.00071
Cl5 -0.00372 -0.00596 -0.01300
Cl6 -0.02849 -0.01822 0.10560
Cl7 0.00058 -0.00144 -0.00398
Cl8 0.00143 -0.00011 -0.00251
Cl9 0.01024 -0.00238 -0.00394
Cl10 0.00289 0.00102 -0.00331
Cl11 -0.00140 -0.00288 -0.00670
Cl12 0.00047 -0.00080 -0.00289
Cl13 0.00550 0.01328 0.00996
Cl14 -0.00502 0.00758 -0.00690
Cl15 0.00131 -0.00196 -0.00313
Cl16 -0.00140 -0.00059 -0.00310
V1 0.00455 -0.00357 -0.02423
V2 -0.00272 0.00121 0.00753
Mn1 -0.00023 0.00178 0.00472
Mn2 0.00011 0.00130 0.00431
Fe1 0.00085 0.00027 0.00444
Fe2 0.01919 0.01823 -0.05701

Cl9 moved by 0.01500 0.00000 0.00002; energy -39958.156131
Cl1 0.00035 -0.00199 -0.00374
Cl2 0.00108 -0.00022 -0.00056
Cl3 -0.00181 0.00026 -0.00008
Cl4 -0.00037 0.00054 -0.00052
Cl5 0.02493 -0.00123 0.00182
Cl6 0.00975 -0.00080 -0.00712
Cl7 0.00113 -0.00018 -0.00381
Cl8 0.00112 -0.00051 -0.00061
Cl9 -0.07887 0.02204 0.01110
Cl10 -0.00367 -0.00496 0.00718
Cl11 -0.00070 0.00142 -0.00050
Cl12 0.00106 -0.00002 -0.00019
Cl13 0.00073 -0.00557 -0.00174
Cl14 0.01280 0.00701 0.00247
Cl15 0.00107 -0.00175 -0.00135
Cl16 -0.00121 -0.00010 -0.00159
V1 0.00329 -0.00007 0.00167
V2 -0.00309 0.00097 0.00266
Mn1 -0.00049 0.00052 0.00071
Mn2 0.00050 -0.00001 0.00209
Fe1 0.00692 0.00100 -0.00901
Fe2 0.02547 -0.01636 0.00113

Cl9 moved by -0.01500 0.00000 -0.00002; energy -39958.156115
Cl1 0.00067 -0.00029 0.00291
Cl2 0.00181 -0.00034 0.00023
Cl3 -0.00107 0.00029 0.00039
Cl4 -0.00128 0.00004 0.00125
Cl5 -0.02600 -0.00101 -0.00395
Cl6 -0.01025 0.00235 0.00941
Cl7 -0.00081 -0.00130 0.00179
Cl8 0.00053 -0.00006 -0.00013
Cl9 0.08149 -0.02456 -0.00801
Cl10 0.00351 0.00500 -0.00900
Cl11 -0.00095 0.00186 0.00138
Cl12 0.00116 0.00002 0.00153
Cl13 -0.00174 0.00782 0.00267
Cl14 -0.01169 -0.00469 -0.00070
Cl15 0.00058 -0.00153 0.00049
Cl16 -0.00101 0.00010 0.00026
V1 0.00204 -0.00155 -0.00283
V2 -0.00225 0.00065 -0.00152
Mn1 -0.00062 0.00002 -0.00203
Mn2 0.00062 -0.00054 -0.00078
Fe1 -0.00503 -0.00302 0.00890
Fe2 -0.02969 0.02074 -0.00227

Cl9 moved by -0.00677 0.01338 0.00002; energy -39958.156037
Cl1 -0.00047 -0.00157 0.00554
Cl2 0.00162 -0.00044 0.00010
Cl3 -0.00117 -0.00005 0.00052
Cl4 -0.00114 0.00085 0.00001
Cl5 -0.01327 -0.00370 -0.00093
Cl6 -0.00555 -0.00007 0.00652
Cl7 -0.00030 -0.00112 -0.00065
Cl8 0.00061 -0.00003 -0.00032
Cl9 0.05882 -0.07345 0.02853
Cl10 -0.00294 0.01141 -0.01753
Cl11 -0.00100 0.00173 0.00082
Cl12 0.00120 -0.00011 0.00117
Cl13 -0.00541 0.01406 0.00599
Cl14 -0.00054 0.00566 -0.00073
Cl15 0.00055 -0.00176 0.00000
Cl16 -0.00096 0.00009 -0.00029
V1 0.00287 0.00009 -0.00301
V2 -0.00156 0.00184 -0.00060
Mn1 -0.00063 0.00027 -0.00112
Mn2 0.00063 -0.00007 0.00024
Fe1 0.00651 0.01340 -0.01567
Fe2 -0.03788 0.03298 -0.00857

Cl9 moved by 0.00677 -0.01338 -0.00002; energy -39958.156056
Cl1 0.00151 -0.00067 -0.00640
Cl2 0.00128 -0.00012 -0.00042
Cl3 -0.00171 0.00061 -0.00019
Cl4 -0.00053 -0.00029 0.00074
Cl5 0.01228 0.00153 -0.00095
Cl6 0.00520 0.00154 -0.00444
Cl7 0.00060 -0.00036 -0.00134
Cl8 0.00104 -0.00054 -0.00041
Cl9 -0.05520 0.07150 -0.02602
Cl10 0.00265 -0.01115 0.01531
Cl11 -0.00066 0.00155 0.00006
Cl12 0.00102 0.00011 0.00018
Cl13 0.00430 -0.01154 -0.00485
Cl14 0.00151 -0.00356 0.00250
Cl15 0.00110 -0.00151 -0.00086
Cl16 -0.00126 -0.00009 -0.00104
V1 0.00247 -0.00167 0.00182
V2 -0.00379 -0.00024 0.00172
Mn1 -0.00049 0.00028 -0.00022
Mn2 0.00048 -0.00047 0.00105
Fe1 -0.00481 -0.01596 0.01638
Fe2 0.03299 -0.02895 0.00737

Cl9 moved by -0.00330 -0.00189 0.01451; energy -39958.156009
Cl1 -0.00096 0.00203 0.01352
Cl2 0.00202 -0.00027 0.00063
Cl3 -0.00139 0.00167 0.00314
Cl4 -0.00160 -0.00100 0.00277
Cl5 -0.00888 0.00040 -0.00185
Cl6 -0.00822 0.00384 0.00645
Cl7 -0.00046 -0.00109 0.00194
Cl8 0.00033 -0.00015 0.00041
Cl9 0.02310 0.03717 -0.08872
Cl10 0.00902 -0.01387 0.00809
Cl11 -0.00098 0.00181 0.00215
Cl12 0.00121 0.00039 0.00201
Cl13 -0.00206 0.00431 0.00156
Cl14 -0.00688 -0.00306 -0.00142
Cl15 0.00037 -0.00156 0.00144
Cl16 -0.00091 0.00034 0.00126
V1 0.00267 -0.00188 -0.00441
V2 -0.00177 0.00152 -0.00343
Mn1 -0.00063 -0.00022 -0.00361
Mn2 0.00055 -0.00110 -0.00269
Fe1 -0.01695 -0.01925 0.04529
Fe2 0.01244 -0.01003 0.01546

Cl9 moved by 0.00330 0.00189 -0.01451; energy -39958.155962
Cl1 0.00205 -0.00446 -0.01484
Cl2 0.00086 -0.00029 -0.00096
Cl3 -0.00151 -0.00105 -0.00271
Cl4 -0.00007 0.00151 -0.00197
Cl5 0.00802 -0.00262 0.00009
Cl6 0.00772 -0.00231 -0.00436
Cl7 0.00078 -0.00037 -0.00402
Cl8 0.00133 -0.00043 -0.00114
Cl9 -0.02504 -0.03905 0.09410
Cl10 -0.00946 0.01423 -0.01009
Cl11 -0.00067 0.00147 -0.00129
Cl12 0.00101 -0.00039 -0.00068
Cl13 0.00103 -0.00207 -0.00072
Cl14 0.00805 0.00531 0.00329
Cl15 0.00129 -0.00172 -0.00232
Cl16 -0.00131 -0.00034 -0.00260
V1 0.00266 0.00027 0.00331
V2 -0.00359 0.00007 0.00458
Mn1 -0.00048 0.00076 0.00230
Mn2 0.00056 0.00054 0.00401
Fe1 0.02075 0.01865 -0.04805
Fe2 -0.01399 0.01230 -0.01594

Cl11 moved by 0.01500 0.00000 0.00002; energy -39958.156178
Cl1 0.00053 -0.00117 -0.00097
Cl2 0.00186 0.00050 -0.00088
Cl3 0.01848 -0.00069 -0.00317
Cl4 -0.00345 -0.00428 0.00885
Cl5 -0.00075 -0.00111 -0.00111
Cl6 -0.00069 0.00001 0.00143
Cl7 0.00025 -0.00070 -0.00148
Cl8 0.00034 -0.00035 -0.00035
Cl9 0.00025 -0.00016 0.00078
Cl10 0.00012 -0.00015 -0.00136
Cl11 -0.07187 0.00425 0.01080
Cl12 0.00831 0.00800 -0.00272
Cl13 0.00019 0.00077 -0.00371
Cl14 0.00037 0.00107 0.00074
Cl15 0.00134 -0.00785 -0.00284
Cl16 0.00995 -0.00040 -0.00268
V1 0.01681 0.00740 -0.01062
V2 -0.00248 0.00025 0.00205
Mn1 0.00326 0.00533 0.00189
Mn2 0.01673 -0.01204 0.00367
Fe1 0.00070 -0.00100 0.00109
Fe2 -0.00025 0.00232 0.00060

Cl11 moved by -0.01500 0.00000 -0.00002; energy -39958.156196
Cl1 0.00054 -0.00110 0.00007
Cl2 0.00103 -0.00108 0.00055
Cl3 -0.02118 0.00116 0.00314
Cl4 0.00185 0.00486 -0.00809
Cl5 -0.00033 -0.00107 -0.00070
Cl6 0.00039 0.00145 0.00064
Cl7 0.00006 -0.00077 -0.00054
Cl8 0.00134 -0.00023 -0.00042
Cl9 0.00000 0.00009 0.00108
Cl10 -0.00037 0.00022 -0.00049
Cl11 0.07138 -0.00262 -0.00902
Cl12 -0.00607 -0.00788 0.00400
Cl13 -0.00125 0.00148 0.00461
Cl14 0.00072 0.00112 0.00107
Cl15 0.00039 0.00454 0.00200
Cl16 -0.01220 0.00047 0.00155
V1 -0.01137 -0.00876 0.00896
V2 -0.00289 0.00133 -0.00091
Mn1 -0.00435 -0.00456 -0.00302
Mn2 -0.01723 0.01268 -0.00276
Fe1 0.00089 -0.00135 -0.00043
Fe2 -0.00134 0.00002 -0.00127

Cl11 moved by -0.00677 0.01338 0.00002; energy -39958.156162
Cl1 0.00034 -0.00112 -0.00010
Cl2 0.00131 0.00066 -0.00105
Cl3 -0.01221 -0.00135 0.00356
Cl4 -0.00163 0.00624 -0.01274
Cl5 -0.00030 -0.00103 -0.00051
Cl6 -0.00080 0.00114 0.00491
Cl7 0.00015 -0.00074 -0.00048
Cl8 0.00040 -0.00044 0.00101
Cl9 -0.00013 0.00001 0.00111
Cl10 -0.00034 -0.00006 -0.00070
Cl11 0.03538 -0.06850 0.01318
Cl12 0.00555 0.00435 -0.00235
Cl13 -0.00137 -0.00020 0.00019
Cl14 0.00076 0.00086 0.00111
Cl15 -0.00492 0.01094 0.00385
Cl16 -0.00540 -0.00113 0.00118
V1 0.00539 0.01444 -0.01270
V2 -0.00168 0.00163 -0.00098
Mn1 0.00409 0.01334 0.00807
Mn2 -0.02529 0.01985 -0.00420
Fe1 0.00084 -0.00106 -0.00042
Fe2 -0.00013 0.00218 -0.00195

Cl11 moved by 0.00677 -0.01338 -0.00002; energy -39958.156115
Cl1 0.00072 -0.00116 -0.00079
Cl2 0.00156 -0.00125 0.00072
Cl3 0.00953 0.00195 -0.00334
Cl4 -0.00008 -0.00558 0.01323
Cl5 -0.00078 -0.00115 -0.00130
Cl6 0.00049 0.00039 -0.00286
Cl7 0.00016 -0.00073 -0.00153
Cl8 0.00127 -0.00014 -0.00175
Cl9 0.00038 -0.00008 0.00075
Cl10 0.00008 0.00013 -0.00115
Cl11 -0.03549 0.07075 -0.01231
Cl12 -0.00332 -0.00445 0.00364
Cl13 0.00034 0.00248 0.00071
Cl14 0.00033 0.00132 0.00070
Cl15 0.00659 -0.01409 -0.00451
Cl16 0.00312 0.00115 -0.00250
V1 -0.00012 -0.01634 0.01177
V2 -0.00367 -0.00001 0.00208
Mn1 -0.00493 -0.01255 -0.00901
Mn2 0.02451 -0.01953 0.00511
Fe1 0.00076 -0.00128 0.00107
Fe2 -0.00146 0.00018 0.00125

Cl11 moved by -0.00330 -0.00189 0.01451; energy -39958.156041
Cl1 0.00020 -0.00050 0.00257
Cl2 0.00153 -0.00226 0.00227
Cl3 -0.01088 0.00155 0.00010
Cl4 0.00467 -0.00905 0.00700
Cl5 0.00051 -0.00066 0.00049
Cl6 -0.00038 0.00269 0.00769
Cl7 -0.00009 -0.00013 0.00175
Cl8 -0.00214 0.00232 0.00734
Cl9 -0.00078 -0.00006 0.00245
Cl10 -0.00106 0.00011 0.00084
Cl11 0.02316 0.02853 -0.08491
Cl12 -0.00220 -0.00442 -0.00389
Cl13 -0.00264 -0.00062 0.00784
Cl14 0.00154 0.00149 0.00204
Cl15 -0.00083 0.00168 0.00005
Cl16 -0.00217 0.00219 0.00175
V1 -0.01319 -0.01470 0.04394
V2 -0.00118 -0.00126 -0.00406
Mn1 -0.00158 -0.00046 0.00488
Mn2 0.00769 -0.00384 0.01194
Fe1 0.00082 -0.00226 -0.00561
Fe2 -0.00100 -0.00034 -0.00649

Cl11 moved by 0.00330 0.00189 -0.01451; energy -39958.156007
Cl1 0.00086 -0.00178 -0.00350
Cl2 0.00133 0.00159 -0.00252
Cl3 0.00827 -0.00103 0.00025
Cl4 -0.00650 0.00981 -0.00635
Cl5 -0.00160 -0.00153 -0.00231
Cl6 0.00009 -0.00125 -0.00575
Cl7 0.00040 -0.00134 -0.00380
Cl8 0.00376 -0.00281 -0.00791
Cl9 0.00104 -0.00002 -0.00060
Cl10 0.00081 -0.00004 -0.00271
Cl11 -0.02690 -0.02701 0.08949
Cl12 0.00438 0.00440 0.00530
Cl13 0.00162 0.00294 -0.00714
Cl14 -0.00046 0.00069 -0.00023
Cl15 0.00250 -0.00499 -0.00100
Cl16 -0.00013 -0.00217 -0.00310
V1 0.02040 0.01462 -0.04885
V2 -0.00417 0.00284 0.00528
Mn1 0.00059 0.00118 -0.00608
Mn2 -0.00651 0.00323 -0.01059
Fe1 0.00078 -0.00007 0.00631
Fe2 -0.00056 0.00274 0.00583

Cl12 moved by 0.01500 0.00000 0.00002; energy -39958.156207
Cl1 0.00058 -0.00103 -0.00020
Cl2 0.00097 -0.00037 -0.00019
Cl3 -0.00406 -0.00808 -0.00227
Cl4 0.01596 0.00136 0.00228
Cl5 -0.00039 -0.00112 -0.00066
Cl6 -0.00071 0.00290 0.00181
Cl7 0.00005 -0.00075 -0.00073
Cl8 0.00127 -0.00046 -0.00037
Cl9 0.00008 0.00004 0.00103
Cl10 -0.00023 0.00015 -0.00073
Cl11 0.00634 0.01020 -0.00017
Cl12 -0.07025 0.00195 -0.00767
Cl13 -0.00095 0.00073 0.00196
Cl14 0.00058 0.00120 0.00095
Cl15 0.01191 -0.00079 0.00126
Cl16 -0.00188 -0.00191 0.00440
V1 0.01962 0.00875 0.00178
V2 -0.00282 -0.00007 -0.00029
Mn1 0.00346 0.00291 -0.00581
Mn2 0.02090 -0.01505 0.00477
Fe1 0.00074 -0.00127 -0.00009
Fe2 -0.00116 0.00070 -0.00105

Cl12 moved by -0.01500 0.00000 -0.00002; energy -39958.156181
Cl1 0.00047 -0.00125 -0.00070
Cl2 0.00188 -0.00022 -0.00018
Cl3 0.00122 0.00864 0.00257
Cl4 -0.01774 -0.00093 -0.00188
Cl5 -0.00069 -0.00106 -0.00115
Cl6 0.00046 -0.00135 0.00031
Cl7 0.00026 -0.00072 -0.00129
Cl8 0.00039 -0.00012 -0.00037
Cl9 0.00017 -0.00012 0.00083
Cl10 -0.00003 -0.00008 -0.00113
Cl11 -0.00804 -0.00701 0.00113
Cl12 0.07109 -0.00004 0.00872
Cl13 -0.00009 0.00156 -0.00117
Cl14 0.00051 0.00097 0.00087
Cl15 -0.01023 -0.00244 -0.00189
Cl16 -0.00039 0.00192 -0.00574
V1 -0.01461 -0.01075 -0.00315
V2 -0.00251 0.00169 0.00141
Mn1 -0.00461 -0.00247 0.00479
Mn2 -0.01801 0.01313 -0.00306
Fe1 0.00086 -0.00107 0.00076
Fe2 -0.00038 0.00171 0.00035

Cl12 moved by -0.00677 0.01338 0.00002; energy -39958.156059
Cl1 0.00050 -0.00133 -0.00006
Cl2 0.00296 -0.00028 0.00312
Cl3 -0.00456 0.01699 0.00556
Cl4 -0.00799 -0.00183 0.00000
Cl5 -0.00046 -0.00110 -0.00067
Cl6 0.00220 0.00190 0.00210
Cl7 0.00028 -0.00058 -0.00055
Cl8 0.00049 -0.00065 -0.00015
Cl9 0.00013 -0.00019 0.00122
Cl10 -0.00018 0.00003 -0.00072
Cl11 0.00301 0.00579 -0.00068
Cl12 0.03313 -0.08166 -0.00034
Cl13 -0.00101 0.00119 0.00241
Cl14 0.00062 0.00120 0.00104
Cl15 -0.00460 -0.00336 0.00062
Cl16 -0.00246 0.00219 -0.00799
V1 0.00580 0.02986 0.01090
V2 -0.00320 0.00339 -0.00051
Mn1 0.00216 0.00650 -0.00995
Mn2 -0.02685 0.02206 -0.00367
Fe1 0.00083 -0.00108 -0.00051
Fe2 -0.00079 0.00094 -0.00118

Cl12 moved by 0.00677 -0.01338 -0.00002; energy -39958.156061
Cl1 0.00056 -0.00095 -0.00084
Cl2 -0.00007 -0.00032 -0.00345
Cl3 0.00164 -0.01677 -0.00545
Cl4 0.00635 0.00238 0.00073
Cl5 -0.00062 -0.00108 -0.00114
Cl6 -0.00252 -0.00040 -0.00008
Cl7 0.00003 -0.00089 -0.00148
Cl8 0.00117 0.00008 -0.00059
Cl9 0.00012 0.00012 0.00063
Cl10 -0.00008 0.00005 -0.00114
Cl11 -0.00466 -0.00239 0.00159
Cl12 -0.03251 0.08360 0.00202
Cl13 -0.00003 0.00110 -0.00150
Cl14 0.00046 0.00098 0.00077
Cl15 0.00619 0.00006 -0.00146
Cl16 0.00025 -0.00223 0.00676
V1 -0.00094 -0.03215 -0.01266
V2 -0.00215 -0.00178 0.00166
Mn1 -0.00329 -0.00581 0.00856
Mn2 0.03013 -0.02373 0.00538
Fe1 0.00077 -0.00126 0.00118
Fe2 -0.00081 0.00140 0.00051

Cl12 moved by -0.00330 -0.00189 0.01451; energy -39958.156251
Cl1 0.00044 -0.00071 0.00209
Cl2 0.00429 0.00271 0.00747
Cl3 -0.00232 0.00391 -0.00201
Cl4 -0.00112 0.00240 0.00048
Cl5 0.00035 -0.00068 0.00006
Cl6 0.00023 0.00200 0.00457
Cl7 0.00006 -0.00042 0.00128
Cl8 0.00014 -0.00040 0.00054
Cl9 -0.00069 0.00007 0.00203
Cl10 -0.00099 -0.00005 0.00070
Cl11 -0.00669 -0.00632 -0.00522
Cl12 0.00927 0.00673 -0.06303
Cl13 0.00112 0.00561 0.00667
Cl14 0.00151 0.00136 0.00190
Cl15 -0.00367 -0.00068 0.00105
Cl16 0.00425 -0.00536 0.00495
V1 0.00096 0.00086 0.01757
V2 -0.00423 0.00065 -0.00369
Mn1 -0.00752 -0.00672 0.02268
Mn2 0.00495 -0.00252 0.00999
Fe1 0.00067 -0.00201 -0.00453
Fe2 -0.00104 -0.00046 -0.00554

Cl12 moved by 0.00330 0.00189 -0.01451; energy -39958.156250
Cl1 0.00062 -0.00156 -0.00299
Cl2 -0.00136 -0.00319 -0.00762
Cl3 -0.00060 -0.00326 0.00243
Cl4 -0.00047 -0.00183 0.00031
Cl5 -0.00144 -0.00151 -0.00188
Cl6 -0.00052 -0.00048 -0.00259
Cl7 0.00025 -0.00106 -0.00330
Cl8 0.00152 -0.00017 -0.00130
Cl9 0.00095 -0.00015 -0.00016
Cl10 0.00073 0.00012 -0.00256
Cl11 0.00496 0.00950 0.00602
Cl12 -0.00589 -0.00581 0.06242
Cl13 -0.00223 -0.00345 -0.00591
Cl14 -0.00042 0.00083 -0.00008
Cl15 0.00520 -0.00259 -0.00193
Cl16 -0.00636 0.00523 -0.00620
V1 0.00426 -0.00266 -0.01891
V2 -0.00114 0.00096 0.00484
Mn1 0.00553 0.00654 -0.02194
Mn2 -0.00397 0.00208 -0.00871
Fe1 0.00093 -0.00033 0.00519
Fe2 -0.00056 0.00280 0.00486

V1 moved by 0.01500 0.00000 0.00002; energy -39958.155377
Cl1 0.00028 -0.00122 -0.00029
Cl2 0.00113 -0.00080 -0.00082
Cl3 0.04520 -0.03832 0.01027
Cl4 0.04596 -0.03149 0.02060
Cl5 -0.00082 -0.00113 -0.00193
Cl6 0.02158 0.01938 0.00656
Cl7 -0.00003 -0.00082 -0.00103
Cl8 0.00025 0.00017 0.00051
Cl9 0.00074 0.00048 0.00115
Cl10 -0.00054 0.00105 0.00003
Cl11 0.01323 0.01190 -0.01203
Cl12 0.01821 0.01256 0.00465
Cl13 0.02084 0.01931 -0.01918
Cl14 0.00098 0.00139 0.00071
Cl15 0.00104 -0.00041 0.00130
Cl16 -0.00127 -0.00064 -0.00242
V1 -0.18250 0.01082 -0.00927
V2 -0.00109 0.00168 0.00043
Mn1 -0.00620 -0.00489 0.00054
Mn2 0.03167 0.01220 -0.00302
Fe1 0.00236 -0.00095 0.00028
Fe2 -0.01102 -0.01025 0.00299

V1 moved by -0.01500 0.00000 -0.00002; energy -39958.155303
Cl1 0.00078 -0.00106 -0.00064
Cl2 0.00175 0.00021 0.00046
Cl3 -0.04396 0.03611 -0.00918
Cl4 -0.05104 0.03472 -0.02098
Cl5 -0.00027 -0.00104 0.00012
Cl6 -0.02160 -0.01789 -0.00431
Cl7 0.00034 -0.00066 -0.00100
Cl8 0.00140 -0.00073 -0.00125
Cl9 -0.00052 -0.00061 0.00073
Cl10 0.00030 -0.00103 -0.00193
Cl11 -0.01497 -0.00853 0.01350
Cl12 -0.01604 -0.01238 -0.00305
Cl13 -0.02201 -0.01694 0.01886
Cl14 0.00012 0.00075 0.00115
Cl15 0.00063 -0.00283 -0.00218
Cl16 -0.00097 0.00068 0.00102
V1 0.18653 -0.01294 0.00804
V2 -0.00425 -0.00008 0.00080
Mn1 0.00498 0.00531 -0.00173
Mn2 -0.03021 -0.01280 0.00491
Fe1 -0.00079 -0.00136 0.00037
Fe2 0.00981 0.01310 -0.00369

V1 moved by -0.00677 0.01338 0.00002; energy -39958.155304
Cl1 0.00060 -0.00087 -0.00084
Cl2 0.00085 -0.00015 -0.00148
Cl3 -0.04462 0.05414 -0.00443
Cl4 -0.04848 0.04703 -0.01845
Cl5 -0.00090 -0.00098 -0.00245
Cl6 0.00833 0.03496 0.01083
Cl7 0.00024 -0.00064 -0.00140
Cl8 0.00084 0.00022 -0.00026
Cl9 0.00051 0.00091 0.00015
Cl10 0.00022 0.00066 -0.00055
Cl11 0.00001 0.01623 -0.00322
Cl12 0.00228 0.03007 0.00747
Cl13 0.00487 0.01609 -0.00708
Cl14 0.00002 0.00272 0.00045
Cl15 0.00026 -0.00160 -0.00318
Cl16 -0.00182 0.00249 0.00004
V1 0.09672 -0.16104 -0.00219
V2 -0.00261 -0.00129 0.00178
Mn1 -0.00259 -0.00424 0.00543
Mn2 -0.01106 -0.02560 0.00944
Fe1 0.00086 -0.00279 0.00131
Fe2 -0.00453 -0.00633 0.00861

V1 moved by 0.00677 -0.01338 -0.00002; energy -39958.155360
Cl1 0.00046 -0.00141 -0.00009
Cl2 0.00204 -0.00042 0.00114
Cl3 0.04614 -0.05621 0.00582
Cl4 0.04242 -0.04414 0.01834
Cl5 -0.00020 -0.00119 0.00063
Cl6 -0.00930 -0.03424 -0.00943
Cl7 0.00007 -0.00083 -0.00064
Cl8 0.00081 -0.00078 -0.00048
Cl9 -0.00025 -0.00103 0.00172
Cl10 -0.00045 -0.00061 -0.00133
Cl11 -0.00163 -0.01256 0.00384
Cl12 0.00037 -0.02951 -0.00559
Cl13 -0.00598 -0.01418 0.00829
Cl14 0.00105 -0.00058 0.00137
Cl15 0.00140 -0.00167 0.00226
Cl16 -0.00039 -0.00248 -0.00143
V1 -0.09122 0.15988 0.00068
V2 -0.00275 0.00288 -0.00056
Mn1 0.00145 0.00468 -0.00671
Mn2 0.01225 0.02497 -0.00792
Fe1 0.00075 0.00048 -0.00064
Fe2 0.00296 0.00893 -0.00927

V1 moved by -0.00330 -0.00189 0.01451; energy -39958.155211
Cl1 0.00113 -0.00239 -0.00841
Cl2 -0.00043 0.00025 -0.00317
Cl3 0.00997 -0.00233 0.01132
Cl4 -0.00135 -0.00351 0.01524
Cl5 -0.00272 -0.00172 -0.00215
Cl6 0.00303 0.01265 0.02728
Cl7 0.00072 -0.00189 -0.00792
Cl8 0.00268 -0.00051 -0.00530
Cl9 0.00209 -0.00183 -0.00258
Cl10 0.00197 -0.00058 -0.00484
Cl11 -0.01548 -0.02230 0.04852
Cl12 -0.00142 0.00637 0.01933
Cl13 -0.03389 -0.03202 0.06508
Cl14 -0.00255 -0.00120 -0.00220
Cl15 0.00229 -0.00292 -0.00500
Cl16 -0.00179 -0.00175 -0.00495
V1 0.03329 0.01260 -0.19814
V2 -0.00333 0.00199 0.01640
Mn1 0.00336 0.01004 0.01525
Mn2 -0.00690 0.00700 -0.00662
Fe1 0.00078 0.00237 0.01439
Fe2 0.00856 0.02166 0.01847

V1 moved by 0.00330 0.00189 -0.01451; energy -39958.155236
Cl1 -0.00007 0.00012 0.00752
Cl2 0.00332 -0.00083 0.00285
Cl3 -0.01334 0.00360 -0.01086
Cl4 0.00052 0.00387 -0.01394
Cl5 0.00162 -0.00047 0.00031
Cl6 -0.00347 -0.01131 -0.02501
Cl7 -0.00041 0.00042 0.00590
Cl8 -0.00102 -0.00006 0.00458
Cl9 -0.00182 0.00176 0.00445
Cl10 -0.00222 0.00065 0.00298
Cl11 0.01183 0.02398 -0.04348
Cl12 0.00383 -0.00600 -0.01786
Cl13 0.03548 0.03661 -0.06986
Cl14 0.00365 0.00343 0.00403
Cl15 -0.00063 -0.00037 0.00415
Cl16 -0.00045 0.00175 0.00360
V1 -0.02892 -0.01557 0.19779
V2 -0.00202 -0.00039 -0.01529
Mn1 -0.00445 -0.00943 -0.01649
Mn2 0.00792 -0.00757 0.00774
Fe1 0.00082 -0.00473 -0.01376
Fe2 -0.01019 -0.01945 -0.01935

Mn1 moved by 0.01500 0.00000 0.00002; energy -39958.155964
Cl1 -0.00071 -0.00171 -0.00106
Cl2 0.00745 0.01920 0.00953
Cl3 -0.00097 0.00148 0.00129
Cl4 -0.00043 0.00070 -0.00072
Cl5 -0.00059 -0.00084 -0.00079
Cl6 -0.00005 0.00077 0.00068
Cl7 -0.00038 -0.00048 -0.00065
Cl8 0.00766 0.00917 -0.02169
Cl9 0.00020 -0.00008 0.00085
Cl10 -0.00018 0.00009 -0.00094
Cl11 0.00296 0.00857 0.00104
Cl12 0.00515 0.00510 -0.00453
Cl13 -0.00013 0.00172 0.00064
Cl14 0.00051 0.00109 0.00088
Cl15 0.01698 -0.02038 0.00805
Cl16 0.01924 -0.02275 0.00570
V1 -0.00293 -0.00588 0.00157
V2 0.02837 0.00346 0.00041
Mn1 -0.10085 -0.00285 0.00174
Mn2 0.01829 0.00353 -0.00205
Fe1 0.00178 -0.00044 0.00055
Fe2 -0.00136 0.00054 -0.00050

Mn1 moved by -0.01500 0.00000 -0.00002; energy -39958.155982
Cl1 0.00174 -0.00055 0.00022
Cl2 -0.00449 -0.01921 -0.00944
Cl3 -0.00189 -0.00093 -0.00095
Cl4 -0.00124 -0.00013 0.00146
Cl5 -0.00050 -0.00133 -0.00102
Cl6 -0.00026 0.00071 0.00135
Cl7 0.00067 -0.00103 -0.00144
Cl8 -0.00613 -0.00996 0.02163
Cl9 0.00006 0.00001 0.00100
Cl10 -0.00007 -0.00002 -0.00092
Cl11 -0.00465 -0.00541 -0.00029
Cl12 -0.00292 -0.00509 0.00572
Cl13 -0.00093 0.00055 0.00025
Cl14 0.00058 0.00109 0.00093
Cl15 -0.01697 0.01827 -0.00934
Cl16 -0.01966 0.02145 -0.00664
V1 0.00826 0.00431 -0.00266
V2 -0.03355 -0.00177 0.00096
Mn1 0.09954 0.00331 -0.00391
Mn2 -0.01715 -0.00414 0.00310
Fe1 -0.00022 -0.00195 0.00014
Fe2 -0.00023 0.00181 -0.00016

Mn1 moved by -0.00677 0.01338 0.00002; energy -39958.156182
Cl1 0.00039 0.00051 -0.00117
Cl2 0.00758 0.02324 0.01006
Cl3 -0.00172 0.00016 -0.00105
Cl4 -0.00161 0.00195 0.00049
Cl5 -0.00074 -0.00097 -0.00119
Cl6 0.00001 0.00068 -0.00021
Cl7 -0.00040 -0.00062 -0.00285
Cl8 0.00051 0.00528 -0.00396
Cl9 0.00033 0.00010 0.00057
Cl10 0.00014 0.00033 -0.00159
Cl11 0.00175 0.01357 0.00226
Cl12 0.00167 0.00499 -0.00149
Cl13 -0.00031 0.00149 -0.00039
Cl14 0.00034 0.00111 0.00058
Cl15 -0.01875 0.02165 -0.00848
Cl16 -0.02142 0.02597 -0.00605
V1 0.00063 -0.00524 0.00557
V2 -0.00549 -0.02004 0.00739
Mn1 0.04167 -0.06042 -0.00626
Mn2 -0.00401 -0.01226 0.00434
Fe1 0.00050 -0.00232 0.00208
Fe2 -0.00106 0.00084 0.00138

Mn1 moved by 0.00677 -0.01338 -0.00002; energy -39958.156165
Cl1 0.00065 -0.00276 0.00034
Cl2 -0.00431 -0.02354 -0.01004
Cl3 -0.00114 0.00039 0.00140
Cl4 -0.00006 -0.00138 0.00026
Cl5 -0.00035 -0.00120 -0.00063
Cl6 -0.00031 0.00080 0.00224
Cl7 0.00070 -0.00089 0.00075
Cl8 0.00130 -0.00563 0.00291
Cl9 -0.00007 -0.00017 0.00129
Cl10 -0.00039 -0.00026 -0.00027
Cl11 -0.00364 -0.01050 -0.00163
Cl12 0.00053 -0.00512 0.00299
Cl13 -0.00075 0.00078 0.00129
Cl14 0.00074 0.00107 0.00123
Cl15 0.01863 -0.02403 0.00718
Cl16 0.02128 -0.02706 0.00513
V1 0.00470 0.00370 -0.00669
V2 0.00021 0.02161 -0.00620
Mn1 -0.04341 0.06102 0.00502
Mn2 0.00516 0.01174 -0.00315
Fe1 0.00105 -0.00007 -0.00138
Fe2 -0.00053 0.00150 -0.00205

Mn1 moved by -0.00330 -0.00189 0.01451; energy -39958.155992
Cl1 0.00116 -0.00320 -0.00429
Cl2 0.00818 0.00979 0.00891
Cl3 -0.00089 -0.00161 -0.00073
Cl4 -0.00109 -0.00004 -0.00127
Cl5 -0.00211 -0.00230 -0.00303
Cl6 0.00038 0.00009 -0.00402
Cl7 0.00133 -0.00092 -0.00427
Cl8 -0.01549 -0.02473 0.04718
Cl9 0.00141 0.00014 -0.00162
Cl10 0.00124 0.00025 -0.00383
Cl11 0.00003 0.00833 0.00734
Cl12 -0.00485 -0.01447 0.02090
Cl13 -0.00042 -0.00051 -0.00556
Cl14 -0.00104 0.00035 -0.00093
Cl15 0.00185 -0.00297 0.00976
Cl16 0.00004 -0.00039 0.00814
V1 0.00559 0.00832 0.01497
V2 -0.01494 0.01053 -0.00747
Mn1 0.02536 0.00566 -0.09402
Mn2 -0.00623 0.00312 -0.00616
Fe1 0.00093 0.00098 0.00967
Fe2 -0.00044 0.00357 0.01034

Mn1 moved by 0.00330 0.00189 -0.01451; energy -39958.156014
Cl1 -0.00012 0.00092 0.00344
Cl2 -0.00525 -0.01041 -0.00943
Cl3 -0.00198 0.00219 0.00104
Cl4 -0.00056 0.00063 0.00199
Cl5 0.00103 0.00011 0.00122
Cl6 -0.00068 0.00140 0.00607
Cl7 -0.00101 -0.00055 0.00226
Cl8 0.01516 0.02279 -0.04483
Cl9 -0.00116 -0.00022 0.00349
Cl10 -0.00150 -0.00018 0.00197
Cl11 -0.00177 -0.00518 -0.00651
Cl12 0.00792 0.01523 -0.02163
Cl13 -0.00063 0.00279 0.00645
Cl14 0.00213 0.00183 0.00275
Cl15 0.00001 -0.00049 -0.01056
Cl16 -0.00250 0.00059 -0.00957
V1 -0.00033 -0.01005 -0.01621
V2 0.00947 -0.00886 0.00844
Mn1 -0.02527 -0.00428 0.09206
Mn2 0.00751 -0.00373 0.00761
Fe1 0.00066 -0.00332 -0.00902
Fe2 -0.00114 -0.00122 -0.01103

Fe1 moved by 0.01500 0.00000 0.00002; energy -39958.155757
Cl1 0.01384 0.01333 0.00014
Cl2 0.00250 -0.00011 -0.00145
Cl3 -0.00181 0.00070 0.00030
Cl4 -0.00089 0.00027 0.00013
Cl5 0.02436 -0.03066 -0.00034
Cl6 -0.00227 -0.00026 0.00034
Cl7 0.01524 0.01132 -0.01569
Cl8 0.00182 -0.00023 -0.00095
Cl9 0.00602 0.00923 -0.01559
Cl10 0.02611 -0.02475 0.01540
Cl11 -0.00092 0.00163 0.00042
Cl12 0.00105 -0.00001 0.00051
Cl13 -0.00233 0.00039 0.00096
Cl14 0.00747 0.02051 0.01116
Cl15 0.00138 -0.00064 -0.00044
Cl16 -0.00148 -0.00017 -0.00103
V1 0.00424 0.00006 -0.00010
V2 -0.01301 -0.00864 0.00671
Mn1 0.00043 0.00048 -0.00026
Mn2 0.00000 -0.00085 0.00083
Fe1 -0.12975 -0.00468 0.00264
Fe2 0.04800 0.01308 -0.00369

Fe1 moved by -0.01500 0.00000 -0.00002; energy -39958.155731
Cl1 -0.01279 -0.01583 -0.00113
Cl2 0.00029 -0.00041 0.00117
Cl3 -0.00108 -0.00013 0.00002
Cl4 -0.00076 0.00030 0.00060
Cl5 -0.02305 0.02665 -0.00086
Cl6 0.00196 0.00171 0.00167
Cl7 -0.01505 -0.01275 0.01328
Cl8 -0.00013 -0.00035 0.00028
Cl9 -0.00595 -0.00955 0.01807
Cl10 -0.02902 0.02683 -0.01776
Cl11 -0.00073 0.00164 0.00044
Cl12 0.00117 0.00000 0.00082
Cl13 0.00129 0.00190 -0.00009
Cl14 -0.00617 -0.01772 -0.00892
Cl15 0.00028 -0.00268 -0.00048
Cl16 -0.00069 0.00021 -0.00030
V1 0.00110 -0.00165 -0.00102
V2 0.00778 0.01028 -0.00555
Mn1 -0.00157 0.00009 -0.00107
Mn2 0.00113 0.00032 0.00049
Fe1 0.13161 0.00177 -0.00310
Fe2 -0.04960 -0.01063 0.00344

Fe1 moved by -0.00677 0.01338 0.00002; energy -39958.155793
Cl1 0.00996 0.02155 0.00236
Cl2 0.00089 0.00143 -0.00174
Cl3 -0.00169 0.00050 -0.00041
Cl4 -0.00074 0.00057 -0.00069
Cl5 -0.02389 0.03834 0.00001
Cl6 0.00000 0.00351 0.00009
Cl7 0.00264 0.00972 -0.00479
Cl8 0.00151 -0.00006 -0.00202
Cl9 -0.00073 0.01144 -0.00657
Cl10 -0.03068 0.03519 -0.01982
Cl11 -0.00063 0.00183 -0.00053
Cl12 0.00105 0.00004 -0.00007
Cl13 -0.00079 0.00292 -0.00247
Cl14 0.00432 0.03156 0.01178
Cl15 0.00161 -0.00060 -0.00146
Cl16 -0.00136 -0.00036 -0.00218
V1 0.00214 -0.00273 0.00237
V2 -0.00833 -0.00777 0.01276
Mn1 -0.00035 -0.00059 0.00120
Mn2 0.00025 -0.00062 0.00260
Fe1 0.05711 -0.10874 -0.00183
Fe2 -0.01228 -0.03713 0.01140

Fe1 moved by 0.00677 -0.01338 -0.00002; energy -39958.155835
Cl1 -0.00940 -0.02434 -0.00367
Cl2 0.00192 -0.00197 0.00146
Cl3 -0.00120 0.00007 0.00074
Cl4 -0.00091 -0.00001 0.00143
Cl5 0.02568 -0.04230 -0.00116
Cl6 -0.00031 -0.00205 0.00189
Cl7 -0.00249 -0.01152 0.00311
Cl8 0.00018 -0.00053 0.00134
Cl9 0.00111 -0.01123 0.00807
Cl10 0.02731 -0.03330 0.01733
Cl11 -0.00103 0.00145 0.00139
Cl12 0.00117 -0.00005 0.00140
Cl13 -0.00026 -0.00063 0.00334
Cl14 -0.00276 -0.02902 -0.00957
Cl15 0.00005 -0.00272 0.00056
Cl16 -0.00082 0.00039 0.00084
V1 0.00320 0.00114 -0.00349
V2 0.00307 0.00948 -0.01164
Mn1 -0.00079 0.00116 -0.00254
Mn2 0.00088 0.00009 -0.00129
Fe1 -0.05527 0.10642 0.00227
Fe2 0.01067 0.03947 -0.01181

Fe1 moved by -0.00330 -0.00189 0.01451; energy -39958.155571
Cl1 0.00442 0.00848 0.01427
Cl2 -0.00152 -0.00097 -0.00220
Cl3 -0.00287 -0.00036 -0.00293
Cl4 0.00018 0.00088 -0.00328
Cl5 0.00549 -0.00269 0.00755
Cl6 0.00099 -0.00138 -0.00288
Cl7 -0.02626 -0.02795 0.04763
Cl8 0.00235 -0.00156 -0.00193
Cl9 -0.01121 -0.02709 0.05035
Cl10 -0.00203 -0.00548 0.01209
Cl11 -0.00009 0.00119 -0.00526
Cl12 0.00073 -0.00112 -0.00427
Cl13 0.00078 0.00031 -0.00423
Cl14 0.00631 0.01339 0.01527
Cl15 0.00148 -0.00335 -0.00644
Cl16 -0.00160 -0.00111 -0.00586
V1 0.00223 0.00024 0.01305
V2 0.00426 0.01588 0.01816
Mn1 -0.00070 0.00230 0.00858
Mn2 0.00059 0.00170 0.01119
Fe1 0.03307 0.01455 -0.14965
Fe2 -0.01662 0.01413 -0.00923

Fe1 moved by 0.00330 0.00189 -0.01451; energy -39958.155555
Cl1 -0.00346 -0.01087 -0.01506
Cl2 0.00435 0.00046 0.00193
Cl3 -0.00001 0.00091 0.00326
Cl4 -0.00185 -0.00031 0.00403
Cl5 -0.00686 0.00080 -0.00955
Cl6 -0.00132 0.00284 0.00497
Cl7 0.02864 0.02832 -0.05420
Cl8 -0.00066 0.00102 0.00124
Cl9 0.00939 0.02523 -0.04499
Cl10 0.00217 0.00526 -0.01385
Cl11 -0.00157 0.00208 0.00615
Cl12 0.00149 0.00112 0.00563
Cl13 -0.00182 0.00197 0.00518
Cl14 -0.00515 -0.01122 -0.01370
Cl15 0.00018 0.00005 0.00554
Cl16 -0.00056 0.00117 0.00454
V1 0.00310 -0.00183 -0.01425
V2 -0.00964 -0.01449 -0.01712
Mn1 -0.00045 -0.00175 -0.00995
Mn2 0.00054 -0.00223 -0.00992
Fe1 -0.03127 -0.01687 0.15182
Fe2 0.01473 -0.01168 0.00831
```

The force constants are Φ(iα, jβ) = −ΔF(jβ)/Δu(iα), with the forces at rest taken off. In the first cell the force on Cl1 changes by -0.05942 eV/Å along its shift, so its spring that way is 0.05942/0.015 = 3.962 eV/Å² from this one sense. The two senses are averaged, and symmetry supplies the other atoms.

An exact Φ is symmetric, and each row sums to zero over the atoms, since moving the whole crystal costs nothing. The raw one is asymmetric by 0.00059 eV/Å² in root mean square and 0.01 at most, and its sums miss zero by up to 0.00075. Both faults were taken out. That repair, weighted by the masses and applied to a mode's eigenvector, measures the mode's noise, which is taken as no less than the root-mean-square asymmetry divided by the mode's mean mass, weighted by the squared displacements. For the lowest mode its size is 2.49e-05 eV/Å²/amu, which is worth 521.47 × √2.49e-05 = 2.6 cm⁻¹. A mode whose frequency is under its own noise can't be told from zero.

Each site's own block of Φ gives the springs that hold it when all other atoms stand still, and the frequencies at which it would rattle alone:

| Site | Atoms | Principal springs (eV/Å²) | Lone frequencies (cm⁻¹) |
| --- | --- | --- | --- |
| Cl1 | 2 | 2.16 5.90 9.07 | 129 213 264 |
| Cl2 | 2 | 1.84 5.97 8.18 | 119 214 250 |
| Cl4 | 2 | 1.81 6.19 8.06 | 118 218 249 |
| Cl5 | 2 | 2.07 5.90 7.81 | 126 213 245 |
| Cl6 | 2 | 2.19 6.88 7.71 | 130 230 243 |
| Cl9 | 2 | 2.00 6.04 7.79 | 124 215 244 |
| Cl11 | 2 | 3.71 5.05 6.80 | 169 197 228 |
| Cl12 | 2 | 4.00 5.13 6.21 | 175 198 218 |
| V1 | 2 | 10.94 12.76 14.01 | 242 261 273 |
| Mn1 | 2 | 4.56 6.38 6.78 | 150 178 183 |
| Fe1 | 2 | 8.07 8.76 10.37 | 198 207 225 |

#### The modes

Dividing Φ by the square roots of the two masses gives the dynamical matrix, whose eigenvalues are the squared frequencies. Three are the crystal's rigid translations, which leaves 63 optical modes. The matrix was first split by the point group's representations, so that each mode has a label however close two frequencies lie. By symmetry the optical modes are 33Ag, allowed in Raman spectra alone; 30Au, allowed in infrared spectra alone.

For the highest mode the eigenvalue is 0.4598 eV/Å²/amu, and 521.47 × √0.4598 = 353.6 cm⁻¹. These are transverse frequencies, without the field of a long polar wave. The number of atoms that take part is the inverse of the sum of the squares of their shares of the kinetic energy.

| Mode | cm⁻¹ | THz | Symmetry | Allowed in | Atoms taking part | Kinetic energy and motion |
| --- | --- | --- | --- | --- | --- | --- |
| 1 | 42.5 | 1.27 | Au | infrared | 15.5 | Cl 66%, Fe 18% |
| 2 | 44.5 | 1.33 | Au | infrared | 15.5 | Cl 59%, Fe 20%, Mn 18% |
| 3 | 49.2 | 1.48 | Ag | Raman | 16.4 | Cl 67%, V 17% |
| 4 | 70.4 | 2.11 | Ag | Raman | 13.7 | Cl 64%, V 19%, Mn 16% |
| 5 | 72.8 | 2.18 | Ag | Raman | 7.8 | Mn 47%, Cl 46% |
| 6 | 90.5 | 2.71 | Au | infrared | 15.6 | Cl 65% |
| 7 | 95.0 | 2.85 | Au | infrared | 14.7 | Cl 59%, Mn 22%, Fe 18% |
| 8 | 95.4 | 2.86 | Ag | Raman | 13.2 | Cl 91% |
| 9 | 102.1 | 3.06 | Au | infrared | 9.0 | Cl 96% |
| 10 | 103.0 | 3.09 | Ag | Raman | 9.4 | Cl 91% |
| 11 | 103.3 | 3.10 | Ag | Raman | 7.3 | Cl 56%, Mn 41% |
| 12 | 106.2 | 3.18 | Ag | Raman | 11.2 | Cl 65%, Fe 32% |
| 13 | 110.0 | 3.30 | Ag | Raman | 12.5 | Cl 52%, Fe 25%, V 20% |
| 14 | 115.6 | 3.46 | Au | infrared | 15.3 | Cl 74% |
| 15 | 118.1 | 3.54 | Ag | Raman | 14.1 | Cl 65%, Fe 16% |
| 16 | 123.6 | 3.70 | Ag | Raman | 11.4 | Cl 85% |
| 17 | 123.6 | 3.71 | Au | infrared | 15.8 | Cl 74% |
| 18 | 129.2 | 3.87 | Au | infrared | 13.4 | Cl 85% |
| 19 | 138.3 | 4.14 | Au | infrared | 10.2 | Cl 68%, Mn 27% |
| 20 | 145.1 | 4.35 | Ag | Raman | 11.5 | Cl 92% |
| 21 | 146.0 | 4.38 | Ag | Raman | 12.5 | Cl 81% |
| 22 | 147.9 | 4.43 | Au | infrared | 16.1 | Cl 63%, Fe 23% |
| 23 | 153.4 | 4.60 | Ag | Raman | 9.1 | Cl 57%, Mn 34% |
| 24 | 160.6 | 4.81 | Au | infrared | 9.3 | Cl 88% |
| 25 | 165.2 | 4.95 | Ag | Raman | 12.4 | Cl 55%, Fe 30% |
| 26 | 166.2 | 4.98 | Au | infrared | 17.8 | Cl 73%, V 15% |
| 27 | 172.7 | 5.18 | Ag | Raman | 18.1 | Cl 66%, Fe 18% |
| 28 | 172.8 | 5.18 | Au | infrared | 14.6 | Cl 70%, V 16% |
| 29 | 178.6 | 5.35 | Ag | Raman | 9.8 | Cl 61%, Fe 34% |
| 30 | 180.5 | 5.41 | Au | infrared | 10.8 | Cl 88% |
| 31 | 183.8 | 5.51 | Ag | Raman | 9.3 | Cl 86% |
| 32 | 189.5 | 5.68 | Ag | Raman | 5.0 | Cl 99%; stretches Fe–Cl |
| 33 | 200.5 | 6.01 | Ag | Raman | 9.4 | Cl 96% |
| 34 | 200.6 | 6.01 | Au | infrared | 9.2 | Cl 96%; stretches Fe–Cl |
| 35 | 208.0 | 6.24 | Au | infrared | 7.3 | Cl 84% |
| 36 | 214.0 | 6.42 | Au | infrared | 14.0 | Cl 91% |
| 37 | 215.8 | 6.47 | Ag | Raman | 10.1 | Cl 87% |
| 38 | 219.7 | 6.59 | Au | infrared | 13.5 | Cl 86% |
| 39 | 220.8 | 6.62 | Ag | Raman | 9.0 | Cl 91% |
| 40 | 231.7 | 6.95 | Ag | Raman | 10.5 | Cl 79%, Mn 20% |
| 41 | 232.9 | 6.98 | Au | infrared | 15.7 | Cl 75%; stretches Fe–Cl |
| 42 | 234.1 | 7.02 | Ag | Raman | 8.4 | Cl 95% |
| 43 | 235.5 | 7.06 | Au | infrared | 12.4 | Cl 88% |
| 44 | 242.1 | 7.26 | Au | infrared | 14.2 | Cl 78%, Mn 16% |
| 45 | 247.6 | 7.42 | Ag | Raman | 9.1 | Cl 80%, Fe 20%; stretches Fe–Cl |
| 46 | 248.6 | 7.45 | Au | infrared | 12.5 | Cl 80% |
| 47 | 255.1 | 7.65 | Au | infrared | 13.0 | Cl 73% |
| 48 | 256.5 | 7.69 | Ag | Raman | 10.6 | Cl 67%, Mn 27% |
| 49 | 262.8 | 7.88 | Ag | Raman | 7.6 | Cl 80%, Mn 18% |
| 50 | 277.2 | 8.31 | Au | infrared | 12.6 | Cl 89%; stretches V–Cl |
| 51 | 279.9 | 8.39 | Au | infrared | 10.9 | Cl 92%; stretches Fe–Cl |
| 52 | 281.1 | 8.43 | Ag | Raman | 10.4 | Cl 96%; stretches Fe–Cl |
| 53 | 284.0 | 8.52 | Ag | Raman | 12.9 | Cl 98% |
| 54 | 291.2 | 8.73 | Au | infrared | 10.7 | Cl 63%, Fe 29%; stretches Fe–Cl |
| 55 | 296.7 | 8.89 | Au | infrared | 13.2 | Cl 53%, V 23%, Fe 16%; stretches V–Cl and Fe–Cl |
| 56 | 298.9 | 8.96 | Ag | Raman | 9.6 | Cl 64%, Fe 33%; stretches Fe–Cl |
| 57 | 306.0 | 9.17 | Ag | Raman | 11.5 | Cl 59%, V 21%, Fe 18%; stretches Fe–Cl and V–Cl |
| 58 | 321.4 | 9.64 | Ag | Raman | 9.4 | Cl 44%, V 31%, Fe 24%; stretches V–Cl and Fe–Cl |
| 59 | 325.7 | 9.76 | Au | infrared | 10.2 | Cl 42%, V 30%, Fe 26%; stretches V–Cl and Fe–Cl |
| 60 | 333.5 | 10.00 | Au | infrared | 8.6 | Cl 45%, V 43%; stretches V–Cl |
| 61 | 335.6 | 10.06 | Ag | Raman | 6.2 | V 50%, Cl 43%; stretches V–Cl |
| 62 | 343.5 | 10.30 | Au | infrared | 7.2 | V 47%, Cl 43%; stretches V–Cl |
| 63 | 353.6 | 10.60 | Ag | Raman | 5.4 | V 55%, Cl 43%; stretches V–Cl |

The eigenvectors of the lowest and highest modes follow, weighted by mass and of unit length, with one partner of any degenerate set:

| Atom | 43 cm⁻¹ (Au) | 44 cm⁻¹ (Au) | 49 cm⁻¹ (Ag) | 344 cm⁻¹ (Au) | 354 cm⁻¹ (Ag) |
| --- | --- | --- | --- | --- | --- |
| Cl1 | -0.022 -0.112 -0.105 | 0.075 -0.089 0.028 | 0.054 -0.191 0.095 | 0.133 0.164 -0.175 | 0.146 0.143 -0.288 |
| Cl2 | 0.112 0.115 -0.017 | -0.103 0.070 0.125 | 0.012 -0.238 0.119 | -0.153 0.174 -0.018 | -0.104 0.056 -0.045 |
| Cl3 | 0.112 0.115 -0.017 | -0.103 0.070 0.125 | -0.012 0.238 -0.119 | -0.153 0.174 -0.018 | 0.104 -0.056 0.045 |
| Cl4 | 0.114 0.112 -0.032 | -0.094 -0.007 -0.130 | -0.007 0.284 -0.008 | -0.141 0.151 -0.102 | 0.051 -0.076 0.098 |
| Cl5 | -0.193 -0.190 0.109 | 0.201 -0.151 -0.009 | 0.021 -0.024 0.107 | 0.037 0.087 0.058 | 0.005 -0.015 -0.012 |
| Cl6 | -0.031 -0.018 0.139 | 0.061 -0.072 0.017 | -0.069 0.234 -0.006 | -0.018 -0.017 -0.019 | 0.024 0.074 0.138 |
| Cl7 | -0.031 -0.018 0.139 | 0.061 -0.072 0.017 | 0.069 -0.234 0.006 | -0.018 -0.017 -0.019 | -0.024 -0.074 -0.138 |
| Cl8 | 0.114 0.112 -0.032 | -0.094 -0.007 -0.130 | 0.007 -0.284 0.008 | -0.141 0.151 -0.102 | -0.051 0.076 -0.098 |
| Cl9 | -0.196 -0.228 -0.012 | 0.197 -0.122 0.079 | -0.020 0.092 0.077 | -0.045 0.016 0.051 | -0.003 0.010 0.005 |
| Cl10 | -0.196 -0.228 -0.012 | 0.197 -0.122 0.079 | 0.020 -0.092 -0.077 | -0.045 0.016 0.051 | 0.003 -0.010 -0.005 |
| Cl11 | 0.099 0.145 0.012 | -0.162 0.142 -0.015 | -0.032 0.065 -0.118 | 0.036 0.067 -0.083 | -0.047 -0.066 0.128 |
| Cl12 | 0.098 0.111 -0.073 | -0.157 0.131 -0.062 | -0.043 0.149 0.074 | 0.009 0.033 -0.032 | 0.009 0.043 0.064 |
| Cl13 | -0.022 -0.112 -0.105 | 0.075 -0.089 0.028 | -0.054 0.191 -0.095 | 0.133 0.164 -0.175 | -0.146 -0.143 0.288 |
| Cl14 | -0.193 -0.190 0.109 | 0.201 -0.151 -0.009 | -0.021 0.024 -0.107 | 0.037 0.087 0.058 | -0.005 0.015 0.012 |
| Cl15 | 0.099 0.145 0.012 | -0.162 0.142 -0.015 | 0.032 -0.065 0.118 | 0.036 0.067 -0.083 | 0.047 0.066 -0.128 |
| Cl16 | 0.098 0.111 -0.073 | -0.157 0.131 -0.062 | 0.043 -0.149 -0.074 | 0.009 0.033 -0.032 | -0.009 -0.043 -0.064 |
| V1 | 0.097 0.065 -0.016 | -0.110 0.031 -0.007 | -0.036 0.284 -0.070 | 0.181 -0.301 0.336 | -0.053 0.101 -0.511 |
| V2 | 0.097 0.065 -0.016 | -0.110 0.031 -0.007 | 0.036 -0.284 0.070 | 0.181 -0.301 0.336 | 0.053 -0.101 0.511 |
| Mn1 | 0.133 0.204 -0.053 | -0.152 0.250 -0.071 | 0.017 -0.235 0.063 | -0.040 -0.109 0.046 | -0.003 -0.012 0.080 |
| Mn2 | 0.133 0.204 -0.053 | -0.152 0.250 -0.071 | -0.017 0.235 -0.063 | -0.040 -0.109 0.046 | 0.003 0.012 -0.080 |
| Fe1 | -0.210 -0.213 0.051 | 0.240 -0.200 0.050 | 0.010 -0.129 0.028 | -0.020 -0.142 -0.111 | -0.058 -0.052 0.024 |
| Fe2 | -0.210 -0.213 0.051 | 0.240 -0.200 0.050 | -0.010 0.129 -0.028 | -0.020 -0.142 -0.111 | 0.058 0.052 -0.024 |

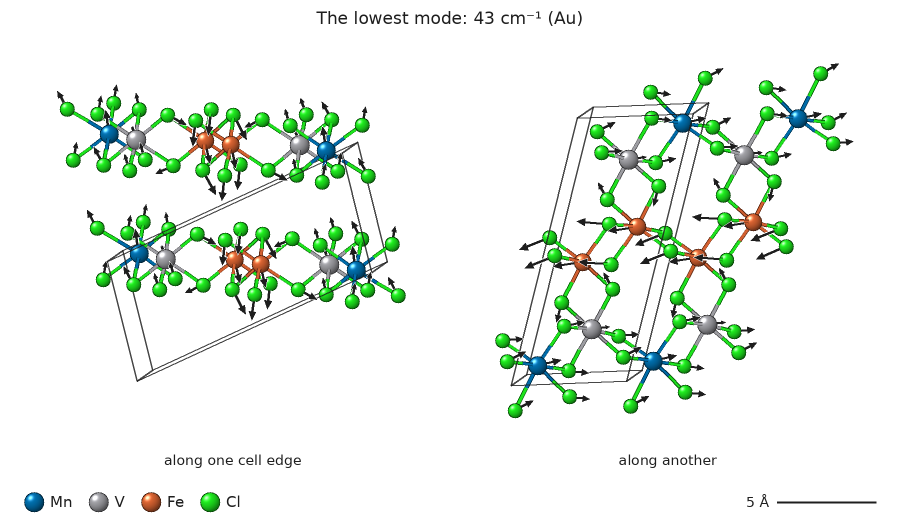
The lowest mode of ordering F3-1 (P-1), at 43 cm⁻¹ (Au). Its kinetic energy and motion: Cl 66%, Fe 18%. The arrows give the atoms' displacements, much enlarged and seen along two edges of the cell. Those under 15% of the largest are left out.

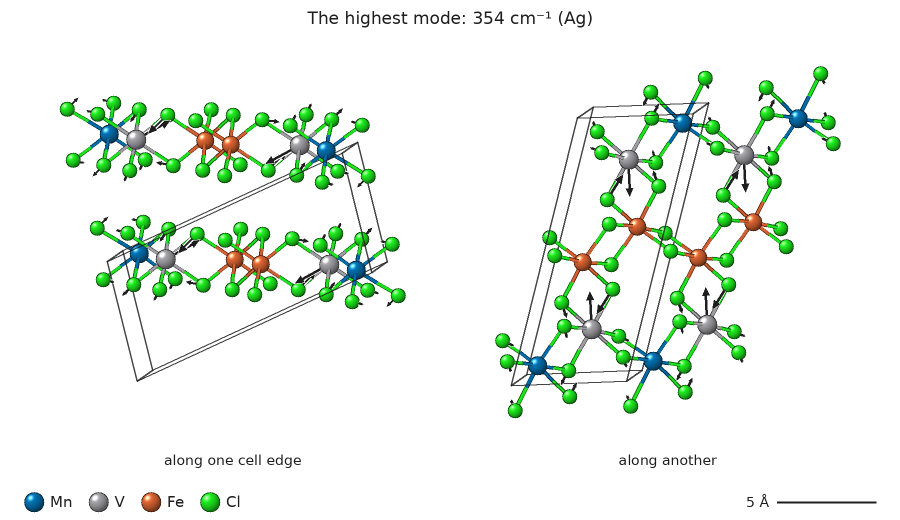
The highest mode of ordering F3-1 (P-1), at 354 cm⁻¹ (Ag). Its kinetic energy and motion: V 55%, Cl 43%; stretches V–Cl. The arrows give the atoms' displacements, much enlarged and seen along two edges of the cell. Those under 15% of the largest are left out.

#### Convergence and error bars

To test the settings, a mode was frozen in, by 0.03 Å for the atom that moves most, in both senses. The table has its normal coordinate Q in Å √amu, and the returned forces projected on it, in eV/(Å √amu). The frequency is 521.47 times the root of (F₋ − F₊)/2Q.

| Mode | k-mesh | Cutoff (eV) | Q | F₊ | F₋ | cm⁻¹ |
| --- | --- | --- | --- | --- | --- | --- |
| 255 cm⁻¹ (Au) | 6×5×2 | 500 | 0.50843 | -0.121901 | 0.121901 | 255.34 |
| 255 cm⁻¹ (Au) | 7×6×3 | 500 | 0.50843 | -0.121901 | 0.121901 | 255.34 |
| 255 cm⁻¹ (Au) | 6×5×2 | 650 | 0.50843 | -0.121928 | 0.121928 | 255.37 |
| 354 cm⁻¹ (Ag) | 6×5×2 | 500 | 0.40930 | -0.195169 | 0.182155 | 354.04 |
| 354 cm⁻¹ (Ag) | 7×6×3 | 500 | 0.40930 | -0.195166 | 0.182157 | 354.04 |
| 354 cm⁻¹ (Ag) | 6×5×2 | 650 | 0.40930 | -0.195159 | 0.182095 | 354.01 |

So the mode at 255 cm⁻¹ (Au) moves by 0.00 for the finer mesh, 0.03 for the higher cutoff, 0.22 for freezing the mode in place of single atoms and 0.04 for the noise in the force constants, which add in quadrature to ±0.3 cm⁻¹.

So the mode at 354 cm⁻¹ (Ag) moves by 0.00 for the finer mesh, 0.03 for the higher cutoff, 0.45 for freezing the mode in place of single atoms and 0.05 for the noise in the force constants, which add in quadrature to ±0.5 cm⁻¹.

The error bars are numerical, and rounded up. They leave out the functional's own error, which is usually the larger, and all effects of temperature.

#### Against the learned potential

The search for structures calculated the same modes in its learned interatomic potential, which is neither PET-MAD nor PET-OMat, and returned the frequencies in the last column.

| Place | DFT (cm⁻¹) | Potential (cm⁻¹) |
| --- | --- | --- |
| 1 | 43 | 41 |
| 2 | 44 | 45 |
| 3 | 49 | 49 |
| 4 | 70 | 70 |
| 5 | 73 | 73 |
| 6 | 91 | 89 |
| 7 | 95 | 93 |
| 8 | 95 | 95 |
| 9 | 102 | 97 |
| 10 | 103 | 100 |
| 11 | 103 | 100 |
| 12 | 106 | 103 |
| 13 | 110 | 109 |
| 14 | 116 | 114 |
| 15 | 118 | 116 |
| 16 | 124 | 122 |
| 17 | 124 | 123 |
| 18 | 129 | 126 |
| 19 | 138 | 139 |
| 20 | 145 | 143 |
| 21 | 146 | 144 |
| 22 | 148 | 149 |
| 23 | 153 | 154 |
| 24 | 161 | 159 |
| 25 | 165 | 164 |
| 26 | 166 | 166 |
| 27 | 173 | 170 |
| 28 | 173 | 171 |
| 29 | 179 | 174 |
| 30 | 180 | 181 |
| 31 | 184 | 184 |
| 32 | 189 | 189 |
| 33 | 201 | 197 |
| 34 | 201 | 199 |
| 35 | 208 | 210 |
| 36 | 214 | 216 |
| 37 | 216 | 217 |
| 38 | 220 | 220 |
| 39 | 221 | 226 |
| 40 | 232 | 230 |
| 41 | 233 | 238 |
| 42 | 234 | 238 |
| 43 | 235 | 241 |
| 44 | 242 | 242 |
| 45 | 248 | 246 |
| 46 | 249 | 253 |
| 47 | 255 | 257 |
| 48 | 257 | 262 |
| 49 | 263 | 268 |
| 50 | 277 | 280 |
| 51 | 280 | 283 |
| 52 | 281 | 286 |
| 53 | 284 | 294 |
| 54 | 291 | 294 |
| 55 | 297 | 296 |
| 56 | 299 | 298 |
| 57 | 306 | 311 |
| 58 | 321 | 331 |
| 59 | 326 | 332 |
| 60 | 333 | 340 |
| 61 | 336 | 341 |
| 62 | 344 | 354 |
| 63 | 354 | 360 |

Paired in order of frequency, the learned potential's 63 optical modes differ from DFT's by 4 cm⁻¹ in root mean square, and by 10 at most. Above 100 cm⁻¹ the potential is 0.0% higher at the median. Its lowest is 41 cm⁻¹ and its highest 360. Each method is on its own relaxed cell.

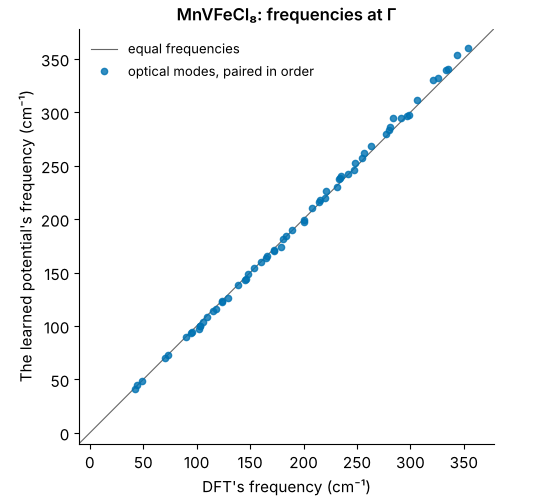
The optical frequencies at Γ of ordering F3-1 (P-1), in the learned potential against DFT, paired in order of frequency and not by symmetry. An imaginary frequency is drawn as negative.

```
Our DFT code, r²SCAN+rVV10+U with spin, the search for a lower electronic state: 44 atoms (P1 at rest), 3×2×2 k-points, 500 eV, 6.4 min on one NVIDIA H100 GPU
Our DFT code, r²SCAN+rVV10+U with spin, a relaxation of the cell and the atoms: 44 atoms (P1 at rest), 5×3×2 k-points, 500 eV, 48 s on one NVIDIA H100 GPU
Our DFT code, r²SCAN+rVV10+U with spin, the forces and stress at rest: 44 atoms (P1 at rest), 5×3×2 k-points, 500 eV, 7 s on one NVIDIA H100 GPU
Our DFT code, r²SCAN+rVV10+U with spin, the forces of a displaced cell: 44 atoms (P1 at rest), 5×3×2 k-points, 500 eV, 10 s (median of 264 runs) on one NVIDIA H100 GPU
Our DFT code, r²SCAN+rVV10+U with spin, the forces of a frozen mode: 44 atoms (P1 at rest), 5×3×2 k-points, 500 eV, 13 s (median of 4 runs) on one NVIDIA H100 GPU
Our DFT code, r²SCAN+rVV10+U with spin, the forces of a frozen mode: 44 atoms (P1 at rest), 7×4×3 k-points, 500 eV, 26 s (median of 4 runs) on one NVIDIA H100 GPU
Our DFT code, r²SCAN+rVV10+U with spin, the forces of a frozen mode: 44 atoms (P1 at rest), 5×3×2 k-points, 650 eV, 16 s (median of 4 runs) on one NVIDIA H100 GPU
Our DFT code, r²SCAN+rVV10+U with spin, the search for a lower electronic state: 22 atoms (P-1 at rest), 3×3×2 k-points, 500 eV, 70 s on one NVIDIA H100 GPU
Our DFT code, r²SCAN+rVV10+U with spin, a relaxation of the cell and the atoms: 22 atoms (P-1 at rest), 6×5×2 k-points, 500 eV, 12 s on one NVIDIA H100 GPU
Our DFT code, r²SCAN+rVV10+U with spin, the forces and stress at rest: 22 atoms (P-1 at rest), 6×5×2 k-points, 500 eV, 4 s on one NVIDIA H100 GPU
Our DFT code, r²SCAN+rVV10+U with spin, the forces of a displaced cell: 22 atoms (P-1 at rest), 6×5×2 k-points, 500 eV, 6 s (median of 66 runs) on one NVIDIA H100 GPU
Our DFT code, r²SCAN+rVV10+U with spin, the forces of a frozen mode: 22 atoms (P-1 at rest), 6×5×2 k-points, 500 eV, 6 s (median of 4 runs) on one NVIDIA H100 GPU
Our DFT code, r²SCAN+rVV10+U with spin, the forces of a frozen mode: 22 atoms (P-1 at rest), 7×6×3 k-points, 500 eV, 8 s (median of 4 runs) on one NVIDIA H100 GPU
Our DFT code, r²SCAN+rVV10+U with spin, the forces of a frozen mode: 22 atoms (P-1 at rest), 6×5×2 k-points, 650 eV, 7 s (median of 4 runs) on one NVIDIA H100 GPU
```

### Limits

Only Γ was calculated, so these modes say nothing of distortions that enlarge the cell. They are harmonic, at 0 K.

## Permittivity and Born charges: polymorph F3 of MnVFeCl8

Polymorph F3 of MnVFeCl8 has several orderings, and each that is calculated stands for those nearest to it. At 300 K, ordering F3-11 (P1) stands for 64% and ordering F3-1 (P-1) stands for 36% of the polymorph.

### Ordering F3-11 (P1)

#### The electrons' response

A steady field polarises the electrons while the nuclei stay where they are. Density-functional perturbation theory gives that response, local fields included, here in HSE06 in our DFT code, starting from a mesh of 3×2×2 k-points. The cell is the one that was relaxed for the vibrations, in r²SCAN+rVV10 with a Hubbard U of 3.98 eV on Fe, 2.82 eV on Mn and 4.14 eV on V, and the axes are its Cartesian ones. The gap in this run is 2.19 eV.

It printed the following, with the sites numbered from 0 in the order Cl1, Cl2, Cl3, Cl4, Cl5, Cl6, Cl7, Cl8, Cl9, Cl10, Cl11, Cl12, Cl13, Cl14, Cl15, Cl16, Cl17, Cl18, Cl19, Cl20, Cl21, Cl22, Cl23, Cl24, Cl25, Cl26, Cl27, Cl28, Cl29, Cl30, Cl31, Cl32, V1, V2, V3, V4, Mn1, Mn2, Mn3, Mn4, Fe1, Fe2, Fe3, Fe4.

```
  ε∞ (high-frequency dielectric tensor):
        3.280628     0.271468     0.200465
        0.271469     3.788899    -0.094414
        0.200490    -0.094406     3.872230
  Born effective charges Z* (e; rows j = field, columns β = displacement):
    site 0:
        -0.90953   -0.09872   -0.29930
        -0.06313   -0.40352    0.19084
        -0.27975    0.20363   -1.80667
    site 1:
        -0.81367   -0.21394   -0.30682
        -0.22017   -1.66872   -0.39521
        -0.28522   -0.39933   -0.79470
    site 2:
        -0.82690   -0.22072   -0.27516
        -0.21263   -1.68113   -0.39167
        -0.25474   -0.40234   -0.76449
    site 3:
        -0.51742   -0.11531    0.19951
        -0.13984   -1.81463    0.21893
         0.23123    0.26392   -0.91086
    site 4:
        -1.03639   -0.40498   -0.52426
        -0.42677   -1.41837   -0.42750
        -0.49957   -0.41141   -0.72371
    site 5:
        -0.92056   -0.10572   -0.24919
        -0.12366   -0.35742    0.22591
        -0.22565    0.21518   -1.67919
    site 6:
        -0.93848   -0.06604   -0.28368
        -0.04081   -0.41044    0.18426
        -0.29749    0.22524   -1.79822
    site 7:
        -0.54167   -0.12848    0.19151
        -0.12589   -1.86677    0.21555
         0.16869    0.19503   -0.88785
    site 8:
        -0.52814   -0.32114    0.38995
        -0.26107   -1.45403    0.37268
         0.33485    0.34070   -0.97495
    site 9:
        -0.54541   -0.32206    0.37422
        -0.35974   -1.63070    0.44761
         0.36089    0.40908   -1.02654
    site 10:
        -0.74818   -0.20150   -0.00133
        -0.18994   -1.10637    0.23865
        -0.01976    0.23999   -1.48667
    site 11:
        -0.95560   -0.19569   -0.36006
        -0.20140   -1.01244    0.01483
        -0.35207   -0.01799   -1.33628
    site 12:
        -0.88456   -0.06458   -0.20396
        -0.06642   -0.38242    0.26894
        -0.19151    0.26455   -1.83253
    site 13:
        -1.07975   -0.38064   -0.57663
        -0.41316   -1.33286   -0.36811
        -0.55655   -0.32229   -0.67995
    site 14:
        -0.82999   -0.21785    0.02677
        -0.20814   -1.11153    0.22615
        -0.02314    0.23174   -1.55912
    site 15:
        -1.07235   -0.20215   -0.38499
        -0.21331   -1.06903    0.02663
        -0.35624    0.00760   -1.35162
    site 16:
        -0.93064   -0.10132   -0.22214
        -0.07747   -0.38498    0.28402
        -0.24345    0.25765   -1.73288
    site 17:
        -0.81675   -0.20513   -0.29299
        -0.21068   -1.66258   -0.38097
        -0.27561   -0.37083   -0.77373
    site 18:
        -0.81807   -0.22046   -0.28530
        -0.22066   -1.66790   -0.40257
        -0.26155   -0.43310   -0.77196
    site 19:
        -0.53039   -0.14656    0.20495
        -0.13152   -1.84816    0.19209
         0.22669    0.19677   -0.89183
    site 20:
        -1.08407   -0.29614   -0.52647
        -0.35961   -1.21867   -0.35326
        -0.52063   -0.25207   -0.67957
    site 21:
        -0.91814   -0.07589   -0.21458
        -0.06655   -0.37689    0.16142
        -0.21423    0.21428   -1.73072
    site 22:
        -0.97942   -0.08201   -0.31156
        -0.05755   -0.39819    0.24788
        -0.29524    0.19224   -1.73629
    site 23:
        -0.52725   -0.11553    0.19090
        -0.12329   -1.82495    0.23415
         0.17500    0.23238   -0.89848
    site 24:
        -0.56239   -0.26251    0.34293
        -0.30619   -1.53018    0.40057
         0.36824    0.42200   -1.02907
    site 25:
        -0.54568   -0.31848    0.39412
        -0.28580   -1.55641    0.35231
         0.33461    0.37949   -0.95291
    site 26:
        -0.74909   -0.19182   -0.00278
        -0.18546   -1.09136    0.23693
        -0.01569    0.26413   -1.50661
    site 27:
        -0.94797   -0.19428   -0.35618
        -0.20117   -1.02355    0.01207
        -0.35190   -0.01760   -1.32453
    site 28:
        -0.90439   -0.09823   -0.26604
        -0.07347   -0.40355    0.23588
        -0.22185    0.22103   -1.84141
    site 29:
        -1.04470   -0.41354   -0.51976
        -0.42627   -1.41635   -0.43856
        -0.48847   -0.42515   -0.72356
    site 30:
        -0.83669   -0.22763    0.03082
        -0.21357   -1.12622    0.22797
        -0.01838    0.20728   -1.53146
    site 31:
        -1.07426   -0.19993   -0.39150
        -0.21473   -1.07039    0.02063
        -0.35485    0.01012   -1.37777
    site 32:
         2.04847    0.30885    0.34811
         0.12416    3.57464   -0.05235
         0.24555   -0.11100    3.58062
    site 33:
         2.50246    0.77155    0.44077
         0.78875    3.06364   -0.33859
         0.37461   -0.18348    3.48736
    site 34:
         2.00605    0.26188    0.37565
         0.12443    3.49751   -0.02061
         0.24927   -0.10879    3.62220
    site 35:
         2.52200    0.71069    0.49514
         0.79473    3.07904   -0.29552
         0.46838   -0.41406    3.38275
    site 36:
         1.85899    0.55853    0.25112
         0.73253    2.48882   -0.24463
         0.27560   -0.18586    2.48635
    site 37:
         1.85847    0.52240    0.28049
         0.70058    2.45424   -0.24003
         0.31165   -0.15228    2.56686
    site 38:
         1.86948    0.57172    0.25370
         0.74012    2.50786   -0.22971
         0.28996   -0.14092    2.47193
    site 39:
         1.85132    0.51127    0.28125
         0.69599    2.44735   -0.25577
         0.30027   -0.19562    2.58924
    site 40:
         2.29439    0.25348    0.51648
         0.06964    3.56935   -0.05095
         0.49198   -0.15031    3.94339
    site 41:
         2.54920    0.81766    0.41042
         0.75448    3.53035   -0.10997
         0.46472   -0.21148    3.54365
    site 42:
         2.39533    0.30159    0.45897
         0.08692    3.63736   -0.11191
         0.46720   -0.09763    3.84441
    site 43:
         2.66232    0.81936    0.39689
         0.80775    3.47057   -0.12902
         0.46414   -0.19052    3.59739
  Z* charge neutrality: 2.365e-4 e pre-enforcement
```

The principal values of the electronic permittivity ε∞ are 3.099, 3.905 and 3.937, with a mean of 3.647. Their square roots, 1.761, 1.976 and 1.984, are the refractive indices well below the gap and above the vibrations.

The log of the vibrations tells of the spins and the U.

With spin, this code has no perturbation theory for an electric field in r²SCAN, so that is in the hybrid HSE06, without a U, on the same structure and in the same spin order.

#### Born charges

A Born charge Z*(αβ) is the dipole along α that appears for each Å that the atom moves along β, which is also the force along β in a field along α. The charges have to sum to zero over the cell. Our DFT code's raw ones missed that by 0.00024 e, which it took off itself. The printed tensors come to the following in e, for one atom of each site:

| Site | Atoms | Mean | Principal values of the symmetric part |
| --- | --- | --- | --- |
| Cl1 | 1 | -1.040 | -1.91 -0.86 -0.35 |
| Cl2 | 1 | -1.092 | -1.91 -0.88 -0.49 |
| Cl3 | 1 | -1.091 | -1.91 -0.86 -0.50 |
| Cl4 | 1 | -1.081 | -1.90 -0.92 -0.42 |
| Cl5 | 1 | -1.059 | -2.00 -0.84 -0.33 |
| Cl6 | 1 | -0.986 | -1.77 -0.90 -0.28 |
| Cl7 | 1 | -1.049 | -1.91 -0.87 -0.36 |
| Cl8 | 1 | -1.099 | -1.93 -0.91 -0.46 |
| Cl9 | 1 | -0.986 | -1.79 -0.85 -0.32 |
| Cl10 | 1 | -1.068 | -2.01 -0.86 -0.34 |
| Cl11 | 1 | -1.114 | -1.61 -1.08 -0.65 |
| Cl12 | 1 | -1.101 | -1.57 -1.08 -0.66 |
| Cl13 | 1 | -1.033 | -1.91 -0.87 -0.32 |
| Cl14 | 1 | -1.031 | -1.94 -0.88 -0.28 |
| Cl15 | 1 | -1.167 | -1.66 -1.14 -0.70 |
| Cl16 | 1 | -1.164 | -1.63 -1.14 -0.72 |
| Cl17 | 1 | -1.016 | -1.84 -0.91 -0.30 |
| Cl18 | 1 | -1.084 | -1.88 -0.88 -0.49 |
| Cl19 | 1 | -1.086 | -1.92 -0.85 -0.49 |
| Cl20 | 1 | -1.090 | -1.91 -0.93 -0.43 |
| Cl21 | 1 | -0.994 | -1.79 -0.88 -0.31 |
| Cl22 | 1 | -1.009 | -1.80 -0.89 -0.33 |
| Cl23 | 1 | -1.038 | -1.87 -0.91 -0.34 |
| Cl24 | 1 | -1.084 | -1.90 -0.90 -0.45 |
| Cl25 | 1 | -1.041 | -1.90 -0.86 -0.37 |
| Cl26 | 1 | -1.018 | -1.87 -0.86 -0.33 |
| Cl27 | 1 | -1.116 | -1.63 -1.07 -0.65 |
| Cl28 | 1 | -1.099 | -1.56 -1.08 -0.66 |
| Cl29 | 1 | -1.050 | -1.93 -0.88 -0.34 |
| Cl30 | 1 | -1.062 | -2.01 -0.83 -0.34 |
| Cl31 | 1 | -1.165 | -1.64 -1.15 -0.70 |
| Cl32 | 1 | -1.174 | -1.65 -1.15 -0.73 |
| V1 | 1 | 3.068 | 1.96 3.58 3.66 |
| V2 | 1 | 3.018 | 1.81 3.60 3.64 |
| V3 | 1 | 3.042 | 1.92 3.52 3.69 |
| V4 | 1 | 2.995 | 1.78 3.59 3.62 |
| Mn1 | 1 | 2.278 | 1.35 2.58 2.90 |
| Mn2 | 1 | 2.293 | 1.37 2.67 2.84 |
| Mn3 | 1 | 2.283 | 1.36 2.57 2.92 |
| Mn4 | 1 | 2.296 | 1.37 2.69 2.83 |
| Fe1 | 1 | 3.269 | 2.13 3.59 4.09 |
| Fe2 | 1 | 3.208 | 1.98 3.66 3.98 |
| Fe3 | 1 | 3.292 | 2.23 3.66 3.99 |
| Fe4 | 1 | 3.243 | 2.03 3.70 4.00 |

The mean Born charges are -1.07 on Cl (nominally -1), +3.03 on V (nominally +4), +2.29 on Mn (nominally +2) and +3.25 on Fe (nominally +2). A Born charge differs from the ion's own charge because electrons shift along the bonds as their lengths change. The nominal charges are only those assumed for the formula, and needn't be the ions' own.

#### The lattice's part

In a slow field the ions move too, along the modes that were calculated for the vibrations at Γ. A mode with the mass-weighted eigenvector e has the dipole p(α) = Σ Z*(αβ) e(β)/√m, summed over the atoms, and adds 4π(e²/4πε₀) p(α) p(β)/(V ω²) to the permittivity, where e²/4πε₀ = 14.400 eV Å.

For the mode that adds most, at 252 cm⁻¹ (A), |p|² is 0.94991 e²/amu, ω² is 0.23424 eV/Å²/amu and V is 1027.88 Å³. So it adds 4π × 14.400 × 0.94991/(1027.88 × 0.23424) = 0.714 to the trace, or 0.238 to the mean. All the real modes that carry a dipole follow.

| cm⁻¹ | Symmetry | Dipole p (e/√amu) | Δε xx | yy | zz | yz | xz | xy | Mean |
| --- | --- | --- | --- | --- | --- | --- | --- | --- | --- |
| 41.8 | A | -0.0051 -0.0108 -0.0035 | 0.001 | 0.003 | 0.000 | 0.001 | 0.000 | 0.002 | 0.001 |
| 44.2 | A | -0.0212 0.0171 0.0157 | 0.011 | 0.007 | 0.006 | 0.007 | -0.008 | -0.009 | 0.008 |
| 47.4 | A | 0.0027 -0.0002 -0.0009 | 0.000 | 0.000 | 0.000 | 0.000 | 0.000 | 0.000 | 0.000 |
| 47.9 | A | -0.0154 -0.0024 0.0018 | 0.005 | 0.000 | 0.000 | 0.000 | -0.001 | 0.001 | 0.002 |
| 49.1 | A | -0.0089 -0.0021 0.0006 | 0.002 | 0.000 | 0.000 | 0.000 | 0.000 | 0.000 | 0.001 |
| 61.3 | A | -0.0007 -0.0088 -0.0027 | 0.000 | 0.001 | 0.000 | 0.000 | 0.000 | 0.000 | 0.000 |
| 61.9 | A | -0.0121 -0.0011 -0.0005 | 0.002 | 0.000 | 0.000 | 0.000 | 0.000 | 0.000 | 0.001 |
| 64.8 | A | 0.0001 -0.0024 0.0024 | 0.000 | 0.000 | 0.000 | 0.000 | 0.000 | 0.000 | 0.000 |
| 65.9 | A | 0.0199 0.0147 0.0217 | 0.004 | 0.002 | 0.005 | 0.004 | 0.005 | 0.003 | 0.004 |
| 68.5 | A | -0.0186 -0.0138 -0.0053 | 0.004 | 0.002 | 0.000 | 0.001 | 0.001 | 0.003 | 0.002 |
| 72.3 | A | -0.0113 0.0000 -0.0091 | 0.001 | 0.000 | 0.001 | 0.000 | 0.001 | 0.000 | 0.001 |
| 72.9 | A | 0.0026 0.0027 0.0017 | 0.000 | 0.000 | 0.000 | 0.000 | 0.000 | 0.000 | 0.000 |
| 75.8 | A | -0.0124 -0.0014 -0.0108 | 0.001 | 0.000 | 0.001 | 0.000 | 0.001 | 0.000 | 0.001 |
| 79.9 | A | 0.0073 -0.0032 0.0014 | 0.000 | 0.000 | 0.000 | 0.000 | 0.000 | 0.000 | 0.000 |
| 83.8 | A | 0.0150 -0.0096 0.0174 | 0.002 | 0.001 | 0.002 | -0.001 | 0.002 | -0.001 | 0.001 |
| 88.1 | A | 0.0706 0.0153 -0.0257 | 0.031 | 0.001 | 0.004 | -0.002 | -0.011 | 0.007 | 0.012 |
| 93.9 | A | 0.0038 -0.0178 0.0133 | 0.000 | 0.002 | 0.001 | -0.001 | 0.000 | 0.000 | 0.001 |
| 95.3 | A | 0.0031 -0.0145 0.0075 | 0.000 | 0.001 | 0.000 | -0.001 | 0.000 | 0.000 | 0.000 |
| 96.4 | A | 0.0201 -0.0053 0.0519 | 0.002 | 0.000 | 0.014 | -0.001 | 0.005 | -0.001 | 0.005 |
| 97.2 | A | 0.0166 0.0094 0.0640 | 0.001 | 0.000 | 0.021 | 0.003 | 0.005 | 0.001 | 0.008 |
| 99.2 | A | -0.0087 0.0463 -0.1087 | 0.000 | 0.010 | 0.057 | -0.024 | 0.005 | -0.002 | 0.023 |
| 101.8 | A | -0.0393 -0.0081 -0.0944 | 0.007 | 0.000 | 0.041 | 0.004 | 0.017 | 0.001 | 0.016 |
| 102.9 | A | 0.0000 0.0084 -0.0040 | 0.000 | 0.000 | 0.000 | 0.000 | 0.000 | 0.000 | 0.000 |
| 103.3 | A | 0.0100 -0.0024 0.0440 | 0.000 | 0.000 | 0.009 | 0.000 | 0.002 | 0.000 | 0.003 |
| 105.2 | A | 0.0314 -0.0216 0.0125 | 0.004 | 0.002 | 0.001 | -0.001 | 0.002 | -0.003 | 0.002 |
| 106.0 | A | 0.0021 -0.0022 0.0259 | 0.000 | 0.000 | 0.003 | 0.000 | 0.000 | 0.000 | 0.001 |
| 108.1 | A | -0.0008 -0.0357 0.0351 | 0.000 | 0.005 | 0.005 | -0.005 | 0.000 | 0.000 | 0.003 |
| 109.6 | A | 0.0011 0.0226 -0.0651 | 0.000 | 0.002 | 0.017 | -0.006 | 0.000 | 0.000 | 0.006 |
| 111.1 | A | 0.0371 -0.0143 0.0544 | 0.005 | 0.001 | 0.011 | -0.003 | 0.008 | -0.002 | 0.006 |
| 112.6 | A | 0.0246 -0.0071 -0.0114 | 0.002 | 0.000 | 0.000 | 0.000 | -0.001 | -0.001 | 0.001 |
| 112.9 | A | -0.0160 -0.0154 -0.0967 | 0.001 | 0.001 | 0.035 | 0.006 | 0.006 | 0.001 | 0.012 |
| 115.1 | A | 0.0087 -0.0044 -0.0039 | 0.000 | 0.000 | 0.000 | 0.000 | 0.000 | 0.000 | 0.000 |
| 117.6 | A | 0.0369 0.0018 0.0689 | 0.005 | 0.000 | 0.016 | 0.000 | 0.009 | 0.000 | 0.007 |
| 122.7 | A | 0.0125 0.0048 0.0617 | 0.000 | 0.000 | 0.012 | 0.001 | 0.002 | 0.000 | 0.004 |
| 123.6 | A | -0.0165 0.0090 -0.0356 | 0.001 | 0.000 | 0.004 | -0.001 | 0.002 | 0.000 | 0.002 |
| 124.3 | A | 0.0161 0.1432 -0.1045 | 0.001 | 0.064 | 0.034 | -0.046 | -0.005 | 0.007 | 0.033 |
| 126.0 | A | 0.0490 0.1069 0.0232 | 0.007 | 0.034 | 0.002 | 0.007 | 0.003 | 0.016 | 0.014 |
| 126.4 | A | -0.0422 -0.1027 0.0140 | 0.005 | 0.032 | 0.001 | -0.004 | -0.002 | 0.013 | 0.013 |
| 126.7 | A | 0.0088 -0.0661 0.0828 | 0.000 | 0.013 | 0.020 | -0.016 | 0.002 | -0.002 | 0.011 |
| 130.7 | A | 0.0918 -0.0541 0.3956 | 0.024 | 0.008 | 0.439 | -0.060 | 0.102 | -0.014 | 0.157 |
| 133.8 | A | -0.1920 -0.2057 -0.1238 | 0.098 | 0.113 | 0.041 | 0.068 | 0.064 | 0.106 | 0.084 |
| 134.7 | A | -0.0148 -0.1156 0.1497 | 0.001 | 0.035 | 0.059 | -0.046 | -0.006 | 0.005 | 0.032 |
| 138.5 | A | -0.0264 -0.0294 -0.0231 | 0.002 | 0.002 | 0.001 | 0.002 | 0.002 | 0.002 | 0.002 |
| 144.3 | A | 0.0246 0.0587 -0.0406 | 0.001 | 0.008 | 0.004 | -0.005 | -0.002 | 0.003 | 0.004 |
| 145.5 | A | 0.0470 0.0108 0.0831 | 0.005 | 0.000 | 0.016 | 0.002 | 0.009 | 0.001 | 0.007 |
| 147.6 | A | -0.0136 0.0050 -0.0251 | 0.000 | 0.000 | 0.001 | 0.000 | 0.001 | 0.000 | 0.001 |
| 148.2 | A | -0.1062 -0.2191 -0.0225 | 0.025 | 0.105 | 0.001 | 0.011 | 0.005 | 0.051 | 0.043 |
| 149.7 | A | -0.1205 -0.2604 0.0518 | 0.031 | 0.145 | 0.006 | -0.029 | -0.013 | 0.067 | 0.061 |
| 151.4 | A | 0.1830 0.2455 0.0167 | 0.070 | 0.126 | 0.001 | 0.009 | 0.006 | 0.094 | 0.065 |
| 157.3 | A | -0.0256 -0.0136 -0.0668 | 0.001 | 0.000 | 0.009 | 0.002 | 0.003 | 0.001 | 0.003 |
| 158.6 | A | 0.0402 0.0151 0.1004 | 0.003 | 0.000 | 0.019 | 0.003 | 0.008 | 0.001 | 0.008 |
| 159.1 | A | -0.1198 0.0077 -0.3691 | 0.027 | 0.000 | 0.258 | -0.005 | 0.084 | -0.002 | 0.095 |
| 163.7 | A | 0.0786 0.1856 -0.0767 | 0.011 | 0.062 | 0.011 | -0.025 | -0.011 | 0.026 | 0.028 |
| 164.6 | A | 0.0847 0.1881 -0.0532 | 0.013 | 0.062 | 0.005 | -0.018 | -0.008 | 0.028 | 0.027 |
| 165.9 | A | 0.0548 0.0599 -0.0330 | 0.005 | 0.006 | 0.002 | -0.003 | -0.003 | 0.006 | 0.004 |
| 167.0 | A | -0.0390 -0.0296 -0.0599 | 0.003 | 0.002 | 0.006 | 0.003 | 0.004 | 0.002 | 0.003 |
| 168.0 | A | 0.0886 0.0837 0.0598 | 0.013 | 0.012 | 0.006 | 0.008 | 0.009 | 0.013 | 0.010 |
| 170.6 | A | -0.0255 -0.0081 0.0000 | 0.001 | 0.000 | 0.000 | 0.000 | 0.000 | 0.000 | 0.000 |
| 170.7 | A | 0.0004 -0.0070 0.0368 | 0.000 | 0.000 | 0.002 | 0.000 | 0.000 | 0.000 | 0.001 |
| 173.2 | A | -0.0083 0.0931 -0.1014 | 0.000 | 0.014 | 0.016 | -0.015 | 0.001 | -0.001 | 0.010 |
| 177.2 | A | -0.0260 0.0146 -0.1267 | 0.001 | 0.000 | 0.024 | -0.003 | 0.005 | -0.001 | 0.009 |
| 179.9 | A | -0.0003 0.0056 -0.0164 | 0.000 | 0.000 | 0.000 | 0.000 | 0.000 | 0.000 | 0.000 |
| 180.6 | A | -0.1463 0.0366 -0.3913 | 0.031 | 0.002 | 0.225 | -0.021 | 0.084 | -0.008 | 0.086 |
| 182.2 | A | 0.0454 -0.0521 0.2128 | 0.003 | 0.004 | 0.065 | -0.016 | 0.014 | -0.003 | 0.024 |
| 186.0 | A | -0.1753 -0.2634 0.0302 | 0.043 | 0.096 | 0.001 | -0.011 | -0.007 | 0.064 | 0.047 |
| 188.5 | A | 0.2646 0.3439 0.1217 | 0.094 | 0.159 | 0.020 | 0.056 | 0.043 | 0.123 | 0.091 |
| 193.0 | A | -0.0335 -0.0326 0.0130 | 0.001 | 0.001 | 0.000 | -0.001 | -0.001 | 0.001 | 0.001 |
| 197.4 | A | -0.1020 -0.1438 -0.1043 | 0.013 | 0.025 | 0.013 | 0.018 | 0.013 | 0.018 | 0.017 |
| 199.3 | A | 0.0895 -0.0520 0.3062 | 0.010 | 0.003 | 0.113 | -0.019 | 0.033 | -0.006 | 0.042 |
| 202.5 | A | 0.1161 0.1265 0.1462 | 0.016 | 0.019 | 0.025 | 0.022 | 0.020 | 0.017 | 0.020 |
| 203.2 | A | 0.0908 0.0721 0.1124 | 0.010 | 0.006 | 0.015 | 0.009 | 0.012 | 0.008 | 0.010 |
| 205.0 | A | 0.0202 -0.0124 0.0938 | 0.000 | 0.000 | 0.010 | -0.001 | 0.002 | 0.000 | 0.004 |
| 208.1 | A | 0.0717 -0.3068 0.6045 | 0.006 | 0.104 | 0.404 | -0.205 | 0.048 | -0.024 | 0.171 |
| 209.5 | A | -0.0283 0.0652 -0.2872 | 0.001 | 0.005 | 0.090 | -0.020 | 0.009 | -0.002 | 0.032 |
| 214.1 | A | 0.2400 0.2030 0.4735 | 0.060 | 0.043 | 0.234 | 0.100 | 0.119 | 0.051 | 0.112 |
| 217.8 | A | 0.1517 0.3620 0.0445 | 0.023 | 0.132 | 0.002 | 0.016 | 0.007 | 0.055 | 0.052 |
| 218.5 | A | 0.0434 0.0735 -0.0039 | 0.002 | 0.005 | 0.000 | 0.000 | 0.000 | 0.003 | 0.002 |
| 220.0 | A | 0.0490 0.1558 0.0218 | 0.002 | 0.024 | 0.000 | 0.003 | 0.001 | 0.008 | 0.009 |
| 221.9 | A | 0.0381 0.1550 -0.0966 | 0.001 | 0.023 | 0.009 | -0.015 | -0.004 | 0.006 | 0.011 |
| 222.7 | A | 0.1112 0.3188 -0.0138 | 0.012 | 0.098 | 0.000 | -0.004 | -0.001 | 0.034 | 0.037 |
| 224.3 | A | 0.0013 0.2595 -0.3109 | 0.000 | 0.064 | 0.092 | -0.077 | 0.000 | 0.000 | 0.052 |
| 226.7 | A | 0.1422 0.2177 0.0127 | 0.019 | 0.044 | 0.000 | 0.003 | 0.002 | 0.029 | 0.021 |
| 228.8 | A | 0.0603 0.1249 0.0279 | 0.003 | 0.014 | 0.001 | 0.003 | 0.002 | 0.007 | 0.006 |
| 230.4 | A | 0.1460 0.2508 -0.0078 | 0.019 | 0.057 | 0.000 | -0.002 | -0.001 | 0.033 | 0.025 |
| 232.5 | A | -0.0966 -0.1474 -0.2704 | 0.008 | 0.019 | 0.065 | 0.035 | 0.023 | 0.013 | 0.031 |
| 233.5 | A | 0.0515 -0.1670 0.1862 | 0.002 | 0.024 | 0.030 | -0.027 | 0.008 | -0.008 | 0.019 |
| 234.6 | A | -0.0032 0.1001 -0.0995 | 0.000 | 0.009 | 0.009 | -0.009 | 0.000 | 0.000 | 0.006 |
| 237.5 | A | 0.0353 0.0594 0.2199 | 0.001 | 0.003 | 0.041 | 0.011 | 0.007 | 0.002 | 0.015 |
| 239.7 | A | -0.0253 -0.0452 0.0600 | 0.001 | 0.002 | 0.003 | -0.002 | -0.001 | 0.001 | 0.002 |
| 240.8 | A | -0.2418 -0.0167 0.0864 | 0.048 | 0.000 | 0.006 | -0.001 | -0.017 | 0.003 | 0.018 |
| 243.5 | A | -0.1907 -0.4561 -0.1427 | 0.029 | 0.168 | 0.016 | 0.053 | 0.022 | 0.070 | 0.071 |
| 247.9 | A | 0.3599 0.3400 0.4754 | 0.101 | 0.090 | 0.176 | 0.126 | 0.133 | 0.095 | 0.122 |
| 252.4 | A | -0.2440 -0.8681 0.3698 | 0.045 | 0.566 | 0.103 | -0.241 | -0.068 | 0.159 | 0.238 |
| 252.9 | A | 0.1422 -0.1302 0.6527 | 0.015 | 0.013 | 0.319 | -0.064 | 0.069 | -0.014 | 0.116 |
| 254.1 | A | -0.1710 0.0934 -0.6958 | 0.022 | 0.006 | 0.359 | -0.048 | 0.088 | -0.012 | 0.129 |
| 255.0 | A | -0.0227 0.0266 -0.1166 | 0.000 | 0.001 | 0.010 | -0.002 | 0.002 | 0.000 | 0.004 |
| 256.4 | A | -0.0612 -0.1564 0.0224 | 0.003 | 0.018 | 0.000 | -0.003 | -0.001 | 0.007 | 0.007 |
| 260.6 | A | -0.2328 -0.4905 0.0116 | 0.038 | 0.170 | 0.000 | -0.004 | -0.002 | 0.080 | 0.069 |
| 263.1 | A | -0.2173 -0.1951 -0.2739 | 0.033 | 0.026 | 0.052 | 0.037 | 0.041 | 0.029 | 0.037 |
| 271.4 | A | -0.1037 0.0641 -0.1732 | 0.007 | 0.003 | 0.019 | -0.007 | 0.012 | -0.004 | 0.010 |
| 273.0 | A | 0.0677 -0.0667 -0.0928 | 0.003 | 0.003 | 0.006 | 0.004 | -0.004 | -0.003 | 0.004 |
| 273.3 | A | 0.0037 0.0632 -0.0870 | 0.000 | 0.003 | 0.005 | -0.004 | 0.000 | 0.000 | 0.002 |
| 275.6 | A | -0.0465 -0.0303 0.0957 | 0.001 | 0.001 | 0.006 | -0.002 | -0.003 | 0.001 | 0.003 |
| 277.6 | A | -0.0634 -0.1041 -0.0180 | 0.002 | 0.007 | 0.000 | 0.001 | 0.001 | 0.004 | 0.003 |
| 278.5 | A | -0.1963 -0.0927 0.1616 | 0.024 | 0.005 | 0.016 | -0.009 | -0.020 | 0.011 | 0.015 |
| 280.4 | A | -0.0405 0.0035 -0.0068 | 0.001 | 0.000 | 0.000 | 0.000 | 0.000 | 0.000 | 0.000 |
| 281.8 | A | 0.0047 0.0718 -0.0032 | 0.000 | 0.003 | 0.000 | 0.000 | 0.000 | 0.000 | 0.001 |
| 282.9 | A | -0.1354 -0.0545 -0.0332 | 0.011 | 0.002 | 0.001 | 0.001 | 0.003 | 0.004 | 0.004 |
| 283.2 | A | -0.1115 -0.1332 0.1112 | 0.007 | 0.011 | 0.007 | -0.009 | -0.007 | 0.009 | 0.008 |
| 286.6 | A | 0.0915 0.0596 -0.0514 | 0.005 | 0.002 | 0.002 | -0.002 | -0.003 | 0.003 | 0.003 |
| 288.2 | A | -0.1959 -0.2844 0.1235 | 0.022 | 0.047 | 0.009 | -0.020 | -0.014 | 0.032 | 0.026 |
| 292.1 | A | 0.3031 -0.0695 0.2401 | 0.052 | 0.003 | 0.032 | -0.009 | 0.041 | -0.012 | 0.029 |
| 296.5 | A | -0.1145 0.0332 -0.4678 | 0.007 | 0.001 | 0.119 | -0.008 | 0.029 | -0.002 | 0.042 |
| 301.7 | A | 0.1136 0.6057 0.2753 | 0.007 | 0.193 | 0.040 | 0.088 | 0.016 | 0.036 | 0.080 |
| 303.6 | A | -0.0612 -0.0480 -0.0373 | 0.002 | 0.001 | 0.001 | 0.001 | 0.001 | 0.002 | 0.001 |
| 307.2 | A | -0.1972 -0.0439 0.1500 | 0.020 | 0.001 | 0.011 | -0.003 | -0.015 | 0.004 | 0.011 |
| 310.0 | A | -0.1686 0.1583 -0.1104 | 0.014 | 0.012 | 0.006 | -0.009 | 0.009 | -0.013 | 0.011 |
| 312.5 | A | 0.2460 -0.1397 -0.1257 | 0.030 | 0.010 | 0.008 | 0.009 | -0.015 | -0.017 | 0.016 |
| 318.6 | A | 0.0387 0.0320 -0.0836 | 0.001 | 0.000 | 0.003 | -0.001 | -0.002 | 0.001 | 0.001 |
| 319.3 | A | -0.2218 0.0289 0.0143 | 0.023 | 0.000 | 0.000 | 0.000 | -0.001 | -0.003 | 0.008 |
| 328.2 | A | -0.0840 0.1651 -0.2818 | 0.003 | 0.012 | 0.035 | -0.021 | 0.011 | -0.006 | 0.017 |
| 332.7 | A | 0.1195 -0.6793 0.0465 | 0.006 | 0.200 | 0.001 | -0.014 | 0.002 | -0.035 | 0.069 |
| 333.8 | A | -0.2779 -0.1114 0.0161 | 0.033 | 0.005 | 0.000 | -0.001 | -0.002 | 0.013 | 0.013 |
| 339.6 | A | -0.0057 -0.2372 -0.3621 | 0.000 | 0.023 | 0.054 | 0.036 | 0.001 | 0.001 | 0.026 |
| 343.2 | A | 0.1616 -0.1777 -0.0664 | 0.011 | 0.013 | 0.002 | 0.005 | -0.004 | -0.012 | 0.008 |
| 345.3 | A | -0.2987 -0.0183 -0.1568 | 0.036 | 0.000 | 0.010 | 0.001 | 0.019 | 0.002 | 0.015 |
| 350.4 | A | 0.5603 -0.0783 -0.4056 | 0.122 | 0.002 | 0.064 | 0.012 | -0.089 | -0.017 | 0.063 |
| 355.7 | A | 0.1948 -0.0364 -0.0741 | 0.014 | 0.001 | 0.002 | 0.001 | -0.005 | -0.003 | 0.006 |
| 358.3 | A | -0.2187 0.1367 -0.1235 | 0.018 | 0.007 | 0.006 | -0.006 | 0.010 | -0.011 | 0.010 |

With ε∞, the static permittivity is:

```
 4.922   1.518   1.179
 1.518   7.292  -0.546
 1.179  -0.546   8.099
```

Its principal values are 3.79, 8.03 and 8.49, with a mean of 6.77, of which the lattice gives 46%. It is the value at fixed cell shape, harmonic and at 0 K.

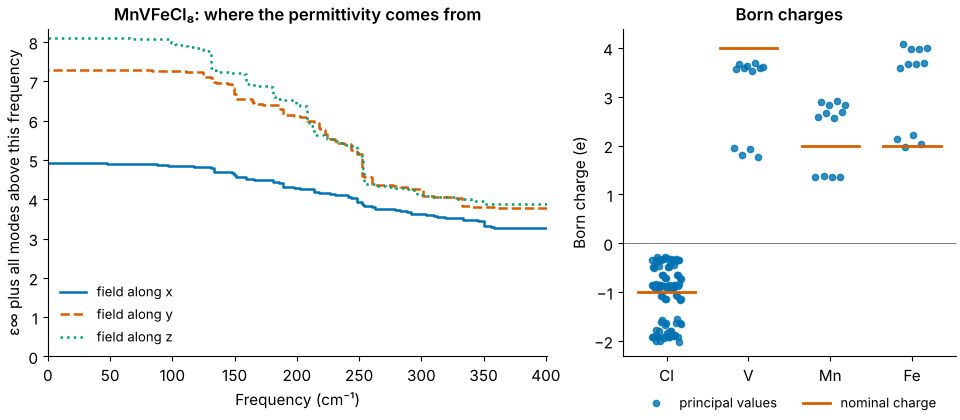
Left: the diagonal entries of the permittivity of ordering F3-11 (P1), as ε∞ plus what each real polar mode adds, summed from the highest mode down, so that they reach the static values at zero frequency. Right: the three principal values of the Born charge of each site, by element.

#### Longitudinal modes

A long longitudinal wave of polarisation carries its own field, which stiffens it. For a wave along the unit vector q, the dynamical matrix gains 4π(e²/4πε₀) (q·p)(q·p)′/(V q·ε∞·q) between any two polar modes. The table has the polar modes' frequencies in cm⁻¹, in order, without that field and for waves along each axis. A row needn't be one mode throughout, since the field mixes them.

| No field | q along x | q along y | q along z |
| --- | --- | --- | --- |
| 41.8 | 41.8 | 41.8 | 41.8 |
| 44.2 | 44.2 | 44.2 | 44.2 |
| 47.4 | 47.4 | 47.4 | 47.4 |
| 47.9 | 47.9 | 47.9 | 47.9 |
| 49.1 | 49.1 | 49.1 | 49.1 |
| 61.3 | 61.3 | 61.3 | 61.3 |
| 61.9 | 61.9 | 61.9 | 61.9 |
| 64.8 | 64.8 | 64.8 | 64.8 |
| 65.9 | 66.0 | 66.0 | 66.0 |
| 68.5 | 68.5 | 68.5 | 68.5 |
| 72.3 | 72.3 | 72.3 | 72.3 |
| 72.9 | 72.9 | 72.9 | 72.9 |
| 75.8 | 75.8 | 75.8 | 75.8 |
| 79.9 | 80.0 | 79.9 | 79.9 |
| 83.8 | 83.8 | 83.8 | 83.8 |
| 88.1 | 88.3 | 88.1 | 88.1 |
| 93.9 | 93.9 | 93.9 | 93.9 |
| 95.3 | 95.3 | 95.3 | 95.3 |
| 96.4 | 96.4 | 96.4 | 96.5 |
| 97.2 | 97.2 | 97.2 | 97.3 |
| 99.2 | 99.2 | 99.3 | 99.5 |
| 101.8 | 101.8 | 101.8 | 102.0 |
| 102.9 | 102.9 | 102.9 | 102.9 |
| 103.3 | 103.3 | 103.3 | 103.4 |
| 105.2 | 105.3 | 105.2 | 105.2 |
| 106.0 | 106.0 | 106.0 | 106.0 |
| 108.1 | 108.1 | 108.1 | 108.1 |
| 109.6 | 109.6 | 109.6 | 109.6 |
| 111.1 | 111.1 | 111.1 | 111.1 |
| 112.6 | 112.6 | 112.6 | 112.6 |
| 112.9 | 112.9 | 112.9 | 113.1 |
| 115.1 | 115.1 | 115.1 | 115.1 |
| 117.6 | 117.7 | 117.6 | 117.7 |
| 122.7 | 122.8 | 122.7 | 122.8 |
| 123.6 | 123.7 | 123.7 | 123.7 |
| 124.3 | 124.3 | 124.6 | 124.4 |
| 126.0 | 126.1 | 126.1 | 126.0 |
| 126.4 | 126.4 | 126.6 | 126.4 |
| 126.7 | 126.7 | 127.0 | 126.8 |
| 130.7 | 130.9 | 130.7 | 132.8 |
| 133.8 | 134.7 | 134.3 | 134.2 |
| 134.7 | 135.0 | 135.3 | 136.1 |
| 138.5 | 138.5 | 138.5 | 138.5 |
| 144.3 | 144.3 | 144.4 | 144.4 |
| 145.5 | 145.6 | 145.5 | 145.7 |
| 147.6 | 147.6 | 147.6 | 147.6 |
| 148.2 | 148.4 | 148.6 | 148.2 |
| 149.7 | 150.0 | 150.4 | 149.7 |
| 151.4 | 152.6 | 153.5 | 151.4 |
| 157.3 | 157.3 | 157.3 | 157.3 |
| 158.6 | 158.6 | 158.6 | 158.6 |
| 159.1 | 159.5 | 159.1 | 161.3 |
| 163.7 | 163.8 | 164.0 | 163.8 |
| 164.6 | 164.9 | 165.5 | 164.7 |
| 165.9 | 166.0 | 166.1 | 165.9 |
| 167.0 | 167.1 | 167.0 | 167.1 |
| 168.0 | 168.3 | 168.2 | 168.1 |
| 170.6 | 170.6 | 170.6 | 170.6 |
| 170.7 | 170.7 | 170.7 | 170.7 |
| 173.2 | 173.2 | 173.4 | 173.3 |
| 177.2 | 177.2 | 177.2 | 177.3 |
| 179.9 | 179.9 | 179.9 | 179.9 |
| 180.6 | 181.1 | 180.7 | 181.7 |
| 182.2 | 182.3 | 182.3 | 183.8 |
| 186.0 | 186.4 | 186.5 | 186.0 |
| 188.5 | 190.6 | 190.6 | 188.8 |
| 193.0 | 193.0 | 193.0 | 193.0 |
| 197.4 | 197.6 | 197.7 | 197.4 |
| 199.3 | 199.5 | 199.3 | 200.0 |
| 202.5 | 202.8 | 202.7 | 202.7 |
| 203.2 | 203.5 | 203.2 | 203.3 |
| 205.0 | 205.0 | 205.0 | 205.0 |
| 208.1 | 208.2 | 209.0 | 209.2 |
| 209.5 | 209.5 | 209.6 | 211.6 |
| 214.1 | 215.2 | 214.4 | 217.7 |
| 217.8 | 218.3 | 218.5 | 218.5 |
| 218.5 | 218.7 | 218.9 | 218.9 |
| 220.0 | 220.0 | 220.2 | 220.0 |
| 221.9 | 221.9 | 222.0 | 222.0 |
| 222.7 | 223.0 | 223.5 | 222.7 |
| 224.3 | 224.3 | 225.4 | 226.2 |
| 226.7 | 227.0 | 227.4 | 226.7 |
| 228.8 | 228.9 | 229.0 | 228.9 |
| 230.4 | 230.8 | 231.2 | 230.4 |
| 232.5 | 232.7 | 232.7 | 233.0 |
| 233.5 | 233.5 | 233.9 | 234.1 |
| 234.6 | 234.6 | 234.8 | 234.9 |
| 237.5 | 237.5 | 237.5 | 238.1 |
| 239.7 | 239.7 | 239.7 | 239.8 |
| 240.8 | 241.5 | 240.8 | 240.9 |
| 243.5 | 244.1 | 244.8 | 243.7 |
| 247.9 | 249.8 | 248.5 | 248.9 |
| 252.4 | 252.8 | 252.9 | 252.5 |
| 252.9 | 253.6 | 254.0 | 253.5 |
| 254.1 | 255.0 | 255.0 | 255.0 |
| 255.0 | 255.8 | 256.3 | 256.4 |
| 256.4 | 256.8 | 258.7 | 260.6 |
| 260.6 | 261.7 | 262.8 | 262.4 |
| 263.1 | 265.5 | 271.3 | 270.7 |
| 271.4 | 271.7 | 272.7 | 272.7 |
| 273.0 | 273.1 | 273.2 | 273.2 |
| 273.3 | 273.3 | 275.5 | 275.3 |
| 275.6 | 275.6 | 276.3 | 277.5 |
| 277.6 | 277.6 | 278.1 | 277.7 |
| 278.5 | 279.4 | 279.7 | 280.4 |
| 280.4 | 280.4 | 280.4 | 281.8 |
| 281.8 | 281.8 | 282.0 | 281.9 |
| 282.9 | 283.0 | 282.9 | 282.9 |
| 283.2 | 283.7 | 284.0 | 284.6 |
| 286.6 | 286.7 | 286.6 | 286.7 |
| 288.2 | 288.9 | 290.6 | 288.7 |
| 292.1 | 294.5 | 292.3 | 293.1 |
| 296.5 | 297.1 | 296.6 | 300.4 |
| 301.7 | 302.0 | 303.6 | 303.6 |
| 303.6 | 303.7 | 307.1 | 306.4 |
| 307.2 | 307.9 | 308.9 | 309.4 |
| 310.0 | 310.5 | 311.7 | 311.7 |
| 312.5 | 314.2 | 315.5 | 316.6 |
| 318.6 | 318.6 | 318.7 | 319.3 |
| 319.3 | 320.8 | 319.4 | 319.6 |
| 328.2 | 328.3 | 328.4 | 331.1 |
| 332.7 | 332.8 | 333.7 | 332.8 |
| 333.8 | 335.3 | 338.8 | 333.8 |
| 339.6 | 339.6 | 342.7 | 342.7 |
| 343.2 | 343.4 | 345.3 | 343.6 |
| 345.3 | 346.3 | 350.1 | 346.2 |
| 350.4 | 354.9 | 355.5 | 355.5 |
| 355.7 | 357.4 | 356.6 | 357.5 |
| 358.3 | 367.8 | 365.0 | 365.8 |

The Lyddane–Sachs–Teller relation checks the bookkeeping: the product of the squared frequencies with the field, over that without it, has to equal ε(0)/ε∞ along q. Along x the product is 1.500, and 4.922/3.281 = 1.500. Along y the product is 1.925, and 7.292/3.789 = 1.925. Along z the product is 2.092, and 8.099/3.872 = 2.092.

Over all directions the highest polar vibration reaches 369 cm⁻¹, against 358 without the field.

#### Error bars

The response was calculated again on the same structure on a mesh of 3×2×1, to see how much rests on the k-points. That run printed:

```
  ε∞ (high-frequency dielectric tensor):
        3.271234     0.270563     0.209883
        0.270564     3.785339    -0.083064
        0.209909    -0.083057     3.815137
  Born effective charges Z* (e; rows j = field, columns β = displacement):
    site 0:
        -0.91293   -0.09881   -0.29848
        -0.06346   -0.40459    0.19299
        -0.27808    0.20610   -1.81760
    site 1:
        -0.81242   -0.21474   -0.30720
        -0.22077   -1.66874   -0.39568
        -0.28566   -0.39812   -0.79399
    site 2:
        -0.82494   -0.22154   -0.27557
        -0.21367   -1.68116   -0.39258
        -0.25408   -0.40045   -0.76063
    site 3:
        -0.51543   -0.11686    0.19928
        -0.14024   -1.81470    0.21844
         0.23029    0.26287   -0.90652
    site 4:
        -1.03509   -0.40488   -0.52397
        -0.42741   -1.41878   -0.42789
        -0.49981   -0.40927   -0.72461
    site 5:
        -0.92238   -0.10547   -0.24893
        -0.12340   -0.35739    0.22639
        -0.22320    0.21545   -1.68260
    site 6:
        -0.94016   -0.06591   -0.28317
        -0.04058   -0.41095    0.18555
        -0.29425    0.22583   -1.80734
    site 7:
        -0.54081   -0.12998    0.19160
        -0.12642   -1.86766    0.21579
         0.16936    0.19406   -0.88754
    site 8:
        -0.53076   -0.32101    0.39216
        -0.26133   -1.45524    0.37359
         0.33833    0.33751   -0.97871
    site 9:
        -0.54726   -0.32160    0.37571
        -0.36033   -1.63100    0.44865
         0.36465    0.40725   -1.03103
    site 10:
        -0.74991   -0.20073   -0.00163
        -0.18996   -1.10674    0.23938
        -0.01743    0.23921   -1.48862
    site 11:
        -0.95402   -0.19580   -0.36093
        -0.20193   -1.01239    0.01460
        -0.35266   -0.01659   -1.33628
    site 12:
        -0.88678   -0.06413   -0.20380
        -0.06656   -0.38276    0.26990
        -0.18977    0.26489   -1.83587
    site 13:
        -1.07755   -0.38102   -0.57614
        -0.41296   -1.33305   -0.36776
        -0.55704   -0.32109   -0.68033
    site 14:
        -0.83208   -0.21727    0.02655
        -0.20717   -1.11190    0.22654
        -0.02343    0.23011   -1.56071
    site 15:
        -1.07193   -0.20197   -0.38550
        -0.21328   -1.06866    0.02685
        -0.35684    0.00852   -1.35278
    site 16:
        -0.93351   -0.10192   -0.22091
        -0.07792   -0.38611    0.28554
        -0.24164    0.25846   -1.73987
    site 17:
        -0.81487   -0.20576   -0.29302
        -0.21158   -1.66252   -0.38162
        -0.27555   -0.37018   -0.77196
    site 18:
        -0.81646   -0.22203   -0.28599
        -0.22148   -1.66797   -0.40309
        -0.26127   -0.43051   -0.76943
    site 19:
        -0.52968   -0.14714    0.20497
        -0.13203   -1.84836    0.19191
         0.22709    0.19637   -0.88916
    site 20:
        -1.08246   -0.29655   -0.52629
        -0.36005   -1.21925   -0.35359
        -0.52310   -0.25222   -0.68135
    site 21:
        -0.92015   -0.07525   -0.21529
        -0.06603   -0.37677    0.16211
        -0.21203    0.21437   -1.73494
    site 22:
        -0.98037   -0.08132   -0.31017
        -0.05739   -0.39819    0.24919
        -0.29168    0.19358   -1.74218
    site 23:
        -0.52550   -0.11796    0.19059
        -0.12387   -1.82549    0.23446
         0.17486    0.23127   -0.89695
    site 24:
        -0.56346   -0.26215    0.34481
        -0.30643   -1.53077    0.40203
         0.37211    0.42015   -1.03293
    site 25:
        -0.54882   -0.31767    0.39644
        -0.28614   -1.55709    0.35379
         0.33668    0.37689   -0.95647
    site 26:
        -0.75070   -0.19115   -0.00279
        -0.18525   -1.09157    0.23775
        -0.01427    0.26249   -1.50846
    site 27:
        -0.94726   -0.19425   -0.35683
        -0.20162   -1.02338    0.01179
        -0.35195   -0.01602   -1.32430
    site 28:
        -0.90705   -0.09814   -0.26592
        -0.07351   -0.40400    0.23670
        -0.21979    0.22252   -1.84743
    site 29:
        -1.04293   -0.41329   -0.51953
        -0.42700   -1.41660   -0.43918
        -0.48816   -0.42240   -0.72371
    site 30:
        -0.83869   -0.22703    0.03064
        -0.21295   -1.12676    0.22825
        -0.01792    0.20621   -1.53361
    site 31:
        -1.07303   -0.20003   -0.39254
        -0.21495   -1.07025    0.02072
        -0.35533    0.01145   -1.37905
    site 32:
         2.05003    0.30969    0.34803
         0.12482    3.57556   -0.05317
         0.24190   -0.11360    3.58532
    site 33:
         2.50400    0.77133    0.43968
         0.79003    3.06411   -0.33913
         0.37208   -0.18275    3.49320
    site 34:
         2.00753    0.26426    0.37562
         0.12483    3.49829   -0.02151
         0.24625   -0.11263    3.62891
    site 35:
         2.52235    0.71088    0.49221
         0.79494    3.08124   -0.29829
         0.46401   -0.41259    3.39117
    site 36:
         1.85846    0.55818    0.25114
         0.73337    2.48808   -0.24520
         0.27433   -0.18364    2.48693
    site 37:
         1.85804    0.52194    0.28075
         0.70123    2.45393   -0.24057
         0.31052   -0.15201    2.56582
    site 38:
         1.86982    0.57162    0.25392
         0.74087    2.50765   -0.23010
         0.28856   -0.14034    2.47240
    site 39:
         1.85039    0.51066    0.28133
         0.69671    2.44679   -0.25625
         0.29922   -0.19436    2.58793
    site 40:
         2.29660    0.25587    0.51663
         0.06941    3.57160   -0.05281
         0.48938   -0.15360    3.95623
    site 41:
         2.55104    0.81737    0.40836
         0.75581    3.53230   -0.11151
         0.46028   -0.21211    3.55345
    site 42:
         2.39725    0.30295    0.45812
         0.08674    3.63943   -0.11299
         0.46399   -0.09983    3.85367
    site 43:
         2.66390    0.81861    0.39606
         0.80889    3.47180   -0.13002
         0.46105   -0.19123    3.60194
  Z* charge neutrality: 2.574e-4 e pre-enforcement
```

Its mean ε∞ is 3.6239, and its Born charges differ from the first run's by at most 0.013 e. Our DFT code warns that this run's mesh is coarse for a field.

The mean of ε∞ is 3.65 ± 0.03. Worked out again, it changes by 0.023 with the field's response from the other k-mesh.

The mean static permittivity is 6.77 ± 0.03. Worked out again, it changes by 0.006 with every frequency raised by 0.08%, as the tests moved the first frozen mode, with its noise added in quadrature; by 0.019 with the field's response from the other k-mesh. In quadrature those give 0.020.

The error bars are numerical, and rounded up. They leave out the functional's own error, which is usually the larger, and all effects of temperature.

### Ordering F3-1 (P-1)

#### The electrons' response

A steady field polarises the electrons while the nuclei stay where they are. Density-functional perturbation theory gives that response, local fields included, here in HSE06 in our DFT code, starting from a mesh of 4×4×2 k-points. The cell is the one that was relaxed for the vibrations, in r²SCAN+rVV10 with a Hubbard U of 3.98 eV on Fe, 2.82 eV on Mn and 4.14 eV on V, and the axes are its Cartesian ones. The gap in this run is 2.24 eV.

It printed the following, with the sites numbered from 0 in the order Cl1, Cl2, Cl3, Cl4, Cl5, Cl6, Cl7, Cl8, Cl9, Cl10, Cl11, Cl12, Cl13, Cl14, Cl15, Cl16, V1, V2, Mn1, Mn2, Fe1, Fe2.

```
  ε∞ (high-frequency dielectric tensor):
        3.926830    -0.070435     0.004262
       -0.070434     3.151603     0.202466
        0.004265     0.202466     3.847596
  Born effective charges Z* (e; rows j = field, columns β = displacement):
    site 0:
        -0.58818   -0.23748    0.11540
        -0.25746   -0.73402   -0.32923
         0.10419   -0.28902   -1.81029
    site 1:
        -1.66162    0.23114   -0.48534
         0.22440   -0.81382   -0.05677
        -0.48367   -0.03685   -0.76049
    site 2:
        -1.66162    0.23114   -0.48534
         0.22440   -0.81382   -0.05677
        -0.48367   -0.03685   -0.76049
    site 3:
        -1.65826    0.45519    0.28186
         0.46592   -0.69041    0.08333
         0.31807    0.09229   -0.88629
    site 4:
        -1.73827   -0.07802   -0.62504
        -0.05358   -0.77987   -0.25410
        -0.59408   -0.23695   -0.71545
    site 5:
        -0.57463   -0.25750    0.07942
        -0.26319   -0.73380   -0.26356
         0.11173   -0.28619   -1.67651
    site 6:
        -0.57463   -0.25750    0.07942
        -0.26319   -0.73380   -0.26356
         0.11173   -0.28619   -1.67651
    site 7:
        -1.65826    0.45519    0.28186
         0.46592   -0.69041    0.08333
         0.31807    0.09229   -0.88629
    site 8:
        -1.74193    0.26405    0.55699
         0.28251   -0.54004    0.12688
         0.52063    0.06999   -0.93234
    site 9:
        -1.74193    0.26405    0.55699
         0.28251   -0.54004    0.12688
         0.52063    0.06999   -0.93234
    site 10:
        -1.18488    0.02976    0.18675
         0.01957   -0.66943   -0.09676
         0.18670   -0.11406   -1.50672
    site 11:
        -1.15836   -0.08504   -0.12601
        -0.07414   -0.81628   -0.32099
        -0.15524   -0.30862   -1.33587
    site 12:
        -0.58818   -0.23748    0.11540
        -0.25746   -0.73402   -0.32923
         0.10419   -0.28902   -1.81029
    site 13:
        -1.73827   -0.07802   -0.62504
        -0.05358   -0.77987   -0.25410
        -0.59408   -0.23695   -0.71545
    site 14:
        -1.18488    0.02976    0.18675
         0.01957   -0.66943   -0.09676
         0.18670   -0.11406   -1.50672
    site 15:
        -1.15836   -0.08504   -0.12601
        -0.07414   -0.81628   -0.32099
        -0.15524   -0.30862   -1.33587
    site 16:
         3.35129   -0.59427    0.13239
        -0.43152    2.16566    0.31017
         0.00530    0.24455    3.55970
    site 17:
         3.35129   -0.59427    0.13239
        -0.43152    2.16566    0.31017
         0.00530    0.24455    3.55970
    site 18:
         2.82578    0.20472   -0.09454
         0.01614    1.48897    0.35003
        -0.01439    0.34037    2.59244
    site 19:
         2.82578    0.20472   -0.09454
         0.01614    1.48897    0.35003
        -0.01439    0.34037    2.59244
    site 20:
         4.12905    0.06745   -0.02187
         0.07135    2.12303    0.45099
         0.00076    0.52449    3.47181
    site 21:
         4.12905    0.06745   -0.02187
         0.07135    2.12303    0.45099
         0.00076    0.52449    3.47181
  Z* charge neutrality: 3.556e-4 e pre-enforcement
```

The principal values of the electronic permittivity ε∞ are 3.091, 3.897 and 3.938, with a mean of 3.642. Their square roots, 1.758, 1.974 and 1.984, are the refractive indices well below the gap and above the vibrations.

The log of the vibrations tells of the spins and the U.

With spin, this code has no perturbation theory for an electric field in r²SCAN, so that is in the hybrid HSE06, without a U, on the same structure and in the same spin order.

#### Born charges

A Born charge Z*(αβ) is the dipole along α that appears for each Å that the atom moves along β, which is also the force along β in a field along α. The charges have to sum to zero over the cell. Our DFT code's raw ones missed that by 0.00036 e, which it took off itself. The printed tensors come to the following in e, for one atom of each site:

| Site | Atoms | Mean | Principal values of the symmetric part |
| --- | --- | --- | --- |
| Cl1 | 2 | -1.044 | -1.89 -0.89 -0.35 |
| Cl2 | 2 | -1.079 | -1.91 -0.84 -0.49 |
| Cl4 | 2 | -1.078 | -1.90 -0.91 -0.42 |
| Cl5 | 2 | -1.078 | -2.04 -0.85 -0.34 |
| Cl6 | 2 | -0.995 | -1.75 -0.90 -0.34 |
| Cl9 | 2 | -1.071 | -2.04 -0.81 -0.37 |
| Cl11 | 2 | -1.120 | -1.60 -1.10 -0.66 |
| Cl12 | 2 | -1.104 | -1.55 -1.09 -0.67 |
| V1 | 2 | 3.026 | 1.93 3.53 3.62 |
| Mn1 | 2 | 2.302 | 1.38 2.69 2.84 |
| Fe1 | 2 | 3.241 | 1.96 3.63 4.13 |

The mean Born charges are -1.07 on Cl (nominally -1), +3.03 on V (nominally +4), +2.30 on Mn (nominally +2) and +3.24 on Fe (nominally +2). A Born charge differs from the ion's own charge because electrons shift along the bonds as their lengths change. The nominal charges are only those assumed for the formula, and needn't be the ions' own.

#### The lattice's part

In a slow field the ions move too, along the modes that were calculated for the vibrations at Γ. A mode with the mass-weighted eigenvector e has the dipole p(α) = Σ Z*(αβ) e(β)/√m, summed over the atoms, and adds 4π(e²/4πε₀) p(α) p(β)/(V ω²) to the permittivity, where e²/4πε₀ = 14.400 eV Å.

For the mode that adds most, at 255 cm⁻¹ (Au), |p|² is 0.87196 e²/amu, ω² is 0.23935 eV/Å²/amu and V is 514.10 Å³. So it adds 4π × 14.400 × 0.87196/(514.10 × 0.23935) = 1.282 to the trace, or 0.427 to the mean. All the real modes that carry a dipole follow.

| cm⁻¹ | Symmetry | Dipole p (e/√amu) | Δε xx | yy | zz | yz | xz | xy | Mean |
| --- | --- | --- | --- | --- | --- | --- | --- | --- | --- |
| 42.5 | Au | -0.0107 -0.0014 -0.0042 | 0.006 | 0.000 | 0.001 | 0.000 | 0.002 | 0.001 | 0.002 |
| 44.5 | Au | 0.0237 0.0220 -0.0114 | 0.027 | 0.023 | 0.006 | -0.012 | -0.013 | 0.025 | 0.019 |
| 90.5 | Au | -0.0090 0.0759 -0.0001 | 0.001 | 0.067 | 0.000 | 0.000 | 0.000 | -0.008 | 0.023 |
| 95.0 | Au | 0.0045 0.0067 0.0110 | 0.000 | 0.000 | 0.001 | 0.001 | 0.001 | 0.000 | 0.001 |
| 102.1 | Au | -0.0061 -0.0344 -0.1524 | 0.000 | 0.011 | 0.213 | 0.048 | 0.009 | 0.002 | 0.075 |
| 115.6 | Au | -0.0064 -0.0057 0.0206 | 0.000 | 0.000 | 0.003 | -0.001 | -0.001 | 0.000 | 0.001 |
| 123.6 | Au | 0.0371 -0.0626 -0.1067 | 0.009 | 0.025 | 0.071 | 0.042 | -0.025 | -0.015 | 0.035 |
| 129.2 | Au | 0.0502 0.1115 0.3327 | 0.014 | 0.071 | 0.635 | 0.213 | 0.096 | 0.032 | 0.240 |
| 138.3 | Au | -0.2554 -0.0279 -0.0048 | 0.327 | 0.004 | 0.000 | 0.001 | 0.006 | 0.036 | 0.110 |
| 147.9 | Au | -0.4970 -0.0218 0.0381 | 1.080 | 0.002 | 0.006 | -0.004 | -0.083 | 0.047 | 0.363 |
| 160.6 | Au | 0.0640 0.0803 0.2501 | 0.015 | 0.024 | 0.232 | 0.075 | 0.059 | 0.019 | 0.090 |
| 166.2 | Au | -0.1756 -0.0127 0.0400 | 0.107 | 0.001 | 0.006 | -0.002 | -0.024 | 0.008 | 0.038 |
| 172.8 | Au | -0.0980 -0.0657 -0.1812 | 0.031 | 0.014 | 0.105 | 0.038 | 0.057 | 0.021 | 0.050 |
| 180.5 | Au | -0.0107 0.1245 0.3151 | 0.000 | 0.046 | 0.292 | 0.115 | -0.010 | -0.004 | 0.113 |
| 200.6 | Au | 0.3424 -0.0543 -0.1094 | 0.279 | 0.007 | 0.028 | 0.014 | -0.089 | -0.044 | 0.105 |
| 208.0 | Au | -0.4867 0.0290 0.0175 | 0.524 | 0.002 | 0.001 | 0.001 | -0.019 | -0.031 | 0.176 |
| 214.0 | Au | 0.2141 0.1224 0.4596 | 0.096 | 0.031 | 0.441 | 0.117 | 0.206 | 0.055 | 0.189 |
| 219.7 | Au | -0.1769 0.0796 0.2269 | 0.062 | 0.013 | 0.102 | 0.036 | -0.080 | -0.028 | 0.059 |
| 232.9 | Au | 0.1150 0.0438 0.2342 | 0.023 | 0.003 | 0.097 | 0.018 | 0.048 | 0.009 | 0.041 |
| 235.5 | Au | -0.2068 0.0961 0.1261 | 0.074 | 0.016 | 0.027 | 0.021 | -0.045 | -0.034 | 0.039 |
| 242.1 | Au | 0.5953 0.1264 -0.0573 | 0.579 | 0.026 | 0.005 | -0.012 | -0.056 | 0.123 | 0.203 |
| 248.6 | Au | -0.7202 0.0808 -0.0982 | 0.803 | 0.010 | 0.015 | -0.012 | 0.110 | -0.090 | 0.276 |
| 255.1 | Au | -0.1015 0.2483 0.8944 | 0.015 | 0.091 | 1.176 | 0.327 | -0.133 | -0.037 | 0.427 |
| 277.2 | Au | -0.0144 -0.0923 -0.2748 | 0.000 | 0.011 | 0.094 | 0.032 | 0.005 | 0.002 | 0.035 |
| 279.9 | Au | 0.1308 -0.0894 -0.0874 | 0.021 | 0.010 | 0.009 | 0.010 | -0.014 | -0.014 | 0.013 |
| 291.2 | Au | 0.1072 -0.2131 -0.2247 | 0.013 | 0.051 | 0.057 | 0.054 | -0.027 | -0.026 | 0.040 |
| 296.7 | Au | -0.2553 -0.1462 -0.4015 | 0.071 | 0.023 | 0.175 | 0.064 | 0.111 | 0.041 | 0.090 |
| 325.7 | Au | -0.4520 -0.3415 0.2023 | 0.184 | 0.105 | 0.037 | -0.062 | -0.083 | 0.139 | 0.109 |
| 333.5 | Au | 0.4123 -0.3328 -0.1480 | 0.146 | 0.095 | 0.019 | 0.042 | -0.053 | -0.118 | 0.087 |
| 343.5 | Au | 0.3026 -0.5046 0.3680 | 0.074 | 0.206 | 0.110 | -0.151 | 0.090 | -0.124 | 0.130 |

With ε∞, the static permittivity is:

```
 8.510  -0.085   0.049
-0.085   4.141   1.215
 0.049   1.215   7.814
```

Its principal values are 3.77, 8.18 and 8.51, with a mean of 6.82, of which the lattice gives 47%. It is the value at fixed cell shape, harmonic and at 0 K.

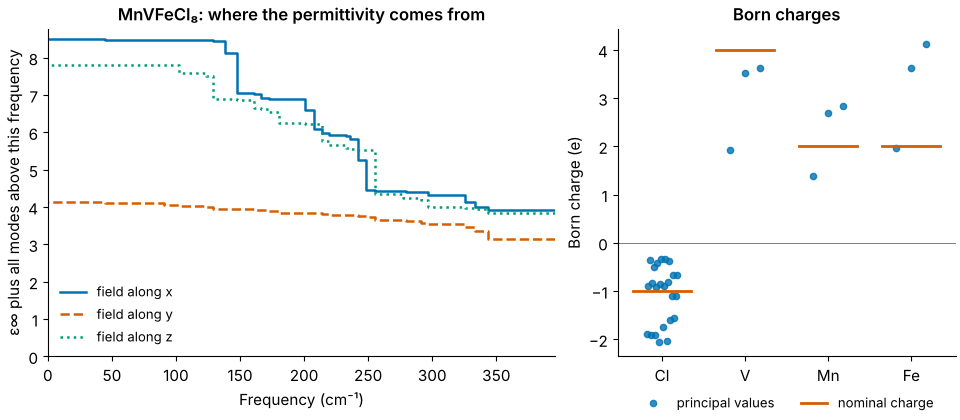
Left: the diagonal entries of the permittivity of ordering F3-1 (P-1), as ε∞ plus what each real polar mode adds, summed from the highest mode down, so that they reach the static values at zero frequency. Right: the three principal values of the Born charge of each site, by element.

#### Longitudinal modes

A long longitudinal wave of polarisation carries its own field, which stiffens it. For a wave along the unit vector q, the dynamical matrix gains 4π(e²/4πε₀) (q·p)(q·p)′/(V q·ε∞·q) between any two polar modes. The table has the polar modes' frequencies in cm⁻¹, in order, without that field and for waves along each axis. A row needn't be one mode throughout, since the field mixes them.

| No field | q along x | q along y | q along z |
| --- | --- | --- | --- |
| 42.5 | 42.5 | 42.5 | 42.5 |
| 44.5 | 44.5 | 44.6 | 44.5 |
| 90.5 | 90.5 | 91.2 | 90.5 |
| 95.0 | 95.0 | 95.0 | 95.0 |
| 102.1 | 102.1 | 102.2 | 103.2 |
| 115.6 | 115.6 | 115.6 | 115.6 |
| 123.6 | 123.6 | 123.9 | 123.9 |
| 129.2 | 129.3 | 130.4 | 134.1 |
| 138.3 | 139.5 | 138.3 | 138.3 |
| 147.9 | 156.1 | 148.0 | 148.0 |
| 160.6 | 160.9 | 161.1 | 162.6 |
| 166.2 | 167.6 | 166.2 | 166.2 |
| 172.8 | 173.2 | 173.1 | 173.7 |
| 180.5 | 180.5 | 181.5 | 184.0 |
| 200.6 | 202.1 | 200.7 | 200.8 |
| 208.0 | 212.1 | 208.1 | 208.0 |
| 214.0 | 216.4 | 214.8 | 217.5 |
| 219.7 | 221.1 | 220.1 | 222.4 |
| 232.9 | 233.1 | 233.0 | 234.0 |
| 235.5 | 235.9 | 235.9 | 236.0 |
| 242.1 | 244.7 | 242.7 | 242.1 |
| 248.6 | 255.0 | 248.8 | 248.7 |
| 255.1 | 277.1 | 258.0 | 273.6 |
| 277.2 | 277.7 | 277.5 | 279.7 |
| 279.9 | 284.6 | 280.2 | 285.3 |
| 291.2 | 291.9 | 292.7 | 292.8 |
| 296.7 | 302.3 | 297.7 | 315.6 |
| 325.7 | 329.5 | 327.9 | 328.9 |
| 333.5 | 340.5 | 336.2 | 335.1 |
| 343.5 | 368.6 | 362.6 | 361.0 |

The Lyddane–Sachs–Teller relation checks the bookkeeping: the product of the squared frequencies with the field, over that without it, has to equal ε(0)/ε∞ along q. Along x the product is 2.167, and 8.510/3.927 = 2.167. Along y the product is 1.314, and 4.141/3.152 = 1.314. Along z the product is 2.031, and 7.814/3.848 = 2.031.

Over all directions the highest polar vibration reaches 375 cm⁻¹, against 344 without the field.

#### Error bars

The response was calculated again on the same structure on a mesh of 3×3×1, to see how much rests on the k-points. That run printed:

```
  ε∞ (high-frequency dielectric tensor):
        3.900960    -0.074843     0.017965
       -0.074842     3.140100     0.206981
        0.017968     0.206981     3.793699
  Born effective charges Z* (e; rows j = field, columns β = displacement):
    site 0:
        -0.59005   -0.24009    0.11757
        -0.25844   -0.73578   -0.32902
         0.10617   -0.28791   -1.81739
    site 1:
        -1.66225    0.23161   -0.48581
         0.22489   -0.81270   -0.05687
        -0.48209   -0.03702   -0.75897
    site 2:
        -1.66225    0.23161   -0.48581
         0.22489   -0.81270   -0.05687
        -0.48209   -0.03702   -0.75897
    site 3:
        -1.65932    0.45620    0.28210
         0.46569   -0.68880    0.08346
         0.31693    0.09316   -0.88487
    site 4:
        -1.73845   -0.07729   -0.62546
        -0.05234   -0.78001   -0.25337
        -0.59353   -0.23747   -0.71680
    site 5:
        -0.57520   -0.26009    0.07960
        -0.26340   -0.73582   -0.26332
         0.11290   -0.28361   -1.68207
    site 6:
        -0.57520   -0.26009    0.07960
        -0.26340   -0.73582   -0.26332
         0.11290   -0.28361   -1.68207
    site 7:
        -1.65932    0.45620    0.28210
         0.46569   -0.68880    0.08346
         0.31693    0.09316   -0.88487
    site 8:
        -1.74473    0.26345    0.56037
         0.28158   -0.54324    0.12899
         0.52053    0.07395   -0.93763
    site 9:
        -1.74473    0.26345    0.56037
         0.28158   -0.54324    0.12899
         0.52053    0.07395   -0.93763
    site 10:
        -1.18566    0.02901    0.18716
         0.01915   -0.67092   -0.09724
         0.18668   -0.11266   -1.50865
    site 11:
        -1.15797   -0.08514   -0.12690
        -0.07346   -0.81554   -0.32164
        -0.15443   -0.30927   -1.33612
    site 12:
        -0.59005   -0.24009    0.11757
        -0.25844   -0.73578   -0.32902
         0.10617   -0.28791   -1.81739
    site 13:
        -1.73845   -0.07729   -0.62546
        -0.05234   -0.78001   -0.25337
        -0.59353   -0.23747   -0.71680
    site 14:
        -1.18566    0.02901    0.18716
         0.01915   -0.67092   -0.09724
         0.18668   -0.11266   -1.50865
    site 15:
        -1.15797   -0.08514   -0.12690
        -0.07346   -0.81554   -0.32164
        -0.15443   -0.30927   -1.33612
    site 16:
         3.35629   -0.59206    0.13064
        -0.43020    2.16711    0.30990
         0.00108    0.24253    3.56844
    site 17:
         3.35629   -0.59206    0.13064
        -0.43020    2.16711    0.30990
         0.00108    0.24253    3.56844
    site 18:
         2.82520    0.20564   -0.09458
         0.01558    1.48911    0.35052
        -0.01428    0.33824    2.59266
    site 19:
         2.82520    0.20564   -0.09458
         0.01558    1.48911    0.35052
        -0.01428    0.33824    2.59266
    site 20:
         4.13213    0.06876   -0.02468
         0.07095    2.12657    0.44859
         0.00003    0.52007    3.48140
    site 21:
         4.13213    0.06876   -0.02468
         0.07095    2.12657    0.44859
         0.00003    0.52007    3.48140
  Z* charge neutrality: 3.552e-4 e pre-enforcement
```

Its mean ε∞ is 3.6116, and its Born charges differ from the first run's by at most 0.010 e. Our DFT code warns that this run's mesh is coarse for a field.

The mean of ε∞ is 3.64 ± 0.04. Worked out again, it changes by 0.030 with the field's response from the other k-mesh.

The mean static permittivity is 6.82 ± 0.03. Worked out again, it changes by 0.007 with every frequency raised by 0.09%, as the tests moved the first frozen mode, with its noise added in quadrature; by 0.025 with the field's response from the other k-mesh. In quadrature those give 0.026.

The error bars are numerical, and rounded up. They leave out the functional's own error, which is usually the larger, and all effects of temperature.

Weighted over these orderings, which stand for 100% of the polymorph, the mean of ε∞ is 3.65 ± 0.03, with a spread among them of 0.00, and that of the static permittivity is 6.8 ± 0.1, with a spread among them of 0.0.

```
Our DFT code, HSE06 with spin, ε∞ and the Born charges: 44 atoms (P1 at rest), 3×2×1 k-points, 500 eV, 14.4 min on one NVIDIA H100 GPU
Our DFT code, HSE06 with spin, ε∞ and the Born charges on the finer mesh: 44 atoms (P1 at rest), 3×2×2 k-points, 500 eV, 27.3 min on one NVIDIA H100 GPU
Our DFT code, HSE06 with spin, ε∞ and the Born charges: 22 atoms (P-1 at rest), 3×3×1 k-points, 500 eV, 109 s on one NVIDIA H100 GPU
Our DFT code, HSE06 with spin, ε∞ and the Born charges on the finer mesh: 22 atoms (P-1 at rest), 4×4×2 k-points, 500 eV, 6.2 min on one NVIDIA H100 GPU
```

### Limits

The static value is harmonic, at 0 K and fixed cell shape, and leaves out any conduction by ions or electrons.

## Infrared spectrum and reflectivity: polymorph F3 of MnVFeCl8

Polymorph F3 of MnVFeCl8 has several orderings, and each that is calculated stands for those nearest to it. At 300 K, ordering F3-11 (P1) stands for 64% and ordering F3-1 (P-1) stands for 36% of the polymorph.

### Ordering F3-11 (P1)

#### The lines

A vibration absorbs infrared light if it moves charge. Its dipole p is the sum over the atoms of the Born charge times the mass-weighted eigenvector over the root of the mass. The modes are from r²SCAN+rVV10 with a Hubbard U of 3.98 eV on Fe, 2.82 eV on Mn and 4.14 eV on V and the Born charges from HSE06, both in our DFT code. A line's strength, averaged over directions, is 974.88 |p|² in km/mol of cells, with p in e/√amu. For the strongest, at 252 cm⁻¹ (A), that is 974.88 × 0.94991 = 926.0 km/mol, or 231.5 for each of the cell's 4 formula units.

The log of the vibrations tells of the spins and the U.

| cm⁻¹ | µm | Symmetry | Strength (km/mol per formula unit) | Share of all (%) | Share along x, y, z (%) | Kinetic energy and motion |
| --- | --- | --- | --- | --- | --- | --- |
| 41.8 | 239.5 | A | 0.0380 | 0.0 | 17 75 8 | Cl 65% |
| 44.2 | 226.4 | A | 0.241 | 0.0 | 45 30 25 | Cl 61%, Mn 17% |
| 47.4 | 211.0 | A | 0.0020 | 0.0 | 90 1 10 | Cl 57%, Mn 36% |
| 47.9 | 208.8 | A | 0.0602 | 0.0 | 96 2 1 | Cl 66% |
| 49.1 | 203.5 | A | 0.0203 | 0.0 | 94 5 0 | Cl 61%, Mn 29% |
| 61.3 | 163.1 | A | 0.0206 | 0.0 | 1 91 8 | Cl 70%, Fe 15% |
| 61.9 | 161.7 | A | 0.0359 | 0.0 | 99 1 0 | Cl 67% |
| 64.8 | 154.3 | A | 0.0028 | 0.0 | 0 51 49 | Cl 57%, Mn 19% |
| 65.9 | 151.6 | A | 0.263 | 0.0 | 36 20 44 | Cl 57%, Mn 16% |
| 68.5 | 146.1 | A | 0.138 | 0.0 | 61 34 5 | Cl 62% |
| 72.3 | 138.3 | A | 0.0517 | 0.0 | 61 0 39 | Mn 49%, Cl 44% |
| 72.9 | 137.1 | A | 0.0042 | 0.0 | 40 42 17 | Cl 50%, Mn 25%, Fe 21% |
| 75.8 | 131.9 | A | 0.0664 | 0.0 | 56 1 43 | Cl 55%, Mn 22% |
| 79.9 | 125.1 | A | 0.0159 | 0.0 | 82 16 3 | Cl 69%, Fe 26% |
| 83.8 | 119.3 | A | 0.151 | 0.0 | 36 15 49 | Cl 77%, V 19% |
| 88.1 | 113.5 | A | 1.43 | 0.1 | 85 4 11 | Cl 57%, Fe 18%, Mn 16% |
| 93.9 | 106.5 | A | 0.124 | 0.0 | 3 62 35 | Cl 82% |
| 95.3 | 105.0 | A | 0.0671 | 0.0 | 3 76 21 | Cl 69%, Mn 18% |
| 96.4 | 103.7 | A | 0.762 | 0.0 | 13 1 86 | Cl 76% |
| 97.2 | 102.9 | A | 1.09 | 0.0 | 6 2 92 | Cl 86% |
| 99.2 | 100.8 | A | 3.42 | 0.1 | 1 15 84 | Cl 92% |
| 101.8 | 98.3 | A | 2.56 | 0.1 | 15 1 85 | Cl 69%, Mn 23% |
| 102.9 | 97.2 | A | 0.0211 | 0.0 | 0 82 18 | Cl 69%, Fe 15% |
| 103.3 | 96.8 | A | 0.499 | 0.0 | 5 0 95 | Cl 65%, Mn 25% |
| 105.2 | 95.0 | A | 0.391 | 0.0 | 61 29 10 | Cl 79% |
| 106.0 | 94.3 | A | 0.166 | 0.0 | 1 1 99 | Cl 72% |
| 108.1 | 92.5 | A | 0.611 | 0.0 | 0 51 49 | Cl 70% |
| 109.6 | 91.3 | A | 1.16 | 0.0 | 0 11 89 | Cl 61%, Mn 20%, Fe 15% |
| 111.1 | 90.0 | A | 1.11 | 0.0 | 30 5 65 | Cl 72% |
| 112.6 | 88.8 | A | 0.192 | 0.0 | 77 6 17 | Cl 70% |
| 112.9 | 88.6 | A | 2.40 | 0.1 | 3 2 95 | Cl 69%, Fe 16% |
| 115.1 | 86.9 | A | 0.0270 | 0.0 | 68 18 14 | Cl 78% |
| 117.6 | 85.0 | A | 1.49 | 0.1 | 22 0 78 | Cl 63%, V 18% |
| 122.7 | 81.5 | A | 0.972 | 0.0 | 4 1 96 | Cl 78% |
| 123.6 | 80.9 | A | 0.394 | 0.0 | 17 5 78 | Cl 76% |
| 124.3 | 80.5 | A | 7.72 | 0.3 | 1 65 34 | Cl 81% |
| 126.0 | 79.4 | A | 3.50 | 0.1 | 17 80 4 | Cl 78% |
| 126.4 | 79.1 | A | 3.05 | 0.1 | 14 84 2 | Cl 71% |
| 126.7 | 78.9 | A | 2.76 | 0.1 | 1 39 61 | Cl 77% |
| 130.7 | 76.5 | A | 40.9 | 1.7 | 5 2 93 | Cl 84% |
| 133.8 | 74.7 | A | 23.0 | 0.9 | 39 45 16 | Cl 66%, Mn 27% |
| 134.7 | 74.2 | A | 8.77 | 0.4 | 1 37 62 | Cl 77% |
| 138.5 | 72.2 | A | 0.511 | 0.0 | 33 41 25 | Cl 76% |
| 144.3 | 69.3 | A | 1.39 | 0.1 | 11 60 29 | Cl 86% |
| 145.5 | 68.7 | A | 2.25 | 0.1 | 24 1 75 | Cl 74% |
| 147.6 | 67.7 | A | 0.205 | 0.0 | 22 3 75 | Cl 81% |
| 148.2 | 67.5 | A | 14.6 | 0.6 | 19 80 1 | Cl 77% |
| 149.7 | 66.8 | A | 20.7 | 0.8 | 17 80 3 | Cl 69%, Mn 18% |
| 151.4 | 66.0 | A | 22.9 | 0.9 | 36 64 0 | Cl 59%, Mn 28% |
| 157.3 | 63.6 | A | 1.29 | 0.1 | 12 4 84 | Cl 73% |
| 158.6 | 63.1 | A | 2.91 | 0.1 | 14 2 85 | Cl 77% |
| 159.1 | 62.9 | A | 36.7 | 1.5 | 10 0 90 | Cl 75%, Fe 17% |
| 163.7 | 61.1 | A | 11.3 | 0.5 | 13 74 13 | Cl 81% |
| 164.6 | 60.7 | A | 11.1 | 0.5 | 16 78 6 | Cl 79% |
| 165.9 | 60.3 | A | 1.87 | 0.1 | 39 47 14 | Cl 78% |
| 167.0 | 59.9 | A | 1.46 | 0.1 | 25 15 60 | Cl 74%, Fe 18% |
| 168.0 | 59.5 | A | 4.49 | 0.2 | 43 38 19 | Cl 69% |
| 170.6 | 58.6 | A | 0.174 | 0.0 | 91 9 0 | Cl 80% |
| 170.7 | 58.6 | A | 0.342 | 0.0 | 0 3 96 | Cl 83% |
| 173.2 | 57.7 | A | 4.64 | 0.2 | 0 46 54 | Cl 84% |
| 177.2 | 56.4 | A | 4.13 | 0.2 | 4 1 95 | Cl 61%, Fe 24% |
| 179.9 | 55.6 | A | 0.0731 | 0.0 | 0 10 90 | Cl 88% |
| 180.6 | 55.4 | A | 42.9 | 1.8 | 12 1 87 | Cl 78% |
| 182.2 | 54.9 | A | 12.2 | 0.5 | 4 5 90 | Cl 78%, V 15% |
| 186.0 | 53.8 | A | 24.6 | 1.0 | 30 69 1 | Cl 74% |
| 188.5 | 53.0 | A | 49.5 | 2.0 | 34 58 7 | Cl 72% |
| 193.0 | 51.8 | A | 0.574 | 0.0 | 48 45 7 | Cl 93% |
| 197.4 | 50.7 | A | 10.2 | 0.4 | 25 49 26 | Cl 94% |
| 199.3 | 50.2 | A | 25.5 | 1.0 | 8 3 90 | Cl 90% |
| 202.5 | 49.4 | A | 12.4 | 0.5 | 26 31 42 | Cl 94% |
| 203.2 | 49.2 | A | 6.36 | 0.3 | 32 20 48 | Cl 94% |
| 205.0 | 48.8 | A | 2.28 | 0.1 | 4 2 94 | Cl 87% |
| 208.1 | 48.1 | A | 113 | 4.6 | 1 20 79 | Cl 90% |
| 209.5 | 47.7 | A | 21.3 | 0.9 | 1 5 94 | Cl 91% |
| 214.1 | 46.7 | A | 78.7 | 3.2 | 18 13 69 | Cl 89% |
| 217.8 | 45.9 | A | 38.0 | 1.6 | 15 84 1 | Cl 86% |
| 218.5 | 45.8 | A | 1.78 | 0.1 | 26 74 0 | Cl 87% |
| 220.0 | 45.5 | A | 6.62 | 0.3 | 9 89 2 | Cl 88% |
| 221.9 | 45.1 | A | 8.48 | 0.3 | 4 69 27 | Cl 90% |
| 222.7 | 44.9 | A | 27.8 | 1.1 | 11 89 0 | Cl 89% |
| 224.3 | 44.6 | A | 40.0 | 1.6 | 0 41 59 | Cl 86% |
| 226.7 | 44.1 | A | 16.5 | 0.7 | 30 70 0 | Cl 91% |
| 228.8 | 43.7 | A | 4.88 | 0.2 | 18 78 4 | Cl 86% |
| 230.4 | 43.4 | A | 20.5 | 0.8 | 25 75 0 | Cl 81%, Mn 17% |
| 232.5 | 43.0 | A | 25.4 | 1.0 | 9 21 70 | Cl 89% |
| 233.5 | 42.8 | A | 15.9 | 0.7 | 4 43 53 | Cl 91% |
| 234.6 | 42.6 | A | 4.86 | 0.2 | 0 50 50 | Cl 86% |
| 237.5 | 42.1 | A | 12.9 | 0.5 | 2 7 91 | Cl 84% |
| 239.7 | 41.7 | A | 1.53 | 0.1 | 10 33 57 | Cl 78% |
| 240.8 | 41.5 | A | 16.1 | 0.7 | 88 0 11 | Cl 77%, Mn 22% |
| 243.5 | 41.1 | A | 64.5 | 2.6 | 14 79 8 | Cl 78% |
| 247.9 | 40.3 | A | 115 | 4.7 | 27 25 48 | Cl 80% |
| 252.4 | 39.6 | A | 232 | 9.5 | 6 79 14 | Cl 74%, Fe 15%; stretches Fe–Cl |
| 252.9 | 39.5 | A | 113 | 4.6 | 4 4 92 | Cl 71%, Mn 19% |
| 254.1 | 39.4 | A | 127 | 5.2 | 6 2 93 | Cl 71% |
| 255.0 | 39.2 | A | 3.61 | 0.1 | 3 5 92 | Cl 80%, Mn 18% |
| 256.4 | 39.0 | A | 7.00 | 0.3 | 13 85 2 | Cl 77%, Mn 20% |
| 260.6 | 38.4 | A | 71.9 | 2.9 | 18 82 0 | Cl 68% |
| 263.1 | 38.0 | A | 39.1 | 1.6 | 29 24 47 | Cl 79%, Mn 17% |
| 271.4 | 36.8 | A | 10.9 | 0.4 | 24 9 67 | Cl 83% |
| 273.0 | 36.6 | A | 4.30 | 0.2 | 26 25 49 | Cl 70%, Fe 26%; stretches Fe–Cl |
| 273.3 | 36.6 | A | 2.82 | 0.1 | 0 34 65 | Cl 79%, Mn 17% |
| 275.6 | 36.3 | A | 2.98 | 0.1 | 18 8 75 | Cl 83%; stretches Fe–Cl |
| 277.6 | 36.0 | A | 3.70 | 0.2 | 26 71 2 | Cl 92% |
| 278.5 | 35.9 | A | 17.9 | 0.7 | 53 12 36 | Cl 73%, Fe 23%; stretches Fe–Cl |
| 280.4 | 35.7 | A | 0.413 | 0.0 | 97 1 3 | Cl 93% |
| 281.8 | 35.5 | A | 1.26 | 0.1 | 0 99 0 | Cl 96%; stretches V–Cl |
| 282.9 | 35.3 | A | 5.46 | 0.2 | 82 13 5 | Cl 92% |
| 283.2 | 35.3 | A | 10.4 | 0.4 | 29 42 29 | Cl 94%; stretches V–Cl |
| 286.6 | 34.9 | A | 3.55 | 0.1 | 57 24 18 | Cl 71% |
| 288.2 | 34.7 | A | 32.8 | 1.3 | 29 60 11 | Cl 68% |
| 292.1 | 34.2 | A | 37.6 | 1.5 | 60 3 37 | Cl 70%, Fe 15%; stretches Fe–Cl and V–Cl |
| 296.5 | 33.7 | A | 56.8 | 2.3 | 6 0 94 | Cl 71%; stretches Fe–Cl and V–Cl |
| 301.7 | 33.1 | A | 111 | 4.5 | 3 81 17 | Cl 54%, Fe 27%; stretches Fe–Cl |
| 303.6 | 32.9 | A | 1.81 | 0.1 | 50 31 19 | Cl 52%, V 25%, Fe 19%; stretches V–Cl and Fe–Cl |
| 307.2 | 32.6 | A | 15.4 | 0.6 | 61 3 36 | Cl 56%, Fe 35%; stretches Fe–Cl |
| 310.0 | 32.3 | A | 16.0 | 0.7 | 43 38 19 | Cl 55%, Fe 29%; stretches Fe–Cl |
| 312.5 | 32.0 | A | 23.3 | 1.0 | 63 20 16 | Cl 51%, Fe 25%, V 21%; stretches Fe–Cl and V–Cl |
| 318.6 | 31.4 | A | 2.32 | 0.1 | 16 11 73 | Cl 50%, Fe 43%; stretches Fe–Cl |
| 319.3 | 31.3 | A | 12.2 | 0.5 | 98 2 0 | Cl 45%, V 31%, Fe 22%; stretches V–Cl and Fe–Cl |
| 328.2 | 30.5 | A | 27.7 | 1.1 | 6 24 70 | Cl 47%, V 28%, Fe 24%; stretches V–Cl and Fe–Cl |
| 332.7 | 30.1 | A | 116 | 4.8 | 3 97 0 | V 45%, Cl 44%; stretches V–Cl |
| 333.8 | 30.0 | A | 21.9 | 0.9 | 86 14 0 | V 47%, Cl 44%; stretches V–Cl |
| 339.6 | 29.4 | A | 45.7 | 1.9 | 0 30 70 | V 48%, Cl 44%; stretches V–Cl |
| 343.2 | 29.1 | A | 15.1 | 0.6 | 42 51 7 | V 54%, Cl 41%; stretches V–Cl |
| 345.3 | 29.0 | A | 27.8 | 1.1 | 78 0 22 | V 51%, Cl 43%; stretches V–Cl |
| 350.4 | 28.5 | A | 118 | 4.8 | 65 1 34 | V 52%, Cl 41%; stretches V–Cl |
| 355.7 | 28.1 | A | 10.9 | 0.4 | 85 3 12 | V 56%, Cl 41%; stretches V–Cl |
| 358.3 | 27.9 | A | 19.9 | 0.8 | 59 23 19 | V 55%, Cl 42%; stretches V–Cl |

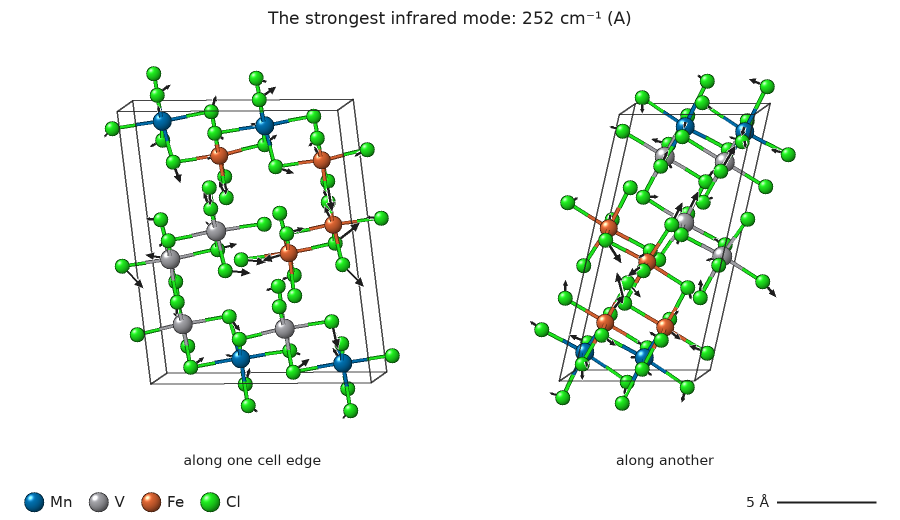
The strongest infrared mode of ordering F3-11 (P1), at 252 cm⁻¹ (A). Its kinetic energy and motion: Cl 74%, Fe 15%; stretches Fe–Cl. The arrows give the atoms' displacements, much enlarged and seen along two edges of the cell. Those under 15% of the largest are left out.

#### The spectrum

A line's oscillator tensor is S(αβ) = 4π(e²/4πε₀) p(α) p(β)/V, with e²/4πε₀ = 14.400 eV Å and V = 1027.88 Å³, times 521.47² to put it in cm⁻². With ε∞, from the permittivity's run, in the last row:

| cm⁻¹ | S xx | yy | zz | yz | xz | xy |
| --- | --- | --- | --- | --- | --- | --- |
| 41.8 | 1 | 6 | 1 | 2 | 1 | 3 |
| 44.2 | 21 | 14 | 12 | 13 | -16 | -17 |
| 47.4 | 0 | 0 | 0 | 0 | 0 | 0 |
| 47.9 | 11 | 0 | 0 | 0 | -1 | 2 |
| 49.1 | 4 | 0 | 0 | 0 | 0 | 1 |
| 61.3 | 0 | 4 | 0 | 1 | 0 | 0 |
| 61.9 | 7 | 0 | 0 | 0 | 0 | 1 |
| 64.8 | 0 | 0 | 0 | 0 | 0 | 0 |
| 65.9 | 19 | 10 | 23 | 15 | 21 | 14 |
| 68.5 | 17 | 9 | 1 | 4 | 5 | 12 |
| 72.3 | 6 | 0 | 4 | 0 | 5 | 0 |
| 72.9 | 0 | 0 | 0 | 0 | 0 | 0 |
| 75.8 | 7 | 0 | 6 | 1 | 6 | 1 |
| 79.9 | 3 | 0 | 0 | 0 | 0 | -1 |
| 83.8 | 11 | 4 | 14 | -8 | 12 | -7 |
| 88.1 | 239 | 11 | 32 | -19 | -87 | 52 |
| 93.9 | 1 | 15 | 9 | -11 | 2 | -3 |
| 95.3 | 0 | 10 | 3 | -5 | 1 | -2 |
| 96.4 | 19 | 1 | 129 | -13 | 50 | -5 |
| 97.2 | 13 | 4 | 196 | 29 | 51 | 7 |
| 99.2 | 4 | 102 | 566 | -241 | 45 | -19 |
| 101.8 | 74 | 3 | 426 | 37 | 178 | 15 |
| 102.9 | 0 | 3 | 1 | -2 | 0 | 0 |
| 103.3 | 5 | 0 | 93 | -5 | 21 | -1 |
| 105.2 | 47 | 22 | 8 | -13 | 19 | -32 |
| 106.0 | 0 | 0 | 32 | -3 | 3 | 0 |
| 108.1 | 0 | 61 | 59 | -60 | -1 | 1 |
| 109.6 | 0 | 24 | 203 | -70 | -3 | 1 |
| 111.1 | 66 | 10 | 141 | -37 | 97 | -25 |
| 112.6 | 29 | 2 | 6 | 4 | -13 | -8 |
| 112.9 | 12 | 11 | 448 | 71 | 74 | 12 |
| 115.1 | 4 | 1 | 1 | 1 | -2 | -2 |
| 117.6 | 65 | 0 | 227 | 6 | 122 | 3 |
| 122.7 | 7 | 1 | 182 | 14 | 37 | 3 |
| 123.6 | 13 | 4 | 61 | -15 | 28 | -7 |
| 124.3 | 12 | 981 | 522 | -716 | -81 | 111 |
| 126.0 | 115 | 547 | 26 | 119 | 54 | 250 |
| 126.4 | 85 | 505 | 9 | -69 | -28 | 207 |
| 126.7 | 4 | 209 | 329 | -262 | 35 | -28 |
| 130.7 | 403 | 140 | 7493 | -1025 | 1739 | -238 |
| 133.8 | 1764 | 2027 | 734 | 1219 | 1137 | 1891 |
| 134.7 | 11 | 640 | 1072 | -829 | -106 | 82 |
| 138.5 | 33 | 41 | 26 | 33 | 29 | 37 |
| 144.3 | 29 | 165 | 79 | -114 | -48 | 69 |
| 145.5 | 106 | 6 | 330 | 43 | 187 | 24 |
| 147.6 | 9 | 1 | 30 | -6 | 16 | -3 |
| 148.2 | 540 | 2298 | 24 | 236 | 114 | 1114 |
| 149.7 | 695 | 3247 | 128 | -645 | -299 | 1503 |
| 151.4 | 1604 | 2886 | 13 | 197 | 147 | 2151 |
| 157.3 | 31 | 9 | 213 | 44 | 82 | 17 |
| 158.6 | 77 | 11 | 483 | 73 | 193 | 29 |
| 159.1 | 687 | 3 | 6523 | -135 | 2116 | -44 |
| 163.7 | 296 | 1650 | 281 | -681 | -289 | 699 |
| 164.6 | 343 | 1693 | 135 | -479 | -215 | 762 |
| 165.9 | 144 | 172 | 52 | -94 | -86 | 157 |
| 167.0 | 73 | 42 | 172 | 85 | 112 | 55 |
| 168.0 | 376 | 335 | 171 | 240 | 254 | 355 |
| 170.6 | 31 | 3 | 0 | 0 | 0 | 10 |
| 170.7 | 0 | 2 | 65 | -12 | 1 | 0 |
| 173.2 | 3 | 415 | 492 | -452 | 40 | -37 |
| 177.2 | 32 | 10 | 768 | -89 | 158 | -18 |
| 179.9 | 0 | 1 | 13 | -4 | 0 | 0 |
| 180.6 | 1024 | 64 | 7329 | -686 | 2739 | -257 |
| 182.2 | 98 | 130 | 2167 | -530 | 462 | -113 |
| 186.0 | 1471 | 3321 | 44 | -380 | -253 | 2210 |
| 188.5 | 3352 | 5660 | 709 | 2003 | 1542 | 4356 |
| 193.0 | 54 | 51 | 8 | -20 | -21 | 52 |
| 197.4 | 498 | 990 | 520 | 718 | 509 | 702 |
| 199.3 | 384 | 129 | 4488 | -762 | 1312 | -223 |
| 202.5 | 645 | 767 | 1024 | 886 | 813 | 703 |
| 203.2 | 395 | 249 | 605 | 388 | 489 | 313 |
| 205.0 | 19 | 7 | 421 | -56 | 91 | -12 |
| 208.1 | 246 | 4505 | 17492 | -8877 | 2073 | -1052 |
| 209.5 | 38 | 203 | 3950 | -896 | 389 | -88 |
| 214.1 | 2758 | 1972 | 10734 | 4601 | 5442 | 2333 |
| 217.8 | 1102 | 6272 | 95 | 771 | 323 | 2629 |
| 218.5 | 90 | 258 | 1 | -14 | -8 | 152 |
| 220.0 | 115 | 1163 | 23 | 162 | 51 | 365 |
| 221.9 | 69 | 1150 | 447 | -717 | -176 | 283 |
| 222.7 | 592 | 4865 | 9 | -211 | -74 | 1696 |
| 224.3 | 0 | 3225 | 4629 | -3863 | -19 | 16 |
| 226.7 | 968 | 2269 | 8 | 132 | 86 | 1482 |
| 228.8 | 174 | 747 | 37 | 167 | 81 | 360 |
| 230.4 | 1020 | 3012 | 3 | -94 | -54 | 1753 |
| 232.5 | 447 | 1040 | 3500 | 1908 | 1250 | 682 |
| 233.5 | 127 | 1335 | 1660 | -1489 | 459 | -412 |
| 234.6 | 0 | 480 | 474 | -477 | 15 | -15 |
| 237.5 | 60 | 169 | 2314 | 625 | 372 | 100 |
| 239.7 | 31 | 98 | 173 | -130 | -73 | 55 |
| 240.8 | 2800 | 13 | 357 | -69 | -1000 | 193 |
| 243.5 | 1741 | 9958 | 975 | 3116 | 1303 | 4163 |
| 247.9 | 6200 | 5534 | 10821 | 7738 | 8191 | 5858 |
| 252.4 | 2850 | 36077 | 6547 | -15368 | -4319 | 10140 |
| 252.9 | 967 | 812 | 20396 | -4069 | 4442 | -886 |
| 254.1 | 1400 | 417 | 23177 | -3110 | 5697 | -764 |
| 255.0 | 25 | 34 | 650 | -148 | 127 | -29 |
| 256.4 | 179 | 1171 | 24 | -168 | -66 | 458 |
| 260.6 | 2595 | 11516 | 6 | -272 | -129 | 5467 |
| 263.1 | 2259 | 1823 | 3591 | 2559 | 2849 | 2029 |
| 271.4 | 515 | 197 | 1436 | -532 | 860 | -318 |
| 273.0 | 219 | 213 | 412 | 296 | -301 | -216 |
| 273.3 | 1 | 191 | 363 | -263 | -15 | 11 |
| 275.6 | 103 | 44 | 439 | -139 | -213 | 67 |
| 277.6 | 192 | 519 | 16 | 90 | 55 | 316 |
| 278.5 | 1845 | 411 | 1250 | -717 | -1519 | 871 |
| 280.4 | 78 | 1 | 2 | -1 | 13 | -7 |
| 281.8 | 1 | 247 | 0 | -11 | -1 | 16 |
| 282.9 | 878 | 142 | 53 | 86 | 215 | 353 |
| 283.2 | 595 | 850 | 592 | -709 | -594 | 711 |
| 286.6 | 401 | 170 | 126 | -147 | -225 | 261 |
| 288.2 | 1837 | 3872 | 731 | -1682 | -1158 | 2667 |
| 292.1 | 4397 | 231 | 2759 | -798 | 3483 | -1008 |
| 296.5 | 627 | 53 | 10475 | -744 | 2563 | -182 |
| 301.7 | 618 | 17562 | 3628 | 7982 | 1497 | 3294 |
| 303.6 | 179 | 110 | 67 | 86 | 109 | 141 |
| 307.2 | 1862 | 92 | 1077 | -315 | -1416 | 414 |
| 310.0 | 1361 | 1200 | 583 | -836 | 891 | -1278 |
| 312.5 | 2896 | 934 | 756 | 840 | -1480 | -1645 |
| 318.6 | 72 | 49 | 335 | -128 | -155 | 59 |
| 319.3 | 2356 | 40 | 10 | 20 | -152 | -307 |
| 328.2 | 338 | 1305 | 3803 | -2228 | 1134 | -664 |
| 332.7 | 684 | 22092 | 104 | -1513 | 266 | -3886 |
| 333.8 | 3696 | 594 | 12 | -86 | -214 | 1482 |
| 339.6 | 2 | 2694 | 6276 | 4112 | 99 | 65 |
| 343.2 | 1250 | 1512 | 211 | 565 | -513 | -1375 |
| 345.3 | 4270 | 16 | 1177 | 137 | 2242 | 262 |
| 350.4 | 15028 | 294 | 7874 | 1521 | -10878 | -2101 |
| 355.7 | 1816 | 63 | 263 | 129 | -691 | -339 |
| 358.3 | 2290 | 894 | 730 | -808 | 1293 | -1431 |
| ε∞ | 3.281 | 3.789 | 3.872 | -0.094 | 0.200 | 0.271 |

Each line is a damped oscillator, which adds S/(ω₀² − ω² − iγω) to ε∞. A harmonic calculation gives no γ, so for drawing and tabulating the curves it is set to 3 cm⁻¹ plus 2% of ω₀, which is a setting and not a result. The peaks' heights rest on that, and their areas don't. With the complex index N = √ε, the reflectivity at normal incidence is |(N − 1)/(N + 1)|² and the absorption coefficient is 4πω Im N, with ω in cm⁻¹. Where a line is strong enough for its longitudinal frequency to lie well above it compared with the damping, the real part of the permittivity along its polarisation is negative over much of the range between the two, so light of that polarisation is strongly reflected there (a reststrahlen band), with a peak reflectivity that depends on the assumed damping. The permittivity has off-diagonal entries, which mix the polarisations, so these curves from its diagonal are approximate.

| cm⁻¹ | ε xx (real, imaginary) | ε yy (real, imaginary) | ε zz (real, imaginary) | Reflectivity along x, y, z (%) | Mean absorption (cm⁻¹) |
| --- | --- | --- | --- | --- | --- |
| 4 | 4.92, 0.00 | 7.29, 0.00 | 8.10, 0.00 | 14.3 21.1 23.0 | 0.0229 |
| 8 | 4.93, 0.00 | 7.30, 0.01 | 8.11, 0.01 | 14.3 21.1 23.1 | 0.0922 |
| 12 | 4.93, 0.00 | 7.31, 0.01 | 8.12, 0.01 | 14.4 21.1 23.1 | 0.210 |
| 16 | 4.94, 0.01 | 7.32, 0.01 | 8.13, 0.01 | 14.4 21.2 23.1 | 0.378 |
| 20 | 4.95, 0.01 | 7.33, 0.01 | 8.15, 0.02 | 14.4 21.2 23.2 | 0.603 |
| 24 | 4.96, 0.01 | 7.35, 0.02 | 8.18, 0.02 | 14.4 21.3 23.2 | 0.894 |
| 28 | 4.97, 0.01 | 7.37, 0.02 | 8.21, 0.03 | 14.5 21.3 23.3 | 1.27 |
| 32 | 4.99, 0.02 | 7.40, 0.02 | 8.25, 0.03 | 14.6 21.4 23.4 | 1.78 |
| 36 | 5.02, 0.02 | 7.44, 0.03 | 8.29, 0.04 | 14.6 21.5 23.5 | 2.63 |
| 40 | 5.06, 0.05 | 7.49, 0.06 | 8.35, 0.05 | 14.8 21.6 23.6 | 5.16 |
| 44 | 5.05, 0.16 | 7.46, 0.13 | 8.38, 0.11 | 14.8 21.5 23.7 | 14.5 |
| 48 | 4.98, 0.12 | 7.47, 0.06 | 8.41, 0.07 | 14.5 21.6 23.7 | 9.87 |
| 52 | 5.00, 0.05 | 7.53, 0.05 | 8.49, 0.06 | 14.6 21.7 23.9 | 6.56 |
| 56 | 5.06, 0.04 | 7.59, 0.05 | 8.58, 0.07 | 14.8 21.9 24.1 | 6.96 |
| 60 | 5.12, 0.06 | 7.66, 0.07 | 8.68, 0.09 | 15.0 22.0 24.3 | 9.81 |
| 64 | 5.15, 0.10 | 7.72, 0.09 | 8.80, 0.13 | 15.1 22.2 24.6 | 15.8 |
| 68 | 5.13, 0.13 | 7.75, 0.11 | 8.84, 0.15 | 15.0 22.2 24.7 | 21.0 |
| 72 | 5.16, 0.09 | 7.82, 0.08 | 8.99, 0.14 | 15.1 22.4 25.0 | 17.7 |
| 76 | 5.23, 0.09 | 7.92, 0.08 | 9.15, 0.16 | 15.3 22.6 25.3 | 19.6 |
| 80 | 5.33, 0.11 | 8.03, 0.09 | 9.36, 0.18 | 15.7 22.9 25.7 | 23.6 |
| 84 | 5.47, 0.23 | 8.14, 0.12 | 9.60, 0.26 | 16.1 23.1 26.2 | 39.3 |
| 88 | 5.30, 0.64 | 8.27, 0.15 | 9.89, 0.38 | 15.8 23.4 26.8 | 82.7 |
| 92 | 5.13, 0.24 | 8.43, 0.18 | 10.36, 0.55 | 15.0 23.8 27.7 | 65.1 |
| 96 | 5.31, 0.21 | 8.59, 0.28 | 10.86, 1.45 | 15.6 24.1 28.8 | 125 |
| 100 | 5.42, 0.25 | 8.63, 0.39 | 9.91, 2.24 | 16.0 24.2 27.6 | 199 |
| 104 | 5.42, 0.28 | 8.86, 0.33 | 9.45, 1.45 | 16.0 24.7 26.3 | 153 |
| 108 | 5.54, 0.24 | 9.10, 0.44 | 10.25, 1.33 | 16.3 25.2 27.7 | 150 |
| 112 | 5.63, 0.34 | 9.38, 0.44 | 10.39, 1.79 | 16.6 25.8 28.2 | 197 |
| 116 | 5.78, 0.32 | 9.93, 0.56 | 10.74, 1.49 | 17.1 26.9 28.6 | 186 |
| 120 | 5.99, 0.36 | 10.77, 1.09 | 11.84, 1.78 | 17.7 28.6 30.6 | 250 |
| 124 | 6.37, 0.62 | 10.97, 3.08 | 13.07, 3.40 | 18.8 29.9 33.1 | 545 |
| 128 | 6.62, 1.10 | 9.28, 2.85 | 14.26, 6.89 | 19.8 26.9 36.9 | 838 |
| 132 | 6.48, 2.35 | 10.17, 3.43 | 5.98, 10.29 | 20.8 28.9 36.7 | 1496 |
| 136 | 4.57, 1.87 | 7.90, 3.25 | 4.24, 4.47 | 15.3 24.9 22.2 | 1125 |
| 140 | 5.23, 0.90 | 9.26, 1.91 | 6.29, 1.96 | 15.7 26.2 19.8 | 524 |
| 144 | 6.06, 1.10 | 11.20, 2.92 | 7.97, 1.68 | 18.3 30.1 23.4 | 573 |
| 148 | 6.30, 2.38 | 11.14, 7.36 | 8.99, 1.67 | 20.5 34.4 25.5 | 1112 |
| 152 | 4.42, 2.79 | 4.88, 6.84 | 10.48, 2.04 | 17.3 29.2 28.4 | 1449 |
| 156 | 4.54, 1.47 | 5.56, 2.75 | 12.22, 4.57 | 14.4 19.5 32.8 | 1013 |
| 160 | 4.67, 1.51 | 7.60, 2.45 | 7.28, 7.47 | 14.9 23.4 31.5 | 1367 |
| 164 | 4.81, 1.47 | 7.33, 4.28 | 6.85, 3.41 | 15.2 25.6 23.3 | 1184 |
| 168 | 4.66, 1.23 | 6.21, 2.60 | 8.46, 2.43 | 14.4 20.6 25.0 | 850 |
| 172 | 5.06, 0.81 | 7.32, 1.74 | 10.20, 2.65 | 15.1 22.0 28.4 | 657 |
| 176 | 5.78, 0.95 | 8.38, 1.55 | 11.86, 4.23 | 17.4 24.2 32.1 | 788 |
| 180 | 6.21, 1.81 | 9.87, 2.08 | 10.67, 8.59 | 19.5 27.4 35.6 | 1446 |
| 184 | 6.20, 2.59 | 11.08, 4.38 | 6.13, 5.78 | 20.6 31.1 27.2 | 1716 |
| 188 | 4.69, 3.91 | 7.99, 7.06 | 7.98, 3.43 | 20.9 31.3 25.3 | 2041 |
| 192 | 3.48, 2.10 | 6.08, 3.81 | 10.15, 3.04 | 13.2 22.7 28.6 | 1411 |
| 196 | 4.29, 1.51 | 7.76, 2.78 | 12.70, 4.63 | 13.8 24.1 33.4 | 1222 |
| 200 | 4.55, 1.59 | 8.87, 2.83 | 12.76, 7.55 | 14.7 26.2 36.1 | 1553 |
| 204 | 4.55, 1.53 | 10.06, 3.58 | 14.05, 9.93 | 14.6 28.9 39.4 | 1851 |
| 208 | 5.08, 1.40 | 10.10, 5.38 | 9.73, 17.55 | 15.9 30.9 46.4 | 2964 |
| 212 | 5.56, 2.16 | 10.32, 5.20 | 2.88, 13.62 | 18.4 31.0 44.0 | 3184 |
| 216 | 4.56, 2.61 | 11.05, 7.43 | -0.03, 9.57 | 17.1 34.4 41.5 | 3480 |
| 220 | 4.36, 1.99 | 9.02, 9.13 | 2.53, 5.72 | 15.1 35.3 26.8 | 2960 |
| 224 | 4.74, 1.83 | 6.61, 9.38 | 4.13, 6.01 | 15.7 34.9 26.9 | 3030 |
| 228 | 4.93, 2.02 | 5.86, 7.49 | 5.11, 4.92 | 16.6 30.9 24.2 | 2667 |
| 232 | 4.98, 2.02 | 6.14, 6.57 | 6.66, 6.04 | 16.7 29.0 28.2 | 2640 |
| 236 | 5.66, 2.03 | 7.66, 5.49 | 6.80, 6.01 | 18.4 28.1 28.3 | 2398 |
| 240 | 6.14, 3.32 | 10.75, 6.99 | 8.68, 6.07 | 21.8 33.6 30.2 | 2658 |
| 244 | 5.50, 4.24 | 10.77, 11.30 | 11.93, 8.64 | 22.8 39.1 36.6 | 3668 |
| 248 | 4.30, 5.37 | 10.53, 14.80 | 12.69, 15.78 | 25.0 43.3 44.7 | 5230 |
| 252 | 2.74, 4.87 | 3.55, 22.35 | 6.20, 25.58 | 23.5 53.1 54.4 | 7867 |
| 256 | 1.99, 3.55 | -5.56, 14.82 | -10.46, 19.61 | 18.6 57.6 65.4 | 8934 |
| 260 | 2.32, 3.25 | -5.17, 11.16 | -9.32, 9.04 | 16.8 55.8 67.6 | 7851 |
| 264 | 1.67, 2.65 | -6.40, 6.94 | -6.78, 5.76 | 14.3 61.8 65.6 | 7156 |
| 268 | 2.17, 1.65 | -4.24, 3.69 | -4.55, 3.73 | 8.7 59.9 61.6 | 5648 |
| 272 | 2.87, 1.52 | -2.15, 2.64 | -2.94, 3.25 | 9.7 47.0 52.0 | 4574 |
| 276 | 3.36, 1.76 | -0.65, 2.33 | -1.93, 2.74 | 11.8 29.0 44.2 | 3849 |
| 280 | 3.33, 2.10 | 0.45, 2.36 | -0.99, 2.41 | 12.9 17.5 33.5 | 3377 |
| 284 | 3.38, 2.23 | 1.31, 2.69 | 0.09, 2.31 | 13.4 15.3 20.3 | 3033 |
| 288 | 3.34, 2.64 | 1.54, 3.23 | 1.18, 2.82 | 14.8 17.7 16.5 | 3203 |
| 292 | 2.60, 2.91 | 1.91, 2.88 | 1.66, 4.17 | 15.2 15.3 22.0 | 3515 |
| 296 | 2.19, 2.05 | 3.26, 3.60 | 0.36, 5.73 | 10.8 18.5 31.7 | 3932 |
| 300 | 2.68, 1.61 | 2.97, 6.56 | -1.55, 4.59 | 9.5 29.0 39.0 | 4669 |
| 304 | 3.14, 1.76 | -1.11, 6.06 | -1.75, 3.11 | 11.2 38.5 41.1 | 5116 |
| 308 | 3.15, 2.25 | -1.04, 3.41 | -1.21, 2.20 | 13.0 34.1 37.0 | 4493 |
| 312 | 2.65, 2.41 | -0.23, 2.46 | -0.70, 1.68 | 12.9 24.3 30.7 | 3877 |
| 316 | 2.45, 1.95 | 0.69, 1.86 | -0.10, 1.28 | 10.6 12.7 19.5 | 2938 |
| 320 | 2.48, 1.75 | 1.85, 1.84 | 0.57, 1.19 | 9.7 9.5 8.8 | 2356 |
| 324 | 2.80, 1.36 | 3.08, 2.55 | 1.20, 1.45 | 8.9 14.1 7.4 | 2246 |
| 328 | 3.39, 1.49 | 3.90, 4.64 | 1.23, 2.02 | 11.1 22.6 11.3 | 3006 |
| 332 | 3.62, 2.12 | 1.56, 7.82 | 1.18, 1.83 | 13.6 34.5 10.2 | 4221 |
| 336 | 3.31, 2.23 | -2.34, 5.86 | 1.67, 2.17 | 13.3 44.3 11.5 | 4777 |
| 340 | 3.86, 2.41 | -2.46, 3.58 | 1.17, 2.91 | 15.0 46.7 17.0 | 4875 |
| 344 | 4.05, 3.68 | -2.13, 2.26 | 0.76, 2.60 | 19.5 49.2 17.0 | 4970 |
| 348 | 3.01, 5.16 | -1.51, 1.39 | 0.66, 2.89 | 24.4 49.1 19.1 | 5282 |
| 352 | 0.29, 5.18 | -0.90, 0.98 | -0.49, 2.75 | 30.3 43.1 27.7 | 5756 |
| 356 | -0.66, 3.34 | -0.46, 0.82 | -0.68, 1.63 | 30.6 32.9 30.6 | 5024 |
| 360 | -0.70, 2.04 | -0.24, 0.67 | -0.39, 0.99 | 29.9 27.5 28.0 | 4128 |
| 364 | -0.25, 1.12 | 0.04, 0.46 | -0.01, 0.60 | 23.2 18.9 19.3 | 2825 |
| 368 | 0.25, 0.68 | 0.32, 0.34 | 0.33, 0.41 | 10.6 7.8 7.7 | 1649 |
| 372 | 0.63, 0.46 | 0.56, 0.27 | 0.60, 0.31 | 2.9 2.6 2.3 | 994 |
| 376 | 0.93, 0.34 | 0.77, 0.22 | 0.83, 0.24 | 0.8 0.8 0.7 | 676 |
| 380 | 1.15, 0.26 | 0.95, 0.19 | 1.01, 0.20 | 0.5 0.3 0.2 | 502 |
| 384 | 1.34, 0.21 | 1.10, 0.16 | 1.17, 0.17 | 0.7 0.2 0.3 | 395 |
| 388 | 1.49, 0.17 | 1.24, 0.15 | 1.31, 0.15 | 1.1 0.4 0.6 | 324 |
| 392 | 1.61, 0.14 | 1.36, 0.13 | 1.43, 0.13 | 1.5 0.7 0.9 | 272 |
| 396 | 1.72, 0.12 | 1.47, 0.12 | 1.54, 0.12 | 1.9 1.0 1.2 | 234 |
| 400 | 1.82, 0.11 | 1.57, 0.11 | 1.64, 0.10 | 2.2 1.3 1.6 | 205 |
| 404 | 1.90, 0.09 | 1.66, 0.10 | 1.73, 0.09 | 2.6 1.6 1.9 | 181 |
| 408 | 1.97, 0.08 | 1.75, 0.09 | 1.81, 0.09 | 2.9 1.9 2.2 | 162 |
| 412 | 2.04, 0.07 | 1.83, 0.08 | 1.89, 0.08 | 3.1 2.3 2.5 | 147 |
| 416 | 2.10, 0.07 | 1.90, 0.08 | 1.96, 0.07 | 3.4 2.5 2.8 | 134 |
| 420 | 2.15, 0.06 | 1.97, 0.07 | 2.03, 0.07 | 3.6 2.8 3.1 | 122 |
| 424 | 2.20, 0.05 | 2.03, 0.07 | 2.09, 0.06 | 3.8 3.1 3.3 | 113 |
| 428 | 2.25, 0.05 | 2.09, 0.06 | 2.15, 0.06 | 4.0 3.3 3.6 | 105 |
| 432 | 2.29, 0.05 | 2.14, 0.06 | 2.20, 0.06 | 4.2 3.6 3.8 | 97.3 |

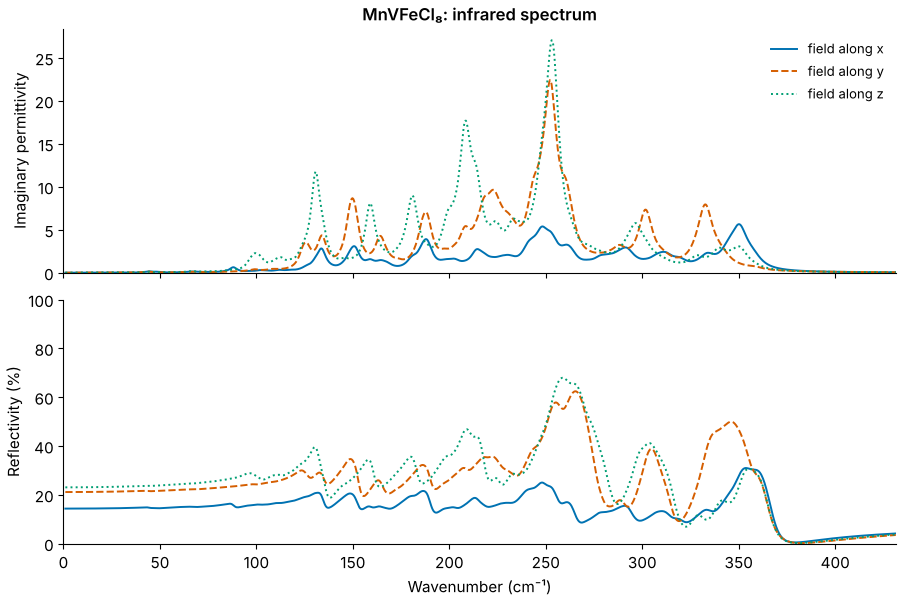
The imaginary permittivity (top) and the reflectivity at normal incidence (bottom) of ordering F3-11 (P1), for light polarised along each Cartesian axis. Each line has an assumed width of 3 cm⁻¹ plus 2% of its frequency.

Without damping, the widest bands of negative permittivity are 359–368 cm⁻¹ along x; 261–272 cm⁻¹ along y; 254–262 cm⁻¹ along z.

#### Error bars

The whole strength is 2443 ± 5 km/mol per formula unit. Worked out again, it changes by 4.3 with the field's response from the other k-mesh.

The error bars are numerical, and rounded up. They leave out the functional's own error, which is usually the larger, and all effects of temperature.

### Ordering F3-1 (P-1)

#### The lines

A vibration absorbs infrared light if it moves charge. Its dipole p is the sum over the atoms of the Born charge times the mass-weighted eigenvector over the root of the mass. The modes are from r²SCAN+rVV10 with a Hubbard U of 3.98 eV on Fe, 2.82 eV on Mn and 4.14 eV on V and the Born charges from HSE06, both in our DFT code. A line's strength, averaged over directions, is 974.88 |p|² in km/mol of cells, with p in e/√amu. For the strongest, at 255 cm⁻¹ (Au), that is 974.88 × 0.87196 = 850.1 km/mol, or 425.0 for each of the cell's 2 formula units.

The log of the vibrations tells of the spins and the U.

| cm⁻¹ | µm | Symmetry | Strength (km/mol per formula unit) | Share of all (%) | Share along x, y, z (%) | Kinetic energy and motion |
| --- | --- | --- | --- | --- | --- | --- |
| 42.5 | 235.2 | Au | 0.0649 | 0.0 | 85 1 13 | Cl 66%, Fe 18% |
| 44.5 | 225.0 | Au | 0.574 | 0.0 | 48 41 11 | Cl 59%, Fe 20%, Mn 18% |
| 90.5 | 110.5 | Au | 2.85 | 0.1 | 1 99 0 | Cl 65% |
| 95.0 | 105.2 | Au | 0.0907 | 0.0 | 11 24 65 | Cl 59%, Mn 22%, Fe 18% |
| 102.1 | 97.9 | Au | 11.9 | 0.5 | 0 5 95 | Cl 96% |
| 115.6 | 86.5 | Au | 0.243 | 0.0 | 8 7 85 | Cl 74% |
| 123.6 | 80.9 | Au | 8.13 | 0.3 | 8 24 68 | Cl 74% |
| 129.2 | 77.4 | Au | 61.2 | 2.5 | 2 10 88 | Cl 85% |
| 138.3 | 72.3 | Au | 32.2 | 1.3 | 99 1 0 | Cl 68%, Mn 27% |
| 147.9 | 67.6 | Au | 121 | 5.0 | 99 0 1 | Cl 63%, Fe 23% |
| 160.6 | 62.3 | Au | 35.6 | 1.5 | 6 9 86 | Cl 88% |
| 166.2 | 60.2 | Au | 15.9 | 0.6 | 95 0 5 | Cl 73%, V 15% |
| 172.8 | 57.9 | Au | 22.8 | 0.9 | 21 9 70 | Cl 70%, V 16% |
| 180.5 | 55.4 | Au | 56.0 | 2.3 | 0 13 86 | Cl 88% |
| 200.6 | 49.9 | Au | 64.4 | 2.6 | 89 2 9 | Cl 96%; stretches Fe–Cl |
| 208.0 | 48.1 | Au | 116 | 4.7 | 100 0 0 | Cl 84% |
| 214.0 | 46.7 | Au | 133 | 5.4 | 17 6 78 | Cl 91% |
| 219.7 | 45.5 | Au | 43.4 | 1.8 | 35 7 58 | Cl 86% |
| 232.9 | 42.9 | Au | 34.1 | 1.4 | 19 3 78 | Cl 75%; stretches Fe–Cl |
| 235.5 | 42.5 | Au | 33.1 | 1.4 | 63 14 23 | Cl 88% |
| 242.1 | 41.3 | Au | 182 | 7.4 | 95 4 1 | Cl 78%, Mn 16% |
| 248.6 | 40.2 | Au | 261 | 10.6 | 97 1 2 | Cl 80% |
| 255.1 | 39.2 | Au | 425 | 17.4 | 1 7 92 | Cl 73% |
| 277.2 | 36.1 | Au | 41.1 | 1.7 | 0 10 90 | Cl 89%; stretches V–Cl |
| 279.9 | 35.7 | Au | 16.0 | 0.7 | 52 24 23 | Cl 92%; stretches Fe–Cl |
| 291.2 | 34.3 | Au | 52.4 | 2.1 | 11 42 47 | Cl 63%, Fe 29%; stretches Fe–Cl |
| 296.7 | 33.7 | Au | 121 | 4.9 | 26 9 65 | Cl 53%, V 23%, Fe 16%; stretches V–Cl and Fe–Cl |
| 325.7 | 30.7 | Au | 176 | 7.2 | 56 32 11 | Cl 42%, V 30%, Fe 26%; stretches V–Cl and Fe–Cl |
| 333.5 | 30.0 | Au | 148 | 6.0 | 56 37 7 | Cl 45%, V 43%; stretches V–Cl |
| 343.5 | 29.1 | Au | 235 | 9.6 | 19 53 28 | V 47%, Cl 43%; stretches V–Cl |

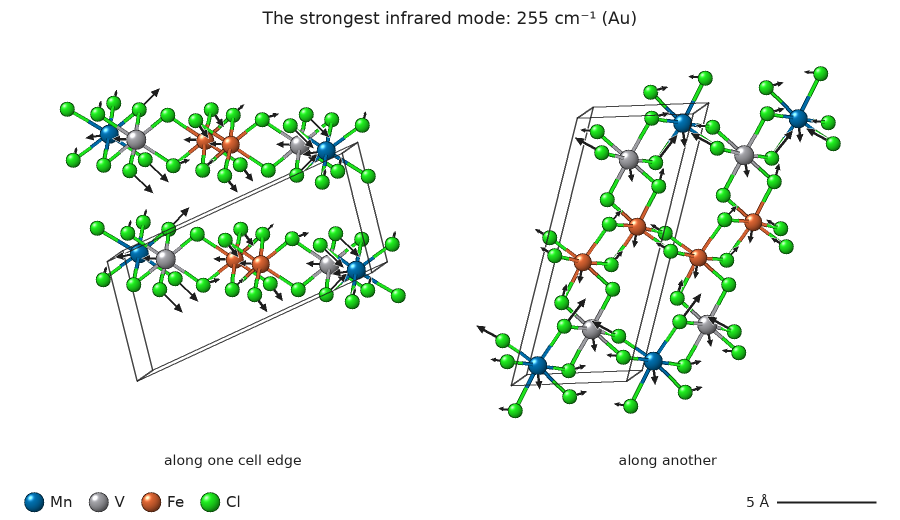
The strongest infrared mode of ordering F3-1 (P-1), at 255 cm⁻¹ (Au). Its kinetic energy and motion: Cl 73%. The arrows give the atoms' displacements, much enlarged and seen along two edges of the cell. Those under 15% of the largest are left out.

#### The spectrum

A line's oscillator tensor is S(αβ) = 4π(e²/4πε₀) p(α) p(β)/V, with e²/4πε₀ = 14.400 eV Å and V = 514.10 Å³, times 521.47² to put it in cm⁻². With ε∞, from the permittivity's run, in the last row:

| cm⁻¹ | S xx | yy | zz | yz | xz | xy |
| --- | --- | --- | --- | --- | --- | --- |
| 42.5 | 11 | 0 | 2 | 1 | 4 | 1 |
| 44.5 | 54 | 46 | 12 | -24 | -26 | 50 |
| 90.5 | 8 | 551 | 0 | -1 | 0 | -66 |
| 95.0 | 2 | 4 | 12 | 7 | 5 | 3 |
| 102.1 | 4 | 113 | 2223 | 502 | 89 | 20 |
| 115.6 | 4 | 3 | 41 | -11 | -13 | 3 |
| 123.6 | 131 | 375 | 1089 | 639 | -378 | -222 |
| 129.2 | 242 | 1190 | 10594 | 3550 | 1600 | 536 |
| 138.3 | 6244 | 75 | 2 | 13 | 116 | 683 |
| 147.9 | 23646 | 45 | 139 | -79 | -1814 | 1035 |
| 160.6 | 392 | 618 | 5989 | 1924 | 1533 | 492 |
| 166.2 | 2952 | 15 | 153 | -49 | -673 | 214 |
| 172.8 | 919 | 414 | 3142 | 1140 | 1699 | 617 |
| 180.5 | 11 | 1484 | 9503 | 3756 | -321 | -127 |
| 200.6 | 11223 | 282 | 1146 | 569 | -3586 | -1780 |
| 208.0 | 22673 | 81 | 29 | 49 | -815 | -1352 |
| 214.0 | 4388 | 1433 | 20216 | 5382 | 9418 | 2508 |
| 219.7 | 2994 | 606 | 4929 | 1729 | -3842 | -1347 |
| 232.9 | 1266 | 183 | 5250 | 981 | 2578 | 482 |
| 235.5 | 4095 | 884 | 1523 | 1160 | -2497 | -1902 |
| 242.1 | 33914 | 1528 | 314 | -693 | -3265 | 7200 |
| 248.6 | 49646 | 625 | 923 | -760 | 6769 | -5571 |
| 255.1 | 985 | 5901 | 76572 | 21257 | -8685 | -2411 |
| 277.2 | 20 | 816 | 7229 | 2428 | 379 | 127 |
| 279.9 | 1638 | 766 | 731 | 748 | -1094 | -1120 |
| 291.2 | 1099 | 4347 | 4834 | 4584 | -2305 | -2186 |
| 296.7 | 6236 | 2045 | 15427 | 5617 | 9808 | 3571 |
| 325.7 | 19551 | 11159 | 3919 | -6613 | -8753 | 14771 |
| 333.5 | 16267 | 10602 | 2096 | 4714 | -5840 | -13132 |
| 343.5 | 8765 | 24367 | 12960 | -17771 | 10658 | -14614 |
| ε∞ | 3.927 | 3.152 | 3.848 | 0.202 | 0.004 | -0.070 |

Each line is a damped oscillator, which adds S/(ω₀² − ω² − iγω) to ε∞. A harmonic calculation gives no γ, so for drawing and tabulating the curves it is set to 3 cm⁻¹ plus 2% of ω₀, which is a setting and not a result. The peaks' heights rest on that, and their areas don't. With the complex index N = √ε, the reflectivity at normal incidence is |(N − 1)/(N + 1)|² and the absorption coefficient is 4πω Im N, with ω in cm⁻¹. Where a line is strong enough for its longitudinal frequency to lie well above it compared with the damping, the real part of the permittivity along its polarisation is negative over much of the range between the two, so light of that polarisation is strongly reflected there (a reststrahlen band), with a peak reflectivity that depends on the assumed damping. The permittivity has off-diagonal entries, which mix the polarisations, so these curves from its diagonal are approximate.

| cm⁻¹ | ε xx (real, imaginary) | ε yy (real, imaginary) | ε zz (real, imaginary) | Reflectivity along x, y, z (%) | Mean absorption (cm⁻¹) |
| --- | --- | --- | --- | --- | --- |
| 4 | 8.51, 0.00 | 4.14, 0.00 | 7.82, 0.00 | 24.0 11.6 22.4 | 0.0237 |
| 8 | 8.52, 0.01 | 4.14, 0.00 | 7.82, 0.01 | 24.0 11.6 22.4 | 0.0953 |
| 12 | 8.53, 0.01 | 4.15, 0.00 | 7.83, 0.01 | 24.0 11.6 22.4 | 0.217 |
| 16 | 8.55, 0.02 | 4.15, 0.00 | 7.85, 0.01 | 24.0 11.7 22.5 | 0.393 |
| 20 | 8.57, 0.02 | 4.16, 0.01 | 7.87, 0.02 | 24.1 11.7 22.5 | 0.631 |
| 24 | 8.60, 0.02 | 4.17, 0.01 | 7.89, 0.02 | 24.1 11.7 22.6 | 0.945 |
| 28 | 8.63, 0.03 | 4.18, 0.01 | 7.92, 0.02 | 24.2 11.8 22.6 | 1.37 |
| 32 | 8.68, 0.04 | 4.19, 0.01 | 7.96, 0.03 | 24.3 11.8 22.7 | 1.98 |
| 36 | 8.74, 0.05 | 4.22, 0.02 | 8.00, 0.04 | 24.5 11.9 22.8 | 3.11 |
| 40 | 8.85, 0.11 | 4.27, 0.05 | 8.06, 0.05 | 24.7 12.1 22.9 | 6.86 |
| 44 | 8.78, 0.38 | 4.24, 0.27 | 8.08, 0.12 | 24.6 12.0 23.0 | 27.6 |
| 48 | 8.65, 0.13 | 4.08, 0.07 | 8.10, 0.06 | 24.3 11.4 23.0 | 10.2 |
| 52 | 8.77, 0.07 | 4.15, 0.03 | 8.18, 0.06 | 24.5 11.6 23.2 | 6.55 |
| 56 | 8.87, 0.07 | 4.19, 0.02 | 8.26, 0.06 | 24.7 11.8 23.4 | 6.58 |
| 60 | 8.96, 0.07 | 4.22, 0.02 | 8.35, 0.07 | 24.9 11.9 23.6 | 7.42 |
| 64 | 9.05, 0.08 | 4.25, 0.02 | 8.45, 0.08 | 25.1 12.0 23.8 | 8.71 |
| 68 | 9.15, 0.08 | 4.29, 0.03 | 8.56, 0.09 | 25.3 12.2 24.1 | 10.4 |
| 72 | 9.26, 0.09 | 4.34, 0.04 | 8.69, 0.11 | 25.5 12.3 24.4 | 12.8 |
| 76 | 9.38, 0.10 | 4.40, 0.05 | 8.85, 0.13 | 25.8 12.6 24.7 | 16.1 |
| 80 | 9.52, 0.11 | 4.50, 0.08 | 9.04, 0.16 | 26.1 12.9 25.1 | 21.5 |
| 84 | 9.67, 0.13 | 4.66, 0.18 | 9.29, 0.20 | 26.4 13.5 25.6 | 33.3 |
| 88 | 9.84, 0.15 | 4.92, 0.65 | 9.60, 0.27 | 26.7 14.6 26.2 | 78.6 |
| 92 | 10.02, 0.18 | 3.75, 0.94 | 10.06, 0.42 | 27.0 11.0 27.1 | 130 |
| 96 | 10.24, 0.20 | 3.92, 0.27 | 10.77, 0.84 | 27.4 10.9 28.5 | 91.5 |
| 100 | 10.49, 0.22 | 4.15, 0.25 | 11.64, 2.81 | 27.9 11.7 30.7 | 211 |
| 104 | 10.79, 0.26 | 4.07, 0.23 | 7.78, 3.03 | 28.4 11.4 24.4 | 274 |
| 108 | 11.15, 0.31 | 4.22, 0.12 | 8.76, 1.06 | 29.1 11.9 24.7 | 115 |
| 112 | 11.59, 0.39 | 4.37, 0.12 | 9.91, 0.85 | 29.8 12.5 26.9 | 104 |
| 116 | 12.14, 0.50 | 4.55, 0.18 | 11.08, 1.14 | 30.7 13.1 29.1 | 138 |
| 120 | 12.86, 0.70 | 4.81, 0.38 | 12.73, 2.08 | 31.8 14.1 32.0 | 239 |
| 124 | 13.68, 1.10 | 4.74, 0.95 | 14.04, 5.10 | 33.1 14.3 35.3 | 539 |
| 128 | 14.89, 1.64 | 4.52, 1.60 | 12.92, 13.16 | 34.8 14.6 42.1 | 1203 |
| 132 | 16.66, 2.63 | 3.25, 0.92 | 0.87, 7.64 | 37.1 9.2 35.5 | 1338 |
| 136 | 19.17, 6.72 | 3.60, 0.36 | 3.51, 2.46 | 41.1 9.7 14.5 | 840 |
| 140 | 14.66, 9.25 | 3.77, 0.24 | 5.55, 1.31 | 39.2 10.3 17.1 | 876 |
| 144 | 19.38, 11.69 | 3.96, 0.16 | 6.94, 1.02 | 44.1 11.0 20.5 | 910 |
| 148 | 6.90, 27.74 | 4.10, 0.18 | 8.02, 1.10 | 55.7 11.5 23.1 | 2189 |
| 152 | -4.06, 10.02 | 4.24, 0.17 | 9.19, 1.30 | 52.5 12.0 25.7 | 1900 |
| 156 | 0.86, 4.04 | 4.44, 0.29 | 10.76, 2.49 | 23.8 12.7 29.2 | 1127 |
| 160 | 4.09, 2.96 | 4.37, 0.71 | 9.80, 6.51 | 17.2 12.8 32.1 | 1242 |
| 164 | 5.94, 3.51 | 4.09, 0.43 | 6.63, 3.75 | 21.8 11.6 23.5 | 1033 |
| 168 | 4.96, 3.41 | 4.34, 0.35 | 8.52, 2.71 | 19.9 12.4 25.4 | 894 |
| 172 | 6.01, 2.34 | 4.48, 0.61 | 9.56, 4.48 | 19.8 13.1 29.1 | 951 |
| 176 | 6.84, 1.58 | 4.48, 0.71 | 9.36, 4.85 | 20.7 13.2 29.3 | 912 |
| 180 | 8.22, 1.26 | 4.18, 1.36 | 7.58, 8.85 | 23.7 13.1 34.2 | 1489 |
| 184 | 9.60, 1.31 | 3.52, 0.68 | 3.49, 4.47 | 26.5 9.8 21.8 | 1108 |
| 188 | 11.17, 1.64 | 3.79, 0.31 | 5.37, 2.05 | 29.4 10.4 17.7 | 597 |
| 192 | 13.16, 2.48 | 4.04, 0.22 | 7.07, 1.50 | 32.8 11.3 21.2 | 543 |
| 196 | 15.82, 4.89 | 4.25, 0.24 | 8.56, 1.60 | 37.1 12.1 24.6 | 771 |
| 200 | 15.37, 11.12 | 4.36, 0.38 | 9.73, 2.33 | 41.3 12.5 27.3 | 1511 |
| 204 | 12.97, 11.83 | 4.43, 0.35 | 10.97, 2.66 | 40.7 12.7 29.6 | 1706 |
| 208 | 7.35, 18.25 | 4.66, 0.47 | 13.44, 4.50 | 47.5 13.6 34.2 | 2786 |
| 212 | 1.59, 10.71 | 4.78, 0.92 | 14.21, 11.21 | 40.7 14.4 40.8 | 3335 |
| 216 | 2.71, 7.01 | 4.18, 1.04 | 4.34, 12.31 | 30.6 12.6 40.9 | 3520 |
| 220 | 4.52, 5.40 | 4.09, 0.78 | 3.11, 7.48 | 25.2 11.9 31.6 | 2670 |
| 224 | 6.75, 3.90 | 4.22, 0.48 | 4.50, 4.15 | 24.0 12.1 21.4 | 1634 |
| 228 | 10.04, 4.13 | 4.56, 0.45 | 7.20, 3.61 | 29.4 13.2 24.2 | 1335 |
| 232 | 13.47, 6.46 | 4.86, 0.70 | 8.51, 5.32 | 35.8 14.4 28.9 | 1836 |
| 236 | 15.88, 10.81 | 4.79, 1.04 | 7.92, 4.93 | 41.4 14.6 27.5 | 2339 |
| 240 | 17.27, 20.08 | 4.85, 1.21 | 10.21, 4.22 | 49.2 15.0 29.8 | 3082 |
| 244 | 6.47, 26.09 | 4.60, 1.31 | 13.69, 5.58 | 54.7 14.4 35.3 | 4329 |
| 248 | -2.89, 30.68 | 4.90, 1.41 | 18.24, 10.27 | 62.0 15.4 42.5 | 5796 |
| 252 | -16.09, 17.52 | 5.07, 2.23 | 20.45, 24.25 | 72.7 17.3 52.4 | 7732 |
| 256 | -12.60, 7.74 | 3.30, 2.99 | -4.77, 35.90 | 76.6 16.1 64.9 | 9638 |
| 260 | -8.79, 4.08 | 2.72, 1.39 | -14.49, 15.62 | 77.7 8.8 71.6 | 8362 |
| 264 | -6.03, 2.56 | 3.25, 0.73 | -9.68, 7.05 | 76.2 8.8 71.7 | 6634 |
| 268 | -4.04, 1.84 | 3.73, 0.55 | -5.63, 4.30 | 71.8 10.4 65.2 | 5304 |
| 272 | -2.51, 1.51 | 4.15, 0.60 | -2.69, 3.77 | 62.2 12.0 48.2 | 4228 |
| 276 | -1.29, 1.52 | 4.42, 0.89 | -1.48, 4.91 | 43.2 13.2 38.8 | 3824 |
| 280 | -0.64, 1.73 | 4.36, 1.04 | -2.22, 4.16 | 29.3 13.2 43.8 | 3780 |
| 284 | -0.02, 1.45 | 4.62, 1.01 | -0.84, 3.03 | 18.3 14.0 31.7 | 2977 |
| 288 | 0.93, 1.58 | 4.98, 1.60 | 0.85, 3.63 | 9.3 15.9 22.0 | 2685 |
| 292 | 1.53, 2.23 | 4.18, 2.30 | 1.02, 5.46 | 12.0 15.4 28.8 | 3443 |
| 296 | 1.17, 3.16 | 3.61, 1.82 | -0.97, 7.23 | 18.3 12.6 40.0 | 4397 |
| 300 | 0.35, 2.26 | 3.56, 1.17 | -3.82, 4.67 | 17.8 10.8 53.9 | 4411 |
| 304 | 1.09, 1.42 | 4.05, 0.80 | -2.92, 2.29 | 7.5 11.8 57.9 | 3324 |
| 308 | 2.05, 1.24 | 4.60, 0.75 | -1.74, 1.41 | 6.5 13.6 52.8 | 2579 |
| 312 | 3.05, 1.41 | 5.19, 0.89 | -0.78, 1.08 | 9.8 15.6 37.9 | 2108 |
| 316 | 4.20, 2.00 | 5.92, 1.28 | 0.04, 1.01 | 14.7 18.1 16.2 | 1898 |
| 320 | 5.46, 3.58 | 6.75, 2.27 | 0.78, 1.23 | 21.2 21.3 7.4 | 2335 |
| 324 | 5.06, 7.07 | 6.70, 4.41 | 1.12, 1.87 | 29.8 24.9 10.6 | 3921 |
| 328 | 1.40, 7.70 | 4.88, 5.05 | 0.80, 1.96 | 34.5 24.4 12.7 | 4999 |
| 332 | 0.17, 7.45 | 4.45, 5.47 | 1.11, 1.91 | 36.8 25.3 10.9 | 5271 |
| 336 | -2.26, 5.99 | 3.29, 5.43 | 1.40, 2.12 | 44.0 25.2 11.5 | 5732 |
| 340 | -1.91, 4.27 | 3.48, 6.36 | 1.70, 3.11 | 41.4 28.1 16.8 | 5908 |
| 344 | -2.42, 3.96 | -0.10, 7.94 | -0.18, 4.15 | 45.6 38.6 29.3 | 7716 |
| 348 | -2.67, 2.29 | -2.50, 4.42 | -1.42, 2.36 | 55.2 45.6 39.3 | 7505 |
| 352 | -1.93, 1.27 | -1.73, 2.15 | -0.95, 1.19 | 58.2 44.7 40.5 | 5995 |
| 356 | -1.25, 0.82 | -0.83, 1.22 | -0.41, 0.70 | 56.3 37.2 33.8 | 4518 |
| 360 | -0.73, 0.58 | -0.18, 0.78 | 0.01, 0.48 | 50.5 23.4 20.1 | 3162 |
| 364 | -0.33, 0.44 | 0.30, 0.55 | 0.33, 0.35 | 39.7 8.9 7.6 | 2043 |
| 368 | 0.00, 0.35 | 0.66, 0.40 | 0.59, 0.28 | 23.3 2.4 2.4 | 1286 |
| 372 | 0.27, 0.29 | 0.93, 0.31 | 0.80, 0.23 | 9.4 0.7 0.7 | 835 |
| 376 | 0.50, 0.25 | 1.15, 0.25 | 0.98, 0.19 | 3.4 0.5 0.2 | 598 |
| 380 | 0.70, 0.21 | 1.33, 0.20 | 1.14, 0.16 | 1.1 0.7 0.2 | 461 |
| 384 | 0.87, 0.18 | 1.48, 0.17 | 1.27, 0.14 | 0.4 1.1 0.5 | 372 |
| 388 | 1.03, 0.16 | 1.61, 0.14 | 1.40, 0.13 | 0.2 1.5 0.8 | 310 |
| 392 | 1.16, 0.15 | 1.72, 0.12 | 1.51, 0.11 | 0.3 1.9 1.1 | 265 |
| 396 | 1.29, 0.13 | 1.82, 0.11 | 1.61, 0.10 | 0.5 2.2 1.4 | 230 |
| 400 | 1.40, 0.12 | 1.90, 0.09 | 1.70, 0.09 | 0.8 2.6 1.8 | 202 |
| 404 | 1.51, 0.11 | 1.97, 0.08 | 1.78, 0.09 | 1.1 2.8 2.1 | 180 |
| 408 | 1.60, 0.10 | 2.04, 0.08 | 1.86, 0.08 | 1.4 3.1 2.4 | 162 |
| 412 | 1.69, 0.09 | 2.10, 0.07 | 1.93, 0.07 | 1.7 3.4 2.7 | 147 |
| 416 | 1.77, 0.08 | 2.15, 0.06 | 2.00, 0.07 | 2.0 3.6 2.9 | 134 |
| 420 | 1.85, 0.08 | 2.20, 0.06 | 2.06, 0.06 | 2.3 3.8 3.2 | 123 |
| 424 | 1.92, 0.07 | 2.24, 0.05 | 2.12, 0.06 | 2.6 4.0 3.5 | 114 |
| 428 | 1.98, 0.07 | 2.28, 0.05 | 2.17, 0.06 | 2.9 4.1 3.7 | 105 |
| 432 | 2.04, 0.06 | 2.32, 0.04 | 2.23, 0.05 | 3.1 4.3 3.9 | 98.2 |

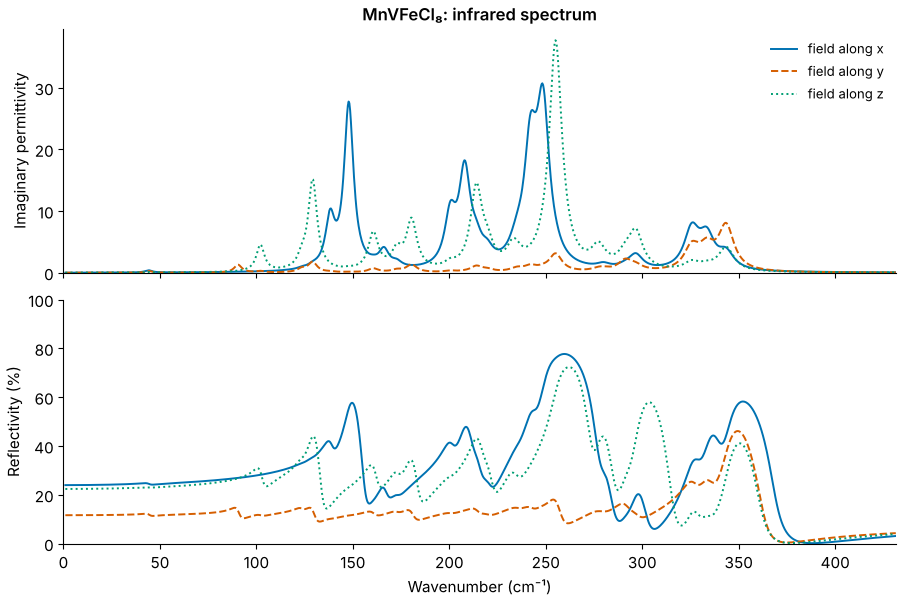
The imaginary permittivity (top) and the reflectivity at normal incidence (bottom) of ordering F3-1 (P-1), for light polarised along each Cartesian axis. Each line has an assumed width of 3 cm⁻¹ plus 2% of its frequency.

Without damping, the widest bands of negative permittivity are 249–277 cm⁻¹ along x; 344–362 cm⁻¹ along y; 297–315 cm⁻¹ along z.

#### Error bars

The whole strength is 2449 ± 7 km/mol per formula unit. Worked out again, it changes by 6.0 with the field's response from the other k-mesh.

The error bars are numerical, and rounded up. They leave out the functional's own error, which is usually the larger, and all effects of temperature.

### The polymorph's average

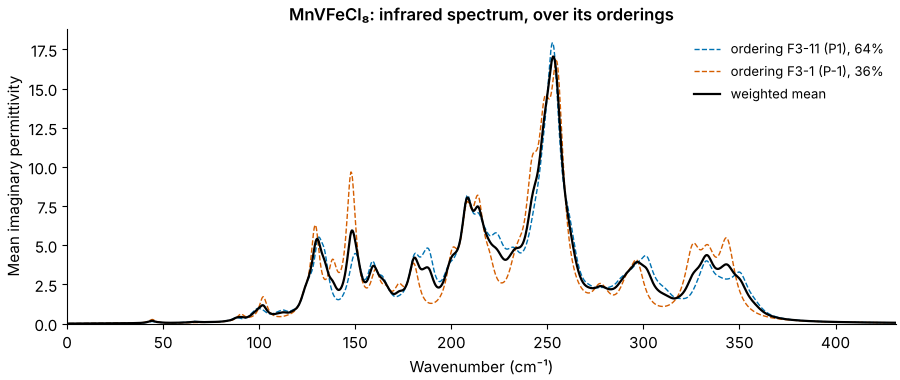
The infrared spectrum of each ordering that was calculated, with the share of the polymorph that it stands for at 300 K, and their mean, weighted by those shares alone. Real disorder would also widen the lines.

### Limits

Widths are assumed. Overtones, combinations, free carriers and the shifts that a powder's grains cause are left out.

## Phonon polaritons: polymorph F3 of MnVFeCl8

### Ordering F3-11 (P1)

It stands for 64% of the polymorph at 300 K. Its modes are its own, so what follows isn't averaged with other orderings.

The modes are from r²SCAN+rVV10 with a Hubbard U of 3.98 eV on Fe, 2.82 eV on Mn and 4.14 eV on V, and the response to a field from HSE06, in our DFT code. The log of the vibrations tells of the spins and the U.

Light and a polar vibration of the same frequency mix into a phonon polariton. Its wave vector is k = 2πν√ε(ν), where ε(ν) is ε∞ plus each mode's S/(ν₀² − ν²). The strengths S follow from the Born charges and the modes, and are printed in the log of the infrared spectrum.

With ε∞ of 3.281, 3.789 and 3.872 along x, y and z, and without damping, these give the following. A dash marks a negative permittivity, at which no wave travels. Only the diagonal is used, which is approximate in a crystal of this low symmetry.

| cm⁻¹ | ε xx | ε yy | ε zz | k/2π along x, y, z's fields (cm⁻¹) |
| --- | --- | --- | --- | --- |
| 5.4 | 4.92 | 7.29 | 8.10 | 12 15 15 |
| 10.4 | 4.93 | 7.30 | 8.11 | 23 28 30 |
| 15.4 | 4.94 | 7.31 | 8.13 | 34 42 44 |
| 20.4 | 4.95 | 7.33 | 8.16 | 45 55 58 |
| 25.4 | 4.96 | 7.36 | 8.19 | 57 69 73 |
| 30.4 | 4.98 | 7.39 | 8.23 | 68 83 87 |
| 35.4 | 5.01 | 7.43 | 8.29 | 79 97 102 |
| 40.4 | 5.09 | 7.53 | 8.37 | 91 111 117 |
| 45.4 | 4.88 | 7.34 | 8.29 | 100 123 131 |
| 50.4 | 4.93 | 7.50 | 8.46 | 112 138 147 |
| 55.4 | 5.05 | 7.59 | 8.57 | 124 153 162 |
| 60.4 | 5.15 | 7.70 | 8.70 | 137 168 178 |
| 65.4 | 5.42 | 7.88 | 9.12 | 152 184 197 |
| 70.4 | 5.11 | 7.76 | 8.93 | 159 196 210 |
| 75.4 | 5.34 | 7.91 | 9.22 | 174 212 229 |
| 80.4 | 5.33 | 8.04 | 9.40 | 186 228 246 |
| 85.4 | 5.71 | 8.19 | 9.71 | 204 244 266 |
| 90.4 | 4.76 | 8.36 | 10.16 | 197 261 288 |
| 95.4 | 5.38 | 8.20 | 11.95 | 221 273 330 |
| 100.4 | 5.63 | 8.31 | 9.02 | 238 289 301 |
| 105.4 | 4.22 | 8.44 | 9.54 | 216 306 326 |
| 110.4 | 6.09 | 9.14 | 10.68 | 272 334 361 |
| 115.4 | 5.74 | 9.88 | 10.44 | 276 363 373 |
| 120.4 | 6.05 | 11.41 | 12.43 | 296 407 424 |
| 125.4 | 7.59 | 13.24 | 13.83 | 345 456 466 |
| 130.4 | 12.98 | 12.46 | 113.40 | 470 460 1389 |
| 135.4 | 1.34 | 1.20 | -4.07 | 157 148 – |
| 140.4 | 5.21 | 9.46 | 6.14 | 320 432 348 |
| 145.4 | 9.43 | 14.02 | 16.12 | 447 544 584 |
| 150.4 | 6.55 | -0.68 | 9.45 | 385 – 462 |
| 155.4 | 4.17 | 3.95 | 14.87 | 317 309 599 |
| 160.4 | 3.36 | 8.74 | -6.83 | 294 474 – |
| 165.4 | 4.19 | -0.86 | 6.65 | 339 – 427 |
| 170.4 | 4.82 | 6.52 | 10.27 | 374 435 546 |
| 175.4 | 5.89 | 7.89 | 13.35 | 426 493 641 |
| 180.4 | 18.00 | 11.54 | 93.53 | 765 613 1745 |
| 185.4 | 14.32 | 28.94 | 4.84 | 702 997 408 |
| 190.4 | -0.43 | -0.77 | 8.44 | – – 553 |
| 195.4 | 4.53 | 8.16 | 14.50 | 416 558 744 |
| 200.4 | 4.33 | 9.30 | 6.16 | 417 611 497 |
| 205.4 | 4.12 | 12.62 | 21.92 | 417 730 962 |
| 210.4 | 6.05 | 7.12 | -15.67 | 517 562 – |
| 215.4 | 1.13 | 12.81 | -18.28 | 229 771 – |
| 220.4 | 3.45 | 4.79 | 3.27 | 410 483 398 |
| 225.4 | 6.23 | 0.64 | -5.01 | 562 180 – |
| 230.4 | -61.04 | -189.26 | 9.52 | – – 711 |
| 235.4 | 5.59 | 4.57 | 4.56 | 556 503 503 |
| 240.4 | 21.97 | 15.30 | 10.56 | 1127 940 781 |
| 245.4 | 7.09 | 7.31 | 20.39 | 654 663 1108 |
| 250.4 | 2.71 | 34.50 | 27.69 | 412 1471 1318 |
| 255.4 | -1.40 | -18.51 | -58.30 | – – – |
| 260.4 | 23.01 | 82.17 | -10.97 | 1249 2360 – |
| 265.4 | -0.15 | -9.46 | -9.00 | – – – |
| 270.4 | 3.50 | -2.97 | -1.08 | 506 – – |
| 275.4 | 4.98 | -0.32 | 1.80 | 615 – 369 |
| 280.4 | -12.81 | 0.73 | -2.14 | – 239 – |
| 285.4 | 4.14 | 2.81 | 0.85 | 581 478 263 |
| 290.4 | 5.62 | -0.45 | 4.52 | 689 – 618 |
| 295.4 | 1.53 | 4.33 | 14.57 | 365 615 1128 |
| 300.4 | 3.34 | 22.92 | -0.07 | 549 1438 – |
| 305.4 | 4.76 | -5.96 | -2.06 | 666 – – |
| 310.4 | -1.02 | -5.20 | -3.26 | – – – |
| 315.4 | 1.63 | -0.03 | -0.55 | 403 – – |
| 320.4 | -1.00 | 2.14 | 0.48 | – 469 222 |
| 325.4 | 3.11 | 5.38 | 2.88 | 574 755 552 |
| 330.4 | 4.95 | 14.63 | -0.82 | 735 1264 – |
| 335.4 | 0.27 | -11.32 | 2.66 | 176 – 547 |
| 340.4 | 5.14 | -8.22 | -10.37 | 772 – – |
| 345.4 | -67.32 | -3.66 | -18.91 | – – – |
| 350.4 | 596.36 | 10.25 | 311.67 | 8557 1122 6186 |
| 355.4 | 5.50 | -0.09 | -0.59 | 834 – – |
| 360.4 | -2.75 | -0.80 | -1.08 | – – – |
| 365.4 | -0.45 | 0.04 | -0.05 | – 69 – |
| 370.4 | 0.35 | 0.43 | 0.43 | 220 242 244 |
| 375.4 | 0.82 | 0.72 | 0.76 | 340 317 327 |
| 380.4 | 1.13 | 0.95 | 1.01 | 405 370 382 |
| 385.4 | 1.37 | 1.14 | 1.21 | 451 411 423 |
| 390.4 | 1.55 | 1.30 | 1.37 | 486 446 458 |
| 395.4 | 1.70 | 1.45 | 1.52 | 515 476 487 |
| 400.4 | 1.82 | 1.57 | 1.64 | 540 502 513 |
| 405.4 | 1.92 | 1.69 | 1.76 | 562 527 537 |
| 410.4 | 2.01 | 1.79 | 1.86 | 582 549 559 |
| 415.4 | 2.09 | 1.88 | 1.95 | 600 570 580 |
| 420.4 | 2.15 | 1.97 | 2.03 | 617 590 599 |
| 425.4 | 2.21 | 2.05 | 2.11 | 633 609 618 |
| 430.4 | 2.27 | 2.12 | 2.18 | 648 626 635 |
| 435.4 | 2.32 | 2.18 | 2.24 | 663 644 652 |
| 440.4 | 2.36 | 2.25 | 2.30 | 677 660 668 |
| 445.4 | 2.40 | 2.30 | 2.36 | 691 676 684 |
| 450.4 | 2.44 | 2.36 | 2.41 | 704 692 700 |
| 455.4 | 2.48 | 2.41 | 2.46 | 717 707 715 |
| 460.4 | 2.51 | 2.46 | 2.51 | 729 721 729 |

Where some of the whole tensor's principal values are negative and others positive the crystal is hyperbolic, and guides light on cones. These are the ranges over which the number of negative values stays the same, leaving out those narrower than 3 cm⁻¹:

| From (cm⁻¹) | To (cm⁻¹) | Signs |
| --- | --- | --- |
| 189 | 192 | one principal value negative |
| 214 | 218 | one principal value negative |
| 263 | 271 | two negative |
| 288 | 292 | one principal value negative |
| 297 | 302 | one principal value negative |
| 302 | 306 | two negative |
| 315 | 318 | one principal value negative |
| 328 | 331 | one principal value negative |
| 336 | 340 | one principal value negative |
| 340 | 343 | two negative |
| 345 | 350 | two negative |
| 352 | 355 | two negative |
| 358 | 363 | all three negative |
| 365 | 369 | one principal value negative |

A flat face binds a surface polariton near where ε rises through −1, and a small sphere resonates where it rises through −2. Taking each axis as if it were isotropic, and leaving out crossings that lie within 1 cm⁻¹ of a mode with strength along that axis:

| Axis | ε = −1 (cm⁻¹) | ε = −2 (cm⁻¹) |
| --- | --- | --- |
| x | 152, 190, 250, 265, 294, 314, 320, 335, 355, 357, 363 | 190, 249, 264, 294, 314, 335, 354, 357, 361 |
| y | 153, 190, 245, 259, 290, 308, 311, 314, 339, 353, 360 | 153, 190, 245, 258, 290, 338, 348 |
| z | 133, 136, 161, 184, 211, 270, 300, 306, 311, 315, 330, 342, 357, 361 | 133, 161, 183, 211, 270, 300, 305, 309, 330, 342, 355 |

With a break of under 0.5 cm⁻¹ taken as none, the widest band in which ε is under −1 is 358.3–363.4 cm⁻¹ along x, 260.7–275.0 cm⁻¹ along y and 254.1–262.3 cm⁻¹ along z. Such a band can end within 1 cm⁻¹ of a mode, and so at a crossing that the table leaves out.

Along z the end at 262.3 cm⁻¹ is only a weak mode's break. With breaks of under 2 cm⁻¹ passed over, as a little damping would close them, the band goes on to 284.0 cm⁻¹.

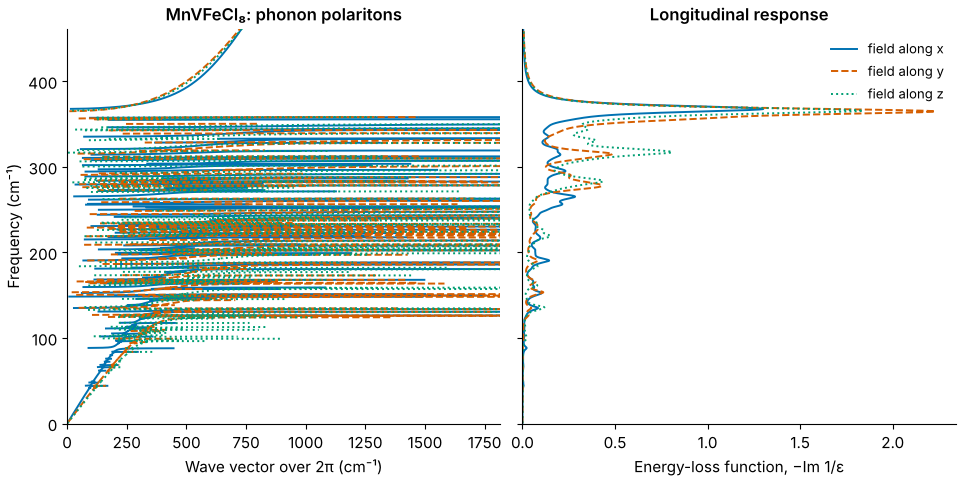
Left: the dispersion of light in ordering F3-11 (P1), without damping, for a field along each Cartesian axis. No wave travels where a curve is missing. Right: the energy-loss function with the assumed widths, which peaks at the longitudinal frequencies.

The widest ranges over which it is hyperbolic without a break, on a grid with steps of 0.08 cm⁻¹, are 252–273, 297–312 and 333–343 cm⁻¹.

### Ordering F3-1 (P-1)

It stands for 36% of the polymorph at 300 K. Its modes are its own, so what follows isn't averaged with other orderings.

The modes are from r²SCAN+rVV10 with a Hubbard U of 3.98 eV on Fe, 2.82 eV on Mn and 4.14 eV on V, and the response to a field from HSE06, in our DFT code. The log of the vibrations tells of the spins and the U.

Light and a polar vibration of the same frequency mix into a phonon polariton. Its wave vector is k = 2πν√ε(ν), where ε(ν) is ε∞ plus each mode's S/(ν₀² − ν²). The strengths S follow from the Born charges and the modes, and are printed in the log of the infrared spectrum.

With ε∞ of 3.927, 3.152 and 3.848 along x, y and z, and without damping, these give the following. A dash marks a negative permittivity, at which no wave travels. Only the diagonal is used, which is approximate in a crystal of this low symmetry.

| cm⁻¹ | ε xx | ε yy | ε zz | k/2π along x, y, z's fields (cm⁻¹) |
| --- | --- | --- | --- | --- |
| 5.4 | 8.51 | 4.14 | 7.82 | 16 11 15 |
| 10.4 | 8.53 | 4.14 | 7.83 | 30 21 29 |
| 15.4 | 8.55 | 4.15 | 7.85 | 45 31 43 |
| 20.4 | 8.57 | 4.16 | 7.87 | 60 42 57 |
| 25.4 | 8.61 | 4.17 | 7.90 | 75 52 71 |
| 30.4 | 8.66 | 4.19 | 7.94 | 89 62 86 |
| 35.4 | 8.74 | 4.22 | 7.99 | 105 73 100 |
| 40.4 | 8.91 | 4.30 | 8.07 | 121 84 115 |
| 45.4 | 8.08 | 3.64 | 7.94 | 129 87 128 |
| 50.4 | 8.72 | 4.12 | 8.14 | 149 102 144 |
| 55.4 | 8.85 | 4.18 | 8.25 | 165 113 159 |
| 60.4 | 8.97 | 4.22 | 8.36 | 181 124 175 |
| 65.4 | 9.09 | 4.27 | 8.49 | 197 135 191 |
| 70.4 | 9.22 | 4.32 | 8.64 | 214 146 207 |
| 75.4 | 9.37 | 4.40 | 8.83 | 231 158 224 |
| 80.4 | 9.53 | 4.53 | 9.08 | 248 171 242 |
| 85.4 | 9.73 | 4.86 | 9.40 | 266 188 262 |
| 90.4 | 10.36 | 33.39 | 9.90 | 291 522 284 |
| 95.4 | 10.18 | 3.70 | 10.69 | 304 184 312 |
| 100.4 | 10.54 | 4.37 | 15.93 | 326 210 401 |
| 105.4 | 10.92 | 4.05 | 6.73 | 348 212 273 |
| 110.4 | 11.42 | 4.31 | 9.42 | 373 229 339 |
| 115.4 | 12.20 | 4.64 | 12.17 | 403 248 403 |
| 120.4 | 13.08 | 5.09 | 13.91 | 435 272 449 |
| 125.4 | 14.05 | 4.52 | 16.58 | 470 267 511 |
| 130.4 | 15.56 | 0.16 | -26.20 | 514 52 – |
| 135.4 | 23.28 | 3.47 | 1.98 | 653 252 190 |
| 140.4 | 9.40 | 3.69 | 5.51 | 431 270 330 |
| 145.4 | 38.06 | 4.05 | 7.45 | 897 293 397 |
| 150.4 | -24.13 | 4.14 | 8.68 | – 306 443 |
| 155.4 | -1.18 | 4.50 | 11.46 | – 330 526 |
| 160.4 | 10.15 | 13.50 | 98.21 | 511 589 1590 |
| 165.4 | 16.89 | 4.14 | 6.91 | 680 337 435 |
| 170.4 | 5.50 | 4.81 | 12.03 | 400 374 591 |
| 175.4 | 5.93 | 4.40 | 8.49 | 427 368 511 |
| 180.4 | 8.77 | 64.99 | 396.93 | 534 1454 3594 |
| 185.4 | 10.24 | 3.34 | 2.40 | 593 339 288 |
| 190.4 | 12.70 | 3.91 | 6.22 | 679 377 475 |
| 195.4 | 17.46 | 4.26 | 8.53 | 816 403 571 |
| 200.4 | 197.10 | 8.92 | 28.49 | 2813 599 1070 |
| 205.4 | 25.09 | 4.57 | 12.42 | 1029 439 724 |
| 210.4 | -12.90 | 5.20 | 21.37 | – 480 973 |
| 215.4 | -4.94 | 2.20 | -24.10 | – 320 – |
| 220.4 | -5.62 | 2.00 | -14.58 | – 312 – |
| 225.4 | 7.77 | 4.29 | 4.91 | 628 467 499 |
| 230.4 | 14.19 | 5.02 | 11.64 | 868 516 786 |
| 235.4 | 126.04 | 28.17 | 45.02 | 2643 1249 1579 |
| 240.4 | 53.34 | 6.35 | 10.97 | 1756 606 796 |
| 245.4 | 11.42 | 4.51 | 17.53 | 829 521 1028 |
| 250.4 | -61.38 | 5.44 | 33.27 | – 584 1444 |
| 255.4 | -24.40 | -37.92 | -538.58 | – – – |
| 260.4 | -9.66 | 1.95 | -24.65 | – 363 – |
| 265.4 | -5.69 | 3.30 | -9.96 | – 482 – |
| 270.4 | -3.23 | 4.04 | -3.82 | – 544 – |
| 275.4 | -1.21 | 5.27 | 4.70 | – 632 597 |
| 280.4 | -6.60 | 1.37 | -7.37 | – 329 – |
| 285.4 | 0.32 | 5.16 | 0.11 | 160 648 95 |
| 290.4 | 4.15 | 13.85 | 12.45 | 591 1081 1025 |
| 295.4 | 8.73 | 5.24 | 17.35 | 873 676 1231 |
| 300.4 | -1.29 | 2.93 | -8.14 | – 514 – |
| 305.4 | 1.25 | 4.17 | -3.17 | 341 624 – |
| 310.4 | 2.76 | 5.04 | -1.32 | 516 697 – |
| 315.4 | 4.58 | 6.16 | -0.05 | 675 783 – |
| 320.4 | 8.34 | 8.48 | 1.36 | 926 933 374 |
| 325.4 | 118.55 | 71.73 | 23.98 | 3543 2756 1594 |
| 330.4 | 3.28 | 6.85 | 1.20 | 598 865 363 |
| 335.4 | -13.36 | -3.06 | 0.39 | – – 209 |
| 340.4 | -0.31 | 10.66 | 5.79 | – 1111 819 |
| 345.4 | -9.00 | -18.24 | -9.75 | – – – |
| 350.4 | -3.03 | -3.97 | -2.15 | – – – |
| 355.4 | -1.59 | -1.45 | -0.74 | – – – |
| 360.4 | -0.80 | -0.32 | -0.06 | – – – |
| 365.4 | -0.26 | 0.34 | 0.37 | – 212 223 |
| 370.4 | 0.13 | 0.77 | 0.69 | 134 326 307 |
| 375.4 | 0.44 | 1.09 | 0.93 | 250 391 363 |
| 380.4 | 0.70 | 1.33 | 1.14 | 318 438 405 |
| 385.4 | 0.92 | 1.51 | 1.31 | 369 474 441 |
| 390.4 | 1.10 | 1.67 | 1.46 | 410 504 471 |
| 395.4 | 1.26 | 1.79 | 1.59 | 444 529 498 |
| 400.4 | 1.41 | 1.90 | 1.70 | 475 552 522 |
| 405.4 | 1.53 | 1.99 | 1.81 | 502 572 545 |
| 410.4 | 1.65 | 2.07 | 1.90 | 527 590 566 |
| 415.4 | 1.75 | 2.14 | 1.99 | 550 608 585 |
| 420.4 | 1.85 | 2.20 | 2.06 | 572 624 604 |
| 425.4 | 1.94 | 2.25 | 2.14 | 592 639 622 |
| 430.4 | 2.02 | 2.30 | 2.20 | 611 653 639 |
| 435.4 | 2.09 | 2.35 | 2.27 | 630 667 656 |
| 440.4 | 2.16 | 2.39 | 2.33 | 647 681 672 |
| 445.4 | 2.23 | 2.42 | 2.38 | 665 694 687 |
| 450.4 | 2.29 | 2.46 | 2.43 | 681 706 702 |
| 455.4 | 2.34 | 2.49 | 2.48 | 697 718 717 |
| 460.4 | 2.40 | 2.52 | 2.52 | 713 731 731 |
| 465.4 | 2.45 | 2.54 | 2.57 | 728 742 746 |

Where some of the whole tensor's principal values are negative and others positive the crystal is hyperbolic, and guides light on cones. These are the ranges over which the number of negative values stays the same, leaving out those narrower than 3 cm⁻¹:

| From (cm⁻¹) | To (cm⁻¹) | Signs |
| --- | --- | --- |
| 129 | 134 | one principal value negative |
| 148 | 156 | one principal value negative |
| 181 | 184 | one principal value negative |
| 208 | 213 | one principal value negative |
| 214 | 220 | one principal value negative |
| 242 | 246 | one principal value negative |
| 249 | 255 | one principal value negative |
| 255 | 273 | two negative |
| 274 | 277 | one principal value negative |
| 280 | 283 | two negative |
| 283 | 287 | one principal value negative |
| 291 | 297 | one principal value negative |
| 299 | 325 | one principal value negative |
| 326 | 333 | one principal value negative |
| 334 | 343 | two negative |
| 345 | 360 | two negative |
| 360 | 375 | one principal value negative |

A flat face binds a surface polariton near where ε rises through −1, and a small sphere resonates where it rises through −2. Taking each axis as if it were isotropic, and leaving out crossings that lie within 1 cm⁻¹ of a mode with strength along that axis:

| Axis | ε = −1 (cm⁻¹) | ε = −2 (cm⁻¹) |
| --- | --- | --- |
| x | 139, 156, 167, 202, 212, 216, 221, 245, 276, 283, 301, 329, 340, 359 | 139, 155, 167, 202, 212, 216, 221, 245, 273, 282, 300, 329, 339, 354 |
| y | 257, 292, 328, 336, 357 | 257, 292, 327, 336, 354 |
| z | 103, 134, 162, 184, 217, 222, 273, 284, 293, 312, 328, 335, 354 | 133, 162, 183, 217, 222, 272, 283, 292, 308, 327, 351 |

With a break of under 0.5 cm⁻¹ taken as none, the widest band in which ε is under −1 is 248.6–275.9 cm⁻¹ along x, 343.5–357.0 cm⁻¹ along y and 255.1–272.9 cm⁻¹ along z. Such a band can end within 1 cm⁻¹ of a mode, and so at a crossing that the table leaves out.

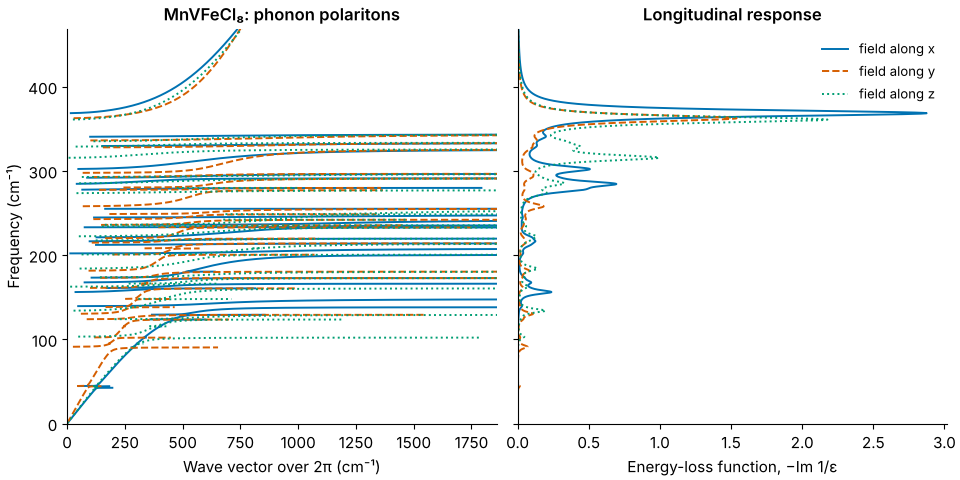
Left: the dispersion of light in ordering F3-1 (P-1), without damping, for a field along each Cartesian axis. No wave travels where a curve is missing. Right: the energy-loss function with the assumed widths, which peaks at the longitudinal frequencies.

The widest ranges over which it is hyperbolic without a break, on a grid with steps of 0.08 cm⁻¹, are 249–287, 291–325 and 345–375 cm⁻¹.

## The vibrations under pressure: polymorph F3 of MnVFeCl8

### Ordering F3-11 (P1)

It stands for 64% of the polymorph at 300 K. Its modes are its own, so what follows isn't averaged with other orderings.

The modes are from r²SCAN+rVV10 with a Hubbard U of 3.98 eV on Fe, 2.82 eV on Mn and 4.14 eV on V, in our DFT code. The log of the vibrations tells of the spins and the U.

Pressure shortens bonds and usually raises their frequencies, and a mode that falls instead may point to a coming distortion. The elastic constants and the atoms' shifts under strain, from strained cells, gave the cell and the atoms for a small pressure of each sign. Each of those cells then had its force constants calculated as the relaxed one had, by displacements of 0.015 Å in r²SCAN+rVV10 with a Hubbard U of 3.98 eV on Fe, 2.82 eV on Mn and 4.14 eV on V, in our DFT code.

### The squeezed cell

Its vectors, as rows in Å, are:

```
 6.7910   0.0384   0.0220
-1.0669  11.0441  -0.0197
-3.0254  -1.9508  13.5268
```

It returned this stress in GPa, positive in tension:

```
-0.2295   0.0024   0.0016
 0.0024  -0.2268  -0.0009
 0.0016  -0.0009  -0.2265
```

So its pressure is +0.2276 GPa from the relaxed cell's 0.0000, at a volume -1.20% from it. The largest force left on an atom is 2.2 meV/Å. Its displaced cells returned these forces in eV/Å, with the shifts in Å:

```
at rest
Cl1 -0.00104 0.00021 0.00035
Cl2 0.00117 -0.00065 -0.00011
Cl3 -0.00103 -0.00050 0.00007
Cl4 0.00132 -0.00027 0.00002
Cl5 -0.00090 0.00051 -0.00002
Cl6 -0.00203 0.00026 -0.00094
Cl7 0.00079 -0.00035 -0.00039
Cl8 -0.00094 0.00096 0.00043
Cl9 -0.00106 0.00040 0.00046
Cl10 0.00110 -0.00034 -0.00045
Cl11 -0.00107 0.00080 -0.00056
Cl12 0.00171 -0.00007 -0.00004
Cl13 0.00101 -0.00059 0.00118
Cl14 0.00078 -0.00059 0.00030
Cl15 0.00091 -0.00045 -0.00060
Cl16 -0.00104 0.00062 0.00028
Cl17 -0.00097 0.00001 0.00034
Cl18 0.00101 -0.00060 -0.00012
Cl19 -0.00084 -0.00016 0.00066
Cl20 0.00122 -0.00056 -0.00064
Cl21 -0.00063 0.00042 -0.00027
Cl22 -0.00189 0.00047 -0.00033
Cl23 0.00071 -0.00008 -0.00053
Cl24 -0.00094 0.00087 0.00041
Cl25 -0.00095 0.00034 0.00060
Cl26 0.00092 -0.00075 -0.00034
Cl27 -0.00129 0.00075 -0.00006
Cl28 0.00183 0.00002 0.00044
Cl29 0.00133 -0.00045 0.00068
Cl30 0.00109 -0.00056 -0.00020
Cl31 0.00066 -0.00063 -0.00053
Cl32 -0.00086 0.00046 0.00035
V1 0.00075 0.00143 0.00006
V2 -0.00141 -0.00005 0.00023
V3 0.00013 0.00109 -0.00062
V4 0.00049 0.00024 -0.00035
Mn1 0.00015 -0.00024 -0.00016
Mn2 0.00006 -0.00070 0.00028
Mn3 0.00039 0.00013 -0.00032
Mn4 0.00009 -0.00106 0.00031
Fe1 -0.00005 -0.00010 0.00002
Fe2 -0.00007 0.00000 -0.00006
Fe3 0.00010 -0.00024 0.00019
Fe4 -0.00074 0.00003 -0.00004

Cl1 moved by 0.01500 0.00008 0.00005
Cl1 -0.11184 -0.00924 0.01494
Cl2 0.00124 -0.00373 -0.00361
Cl3 -0.00087 -0.00048 0.00037
Cl4 0.00120 -0.00022 0.00024
Cl5 0.00242 0.00632 0.00385
Cl6 -0.00211 0.00009 -0.00072
Cl7 0.02282 0.00280 -0.00769
Cl8 -0.00074 0.00257 0.00103
Cl9 -0.00294 -0.00073 0.00314
Cl10 0.00473 -0.00777 0.00281
Cl11 -0.00102 0.00083 -0.00028
Cl12 0.00177 0.00001 0.00013
Cl13 0.00089 -0.00058 0.00147
Cl14 0.00043 -0.00076 0.00017
Cl15 0.00119 -0.00001 -0.00141
Cl16 -0.00092 0.00076 0.00047
Cl17 -0.00080 0.00003 0.00009
Cl18 0.00095 -0.00041 -0.00007
Cl19 -0.00083 -0.00005 0.00080
Cl20 0.00121 -0.00054 -0.00054
Cl21 -0.00114 0.00125 -0.00087
Cl22 -0.00180 0.00050 -0.00014
Cl23 0.00064 0.00000 -0.00067
Cl24 -0.00161 0.00377 -0.00099
Cl25 -0.00060 0.00079 0.00030
Cl26 0.00193 -0.00249 -0.00154
Cl27 -0.00141 0.00063 0.00019
Cl28 0.00177 0.00016 0.00075
Cl29 0.00152 -0.00021 0.00112
Cl30 0.00595 0.00052 -0.00078
Cl31 0.00062 -0.00056 -0.00034
Cl32 -0.00144 -0.00007 0.00534
V1 0.00079 0.00143 -0.00049
V2 0.00053 0.00049 -0.00029
V3 0.00015 0.00089 -0.00129
V4 0.00077 0.00041 0.00010
Mn1 0.00017 -0.00054 -0.00052
Mn2 0.00000 -0.00080 -0.00007
Mn3 0.00075 -0.00080 -0.00149
Mn4 0.00100 -0.00074 -0.00060
Fe1 0.03143 0.00864 -0.03436
Fe2 0.04552 0.00103 0.02119
Fe3 0.00027 -0.00130 0.00024
Fe4 -0.00257 -0.00188 0.00002

Cl1 moved by -0.01500 -0.00008 -0.00005
Cl1 0.11344 0.01003 -0.01340
Cl2 0.00113 0.00240 0.00336
Cl3 -0.00119 -0.00053 -0.00022
Cl4 0.00144 -0.00032 -0.00020
Cl5 -0.00421 -0.00538 -0.00394
Cl6 -0.00194 0.00043 -0.00117
Cl7 -0.02174 -0.00363 0.00716
Cl8 -0.00113 -0.00062 -0.00016
Cl9 0.00085 0.00153 -0.00215
Cl10 -0.00260 0.00724 -0.00375
Cl11 -0.00112 0.00078 -0.00085
Cl12 0.00166 -0.00014 -0.00022
Cl13 0.00113 -0.00060 0.00089
Cl14 0.00114 -0.00042 0.00042
Cl15 0.00063 -0.00089 0.00019
Cl16 -0.00116 0.00049 0.00008
Cl17 -0.00114 -0.00001 0.00060
Cl18 0.00108 -0.00077 -0.00017
Cl19 -0.00086 -0.00027 0.00050
Cl20 0.00124 -0.00057 -0.00074
Cl21 -0.00012 -0.00041 0.00033
Cl22 -0.00198 0.00045 -0.00053
Cl23 0.00078 -0.00017 -0.00037
Cl24 -0.00022 -0.00195 0.00174
Cl25 -0.00129 -0.00012 0.00090
Cl26 -0.00008 0.00095 0.00085
Cl27 -0.00116 0.00087 -0.00031
Cl28 0.00190 -0.00012 0.00013
Cl29 0.00114 -0.00070 0.00024
Cl30 -0.00373 -0.00167 0.00030
Cl31 0.00070 -0.00070 -0.00072
Cl32 -0.00031 0.00100 -0.00463
V1 0.00070 0.00144 0.00063
V2 -0.00334 -0.00059 0.00076
V3 0.00011 0.00128 0.00007
V4 0.00022 0.00007 -0.00081
Mn1 0.00011 0.00005 0.00023
Mn2 0.00013 -0.00059 0.00064
Mn3 0.00006 0.00106 0.00085
Mn4 -0.00082 -0.00138 0.00121
Fe1 -0.03181 -0.00918 0.03580
Fe2 -0.04864 -0.00107 -0.02361
Fe3 -0.00006 0.00081 0.00013
Fe4 0.00107 0.00197 -0.00009

Cl1 moved by -0.00144 0.01493 -0.00003
Cl1 0.00017 -0.03570 0.01297
Cl2 -0.00179 0.00226 0.00679
Cl3 -0.00109 -0.00070 -0.00018
Cl4 0.00136 -0.00036 -0.00017
Cl5 0.00405 0.00355 0.00380
Cl6 -0.00193 0.00045 -0.00132
Cl7 0.00183 -0.00281 0.00046
Cl8 -0.00050 0.00170 0.00086
Cl9 -0.00149 0.00045 -0.00264
Cl10 -0.00459 0.00652 -0.00479
Cl11 -0.00110 0.00085 -0.00067
Cl12 0.00171 0.00002 -0.00018
Cl13 0.00102 -0.00051 0.00060
Cl14 0.00104 -0.00028 0.00047
Cl15 0.00097 -0.00028 -0.00109
Cl16 -0.00081 0.00111 0.00018
Cl17 -0.00097 0.00001 0.00053
Cl18 0.00137 -0.00023 0.00005
Cl19 -0.00084 -0.00008 0.00061
Cl20 0.00124 -0.00040 -0.00073
Cl21 -0.00021 0.00198 -0.00092
Cl22 -0.00190 0.00041 -0.00031
Cl23 0.00078 -0.00013 -0.00037
Cl24 0.00323 0.01046 -0.00752
Cl25 -0.00080 0.00067 0.00069
Cl26 -0.00036 0.00218 0.00050
Cl27 -0.00140 0.00078 -0.00056
Cl28 0.00183 -0.00014 0.00032
Cl29 0.00159 -0.00045 0.00065
Cl30 0.00045 -0.00109 -0.00043
Cl31 0.00072 -0.00052 -0.00056
Cl32 -0.00138 -0.00014 -0.00136
V1 0.00067 0.00133 0.00066
V2 -0.00278 -0.00110 0.00196
V3 -0.00001 0.00106 -0.00017
V4 0.00007 -0.00055 -0.00063
Mn1 -0.00072 -0.00041 0.00113
Mn2 -0.00001 -0.00094 0.00049
Mn3 -0.00027 0.00045 -0.00046
Mn4 0.00022 -0.00080 0.00094
Fe1 0.00367 0.00648 -0.00735
Fe2 -0.00110 0.00477 -0.00163
Fe3 -0.00002 -0.00092 -0.00018
Fe4 -0.00193 0.00107 -0.00046

Cl1 moved by 0.00144 -0.01493 0.00003
Cl1 -0.00259 0.03610 -0.01219
Cl2 0.00407 -0.00354 -0.00688
Cl3 -0.00097 -0.00031 0.00032
Cl4 0.00127 -0.00018 0.00021
Cl5 -0.00593 -0.00257 -0.00392
Cl6 -0.00213 0.00007 -0.00056
Cl7 -0.00011 0.00213 -0.00128
Cl8 -0.00136 0.00024 0.00001
Cl9 -0.00064 0.00033 0.00359
Cl10 0.00662 -0.00705 0.00379
Cl11 -0.00104 0.00076 -0.00045
Cl12 0.00171 -0.00015 0.00010
Cl13 0.00099 -0.00067 0.00176
Cl14 0.00053 -0.00090 0.00013
Cl15 0.00087 -0.00061 -0.00013
Cl16 -0.00127 0.00013 0.00037
Cl17 -0.00098 0.00001 0.00015
Cl18 0.00066 -0.00096 -0.00030
Cl19 -0.00084 -0.00023 0.00070
Cl20 0.00120 -0.00071 -0.00055
Cl21 -0.00102 -0.00109 0.00034
Cl22 -0.00188 0.00053 -0.00035
Cl23 0.00065 -0.00004 -0.00068
Cl24 -0.00523 -0.00896 0.00855
Cl25 -0.00110 0.00000 0.00051
Cl26 0.00227 -0.00382 -0.00122
Cl27 -0.00117 0.00073 0.00046
Cl28 0.00184 0.00018 0.00056
Cl29 0.00106 -0.00045 0.00072
Cl30 0.00175 -0.00003 0.00004
Cl31 0.00061 -0.00075 -0.00051
Cl32 -0.00035 0.00108 0.00204
V1 0.00082 0.00153 -0.00052
V2 -0.00006 0.00100 -0.00150
V3 0.00027 0.00112 -0.00106
V4 0.00092 0.00102 -0.00007
Mn1 0.00102 -0.00008 -0.00145
Mn2 0.00013 -0.00046 0.00008
Mn3 0.00105 -0.00020 -0.00017
Mn4 -0.00004 -0.00132 -0.00032
Fe1 -0.00357 -0.00647 0.00711
Fe2 0.00129 -0.00480 0.00166
Fe3 0.00023 0.00044 0.00056
Fe4 0.00046 -0.00101 0.00037

Cl1 moved by -0.00324 -0.00209 0.01450
Cl1 0.04025 0.02133 -0.10515
Cl2 -0.00257 0.00920 0.00922
Cl3 -0.00076 -0.00003 0.00133
Cl4 0.00107 -0.00069 0.00124
Cl5 0.00309 0.00509 0.00252
Cl6 -0.00193 -0.00022 0.00050
Cl7 -0.01068 -0.00051 -0.00635
Cl8 -0.00045 0.00175 -0.00011
Cl9 0.00189 -0.00482 0.01497
Cl10 0.00378 -0.00517 0.00085
Cl11 -0.00117 0.00097 0.00060
Cl12 0.00189 -0.00040 0.00096
Cl13 0.00113 -0.00098 0.00300
Cl14 0.00054 -0.00114 -0.00010
Cl15 -0.00004 -0.00239 0.00367
Cl16 -0.00151 0.00014 0.00038
Cl17 -0.00112 0.00023 -0.00115
Cl18 0.00042 -0.00151 -0.00062
Cl19 -0.00068 0.00013 0.00124
Cl20 0.00106 -0.00054 0.00004
Cl21 -0.00087 -0.00149 0.00024
Cl22 -0.00163 0.00046 0.00102
Cl23 0.00069 0.00000 -0.00197
Cl24 -0.00436 -0.01198 0.00632
Cl25 -0.00065 0.00110 0.00035
Cl26 0.00091 0.00088 -0.00053
Cl27 -0.00122 0.00009 0.00158
Cl28 0.00231 0.00035 0.00182
Cl29 0.00161 -0.00049 0.00234
Cl30 0.00141 0.00125 0.00311
Cl31 0.00095 -0.00027 -0.00053
Cl32 0.00306 0.00025 0.01020
V1 0.00055 0.00139 -0.00361
V2 -0.00115 0.00394 -0.00223
V3 0.00020 0.00144 -0.00423
V4 0.00056 0.00017 0.00230
Mn1 0.00134 0.00196 -0.00225
Mn2 -0.00003 -0.00086 -0.00109
Mn3 -0.00187 -0.00213 -0.00158
Mn4 -0.00042 -0.00049 -0.00357
Fe1 -0.02975 -0.01162 0.05427
Fe2 -0.00359 -0.00177 0.01086
Fe3 0.00042 0.00009 0.00257
Fe4 -0.00267 -0.00268 -0.00244

Cl1 moved by 0.00324 0.00209 -0.01450
Cl1 -0.03904 -0.01987 0.10156
Cl2 0.00481 -0.01027 -0.00925
Cl3 -0.00130 -0.00097 -0.00117
Cl4 0.00156 0.00015 -0.00119
Cl5 -0.00486 -0.00404 -0.00252
Cl6 -0.00212 0.00073 -0.00236
Cl7 0.01217 -0.00019 0.00543
Cl8 -0.00142 0.00016 0.00094
Cl9 -0.00414 0.00573 -0.01448
Cl10 -0.00156 0.00444 -0.00169
Cl11 -0.00097 0.00064 -0.00172
Cl12 0.00154 0.00026 -0.00103
Cl13 0.00088 -0.00020 -0.00062
Cl14 0.00103 -0.00006 0.00069
Cl15 0.00186 0.00146 -0.00480
Cl16 -0.00058 0.00110 0.00017
Cl17 -0.00083 -0.00021 0.00182
Cl18 0.00160 0.00030 0.00037
Cl19 -0.00100 -0.00044 0.00007
Cl20 0.00138 -0.00057 -0.00131
Cl21 -0.00038 0.00237 -0.00079
Cl22 -0.00214 0.00049 -0.00166
Cl23 0.00073 -0.00017 0.00091
Cl24 0.00241 0.01345 -0.00544
Cl25 -0.00125 -0.00042 0.00085
Cl26 0.00092 -0.00237 -0.00013
Cl27 -0.00135 0.00141 -0.00168
Cl28 0.00137 -0.00031 -0.00093
Cl29 0.00106 -0.00042 -0.00094
Cl30 0.00090 -0.00237 -0.00359
Cl31 0.00038 -0.00099 -0.00053
Cl32 -0.00465 0.00066 -0.00922
V1 0.00095 0.00148 0.00371
V2 -0.00166 -0.00403 0.00263
V3 0.00006 0.00074 0.00296
V4 0.00043 0.00029 -0.00297
Mn1 -0.00103 -0.00241 0.00192
Mn2 0.00015 -0.00054 0.00165
Mn3 0.00263 0.00237 0.00094
Mn4 0.00059 -0.00162 0.00415
Fe1 0.02688 0.01035 -0.04982
Fe2 0.00302 0.00174 -0.01109
Fe3 -0.00021 -0.00055 -0.00216
Fe4 0.00117 0.00272 0.00233

Cl2 moved by 0.01500 0.00008 0.00005
Cl1 -0.00100 -0.00269 -0.00377
Cl2 -0.08482 0.01039 -0.02672
Cl3 -0.00081 -0.00059 0.00044
Cl4 0.00122 -0.00033 0.00006
Cl5 -0.00093 0.00082 0.00029
Cl6 -0.00217 0.00021 -0.00066
Cl7 0.00483 0.00636 0.00668
Cl8 0.01087 0.00411 -0.00193
Cl9 -0.00123 0.00029 0.00074
Cl10 0.00072 -0.00057 0.00089
Cl11 0.00106 0.00094 -0.00203
Cl12 0.00185 0.00026 -0.00010
Cl13 0.00112 -0.00071 0.00168
Cl14 0.00077 -0.00066 0.00024
Cl15 0.00039 0.00521 -0.00382
Cl16 -0.00040 0.00015 0.00022
Cl17 -0.00100 0.00039 -0.00028
Cl18 0.00135 -0.00017 -0.00009
Cl19 -0.00084 -0.00002 0.00077
Cl20 0.00132 -0.00062 -0.00052
Cl21 -0.00077 0.00032 -0.00024
Cl22 -0.00185 0.00047 -0.00010
Cl23 0.00043 0.00016 -0.00090
Cl24 -0.00075 0.00197 0.00028
Cl25 -0.00097 0.00045 0.00057
Cl26 0.00092 -0.00058 -0.00027
Cl27 -0.00174 0.00075 -0.00005
Cl28 0.00231 -0.00082 0.00470
Cl29 0.00135 -0.00046 0.00093
Cl30 0.00121 -0.00040 0.00007
Cl31 0.00234 0.00262 0.00043
Cl32 0.00656 -0.01320 0.00420
V1 0.00008 0.00129 -0.00037
V2 -0.00100 0.00040 -0.00078
V3 0.00017 0.00095 -0.00106
V4 0.00081 0.00013 -0.00009
Mn1 0.00005 -0.00131 -0.00023
Mn2 -0.00059 -0.00081 -0.00015
Mn3 0.04722 0.00439 0.02474
Mn4 0.00185 -0.00001 -0.00076
Fe1 0.00919 -0.01609 -0.00163
Fe2 0.00145 -0.00008 -0.00209
Fe3 0.00039 -0.00256 0.00123
Fe4 -0.00095 -0.00036 -0.00056

Cl2 moved by -0.01500 -0.00008 -0.00005
Cl1 -0.00111 0.00312 0.00450
Cl2 0.08445 -0.01222 0.02459
Cl3 -0.00125 -0.00042 -0.00030
Cl4 0.00141 -0.00021 -0.00001
Cl5 -0.00086 0.00021 -0.00034
Cl6 -0.00188 0.00031 -0.00122
Cl7 -0.00324 -0.00718 -0.00756
Cl8 -0.01274 -0.00201 0.00268
Cl9 -0.00088 0.00051 0.00020
Cl10 0.00148 -0.00010 -0.00178
Cl11 -0.00327 0.00066 0.00096
Cl12 0.00157 -0.00040 0.00002
Cl13 0.00089 -0.00047 0.00069
Cl14 0.00080 -0.00053 0.00035
Cl15 0.00149 -0.00607 0.00258
Cl16 -0.00169 0.00111 0.00033
Cl17 -0.00095 -0.00037 0.00094
Cl18 0.00068 -0.00100 -0.00016
Cl19 -0.00084 -0.00029 0.00054
Cl20 0.00112 -0.00049 -0.00076
Cl21 -0.00048 0.00052 -0.00030
Cl22 -0.00192 0.00048 -0.00055
Cl23 0.00099 -0.00033 -0.00016
Cl24 -0.00113 -0.00021 0.00052
Cl25 -0.00092 0.00022 0.00063
Cl26 0.00093 -0.00092 -0.00041
Cl27 -0.00084 0.00075 -0.00006
Cl28 0.00134 0.00085 -0.00382
Cl29 0.00131 -0.00045 0.00044
Cl30 0.00097 -0.00072 -0.00047
Cl31 -0.00100 -0.00387 -0.00148
Cl32 -0.00815 0.01389 -0.00344
V1 0.00143 0.00159 0.00048
V2 -0.00183 -0.00050 0.00124
V3 0.00009 0.00122 -0.00018
V4 0.00018 0.00034 -0.00059
Mn1 0.00024 0.00080 -0.00008
Mn2 0.00072 -0.00059 0.00071
Mn3 -0.04355 -0.00371 -0.02344
Mn4 -0.00166 -0.00211 0.00138
Fe1 -0.00956 0.01611 0.00172
Fe2 -0.00163 0.00007 0.00197
Fe3 -0.00017 0.00204 -0.00086
Fe4 -0.00053 0.00042 0.00048

Cl2 moved by -0.00144 0.01493 -0.00003
Cl1 -0.00411 0.00309 0.01038
Cl2 0.02104 -0.10196 -0.01085
Cl3 -0.00102 -0.00180 -0.00053
Cl4 0.00129 0.00001 -0.00025
Cl5 -0.00049 0.00095 0.00049
Cl6 -0.00191 0.00009 -0.00063
Cl7 0.00782 0.00403 0.00754
Cl8 0.00051 0.00336 -0.00118
Cl9 -0.00110 -0.00052 0.00118
Cl10 0.00128 -0.00155 -0.00118
Cl11 -0.00152 0.00029 0.00119
Cl12 0.00210 0.00121 0.00000
Cl13 0.00099 -0.00080 0.00168
Cl14 0.00067 -0.00060 0.00008
Cl15 0.00476 0.01216 -0.01003
Cl16 -0.00196 0.00459 0.00070
Cl17 -0.00074 0.00037 -0.00051
Cl18 0.00136 0.00213 0.00022
Cl19 -0.00071 0.00080 0.00104
Cl20 0.00114 -0.00058 -0.00020
Cl21 -0.00070 0.00024 -0.00030
Cl22 -0.00187 0.00059 -0.00003
Cl23 0.00140 0.00150 -0.00228
Cl24 -0.00084 0.00550 -0.00101
Cl25 -0.00074 0.00101 0.00029
Cl26 0.00091 0.00005 -0.00031
Cl27 -0.00147 0.00155 -0.00077
Cl28 0.00217 -0.00219 0.00173
Cl29 0.00145 -0.00034 0.00101
Cl30 0.00133 -0.00021 0.00042
Cl31 0.00472 0.00421 0.00134
Cl32 -0.01344 0.00708 -0.00643
V1 0.00045 0.00317 -0.00179
V2 -0.00166 0.00081 0.00029
V3 -0.00011 -0.00030 -0.00079
V4 0.00016 -0.00076 0.00158
Mn1 -0.00110 -0.00510 0.00089
Mn2 -0.00096 -0.00192 -0.00185
Mn3 -0.00943 0.00422 -0.00541
Mn4 0.00086 0.00015 0.00382
Fe1 -0.00751 0.06053 0.01297
Fe2 -0.00115 0.00227 -0.00369
Fe3 -0.00059 -0.00607 0.00223
Fe4 -0.00129 -0.00126 -0.00104

Cl2 moved by 0.00144 -0.01493 0.00003
Cl1 0.00209 -0.00269 -0.00983
Cl2 -0.01910 0.10636 0.01213
Cl3 -0.00104 0.00081 0.00068
Cl4 0.00135 -0.00054 0.00029
Cl5 -0.00130 0.00007 -0.00054
Cl6 -0.00214 0.00043 -0.00126
Cl7 -0.00637 -0.00480 -0.00846
Cl8 -0.00246 -0.00154 0.00207
Cl9 -0.00101 0.00134 -0.00026
Cl10 0.00092 0.00089 0.00029
Cl11 -0.00061 0.00131 -0.00235
Cl12 0.00133 -0.00135 -0.00008
Cl13 0.00102 -0.00038 0.00067
Cl14 0.00090 -0.00059 0.00051
Cl15 -0.00306 -0.01336 0.00910
Cl16 -0.00019 -0.00324 -0.00012
Cl17 -0.00121 -0.00036 0.00120
Cl18 0.00065 -0.00334 -0.00047
Cl19 -0.00097 -0.00112 0.00027
Cl20 0.00129 -0.00054 -0.00109
Cl21 -0.00056 0.00059 -0.00024
Cl22 -0.00190 0.00036 -0.00063
Cl23 0.00006 -0.00163 0.00119
Cl24 -0.00104 -0.00384 0.00184
Cl25 -0.00115 -0.00034 0.00091
Cl26 0.00093 -0.00156 -0.00037
Cl27 -0.00109 -0.00005 0.00067
Cl28 0.00146 0.00226 -0.00096
Cl29 0.00121 -0.00056 0.00036
Cl30 0.00085 -0.00092 -0.00084
Cl31 -0.00334 -0.00546 -0.00236
Cl32 0.01202 -0.00621 0.00727
V1 0.00107 -0.00032 0.00196
V2 -0.00115 -0.00092 0.00019
V3 0.00037 0.00248 -0.00044
V4 0.00081 0.00124 -0.00226
Mn1 0.00140 0.00463 -0.00122
Mn2 0.00109 0.00056 0.00241
Mn3 0.01003 -0.00390 0.00467
Mn4 -0.00070 -0.00232 -0.00321
Fe1 0.00796 -0.06611 -0.01443
Fe2 0.00101 -0.00229 0.00360
Fe3 0.00079 0.00567 -0.00184
Fe4 -0.00019 0.00134 0.00097

Cl2 moved by -0.00324 -0.00209 0.01450
Cl1 -0.00402 0.00671 0.00920
Cl2 -0.00670 -0.00248 -0.03730
Cl3 -0.00086 -0.00097 0.00014
Cl4 0.00124 -0.00056 0.00028
Cl5 -0.00054 0.00087 0.00039
Cl6 -0.00194 0.00018 -0.00025
Cl7 0.00402 0.00319 0.00182
Cl8 -0.00343 -0.00059 0.00007
Cl9 -0.00122 0.00004 0.00087
Cl10 0.00127 -0.00097 0.00242
Cl11 -0.00312 0.00097 0.00182
Cl12 0.00180 -0.00020 0.00011
Cl13 0.00119 -0.00087 0.00251
Cl14 0.00088 -0.00059 0.00033
Cl15 -0.00086 -0.01017 0.00173
Cl16 -0.00119 0.00105 -0.00009
Cl17 -0.00092 0.00006 0.00011
Cl18 0.00092 -0.00073 -0.00048
Cl19 -0.00076 0.00001 0.00076
Cl20 0.00129 -0.00019 -0.00036
Cl21 -0.00051 0.00038 -0.00016
Cl22 -0.00186 0.00044 0.00016
Cl23 0.00032 -0.00071 -0.00038
Cl24 -0.00101 0.00243 0.00016
Cl25 -0.00098 0.00050 0.00071
Cl26 0.00086 -0.00050 -0.00011
Cl27 -0.00120 0.00058 0.00004
Cl28 0.00505 -0.00134 0.00757
Cl29 0.00142 -0.00050 0.00123
Cl30 0.00131 -0.00031 0.00006
Cl31 0.00177 0.00101 -0.00081
Cl32 0.00147 -0.00283 -0.00173
V1 -0.00071 0.00178 -0.00199
V2 -0.00138 0.00065 -0.00164
V3 0.00003 0.00119 -0.00146
V4 0.00051 0.00006 -0.00044
Mn1 -0.00039 0.00045 0.00122
Mn2 -0.00029 -0.00129 0.00034
Mn3 0.01227 0.00144 0.00744
Mn4 -0.00032 0.00050 -0.00007
Fe1 -0.00057 0.00106 0.00743
Fe2 -0.00159 0.00016 -0.00221
Fe3 -0.00021 0.00053 0.00175
Fe4 -0.00108 -0.00044 -0.00120

Cl2 moved by 0.00324 0.00209 -0.01450
Cl1 0.00203 -0.00648 -0.00866
Cl2 0.00915 0.00102 0.03715
Cl3 -0.00120 -0.00005 0.00000
Cl4 0.00140 0.00002 -0.00024
Cl5 -0.00126 0.00016 -0.00043
Cl6 -0.00211 0.00034 -0.00164
Cl7 -0.00243 -0.00391 -0.00257
Cl8 0.00159 0.00251 0.00081
Cl9 -0.00090 0.00076 0.00006
Cl10 0.00089 0.00031 -0.00344
Cl11 0.00088 0.00064 -0.00286
Cl12 0.00163 0.00006 -0.00020
Cl13 0.00082 -0.00031 -0.00013
Cl14 0.00069 -0.00060 0.00026
Cl15 0.00264 0.00909 -0.00291
Cl16 -0.00090 0.00020 0.00064
Cl17 -0.00103 -0.00004 0.00057
Cl18 0.00111 -0.00045 0.00023
Cl19 -0.00093 -0.00033 0.00055
Cl20 0.00115 -0.00092 -0.00092
Cl21 -0.00074 0.00046 -0.00037
Cl22 -0.00191 0.00050 -0.00082
Cl23 0.00110 0.00056 -0.00068
Cl24 -0.00088 -0.00067 0.00064
Cl25 -0.00091 0.00018 0.00049
Cl26 0.00098 -0.00101 -0.00056
Cl27 -0.00137 0.00093 -0.00015
Cl28 -0.00129 0.00135 -0.00650
Cl29 0.00124 -0.00040 0.00014
Cl30 0.00087 -0.00082 -0.00047
Cl31 -0.00045 -0.00228 -0.00026
Cl32 -0.00324 0.00384 0.00236
V1 0.00218 0.00110 0.00212
V2 -0.00146 -0.00076 0.00210
V3 0.00023 0.00098 0.00023
V4 0.00047 0.00042 -0.00026
Mn1 0.00068 -0.00095 -0.00152
Mn2 0.00042 -0.00011 0.00022
Mn3 -0.01149 -0.00113 -0.00829
Mn4 0.00049 -0.00261 0.00071
Fe1 0.00038 -0.00091 -0.00728
Fe2 0.00145 -0.00016 0.00208
Fe3 0.00042 -0.00102 -0.00137
Fe4 -0.00040 0.00050 0.00112

Cl3 moved by 0.01500 0.00008 0.00005
Cl1 -0.00088 0.00016 0.00066
Cl2 0.00139 -0.00063 0.00013
Cl3 -0.08035 0.01746 -0.02217
Cl4 0.01309 0.00318 -0.00264
Cl5 -0.00094 0.00042 -0.00004
Cl6 0.00069 0.00554 0.00496
Cl7 0.00078 -0.00042 -0.00012
Cl8 -0.00101 0.00090 0.00045
Cl9 -0.00134 0.00010 0.00178
Cl10 0.00079 -0.00059 -0.00025
Cl11 -0.00139 0.00616 -0.00304
Cl12 0.00239 -0.00072 -0.00013
Cl13 0.00117 -0.00288 -0.00314
Cl14 0.00065 -0.00037 0.00049
Cl15 0.00331 -0.00028 -0.00232
Cl16 -0.00095 0.00090 0.00017
Cl17 -0.00096 0.00002 0.00050
Cl18 0.00100 -0.00048 -0.00004
Cl19 -0.00054 0.00043 0.00072
Cl20 -0.00004 -0.00007 -0.00289
Cl21 -0.00051 0.00053 0.00004
Cl22 -0.00215 0.00069 -0.00058
Cl23 0.00075 -0.00009 -0.00037
Cl24 -0.00083 0.00077 0.00042
Cl25 -0.00096 0.00047 0.00062
Cl26 0.00090 -0.00068 -0.00036
Cl27 0.00032 0.00403 0.00073
Cl28 0.00647 -0.01237 0.00275
Cl29 0.00127 -0.00007 0.00010
Cl30 0.00097 -0.00062 -0.00019
Cl31 0.00025 -0.00058 -0.00058
Cl32 -0.00027 -0.00040 0.00462
V1 0.01561 -0.01886 0.00303
V2 0.00052 0.00016 -0.00166
V3 0.00043 -0.00152 0.00027
V4 0.00033 -0.00008 -0.00071
Mn1 -0.00045 -0.00028 -0.00049
Mn2 0.00004 -0.00173 0.00015
Mn3 0.00178 0.00108 -0.00096
Mn4 0.03959 0.00111 0.02100
Fe1 -0.00114 -0.00041 -0.00013
Fe2 0.00046 0.00046 -0.00086
Fe3 0.00013 -0.00037 -0.00007
Fe4 -0.00040 -0.00006 0.00016

Cl3 moved by -0.01500 -0.00008 -0.00005
Cl1 -0.00120 0.00026 0.00004
Cl2 0.00095 -0.00067 -0.00032
Cl3 0.08066 -0.01813 0.02417
Cl4 -0.01049 -0.00386 0.00278
Cl5 -0.00085 0.00060 -0.00001
Cl6 -0.00489 -0.00488 -0.00691
Cl7 0.00080 -0.00029 -0.00066
Cl8 -0.00087 0.00102 0.00040
Cl9 -0.00078 0.00072 -0.00085
Cl10 0.00142 -0.00007 -0.00064
Cl11 -0.00083 -0.00454 0.00184
Cl12 0.00105 0.00057 0.00005
Cl13 0.00086 0.00161 0.00574
Cl14 0.00092 -0.00083 0.00010
Cl15 -0.00140 -0.00062 0.00107
Cl16 -0.00114 0.00034 0.00038
Cl17 -0.00099 0.00000 0.00018
Cl18 0.00102 -0.00072 -0.00021
Cl19 -0.00114 -0.00077 0.00060
Cl20 0.00248 -0.00112 0.00169
Cl21 -0.00075 0.00030 -0.00059
Cl22 -0.00163 0.00025 -0.00007
Cl23 0.00067 -0.00009 -0.00068
Cl24 -0.00105 0.00096 0.00039
Cl25 -0.00093 0.00020 0.00058
Cl26 0.00094 -0.00084 -0.00032
Cl27 -0.00290 -0.00254 -0.00084
Cl28 -0.00279 0.01270 -0.00188
Cl29 0.00139 -0.00084 0.00127
Cl30 0.00121 -0.00051 -0.00022
Cl31 0.00106 -0.00068 -0.00050
Cl32 -0.00143 0.00134 -0.00391
V1 -0.01358 0.02166 -0.00311
V2 -0.00349 -0.00028 0.00217
V3 -0.00018 0.00375 -0.00150
V4 0.00065 0.00057 0.00003
Mn1 0.00074 -0.00019 0.00018
Mn2 0.00007 0.00032 0.00038
Mn3 -0.00095 -0.00080 0.00027
Mn4 -0.04206 -0.00363 -0.02219
Fe1 0.00102 0.00019 0.00017
Fe2 -0.00060 -0.00046 0.00074
Fe3 0.00008 -0.00010 0.00045
Fe4 -0.00109 0.00013 -0.00024

Cl3 moved by -0.00144 0.01493 -0.00003
Cl1 -0.00103 0.00002 0.00079
Cl2 0.00108 -0.00197 -0.00080
Cl3 0.02549 -0.12194 -0.01414
Cl4 0.00308 0.00161 -0.00138
Cl5 -0.00091 0.00057 -0.00007
Cl6 0.00485 0.00155 0.00649
Cl7 0.00096 -0.00055 -0.00002
Cl8 -0.00091 0.00112 0.00020
Cl9 -0.00093 -0.00056 -0.00056
Cl10 0.00063 -0.00137 0.00031
Cl11 0.00257 0.01120 -0.00640
Cl12 0.00062 0.00407 0.00031
Cl13 -0.00159 0.00266 0.00590
Cl14 0.00110 -0.00016 0.00084
Cl15 0.00016 -0.00103 0.00123
Cl16 -0.00072 0.00168 0.00025
Cl17 -0.00083 0.00009 0.00064
Cl18 0.00114 0.00036 0.00019
Cl19 -0.00044 0.00291 0.00067
Cl20 0.00140 0.01063 -0.00247
Cl21 -0.00024 0.00070 0.00048
Cl22 -0.00114 0.00194 -0.00187
Cl23 0.00079 0.00001 -0.00021
Cl24 -0.00103 0.00099 0.00087
Cl25 -0.00092 0.00119 0.00062
Cl26 0.00097 -0.00019 -0.00051
Cl27 0.00265 0.00531 0.00143
Cl28 -0.00817 0.00340 -0.00474
Cl29 0.00163 -0.00004 -0.00021
Cl30 0.00102 -0.00056 -0.00020
Cl31 0.00067 0.00015 -0.00115
Cl32 -0.00021 -0.00159 0.00114
V1 -0.01608 0.08198 0.01643
V2 0.00019 0.00251 -0.00368
V3 -0.00075 -0.00490 0.00165
V4 -0.00012 -0.00076 -0.00140
Mn1 -0.00083 -0.00149 -0.00201
Mn2 -0.00126 -0.00511 0.00299
Mn3 0.00040 0.00111 0.00350
Mn4 -0.01119 0.00481 -0.00467
Fe1 -0.00040 0.00154 -0.00195
Fe2 -0.00046 0.00084 -0.00004
Fe3 -0.00020 -0.00150 0.00015
Fe4 -0.00104 -0.00122 0.00136

Cl3 moved by 0.00144 -0.01493 0.00003
Cl1 -0.00105 0.00039 -0.00007
Cl2 0.00127 0.00066 0.00061
Cl3 -0.02694 0.11412 0.01255
Cl4 -0.00039 -0.00203 0.00139
Cl5 -0.00087 0.00046 0.00004
Cl6 -0.00922 -0.00100 -0.00884
Cl7 0.00063 -0.00015 -0.00076
Cl8 -0.00097 0.00080 0.00064
Cl9 -0.00117 0.00138 0.00147
Cl10 0.00161 0.00070 -0.00120
Cl11 -0.00460 -0.00919 0.00487
Cl12 0.00290 -0.00431 -0.00043
Cl13 0.00351 -0.00395 -0.00290
Cl14 0.00049 -0.00104 -0.00026
Cl15 0.00168 0.00016 -0.00239
Cl16 -0.00137 -0.00042 0.00028
Cl17 -0.00112 -0.00007 0.00004
Cl18 0.00088 -0.00154 -0.00044
Cl19 -0.00118 -0.00323 0.00067
Cl20 0.00104 -0.01151 0.00116
Cl21 -0.00103 0.00013 -0.00106
Cl22 -0.00269 -0.00103 0.00125
Cl23 0.00064 -0.00018 -0.00084
Cl24 -0.00085 0.00077 -0.00005
Cl25 -0.00098 -0.00053 0.00058
Cl26 0.00087 -0.00132 -0.00016
Cl27 -0.00529 -0.00383 -0.00158
Cl28 0.01195 -0.00329 0.00584
Cl29 0.00103 -0.00086 0.00157
Cl30 0.00117 -0.00056 -0.00020
Cl31 0.00060 -0.00143 0.00005
Cl32 -0.00147 0.00250 -0.00031
V1 0.01710 -0.07244 -0.01468
V2 -0.00341 -0.00270 0.00430
V3 0.00102 0.00701 -0.00290
V4 0.00111 0.00125 0.00071
Mn1 0.00112 0.00095 0.00172
Mn2 0.00134 0.00360 -0.00240
Mn3 0.00054 -0.00076 -0.00425
Mn4 0.01154 -0.00721 0.00535
Fe1 0.00025 -0.00175 0.00192
Fe2 0.00029 -0.00083 -0.00009
Fe3 0.00042 0.00101 0.00025
Fe4 -0.00043 0.00129 -0.00148

Cl3 moved by -0.00324 -0.00209 0.01450
Cl1 -0.00080 0.00003 0.00150
Cl2 0.00149 -0.00102 0.00002
Cl3 -0.00845 -0.00321 -0.03692
Cl4 -0.00148 -0.00168 -0.00020
Cl5 -0.00081 0.00052 0.00007
Cl6 -0.00221 0.00327 -0.00133
Cl7 0.00106 -0.00050 0.00043
Cl8 -0.00104 0.00069 0.00062
Cl9 -0.00085 -0.00024 0.00341
Cl10 0.00112 -0.00082 0.00006
Cl11 -0.00254 -0.00802 -0.00009
Cl12 0.00172 0.00053 -0.00032
Cl13 -0.00150 0.00575 0.01196
Cl14 0.00124 -0.00037 0.00050
Cl15 -0.00105 -0.00035 0.00198
Cl16 -0.00097 0.00059 0.00041
Cl17 -0.00087 -0.00004 0.00081
Cl18 0.00109 -0.00040 -0.00004
Cl19 -0.00082 -0.00056 0.00050
Cl20 0.00027 0.00156 -0.00075
Cl21 -0.00035 0.00051 0.00003
Cl22 -0.00239 -0.00002 -0.00018
Cl23 0.00077 -0.00014 -0.00009
Cl24 -0.00089 0.00133 0.00062
Cl25 -0.00104 0.00059 0.00083
Cl26 0.00086 -0.00067 -0.00017
Cl27 -0.00029 0.00237 -0.00034
Cl28 0.00533 -0.00302 -0.00088
Cl29 0.00137 -0.00044 0.00050
Cl30 0.00123 -0.00065 -0.00013
Cl31 0.00058 -0.00085 -0.00066
Cl32 0.00194 -0.00075 0.00726
V1 0.00486 0.00415 0.00975
V2 -0.00478 -0.00005 -0.00163
V3 -0.00026 0.00201 0.00072
V4 0.00025 0.00001 -0.00137
Mn1 -0.00018 -0.00080 -0.00008
Mn2 -0.00075 -0.00049 0.00147
Mn3 0.00066 0.00177 -0.00104
Mn4 0.01114 -0.00106 0.00747
Fe1 -0.00188 0.00002 -0.00211
Fe2 0.00003 0.00082 -0.00183
Fe3 -0.00006 -0.00022 -0.00056
Fe4 -0.00075 -0.00012 -0.00019

Cl3 moved by 0.00324 0.00209 -0.01450
Cl1 -0.00129 0.00039 -0.00081
Cl2 0.00084 -0.00027 -0.00022
Cl3 0.00618 0.00256 0.03690
Cl4 0.00407 0.00114 0.00023
Cl5 -0.00098 0.00051 -0.00012
Cl6 -0.00184 -0.00270 -0.00061
Cl7 0.00053 -0.00021 -0.00122
Cl8 -0.00084 0.00123 0.00023
Cl9 -0.00124 0.00103 -0.00237
Cl10 0.00108 0.00015 -0.00096
Cl11 0.00049 0.00984 -0.00107
Cl12 0.00171 -0.00067 0.00024
Cl13 0.00342 -0.00673 -0.00943
Cl14 0.00032 -0.00082 0.00010
Cl15 0.00298 -0.00056 -0.00327
Cl16 -0.00112 0.00066 0.00014
Cl17 -0.00108 0.00006 -0.00014
Cl18 0.00093 -0.00079 -0.00021
Cl19 -0.00085 0.00025 0.00082
Cl20 0.00212 -0.00277 -0.00066
Cl21 -0.00090 0.00033 -0.00057
Cl22 -0.00139 0.00095 -0.00047
Cl23 0.00066 -0.00003 -0.00096
Cl24 -0.00100 0.00040 0.00019
Cl25 -0.00085 0.00008 0.00037
Cl26 0.00098 -0.00084 -0.00051
Cl27 -0.00228 -0.00086 0.00023
Cl28 -0.00168 0.00297 0.00183
Cl29 0.00129 -0.00047 0.00087
Cl30 0.00095 -0.00047 -0.00028
Cl31 0.00074 -0.00042 -0.00039
Cl32 -0.00373 0.00170 -0.00672
V1 -0.00313 -0.00184 -0.00954
V2 0.00195 -0.00006 0.00215
V3 0.00051 0.00017 -0.00197
V4 0.00073 0.00047 0.00068
Mn1 0.00048 0.00032 -0.00023
Mn2 0.00091 -0.00090 -0.00092
Mn3 0.00013 -0.00152 0.00038
Mn4 -0.01099 -0.00113 -0.00667
Fe1 0.00179 -0.00023 0.00215
Fe2 -0.00016 -0.00082 0.00172
Fe3 0.00028 -0.00025 0.00093
Fe4 -0.00074 0.00019 0.00011

Cl4 moved by 0.01500 0.00008 0.00005
Cl1 -0.00116 0.00024 0.00008
Cl2 0.00107 -0.00069 -0.00021
Cl3 0.01078 0.00245 0.00019
Cl4 -0.04469 0.00480 0.03068
Cl5 -0.00099 0.00063 -0.00004
Cl6 -0.00147 -0.00070 -0.00091
Cl7 0.00076 -0.00030 -0.00074
Cl8 -0.00092 0.00102 0.00032
Cl9 0.00010 0.00044 -0.00118
Cl10 0.00112 -0.00052 -0.00051
Cl11 -0.00111 0.00122 -0.00067
Cl12 0.00412 0.00645 0.00392
Cl13 0.00124 -0.00009 0.00196
Cl14 0.00075 -0.00061 0.00024
Cl15 0.00016 -0.00066 0.00016
Cl16 -0.00136 0.00065 0.00041
Cl17 -0.00098 0.00003 0.00018
Cl18 0.00111 -0.00065 -0.00003
Cl19 -0.00232 -0.00007 -0.00024
Cl20 0.00134 0.00001 -0.00068
Cl21 -0.00064 0.00036 -0.00026
Cl22 0.00016 -0.00537 0.00181
Cl23 0.00068 -0.00006 -0.00065
Cl24 -0.00100 0.00103 0.00020
Cl25 -0.00108 0.00051 0.00058
Cl26 0.00097 -0.00070 -0.00039
Cl27 -0.00118 -0.00549 -0.00683
Cl28 0.00231 0.00171 0.00012
Cl29 0.00066 0.00329 -0.00097
Cl30 0.00105 -0.00063 0.00051
Cl31 0.00091 -0.00045 -0.00043
Cl32 -0.00092 0.00071 -0.00027
V1 0.00125 -0.00032 -0.00115
V2 -0.00157 0.00030 0.00011
V3 0.01240 -0.01085 -0.00208
V4 0.00055 0.00017 -0.00008
Mn1 0.00176 -0.00005 -0.00059
Mn2 0.00045 -0.00237 -0.00007
Mn3 0.00041 -0.00022 0.00000
Mn4 0.01431 0.00579 -0.02417
Fe1 0.00052 -0.00021 0.00054
Fe2 0.00007 -0.00015 0.00081
Fe3 0.00014 -0.00028 0.00043
Fe4 0.00024 -0.00033 -0.00011

Cl4 moved by -0.01500 -0.00008 -0.00005
Cl1 -0.00092 0.00017 0.00062
Cl2 0.00126 -0.00061 0.00001
Cl3 -0.01279 -0.00332 -0.00015
Cl4 0.04747 -0.00602 -0.02983
Cl5 -0.00081 0.00039 -0.00001
Cl6 -0.00260 0.00123 -0.00097
Cl7 0.00083 -0.00041 -0.00004
Cl8 -0.00096 0.00090 0.00053
Cl9 -0.00227 0.00037 0.00217
Cl10 0.00107 -0.00015 -0.00038
Cl11 -0.00103 0.00040 -0.00046
Cl12 -0.00067 -0.00669 -0.00404
Cl13 0.00077 -0.00109 0.00042
Cl14 0.00082 -0.00058 0.00036
Cl15 0.00168 -0.00024 -0.00135
Cl16 -0.00072 0.00060 0.00015
Cl17 -0.00097 -0.00001 0.00050
Cl18 0.00091 -0.00054 -0.00021
Cl19 0.00067 -0.00026 0.00159
Cl20 0.00110 -0.00111 -0.00060
Cl21 -0.00061 0.00048 -0.00028
Cl22 -0.00390 0.00617 -0.00247
Cl23 0.00075 -0.00011 -0.00040
Cl24 -0.00089 0.00071 0.00061
Cl25 -0.00081 0.00016 0.00062
Cl26 0.00088 -0.00080 -0.00029
Cl27 -0.00144 0.00700 0.00665
Cl28 0.00137 -0.00167 0.00076
Cl29 0.00204 -0.00422 0.00241
Cl30 0.00112 -0.00050 -0.00092
Cl31 0.00041 -0.00081 -0.00063
Cl32 -0.00079 0.00022 0.00097
V1 0.00026 0.00317 0.00127
V2 -0.00126 -0.00040 0.00034
V3 -0.01242 0.01355 0.00090
V4 0.00042 0.00030 -0.00061
Mn1 -0.00145 -0.00043 0.00025
Mn2 -0.00033 0.00095 0.00062
Mn3 0.00037 0.00047 -0.00064
Mn4 -0.01405 -0.00761 0.02396
Fe1 -0.00063 0.00001 -0.00052
Fe2 -0.00021 0.00016 -0.00093
Fe3 0.00007 -0.00019 -0.00005
Fe4 -0.00177 0.00038 0.00006

Cl4 moved by -0.00144 0.01493 -0.00003
Cl1 -0.00098 0.00012 -0.00006
Cl2 0.00111 -0.00039 -0.00037
Cl3 0.00129 0.00132 -0.00030
Cl4 0.01144 -0.11620 -0.01075
Cl5 -0.00139 -0.00058 -0.00087
Cl6 -0.00439 0.00323 0.00015
Cl7 0.00063 -0.00042 -0.00084
Cl8 -0.00089 0.00176 0.00039
Cl9 -0.00159 -0.00014 0.00120
Cl10 0.00098 -0.00058 0.00000
Cl11 -0.00045 0.00252 -0.00118
Cl12 0.00596 0.00385 0.00486
Cl13 0.00260 0.00016 0.00306
Cl14 0.00112 0.00022 0.00066
Cl15 0.00015 -0.00161 -0.00512
Cl16 -0.00068 0.00087 0.00111
Cl17 -0.00095 0.00016 0.00033
Cl18 0.00093 -0.00061 0.00020
Cl19 -0.00030 0.01076 0.00473
Cl20 0.00170 0.00227 -0.00056
Cl21 -0.00018 0.00098 0.00014
Cl22 -0.00726 0.00476 -0.00476
Cl23 0.00085 0.00003 -0.00059
Cl24 -0.00079 -0.00032 0.00040
Cl25 -0.00080 0.00118 -0.00007
Cl26 0.00103 -0.00025 -0.00121
Cl27 -0.00554 0.00134 0.00996
Cl28 0.00508 0.00737 -0.00252
Cl29 0.00309 0.00761 -0.00852
Cl30 0.00077 -0.00188 -0.00116
Cl31 0.00077 0.00044 -0.00031
Cl32 -0.00090 0.00060 -0.00085
V1 0.00006 -0.00397 -0.00093
V2 -0.00263 -0.00034 -0.00241
V3 -0.00747 0.07411 0.00962
V4 -0.00018 -0.00129 0.00016
Mn1 -0.00047 0.00234 -0.00238
Mn2 -0.00293 -0.00399 -0.00141
Mn3 -0.00028 -0.00156 0.00154
Mn4 0.00062 0.00409 0.00170
Fe1 -0.00059 0.00035 0.00224
Fe2 0.00046 0.00182 0.00013
Fe3 -0.00027 -0.00108 -0.00052
Fe4 0.00130 0.00096 0.00508

Cl4 moved by 0.00144 -0.01493 0.00003
Cl1 -0.00110 0.00030 0.00076
Cl2 0.00121 -0.00093 0.00016
Cl3 -0.00344 -0.00244 0.00044
Cl4 -0.00954 0.12239 0.01192
Cl5 -0.00040 0.00162 0.00083
Cl6 0.00024 -0.00260 -0.00201
Cl7 0.00096 -0.00029 0.00006
Cl8 -0.00098 0.00016 0.00046
Cl9 -0.00051 0.00094 -0.00029
Cl10 0.00122 -0.00010 -0.00089
Cl11 -0.00169 -0.00092 0.00005
Cl12 -0.00259 -0.00399 -0.00502
Cl13 -0.00055 -0.00133 -0.00066
Cl14 0.00046 -0.00141 -0.00006
Cl15 0.00169 0.00070 0.00399
Cl16 -0.00141 0.00038 -0.00056
Cl17 -0.00099 -0.00014 0.00035
Cl18 0.00110 -0.00058 -0.00044
Cl19 -0.00141 -0.01136 -0.00349
Cl20 0.00074 -0.00340 -0.00073
Cl21 -0.00107 -0.00014 -0.00068
Cl22 0.00358 -0.00387 0.00413
Cl23 0.00058 -0.00020 -0.00046
Cl24 -0.00110 0.00207 0.00041
Cl25 -0.00109 -0.00051 0.00127
Cl26 0.00082 -0.00126 0.00054
Cl27 0.00302 0.00026 -0.01021
Cl28 -0.00135 -0.00725 0.00334
Cl29 -0.00050 -0.00875 0.01017
Cl30 0.00140 0.00077 0.00074
Cl31 0.00056 -0.00170 -0.00075
Cl32 -0.00082 0.00032 0.00157
V1 0.00144 0.00694 0.00106
V2 -0.00021 0.00027 0.00286
V3 0.00849 -0.07829 -0.01191
V4 0.00117 0.00177 -0.00087
Mn1 0.00077 -0.00285 0.00205
Mn2 0.00311 0.00258 0.00201
Mn3 0.00107 0.00184 -0.00217
Mn4 -0.00039 -0.00626 -0.00122
Fe1 0.00049 -0.00054 -0.00224
Fe2 -0.00061 -0.00183 -0.00024
Fe3 0.00048 0.00060 0.00090
Fe4 -0.00286 -0.00093 -0.00518

Cl4 moved by -0.00324 -0.00209 0.01450
Cl1 -0.00081 0.00005 0.00171
Cl2 0.00123 -0.00094 0.00019
Cl3 -0.00663 -0.00303 -0.00093
Cl4 0.03892 0.00610 -0.08013
Cl5 -0.00053 0.00070 0.00028
Cl6 -0.00248 0.00078 -0.00117
Cl7 0.00107 -0.00058 0.00136
Cl8 -0.00104 0.00078 0.00075
Cl9 -0.00285 0.00046 0.00285
Cl10 0.00099 0.00003 -0.00026
Cl11 -0.00116 0.00035 -0.00067
Cl12 0.00329 0.00264 -0.00106
Cl13 0.00144 -0.00014 -0.00012
Cl14 0.00087 -0.00075 0.00052
Cl15 0.00272 -0.00114 0.00744
Cl16 -0.00091 0.00087 0.00032
Cl17 -0.00091 -0.00013 0.00109
Cl18 0.00109 -0.00015 0.00016
Cl19 -0.00264 -0.00371 -0.00002
Cl20 0.00113 -0.00104 -0.00136
Cl21 -0.00053 0.00038 -0.00031
Cl22 -0.00071 -0.00211 -0.00102
Cl23 0.00079 -0.00019 0.00020
Cl24 -0.00115 0.00104 0.00107
Cl25 -0.00089 -0.00035 0.00119
Cl26 0.00082 -0.00122 0.00032
Cl27 -0.00566 0.01397 0.00756
Cl28 -0.00004 -0.00453 0.00099
Cl29 0.00104 -0.01096 0.00754
Cl30 0.00323 -0.00102 0.00314
Cl31 0.00045 -0.00062 -0.00018
Cl32 -0.00073 0.00001 0.00149
V1 0.00099 0.00295 0.00308
V2 -0.00088 -0.00057 0.00041
V3 -0.00120 0.01580 0.01408
V4 0.00046 0.00095 -0.00190
Mn1 -0.00115 -0.00186 -0.00127
Mn2 0.00112 -0.00062 0.00117
Mn3 0.00068 0.00089 -0.00100
Mn4 -0.02508 -0.01405 0.04285
Fe1 0.00050 0.00062 -0.00379
Fe2 -0.00120 -0.00028 -0.00298
Fe3 0.00011 -0.00034 -0.00122
Fe4 -0.00376 0.00097 -0.00242

Cl4 moved by 0.00324 0.00209 -0.01450
Cl1 -0.00127 0.00036 -0.00101
Cl2 0.00110 -0.00036 -0.00039
Cl3 0.00464 0.00201 0.00110
Cl4 -0.03846 -0.00796 0.08287
Cl5 -0.00127 0.00031 -0.00033
Cl6 -0.00159 -0.00026 -0.00073
Cl7 0.00052 -0.00013 -0.00214
Cl8 -0.00083 0.00114 0.00010
Cl9 0.00065 0.00035 -0.00183
Cl10 0.00121 -0.00069 -0.00064
Cl11 -0.00098 0.00127 -0.00046
Cl12 0.00011 -0.00274 0.00105
Cl13 0.00056 -0.00104 0.00251
Cl14 0.00071 -0.00044 0.00007
Cl15 -0.00095 0.00026 -0.00882
Cl16 -0.00117 0.00037 0.00025
Cl17 -0.00104 0.00015 -0.00042
Cl18 0.00093 -0.00104 -0.00041
Cl19 0.00093 0.00354 0.00126
Cl20 0.00131 -0.00007 0.00008
Cl21 -0.00072 0.00046 -0.00023
Cl22 -0.00308 0.00307 0.00026
Cl23 0.00064 0.00002 -0.00126
Cl24 -0.00074 0.00069 -0.00026
Cl25 -0.00100 0.00102 0.00000
Cl26 0.00103 -0.00029 -0.00100
Cl27 0.00327 -0.01271 -0.00783
Cl28 0.00373 0.00462 -0.00011
Cl29 0.00158 0.00980 -0.00611
Cl30 -0.00098 -0.00014 -0.00343
Cl31 0.00088 -0.00064 -0.00088
Cl32 -0.00099 0.00090 -0.00076
V1 0.00052 -0.00008 -0.00296
V2 -0.00196 0.00046 0.00006
V3 0.00149 -0.01326 -0.01485
V4 0.00051 -0.00048 0.00121
Mn1 0.00145 0.00139 0.00093
Mn2 -0.00102 -0.00081 -0.00062
Mn3 0.00011 -0.00063 0.00035
Mn4 0.02740 0.01316 -0.04531
Fe1 -0.00063 -0.00082 0.00381
Fe2 0.00104 0.00029 0.00285
Fe3 0.00010 -0.00013 0.00159
Fe4 0.00226 -0.00091 0.00240

Cl5 moved by 0.01500 0.00008 0.00005
Cl1 0.00227 0.00563 0.00605
Cl2 0.00112 -0.00025 0.00032
Cl3 -0.00108 -0.00053 0.00015
Cl4 0.00123 -0.00078 0.00031
Cl5 -0.09453 0.01801 -0.02994
Cl6 -0.00190 0.00053 -0.00133
Cl7 0.00101 -0.00248 -0.00301
Cl8 -0.00098 0.00129 0.00054
Cl9 -0.00067 0.00611 -0.00145
Cl10 0.00122 0.00097 -0.00064
Cl11 -0.00105 0.00093 -0.00034
Cl12 0.00176 -0.00007 0.00058
Cl13 0.00074 -0.00041 0.00099
Cl14 0.00136 -0.00056 0.00046
Cl15 0.00081 -0.00061 0.00001
Cl16 -0.00104 0.00061 0.00053
Cl17 -0.00137 0.00040 -0.00001
Cl18 0.00089 -0.00067 -0.00006
Cl19 -0.00072 0.00015 0.00097
Cl20 0.00119 -0.00017 -0.00047
Cl21 -0.00024 0.00097 -0.00020
Cl22 -0.00142 -0.00025 0.00652
Cl23 0.00071 0.00024 -0.00111
Cl24 -0.00106 0.00068 0.00240
Cl25 0.00118 0.00661 0.00165
Cl26 0.01597 0.00336 -0.00415
Cl27 -0.00124 0.00045 0.00064
Cl28 0.00186 0.00005 0.00067
Cl29 0.00632 -0.00058 0.00134
Cl30 0.01016 -0.01591 0.00219
Cl31 0.00067 -0.00053 -0.00031
Cl32 -0.00073 0.00052 0.00086
V1 0.00087 0.00102 -0.00008
V2 -0.00147 -0.00197 0.00023
V3 -0.00024 0.00137 -0.00215
V4 0.00016 -0.00227 0.00124
Mn1 0.00056 0.00028 -0.00133
Mn2 -0.00012 -0.00105 -0.00034
Mn3 0.00017 -0.00025 -0.00088
Mn4 0.00015 -0.00068 -0.00051
Fe1 0.00103 -0.00045 -0.00253
Fe2 0.01097 -0.01892 -0.00058
Fe3 0.00045 -0.00052 0.00000
Fe4 0.04502 -0.00025 0.02273

Cl5 moved by -0.01500 -0.00008 -0.00005
Cl1 -0.00435 -0.00512 -0.00527
Cl2 0.00120 -0.00106 -0.00053
Cl3 -0.00099 -0.00048 0.00000
Cl4 0.00141 0.00025 -0.00027
Cl5 0.09622 -0.01674 0.03227
Cl6 -0.00215 -0.00002 -0.00055
Cl7 0.00060 0.00175 0.00216
Cl8 -0.00090 0.00063 0.00031
Cl9 -0.00149 -0.00534 0.00241
Cl10 0.00098 -0.00169 -0.00025
Cl11 -0.00109 0.00068 -0.00078
Cl12 0.00167 -0.00006 -0.00067
Cl13 0.00128 -0.00077 0.00139
Cl14 0.00021 -0.00065 0.00014
Cl15 0.00101 -0.00029 -0.00122
Cl16 -0.00105 0.00063 0.00002
Cl17 -0.00057 -0.00038 0.00068
Cl18 0.00113 -0.00052 -0.00019
Cl19 -0.00097 -0.00047 0.00034
Cl20 0.00125 -0.00095 -0.00081
Cl21 -0.00101 -0.00015 -0.00035
Cl22 -0.00230 0.00120 -0.00720
Cl23 0.00072 -0.00042 0.00007
Cl24 -0.00084 0.00106 -0.00159
Cl25 -0.00309 -0.00602 -0.00047
Cl26 -0.01433 -0.00504 0.00363
Cl27 -0.00133 0.00106 -0.00076
Cl28 0.00180 -0.00001 0.00021
Cl29 -0.00364 -0.00031 -0.00009
Cl30 -0.00812 0.01511 -0.00267
Cl31 0.00066 -0.00074 -0.00075
Cl32 -0.00098 0.00041 -0.00017
V1 0.00062 0.00186 0.00020
V2 -0.00135 0.00190 0.00021
V3 0.00049 0.00078 0.00097
V4 0.00081 0.00278 -0.00195
Mn1 -0.00026 -0.00077 0.00103
Mn2 0.00024 -0.00034 0.00091
Mn3 0.00062 0.00051 0.00024
Mn4 0.00002 -0.00145 0.00113
Fe1 -0.00109 0.00024 0.00259
Fe2 -0.01089 0.01887 0.00041
Fe3 -0.00024 0.00005 0.00038
Fe4 -0.04992 0.00002 -0.02517

Cl5 moved by -0.00144 0.01493 -0.00003
Cl1 0.00447 0.00334 0.00637
Cl2 0.00147 -0.00022 0.00036
Cl3 -0.00111 -0.00046 0.00006
Cl4 0.00145 -0.00131 0.00007
Cl5 0.02647 -0.10216 -0.00439
Cl6 -0.00172 0.00089 -0.00177
Cl7 -0.00206 0.00277 0.00862
Cl8 -0.00094 0.00198 0.00043
Cl9 0.00272 0.01154 -0.00522
Cl10 0.00126 0.00464 -0.00130
Cl11 -0.00102 0.00112 -0.00047
Cl12 0.00188 -0.00011 0.00042
Cl13 0.00086 -0.00031 0.00046
Cl14 0.00079 0.00302 0.00086
Cl15 0.00096 -0.00103 0.00000
Cl16 -0.00106 0.00072 0.00029
Cl17 -0.00023 0.00171 -0.00134
Cl18 0.00093 -0.00075 -0.00022
Cl19 -0.00069 0.00014 0.00096
Cl20 0.00114 0.00013 -0.00057
Cl21 -0.00010 0.00198 -0.00001
Cl22 -0.00136 -0.00086 0.00071
Cl23 0.00103 0.00003 -0.00127
Cl24 -0.00090 -0.00055 -0.00043
Cl25 0.00542 0.00793 0.00238
Cl26 0.00372 0.00008 -0.00162
Cl27 -0.00132 0.00022 0.00051
Cl28 0.00184 0.00013 0.00059
Cl29 0.00204 -0.00077 0.00258
Cl30 -0.01556 0.00686 -0.00646
Cl31 0.00074 -0.00028 -0.00053
Cl32 -0.00076 0.00037 0.00101
V1 0.00079 0.00030 0.00050
V2 -0.00249 -0.00520 0.00148
V3 -0.00045 0.00214 -0.00281
V4 -0.00164 -0.00363 0.00266
Mn1 0.00014 0.00038 -0.00039
Mn2 -0.00015 -0.00118 -0.00018
Mn3 0.00003 -0.00056 -0.00087
Mn4 0.00015 -0.00048 -0.00026
Fe1 -0.00125 0.00193 -0.00298
Fe2 -0.00765 0.05637 0.00805
Fe3 -0.00014 -0.00132 0.00144
Fe4 -0.01769 0.01047 -0.00774

Cl5 moved by 0.00144 -0.01493 0.00003
Cl1 -0.00645 -0.00288 -0.00558
Cl2 0.00087 -0.00108 -0.00056
Cl3 -0.00095 -0.00056 0.00009
Cl4 0.00119 0.00076 -0.00002
Cl5 -0.02774 0.09815 0.00323
Cl6 -0.00233 -0.00037 -0.00012
Cl7 0.00359 -0.00345 -0.00925
Cl8 -0.00094 -0.00006 0.00043
Cl9 -0.00472 -0.01049 0.00598
Cl10 0.00093 -0.00523 0.00039
Cl11 -0.00112 0.00049 -0.00066
Cl12 0.00155 -0.00003 -0.00049
Cl13 0.00115 -0.00087 0.00190
Cl14 0.00082 -0.00430 -0.00028
Cl15 0.00086 0.00012 -0.00119
Cl16 -0.00102 0.00053 0.00027
Cl17 -0.00176 -0.00174 0.00205
Cl18 0.00109 -0.00044 -0.00002
Cl19 -0.00099 -0.00044 0.00036
Cl20 0.00130 -0.00123 -0.00071
Cl21 -0.00114 -0.00114 -0.00052
Cl22 -0.00235 0.00179 -0.00124
Cl23 0.00040 -0.00020 0.00022
Cl24 -0.00099 0.00228 0.00123
Cl25 -0.00745 -0.00736 -0.00126
Cl26 -0.00178 -0.00151 0.00090
Cl27 -0.00125 0.00127 -0.00061
Cl28 0.00183 -0.00010 0.00030
Cl29 0.00064 -0.00014 -0.00117
Cl30 0.01738 -0.00785 0.00592
Cl31 0.00058 -0.00098 -0.00053
Cl32 -0.00095 0.00056 -0.00031
V1 0.00071 0.00256 -0.00037
V2 -0.00033 0.00508 -0.00100
V3 0.00068 0.00005 0.00154
V4 0.00263 0.00405 -0.00336
Mn1 0.00015 -0.00085 0.00006
Mn2 0.00027 -0.00023 0.00074
Mn3 0.00075 0.00081 0.00022
Mn4 0.00003 -0.00162 0.00086
Fe1 0.00114 -0.00212 0.00299
Fe2 0.00707 -0.05146 -0.00710
Fe3 0.00036 0.00084 -0.00109
Fe4 0.01630 -0.01058 0.00773

Cl5 moved by -0.00324 -0.00209 0.01450
Cl1 0.00117 0.00267 0.00216
Cl2 0.00143 -0.00028 0.00029
Cl3 -0.00102 -0.00056 0.00014
Cl4 0.00131 -0.00083 0.00014
Cl5 -0.01261 0.00390 -0.04292
Cl6 -0.00193 0.00021 -0.00103
Cl7 -0.00191 0.00549 0.00721
Cl8 -0.00095 0.00130 0.00055
Cl9 -0.00211 -0.00612 0.00139
Cl10 0.00116 0.00075 -0.00063
Cl11 -0.00103 0.00088 -0.00031
Cl12 0.00206 -0.00002 0.00048
Cl13 0.00096 -0.00056 0.00109
Cl14 0.00079 -0.00062 0.00016
Cl15 0.00093 -0.00071 -0.00008
Cl16 -0.00097 0.00065 0.00053
Cl17 -0.00139 -0.00088 0.00069
Cl18 0.00106 -0.00062 -0.00010
Cl19 -0.00061 0.00033 0.00092
Cl20 0.00123 -0.00039 -0.00060
Cl21 -0.00061 0.00036 -0.00041
Cl22 0.00447 -0.00048 0.01168
Cl23 0.00074 0.00000 -0.00074
Cl24 -0.00017 0.00031 0.00352
Cl25 0.00050 0.00275 0.00031
Cl26 -0.00345 -0.00227 -0.00102
Cl27 -0.00114 0.00039 0.00081
Cl28 0.00186 0.00001 0.00071
Cl29 -0.00012 -0.00059 0.00319
Cl30 0.00369 -0.00380 -0.00269
Cl31 0.00068 -0.00053 -0.00027
Cl32 -0.00073 0.00046 0.00082
V1 0.00069 0.00132 -0.00019
V2 -0.00214 0.00050 0.00158
V3 -0.00208 0.00126 -0.00147
V4 -0.00005 0.00078 0.00076
Mn1 0.00020 0.00019 -0.00111
Mn2 -0.00019 -0.00102 -0.00030
Mn3 0.00018 -0.00017 -0.00093
Mn4 0.00007 -0.00059 -0.00056
Fe1 -0.00140 0.00018 -0.00185
Fe2 0.00033 -0.00286 0.00549
Fe3 0.00013 -0.00048 -0.00007
Fe4 0.01094 -0.00032 0.01263

Cl5 moved by 0.00324 0.00209 -0.01450
Cl1 -0.00326 -0.00224 -0.00148
Cl2 0.00090 -0.00102 -0.00049
Cl3 -0.00104 -0.00045 0.00000
Cl4 0.00132 0.00030 -0.00009
Cl5 0.01085 -0.00257 0.04285
Cl6 -0.00212 0.00030 -0.00085
Cl7 0.00342 -0.00604 -0.00785
Cl8 -0.00093 0.00062 0.00030
Cl9 0.00002 0.00702 -0.00047
Cl10 0.00103 -0.00145 -0.00027
Cl11 -0.00111 0.00073 -0.00081
Cl12 0.00136 -0.00011 -0.00057
Cl13 0.00106 -0.00062 0.00128
Cl14 0.00077 -0.00058 0.00043
Cl15 0.00089 -0.00019 -0.00112
Cl16 -0.00112 0.00060 0.00002
Cl17 -0.00056 0.00087 -0.00001
Cl18 0.00096 -0.00057 -0.00015
Cl19 -0.00108 -0.00064 0.00039
Cl20 0.00121 -0.00072 -0.00068
Cl21 -0.00064 0.00047 -0.00014
Cl22 -0.00843 0.00144 -0.01269
Cl23 0.00069 -0.00017 -0.00031
Cl24 -0.00168 0.00142 -0.00258
Cl25 -0.00240 -0.00206 0.00090
Cl26 0.00525 0.00076 0.00030
Cl27 -0.00143 0.00111 -0.00092
Cl28 0.00181 0.00003 0.00017
Cl29 0.00289 -0.00033 -0.00188
Cl30 -0.00142 0.00259 0.00233
Cl31 0.00064 -0.00073 -0.00080
Cl32 -0.00098 0.00047 -0.00012
V1 0.00080 0.00154 0.00031
V2 -0.00067 -0.00058 -0.00113
V3 0.00238 0.00091 0.00021
V4 0.00103 -0.00030 -0.00146
Mn1 0.00011 -0.00067 0.00080
Mn2 0.00032 -0.00038 0.00086
Mn3 0.00060 0.00043 0.00029
Mn4 0.00010 -0.00154 0.00117
Fe1 0.00128 -0.00038 0.00189
Fe2 -0.00039 0.00248 -0.00563
Fe3 0.00008 0.00000 0.00044
Fe4 -0.01250 0.00028 -0.01249

Cl6 moved by 0.01500 0.00008 0.00005
Cl1 -0.00113 0.00030 0.00044
Cl2 0.00103 -0.00055 -0.00002
Cl3 0.00171 0.00657 0.00164
Cl4 0.00190 -0.00250 -0.00065
Cl5 -0.00077 0.00084 0.00015
Cl6 -0.11661 -0.00875 0.00771
Cl7 0.00080 -0.00020 -0.00037
Cl8 -0.00091 0.00079 0.00067
Cl9 -0.00177 0.00147 0.00001
Cl10 0.00249 0.00152 -0.00143
Cl11 -0.00182 -0.00058 0.00225
Cl12 0.00120 -0.00024 -0.00020
Cl13 0.01775 0.00254 -0.00633
Cl14 0.00063 -0.00180 -0.00139
Cl15 0.00080 -0.00033 -0.00061
Cl16 -0.00105 0.00044 0.00043
Cl17 -0.00086 -0.00003 0.00064
Cl18 0.00105 -0.00057 -0.00008
Cl19 -0.00127 0.00071 0.00004
Cl20 0.00369 -0.00598 0.00016
Cl21 -0.00056 0.00052 0.00733
Cl22 -0.00137 0.00049 -0.00035
Cl23 0.00074 0.00006 -0.00004
Cl24 -0.00097 0.00099 0.00044
Cl25 -0.00072 0.00177 0.00150
Cl26 0.00078 -0.00051 -0.00034
Cl27 -0.00106 0.00093 -0.00044
Cl28 0.00523 -0.00031 0.00169
Cl29 0.00126 -0.00042 0.00077
Cl30 0.00110 -0.00012 -0.00010
Cl31 0.00090 -0.00072 0.00008
Cl32 -0.00056 0.00040 0.00037
V1 0.05676 -0.00103 0.02460
V2 0.03147 0.00803 -0.03573
V3 0.00016 0.00136 -0.00032
V4 0.00095 -0.00130 -0.00173
Mn1 0.00023 -0.00028 -0.00009
Mn2 0.00168 0.00055 0.00028
Mn3 -0.00016 0.00005 -0.00033
Mn4 -0.00185 -0.00105 0.00090
Fe1 -0.00011 -0.00037 -0.00020
Fe2 -0.00003 -0.00140 -0.00073
Fe3 0.00006 -0.00012 -0.00051
Fe4 -0.00079 -0.00113 -0.00016

Cl6 moved by -0.01500 -0.00008 -0.00005
Cl1 -0.00096 0.00012 0.00026
Cl2 0.00132 -0.00076 -0.00016
Cl3 -0.00389 -0.00821 -0.00139
Cl4 0.00075 0.00202 0.00065
Cl5 -0.00102 0.00020 -0.00019
Cl6 0.11584 0.00961 -0.00922
Cl7 0.00079 -0.00050 -0.00042
Cl8 -0.00097 0.00114 0.00017
Cl9 -0.00030 -0.00061 0.00087
Cl10 -0.00022 -0.00217 0.00052
Cl11 -0.00036 0.00237 -0.00368
Cl12 0.00224 0.00012 0.00011
Cl13 -0.01613 -0.00402 0.00965
Cl14 0.00097 0.00057 0.00194
Cl15 0.00106 -0.00055 -0.00058
Cl16 -0.00103 0.00083 0.00010
Cl17 -0.00109 0.00005 0.00003
Cl18 0.00097 -0.00061 -0.00017
Cl19 -0.00036 -0.00104 0.00130
Cl20 -0.00132 0.00493 -0.00127
Cl21 -0.00074 0.00034 -0.00789
Cl22 -0.00243 0.00046 -0.00031
Cl23 0.00068 -0.00023 -0.00103
Cl24 -0.00092 0.00075 0.00036
Cl25 -0.00118 -0.00107 -0.00028
Cl26 0.00106 -0.00100 -0.00034
Cl27 -0.00150 0.00059 0.00034
Cl28 -0.00123 0.00050 -0.00067
Cl29 0.00139 -0.00048 0.00059
Cl30 0.00109 -0.00102 -0.00031
Cl31 0.00037 -0.00054 -0.00120
Cl32 -0.00119 0.00054 0.00038
V1 -0.05790 0.00462 -0.02709
V2 -0.03503 -0.00855 0.03765
V3 0.00011 0.00080 -0.00091
V4 0.00009 0.00180 0.00108
Mn1 0.00006 -0.00022 -0.00023
Mn2 -0.00160 -0.00210 0.00022
Mn3 0.00113 0.00027 -0.00040
Mn4 0.00212 -0.00126 -0.00033
Fe1 -0.00001 0.00016 0.00023
Fe2 -0.00015 0.00140 0.00062
Fe3 0.00016 -0.00037 0.00092
Fe4 -0.00068 0.00120 0.00007

Cl6 moved by -0.00144 0.01493 -0.00003
Cl1 -0.00120 0.00037 -0.00016
Cl2 0.00113 -0.00084 -0.00023
Cl3 0.00380 0.00052 0.00436
Cl4 0.00031 0.00270 0.00079
Cl5 -0.00064 0.00114 0.00007
Cl6 -0.00012 -0.03268 0.01126
Cl7 0.00086 -0.00025 -0.00086
Cl8 -0.00087 0.00088 0.00021
Cl9 0.00072 0.00492 -0.00531
Cl10 0.00340 -0.00125 -0.00100
Cl11 -0.00215 0.00118 -0.00230
Cl12 0.00185 0.00015 -0.00007
Cl13 0.00188 -0.00460 0.00278
Cl14 -0.00010 0.00134 0.00564
Cl15 0.00097 -0.00045 -0.00078
Cl16 -0.00103 0.00076 0.00012
Cl17 -0.00082 0.00018 0.00024
Cl18 0.00100 -0.00050 -0.00017
Cl19 -0.00052 0.00148 0.00037
Cl20 -0.00508 0.00396 -0.00426
Cl21 -0.00151 -0.00058 -0.00114
Cl22 -0.00195 0.00052 -0.00018
Cl23 0.00087 -0.00023 -0.00051
Cl24 -0.00093 0.00100 0.00030
Cl25 -0.00048 0.00137 0.00134
Cl26 0.00091 -0.00055 -0.00051
Cl27 -0.00119 0.00103 0.00007
Cl28 0.00198 -0.00186 0.00010
Cl29 0.00140 -0.00045 0.00074
Cl30 0.00146 -0.00040 -0.00004
Cl31 0.00063 -0.00060 -0.00089
Cl32 -0.00097 0.00031 0.00026
V1 -0.00166 0.01334 -0.00306
V2 0.00098 0.01243 -0.00889
V3 -0.00001 -0.00034 -0.00093
V4 -0.00035 0.00035 -0.00099
Mn1 0.00004 -0.00042 -0.00002
Mn2 -0.00050 -0.00151 0.00134
Mn3 0.00087 0.00031 0.00023
Mn4 -0.00033 -0.00064 0.00003
Fe1 0.00001 -0.00015 0.00078
Fe2 -0.00169 -0.00078 0.00113
Fe3 0.00003 -0.00044 0.00053
Fe4 -0.00102 -0.00068 -0.00040

Cl6 moved by 0.00144 -0.01493 0.00003
Cl1 -0.00088 0.00004 0.00086
Cl2 0.00120 -0.00047 0.00002
Cl3 -0.00597 -0.00160 -0.00432
Cl4 0.00238 -0.00337 -0.00078
Cl5 -0.00115 -0.00011 -0.00012
Cl6 -0.00448 0.03295 -0.01295
Cl7 0.00072 -0.00046 0.00006
Cl8 -0.00101 0.00105 0.00065
Cl9 -0.00287 -0.00415 0.00638
Cl10 -0.00132 0.00049 0.00014
Cl11 0.00002 0.00044 0.00116
Cl12 0.00158 -0.00028 -0.00001
Cl13 0.00019 0.00348 -0.00048
Cl14 0.00155 -0.00262 -0.00497
Cl15 0.00085 -0.00046 -0.00043
Cl16 -0.00106 0.00048 0.00043
Cl17 -0.00114 -0.00015 0.00043
Cl18 0.00102 -0.00069 -0.00008
Cl19 -0.00114 -0.00174 0.00092
Cl20 0.00730 -0.00492 0.00285
Cl21 0.00033 0.00146 0.00066
Cl22 -0.00182 0.00042 -0.00047
Cl23 0.00054 0.00006 -0.00055
Cl24 -0.00096 0.00074 0.00051
Cl25 -0.00141 -0.00068 -0.00013
Cl26 0.00094 -0.00097 -0.00017
Cl27 -0.00138 0.00047 -0.00018
Cl28 0.00168 0.00189 0.00080
Cl29 0.00126 -0.00046 0.00065
Cl30 0.00072 -0.00072 -0.00038
Cl31 0.00069 -0.00066 -0.00017
Cl32 -0.00074 0.00062 0.00043
V1 0.00356 -0.01045 0.00335
V2 -0.00337 -0.01218 0.00889
V3 0.00028 0.00252 -0.00033
V4 0.00140 0.00010 0.00036
Mn1 0.00026 -0.00006 -0.00029
Mn2 0.00062 0.00010 -0.00077
Mn3 -0.00008 -0.00006 -0.00086
Mn4 0.00051 -0.00147 0.00059
Fe1 -0.00012 -0.00004 -0.00074
Fe2 0.00153 0.00080 -0.00116
Fe3 0.00018 -0.00004 -0.00014
Fe4 -0.00045 0.00075 0.00031

Cl6 moved by -0.00324 -0.00209 0.01450
Cl1 -0.00078 -0.00018 0.00184
Cl2 0.00148 -0.00031 0.00072
Cl3 0.00327 0.00544 0.00125
Cl4 0.00135 0.00092 -0.00001
Cl5 -0.00133 -0.00049 -0.00037
Cl6 0.03425 0.01994 -0.11239
Cl7 0.00104 -0.00106 0.00124
Cl8 -0.00123 0.00066 0.00197
Cl9 -0.00264 -0.00555 0.00289
Cl10 -0.00478 -0.00561 0.00649
Cl11 0.00341 -0.00153 0.00756
Cl12 0.00154 -0.00039 0.00020
Cl13 -0.00959 0.00028 -0.00819
Cl14 -0.00040 0.00480 0.00545
Cl15 0.00084 -0.00045 0.00048
Cl16 -0.00081 0.00031 0.00138
Cl17 -0.00082 -0.00001 0.00158
Cl18 0.00120 -0.00036 0.00040
Cl19 -0.00118 -0.00212 0.00060
Cl20 0.00377 -0.00416 -0.00148
Cl21 0.00434 0.00171 0.01077
Cl22 -0.00185 0.00062 -0.00176
Cl23 0.00118 -0.00003 0.00071
Cl24 -0.00103 0.00077 0.00105
Cl25 -0.00032 0.00090 0.00012
Cl26 0.00110 -0.00013 -0.00070
Cl27 -0.00104 0.00089 0.00014
Cl28 0.00163 0.00013 0.00321
Cl29 0.00127 -0.00036 -0.00075
Cl30 0.00045 -0.00136 -0.00068
Cl31 0.00093 -0.00121 0.00115
Cl32 -0.00022 0.00071 0.00164
V1 0.00049 -0.00386 0.02253
V2 -0.03025 -0.01334 0.06482
V3 -0.00006 0.00153 0.00136
V4 -0.00177 -0.00298 -0.00146
Mn1 0.00002 -0.00027 -0.00149
Mn2 0.00038 0.00242 -0.00152
Mn3 -0.00147 0.00036 -0.00388
Mn4 -0.00155 -0.00205 -0.00114
Fe1 -0.00075 0.00006 -0.00351
Fe2 0.00049 0.00510 -0.00156
Fe3 -0.00025 -0.00018 -0.00323
Fe4 -0.00032 0.00047 0.00258

Cl6 moved by 0.00324 0.00209 -0.01450
Cl1 -0.00130 0.00059 -0.00112
Cl2 0.00087 -0.00099 -0.00089
Cl3 -0.00547 -0.00691 -0.00097
Cl4 0.00128 -0.00137 0.00003
Cl5 -0.00046 0.00150 0.00032
Cl6 -0.03548 -0.01818 0.10493
Cl7 0.00055 0.00035 -0.00201
Cl8 -0.00066 0.00127 -0.00112
Cl9 0.00053 0.00627 -0.00197
Cl10 0.00691 0.00481 -0.00722
Cl11 -0.00575 0.00332 -0.00917
Cl12 0.00191 0.00026 -0.00028
Cl13 0.01152 -0.00164 0.01114
Cl14 0.00195 -0.00590 -0.00482
Cl15 0.00101 -0.00044 -0.00164
Cl16 -0.00127 0.00095 -0.00083
Cl17 -0.00113 0.00004 -0.00090
Cl18 0.00082 -0.00082 -0.00065
Cl19 -0.00046 0.00181 0.00073
Cl20 -0.00132 0.00301 0.00041
Cl21 -0.00545 -0.00088 -0.01097
Cl22 -0.00194 0.00033 0.00109
Cl23 0.00024 -0.00014 -0.00176
Cl24 -0.00086 0.00097 -0.00024
Cl25 -0.00157 -0.00025 0.00106
Cl26 0.00075 -0.00138 0.00002
Cl27 -0.00153 0.00063 -0.00023
Cl28 0.00247 0.00002 -0.00213
Cl29 0.00138 -0.00054 0.00209
Cl30 0.00173 0.00021 0.00026
Cl31 0.00035 -0.00005 -0.00224
Cl32 -0.00152 0.00023 -0.00089
V1 0.00116 0.00729 -0.02291
V2 0.02413 0.01202 -0.05929
V3 0.00033 0.00061 -0.00258
V4 0.00277 0.00343 0.00082
Mn1 0.00026 -0.00023 0.00116
Mn2 -0.00030 -0.00395 0.00200
Mn3 0.00243 -0.00005 0.00312
Mn4 0.00181 -0.00025 0.00168
Fe1 0.00064 -0.00027 0.00349
Fe2 -0.00066 -0.00500 0.00146
Fe3 0.00047 -0.00032 0.00360
Fe4 -0.00115 -0.00036 -0.00263

Cl7 moved by 0.01500 0.00008 0.00005
Cl1 0.02149 0.00337 -0.00620
Cl2 0.00520 0.00697 0.00529
Cl3 -0.00104 -0.00033 0.00037
Cl4 0.00128 -0.00044 0.00029
Cl5 -0.00069 -0.00225 -0.00305
Cl6 -0.00202 0.00033 -0.00067
Cl7 -0.12214 -0.00707 -0.00600
Cl8 -0.00024 -0.00079 -0.00040
Cl9 -0.00089 0.00071 0.00037
Cl10 0.00067 0.00206 -0.00131
Cl11 -0.00105 0.00098 -0.00039
Cl12 0.00171 -0.00016 0.00010
Cl13 0.00098 -0.00061 0.00145
Cl14 0.00090 -0.00038 0.00037
Cl15 -0.00032 -0.00124 0.00177
Cl16 -0.00143 0.00048 0.00013
Cl17 -0.00104 0.00006 0.00032
Cl18 0.00074 -0.00009 -0.00044
Cl19 -0.00080 -0.00010 0.00074
Cl20 0.00119 -0.00044 -0.00054
Cl21 -0.00067 0.00066 -0.00021
Cl22 -0.00197 0.00057 0.00015
Cl23 0.00105 -0.00013 -0.00061
Cl24 0.00384 -0.00817 0.00368
Cl25 -0.00102 0.00053 0.00065
Cl26 0.00114 0.00066 0.00056
Cl27 -0.00135 0.00062 0.00033
Cl28 0.00191 0.00002 0.00081
Cl29 0.00140 -0.00048 0.00108
Cl30 0.00155 -0.00009 0.00623
Cl31 0.00096 -0.00029 -0.00089
Cl32 0.00348 0.00113 0.00093
V1 0.00068 0.00109 -0.00054
V2 -0.00135 -0.00044 -0.00040
V3 0.00016 0.00123 -0.00137
V4 0.00054 -0.00060 -0.00020
Mn1 0.00160 0.00025 -0.00070
Mn2 0.00010 -0.00081 0.00019
Mn3 -0.00116 -0.00073 -0.00023
Mn4 0.00034 -0.00082 -0.00050
Fe1 0.06004 -0.00009 0.02781
Fe2 0.02612 0.00613 -0.02817
Fe3 0.00023 0.00020 0.00057
Fe4 -0.00010 -0.00146 -0.00134

Cl7 moved by -0.01500 -0.00008 -0.00005
Cl1 -0.02307 -0.00284 0.00664
Cl2 -0.00287 -0.00818 -0.00544
Cl3 -0.00102 -0.00067 -0.00022
Cl4 0.00135 -0.00010 -0.00024
Cl5 -0.00112 0.00330 0.00305
Cl6 -0.00203 0.00019 -0.00120
Cl7 0.11937 0.00618 0.00376
Cl8 -0.00164 0.00273 0.00126
Cl9 -0.00123 0.00008 0.00058
Cl10 0.00147 -0.00278 0.00046
Cl11 -0.00109 0.00063 -0.00072
Cl12 0.00172 0.00002 -0.00018
Cl13 0.00103 -0.00057 0.00093
Cl14 0.00066 -0.00081 0.00022
Cl15 0.00212 0.00034 -0.00298
Cl16 -0.00065 0.00076 0.00043
Cl17 -0.00090 -0.00004 0.00035
Cl18 0.00129 -0.00111 0.00020
Cl19 -0.00088 -0.00021 0.00057
Cl20 0.00125 -0.00067 -0.00073
Cl21 -0.00059 0.00017 -0.00033
Cl22 -0.00180 0.00038 -0.00080
Cl23 0.00038 -0.00004 -0.00045
Cl24 -0.00567 0.00975 -0.00282
Cl25 -0.00087 0.00014 0.00054
Cl26 0.00070 -0.00220 -0.00127
Cl27 -0.00123 0.00088 -0.00043
Cl28 0.00176 0.00001 0.00008
Cl29 0.00126 -0.00043 0.00030
Cl30 0.00068 -0.00103 -0.00664
Cl31 0.00037 -0.00098 -0.00017
Cl32 -0.00521 -0.00019 -0.00015
V1 0.00081 0.00178 0.00065
V2 -0.00145 0.00035 0.00084
V3 0.00010 0.00095 0.00012
V4 0.00045 0.00108 -0.00047
Mn1 -0.00131 -0.00072 0.00038
Mn2 0.00003 -0.00059 0.00037
Mn3 0.00195 0.00097 -0.00042
Mn4 -0.00016 -0.00129 0.00108
Fe1 -0.05652 -0.00016 -0.02512
Fe2 -0.02601 -0.00588 0.02690
Fe3 -0.00002 -0.00068 -0.00017
Fe4 -0.00142 0.00153 0.00125

Cl7 moved by -0.00144 0.01493 -0.00003
Cl1 -0.00003 -0.00227 0.00123
Cl2 0.00751 0.00371 0.00531
Cl3 -0.00109 -0.00073 -0.00015
Cl4 0.00137 -0.00031 -0.00023
Cl5 -0.00303 0.00367 0.00609
Cl6 -0.00188 0.00037 -0.00165
Cl7 0.00615 -0.03419 0.00630
Cl8 -0.00184 0.00372 0.00111
Cl9 -0.00094 0.00061 0.00025
Cl10 0.00489 0.00650 -0.00711
Cl11 -0.00104 0.00078 -0.00079
Cl12 0.00174 0.00007 -0.00018
Cl13 0.00096 -0.00052 0.00071
Cl14 0.00106 -0.00011 0.00044
Cl15 0.00032 -0.00052 -0.00285
Cl16 -0.00088 0.00086 0.00026
Cl17 -0.00089 -0.00006 0.00048
Cl18 0.00126 0.00083 -0.00035
Cl19 -0.00084 -0.00006 0.00063
Cl20 0.00125 -0.00045 -0.00074
Cl21 -0.00029 0.00069 -0.00012
Cl22 -0.00179 0.00044 -0.00035
Cl23 0.00068 -0.00004 -0.00037
Cl24 -0.00844 0.00826 -0.00358
Cl25 -0.00089 0.00044 0.00056
Cl26 0.00148 0.00003 0.00022
Cl27 -0.00128 0.00086 -0.00044
Cl28 0.00180 -0.00023 0.00044
Cl29 0.00136 -0.00048 0.00056
Cl30 0.00028 -0.00188 -0.00225
Cl31 0.00079 -0.00033 -0.00040
Cl32 -0.00148 0.00016 -0.00028
V1 0.00075 0.00139 0.00077
V2 -0.00268 -0.00006 0.00200
V3 -0.00002 0.00100 -0.00018
V4 0.00020 -0.00027 -0.00066
Mn1 -0.00069 -0.00112 0.00109
Mn2 -0.00005 -0.00087 0.00040
Mn3 -0.00031 0.00101 -0.00049
Mn4 0.00040 -0.00082 0.00107
Fe1 -0.00316 0.00526 -0.00240
Fe2 0.00107 0.00536 -0.00401
Fe3 -0.00006 -0.00138 -0.00014
Fe4 -0.00175 0.00070 -0.00021

Cl7 moved by 0.00144 -0.01493 0.00003
Cl1 -0.00219 0.00266 -0.00051
Cl2 -0.00507 -0.00495 -0.00542
Cl3 -0.00097 -0.00028 0.00030
Cl4 0.00126 -0.00023 0.00028
Cl5 0.00129 -0.00268 -0.00624
Cl6 -0.00217 0.00014 -0.00024
Cl7 -0.00423 0.03345 -0.00713
Cl8 -0.00010 -0.00168 -0.00022
Cl9 -0.00119 0.00018 0.00069
Cl10 -0.00260 -0.00701 0.00604
Cl11 -0.00110 0.00083 -0.00034
Cl12 0.00168 -0.00020 0.00010
Cl13 0.00105 -0.00066 0.00166
Cl14 0.00052 -0.00108 0.00015
Cl15 0.00151 -0.00037 0.00163
Cl16 -0.00121 0.00038 0.00029
Cl17 -0.00106 0.00008 0.00020
Cl18 0.00076 -0.00205 0.00012
Cl19 -0.00084 -0.00025 0.00069
Cl20 0.00119 -0.00067 -0.00055
Cl21 -0.00096 0.00015 -0.00042
Cl22 -0.00199 0.00051 -0.00030
Cl23 0.00075 -0.00013 -0.00069
Cl24 0.00676 -0.00667 0.00449
Cl25 -0.00101 0.00023 0.00063
Cl26 0.00034 -0.00156 -0.00091
Cl27 -0.00129 0.00064 0.00033
Cl28 0.00187 0.00026 0.00044
Cl29 0.00130 -0.00042 0.00081
Cl30 0.00193 0.00074 0.00188
Cl31 0.00053 -0.00093 -0.00066
Cl32 -0.00025 0.00076 0.00096
V1 0.00074 0.00148 -0.00064
V2 -0.00016 -0.00002 -0.00153
V3 0.00028 0.00117 -0.00105
V4 0.00078 0.00074 -0.00004
Mn1 0.00099 0.00063 -0.00140
Mn2 0.00017 -0.00052 0.00016
Mn3 0.00109 -0.00075 -0.00014
Mn4 -0.00023 -0.00130 -0.00046
Fe1 0.00267 -0.00541 0.00227
Fe2 -0.00139 -0.00547 0.00412
Fe3 0.00027 0.00091 0.00053
Fe4 0.00027 -0.00063 0.00013

Cl7 moved by -0.00324 -0.00209 0.01450
Cl1 -0.01341 -0.00002 -0.00572
Cl2 0.00618 0.00544 0.00283
Cl3 -0.00077 -0.00013 0.00097
Cl4 0.00098 -0.00069 0.00160
Cl5 -0.00318 0.00905 0.00792
Cl6 -0.00202 -0.00021 0.00066
Cl7 0.02209 0.01142 -0.08463
Cl8 -0.00074 0.00247 0.00001
Cl9 -0.00343 -0.00217 0.00353
Cl10 -0.00199 -0.00999 0.00492
Cl11 -0.00110 0.00085 0.00051
Cl12 0.00190 -0.00038 0.00099
Cl13 0.00109 -0.00091 0.00285
Cl14 0.00024 -0.00134 -0.00020
Cl15 0.00488 -0.00312 0.00990
Cl16 -0.00115 0.00031 0.00045
Cl17 -0.00102 0.00022 -0.00123
Cl18 0.00073 -0.00260 -0.00021
Cl19 -0.00068 0.00015 0.00122
Cl20 0.00108 -0.00060 0.00003
Cl21 -0.00122 -0.00024 -0.00056
Cl22 -0.00147 0.00050 0.00102
Cl23 0.00052 0.00002 -0.00201
Cl24 0.00301 -0.00442 0.00078
Cl25 -0.00064 0.00109 0.00015
Cl26 0.00161 0.00002 -0.00084
Cl27 -0.00122 0.00001 0.00147
Cl28 0.00229 0.00038 0.00187
Cl29 0.00143 -0.00046 0.00214
Cl30 0.00781 0.00097 0.01217
Cl31 0.00094 -0.00034 -0.00027
Cl32 -0.00142 0.00083 0.00415
V1 0.00049 0.00155 -0.00342
V2 -0.00014 0.00252 -0.00236
V3 0.00006 0.00127 -0.00416
V4 0.00098 0.00030 0.00236
Mn1 0.00041 0.00274 -0.00207
Mn2 -0.00015 -0.00078 -0.00112
Mn3 -0.00100 -0.00134 -0.00176
Mn4 -0.00137 -0.00061 -0.00351
Fe1 0.00010 -0.00213 0.01270
Fe2 -0.01749 -0.00631 0.03606
Fe3 0.00012 0.00006 0.00247
Fe4 -0.00331 -0.00334 -0.00167

Cl7 moved by 0.00324 0.00209 -0.01450
Cl1 0.01142 0.00043 0.00652
Cl2 -0.00387 -0.00676 -0.00310
Cl3 -0.00130 -0.00088 -0.00083
Cl4 0.00166 0.00015 -0.00156
Cl5 0.00146 -0.00823 -0.00812
Cl6 -0.00203 0.00073 -0.00255
Cl7 -0.02304 -0.01291 0.08775
Cl8 -0.00114 -0.00057 0.00083
Cl9 0.00135 0.00302 -0.00266
Cl10 0.00424 0.00954 -0.00589
Cl11 -0.00104 0.00076 -0.00164
Cl12 0.00153 0.00025 -0.00108
Cl13 0.00092 -0.00027 -0.00049
Cl14 0.00133 0.00016 0.00080
Cl15 -0.00293 0.00216 -0.01081
Cl16 -0.00094 0.00094 0.00010
Cl17 -0.00092 -0.00020 0.00192
Cl18 0.00129 0.00138 -0.00003
Cl19 -0.00100 -0.00047 0.00008
Cl20 0.00136 -0.00051 -0.00131
Cl21 -0.00002 0.00108 0.00002
Cl22 -0.00230 0.00044 -0.00168
Cl23 0.00090 -0.00019 0.00096
Cl24 -0.00493 0.00622 -0.00004
Cl25 -0.00126 -0.00042 0.00105
Cl26 0.00024 -0.00152 0.00018
Cl27 -0.00135 0.00149 -0.00159
Cl28 0.00138 -0.00034 -0.00100
Cl29 0.00124 -0.00045 -0.00078
Cl30 -0.00582 -0.00209 -0.01293
Cl31 0.00038 -0.00092 -0.00080
Cl32 -0.00041 0.00010 -0.00339
V1 0.00101 0.00131 0.00357
V2 -0.00269 -0.00265 0.00283
V3 0.00020 0.00091 0.00295
V4 -0.00001 0.00017 -0.00307
Mn1 -0.00012 -0.00321 0.00179
Mn2 0.00028 -0.00062 0.00170
Mn3 0.00179 0.00160 0.00113
Mn4 0.00152 -0.00152 0.00414
Fe1 0.00012 0.00195 -0.01260
Fe2 0.01954 0.00708 -0.03986
Fe3 0.00009 -0.00052 -0.00210
Fe4 0.00185 0.00342 0.00157

Cl8 moved by 0.01500 0.00008 0.00005
Cl1 -0.00084 0.00066 0.00096
Cl2 0.01296 0.00191 0.00036
Cl3 -0.00110 -0.00048 -0.00004
Cl4 0.00133 -0.00022 -0.00008
Cl5 -0.00094 0.00051 -0.00004
Cl6 -0.00199 0.00033 -0.00122
Cl7 0.00149 -0.00115 -0.00014
Cl8 -0.05117 0.00723 0.03058
Cl9 -0.00103 0.00028 0.00041
Cl10 0.00221 -0.00042 -0.00202
Cl11 -0.00187 0.00058 0.00033
Cl12 0.00142 -0.00009 0.00023
Cl13 0.00087 -0.00054 0.00089
Cl14 0.00068 -0.00054 0.00040
Cl15 0.00091 -0.00013 -0.00067
Cl16 0.00209 0.00861 0.00570
Cl17 -0.00165 0.00415 -0.00273
Cl18 0.00120 -0.00042 -0.00010
Cl19 -0.00074 -0.00023 0.00072
Cl20 0.00116 -0.00042 -0.00084
Cl21 -0.00068 0.00043 0.00042
Cl22 -0.00189 0.00048 -0.00043
Cl23 0.00577 -0.00730 0.00354
Cl24 -0.00079 0.00131 0.00036
Cl25 -0.00101 0.00041 0.00058
Cl26 0.00074 -0.00068 -0.00030
Cl27 -0.00104 0.00094 0.00003
Cl28 0.00172 0.00019 -0.00012
Cl29 0.00133 -0.00043 0.00056
Cl30 0.00107 -0.00063 -0.00018
Cl31 0.00178 -0.00749 -0.00799
Cl32 -0.00041 0.00199 0.00007
V1 0.00127 0.00130 0.00054
V2 -0.00119 -0.00032 0.00090
V3 0.00008 0.00107 -0.00041
V4 0.00220 0.00002 -0.00086
Mn1 0.00053 -0.00161 -0.00020
Mn2 0.00163 -0.00048 -0.00011
Mn3 0.01660 0.00787 -0.02479
Mn4 0.00007 -0.00140 0.00064
Fe1 0.00004 -0.00185 -0.00124
Fe2 -0.00006 0.00044 -0.00027
Fe3 0.00790 -0.01384 -0.00359
Fe4 -0.00065 -0.00001 0.00011

Cl8 moved by -0.01500 -0.00008 -0.00005
Cl1 -0.00124 -0.00026 -0.00027
Cl2 -0.01064 -0.00337 -0.00046
Cl3 -0.00097 -0.00053 0.00019
Cl4 0.00130 -0.00032 0.00012
Cl5 -0.00086 0.00051 -0.00001
Cl6 -0.00206 0.00019 -0.00067
Cl7 0.00011 0.00043 -0.00065
Cl8 0.04926 -0.00478 -0.03068
Cl9 -0.00108 0.00053 0.00052
Cl10 0.00002 -0.00026 0.00107
Cl11 -0.00029 0.00103 -0.00147
Cl12 0.00201 -0.00005 -0.00031
Cl13 0.00114 -0.00064 0.00148
Cl14 0.00089 -0.00065 0.00019
Cl15 0.00091 -0.00078 -0.00053
Cl16 -0.00418 -0.00725 -0.00508
Cl17 -0.00035 -0.00415 0.00343
Cl18 0.00081 -0.00079 -0.00016
Cl19 -0.00095 -0.00008 0.00059
Cl20 0.00128 -0.00069 -0.00044
Cl21 -0.00056 0.00041 -0.00096
Cl22 -0.00188 0.00046 -0.00023
Cl23 -0.00443 0.00728 -0.00465
Cl24 -0.00110 0.00042 0.00046
Cl25 -0.00088 0.00026 0.00062
Cl26 0.00111 -0.00083 -0.00038
Cl27 -0.00152 0.00056 -0.00014
Cl28 0.00195 -0.00014 0.00099
Cl29 0.00134 -0.00047 0.00081
Cl30 0.00111 -0.00050 -0.00023
Cl31 -0.00041 0.00626 0.00695
Cl32 -0.00129 -0.00105 0.00064
V1 0.00023 0.00156 -0.00041
V2 -0.00164 0.00021 -0.00043
V3 0.00018 0.00111 -0.00082
V4 -0.00122 0.00046 0.00015
Mn1 -0.00022 0.00114 -0.00011
Mn2 -0.00150 -0.00092 0.00069
Mn3 -0.01599 -0.00798 0.02507
Mn4 0.00010 -0.00072 -0.00003
Fe1 -0.00017 0.00168 0.00127
Fe2 -0.00009 -0.00043 0.00016
Fe3 -0.00742 0.01307 0.00391
Fe4 -0.00083 0.00008 -0.00019

Cl8 moved by -0.00144 0.01493 -0.00003
Cl1 0.00050 0.00104 0.00159
Cl2 0.00311 0.00189 -0.00066
Cl3 -0.00108 -0.00035 -0.00019
Cl4 0.00137 0.00053 -0.00003
Cl5 -0.00057 0.00157 0.00055
Cl6 -0.00220 0.00015 -0.00129
Cl7 -0.00100 0.00220 0.00110
Cl8 0.01088 -0.11149 -0.00731
Cl9 -0.00118 0.00022 0.00088
Cl10 0.00063 -0.00087 0.00022
Cl11 -0.00188 -0.00050 -0.00529
Cl12 0.00193 0.00027 0.00086
Cl13 0.00112 -0.00068 0.00083
Cl14 0.00020 -0.00153 -0.00086
Cl15 0.00162 0.00100 -0.00091
Cl16 0.00722 0.00844 0.00877
Cl17 0.00197 0.00982 -0.01060
Cl18 0.00200 0.00414 0.00237
Cl19 -0.00093 -0.00004 0.00115
Cl20 0.00139 -0.00177 -0.00057
Cl21 -0.00074 -0.00075 -0.00082
Cl22 -0.00177 0.00061 -0.00029
Cl23 -0.00905 0.00723 -0.00761
Cl24 -0.00053 0.00394 0.00013
Cl25 -0.00070 0.00110 -0.00052
Cl26 0.00115 0.00011 -0.00086
Cl27 -0.00105 0.00192 0.00022
Cl28 0.00188 0.00015 -0.00072
Cl29 0.00136 -0.00027 0.00076
Cl30 0.00149 0.00018 0.00019
Cl31 -0.00497 0.00002 0.01175
Cl32 0.00210 0.00742 -0.00235
V1 0.00004 0.00207 0.00222
V2 -0.00108 0.00163 0.00015
V3 -0.00016 0.00007 -0.00139
V4 0.00172 0.00078 0.00522
Mn1 -0.00183 -0.00403 -0.00126
Mn2 -0.00046 0.00211 -0.00235
Mn3 0.00115 0.00531 0.00043
Mn4 -0.00069 -0.00286 0.00232
Fe1 -0.00140 -0.00631 -0.00096
Fe2 -0.00081 -0.00056 -0.00291
Fe3 -0.00934 0.06799 0.00791
Fe4 -0.00140 -0.00189 0.00013

Cl8 moved by 0.00144 -0.01493 0.00003
Cl1 -0.00261 -0.00064 -0.00090
Cl2 -0.00069 -0.00310 0.00046
Cl3 -0.00098 -0.00065 0.00034
Cl4 0.00127 -0.00107 0.00007
Cl5 -0.00122 -0.00054 -0.00060
Cl6 -0.00185 0.00036 -0.00060
Cl7 0.00267 -0.00302 -0.00192
Cl8 -0.01193 0.10718 0.00727
Cl9 -0.00094 0.00059 0.00005
Cl10 0.00155 0.00020 -0.00111
Cl11 -0.00028 0.00212 0.00409
Cl12 0.00150 -0.00040 -0.00094
Cl13 0.00090 -0.00050 0.00153
Cl14 0.00137 0.00032 0.00145
Cl15 0.00020 -0.00189 -0.00029
Cl16 -0.00912 -0.00710 -0.00805
Cl17 -0.00382 -0.00954 0.01101
Cl18 0.00003 -0.00525 -0.00258
Cl19 -0.00075 -0.00028 0.00017
Cl20 0.00105 0.00065 -0.00071
Cl21 -0.00049 0.00157 0.00030
Cl22 -0.00200 0.00033 -0.00037
Cl23 0.01024 -0.00726 0.00643
Cl24 -0.00136 -0.00218 0.00068
Cl25 -0.00119 -0.00042 0.00171
Cl26 0.00069 -0.00162 0.00017
Cl27 -0.00153 -0.00042 -0.00032
Cl28 0.00180 -0.00010 0.00158
Cl29 0.00130 -0.00063 0.00060
Cl30 0.00069 -0.00130 -0.00059
Cl31 0.00621 -0.00137 -0.01265
Cl32 -0.00387 -0.00657 0.00312
V1 0.00144 0.00079 -0.00207
V2 -0.00175 -0.00172 0.00031
V3 0.00042 0.00210 0.00016
V4 -0.00072 -0.00028 -0.00586
Mn1 0.00211 0.00353 0.00093
Mn2 0.00060 -0.00348 0.00291
Mn3 -0.00042 -0.00499 -0.00098
Mn4 0.00086 0.00072 -0.00172
Fe1 0.00130 0.00603 0.00097
Fe2 0.00066 0.00054 0.00279
Fe3 0.00876 -0.06263 -0.00669
Fe4 -0.00008 0.00194 -0.00020

Cl8 moved by -0.00324 -0.00209 0.01450
Cl1 -0.00073 0.00045 -0.00029
Cl2 -0.00404 -0.00340 -0.00125
Cl3 -0.00099 -0.00074 0.00030
Cl4 0.00120 -0.00044 0.00034
Cl5 -0.00082 0.00038 0.00005
Cl6 -0.00177 0.00007 0.00073
Cl7 0.00009 0.00003 -0.00117
Cl8 0.03998 0.01105 -0.08098
Cl9 -0.00117 0.00070 0.00064
Cl10 -0.00047 -0.00005 0.00168
Cl11 0.00091 0.00009 0.00807
Cl12 0.00197 0.00014 -0.00011
Cl13 0.00115 -0.00082 0.00257
Cl14 0.00128 -0.00030 0.00058
Cl15 0.00070 -0.00081 -0.00098
Cl16 0.00036 0.00333 -0.00100
Cl17 -0.00255 -0.01012 0.00687
Cl18 0.00076 -0.00263 -0.00089
Cl19 -0.00084 0.00030 0.00086
Cl20 0.00101 -0.00043 -0.00001
Cl21 0.00144 0.00021 0.00313
Cl22 -0.00187 0.00036 0.00031
Cl23 0.00425 -0.00319 0.00004
Cl24 -0.00108 0.00007 -0.00005
Cl25 -0.00116 -0.00011 0.00131
Cl26 0.00091 -0.00137 0.00004
Cl27 -0.00157 0.00073 0.00015
Cl28 0.00188 -0.00043 0.00133
Cl29 0.00139 -0.00057 0.00142
Cl30 0.00118 -0.00060 -0.00022
Cl31 -0.00437 0.01231 0.00882
Cl32 -0.00267 -0.00378 0.00076
V1 0.00158 0.00214 -0.00343
V2 -0.00275 -0.00020 -0.00260
V3 0.00024 0.00094 -0.00189
V4 -0.00114 0.00112 -0.00319
Mn1 0.00087 0.00027 0.00089
Mn2 -0.00163 -0.00250 -0.00056
Mn3 -0.02807 -0.01489 0.04437
Mn4 0.00047 -0.00020 -0.00036
Fe1 0.00093 0.00205 0.00288
Fe2 -0.00003 -0.00077 0.00032
Fe3 -0.00401 0.01092 0.01185
Fe4 -0.00082 0.00070 -0.00138

Cl8 moved by 0.00324 0.00209 -0.01450
Cl1 -0.00135 -0.00004 0.00100
Cl2 0.00633 0.00210 0.00103
Cl3 -0.00108 -0.00027 -0.00016
Cl4 0.00143 -0.00010 -0.00030
Cl5 -0.00097 0.00065 -0.00010
Cl6 -0.00228 0.00045 -0.00262
Cl7 0.00150 -0.00074 0.00038
Cl8 -0.03971 -0.00790 0.07909
Cl9 -0.00094 0.00010 0.00029
Cl10 0.00275 -0.00063 -0.00266
Cl11 -0.00299 0.00149 -0.00899
Cl12 0.00146 -0.00028 0.00001
Cl13 0.00086 -0.00036 -0.00021
Cl14 0.00029 -0.00088 0.00002
Cl15 0.00113 -0.00010 -0.00022
Cl16 -0.00249 -0.00215 0.00147
Cl17 0.00065 0.01038 -0.00626
Cl18 0.00126 0.00142 0.00064
Cl19 -0.00085 -0.00061 0.00044
Cl20 0.00143 -0.00068 -0.00128
Cl21 -0.00275 0.00065 -0.00380
Cl22 -0.00191 0.00059 -0.00098
Cl23 -0.00278 0.00297 -0.00101
Cl24 -0.00082 0.00166 0.00087
Cl25 -0.00074 0.00078 -0.00011
Cl26 0.00093 -0.00014 -0.00072
Cl27 -0.00100 0.00077 -0.00026
Cl28 0.00179 0.00048 -0.00048
Cl29 0.00127 -0.00034 -0.00005
Cl30 0.00099 -0.00053 -0.00018
Cl31 0.00557 -0.01332 -0.00974
Cl32 0.00094 0.00467 -0.00005
V1 -0.00006 0.00073 0.00356
V2 -0.00005 0.00009 0.00307
V3 0.00002 0.00124 0.00067
V4 0.00214 -0.00065 0.00247
Mn1 -0.00057 -0.00073 -0.00119
Mn2 0.00175 0.00108 0.00116
Mn3 0.02664 0.01390 -0.04209
Mn4 -0.00029 -0.00192 0.00097
Fe1 -0.00104 -0.00225 -0.00286
Fe2 -0.00011 0.00078 -0.00044
Fe3 0.00431 -0.01169 -0.01168
Fe4 -0.00065 -0.00063 0.00130

Cl9 moved by 0.01500 0.00008 0.00005
Cl1 -0.00295 -0.00040 0.00295
Cl2 0.00099 -0.00072 -0.00032
Cl3 -0.00130 -0.00042 0.00024
Cl4 0.00253 -0.00070 -0.00160
Cl5 -0.00048 0.00433 -0.00052
Cl6 -0.00277 0.00199 -0.00252
Cl7 0.00096 -0.00021 -0.00281
Cl8 -0.00091 0.00084 0.00030
Cl9 -0.05798 0.00484 0.04084
Cl10 0.00270 -0.01031 -0.00772
Cl11 -0.00110 0.00088 -0.00087
Cl12 0.00170 -0.00009 -0.00016
Cl13 0.00309 -0.00468 0.00315
Cl14 -0.00118 -0.00018 0.00041
Cl15 0.00081 -0.00040 -0.00088
Cl16 -0.00108 0.00063 0.00012
Cl17 -0.00075 0.00017 0.00050
Cl18 0.00098 -0.00053 -0.00018
Cl19 -0.00084 -0.00023 0.00056
Cl20 0.00101 -0.00041 -0.00064
Cl21 0.00015 0.00607 0.00146
Cl22 -0.00168 0.00106 0.00053
Cl23 0.00058 -0.00013 -0.00041
Cl24 -0.00098 0.00098 0.00022
Cl25 -0.00092 0.00060 0.00053
Cl26 0.00098 -0.00006 -0.00026
Cl27 -0.00129 0.00066 -0.00033
Cl28 0.00175 0.00014 0.00020
Cl29 0.00232 -0.00168 0.00058
Cl30 0.01584 0.00350 -0.00086
Cl31 0.00064 -0.00062 -0.00074
Cl32 -0.00088 0.00047 0.00001
V1 0.00193 0.00126 0.00013
V2 0.01268 -0.00952 -0.00425
V3 -0.00002 0.00167 -0.00042
V4 0.00064 -0.00141 -0.00067
Mn1 0.00018 -0.00037 0.00028
Mn2 0.00010 -0.00079 0.00057
Mn3 0.00054 0.00018 0.00018
Mn4 0.00042 -0.00117 0.00110
Fe1 0.00163 -0.00014 0.00090
Fe2 0.02276 0.00709 -0.02824
Fe3 0.00008 -0.00013 0.00038
Fe4 -0.00089 -0.00205 -0.00176

Cl9 moved by -0.01500 -0.00008 -0.00005
Cl1 0.00085 0.00082 -0.00230
Cl2 0.00134 -0.00059 0.00011
Cl3 -0.00075 -0.00059 -0.00008
Cl4 0.00015 0.00016 0.00159
Cl5 -0.00131 -0.00331 0.00047
Cl6 -0.00131 -0.00148 0.00064
Cl7 0.00061 -0.00049 0.00203
Cl8 -0.00096 0.00108 0.00055
Cl9 0.05617 -0.00339 -0.04128
Cl10 -0.00048 0.00967 0.00692
Cl11 -0.00104 0.00073 -0.00026
Cl12 0.00172 -0.00005 0.00008
Cl13 -0.00114 0.00362 -0.00082
Cl14 0.00271 -0.00107 0.00014
Cl15 0.00102 -0.00051 -0.00031
Cl16 -0.00101 0.00061 0.00043
Cl17 -0.00120 -0.00014 0.00017
Cl18 0.00104 -0.00067 -0.00006
Cl19 -0.00084 -0.00009 0.00075
Cl20 0.00143 -0.00071 -0.00064
Cl21 -0.00138 -0.00513 -0.00193
Cl22 -0.00209 -0.00013 -0.00120
Cl23 0.00084 -0.00004 -0.00065
Cl24 -0.00091 0.00076 0.00059
Cl25 -0.00098 0.00006 0.00067
Cl26 0.00086 -0.00145 -0.00042
Cl27 -0.00127 0.00084 0.00022
Cl28 0.00192 -0.00011 0.00068
Cl29 0.00035 0.00076 0.00078
Cl30 -0.01387 -0.00479 0.00059
Cl31 0.00068 -0.00064 -0.00033
Cl32 -0.00082 0.00046 0.00069
V1 -0.00044 0.00163 -0.00002
V2 -0.01529 0.00919 0.00460
V3 0.00027 0.00051 -0.00080
V4 0.00039 0.00187 0.00000
Mn1 0.00011 -0.00011 -0.00060
Mn2 0.00003 -0.00061 0.00000
Mn3 0.00024 0.00007 -0.00082
Mn4 -0.00026 -0.00095 -0.00049
Fe1 -0.00174 -0.00006 -0.00088
Fe2 -0.02319 -0.00752 0.02945
Fe3 0.00013 -0.00035 0.00000
Fe4 -0.00060 0.00215 0.00169

Cl9 moved by -0.00144 0.01493 -0.00003
Cl1 -0.00197 0.00024 -0.00566
Cl2 0.00108 -0.00159 -0.00061
Cl3 -0.00131 -0.00152 -0.00081
Cl4 0.00124 -0.00076 0.00016
Cl5 0.00465 0.01159 -0.00374
Cl6 -0.00091 0.00480 -0.00603
Cl7 0.00110 -0.00013 -0.00274
Cl8 -0.00107 0.00077 0.00069
Cl9 0.00934 -0.10551 -0.00728
Cl10 -0.00510 0.00131 0.00952
Cl11 -0.00106 0.00103 -0.00133
Cl12 0.00192 0.00017 0.00008
Cl13 -0.00370 0.00356 -0.00286
Cl14 0.00207 0.00683 0.00252
Cl15 0.00094 -0.00032 -0.00138
Cl16 -0.00092 0.00088 0.00039
Cl17 -0.00046 0.00024 0.00095
Cl18 0.00110 -0.00004 0.00008
Cl19 -0.00070 0.00057 0.00108
Cl20 0.00138 0.00026 -0.00109
Cl21 0.00314 0.00533 0.00321
Cl22 -0.00056 0.00145 0.00069
Cl23 0.00095 0.00001 0.00013
Cl24 -0.00087 0.00138 0.00007
Cl25 -0.00039 0.00229 0.00029
Cl26 0.00162 0.00112 -0.00060
Cl27 -0.00137 0.00075 0.00004
Cl28 0.00168 -0.00029 -0.00033
Cl29 -0.00050 0.00246 0.00259
Cl30 0.00381 0.00016 -0.00070
Cl31 0.00060 -0.00054 -0.00054
Cl32 -0.00109 0.00017 -0.00050
V1 0.00117 0.00153 0.00403
V2 -0.00975 0.06155 0.00952
V3 -0.00011 0.00126 -0.00254
V4 -0.00191 -0.00389 -0.00205
Mn1 -0.00013 -0.00083 0.00007
Mn2 -0.00029 -0.00149 0.00060
Mn3 0.00084 0.00072 0.00035
Mn4 0.00048 -0.00038 0.00101
Fe1 -0.00003 -0.00015 0.00312
Fe2 -0.00118 0.00948 0.00160
Fe3 -0.00020 -0.00080 -0.00077
Fe4 -0.00350 -0.00366 -0.00122

Cl9 moved by 0.00144 -0.01493 0.00003
Cl1 -0.00013 0.00022 0.00627
Cl2 0.00125 0.00028 0.00040
Cl3 -0.00076 0.00050 0.00096
Cl4 0.00139 0.00023 -0.00011
Cl5 -0.00659 -0.01081 0.00384
Cl6 -0.00311 -0.00414 0.00406
Cl7 0.00049 -0.00059 0.00194
Cl8 -0.00081 0.00114 0.00017
Cl9 -0.01092 0.10110 0.00746
Cl10 0.00725 -0.00201 -0.01030
Cl11 -0.00108 0.00058 0.00021
Cl12 0.00151 -0.00031 -0.00016
Cl13 0.00560 -0.00470 0.00518
Cl14 -0.00048 -0.00788 -0.00188
Cl15 0.00089 -0.00058 0.00017
Cl16 -0.00116 0.00036 0.00017
Cl17 -0.00148 -0.00022 -0.00026
Cl18 0.00093 -0.00115 -0.00033
Cl19 -0.00098 -0.00088 0.00023
Cl20 0.00106 -0.00138 -0.00019
Cl21 -0.00433 -0.00446 -0.00367
Cl22 -0.00324 -0.00052 -0.00137
Cl23 0.00047 -0.00019 -0.00118
Cl24 -0.00101 0.00037 0.00074
Cl25 -0.00150 -0.00160 0.00091
Cl26 0.00022 -0.00262 -0.00008
Cl27 -0.00120 0.00076 -0.00015
Cl28 0.00200 0.00033 0.00122
Cl29 0.00326 -0.00350 -0.00128
Cl30 -0.00155 -0.00122 0.00028
Cl31 0.00072 -0.00072 -0.00052
Cl32 -0.00062 0.00076 0.00119
V1 0.00034 0.00135 -0.00391
V2 0.00642 -0.05645 -0.00830
V3 0.00037 0.00089 0.00132
V4 0.00285 0.00435 0.00132
Mn1 0.00043 0.00034 -0.00038
Mn2 0.00041 0.00009 -0.00003
Mn3 -0.00005 -0.00046 -0.00098
Mn4 -0.00031 -0.00174 -0.00040
Fe1 -0.00008 -0.00006 -0.00306
Fe2 0.00108 -0.00945 -0.00180
Fe3 0.00041 0.00033 0.00114
Fe4 0.00204 0.00367 0.00114

Cl9 moved by -0.00324 -0.00209 0.01450
Cl1 0.00212 -0.00245 0.01570
Cl2 0.00147 0.00022 0.00058
Cl3 0.00031 -0.00122 0.00315
Cl4 -0.00053 0.00046 0.00238
Cl5 -0.00363 -0.00761 0.00033
Cl6 -0.00238 -0.00640 0.00163
Cl7 0.00060 -0.00064 0.00356
Cl8 -0.00098 0.00141 0.00063
Cl9 0.05222 0.01107 -0.10423
Cl10 -0.00532 0.01446 0.00628
Cl11 -0.00107 0.00053 0.00036
Cl12 0.00179 -0.00019 0.00037
Cl13 0.00284 -0.00347 0.00240
Cl14 0.00067 -0.00219 -0.00228
Cl15 0.00098 -0.00091 0.00104
Cl16 -0.00101 0.00050 0.00067
Cl17 -0.00154 -0.00001 0.00007
Cl18 0.00099 -0.00090 -0.00003
Cl19 -0.00082 -0.00012 0.00089
Cl20 0.00121 -0.00127 -0.00022
Cl21 -0.00099 -0.00006 -0.00090
Cl22 -0.00119 0.00093 -0.00095
Cl23 0.00069 -0.00017 -0.00102
Cl24 -0.00101 -0.00007 0.00094
Cl25 -0.00116 -0.00039 0.00021
Cl26 0.00087 -0.00145 -0.00053
Cl27 -0.00125 0.00080 0.00079
Cl28 0.00220 0.00003 0.00141
Cl29 0.00021 0.00011 0.00027
Cl30 -0.00652 -0.00320 -0.00155
Cl31 0.00071 -0.00062 -0.00002
Cl32 -0.00048 0.00057 0.00206
V1 -0.00012 0.00349 -0.00285
V2 -0.00759 0.01072 0.01825
V3 0.00033 0.00009 -0.00140
V4 0.00159 0.00204 0.00076
Mn1 0.00021 0.00044 -0.00145
Mn2 -0.00002 -0.00040 -0.00079
Mn3 -0.00012 -0.00041 -0.00196
Mn4 -0.00069 -0.00099 -0.00219
Fe1 -0.00043 0.00057 -0.00495
Fe2 -0.03442 -0.01481 0.05934
Fe3 0.00029 -0.00028 -0.00004
Fe4 0.00095 0.00181 0.00328

Cl9 moved by 0.00324 0.00209 -0.01450
Cl1 -0.00406 0.00278 -0.01456
Cl2 0.00086 -0.00151 -0.00079
Cl3 -0.00242 0.00025 -0.00312
Cl4 0.00326 -0.00101 -0.00243
Cl5 0.00179 0.00849 -0.00036
Cl6 -0.00164 0.00707 -0.00354
Cl7 0.00098 -0.00007 -0.00428
Cl8 -0.00089 0.00051 0.00021
Cl9 -0.05128 -0.00882 0.10086
Cl10 0.00738 -0.01480 -0.00703
Cl11 -0.00108 0.00108 -0.00148
Cl12 0.00163 0.00006 -0.00045
Cl13 -0.00080 0.00228 0.00002
Cl14 0.00088 0.00094 0.00289
Cl15 0.00085 0.00000 -0.00223
Cl16 -0.00108 0.00074 -0.00012
Cl17 -0.00042 0.00003 0.00060
Cl18 0.00103 -0.00030 -0.00022
Cl19 -0.00087 -0.00019 0.00042
Cl20 0.00122 0.00015 -0.00105
Cl21 -0.00026 0.00087 0.00030
Cl22 -0.00258 0.00001 0.00030
Cl23 0.00074 0.00000 -0.00004
Cl24 -0.00088 0.00180 -0.00013
Cl25 -0.00074 0.00105 0.00099
Cl26 0.00097 -0.00007 -0.00015
Cl27 -0.00132 0.00070 -0.00090
Cl28 0.00148 0.00001 -0.00052
Cl29 0.00245 -0.00101 0.00111
Cl30 0.00859 0.00207 0.00108
Cl31 0.00061 -0.00064 -0.00104
Cl32 -0.00123 0.00036 -0.00135
V1 0.00163 -0.00065 0.00292
V2 0.00476 -0.01100 -0.01800
V3 -0.00007 0.00210 0.00017
V4 -0.00059 -0.00153 -0.00141
Mn1 0.00009 -0.00091 0.00114
Mn2 0.00014 -0.00100 0.00135
Mn3 0.00090 0.00066 0.00131
Mn4 0.00086 -0.00113 0.00280
Fe1 0.00032 -0.00078 0.00494
Fe2 0.03124 0.01336 -0.05531
Fe3 -0.00008 -0.00019 0.00043
Fe4 -0.00241 -0.00172 -0.00336

Cl10 moved by 0.01500 0.00008 0.00005
Cl1 0.00264 -0.00509 0.00317
Cl2 0.00079 -0.00052 0.00003
Cl3 -0.00135 -0.00104 -0.00006
Cl4 0.00134 -0.00039 -0.00010
Cl5 -0.00076 0.00072 0.00011
Cl6 -0.00063 0.00275 -0.00634
Cl7 0.00041 0.00338 -0.00322
Cl8 0.00014 0.00061 -0.00101
Cl9 0.00048 -0.00563 -0.00654
Cl10 -0.06035 0.00454 0.04569
Cl11 -0.00139 0.00099 -0.00110
Cl12 0.00171 -0.00002 -0.00015
Cl13 -0.00095 -0.00186 0.00487
Cl14 0.00129 0.00164 0.00089
Cl15 0.00088 -0.00034 -0.00089
Cl16 -0.00104 0.00066 0.00017
Cl17 -0.00014 -0.00095 0.00034
Cl18 0.00099 -0.00052 -0.00018
Cl19 -0.00084 0.00002 0.00066
Cl20 0.00127 -0.00032 -0.00064
Cl21 0.01286 0.00437 -0.00133
Cl22 -0.00199 0.00052 0.00000
Cl23 0.00094 0.00042 0.00016
Cl24 -0.00113 0.00108 0.00036
Cl25 -0.00080 0.00146 0.00073
Cl26 0.00096 -0.00014 -0.00051
Cl27 -0.00130 0.00076 -0.00020
Cl28 0.00201 0.00010 0.00008
Cl29 0.00165 -0.00027 0.00107
Cl30 0.00333 0.00648 0.00290
Cl31 0.00061 -0.00069 -0.00083
Cl32 -0.00107 0.00053 0.00006
V1 0.00318 0.00134 0.00110
V2 0.02616 0.00522 -0.03455
V3 0.00008 0.00110 -0.00072
V4 -0.00006 -0.00200 -0.00172
Mn1 0.00018 -0.00038 0.00015
Mn2 0.00005 -0.00103 0.00071
Mn3 0.00092 0.00014 0.00047
Mn4 0.00037 -0.00103 0.00085
Fe1 0.00174 -0.00086 0.00032
Fe2 0.00729 -0.01308 -0.00434
Fe3 0.00005 -0.00001 0.00019
Fe4 -0.00050 -0.00264 -0.00067

Cl10 moved by -0.01500 -0.00008 -0.00005
Cl1 -0.00466 0.00541 -0.00244
Cl2 0.00154 -0.00079 -0.00025
Cl3 -0.00072 0.00001 0.00020
Cl4 0.00129 -0.00015 0.00015
Cl5 -0.00102 0.00033 -0.00015
Cl6 -0.00336 -0.00222 0.00444
Cl7 0.00122 -0.00409 0.00241
Cl8 -0.00206 0.00132 0.00192
Cl9 -0.00266 0.00641 0.00742
Cl10 0.06225 -0.00581 -0.04500
Cl11 -0.00075 0.00062 -0.00004
Cl12 0.00171 -0.00012 0.00007
Cl13 0.00297 0.00066 -0.00248
Cl14 0.00026 -0.00286 -0.00030
Cl15 0.00095 -0.00056 -0.00031
Cl16 -0.00104 0.00058 0.00038
Cl17 -0.00182 0.00099 0.00034
Cl18 0.00103 -0.00067 -0.00007
Cl19 -0.00084 -0.00033 0.00066
Cl20 0.00117 -0.00079 -0.00064
Cl21 -0.01391 -0.00336 0.00068
Cl22 -0.00178 0.00042 -0.00066
Cl23 0.00049 -0.00058 -0.00121
Cl24 -0.00076 0.00066 0.00045
Cl25 -0.00109 -0.00078 0.00047
Cl26 0.00088 -0.00137 -0.00017
Cl27 -0.00127 0.00074 0.00009
Cl28 0.00166 -0.00006 0.00080
Cl29 0.00101 -0.00064 0.00030
Cl30 -0.00114 -0.00769 -0.00334
Cl31 0.00071 -0.00057 -0.00023
Cl32 -0.00064 0.00039 0.00063
V1 -0.00167 0.00153 -0.00096
V2 -0.02871 -0.00480 0.03351
V3 0.00018 0.00107 -0.00052
V4 0.00109 0.00244 0.00102
Mn1 0.00011 -0.00010 -0.00046
Mn2 0.00007 -0.00037 -0.00015
Mn3 -0.00013 0.00013 -0.00111
Mn4 -0.00020 -0.00108 -0.00023
Fe1 -0.00186 0.00064 -0.00026
Fe2 -0.00770 0.01323 0.00426
Fe3 0.00017 -0.00047 0.00019
Fe4 -0.00100 0.00271 0.00057

Cl10 moved by -0.00144 0.01493 -0.00003
Cl1 -0.00878 0.00669 -0.00561
Cl2 0.00098 -0.00190 -0.00102
Cl3 -0.00125 -0.00152 -0.00062
Cl4 0.00113 -0.00052 0.00032
Cl5 0.00037 0.00552 0.00210
Cl6 -0.00033 -0.00070 -0.00548
Cl7 0.00319 0.00619 -0.00856
Cl8 -0.00112 0.00046 0.00076
Cl9 -0.01109 0.00173 0.01398
Cl10 0.01223 -0.08958 -0.00556
Cl11 -0.00093 0.00104 -0.00137
Cl12 0.00185 0.00022 0.00009
Cl13 0.00100 -0.00031 -0.00534
Cl14 0.00571 0.00651 -0.00151
Cl15 0.00094 -0.00028 -0.00143
Cl16 -0.00083 0.00093 0.00045
Cl17 -0.00244 0.00245 0.00196
Cl18 0.00118 0.00034 0.00032
Cl19 -0.00075 0.00047 0.00093
Cl20 0.00133 0.00014 -0.00092
Cl21 0.00219 0.00252 -0.00130
Cl22 -0.00172 0.00061 0.00047
Cl23 0.00212 0.00088 0.00055
Cl24 -0.00082 0.00176 -0.00020
Cl25 0.00013 0.00273 0.00041
Cl26 0.00120 0.00122 -0.00071
Cl27 -0.00137 0.00086 -0.00004
Cl28 0.00156 -0.00033 -0.00047
Cl29 0.00173 -0.00011 0.00159
Cl30 0.00742 0.00741 0.00474
Cl31 0.00058 -0.00061 -0.00039
Cl32 -0.00110 0.00006 -0.00060
V1 0.00063 0.00040 0.00329
V2 -0.00360 0.01536 0.00348
V3 -0.00006 0.00062 -0.00181
V4 -0.00248 -0.00399 -0.00088
Mn1 -0.00029 -0.00114 0.00022
Mn2 -0.00022 -0.00138 0.00045
Mn3 0.00083 0.00099 0.00036
Mn4 0.00057 -0.00036 0.00114
Fe1 0.00045 0.00029 0.00453
Fe2 -0.00649 0.03991 0.00584
Fe3 -0.00043 -0.00047 -0.00187
Fe4 -0.00326 -0.00506 -0.00233

Cl10 moved by 0.00144 -0.01493 0.00003
Cl1 0.00692 -0.00644 0.00644
Cl2 0.00135 0.00061 0.00080
Cl3 -0.00081 0.00051 0.00078
Cl4 0.00150 -0.00002 -0.00028
Cl5 -0.00218 -0.00457 -0.00218
Cl6 -0.00379 0.00117 0.00360
Cl7 -0.00168 -0.00707 0.00796
Cl8 -0.00075 0.00147 0.00008
Cl9 0.00919 -0.00083 -0.01323
Cl10 -0.01080 0.09336 0.00532
Cl11 -0.00121 0.00057 0.00024
Cl12 0.00157 -0.00036 -0.00017
Cl13 0.00094 -0.00091 0.00780
Cl14 -0.00406 -0.00764 0.00186
Cl15 0.00089 -0.00062 0.00024
Cl16 -0.00126 0.00032 0.00010
Cl17 0.00040 -0.00230 -0.00125
Cl18 0.00085 -0.00153 -0.00057
Cl19 -0.00094 -0.00078 0.00038
Cl20 0.00111 -0.00125 -0.00037
Cl21 -0.00344 -0.00180 0.00092
Cl22 -0.00205 0.00033 -0.00113
Cl23 -0.00068 -0.00105 -0.00160
Cl24 -0.00107 -0.00003 0.00102
Cl25 -0.00204 -0.00209 0.00078
Cl26 0.00065 -0.00275 0.00005
Cl27 -0.00120 0.00064 -0.00007
Cl28 0.00211 0.00036 0.00135
Cl29 0.00092 -0.00080 -0.00022
Cl30 -0.00539 -0.00869 -0.00526
Cl31 0.00074 -0.00065 -0.00068
Cl32 -0.00060 0.00087 0.00130
V1 0.00085 0.00254 -0.00316
V2 0.00087 -0.01528 -0.00310
V3 0.00032 0.00156 0.00057
V4 0.00356 0.00453 0.00017
Mn1 0.00059 0.00067 -0.00054
Mn2 0.00034 -0.00002 0.00011
Mn3 -0.00005 -0.00075 -0.00100
Mn4 -0.00041 -0.00176 -0.00054
Fe1 -0.00056 -0.00050 -0.00454
Fe2 0.00685 -0.04419 -0.00654
Fe3 0.00065 0.00001 0.00227
Fe4 0.00180 0.00518 0.00227

Cl10 moved by -0.00324 -0.00209 0.01450
Cl1 0.00238 -0.00333 0.00193
Cl2 0.00258 -0.00111 0.00318
Cl3 -0.00075 0.00050 0.00085
Cl4 0.00127 0.00022 0.00025
Cl5 -0.00128 -0.00106 -0.00069
Cl6 -0.00352 -0.00077 0.00739
Cl7 -0.00030 -0.00868 0.00572
Cl8 -0.00271 0.00162 0.00267
Cl9 -0.00714 0.01049 0.00648
Cl10 0.05610 0.00927 -0.10465
Cl11 -0.00118 0.00031 0.00115
Cl12 0.00171 -0.00024 0.00036
Cl13 0.00211 -0.00381 0.01413
Cl14 -0.00031 -0.00473 -0.00047
Cl15 0.00094 -0.00071 0.00050
Cl16 -0.00095 0.00046 0.00069
Cl17 -0.00185 0.00043 -0.00019
Cl18 0.00104 -0.00080 0.00004
Cl19 -0.00087 -0.00051 0.00072
Cl20 0.00123 -0.00163 -0.00003
Cl21 -0.00717 -0.00153 -0.00194
Cl22 -0.00180 0.00041 -0.00092
Cl23 0.00128 0.00033 -0.00098
Cl24 -0.00087 0.00006 0.00098
Cl25 -0.00100 -0.00038 0.00038
Cl26 0.00081 -0.00147 -0.00069
Cl27 -0.00121 0.00072 0.00049
Cl28 0.00228 0.00023 0.00219
Cl29 0.00093 -0.00048 0.00022
Cl30 0.00090 -0.00117 -0.00130
Cl31 0.00071 -0.00061 0.00027
Cl32 -0.00043 0.00053 0.00145
V1 0.00065 0.00174 -0.00481
V2 -0.03853 -0.01364 0.06075
V3 0.00029 0.00096 -0.00072
V4 0.00202 0.00185 0.00222
Mn1 0.00018 0.00022 -0.00132
Mn2 0.00011 0.00013 -0.00113
Mn3 -0.00049 -0.00001 -0.00284
Mn4 -0.00047 -0.00166 -0.00158
Fe1 -0.00169 0.00116 -0.00360
Fe2 -0.00515 0.01548 0.01147
Fe3 0.00015 -0.00091 -0.00027
Fe4 -0.00001 0.00212 0.00162

Cl10 moved by 0.00324 0.00209 -0.01450
Cl1 -0.00450 0.00379 -0.00131
Cl2 -0.00021 -0.00023 -0.00328
Cl3 -0.00132 -0.00152 -0.00071
Cl4 0.00136 -0.00076 -0.00020
Cl5 -0.00051 0.00211 0.00065
Cl6 -0.00049 0.00137 -0.00944
Cl7 0.00186 0.00779 -0.00645
Cl8 0.00075 0.00031 -0.00173
Cl9 0.00507 -0.00982 -0.00565
Cl10 -0.05723 -0.01140 0.10811
Cl11 -0.00096 0.00131 -0.00229
Cl12 0.00172 0.00011 -0.00044
Cl13 -0.00020 0.00266 -0.01216
Cl14 0.00191 0.00358 0.00107
Cl15 0.00089 -0.00020 -0.00170
Cl16 -0.00113 0.00078 -0.00014
Cl17 -0.00009 -0.00041 0.00086
Cl18 0.00098 -0.00039 -0.00029
Cl19 -0.00081 0.00021 0.00060
Cl20 0.00121 0.00053 -0.00125
Cl21 0.00601 0.00242 0.00149
Cl22 -0.00197 0.00054 0.00028
Cl23 0.00015 -0.00050 -0.00008
Cl24 -0.00102 0.00168 -0.00017
Cl25 -0.00088 0.00108 0.00082
Cl26 0.00103 -0.00002 0.00000
Cl27 -0.00136 0.00078 -0.00060
Cl28 0.00139 -0.00020 -0.00132
Cl29 0.00174 -0.00042 0.00116
Cl30 0.00133 0.00016 0.00095
Cl31 0.00062 -0.00065 -0.00133
Cl32 -0.00128 0.00039 -0.00076
V1 0.00086 0.00110 0.00495
V2 0.03903 0.01499 -0.06459
V3 -0.00004 0.00121 -0.00053
V4 -0.00103 -0.00142 -0.00290
Mn1 0.00012 -0.00070 0.00101
Mn2 0.00001 -0.00155 0.00170
Mn3 0.00127 0.00027 0.00220
Mn4 0.00065 -0.00044 0.00220
Fe1 0.00156 -0.00137 0.00368
Fe2 0.00494 -0.01545 -0.01135
Fe3 0.00005 0.00041 0.00065
Fe4 -0.00148 -0.00212 -0.00173

Cl11 moved by 0.01500 0.00008 0.00005
Cl1 -0.00099 0.00018 0.00026
Cl2 0.00337 -0.00091 -0.00174
Cl3 -0.00129 0.00312 -0.00110
Cl4 0.00128 0.00036 0.00000
Cl5 -0.00088 0.00056 0.00003
Cl6 -0.00278 -0.00090 0.00346
Cl7 0.00082 -0.00032 -0.00041
Cl8 -0.00173 0.00005 0.00218
Cl9 -0.00109 0.00041 0.00046
Cl10 0.00078 -0.00022 -0.00061
Cl11 -0.07509 0.00440 0.02235
Cl12 0.00162 0.00029 -0.00002
Cl13 -0.00021 0.00028 -0.00367
Cl14 0.00058 -0.00057 0.00032
Cl15 0.00194 -0.00211 -0.00135
Cl16 -0.00147 0.00301 -0.00164
Cl17 -0.00110 -0.00011 0.00038
Cl18 0.00057 -0.00083 -0.00016
Cl19 0.00074 0.00408 0.00269
Cl20 0.00149 -0.00473 -0.00551
Cl21 -0.00061 0.00043 -0.00016
Cl22 -0.00166 0.00058 -0.00001
Cl23 0.00065 -0.00008 -0.00045
Cl24 -0.00071 0.00113 0.00020
Cl25 -0.00096 0.00025 0.00063
Cl26 0.00092 -0.00080 -0.00029
Cl27 -0.00106 0.00099 -0.00021
Cl28 0.01746 0.00388 -0.00566
Cl29 0.00132 -0.00042 0.00107
Cl30 0.00110 -0.00043 -0.00016
Cl31 0.00345 -0.00712 0.00214
Cl32 0.00086 0.00374 0.00202
V1 0.02764 0.00691 -0.02202
V2 0.00138 0.00018 -0.00011
V3 0.00057 -0.00096 -0.00100
V4 0.00060 0.00029 -0.00038
Mn1 0.00033 -0.00071 0.00004
Mn2 0.00385 -0.01145 -0.00155
Mn3 0.01864 -0.00033 0.01013
Mn4 -0.00048 -0.00235 0.00035
Fe1 -0.00086 0.00007 0.00024
Fe2 -0.00005 -0.00027 -0.00004
Fe3 0.00195 0.00045 -0.00030
Fe4 -0.00086 0.00002 -0.00042

Cl11 moved by -0.01500 -0.00008 -0.00005
Cl1 -0.00109 0.00023 0.00043
Cl2 -0.00096 -0.00041 0.00148
Cl3 -0.00074 -0.00411 0.00122
Cl4 0.00136 -0.00090 0.00004
Cl5 -0.00092 0.00046 -0.00008
Cl6 -0.00131 0.00143 -0.00537
Cl7 0.00077 -0.00038 -0.00038
Cl8 -0.00015 0.00185 -0.00129
Cl9 -0.00103 0.00040 0.00046
Cl10 0.00142 -0.00045 -0.00028
Cl11 0.07440 -0.00227 -0.02350
Cl12 0.00180 -0.00044 -0.00006
Cl13 0.00222 -0.00147 0.00610
Cl14 0.00099 -0.00062 0.00028
Cl15 -0.00010 0.00117 0.00013
Cl16 -0.00063 -0.00176 0.00221
Cl17 -0.00085 0.00013 0.00030
Cl18 0.00146 -0.00036 -0.00009
Cl19 -0.00242 -0.00434 -0.00136
Cl20 0.00103 0.00363 0.00420
Cl21 -0.00064 0.00041 -0.00038
Cl22 -0.00210 0.00036 -0.00065
Cl23 0.00077 -0.00009 -0.00060
Cl24 -0.00118 0.00060 0.00060
Cl25 -0.00093 0.00042 0.00057
Cl26 0.00093 -0.00071 -0.00039
Cl27 -0.00151 0.00051 0.00010
Cl28 -0.01405 -0.00399 0.00682
Cl29 0.00134 -0.00048 0.00030
Cl30 0.00108 -0.00070 -0.00025
Cl31 -0.00217 0.00597 -0.00324
Cl32 -0.00258 -0.00284 -0.00134
V1 -0.02636 -0.00435 0.02304
V2 -0.00423 -0.00029 0.00058
V3 -0.00030 0.00313 -0.00023
V4 0.00038 0.00019 -0.00030
Mn1 -0.00003 0.00024 -0.00036
Mn2 -0.00357 0.00990 0.00206
Mn3 -0.01904 0.00056 -0.01182
Mn4 0.00063 0.00024 0.00026
Fe1 0.00075 -0.00027 -0.00019
Fe2 -0.00010 0.00028 -0.00007
Fe3 -0.00174 -0.00091 0.00067
Fe4 -0.00062 0.00005 0.00035

Cl11 moved by -0.00144 0.01493 -0.00003
Cl1 -0.00102 0.00025 0.00053
Cl2 0.00111 -0.00112 0.00018
Cl3 0.00420 0.00967 -0.00617
Cl4 0.00172 0.00144 -0.00011
Cl5 -0.00078 0.00083 0.00012
Cl6 -0.00344 0.00061 -0.00421
Cl7 0.00096 -0.00036 -0.00031
Cl8 -0.00108 -0.00029 -0.00070
Cl9 -0.00098 0.00064 0.00023
Cl10 0.00132 -0.00009 -0.00088
Cl11 0.00992 -0.07645 -0.00254
Cl12 0.00219 0.00150 0.00010
Cl13 0.00185 -0.00068 -0.00058
Cl14 0.00073 -0.00108 -0.00006
Cl15 -0.00061 0.00352 0.00080
Cl16 -0.00002 0.00547 -0.00460
Cl17 -0.00106 0.00006 -0.00039
Cl18 0.00105 0.00024 -0.00017
Cl19 0.00241 0.00440 0.00369
Cl20 -0.00490 -0.00048 0.01224
Cl21 -0.00097 -0.00002 -0.00084
Cl22 -0.00175 0.00073 -0.00008
Cl23 0.00058 -0.00001 -0.00131
Cl24 -0.00078 0.00203 0.00061
Cl25 -0.00100 0.00040 0.00058
Cl26 0.00094 -0.00063 -0.00034
Cl27 -0.00107 0.00185 -0.00006
Cl28 0.00413 -0.00103 0.00051
Cl29 0.00141 -0.00030 0.00105
Cl30 0.00120 -0.00024 -0.00004
Cl31 -0.00623 0.00447 -0.00626
Cl32 0.00206 0.00299 0.00288
V1 0.00054 0.01405 0.00191
V2 -0.00177 0.00001 0.00255
V3 0.00014 -0.00244 -0.00148
V4 0.00078 0.00062 0.00058
Mn1 -0.00034 -0.00312 -0.00004
Mn2 -0.00391 0.03271 0.00569
Mn3 -0.00357 0.00466 -0.00459
Mn4 -0.00175 -0.00331 -0.00040
Fe1 -0.00100 -0.00001 -0.00154
Fe2 -0.00042 -0.00056 -0.00006
Fe3 0.00024 -0.00039 0.00402
Fe4 -0.00103 -0.00056 -0.00054

Cl11 moved by 0.00144 -0.01493 0.00003
Cl1 -0.00106 0.00016 0.00016
Cl2 0.00123 -0.00018 -0.00038
Cl3 -0.00644 -0.01106 0.00656
Cl4 0.00091 -0.00196 0.00015
Cl5 -0.00102 0.00019 -0.00016
Cl6 -0.00066 -0.00007 0.00224
Cl7 0.00062 -0.00035 -0.00048
Cl8 -0.00080 0.00218 0.00158
Cl9 -0.00114 0.00017 0.00070
Cl10 0.00088 -0.00058 -0.00003
Cl11 -0.01188 0.07539 0.00083
Cl12 0.00124 -0.00166 -0.00018
Cl13 0.00017 -0.00055 0.00296
Cl14 0.00084 -0.00012 0.00065
Cl15 0.00253 -0.00458 -0.00205
Cl16 -0.00203 -0.00413 0.00505
Cl17 -0.00089 -0.00004 0.00106
Cl18 0.00097 -0.00143 -0.00008
Cl19 -0.00402 -0.00465 -0.00232
Cl20 0.00727 -0.00063 -0.01333
Cl21 -0.00029 0.00086 0.00029
Cl22 -0.00203 0.00022 -0.00057
Cl23 0.00085 -0.00016 0.00025
Cl24 -0.00111 -0.00029 0.00020
Cl25 -0.00089 0.00026 0.00062
Cl26 0.00090 -0.00088 -0.00034
Cl27 -0.00150 -0.00034 -0.00004
Cl28 -0.00034 0.00113 0.00036
Cl29 0.00125 -0.00061 0.00033
Cl30 0.00098 -0.00088 -0.00037
Cl31 0.00738 -0.00564 0.00508
Cl32 -0.00382 -0.00207 -0.00222
V1 0.00113 -0.01101 -0.00196
V2 -0.00109 -0.00013 -0.00204
V3 0.00013 0.00461 0.00024
V4 0.00021 -0.00014 -0.00126
Mn1 0.00064 0.00263 -0.00028
Mn2 0.00381 -0.03124 -0.00455
Mn3 0.00444 -0.00442 0.00395
Mn4 0.00195 0.00114 0.00102
Fe1 0.00089 -0.00021 0.00157
Fe2 0.00027 0.00055 -0.00006
Fe3 -0.00003 -0.00006 -0.00361
Fe4 -0.00045 0.00062 0.00045

Cl11 moved by -0.00324 -0.00209 0.01450
Cl1 -0.00079 0.00013 0.00156
Cl2 -0.00072 0.00104 0.00243
Cl3 -0.00407 -0.00862 0.00039
Cl4 0.00118 -0.00125 -0.00018
Cl5 -0.00071 0.00057 0.00026
Cl6 0.00113 -0.00092 0.00727
Cl7 0.00092 -0.00056 0.00068
Cl8 0.00009 -0.00308 0.00817
Cl9 -0.00135 -0.00041 0.00124
Cl10 0.00064 -0.00123 0.00115
Cl11 0.03835 0.01152 -0.09141
Cl12 0.00165 -0.00015 -0.00104
Cl13 -0.00190 -0.00144 0.00738
Cl14 0.00142 0.00006 0.00116
Cl15 0.00012 0.00074 -0.00111
Cl16 -0.00166 -0.00418 0.00262
Cl17 -0.00072 -0.00050 0.00203
Cl18 0.00111 -0.00141 -0.00014
Cl19 -0.00096 -0.00010 -0.00018
Cl20 -0.00456 0.00954 0.00608
Cl21 0.00020 0.00099 0.00103
Cl22 -0.00225 0.00049 -0.00023
Cl23 0.00113 -0.00043 0.00108
Cl24 -0.00094 0.00087 0.00069
Cl25 -0.00120 0.00045 0.00141
Cl26 0.00074 -0.00078 0.00014
Cl27 -0.00152 0.00046 -0.00122
Cl28 -0.00429 -0.00116 -0.00386
Cl29 0.00153 -0.00054 0.00073
Cl30 0.00128 -0.00058 0.00008
Cl31 0.00385 -0.00471 0.00045
Cl32 0.00137 0.00341 0.00052
V1 -0.02362 -0.00997 0.05041
V2 -0.00181 0.00092 -0.00565
V3 0.00016 0.00201 0.00070
V4 -0.00033 -0.00011 -0.00377
Mn1 0.00030 0.00103 0.00125
Mn2 -0.00102 0.00668 0.00794
Mn3 -0.00126 -0.00203 0.00392
Mn4 0.00122 0.00033 0.00411
Fe1 -0.00078 -0.00141 -0.00161
Fe2 -0.00023 0.00095 -0.00259
Fe3 -0.00092 0.00364 -0.00278
Fe4 -0.00079 -0.00020 -0.00110

Cl11 moved by 0.00324 0.00209 -0.01450
Cl1 -0.00130 0.00028 -0.00085
Cl2 0.00318 -0.00236 -0.00272
Cl3 0.00193 0.00731 -0.00021
Cl4 0.00146 0.00073 0.00021
Cl5 -0.00109 0.00045 -0.00030
Cl6 -0.00526 0.00143 -0.00919
Cl7 0.00067 -0.00015 -0.00146
Cl8 -0.00204 0.00508 -0.00752
Cl9 -0.00076 0.00121 -0.00031
Cl10 0.00157 0.00055 -0.00202
Cl11 -0.03786 -0.00880 0.08643
Cl12 0.00178 0.00000 0.00095
Cl13 0.00386 0.00020 -0.00462
Cl14 0.00016 -0.00125 -0.00056
Cl15 0.00171 -0.00163 -0.00007
Cl16 -0.00041 0.00550 -0.00206
Cl17 -0.00123 0.00052 -0.00134
Cl18 0.00091 0.00022 -0.00010
Cl19 -0.00075 -0.00028 0.00145
Cl20 0.00690 -0.01040 -0.00723
Cl21 -0.00144 -0.00014 -0.00157
Cl22 -0.00153 0.00046 -0.00043
Cl23 0.00029 0.00026 -0.00212
Cl24 -0.00095 0.00087 0.00012
Cl25 -0.00069 0.00023 -0.00021
Cl26 0.00111 -0.00073 -0.00081
Cl27 -0.00105 0.00104 0.00111
Cl28 0.00807 0.00128 0.00475
Cl29 0.00113 -0.00037 0.00062
Cl30 0.00090 -0.00055 -0.00049
Cl31 -0.00251 0.00341 -0.00144
Cl32 -0.00308 -0.00247 0.00021
V1 0.02292 0.01191 -0.04650
V2 -0.00122 -0.00105 0.00612
V3 0.00010 0.00020 -0.00191
V4 0.00131 0.00057 0.00307
Mn1 0.00000 -0.00151 -0.00158
Mn2 0.00113 -0.00815 -0.00744
Mn3 0.00186 0.00226 -0.00472
Mn4 -0.00100 -0.00253 -0.00349
Fe1 0.00067 0.00121 0.00161
Fe2 0.00009 -0.00092 0.00245
Fe3 0.00114 -0.00414 0.00310
Fe4 -0.00068 0.00027 0.00103

Cl12 moved by 0.01500 0.00008 0.00005
Cl1 -0.00099 0.00021 0.00055
Cl2 0.00130 -0.00024 0.00007
Cl3 -0.00035 -0.00155 0.00009
Cl4 0.00374 0.00432 0.00293
Cl5 -0.00085 0.00069 0.00037
Cl6 -0.00255 0.00034 -0.00124
Cl7 0.00079 -0.00032 -0.00019
Cl8 -0.00123 0.00115 0.00065
Cl9 -0.00107 0.00061 0.00058
Cl10 0.00110 -0.00019 -0.00043
Cl11 -0.00115 0.00130 -0.00058
Cl12 -0.08805 0.00879 -0.01089
Cl13 0.00112 -0.00038 0.00090
Cl14 0.00079 -0.00069 0.00039
Cl15 0.00052 0.00097 -0.00147
Cl16 -0.00168 -0.00172 -0.00225
Cl17 -0.00107 -0.00002 0.00082
Cl18 0.00147 -0.00018 0.00330
Cl19 0.00403 -0.00899 0.00409
Cl20 0.00171 0.00259 -0.00197
Cl21 -0.00060 0.00042 -0.00028
Cl22 0.00197 0.00063 0.00108
Cl23 0.00079 -0.00010 -0.00003
Cl24 -0.00105 0.00087 0.00046
Cl25 -0.00103 0.00011 0.00096
Cl26 0.00100 -0.00103 0.00007
Cl27 0.01465 0.00419 -0.00187
Cl28 0.00231 0.00036 0.00041
Cl29 0.00062 -0.00153 0.00499
Cl30 0.00136 -0.00053 -0.00011
Cl31 0.00240 0.00265 0.00278
Cl32 -0.00082 0.00085 0.00020
V1 0.00108 0.00048 0.00013
V2 -0.00141 -0.00025 0.00037
V3 0.04654 0.00130 0.01481
V4 0.00060 0.00064 -0.00119
Mn1 0.01062 0.00297 -0.01395
Mn2 0.00461 -0.01256 -0.00095
Mn3 0.00038 -0.00125 -0.00051
Mn4 -0.00072 -0.00320 0.00060
Fe1 -0.00006 -0.00037 -0.00020
Fe2 -0.00025 -0.00041 -0.00051
Fe3 0.00151 -0.00110 -0.00154
Fe4 -0.00209 0.00020 -0.00148

Cl12 moved by -0.01500 -0.00008 -0.00005
Cl1 -0.00110 0.00020 0.00016
Cl2 0.00103 -0.00106 -0.00028
Cl3 -0.00170 0.00056 0.00007
Cl4 -0.00108 -0.00482 -0.00279
Cl5 -0.00094 0.00034 -0.00042
Cl6 -0.00151 0.00017 -0.00065
Cl7 0.00080 -0.00039 -0.00059
Cl8 -0.00064 0.00077 0.00020
Cl9 -0.00105 0.00020 0.00035
Cl10 0.00110 -0.00048 -0.00047
Cl11 -0.00098 0.00033 -0.00054
Cl12 0.08870 -0.00916 0.00935
Cl13 0.00090 -0.00080 0.00146
Cl14 0.00078 -0.00051 0.00021
Cl15 0.00127 -0.00190 0.00025
Cl16 -0.00045 0.00298 0.00285
Cl17 -0.00087 0.00003 -0.00013
Cl18 0.00061 -0.00100 -0.00352
Cl19 -0.00572 0.00833 -0.00269
Cl20 0.00076 -0.00366 0.00066
Cl21 -0.00065 0.00041 -0.00026
Cl22 -0.00589 0.00032 -0.00180
Cl23 0.00064 -0.00007 -0.00101
Cl24 -0.00085 0.00086 0.00036
Cl25 -0.00086 0.00056 0.00024
Cl26 0.00085 -0.00049 -0.00074
Cl27 -0.01705 -0.00252 0.00152
Cl28 0.00137 -0.00032 0.00047
Cl29 0.00201 0.00054 -0.00338
Cl30 0.00084 -0.00059 -0.00031
Cl31 -0.00106 -0.00395 -0.00386
Cl32 -0.00090 0.00009 0.00049
V1 0.00042 0.00235 0.00001
V2 -0.00141 0.00014 0.00009
V3 -0.04335 0.00118 -0.01429
V4 0.00037 -0.00015 0.00048
Mn1 -0.01022 -0.00329 0.01316
Mn2 -0.00461 0.01124 0.00155
Mn3 0.00039 0.00150 -0.00013
Mn4 0.00089 0.00102 0.00000
Fe1 -0.00004 0.00017 0.00022
Fe2 0.00010 0.00041 0.00038
Fe3 -0.00134 0.00061 0.00188
Fe4 0.00042 -0.00014 0.00141

Cl12 moved by -0.00144 0.01493 -0.00003
Cl1 -0.00097 0.00030 0.00001
Cl2 0.00147 0.00062 0.00001
Cl3 -0.00179 0.00379 0.00116
Cl4 0.00765 0.00389 0.00469
Cl5 -0.00091 0.00045 -0.00003
Cl6 -0.00215 0.00045 -0.00126
Cl7 0.00071 -0.00023 -0.00074
Cl8 -0.00093 0.00127 0.00066
Cl9 -0.00108 0.00062 0.00035
Cl10 0.00115 -0.00006 -0.00058
Cl11 -0.00071 0.00239 -0.00033
Cl12 0.01946 -0.07755 -0.00333
Cl13 0.00112 -0.00010 0.00082
Cl14 0.00076 -0.00055 0.00034
Cl15 0.00347 0.00495 -0.00443
Cl16 -0.00300 0.00160 0.00764
Cl17 -0.00085 -0.00015 0.00067
Cl18 0.00015 -0.00301 -0.00239
Cl19 -0.01358 0.00317 -0.00511
Cl20 0.00282 0.00645 -0.00367
Cl21 -0.00061 0.00050 -0.00028
Cl22 -0.00226 -0.00152 -0.00039
Cl23 0.00071 -0.00032 -0.00022
Cl24 -0.00076 0.00100 0.00000
Cl25 -0.00085 -0.00004 0.00065
Cl26 0.00096 -0.00105 -0.00025
Cl27 0.00106 -0.00045 -0.00007
Cl28 0.00212 0.00094 0.00057
Cl29 0.00102 -0.00085 0.00094
Cl30 0.00113 -0.00067 -0.00029
Cl31 0.00373 0.00188 0.00378
Cl32 -0.00048 0.00101 0.00033
V1 0.00079 -0.00367 -0.00048
V2 -0.00149 -0.00058 0.00064
V3 -0.00839 0.01936 -0.00624
V4 0.00045 0.00052 -0.00052
Mn1 -0.00082 0.00301 0.00323
Mn2 -0.00445 0.03618 0.00473
Mn3 -0.00021 -0.00176 -0.00100
Mn4 -0.00137 -0.00303 0.00043
Fe1 -0.00090 -0.00110 0.00203
Fe2 -0.00008 -0.00030 0.00027
Fe3 -0.00100 0.00215 -0.00208
Fe4 -0.00111 0.00050 -0.00027

Cl12 moved by 0.00144 -0.01493 0.00003
Cl1 -0.00111 0.00012 0.00068
Cl2 0.00086 -0.00192 -0.00022
Cl3 -0.00033 -0.00467 -0.00098
Cl4 -0.00488 -0.00434 -0.00453
Cl5 -0.00089 0.00057 -0.00002
Cl6 -0.00190 0.00006 -0.00062
Cl7 0.00088 -0.00048 -0.00005
Cl8 -0.00095 0.00065 0.00019
Cl9 -0.00104 0.00018 0.00058
Cl10 0.00105 -0.00062 -0.00032
Cl11 -0.00143 -0.00076 -0.00080
Cl12 -0.01635 0.08063 0.00374
Cl13 0.00089 -0.00108 0.00155
Cl14 0.00081 -0.00064 0.00026
Cl15 -0.00159 -0.00576 0.00312
Cl16 0.00095 -0.00035 -0.00718
Cl17 -0.00110 0.00017 0.00000
Cl18 0.00190 0.00182 0.00217
Cl19 0.01218 -0.00361 0.00654
Cl20 -0.00042 -0.00767 0.00246
Cl21 -0.00064 0.00034 -0.00026
Cl22 -0.00154 0.00248 -0.00032
Cl23 0.00072 0.00015 -0.00083
Cl24 -0.00113 0.00072 0.00082
Cl25 -0.00104 0.00071 0.00054
Cl26 0.00089 -0.00045 -0.00044
Cl27 -0.00373 0.00191 -0.00004
Cl28 0.00154 -0.00091 0.00031
Cl29 0.00162 -0.00004 0.00041
Cl30 0.00105 -0.00046 -0.00012
Cl31 -0.00245 -0.00316 -0.00490
Cl32 -0.00123 -0.00008 0.00037
V1 0.00069 0.00654 0.00061
V2 -0.00134 0.00048 -0.00019
V3 0.00851 -0.01711 0.00494
V4 0.00053 -0.00006 -0.00017
Mn1 0.00107 -0.00351 -0.00351
Mn2 0.00485 -0.04092 -0.00471
Mn3 0.00099 0.00202 0.00037
Mn4 0.00154 0.00093 0.00019
Fe1 0.00078 0.00091 -0.00197
Fe2 -0.00006 0.00031 -0.00038
Fe3 0.00121 -0.00264 0.00247
Fe4 -0.00038 -0.00044 0.00022

Cl12 moved by -0.00324 -0.00209 0.01450
Cl1 -0.00090 0.00007 0.00137
Cl2 0.00103 -0.00089 -0.00001
Cl3 -0.00117 -0.00050 -0.00033
Cl4 0.00370 0.00327 -0.00075
Cl5 -0.00031 0.00099 0.00062
Cl6 -0.00204 0.00017 -0.00063
Cl7 0.00094 -0.00050 0.00066
Cl8 -0.00062 0.00176 0.00047
Cl9 -0.00117 0.00043 0.00085
Cl10 0.00098 -0.00029 -0.00004
Cl11 -0.00108 0.00062 -0.00156
Cl12 0.00932 0.00407 -0.06051
Cl13 0.00116 -0.00083 0.00149
Cl14 0.00106 -0.00058 0.00071
Cl15 -0.00113 -0.00628 0.00113
Cl16 -0.00265 0.00762 0.00638
Cl17 -0.00073 -0.00009 0.00163
Cl18 0.00503 0.00141 0.00751
Cl19 0.00217 -0.00254 -0.00113
Cl20 0.00054 -0.00528 0.00023
Cl21 -0.00041 0.00053 -0.00001
Cl22 -0.00088 0.00034 0.00320
Cl23 0.00105 0.00002 0.00082
Cl24 -0.00147 -0.00034 0.00111
Cl25 -0.00121 -0.00048 0.00143
Cl26 0.00051 -0.00149 0.00102
Cl27 -0.01093 -0.00063 -0.00467
Cl28 0.00161 -0.00008 -0.00042
Cl29 0.00606 -0.00084 0.00679
Cl30 0.00153 0.00012 0.00048
Cl31 0.00159 0.00079 -0.00092
Cl32 -0.00113 0.00029 0.00000
V1 0.00027 0.00336 0.00145
V2 -0.00158 -0.00014 -0.00090
V3 0.00204 -0.00323 0.01664
V4 0.00032 0.00104 -0.00311
Mn1 -0.00813 -0.00241 0.01900
Mn2 -0.00024 0.00327 0.00623
Mn3 0.00060 -0.00018 0.00097
Mn4 0.00051 -0.00022 0.00343
Fe1 0.00030 0.00100 -0.00191
Fe2 -0.00057 -0.00051 -0.00230
Fe3 -0.00195 -0.00342 -0.00222
Fe4 -0.00207 0.00061 -0.00423

Cl12 moved by 0.00324 0.00209 -0.01450
Cl1 -0.00118 0.00034 -0.00067
Cl2 0.00130 -0.00041 -0.00019
Cl3 -0.00089 -0.00051 0.00047
Cl4 -0.00109 -0.00383 0.00075
Cl5 -0.00148 0.00004 -0.00066
Cl6 -0.00201 0.00035 -0.00126
Cl7 0.00065 -0.00021 -0.00145
Cl8 -0.00126 0.00015 0.00039
Cl9 -0.00094 0.00038 0.00007
Cl10 0.00121 -0.00038 -0.00086
Cl11 -0.00106 0.00101 0.00044
Cl12 -0.00722 -0.00483 0.06231
Cl13 0.00086 -0.00035 0.00087
Cl14 0.00050 -0.00061 -0.00012
Cl15 0.00299 0.00549 -0.00235
Cl16 0.00061 -0.00653 -0.00592
Cl17 -0.00122 0.00011 -0.00095
Cl18 -0.00310 -0.00263 -0.00795
Cl19 -0.00393 0.00229 0.00236
Cl20 0.00190 0.00413 -0.00152
Cl21 -0.00084 0.00031 -0.00054
Cl22 -0.00296 0.00061 -0.00379
Cl23 0.00037 -0.00019 -0.00187
Cl24 -0.00043 0.00207 -0.00028
Cl25 -0.00069 0.00115 -0.00023
Cl26 0.00133 -0.00002 -0.00169
Cl27 0.00848 0.00213 0.00462
Cl28 0.00206 0.00012 0.00130
Cl29 -0.00327 -0.00007 -0.00528
Cl30 0.00065 -0.00124 -0.00089
Cl31 -0.00025 -0.00205 -0.00010
Cl32 -0.00058 0.00064 0.00071
V1 0.00122 -0.00051 -0.00132
V2 -0.00124 0.00003 0.00137
V3 -0.00153 0.00544 -0.01768
V4 0.00066 -0.00056 0.00243
Mn1 0.00945 0.00238 -0.02130
Mn2 0.00032 -0.00450 -0.00563
Mn3 0.00018 0.00042 -0.00162
Mn4 -0.00033 -0.00189 -0.00283
Fe1 -0.00042 -0.00120 0.00194
Fe2 0.00042 0.00051 0.00219
Fe3 0.00218 0.00299 0.00259
Fe4 0.00058 -0.00054 0.00415

Cl13 moved by 0.01500 0.00008 0.00005
Cl1 -0.00116 0.00021 0.00045
Cl2 0.00128 -0.00065 0.00012
Cl3 -0.00089 -0.00303 -0.00271
Cl4 0.00154 0.00133 0.00075
Cl5 -0.00116 0.00034 -0.00016
Cl6 0.01509 0.00277 -0.00789
Cl7 0.00077 -0.00040 -0.00031
Cl8 -0.00108 0.00106 0.00056
Cl9 0.00108 -0.00407 0.00217
Cl10 -0.00087 -0.00052 0.00028
Cl11 -0.00231 0.00152 -0.00370
Cl12 0.00182 0.00006 0.00016
Cl13 -0.11895 -0.01109 0.01439
Cl14 0.00216 0.00220 0.00246
Cl15 0.00099 -0.00043 -0.00039
Cl16 -0.00100 0.00075 0.00039
Cl17 -0.00079 0.00021 0.00059
Cl18 0.00103 -0.00046 -0.00002
Cl19 -0.00088 0.00015 0.00076
Cl20 0.00044 0.00138 -0.00107
Cl21 0.00812 0.00246 0.00065
Cl22 -0.00197 0.00054 -0.00034
Cl23 0.00081 0.00005 -0.00037
Cl24 -0.00094 0.00090 0.00045
Cl25 -0.00013 -0.00105 -0.00030
Cl26 0.00115 -0.00023 -0.00076
Cl27 -0.00132 0.00082 0.00014
Cl28 0.00080 -0.00043 0.00509
Cl29 0.00149 -0.00044 0.00060
Cl30 0.00073 0.00015 -0.00058
Cl31 0.00051 -0.00064 -0.00037
Cl32 -0.00095 0.00050 0.00056
V1 0.03956 0.01121 -0.03570
V2 0.05256 -0.00013 0.02755
V3 0.00036 0.00011 -0.00071
V4 -0.00071 -0.00185 0.00028
Mn1 0.00008 -0.00037 -0.00044
Mn2 0.00004 -0.00133 -0.00018
Mn3 0.00151 0.00051 -0.00115
Mn4 0.00053 -0.00177 -0.00078
Fe1 -0.00003 -0.00013 -0.00027
Fe2 0.00122 0.00021 -0.00019
Fe3 0.00008 -0.00060 -0.00033
Fe4 -0.00061 0.00019 0.00027

Cl13 moved by -0.01500 -0.00008 -0.00005
Cl1 -0.00092 0.00020 0.00025
Cl2 0.00105 -0.00065 -0.00032
Cl3 -0.00120 0.00202 0.00290
Cl4 0.00109 -0.00190 -0.00073
Cl5 -0.00063 0.00069 0.00011
Cl6 -0.01879 -0.00214 0.00573
Cl7 0.00082 -0.00031 -0.00047
Cl8 -0.00080 0.00086 0.00029
Cl9 -0.00316 0.00484 -0.00124
Cl10 0.00304 -0.00016 -0.00123
Cl11 0.00013 0.00009 0.00256
Cl12 0.00160 -0.00020 -0.00024
Cl13 0.11717 0.00964 -0.01306
Cl14 -0.00062 -0.00336 -0.00187
Cl15 0.00084 -0.00047 -0.00081
Cl16 -0.00108 0.00049 0.00017
Cl17 -0.00116 -0.00019 0.00009
Cl18 0.00099 -0.00073 -0.00023
Cl19 -0.00081 -0.00047 0.00055
Cl20 0.00197 -0.00255 -0.00015
Cl21 -0.00935 -0.00155 -0.00112
Cl22 -0.00179 0.00041 -0.00033
Cl23 0.00062 -0.00022 -0.00067
Cl24 -0.00095 0.00084 0.00036
Cl25 -0.00177 0.00176 0.00151
Cl26 0.00069 -0.00127 0.00008
Cl27 -0.00124 0.00069 -0.00025
Cl28 0.00291 0.00046 -0.00422
Cl29 0.00116 -0.00047 0.00076
Cl30 0.00146 -0.00128 0.00018
Cl31 0.00082 -0.00063 -0.00068
Cl32 -0.00075 0.00043 0.00014
V1 -0.03774 -0.00803 0.03458
V2 -0.05219 -0.00010 -0.02461
V3 -0.00011 0.00207 -0.00051
V4 0.00172 0.00228 -0.00098
Mn1 0.00022 -0.00011 0.00012
Mn2 0.00009 -0.00006 0.00073
Mn3 -0.00072 -0.00025 0.00049
Mn4 -0.00038 -0.00036 0.00139
Fe1 -0.00008 -0.00007 0.00029
Fe2 -0.00140 -0.00021 0.00009
Fe3 0.00013 0.00013 0.00069
Fe4 -0.00087 -0.00013 -0.00034

Cl13 moved by -0.00144 0.01493 -0.00003
Cl1 -0.00102 0.00029 -0.00005
Cl2 0.00104 -0.00087 -0.00047
Cl3 -0.00331 0.00277 0.00663
Cl4 0.00177 0.00036 0.00063
Cl5 -0.00069 0.00083 0.00010
Cl6 -0.00044 -0.00372 0.00085
Cl7 0.00078 -0.00028 -0.00073
Cl8 -0.00088 0.00087 0.00017
Cl9 -0.00531 0.00454 -0.00302
Cl10 0.00003 -0.00015 -0.00410
Cl11 -0.00006 0.00078 -0.00091
Cl12 0.00191 0.00043 -0.00019
Cl13 0.00244 -0.03533 0.01481
Cl14 0.00410 0.00041 0.00368
Cl15 0.00080 -0.00046 -0.00078
Cl16 -0.00106 0.00069 0.00004
Cl17 -0.00082 -0.00011 0.00018
Cl18 0.00101 -0.00053 -0.00019
Cl19 -0.00050 0.00026 0.00078
Cl20 0.00483 0.00781 -0.00940
Cl21 -0.00067 -0.00220 -0.00185
Cl22 -0.00184 0.00042 -0.00017
Cl23 0.00063 -0.00007 -0.00061
Cl24 -0.00092 0.00101 0.00030
Cl25 -0.00202 0.00283 0.00117
Cl26 0.00107 -0.00064 -0.00018
Cl27 -0.00126 0.00086 -0.00015
Cl28 0.00047 -0.00041 -0.00109
Cl29 0.00135 -0.00049 0.00103
Cl30 0.00146 0.00103 -0.00068
Cl31 0.00062 -0.00053 -0.00104
Cl32 -0.00072 0.00029 0.00015
V1 0.00393 0.00876 -0.00888
V2 -0.00311 0.01250 -0.00005
V3 0.00009 0.00051 -0.00104
V4 -0.00070 0.00130 -0.00012
Mn1 0.00010 -0.00045 0.00009
Mn2 -0.00071 -0.00094 0.00187
Mn3 0.00021 0.00030 0.00075
Mn4 -0.00085 -0.00027 0.00028
Fe1 -0.00007 -0.00008 0.00066
Fe2 -0.00063 -0.00129 0.00122
Fe3 0.00000 -0.00016 0.00082
Fe4 -0.00105 -0.00080 -0.00055

Cl13 moved by 0.00144 -0.01493 0.00003
Cl1 -0.00107 0.00013 0.00075
Cl2 0.00129 -0.00043 0.00026
Cl3 0.00126 -0.00390 -0.00661
Cl4 0.00084 -0.00091 -0.00061
Cl5 -0.00110 0.00020 -0.00015
Cl6 -0.00377 0.00421 -0.00285
Cl7 0.00081 -0.00043 -0.00006
Cl8 -0.00100 0.00105 0.00068
Cl9 0.00339 -0.00379 0.00402
Cl10 0.00216 -0.00055 0.00325
Cl11 -0.00206 0.00088 -0.00020
Cl12 0.00152 -0.00056 0.00010
Cl13 0.00012 0.03423 -0.01243
Cl14 -0.00248 -0.00162 -0.00303
Cl15 0.00103 -0.00044 -0.00041
Cl16 -0.00103 0.00056 0.00050
Cl17 -0.00113 0.00013 0.00049
Cl18 0.00101 -0.00066 -0.00006
Cl19 -0.00116 -0.00057 0.00054
Cl20 -0.00228 -0.00865 0.00789
Cl21 -0.00052 0.00309 0.00127
Cl22 -0.00193 0.00053 -0.00049
Cl23 0.00079 -0.00009 -0.00045
Cl24 -0.00096 0.00072 0.00051
Cl25 0.00006 -0.00204 0.00006
Cl26 0.00078 -0.00087 -0.00050
Cl27 -0.00131 0.00064 0.00005
Cl28 0.00327 0.00046 0.00202
Cl29 0.00131 -0.00041 0.00034
Cl30 0.00071 -0.00221 0.00030
Cl31 0.00070 -0.00073 -0.00003
Cl32 -0.00099 0.00065 0.00056
V1 -0.00266 -0.00610 0.00927
V2 -0.00032 -0.01266 0.00038
V3 0.00017 0.00167 -0.00020
V4 0.00170 -0.00083 -0.00052
Mn1 0.00020 -0.00003 -0.00040
Mn2 0.00082 -0.00047 -0.00129
Mn3 0.00060 -0.00003 -0.00142
Mn4 0.00103 -0.00189 0.00033
Fe1 -0.00004 -0.00012 -0.00063
Fe2 0.00047 0.00131 -0.00129
Fe3 0.00021 -0.00032 -0.00044
Fe4 -0.00043 0.00088 0.00047

Cl13 moved by -0.00324 -0.00209 0.01450
Cl1 -0.00074 -0.00034 0.00217
Cl2 0.00166 -0.00009 0.00143
Cl3 -0.00520 0.00289 0.01005
Cl4 0.00194 0.00125 -0.00114
Cl5 -0.00105 -0.00022 -0.00025
Cl6 -0.01433 0.00114 -0.01149
Cl7 0.00105 -0.00078 0.00130
Cl8 -0.00121 0.00060 0.00168
Cl9 0.00100 -0.00281 0.00162
Cl10 0.00538 -0.00642 0.01322
Cl11 -0.00568 -0.00131 0.00443
Cl12 0.00142 -0.00052 0.00014
Cl13 0.03980 0.02024 -0.10710
Cl14 0.00388 0.00208 0.00142
Cl15 0.00105 -0.00015 0.00097
Cl16 -0.00080 0.00040 0.00137
Cl17 -0.00073 -0.00013 0.00184
Cl18 0.00121 -0.00031 0.00046
Cl19 -0.00121 -0.00138 0.00033
Cl20 -0.00081 -0.01124 0.00592
Cl21 0.00116 0.00148 0.00455
Cl22 -0.00193 0.00058 -0.00190
Cl23 0.00105 -0.00021 0.00076
Cl24 -0.00107 0.00087 0.00114
Cl25 -0.00112 0.00198 0.00052
Cl26 0.00098 -0.00031 -0.00035
Cl27 -0.00089 0.00119 0.00013
Cl28 0.00784 0.00161 0.00804
Cl29 0.00104 -0.00016 -0.00134
Cl30 0.00084 -0.00281 0.00007
Cl31 0.00039 -0.00135 0.00069
Cl32 -0.00070 0.00090 0.00223
V1 -0.02660 -0.00611 0.06277
V2 -0.00599 -0.00219 0.01325
V3 0.00016 0.00127 0.00208
V4 -0.00066 -0.00176 -0.00257
Mn1 -0.00003 -0.00054 -0.00153
Mn2 0.00037 0.00122 -0.00233
Mn3 0.00088 0.00110 -0.00552
Mn4 -0.00109 -0.00499 -0.00161
Fe1 -0.00062 -0.00024 -0.00431
Fe2 -0.00021 0.00524 -0.00240
Fe3 -0.00018 -0.00004 -0.00346
Fe4 -0.00027 0.00042 0.00271

Cl13 moved by 0.00324 0.00209 -0.01450
Cl1 -0.00134 0.00075 -0.00148
Cl2 0.00073 -0.00122 -0.00159
Cl3 0.00294 -0.00502 -0.00998
Cl4 0.00070 -0.00160 0.00114
Cl5 -0.00074 0.00123 0.00020
Cl6 0.00932 -0.00049 0.00849
Cl7 0.00054 0.00008 -0.00209
Cl8 -0.00068 0.00135 -0.00087
Cl9 -0.00310 0.00372 -0.00075
Cl10 -0.00292 0.00559 -0.01362
Cl11 0.00348 0.00331 -0.00632
Cl12 0.00206 0.00042 -0.00021
Cl13 -0.04123 -0.02289 0.11570
Cl14 -0.00230 -0.00331 -0.00093
Cl15 0.00084 -0.00072 -0.00213
Cl16 -0.00129 0.00090 -0.00085
Cl17 -0.00122 0.00015 -0.00120
Cl18 0.00081 -0.00087 -0.00071
Cl19 -0.00037 0.00104 0.00106
Cl20 0.00324 0.01026 -0.00704
Cl21 -0.00257 -0.00064 -0.00505
Cl22 -0.00190 0.00037 0.00125
Cl23 0.00036 0.00005 -0.00186
Cl24 -0.00081 0.00087 -0.00033
Cl25 -0.00078 -0.00134 0.00066
Cl26 0.00087 -0.00122 -0.00032
Cl27 -0.00168 0.00034 -0.00020
Cl28 -0.00362 -0.00129 -0.00671
Cl29 0.00161 -0.00074 0.00268
Cl30 0.00134 0.00161 -0.00047
Cl31 0.00083 0.00009 -0.00185
Cl32 -0.00109 0.00004 -0.00143
V1 0.03221 0.01136 -0.06803
V2 0.00244 0.00181 -0.01240
V3 0.00012 0.00084 -0.00333
V4 0.00169 0.00229 0.00197
Mn1 0.00031 0.00002 0.00121
Mn2 -0.00035 -0.00298 0.00281
Mn3 0.00031 -0.00072 0.00468
Mn4 0.00148 0.00248 0.00211
Fe1 0.00050 0.00003 0.00433
Fe2 0.00002 -0.00516 0.00235
Fe3 0.00041 -0.00048 0.00391
Fe4 -0.00119 -0.00030 -0.00279

Cl14 moved by 0.01500 0.00008 0.00005
Cl1 -0.00140 0.00043 0.00004
Cl2 0.00115 -0.00077 -0.00003
Cl3 -0.00116 -0.00020 0.00056
Cl4 0.00127 0.00007 0.00015
Cl5 -0.00032 0.00059 0.00013
Cl6 -0.00220 -0.00056 -0.00224
Cl7 0.00091 -0.00007 -0.00090
Cl8 -0.00104 0.00035 0.00083
Cl9 -0.00299 0.00158 0.00006
Cl10 0.00161 0.00466 -0.00080
Cl11 -0.00128 0.00072 0.00005
Cl12 0.00171 -0.00009 0.00025
Cl13 0.00238 0.00284 0.00517
Cl14 -0.11726 0.01292 -0.04343
Cl15 0.00094 -0.00031 -0.00037
Cl16 -0.00104 0.00062 0.00118
Cl17 0.00786 0.00110 0.00502
Cl18 0.00114 -0.00022 0.00025
Cl19 -0.00096 -0.00022 0.00076
Cl20 0.00122 -0.00080 0.00165
Cl21 0.00453 -0.01083 0.00161
Cl22 -0.00187 0.00086 -0.00093
Cl23 0.00095 -0.00117 0.00451
Cl24 -0.00096 0.00136 0.00054
Cl25 0.01232 0.00455 -0.00265
Cl26 0.00176 0.00338 -0.00011
Cl27 -0.00128 0.00086 0.00019
Cl28 0.00213 0.00011 0.00104
Cl29 0.00086 -0.00013 0.00042
Cl30 0.00151 0.00006 -0.00001
Cl31 0.00072 -0.00092 0.00021
Cl32 -0.00084 0.00049 0.00058
V1 0.00164 0.00085 -0.00272
V2 0.01461 -0.01420 0.00032
V3 0.00047 0.00083 -0.00096
V4 0.07275 -0.00122 0.03473
Mn1 -0.00007 -0.00073 -0.00082
Mn2 0.00054 -0.00012 -0.00117
Mn3 0.00053 0.00055 -0.00125
Mn4 -0.00006 -0.00149 -0.00030
Fe1 0.00009 -0.00049 0.00005
Fe2 -0.00038 -0.00201 0.00007
Fe3 0.00040 0.00017 -0.00293
Fe4 -0.00088 -0.00334 0.00124

Cl14 moved by -0.01500 -0.00008 -0.00005
Cl1 -0.00069 -0.00001 0.00065
Cl2 0.00118 -0.00054 -0.00019
Cl3 -0.00089 -0.00079 -0.00042
Cl4 0.00136 -0.00060 -0.00010
Cl5 -0.00147 0.00046 -0.00017
Cl6 -0.00185 0.00107 0.00041
Cl7 0.00068 -0.00064 0.00011
Cl8 -0.00084 0.00156 0.00002
Cl9 0.00089 -0.00071 0.00085
Cl10 0.00060 -0.00532 -0.00011
Cl11 -0.00086 0.00088 -0.00116
Cl12 0.00171 -0.00005 -0.00033
Cl13 -0.00037 -0.00409 -0.00288
Cl14 0.11413 -0.01449 0.04089
Cl15 0.00088 -0.00059 -0.00083
Cl16 -0.00105 0.00063 -0.00061
Cl17 -0.00972 -0.00108 -0.00418
Cl18 0.00089 -0.00096 -0.00049
Cl19 -0.00072 -0.00009 0.00055
Cl20 0.00123 -0.00032 -0.00294
Cl21 -0.00566 0.01147 -0.00207
Cl22 -0.00190 0.00009 0.00027
Cl23 0.00041 0.00100 -0.00557
Cl24 -0.00093 0.00039 0.00028
Cl25 -0.01404 -0.00371 0.00372
Cl26 0.00005 -0.00487 -0.00058
Cl27 -0.00129 0.00064 -0.00030
Cl28 0.00154 -0.00007 -0.00015
Cl29 0.00179 -0.00077 0.00096
Cl30 0.00068 -0.00116 -0.00039
Cl31 0.00060 -0.00034 -0.00125
Cl32 -0.00087 0.00044 0.00012
V1 -0.00020 0.00202 0.00283
V2 -0.01762 0.01419 0.00016
V3 -0.00020 0.00134 -0.00028
V4 -0.06716 0.00203 -0.03233
Mn1 0.00036 0.00024 0.00050
Mn2 -0.00042 -0.00127 0.00172
Mn3 0.00025 -0.00028 0.00060
Mn4 0.00022 -0.00062 0.00090
Fe1 -0.00019 0.00027 -0.00001
Fe2 0.00022 0.00197 -0.00014
Fe3 -0.00016 -0.00063 0.00323
Fe4 -0.00058 0.00335 -0.00132

Cl14 moved by -0.00144 0.01493 -0.00003
Cl1 -0.00117 0.00048 -0.00017
Cl2 0.00110 -0.00065 -0.00013
Cl3 -0.00079 -0.00007 0.00037
Cl4 0.00130 0.00051 -0.00004
Cl5 -0.00096 0.00422 0.00049
Cl6 -0.00322 0.00217 0.00467
Cl7 0.00099 0.00012 -0.00100
Cl8 -0.00087 0.00010 0.00056
Cl9 -0.00046 0.00762 0.00006
Cl10 0.00322 0.00640 -0.00314
Cl11 -0.00103 0.00033 -0.00001
Cl12 0.00162 -0.00003 -0.00007
Cl13 0.00361 0.00038 0.00437
Cl14 0.02591 -0.09184 -0.00560
Cl15 0.00092 -0.00022 -0.00054
Cl16 -0.00095 0.00061 0.00057
Cl17 0.00064 -0.00112 0.00101
Cl18 0.00112 -0.00041 0.00000
Cl19 -0.00091 -0.00025 0.00050
Cl20 0.00118 -0.00159 -0.00137
Cl21 -0.01253 0.00636 -0.00269
Cl22 -0.00152 0.00080 -0.00085
Cl23 0.00091 -0.00156 -0.00018
Cl24 -0.00101 0.00140 0.00041
Cl25 0.00154 0.00251 0.00016
Cl26 0.00687 0.00492 0.00088
Cl27 -0.00117 0.00104 -0.00011
Cl28 0.00186 -0.00005 0.00089
Cl29 0.00219 0.00109 -0.00098
Cl30 0.00162 0.00103 0.00007
Cl31 0.00066 -0.00096 -0.00016
Cl32 -0.00083 0.00055 0.00044
V1 -0.00010 0.00277 -0.00229
V2 -0.01175 0.05049 0.00637
V3 -0.00023 0.00020 0.00072
V4 -0.01374 0.01484 -0.00449
Mn1 0.00001 -0.00060 -0.00040
Mn2 0.00005 -0.00018 0.00016
Mn3 0.00043 0.00052 -0.00074
Mn4 -0.00019 -0.00152 -0.00008
Fe1 -0.00003 -0.00087 0.00042
Fe2 -0.00164 -0.00512 0.00175
Fe3 -0.00008 -0.00047 -0.00167
Fe4 -0.00260 -0.00389 0.00183

Cl14 moved by 0.00144 -0.01493 0.00003
Cl1 -0.00090 -0.00006 0.00087
Cl2 0.00123 -0.00066 -0.00009
Cl3 -0.00127 -0.00094 -0.00023
Cl4 0.00133 -0.00105 0.00008
Cl5 -0.00089 -0.00310 -0.00050
Cl6 -0.00083 -0.00172 -0.00659
Cl7 0.00059 -0.00083 0.00021
Cl8 -0.00100 0.00181 0.00028
Cl9 -0.00164 -0.00695 0.00089
Cl10 -0.00111 -0.00721 0.00227
Cl11 -0.00111 0.00127 -0.00111
Cl12 0.00180 -0.00010 -0.00001
Cl13 -0.00162 -0.00152 -0.00201
Cl14 -0.02489 0.09502 0.00752
Cl15 0.00090 -0.00068 -0.00066
Cl16 -0.00113 0.00063 0.00000
Cl17 -0.00268 0.00101 -0.00030
Cl18 0.00091 -0.00076 -0.00025
Cl19 -0.00077 -0.00005 0.00082
Cl20 0.00126 0.00047 0.00009
Cl21 0.01160 -0.00554 0.00214
Cl22 -0.00226 0.00014 0.00021
Cl23 0.00035 0.00140 -0.00089
Cl24 -0.00088 0.00034 0.00039
Cl25 -0.00346 -0.00185 0.00088
Cl26 -0.00489 -0.00661 -0.00136
Cl27 -0.00140 0.00047 0.00000
Cl28 0.00181 0.00008 -0.00001
Cl29 0.00050 -0.00194 0.00232
Cl30 0.00054 -0.00217 -0.00048
Cl31 0.00066 -0.00031 -0.00090
Cl32 -0.00088 0.00038 0.00026
V1 0.00159 0.00014 0.00241
V2 0.00942 -0.05510 -0.00700
V3 0.00049 0.00197 -0.00195
V4 0.01457 -0.01377 0.00363
Mn1 0.00029 0.00011 0.00010
Mn2 0.00007 -0.00122 0.00041
Mn3 0.00035 -0.00026 0.00010
Mn4 0.00036 -0.00059 0.00069
Fe1 -0.00008 0.00067 -0.00037
Fe2 0.00153 0.00513 -0.00188
Fe3 0.00025 0.00007 0.00205
Fe4 0.00125 0.00395 -0.00207

Cl14 moved by -0.00324 -0.00209 0.01450
Cl1 -0.00106 0.00027 0.00009
Cl2 0.00113 -0.00084 -0.00013
Cl3 -0.00085 -0.00009 0.00024
Cl4 0.00127 -0.00011 0.00026
Cl5 -0.00088 0.00057 -0.00014
Cl6 -0.00344 0.00510 0.00400
Cl7 0.00081 -0.00034 -0.00066
Cl8 -0.00082 0.00010 0.00046
Cl9 -0.00055 0.00133 -0.00165
Cl10 0.00125 -0.00409 -0.00084
Cl11 -0.00101 0.00054 0.00004
Cl12 0.00181 -0.00002 0.00034
Cl13 0.00239 0.00193 0.00198
Cl14 -0.01669 -0.00137 -0.04268
Cl15 0.00096 -0.00034 -0.00044
Cl16 -0.00056 0.00066 0.00122
Cl17 -0.00285 -0.00248 0.00408
Cl18 0.00126 0.00016 0.00036
Cl19 -0.00079 -0.00009 0.00082
Cl20 0.00187 -0.00094 0.00238
Cl21 0.00165 -0.00057 -0.00495
Cl22 -0.00188 0.00050 -0.00032
Cl23 0.00749 0.00029 0.01077
Cl24 -0.00089 0.00112 0.00032
Cl25 -0.00528 -0.00181 -0.00103
Cl26 0.00151 0.00019 0.00004
Cl27 -0.00130 0.00080 0.00028
Cl28 0.00180 -0.00002 0.00082
Cl29 0.00079 -0.00135 0.00141
Cl30 0.00096 -0.00071 -0.00034
Cl31 0.00077 -0.00107 0.00054
Cl32 -0.00084 0.00043 0.00051
V1 0.00005 0.00072 -0.00160
V2 -0.00317 -0.00266 0.01175
V3 0.00024 0.00099 -0.00145
V4 0.01865 0.00267 0.01676
Mn1 -0.00022 -0.00075 -0.00077
Mn2 0.00012 -0.00029 -0.00094
Mn3 0.00042 0.00071 -0.00104
Mn4 -0.00004 -0.00120 -0.00025
Fe1 -0.00005 -0.00022 0.00021
Fe2 -0.00063 0.00008 0.00113
Fe3 -0.00251 0.00109 -0.00201
Fe4 -0.00089 0.00113 0.00044

Cl14 moved by 0.00324 0.00209 -0.01450
Cl1 -0.00102 0.00014 0.00059
Cl2 0.00120 -0.00048 -0.00009
Cl3 -0.00121 -0.00094 -0.00009
Cl4 0.00136 -0.00042 -0.00022
Cl5 -0.00092 0.00047 0.00010
Cl6 -0.00054 -0.00474 -0.00602
Cl7 0.00077 -0.00037 -0.00013
Cl8 -0.00106 0.00180 0.00039
Cl9 -0.00153 -0.00042 0.00256
Cl10 0.00091 0.00326 -0.00001
Cl11 -0.00113 0.00106 -0.00117
Cl12 0.00162 -0.00011 -0.00042
Cl13 -0.00038 -0.00313 0.00043
Cl14 0.01826 -0.00025 0.04318
Cl15 0.00086 -0.00056 -0.00077
Cl16 -0.00152 0.00060 -0.00066
Cl17 0.00083 0.00255 -0.00345
Cl18 0.00077 -0.00133 -0.00062
Cl19 -0.00090 -0.00021 0.00050
Cl20 0.00053 -0.00017 -0.00380
Cl21 -0.00290 0.00156 0.00458
Cl22 -0.00189 0.00047 -0.00033
Cl23 -0.00587 -0.00059 -0.01144
Cl24 -0.00100 0.00062 0.00048
Cl25 0.00353 0.00272 0.00211
Cl26 0.00033 -0.00195 -0.00070
Cl27 -0.00127 0.00070 -0.00038
Cl28 0.00187 0.00005 0.00006
Cl29 0.00188 0.00049 -0.00003
Cl30 0.00122 -0.00041 -0.00006
Cl31 0.00056 -0.00020 -0.00160
Cl32 -0.00087 0.00050 0.00018
V1 0.00147 0.00219 0.00172
V2 0.00007 0.00292 -0.01137
V3 0.00002 0.00117 0.00020
V4 -0.01768 -0.00185 -0.01741
Mn1 0.00052 0.00026 0.00047
Mn2 -0.00001 -0.00112 0.00150
Mn3 0.00037 -0.00043 0.00041
Mn4 0.00022 -0.00092 0.00086
Fe1 -0.00006 0.00002 -0.00014
Fe2 0.00045 -0.00006 -0.00117
Fe3 0.00264 -0.00164 0.00240
Fe4 -0.00050 -0.00121 -0.00068

Cl15 moved by 0.01500 0.00008 0.00005
Cl1 -0.00075 0.00028 -0.00055
Cl2 0.00060 0.00324 -0.00152
Cl3 0.00128 -0.00104 -0.00153
Cl4 0.00056 -0.00113 0.00163
Cl5 -0.00100 0.00055 -0.00002
Cl6 -0.00215 0.00030 -0.00104
Cl7 -0.00041 -0.00107 0.00329
Cl8 -0.00094 0.00168 0.00030
Cl9 -0.00116 0.00041 0.00051
Cl10 0.00106 -0.00032 -0.00043
Cl11 -0.00005 -0.00063 -0.00135
Cl12 0.00135 0.00246 -0.00193
Cl13 0.00108 -0.00070 0.00130
Cl14 0.00081 -0.00058 0.00036
Cl15 -0.06984 0.00514 0.01370
Cl16 -0.00109 0.00104 0.00029
Cl17 -0.00102 0.00005 0.00063
Cl18 0.00264 0.00357 0.00197
Cl19 -0.00127 -0.00031 0.00051
Cl20 0.00148 -0.00039 -0.00077
Cl21 -0.00062 0.00049 -0.00026
Cl22 -0.00178 0.00047 -0.00015
Cl23 0.00100 0.00008 -0.00016
Cl24 0.00004 -0.00461 -0.00513
Cl25 -0.00097 0.00025 0.00066
Cl26 0.00090 -0.00083 -0.00033
Cl27 0.00142 -0.00569 0.00277
Cl28 0.00368 0.00342 0.00236
Cl29 0.00117 -0.00057 0.00064
Cl30 0.00119 -0.00057 -0.00005
Cl31 0.00090 -0.00033 -0.00068
Cl32 0.01857 0.00511 -0.00458
V1 0.00002 0.00188 0.00016
V2 -0.00157 -0.00021 0.00023
V3 0.00179 0.00173 -0.00119
V4 0.00044 0.00031 -0.00068
Mn1 0.00343 -0.01115 -0.00182
Mn2 0.00017 -0.00128 0.00043
Mn3 0.00010 -0.00194 -0.00049
Mn4 0.02118 -0.00163 0.01291
Fe1 0.01651 0.00463 -0.01922
Fe2 0.00129 0.00009 -0.00049
Fe3 0.00049 -0.00235 -0.00021
Fe4 -0.00052 0.00016 -0.00011

Cl15 moved by -0.01500 -0.00008 -0.00005
Cl1 -0.00132 0.00013 0.00126
Cl2 0.00169 -0.00458 0.00132
Cl3 -0.00343 0.00004 0.00173
Cl4 0.00208 0.00061 -0.00163
Cl5 -0.00080 0.00047 -0.00003
Cl6 -0.00190 0.00021 -0.00083
Cl7 0.00203 0.00036 -0.00407
Cl8 -0.00093 0.00024 0.00055
Cl9 -0.00095 0.00039 0.00041
Cl10 0.00113 -0.00036 -0.00047
Cl11 -0.00209 0.00228 0.00024
Cl12 0.00210 -0.00258 0.00183
Cl13 0.00093 -0.00048 0.00107
Cl14 0.00075 -0.00061 0.00024
Cl15 0.07016 -0.00646 -0.01519
Cl16 -0.00099 0.00022 0.00026
Cl17 -0.00092 -0.00003 0.00004
Cl18 -0.00060 -0.00480 -0.00223
Cl19 -0.00042 0.00000 0.00081
Cl20 0.00096 -0.00072 -0.00051
Cl21 -0.00063 0.00035 -0.00028
Cl22 -0.00199 0.00047 -0.00051
Cl23 0.00042 -0.00025 -0.00090
Cl24 -0.00200 0.00631 0.00596
Cl25 -0.00092 0.00043 0.00054
Cl26 0.00095 -0.00068 -0.00035
Cl27 -0.00396 0.00710 -0.00285
Cl28 -0.00001 -0.00335 -0.00146
Cl29 0.00150 -0.00034 0.00073
Cl30 0.00099 -0.00056 -0.00036
Cl31 0.00042 -0.00093 -0.00038
Cl32 -0.01995 -0.00405 0.00506
V1 0.00149 0.00098 -0.00006
V2 -0.00126 0.00011 0.00023
V3 -0.00152 0.00043 -0.00004
V4 0.00054 0.00016 -0.00001
Mn1 -0.00328 0.01083 0.00155
Mn2 -0.00005 -0.00014 0.00014
Mn3 0.00071 0.00217 -0.00015
Mn4 -0.01972 -0.00046 -0.01120
Fe1 -0.01652 -0.00460 0.01851
Fe2 -0.00144 -0.00009 0.00039
Fe3 -0.00029 0.00187 0.00059
Fe4 -0.00096 -0.00010 0.00003

Cl15 moved by -0.00144 0.01493 -0.00003
Cl1 -0.00062 0.00041 -0.00142
Cl2 0.00686 0.01243 -0.00685
Cl3 -0.00108 -0.00104 0.00028
Cl4 0.00119 -0.00134 -0.00109
Cl5 -0.00104 -0.00008 -0.00041
Cl6 -0.00190 0.00027 -0.00091
Cl7 0.00014 -0.00044 -0.00366
Cl8 -0.00062 0.00237 0.00036
Cl9 -0.00099 0.00053 0.00002
Cl10 0.00121 -0.00016 -0.00066
Cl11 -0.00288 0.00491 0.00096
Cl12 0.00314 0.00513 -0.00477
Cl13 0.00102 -0.00058 0.00147
Cl14 0.00092 -0.00035 0.00047
Cl15 0.01373 -0.07670 -0.00470
Cl16 -0.00073 0.00235 0.00046
Cl17 -0.00091 0.00010 0.00071
Cl18 0.00394 0.00409 0.00273
Cl19 -0.00076 0.00061 0.00056
Cl20 0.00137 0.00052 -0.00041
Cl21 -0.00051 0.00071 -0.00016
Cl22 -0.00201 0.00050 -0.00101
Cl23 0.00105 0.00025 -0.00016
Cl24 -0.00789 0.00157 0.01263
Cl25 -0.00096 0.00042 0.00061
Cl26 0.00083 -0.00080 -0.00028
Cl27 -0.00789 0.00571 -0.00525
Cl28 0.00503 0.00256 0.00293
Cl29 0.00134 -0.00038 -0.00004
Cl30 0.00081 -0.00108 -0.00074
Cl31 0.00093 0.00047 -0.00056
Cl32 0.00147 -0.00077 0.00002
V1 0.00007 0.00167 -0.00163
V2 -0.00179 -0.00052 0.00028
V3 -0.00006 0.00085 0.00281
V4 0.00023 -0.00014 -0.00088
Mn1 -0.00306 0.03271 0.00481
Mn2 -0.00038 -0.00372 0.00042
Mn3 -0.00172 -0.00178 -0.00081
Mn4 -0.00460 0.00369 -0.00365
Fe1 -0.00268 0.00806 0.00543
Fe2 0.00017 0.00037 0.00200
Fe3 0.00002 -0.00389 -0.00074
Fe4 -0.00039 0.00054 0.00081

Cl15 moved by 0.00144 -0.01493 0.00003
Cl1 -0.00146 0.00001 0.00213
Cl2 -0.00438 -0.01344 0.00641
Cl3 -0.00098 0.00003 -0.00015
Cl4 0.00145 0.00083 0.00111
Cl5 -0.00075 0.00111 0.00037
Cl6 -0.00215 0.00025 -0.00097
Cl7 0.00146 -0.00028 0.00291
Cl8 -0.00126 -0.00045 0.00050
Cl9 -0.00113 0.00027 0.00091
Cl10 0.00098 -0.00052 -0.00023
Cl11 0.00064 -0.00315 -0.00202
Cl12 0.00024 -0.00537 0.00479
Cl13 0.00099 -0.00060 0.00090
Cl14 0.00065 -0.00084 0.00013
Cl15 -0.01213 0.07854 0.00419
Cl16 -0.00135 -0.00109 0.00010
Cl17 -0.00103 -0.00008 -0.00003
Cl18 -0.00196 -0.00535 -0.00302
Cl19 -0.00092 -0.00093 0.00076
Cl20 0.00107 -0.00164 -0.00087
Cl21 -0.00074 0.00013 -0.00039
Cl22 -0.00177 0.00045 0.00035
Cl23 0.00037 -0.00043 -0.00090
Cl24 0.00608 0.00019 -0.01198
Cl25 -0.00094 0.00026 0.00059
Cl26 0.00102 -0.00070 -0.00040
Cl27 0.00549 -0.00430 0.00524
Cl28 -0.00131 -0.00251 -0.00201
Cl29 0.00133 -0.00053 0.00142
Cl30 0.00137 -0.00004 0.00034
Cl31 0.00039 -0.00173 -0.00050
Cl32 -0.00330 0.00164 0.00071
V1 0.00143 0.00121 0.00175
V2 -0.00104 0.00042 0.00018
V3 0.00032 0.00131 -0.00407
V4 0.00075 0.00061 0.00020
Mn1 0.00355 -0.03620 -0.00574
Mn2 0.00050 0.00233 0.00015
Mn3 0.00250 0.00207 0.00017
Mn4 0.00470 -0.00577 0.00423
Fe1 0.00252 -0.00827 -0.00534
Fe2 -0.00032 -0.00037 -0.00214
Fe3 0.00017 0.00343 0.00112
Fe4 -0.00110 -0.00048 -0.00090

Cl15 moved by -0.00324 -0.00209 0.01450
Cl1 -0.00194 -0.00037 0.00476
Cl2 -0.00250 -0.01282 0.00139
Cl3 -0.00329 0.00131 0.00295
Cl4 0.00227 -0.00429 0.00756
Cl5 -0.00027 0.00122 0.00077
Cl6 -0.00203 0.00008 0.00011
Cl7 0.00339 -0.00210 0.00966
Cl8 -0.00104 0.00030 0.00003
Cl9 -0.00132 -0.00039 0.00197
Cl10 0.00081 -0.00120 0.00049
Cl11 -0.00178 0.00189 -0.00108
Cl12 0.00078 -0.00516 0.00207
Cl13 0.00119 -0.00072 0.00269
Cl14 0.00098 -0.00055 0.00049
Cl15 0.02843 0.00552 -0.07239
Cl16 -0.00111 0.00048 -0.00073
Cl17 -0.00077 -0.00002 0.00022
Cl18 0.00112 -0.00038 -0.00080
Cl19 -0.00080 -0.00089 0.00050
Cl20 0.00121 -0.00046 -0.00026
Cl21 -0.00041 0.00033 0.00009
Cl22 -0.00144 0.00022 0.00140
Cl23 0.00024 -0.00009 -0.00049
Cl24 -0.00744 0.01311 0.00917
Cl25 -0.00110 0.00036 0.00108
Cl26 0.00066 -0.00065 0.00038
Cl27 0.00154 -0.00360 0.00073
Cl28 0.00420 0.00341 0.00070
Cl29 0.00150 -0.00092 0.00224
Cl30 0.00175 0.00011 0.00103
Cl31 0.00043 -0.00088 -0.00174
Cl32 -0.00929 -0.00093 -0.00342
V1 0.00027 -0.00011 -0.00186
V2 -0.00163 0.00084 -0.00247
V3 -0.00051 0.00492 -0.00327
V4 0.00056 0.00008 -0.00133
Mn1 -0.00082 0.00715 0.00678
Mn2 0.00011 0.00056 0.00182
Mn3 0.00196 0.00118 0.00342
Mn4 -0.00036 -0.00278 0.00454
Fe1 -0.01160 -0.00439 0.02793
Fe2 -0.00092 0.00070 -0.00548
Fe3 0.00033 0.00047 0.00180
Fe4 -0.00139 -0.00051 -0.00348

Cl15 moved by 0.00324 0.00209 -0.01450
Cl1 -0.00013 0.00079 -0.00412
Cl2 0.00489 0.01174 -0.00162
Cl3 0.00110 -0.00229 -0.00271
Cl4 0.00043 0.00369 -0.00734
Cl5 -0.00153 -0.00020 -0.00082
Cl6 -0.00202 0.00044 -0.00200
Cl7 -0.00190 0.00144 -0.01074
Cl8 -0.00083 0.00163 0.00083
Cl9 -0.00079 0.00120 -0.00106
Cl10 0.00139 0.00054 -0.00139
Cl11 -0.00035 -0.00028 -0.00005
Cl12 0.00263 0.00494 -0.00216
Cl13 0.00083 -0.00045 -0.00033
Cl14 0.00059 -0.00064 0.00011
Cl15 -0.02858 -0.00725 0.07407
Cl16 -0.00097 0.00079 0.00129
Cl17 -0.00118 0.00004 0.00047
Cl18 0.00093 -0.00076 0.00059
Cl19 -0.00088 0.00058 0.00081
Cl20 0.00123 -0.00065 -0.00103
Cl21 -0.00084 0.00051 -0.00063
Cl22 -0.00233 0.00072 -0.00207
Cl23 0.00120 -0.00008 -0.00055
Cl24 0.00566 -0.01167 -0.00848
Cl25 -0.00079 0.00031 0.00012
Cl26 0.00118 -0.00086 -0.00106
Cl27 -0.00415 0.00515 -0.00091
Cl28 -0.00054 -0.00339 0.00017
Cl29 0.00116 0.00002 -0.00088
Cl30 0.00042 -0.00124 -0.00145
Cl31 0.00089 -0.00038 0.00067
Cl32 0.00767 0.00184 0.00423
V1 0.00123 0.00296 0.00200
V2 -0.00120 -0.00096 0.00294
V3 0.00076 -0.00273 0.00210
V4 0.00042 0.00039 0.00063
Mn1 0.00111 -0.00753 -0.00704
Mn2 0.00001 -0.00197 -0.00125
Mn3 -0.00119 -0.00092 -0.00408
Mn4 0.00078 0.00071 -0.00383
Fe1 0.01316 0.00495 -0.03082
Fe2 0.00078 -0.00071 0.00540
Fe3 -0.00012 -0.00098 -0.00144
Fe4 -0.00009 0.00059 0.00341

Cl16 moved by 0.01500 0.00008 0.00005
Cl1 -0.00092 0.00045 -0.00007
Cl2 0.00181 -0.00147 -0.00023
Cl3 -0.00094 -0.00016 0.00022
Cl4 0.00099 0.00007 0.00014
Cl5 -0.00089 0.00049 0.00005
Cl6 -0.00204 0.00028 -0.00071
Cl7 0.00040 -0.00022 -0.00057
Cl8 0.00219 0.00949 0.00383
Cl9 -0.00110 0.00052 0.00051
Cl10 0.00110 -0.00012 -0.00033
Cl11 -0.00148 0.00180 -0.00119
Cl12 0.00111 -0.00210 -0.00212
Cl13 0.00105 -0.00060 0.00145
Cl14 0.00079 -0.00050 0.00081
Cl15 0.00086 -0.00014 -0.00064
Cl16 -0.08064 0.00921 -0.00547
Cl17 -0.00156 -0.00061 0.00416
Cl18 0.00845 -0.01258 0.00218
Cl19 -0.00035 0.00045 0.00382
Cl20 0.00117 -0.00056 -0.00056
Cl21 -0.00046 0.00054 -0.00013
Cl22 -0.00168 0.00041 0.00026
Cl23 0.00511 -0.00015 -0.00002
Cl24 -0.00052 0.00397 -0.00095
Cl25 -0.00101 0.00006 0.00100
Cl26 0.00074 -0.00101 -0.00002
Cl27 0.00046 0.00400 0.00308
Cl28 0.00188 0.00041 0.00022
Cl29 0.00122 -0.00038 0.00104
Cl30 0.00111 -0.00053 -0.00015
Cl31 0.01970 0.00355 -0.00423
Cl32 -0.00045 0.00075 0.00025
V1 0.00088 0.00119 -0.00030
V2 -0.00163 -0.00043 -0.00035
V3 0.00116 -0.00012 -0.00217
V4 0.00069 0.00052 -0.00197
Mn1 0.00428 -0.01283 -0.00125
Mn2 0.00986 0.00228 -0.01337
Mn3 -0.00021 -0.00198 0.00054
Mn4 0.00010 -0.00241 0.00035
Fe1 0.00026 -0.00112 0.00012
Fe2 0.00005 -0.00024 -0.00007
Fe3 0.02896 -0.00056 0.01374
Fe4 -0.00049 0.00041 -0.00093

Cl16 moved by -0.01500 -0.00008 -0.00005
Cl1 -0.00117 -0.00004 0.00077
Cl2 0.00052 0.00014 0.00001
Cl3 -0.00112 -0.00085 -0.00007
Cl4 0.00164 -0.00061 -0.00009
Cl5 -0.00090 0.00053 -0.00010
Cl6 -0.00202 0.00024 -0.00118
Cl7 0.00119 -0.00048 -0.00022
Cl8 -0.00408 -0.00768 -0.00303
Cl9 -0.00102 0.00028 0.00042
Cl10 0.00110 -0.00056 -0.00058
Cl11 -0.00064 -0.00015 0.00006
Cl12 0.00234 0.00193 0.00199
Cl13 0.00097 -0.00058 0.00091
Cl14 0.00078 -0.00069 -0.00022
Cl15 0.00096 -0.00078 -0.00056
Cl16 0.08104 -0.00769 0.00727
Cl17 -0.00035 0.00063 -0.00347
Cl18 -0.00650 0.01164 -0.00246
Cl19 -0.00140 -0.00076 -0.00253
Cl20 0.00128 -0.00053 -0.00074
Cl21 -0.00079 0.00029 -0.00042
Cl22 -0.00209 0.00054 -0.00093
Cl23 -0.00366 -0.00001 -0.00111
Cl24 -0.00139 -0.00225 0.00178
Cl25 -0.00087 0.00062 0.00018
Cl26 0.00110 -0.00049 -0.00067
Cl27 -0.00304 -0.00246 -0.00316
Cl28 0.00180 -0.00037 0.00067
Cl29 0.00144 -0.00053 0.00032
Cl30 0.00107 -0.00059 -0.00026
Cl31 -0.01868 -0.00496 0.00339
Cl32 -0.00126 0.00017 0.00046
V1 0.00061 0.00166 0.00044
V2 -0.00119 0.00033 0.00083
V3 -0.00087 0.00231 0.00096
V4 0.00028 -0.00007 0.00133
Mn1 -0.00383 0.01224 0.00088
Mn2 -0.00978 -0.00381 0.01436
Mn3 0.00097 0.00226 -0.00120
Mn4 0.00008 0.00029 0.00025
Fe1 -0.00037 0.00094 -0.00009
Fe2 -0.00019 0.00025 -0.00004
Fe3 -0.03098 0.00003 -0.01504
Fe4 -0.00099 -0.00035 0.00087

Cl16 moved by -0.00144 0.01493 -0.00003
Cl1 -0.00092 0.00069 -0.00001
Cl2 0.00062 0.00324 0.00078
Cl3 -0.00077 0.00054 0.00024
Cl4 0.00137 -0.00006 0.00031
Cl5 -0.00091 0.00061 0.00001
Cl6 -0.00222 0.00038 -0.00132
Cl7 0.00069 -0.00014 -0.00070
Cl8 0.00651 0.00861 0.00583
Cl9 -0.00105 0.00065 0.00037
Cl10 0.00113 -0.00005 -0.00057
Cl11 0.00130 0.00569 -0.00419
Cl12 -0.00062 0.00087 0.00707
Cl13 0.00113 -0.00051 0.00094
Cl14 0.00078 -0.00061 0.00028
Cl15 0.00131 0.00127 -0.00041
Cl16 0.01578 -0.07569 -0.00403
Cl17 -0.00143 -0.00053 -0.00043
Cl18 -0.01337 0.00590 -0.00606
Cl19 -0.00173 -0.00227 -0.00142
Cl20 0.00147 -0.00039 -0.00101
Cl21 -0.00057 0.00036 -0.00024
Cl22 -0.00193 0.00031 -0.00015
Cl23 0.00092 -0.00032 -0.00006
Cl24 0.00052 0.00778 -0.00254
Cl25 -0.00096 0.00003 0.00070
Cl26 0.00104 -0.00102 -0.00044
Cl27 0.00186 0.00330 0.00386
Cl28 0.00225 0.00058 0.00049
Cl29 0.00138 -0.00062 0.00101
Cl30 0.00112 -0.00046 -0.00020
Cl31 0.00344 -0.00175 -0.00070
Cl32 -0.00061 0.00147 0.00043
V1 -0.00003 0.00052 0.00195
V2 -0.00164 -0.00034 0.00049
V3 -0.00059 0.00319 -0.00247
V4 0.00062 0.00076 -0.00074
Mn1 -0.00378 0.03570 0.00482
Mn2 -0.00113 0.00260 0.00360
Mn3 -0.00110 -0.00185 0.00027
Mn4 -0.00047 -0.00295 -0.00039
Fe1 0.00010 -0.00493 -0.00031
Fe2 -0.00011 -0.00064 0.00027
Fe3 -0.00852 0.00981 -0.00530
Fe4 -0.00092 0.00029 -0.00005

Cl16 moved by 0.00144 -0.01493 0.00003
Cl1 -0.00117 -0.00027 0.00069
Cl2 0.00175 -0.00465 -0.00102
Cl3 -0.00130 -0.00155 -0.00009
Cl4 0.00126 -0.00048 -0.00026
Cl5 -0.00088 0.00041 -0.00005
Cl6 -0.00183 0.00014 -0.00056
Cl7 0.00089 -0.00057 -0.00009
Cl8 -0.00854 -0.00679 -0.00512
Cl9 -0.00107 0.00015 0.00055
Cl10 0.00106 -0.00062 -0.00032
Cl11 -0.00350 -0.00418 0.00316
Cl12 0.00400 -0.00101 -0.00705
Cl13 0.00088 -0.00067 0.00143
Cl14 0.00079 -0.00057 0.00033
Cl15 0.00051 -0.00219 -0.00079
Cl16 -0.01750 0.07404 0.00419
Cl17 -0.00050 0.00054 0.00117
Cl18 0.01510 -0.00697 0.00570
Cl19 0.00003 0.00195 0.00271
Cl20 0.00097 -0.00071 -0.00027
Cl21 -0.00068 0.00048 -0.00030
Cl22 -0.00184 0.00063 -0.00050
Cl23 0.00051 0.00015 -0.00097
Cl24 -0.00238 -0.00593 0.00329
Cl25 -0.00093 0.00063 0.00050
Cl26 0.00080 -0.00049 -0.00024
Cl27 -0.00438 -0.00177 -0.00392
Cl28 0.00141 -0.00054 0.00039
Cl29 0.00128 -0.00028 0.00036
Cl30 0.00106 -0.00067 -0.00021
Cl31 -0.00198 0.00054 -0.00039
Cl32 -0.00109 -0.00054 0.00027
V1 0.00154 0.00233 -0.00185
V2 -0.00119 0.00023 -0.00004
V3 0.00086 -0.00101 0.00123
V4 0.00036 -0.00028 0.00003
Mn1 0.00383 -0.03316 -0.00461
Mn2 0.00130 -0.00398 -0.00309
Mn3 0.00188 0.00208 -0.00091
Mn4 0.00065 0.00083 0.00100
Fe1 -0.00020 0.00472 0.00033
Fe2 -0.00003 0.00064 -0.00038
Fe3 0.00881 -0.01038 0.00572
Fe4 -0.00056 -0.00021 -0.00003

Cl16 moved by -0.00324 -0.00209 0.01450
Cl1 -0.00090 0.00001 0.00063
Cl2 0.00104 -0.00062 -0.00053
Cl3 -0.00119 -0.00076 0.00012
Cl4 0.00151 0.00045 0.00014
Cl5 -0.00065 0.00054 0.00027
Cl6 -0.00184 0.00011 0.00018
Cl7 0.00075 -0.00044 -0.00017
Cl8 0.00246 0.00660 0.00007
Cl9 -0.00120 0.00043 0.00084
Cl10 0.00099 -0.00026 -0.00005
Cl11 -0.00316 -0.00503 0.00133
Cl12 -0.00038 0.00731 0.00610
Cl13 0.00109 -0.00081 0.00226
Cl14 0.00164 -0.00026 0.00136
Cl15 0.00089 -0.00060 -0.00160
Cl16 0.00987 0.00468 -0.05701
Cl17 0.00395 -0.00118 0.01010
Cl18 0.00506 -0.00509 -0.00197
Cl19 0.00333 0.00125 0.00837
Cl20 0.00059 -0.00182 0.00019
Cl21 -0.00011 0.00094 0.00026
Cl22 -0.00180 0.00040 0.00092
Cl23 0.00028 -0.00042 0.00305
Cl24 -0.00150 -0.00351 0.00111
Cl25 -0.00132 -0.00050 0.00203
Cl26 0.00065 -0.00152 0.00043
Cl27 -0.00046 0.00226 -0.00030
Cl28 0.00158 -0.00020 0.00005
Cl29 0.00159 -0.00054 0.00216
Cl30 0.00130 -0.00044 0.00010
Cl31 -0.00875 -0.00224 -0.00466
Cl32 -0.00107 0.00032 -0.00057
V1 0.00122 0.00269 -0.00201
V2 -0.00185 -0.00049 -0.00204
V3 -0.00121 -0.00149 -0.00304
V4 -0.00170 0.00104 -0.00457
Mn1 -0.00017 0.00255 0.00546
Mn2 -0.00805 -0.00270 0.01969
Mn3 0.00054 0.00118 0.00303
Mn4 0.00029 -0.00139 0.00158
Fe1 -0.00045 0.00155 0.00142
Fe2 -0.00024 -0.00012 -0.00110
Fe3 -0.00155 -0.00269 0.00913
Fe4 -0.00107 0.00085 -0.00275

Cl16 moved by 0.00324 0.00209 -0.01450
Cl1 -0.00118 0.00041 0.00007
Cl2 0.00129 -0.00068 0.00032
Cl3 -0.00087 -0.00026 0.00002
Cl4 0.00113 -0.00098 -0.00009
Cl5 -0.00114 0.00049 -0.00032
Cl6 -0.00221 0.00041 -0.00205
Cl7 0.00083 -0.00027 -0.00061
Cl8 -0.00433 -0.00465 0.00082
Cl9 -0.00091 0.00037 0.00009
Cl10 0.00121 -0.00041 -0.00085
Cl11 0.00099 0.00652 -0.00243
Cl12 0.00376 -0.00728 -0.00608
Cl13 0.00093 -0.00037 0.00011
Cl14 -0.00008 -0.00094 -0.00077
Cl15 0.00094 -0.00032 0.00040
Cl16 -0.01078 -0.00289 0.05577
Cl17 -0.00605 0.00123 -0.00969
Cl18 -0.00294 0.00383 0.00179
Cl19 -0.00492 -0.00156 -0.00686
Cl20 0.00186 0.00072 -0.00149
Cl21 -0.00115 -0.00011 -0.00080
Cl22 -0.00198 0.00055 -0.00158
Cl23 0.00124 0.00025 -0.00416
Cl24 -0.00039 0.00527 -0.00029
Cl25 -0.00058 0.00118 -0.00084
Cl26 0.00119 0.00002 -0.00110
Cl27 -0.00213 -0.00076 0.00015
Cl28 0.00209 0.00023 0.00083
Cl29 0.00108 -0.00036 -0.00079
Cl30 0.00089 -0.00068 -0.00050
Cl31 0.00999 0.00099 0.00352
Cl32 -0.00064 0.00061 0.00127
V1 0.00028 0.00018 0.00212
V2 -0.00097 0.00039 0.00249
V3 0.00146 0.00365 0.00182
V4 0.00273 -0.00057 0.00388
Mn1 0.00049 -0.00317 -0.00579
Mn2 0.00719 0.00088 -0.01721
Mn3 0.00025 -0.00093 -0.00365
Mn4 -0.00011 -0.00072 -0.00096
Fe1 0.00035 -0.00173 -0.00140
Fe2 0.00009 0.00012 0.00097
Fe3 0.00155 0.00216 -0.00881
Fe4 -0.00042 -0.00079 0.00266

Cl17 moved by 0.01500 0.00008 0.00005
Cl1 -0.00087 0.00023 0.00023
Cl2 0.00114 -0.00041 -0.00002
Cl3 -0.00101 -0.00035 0.00020
Cl4 0.00131 -0.00025 0.00009
Cl5 -0.00130 0.00125 -0.00044
Cl6 -0.00191 0.00043 -0.00073
Cl7 0.00072 -0.00027 -0.00045
Cl8 -0.00156 0.00386 -0.00103
Cl9 -0.00083 0.00094 0.00001
Cl10 0.00194 -0.00168 -0.00137
Cl11 -0.00120 0.00070 -0.00034
Cl12 0.00161 0.00005 0.00021
Cl13 0.00119 -0.00042 0.00151
Cl14 0.00957 0.00188 0.00067
Cl15 0.00086 -0.00040 -0.00039
Cl16 -0.00167 0.00010 0.00527
Cl17 -0.11537 -0.00824 0.00875
Cl18 0.00124 -0.00370 -0.00400
Cl19 -0.00070 -0.00015 0.00091
Cl20 0.00109 -0.00051 -0.00041
Cl21 0.00092 0.00339 0.00215
Cl22 -0.00192 0.00037 -0.00021
Cl23 0.02098 0.00250 -0.00569
Cl24 -0.00074 0.00251 0.00108
Cl25 -0.00282 -0.00010 0.00201
Cl26 0.00320 -0.00519 0.00138
Cl27 -0.00122 0.00077 0.00018
Cl28 0.00188 0.00012 0.00060
Cl29 0.00122 -0.00047 0.00085
Cl30 0.00080 -0.00078 -0.00037
Cl31 0.00090 -0.00016 -0.00135
Cl32 -0.00071 0.00064 0.00057
V1 0.00073 0.00110 -0.00062
V2 -0.00279 -0.00218 0.00085
V3 0.00017 0.00109 -0.00102
V4 0.05238 -0.00097 0.02538
Mn1 0.00064 -0.00110 -0.00125
Mn2 0.00102 -0.00036 -0.00059
Mn3 0.00038 -0.00025 -0.00068
Mn4 0.00002 -0.00117 -0.00002
Fe1 0.00012 -0.00116 -0.00010
Fe2 0.00007 0.00013 0.00032
Fe3 0.02999 0.00763 -0.03205
Fe4 0.00051 0.00061 -0.00013

Cl17 moved by -0.01500 -0.00008 -0.00005
Cl1 -0.00121 0.00019 0.00047
Cl2 0.00120 -0.00088 -0.00019
Cl3 -0.00105 -0.00066 -0.00006
Cl4 0.00132 -0.00029 -0.00005
Cl5 -0.00050 -0.00022 0.00040
Cl6 -0.00214 0.00009 -0.00115
Cl7 0.00086 -0.00043 -0.00033
Cl8 -0.00027 -0.00186 0.00182
Cl9 -0.00129 -0.00014 0.00092
Cl10 0.00026 0.00098 0.00046
Cl11 -0.00095 0.00091 -0.00079
Cl12 0.00181 -0.00019 -0.00030
Cl13 0.00082 -0.00076 0.00086
Cl14 -0.00802 -0.00314 -0.00017
Cl15 0.00096 -0.00051 -0.00081
Cl16 -0.00045 0.00115 -0.00471
Cl17 0.11727 0.00848 -0.00691
Cl18 0.00081 0.00249 0.00373
Cl19 -0.00098 -0.00016 0.00039
Cl20 0.00135 -0.00060 -0.00088
Cl21 -0.00215 -0.00259 -0.00268
Cl22 -0.00185 0.00058 -0.00046
Cl23 -0.02001 -0.00277 0.00483
Cl24 -0.00115 -0.00074 -0.00026
Cl25 0.00096 0.00081 -0.00077
Cl26 -0.00140 0.00372 -0.00207
Cl27 -0.00135 0.00073 -0.00030
Cl28 0.00179 -0.00008 0.00028
Cl29 0.00144 -0.00043 0.00051
Cl30 0.00138 -0.00035 -0.00004
Cl31 0.00042 -0.00110 0.00027
Cl32 -0.00100 0.00029 0.00013
V1 0.00076 0.00177 0.00076
V2 -0.00007 0.00212 -0.00037
V3 0.00009 0.00108 -0.00020
V4 -0.05464 0.00157 -0.02859
Mn1 -0.00031 0.00062 0.00094
Mn2 -0.00089 -0.00104 0.00116
Mn3 0.00039 0.00050 0.00006
Mn4 0.00016 -0.00095 0.00064
Fe1 -0.00022 0.00094 0.00013
Fe2 -0.00021 -0.00011 -0.00045
Fe3 -0.02999 -0.00842 0.03374
Fe4 -0.00197 -0.00055 0.00002

Cl17 moved by -0.00144 0.01493 -0.00003
Cl1 -0.00104 0.00021 0.00058
Cl2 0.00154 -0.00028 0.00008
Cl3 -0.00102 -0.00044 0.00002
Cl4 0.00134 -0.00012 -0.00010
Cl5 -0.00048 0.00223 -0.00055
Cl6 -0.00208 0.00040 -0.00097
Cl7 0.00085 -0.00042 -0.00017
Cl8 0.00318 0.01064 -0.00753
Cl9 -0.00092 0.00060 0.00056
Cl10 0.00007 0.00201 0.00017
Cl11 -0.00118 0.00085 -0.00113
Cl12 0.00170 -0.00024 -0.00020
Cl13 0.00119 -0.00071 0.00105
Cl14 0.00093 -0.00187 -0.00225
Cl15 0.00096 -0.00036 -0.00063
Cl16 -0.00160 0.00008 -0.00168
Cl17 0.00172 -0.03312 0.01383
Cl18 -0.00195 0.00217 0.00676
Cl19 -0.00092 -0.00035 0.00033
Cl20 0.00126 -0.00064 -0.00093
Cl21 0.00252 0.00138 0.00386
Cl22 -0.00186 0.00059 -0.00069
Cl23 0.00213 -0.00424 -0.00008
Cl24 -0.00046 0.00164 0.00089
Cl25 -0.00186 0.00069 -0.00274
Cl26 -0.00339 0.00417 -0.00449
Cl27 -0.00131 0.00079 -0.00020
Cl28 0.00183 0.00011 0.00026
Cl29 0.00143 -0.00037 0.00021
Cl30 0.00135 -0.00018 -0.00008
Cl31 0.00072 -0.00042 -0.00117
Cl32 -0.00062 0.00097 0.00025
V1 0.00058 0.00149 0.00059
V2 -0.00286 0.00078 0.00101
V3 0.00005 0.00104 0.00006
V4 -0.00281 0.01017 -0.00088
Mn1 -0.00046 0.00018 -0.00022
Mn2 0.00019 -0.00047 0.00106
Mn3 -0.00051 -0.00015 0.00101
Mn4 0.00002 -0.00129 0.00055
Fe1 -0.00019 -0.00073 -0.00040
Fe2 -0.00036 -0.00087 -0.00058
Fe3 0.00381 0.00548 -0.00705
Fe4 -0.00150 -0.00137 0.00158

Cl17 moved by 0.00144 -0.01493 0.00003
Cl1 -0.00104 0.00021 0.00010
Cl2 0.00078 -0.00104 -0.00030
Cl3 -0.00104 -0.00057 0.00013
Cl4 0.00130 -0.00042 0.00015
Cl5 -0.00131 -0.00115 0.00048
Cl6 -0.00197 0.00011 -0.00090
Cl7 0.00073 -0.00029 -0.00062
Cl8 -0.00516 -0.00897 0.00859
Cl9 -0.00119 0.00022 0.00037
Cl10 0.00219 -0.00280 -0.00110
Cl11 -0.00096 0.00075 0.00001
Cl12 0.00173 0.00011 0.00012
Cl13 0.00083 -0.00047 0.00134
Cl14 0.00043 0.00054 0.00281
Cl15 0.00087 -0.00054 -0.00057
Cl16 -0.00049 0.00117 0.00225
Cl17 -0.00427 0.03303 -0.01317
Cl18 0.00393 -0.00332 -0.00690
Cl19 -0.00076 0.00005 0.00098
Cl20 0.00118 -0.00048 -0.00036
Cl21 -0.00377 -0.00045 -0.00444
Cl22 -0.00191 0.00036 0.00005
Cl23 -0.00061 0.00414 -0.00087
Cl24 -0.00141 0.00013 -0.00007
Cl25 0.00000 0.00011 0.00375
Cl26 0.00501 -0.00582 0.00380
Cl27 -0.00126 0.00072 0.00009
Cl28 0.00184 -0.00008 0.00062
Cl29 0.00123 -0.00053 0.00118
Cl30 0.00082 -0.00095 -0.00032
Cl31 0.00061 -0.00085 0.00011
Cl32 -0.00109 -0.00005 0.00045
V1 0.00091 0.00140 -0.00048
V2 -0.00004 -0.00083 -0.00066
V3 0.00022 0.00111 -0.00131
V4 0.00460 -0.00949 0.00065
Mn1 0.00075 -0.00068 -0.00008
Mn2 -0.00006 -0.00093 -0.00051
Mn3 0.00130 0.00042 -0.00165
Mn4 0.00016 -0.00083 0.00006
Fe1 0.00008 0.00053 0.00047
Fe2 0.00022 0.00088 0.00047
Fe3 -0.00349 -0.00574 0.00712
Fe4 0.00010 0.00135 -0.00186

Cl17 moved by -0.00324 -0.00209 0.01450
Cl1 -0.00132 0.00036 -0.00118
Cl2 0.00053 -0.00165 -0.00065
Cl3 -0.00088 -0.00024 0.00060
Cl4 0.00116 -0.00032 0.00074
Cl5 -0.00118 -0.00155 0.00018
Cl6 -0.00175 0.00013 0.00032
Cl7 0.00079 -0.00023 -0.00197
Cl8 -0.00433 -0.01196 0.00626
Cl9 -0.00097 0.00086 0.00041
Cl10 0.00104 0.00120 -0.00062
Cl11 -0.00099 0.00012 0.00107
Cl12 0.00219 0.00030 0.00137
Cl13 0.00118 -0.00074 0.00270
Cl14 0.00323 0.00008 0.00539
Cl15 0.00120 -0.00009 -0.00065
Cl16 0.00289 0.00040 0.01019
Cl17 0.03480 0.02076 -0.10629
Cl18 -0.00283 0.00941 0.00939
Cl19 -0.00056 0.00038 0.00197
Cl20 0.00096 -0.00092 0.00062
Cl21 0.00222 0.00323 0.00082
Cl22 -0.00180 0.00003 0.00117
Cl23 -0.01157 -0.00008 -0.00629
Cl24 -0.00043 0.00162 -0.00019
Cl25 0.00269 -0.00532 0.01317
Cl26 0.00279 -0.00441 0.00072
Cl27 -0.00140 0.00091 0.00115
Cl28 0.00199 -0.00034 0.00141
Cl29 0.00151 -0.00097 0.00254
Cl30 0.00092 -0.00128 -0.00046
Cl31 -0.00036 -0.00263 0.00379
Cl32 -0.00134 -0.00006 0.00040
V1 0.00082 0.00171 -0.00343
V2 -0.00259 -0.00212 -0.00208
V3 -0.00003 0.00099 -0.00453
V4 0.00088 -0.00013 0.01391
Mn1 -0.00218 -0.00260 -0.00134
Mn2 -0.00046 -0.00016 -0.00365
Mn3 0.00160 0.00241 -0.00233
Mn4 0.00003 -0.00117 -0.00102
Fe1 0.00032 0.00034 0.00252
Fe2 0.00015 0.00025 0.00260
Fe3 -0.02825 -0.01132 0.05352
Fe4 -0.00066 0.00481 -0.00226

Cl17 moved by 0.00324 0.00209 -0.01450
Cl1 -0.00076 0.00005 0.00187
Cl2 0.00179 0.00034 0.00043
Cl3 -0.00118 -0.00077 -0.00046
Cl4 0.00147 -0.00022 -0.00070
Cl5 -0.00060 0.00261 -0.00023
Cl6 -0.00230 0.00039 -0.00218
Cl7 0.00080 -0.00048 0.00118
Cl8 0.00240 0.01362 -0.00534
Cl9 -0.00115 -0.00004 0.00051
Cl10 0.00115 -0.00185 -0.00027
Cl11 -0.00115 0.00148 -0.00218
Cl12 0.00124 -0.00043 -0.00145
Cl13 0.00084 -0.00045 -0.00031
Cl14 -0.00151 -0.00125 -0.00494
Cl15 0.00063 -0.00081 -0.00055
Cl16 -0.00486 0.00082 -0.00937
Cl17 -0.03349 -0.01965 0.10258
Cl18 0.00476 -0.01037 -0.00946
Cl19 -0.00113 -0.00068 -0.00065
Cl20 0.00148 -0.00020 -0.00189
Cl21 -0.00346 -0.00237 -0.00128
Cl22 -0.00197 0.00092 -0.00181
Cl23 0.01287 -0.00012 0.00516
Cl24 -0.00146 0.00011 0.00098
Cl25 -0.00473 0.00615 -0.01244
Cl26 -0.00092 0.00282 -0.00135
Cl27 -0.00117 0.00059 -0.00125
Cl28 0.00168 0.00037 -0.00053
Cl29 0.00115 0.00007 -0.00116
Cl30 0.00126 0.00016 0.00005
Cl31 0.00167 0.00134 -0.00479
Cl32 -0.00038 0.00098 0.00030
V1 0.00068 0.00116 0.00352
V2 -0.00028 0.00199 0.00254
V3 0.00029 0.00117 0.00328
V4 -0.00027 0.00060 -0.01456
Mn1 0.00246 0.00210 0.00104
Mn2 0.00059 -0.00123 0.00419
Mn3 -0.00080 -0.00213 0.00168
Mn4 0.00015 -0.00095 0.00163
Fe1 -0.00042 -0.00053 -0.00246
Fe2 -0.00030 -0.00026 -0.00271
Fe3 0.02574 0.00974 -0.04872
Fe4 -0.00080 -0.00478 0.00210

Cl18 moved by 0.01500 0.00008 0.00005
Cl1 -0.00110 0.00056 -0.00024
Cl2 0.00150 -0.00024 -0.00007
Cl3 -0.00104 -0.00037 0.00017
Cl4 0.00141 -0.00035 0.00012
Cl5 -0.00102 0.00042 -0.00001
Cl6 -0.00199 0.00025 -0.00073
Cl7 0.00052 -0.00012 -0.00072
Cl8 -0.00075 0.00202 0.00034
Cl9 -0.00109 0.00049 0.00045
Cl10 0.00108 -0.00016 -0.00040
Cl11 -0.00152 0.00080 -0.00057
Cl12 0.00213 -0.00092 0.00418
Cl13 0.00103 -0.00059 0.00140
Cl14 0.00091 -0.00048 0.00061
Cl15 0.00255 0.00271 0.00032
Cl16 0.00649 -0.01305 0.00414
Cl17 -0.00077 -0.00289 -0.00385
Cl18 -0.08458 0.01109 -0.02604
Cl19 -0.00061 -0.00016 0.00102
Cl20 0.00112 -0.00062 -0.00061
Cl21 -0.00065 0.00065 -0.00005
Cl22 -0.00197 0.00039 -0.00001
Cl23 0.00473 0.00647 0.00636
Cl24 0.01076 0.00401 -0.00198
Cl25 -0.00120 0.00009 0.00087
Cl26 0.00060 -0.00107 0.00103
Cl27 0.00090 0.00085 -0.00158
Cl28 0.00196 0.00034 0.00037
Cl29 0.00147 -0.00053 0.00107
Cl30 0.00106 -0.00066 -0.00023
Cl31 0.00011 0.00509 -0.00379
Cl32 -0.00023 -0.00002 0.00030
V1 0.00079 0.00129 -0.00033
V2 -0.00162 -0.00038 -0.00023
V3 -0.00060 0.00086 -0.00099
V4 0.00183 0.00039 -0.00236
Mn1 0.04636 0.00423 0.02458
Mn2 0.00181 0.00037 -0.00074
Mn3 0.00032 -0.00094 -0.00040
Mn4 -0.00054 -0.00112 -0.00010
Fe1 0.00026 -0.00239 0.00101
Fe2 0.00026 -0.00011 0.00016
Fe3 0.00954 -0.01673 -0.00156
Fe4 -0.00025 0.00055 -0.00094

Cl18 moved by -0.01500 -0.00008 -0.00005
Cl1 -0.00098 -0.00014 0.00093
Cl2 0.00083 -0.00105 -0.00014
Cl3 -0.00102 -0.00064 -0.00003
Cl4 0.00122 -0.00019 -0.00007
Cl5 -0.00078 0.00061 -0.00003
Cl6 -0.00207 0.00027 -0.00115
Cl7 0.00106 -0.00058 -0.00007
Cl8 -0.00112 -0.00008 0.00051
Cl9 -0.00103 0.00032 0.00048
Cl10 0.00112 -0.00050 -0.00050
Cl11 -0.00062 0.00081 -0.00056
Cl12 0.00127 0.00078 -0.00426
Cl13 0.00099 -0.00059 0.00097
Cl14 0.00066 -0.00071 -0.00001
Cl15 -0.00071 -0.00360 -0.00151
Cl16 -0.00846 0.01405 -0.00352
Cl17 -0.00120 0.00291 0.00456
Cl18 0.08395 -0.01282 0.02389
Cl19 -0.00108 -0.00016 0.00029
Cl20 0.00132 -0.00049 -0.00067
Cl21 -0.00060 0.00019 -0.00049
Cl22 -0.00180 0.00055 -0.00065
Cl23 -0.00331 -0.00676 -0.00750
Cl24 -0.01263 -0.00210 0.00269
Cl25 -0.00069 0.00057 0.00033
Cl26 0.00125 -0.00044 -0.00170
Cl27 -0.00354 0.00065 0.00152
Cl28 0.00171 -0.00030 0.00052
Cl29 0.00119 -0.00038 0.00030
Cl30 0.00112 -0.00047 -0.00018
Cl31 0.00127 -0.00630 0.00269
Cl32 -0.00148 0.00097 0.00041
V1 0.00071 0.00158 0.00045
V2 -0.00121 0.00027 0.00069
V3 0.00087 0.00133 -0.00025
V4 -0.00088 0.00008 0.00165
Mn1 -0.04321 -0.00427 -0.02298
Mn2 -0.00167 -0.00177 0.00132
Mn3 0.00046 0.00117 -0.00024
Mn4 0.00072 -0.00100 0.00070
Fe1 -0.00035 0.00215 -0.00099
Fe2 -0.00040 0.00011 -0.00027
Fe3 -0.00961 0.01649 0.00200
Fe4 -0.00124 -0.00047 0.00085

Cl18 moved by -0.00144 0.01493 -0.00003
Cl1 -0.00085 0.00055 -0.00043
Cl2 0.00152 0.00208 0.00023
Cl3 -0.00092 0.00044 0.00043
Cl4 0.00125 -0.00029 0.00046
Cl5 -0.00096 0.00036 -0.00009
Cl6 -0.00201 0.00035 -0.00071
Cl7 0.00134 0.00113 -0.00210
Cl8 -0.00079 0.00553 -0.00093
Cl9 -0.00099 0.00095 0.00025
Cl10 0.00117 0.00059 -0.00052
Cl11 -0.00126 0.00162 -0.00133
Cl12 0.00206 -0.00234 0.00132
Cl13 0.00114 -0.00051 0.00149
Cl14 0.00113 -0.00040 0.00115
Cl15 0.00491 0.00437 0.00119
Cl16 -0.01369 0.00716 -0.00656
Cl17 -0.00409 0.00274 0.01050
Cl18 0.02148 -0.10325 -0.01102
Cl19 -0.00084 -0.00146 0.00005
Cl20 0.00119 -0.00027 -0.00092
Cl21 -0.00018 0.00082 0.00011
Cl22 -0.00175 0.00030 -0.00002
Cl23 0.00760 0.00431 0.00747
Cl24 0.00060 0.00330 -0.00126
Cl25 -0.00112 -0.00084 0.00153
Cl26 0.00115 -0.00176 -0.00131
Cl27 -0.00176 0.00023 0.00172
Cl28 0.00222 0.00130 0.00046
Cl29 0.00133 -0.00069 0.00117
Cl30 0.00105 -0.00059 -0.00033
Cl31 0.00457 0.01219 -0.01013
Cl32 -0.00177 0.00447 0.00074
V1 0.00053 0.00001 -0.00002
V2 -0.00203 -0.00111 -0.00065
V3 -0.00018 0.00281 -0.00250
V4 -0.00049 0.00260 -0.00433
Mn1 -0.00958 0.00383 -0.00512
Mn2 0.00086 0.00056 0.00385
Mn3 -0.00084 -0.00476 0.00077
Mn4 -0.00091 -0.00232 -0.00177
Fe1 -0.00066 -0.00592 0.00208
Fe2 -0.00036 -0.00115 0.00167
Fe3 -0.00796 0.06191 0.01331
Fe4 -0.00114 0.00116 0.00008

Cl18 moved by 0.00144 -0.01493 0.00003
Cl1 -0.00123 -0.00014 0.00113
Cl2 0.00080 -0.00340 -0.00045
Cl3 -0.00114 -0.00146 -0.00028
Cl4 0.00138 -0.00026 -0.00042
Cl5 -0.00084 0.00066 0.00004
Cl6 -0.00204 0.00016 -0.00118
Cl7 0.00027 -0.00180 0.00128
Cl8 -0.00108 -0.00369 0.00180
Cl9 -0.00112 -0.00015 0.00067
Cl10 0.00103 -0.00126 -0.00038
Cl11 -0.00087 -0.00001 0.00022
Cl12 0.00132 0.00223 -0.00151
Cl13 0.00087 -0.00067 0.00087
Cl14 0.00043 -0.00080 -0.00056
Cl15 -0.00303 -0.00526 -0.00235
Cl16 0.01189 -0.00597 0.00725
Cl17 0.00220 -0.00273 -0.00997
Cl18 -0.01991 0.10786 0.01227
Cl19 -0.00085 0.00117 0.00127
Cl20 0.00125 -0.00083 -0.00036
Cl21 -0.00107 0.00002 -0.00066
Cl22 -0.00202 0.00065 -0.00065
Cl23 -0.00631 -0.00454 -0.00866
Cl24 -0.00257 -0.00166 0.00210
Cl25 -0.00078 0.00152 -0.00035
Cl26 0.00070 0.00025 0.00064
Cl27 -0.00080 0.00126 -0.00187
Cl28 0.00145 -0.00127 0.00043
Cl29 0.00132 -0.00021 0.00019
Cl30 0.00113 -0.00054 -0.00008
Cl31 -0.00338 -0.01375 0.00934
Cl32 -0.00001 -0.00343 -0.00002
V1 0.00096 0.00286 0.00015
V2 -0.00079 0.00102 0.00112
V3 0.00046 -0.00065 0.00131
V4 0.00148 -0.00215 0.00368
Mn1 0.00971 -0.00426 0.00471
Mn2 -0.00075 -0.00201 -0.00329
Mn3 0.00163 0.00503 -0.00143
Mn4 0.00109 0.00023 0.00237
Fe1 0.00055 0.00579 -0.00204
Fe2 0.00021 0.00116 -0.00177
Fe3 0.00878 -0.06785 -0.01444
Fe4 -0.00033 -0.00110 -0.00015

Cl18 moved by -0.00324 -0.00209 0.01450
Cl1 -0.00100 0.00025 0.00013
Cl2 0.00107 -0.00078 -0.00046
Cl3 -0.00096 -0.00036 0.00015
Cl4 0.00139 0.00007 0.00029
Cl5 -0.00079 0.00046 0.00002
Cl6 -0.00200 0.00021 -0.00049
Cl7 0.00048 -0.00086 -0.00028
Cl8 -0.00099 0.00250 0.00021
Cl9 -0.00112 0.00050 0.00060
Cl10 0.00103 -0.00007 -0.00024
Cl11 -0.00097 0.00064 -0.00049
Cl12 0.00489 -0.00145 0.00708
Cl13 0.00109 -0.00066 0.00170
Cl14 0.00106 -0.00049 0.00070
Cl15 0.00200 0.00114 -0.00087
Cl16 0.00126 -0.00263 -0.00184
Cl17 -0.00434 0.00649 0.00928
Cl18 -0.00636 -0.00247 -0.03767
Cl19 -0.00065 -0.00054 0.00073
Cl20 0.00114 -0.00083 -0.00039
Cl21 -0.00030 0.00071 -0.00001
Cl22 -0.00175 0.00034 0.00042
Cl23 0.00388 0.00348 0.00174
Cl24 -0.00347 -0.00070 0.00009
Cl25 -0.00113 -0.00014 0.00108
Cl26 0.00110 -0.00152 0.00268
Cl27 -0.00340 0.00088 0.00244
Cl28 0.00191 -0.00011 0.00059
Cl29 0.00155 -0.00066 0.00190
Cl30 0.00117 -0.00057 -0.00012
Cl31 -0.00113 -0.01044 0.00181
Cl32 -0.00100 0.00089 -0.00001
V1 0.00066 0.00153 -0.00071
V2 -0.00169 -0.00038 -0.00087
V3 -0.00138 0.00136 -0.00267
V4 -0.00076 0.00066 -0.00260
Mn1 0.01181 0.00116 0.00751
Mn2 -0.00037 0.00086 -0.00006
Mn3 -0.00014 0.00080 0.00106
Mn4 -0.00025 -0.00160 0.00039
Fe1 -0.00038 0.00067 0.00149
Fe2 -0.00005 -0.00020 -0.00017
Fe3 -0.00048 0.00111 0.00758
Fe4 -0.00064 0.00078 -0.00174

Cl18 moved by 0.00324 0.00209 -0.01450
Cl1 -0.00108 0.00016 0.00057
Cl2 0.00126 -0.00052 0.00024
Cl3 -0.00110 -0.00065 0.00000
Cl4 0.00125 -0.00061 -0.00025
Cl5 -0.00100 0.00056 -0.00006
Cl6 -0.00206 0.00031 -0.00139
Cl7 0.00111 0.00017 -0.00051
Cl8 -0.00089 -0.00055 0.00063
Cl9 -0.00100 0.00031 0.00033
Cl10 0.00116 -0.00060 -0.00066
Cl11 -0.00117 0.00097 -0.00064
Cl12 -0.00137 0.00129 -0.00698
Cl13 0.00093 -0.00052 0.00067
Cl14 0.00051 -0.00069 -0.00010
Cl15 -0.00018 -0.00205 -0.00033
Cl16 -0.00341 0.00396 0.00233
Cl17 0.00249 -0.00665 -0.00877
Cl18 0.00850 0.00112 0.03749
Cl19 -0.00104 0.00021 0.00057
Cl20 0.00130 -0.00028 -0.00089
Cl21 -0.00095 0.00013 -0.00053
Cl22 -0.00202 0.00060 -0.00108
Cl23 -0.00245 -0.00367 -0.00275
Cl24 0.00161 0.00244 0.00075
Cl25 -0.00077 0.00081 0.00012
Cl26 0.00071 0.00003 -0.00347
Cl27 0.00073 0.00062 -0.00247
Cl28 0.00176 0.00015 0.00030
Cl29 0.00112 -0.00025 -0.00052
Cl30 0.00101 -0.00056 -0.00029
Cl31 0.00241 0.00900 -0.00285
Cl32 -0.00072 0.00005 0.00071
V1 0.00084 0.00133 0.00084
V2 -0.00113 0.00028 0.00133
V3 0.00162 0.00082 0.00144
V4 0.00175 -0.00018 0.00189
Mn1 -0.01152 -0.00159 -0.00803
Mn2 0.00049 -0.00225 0.00065
Mn3 0.00092 -0.00056 -0.00169
Mn4 0.00043 -0.00052 0.00022
Fe1 0.00028 -0.00088 -0.00146
Fe2 -0.00010 0.00020 0.00005
Fe3 0.00060 -0.00121 -0.00708
Fe4 -0.00086 -0.00071 0.00165

Cl19 moved by 0.01500 0.00008 0.00005
Cl1 -0.00103 0.00021 0.00053
Cl2 0.00117 -0.00051 0.00000
Cl3 -0.00073 -0.00011 0.00022
Cl4 -0.00017 0.00018 -0.00207
Cl5 -0.00077 0.00067 0.00027
Cl6 -0.00248 0.00053 -0.00139
Cl7 0.00084 -0.00035 -0.00022
Cl8 -0.00083 0.00088 0.00044
Cl9 -0.00106 0.00055 0.00051
Cl10 0.00110 -0.00024 -0.00047
Cl11 0.00051 0.00422 0.00017
Cl12 0.00660 -0.01239 0.00237
Cl13 0.00097 -0.00026 0.00079
Cl14 0.00066 -0.00068 0.00032
Cl15 0.00048 -0.00041 -0.00066
Cl16 -0.00051 -0.00022 0.00458
Cl17 -0.00083 -0.00006 0.00066
Cl18 0.00125 -0.00057 0.00014
Cl19 -0.08081 0.01688 -0.02159
Cl20 0.01304 0.00298 -0.00323
Cl21 -0.00066 0.00035 -0.00031
Cl22 0.00048 0.00613 0.00525
Cl23 0.00071 -0.00012 -0.00023
Cl24 -0.00102 0.00080 0.00043
Cl25 -0.00130 0.00012 0.00183
Cl26 0.00075 -0.00087 -0.00008
Cl27 -0.00165 0.00631 -0.00271
Cl28 0.00264 -0.00053 0.00044
Cl29 0.00133 -0.00305 -0.00295
Cl30 0.00099 -0.00029 0.00003
Cl31 0.00301 -0.00043 -0.00216
Cl32 -0.00077 0.00078 0.00026
V1 0.00122 -0.00101 0.00088
V2 -0.00124 -0.00016 0.00045
V3 0.01605 -0.01837 0.00211
V4 0.00099 0.00069 -0.00126
Mn1 0.00166 0.00075 -0.00092
Mn2 0.03988 0.00108 0.02089
Mn3 -0.00016 0.00006 -0.00073
Mn4 0.00004 -0.00227 0.00012
Fe1 -0.00004 -0.00024 -0.00030
Fe2 -0.00022 -0.00038 -0.00048
Fe3 -0.00097 -0.00055 -0.00002
Fe4 0.00087 -0.00010 -0.00196

Cl19 moved by -0.01500 -0.00008 -0.00005
Cl1 -0.00106 0.00020 0.00017
Cl2 0.00116 -0.00079 -0.00022
Cl3 -0.00133 -0.00094 -0.00007
Cl4 0.00283 -0.00079 0.00220
Cl5 -0.00102 0.00035 -0.00032
Cl6 -0.00158 -0.00002 -0.00050
Cl7 0.00075 -0.00036 -0.00057
Cl8 -0.00104 0.00104 0.00040
Cl9 -0.00106 0.00025 0.00041
Cl10 0.00110 -0.00044 -0.00043
Cl11 -0.00267 -0.00262 -0.00131
Cl12 -0.00320 0.01253 -0.00250
Cl13 0.00104 -0.00092 0.00160
Cl14 0.00091 -0.00051 0.00028
Cl15 0.00134 -0.00049 -0.00055
Cl16 -0.00157 0.00147 -0.00402
Cl17 -0.00112 0.00008 0.00001
Cl18 0.00078 -0.00061 -0.00037
Cl19 0.08157 -0.01683 0.02477
Cl20 -0.01063 -0.00425 0.00205
Cl21 -0.00059 0.00049 -0.00024
Cl22 -0.00434 -0.00505 -0.00589
Cl23 0.00072 -0.00005 -0.00082
Cl24 -0.00087 0.00093 0.00038
Cl25 -0.00059 0.00056 -0.00063
Cl26 0.00110 -0.00064 -0.00060
Cl27 -0.00100 -0.00481 0.00256
Cl28 0.00104 0.00055 0.00044
Cl29 0.00137 0.00209 0.00445
Cl30 0.00119 -0.00084 -0.00045
Cl31 -0.00161 -0.00083 0.00104
Cl32 -0.00094 0.00015 0.00044
V1 0.00027 0.00394 -0.00075
V2 -0.00159 0.00006 0.00001
V3 -0.01541 0.02041 -0.00357
V4 0.00000 -0.00022 0.00057
Mn1 -0.00135 -0.00122 0.00057
Mn2 -0.04243 -0.00284 -0.02213
Mn3 0.00094 0.00020 0.00009
Mn4 0.00013 0.00015 0.00046
Fe1 -0.00006 0.00004 0.00033
Fe2 0.00007 0.00039 0.00037
Fe3 0.00118 0.00006 0.00040
Fe4 -0.00243 0.00015 0.00192

Cl19 moved by -0.00144 0.01493 -0.00003
Cl1 -0.00093 0.00030 0.00067
Cl2 0.00129 0.00031 0.00023
Cl3 -0.00047 0.00258 0.00023
Cl4 0.00152 0.01086 -0.00189
Cl5 -0.00061 0.00082 0.00056
Cl6 -0.00114 0.00190 -0.00247
Cl7 0.00085 -0.00025 -0.00006
Cl8 -0.00103 0.00109 0.00090
Cl9 -0.00114 0.00111 0.00058
Cl10 0.00127 0.00030 -0.00069
Cl11 0.00290 0.00539 0.00108
Cl12 -0.00736 0.00373 -0.00428
Cl13 0.00132 -0.00018 0.00011
Cl14 0.00073 -0.00069 0.00033
Cl15 0.00078 0.00029 -0.00130
Cl16 -0.00047 -0.00135 0.00120
Cl17 -0.00098 -0.00018 0.00083
Cl18 0.00101 -0.00192 -0.00072
Cl19 0.02481 -0.12243 -0.01390
Cl20 0.00286 0.00152 -0.00203
Cl21 -0.00070 0.00046 -0.00038
Cl22 0.00360 0.00198 0.00542
Cl23 0.00087 -0.00027 -0.00013
Cl24 -0.00095 0.00103 0.00016
Cl25 -0.00085 -0.00082 -0.00013
Cl26 0.00073 -0.00162 0.00029
Cl27 0.00226 0.01157 -0.00663
Cl28 0.00079 0.00410 0.00075
Cl29 -0.00130 0.00232 0.00708
Cl30 0.00141 -0.00012 0.00032
Cl31 0.00002 -0.00116 0.00133
Cl32 -0.00052 0.00159 0.00029
V1 -0.00025 -0.00469 0.00222
V2 -0.00164 -0.00100 0.00180
V3 -0.01471 0.08260 0.01647
V4 0.00022 0.00096 -0.00042
Mn1 0.00065 0.00090 0.00325
Mn2 -0.01100 0.00459 -0.00480
Mn3 -0.00066 -0.00117 -0.00219
Mn4 -0.00136 -0.00577 0.00288
Fe1 -0.00034 -0.00134 -0.00006
Fe2 -0.00053 -0.00111 -0.00120
Fe3 -0.00028 0.00141 -0.00185
Fe4 -0.00069 0.00239 -0.00385

Cl19 moved by 0.00144 -0.01493 0.00003
Cl1 -0.00115 0.00012 0.00003
Cl2 0.00104 -0.00161 -0.00044
Cl3 -0.00156 -0.00360 -0.00006
Cl4 0.00116 -0.01115 0.00196
Cl5 -0.00120 0.00020 -0.00062
Cl6 -0.00297 -0.00143 0.00062
Cl7 0.00074 -0.00046 -0.00072
Cl8 -0.00085 0.00085 -0.00004
Cl9 -0.00098 -0.00030 0.00035
Cl10 0.00092 -0.00097 -0.00021
Cl11 -0.00511 -0.00380 -0.00225
Cl12 0.01085 -0.00378 0.00430
Cl13 0.00069 -0.00100 0.00226
Cl14 0.00084 -0.00050 0.00027
Cl15 0.00101 -0.00121 0.00006
Cl16 -0.00159 0.00258 -0.00053
Cl17 -0.00096 0.00020 -0.00014
Cl18 0.00104 0.00071 0.00048
Cl19 -0.02589 0.11531 0.01354
Cl20 -0.00036 -0.00251 0.00072
Cl21 -0.00055 0.00039 -0.00016
Cl22 -0.00757 -0.00102 -0.00638
Cl23 0.00056 0.00010 -0.00091
Cl24 -0.00095 0.00070 0.00064
Cl25 -0.00103 0.00150 0.00132
Cl26 0.00114 0.00010 -0.00095
Cl27 -0.00478 -0.00973 0.00617
Cl28 0.00297 -0.00418 0.00010
Cl29 0.00395 -0.00331 -0.00522
Cl30 0.00080 -0.00103 -0.00075
Cl31 0.00131 -0.00008 -0.00235
Cl32 -0.00119 -0.00065 0.00039
V1 0.00176 0.00749 -0.00211
V2 -0.00118 0.00089 -0.00136
V3 0.01440 -0.07379 -0.01613
V4 0.00074 -0.00048 -0.00029
Mn1 -0.00025 -0.00129 -0.00364
Mn2 0.01130 -0.00623 0.00542
Mn3 0.00144 0.00138 0.00157
Mn4 0.00148 0.00357 -0.00224
Fe1 0.00024 0.00113 0.00011
Fe2 0.00038 0.00113 0.00108
Fe3 0.00045 -0.00188 0.00218
Fe4 -0.00112 -0.00236 0.00390

Cl19 moved by -0.00324 -0.00209 0.01450
Cl1 -0.00092 0.00016 0.00088
Cl2 0.00126 -0.00043 0.00001
Cl3 -0.00111 -0.00102 -0.00012
Cl4 0.00069 0.00195 0.00045
Cl5 -0.00066 0.00075 0.00021
Cl6 -0.00266 -0.00037 -0.00087
Cl7 0.00086 -0.00039 0.00010
Cl8 -0.00089 0.00144 0.00065
Cl9 -0.00114 0.00067 0.00071
Cl10 0.00107 -0.00018 -0.00032
Cl11 -0.00005 0.00250 -0.00089
Cl12 0.00517 -0.00311 -0.00173
Cl13 0.00107 -0.00060 0.00110
Cl14 0.00092 -0.00071 0.00045
Cl15 0.00088 -0.00068 -0.00069
Cl16 0.00177 -0.00060 0.00715
Cl17 -0.00076 -0.00023 0.00152
Cl18 0.00131 -0.00097 -0.00002
Cl19 -0.00801 -0.00291 -0.03537
Cl20 -0.00150 -0.00203 -0.00088
Cl21 -0.00053 0.00041 -0.00023
Cl22 -0.00150 0.00334 -0.00013
Cl23 0.00098 -0.00019 0.00031
Cl24 -0.00104 0.00056 0.00063
Cl25 -0.00074 -0.00027 0.00338
Cl26 0.00090 -0.00117 0.00019
Cl27 -0.00301 -0.00832 0.00070
Cl28 0.00187 0.00061 0.00020
Cl29 -0.00050 0.00604 0.01090
Cl30 0.00162 -0.00031 0.00012
Cl31 -0.00128 -0.00054 0.00198
Cl32 -0.00078 0.00041 0.00053
V1 0.00045 0.00252 0.00149
V2 -0.00153 -0.00023 0.00011
V3 0.00310 0.00380 0.00783
V4 0.00063 0.00110 -0.00229
Mn1 0.00026 0.00138 -0.00085
Mn2 0.01103 -0.00064 0.00738
Mn3 0.00008 -0.00043 -0.00028
Mn4 -0.00076 -0.00071 0.00149
Fe1 -0.00026 -0.00005 -0.00084
Fe2 -0.00041 -0.00041 -0.00117
Fe3 -0.00172 -0.00010 -0.00195
Fe4 -0.00415 -0.00001 -0.00185

Cl19 moved by 0.00324 0.00209 -0.01450
Cl1 -0.00117 0.00025 -0.00018
Cl2 0.00107 -0.00087 -0.00022
Cl3 -0.00094 0.00001 0.00028
Cl4 0.00186 -0.00259 -0.00052
Cl5 -0.00113 0.00027 -0.00026
Cl6 -0.00140 0.00087 -0.00101
Cl7 0.00073 -0.00032 -0.00089
Cl8 -0.00099 0.00047 0.00020
Cl9 -0.00098 0.00013 0.00022
Cl10 0.00112 -0.00049 -0.00058
Cl11 -0.00209 -0.00088 -0.00023
Cl12 -0.00173 0.00290 0.00174
Cl13 0.00094 -0.00058 0.00128
Cl14 0.00065 -0.00048 0.00014
Cl15 0.00094 -0.00023 -0.00050
Cl16 -0.00394 0.00186 -0.00675
Cl17 -0.00119 0.00026 -0.00085
Cl18 0.00071 -0.00021 -0.00022
Cl19 0.00609 0.00292 0.03652
Cl20 0.00390 0.00093 -0.00043
Cl21 -0.00073 0.00042 -0.00031
Cl22 -0.00231 -0.00234 -0.00066
Cl23 0.00043 0.00002 -0.00137
Cl24 -0.00085 0.00118 0.00018
Cl25 -0.00113 0.00093 -0.00207
Cl26 0.00095 -0.00034 -0.00087
Cl27 0.00054 0.01004 -0.00086
Cl28 0.00181 -0.00058 0.00069
Cl29 0.00308 -0.00676 -0.00931
Cl30 0.00056 -0.00081 -0.00054
Cl31 0.00271 -0.00072 -0.00314
Cl32 -0.00093 0.00052 0.00016
V1 0.00105 0.00035 -0.00138
V2 -0.00130 0.00013 0.00035
V3 -0.00249 -0.00213 -0.00897
V4 0.00037 -0.00062 0.00160
Mn1 0.00006 -0.00186 0.00051
Mn2 -0.01091 -0.00084 -0.00663
Mn3 0.00071 0.00069 -0.00036
Mn4 0.00096 -0.00142 -0.00090
Fe1 0.00016 -0.00015 0.00088
Fe2 0.00027 0.00041 0.00106
Fe3 0.00194 -0.00038 0.00234
Fe4 0.00260 0.00007 0.00184

Cl20 moved by 0.01500 0.00008 0.00005
Cl1 -0.00106 0.00023 0.00019
Cl2 0.00127 -0.00071 -0.00002
Cl3 -0.00228 -0.00040 -0.00112
Cl4 0.00144 0.00025 0.00002
Cl5 -0.00092 0.00043 -0.00002
Cl6 0.00048 -0.00578 0.00136
Cl7 0.00077 -0.00032 -0.00054
Cl8 -0.00100 0.00112 0.00022
Cl9 -0.00126 0.00055 0.00043
Cl10 0.00115 -0.00021 -0.00042
Cl11 -0.00085 -0.00525 -0.00727
Cl12 0.00219 0.00163 -0.00042
Cl13 0.00025 0.00291 -0.00057
Cl14 0.00077 -0.00064 0.00098
Cl15 0.00117 -0.00026 -0.00052
Cl16 -0.00110 0.00087 -0.00036
Cl17 -0.00110 0.00004 0.00004
Cl18 0.00091 -0.00063 -0.00023
Cl19 0.01101 0.00268 0.00084
Cl20 -0.04498 0.00523 0.02950
Cl21 -0.00074 0.00048 -0.00025
Cl22 -0.00124 -0.00057 -0.00033
Cl23 0.00069 0.00001 -0.00087
Cl24 -0.00092 0.00093 0.00029
Cl25 0.00024 0.00029 -0.00106
Cl26 0.00096 -0.00088 -0.00041
Cl27 -0.00134 0.00115 -0.00014
Cl28 0.00408 0.00648 0.00465
Cl29 0.00157 -0.00002 0.00143
Cl30 0.00107 -0.00061 -0.00027
Cl31 -0.00010 -0.00084 0.00022
Cl32 -0.00117 0.00048 0.00051
V1 0.01260 -0.01076 -0.00105
V2 -0.00040 -0.00041 0.00003
V3 0.00055 -0.00060 -0.00191
V4 0.00067 -0.00002 0.00046
Mn1 0.00015 -0.00060 0.00018
Mn2 0.01427 0.00623 -0.02401
Mn3 0.00202 0.00034 -0.00074
Mn4 0.00045 -0.00271 0.00002
Fe1 -0.00003 -0.00015 0.00028
Fe2 -0.00003 -0.00003 0.00020
Fe3 0.00069 -0.00035 0.00072
Fe4 -0.00091 0.00047 -0.00011

Cl20 moved by -0.01500 -0.00008 -0.00005
Cl1 -0.00103 0.00019 0.00051
Cl2 0.00107 -0.00059 -0.00019
Cl3 0.00024 -0.00063 0.00130
Cl4 0.00120 -0.00077 0.00002
Cl5 -0.00087 0.00059 -0.00002
Cl6 -0.00451 0.00614 -0.00325
Cl7 0.00082 -0.00038 -0.00024
Cl8 -0.00088 0.00080 0.00063
Cl9 -0.00085 0.00026 0.00050
Cl10 0.00105 -0.00046 -0.00048
Cl11 -0.00134 0.00686 0.00607
Cl12 0.00123 -0.00177 0.00033
Cl13 0.00179 -0.00412 0.00303
Cl14 0.00078 -0.00055 -0.00040
Cl15 0.00065 -0.00064 -0.00068
Cl16 -0.00099 0.00037 0.00092
Cl17 -0.00084 -0.00001 0.00063
Cl18 0.00111 -0.00056 -0.00001
Cl19 -0.01265 -0.00285 0.00036
Cl20 0.04755 -0.00703 -0.02999
Cl21 -0.00052 0.00036 -0.00030
Cl22 -0.00255 0.00154 -0.00032
Cl23 0.00073 -0.00018 -0.00018
Cl24 -0.00097 0.00081 0.00052
Cl25 -0.00218 0.00038 0.00233
Cl26 0.00088 -0.00063 -0.00026
Cl27 -0.00123 0.00036 0.00002
Cl28 -0.00037 -0.00654 -0.00380
Cl29 0.00109 -0.00088 -0.00005
Cl30 0.00111 -0.00052 -0.00014
Cl31 0.00144 -0.00042 -0.00127
Cl32 -0.00055 0.00045 0.00019
V1 -0.01134 0.01416 0.00124
V2 -0.00249 0.00028 0.00046
V3 -0.00027 0.00276 0.00066
V4 0.00032 0.00051 -0.00116
Mn1 0.00015 0.00012 -0.00049
Mn2 -0.01406 -0.00732 0.02376
Mn3 -0.00122 -0.00008 0.00007
Mn4 -0.00028 0.00057 0.00057
Fe1 -0.00008 -0.00006 -0.00026
Fe2 -0.00012 0.00003 -0.00032
Fe3 -0.00048 -0.00013 -0.00035
Fe4 -0.00057 -0.00041 0.00002

Cl20 moved by -0.00144 0.01493 -0.00003
Cl1 -0.00102 0.00036 0.00041
Cl2 0.00109 -0.00067 0.00025
Cl3 -0.00048 0.01046 0.00409
Cl4 0.00184 0.00257 0.00006
Cl5 -0.00051 0.00123 0.00034
Cl6 -0.00767 0.00472 -0.00550
Cl7 0.00091 -0.00023 -0.00038
Cl8 -0.00079 -0.00025 0.00043
Cl9 -0.00089 0.00123 -0.00011
Cl10 0.00133 0.00037 -0.00141
Cl11 -0.00525 0.00111 0.00929
Cl12 0.00478 0.00717 -0.00314
Cl13 0.00299 0.00737 -0.00793
Cl14 0.00054 -0.00164 -0.00039
Cl15 0.00105 0.00063 -0.00032
Cl16 -0.00105 0.00075 -0.00094
Cl17 -0.00092 -0.00007 -0.00001
Cl18 0.00096 -0.00033 -0.00038
Cl19 0.00157 0.00189 0.00025
Cl20 0.01206 -0.11669 -0.01182
Cl21 -0.00120 -0.00047 -0.00122
Cl22 -0.00424 0.00351 0.00129
Cl23 0.00054 -0.00017 -0.00090
Cl24 -0.00090 0.00167 0.00038
Cl25 -0.00145 -0.00013 0.00132
Cl26 0.00082 -0.00095 0.00008
Cl27 -0.00066 0.00238 -0.00049
Cl28 0.00613 0.00405 0.00550
Cl29 0.00293 0.00038 0.00220
Cl30 0.00141 0.00044 0.00035
Cl31 -0.00009 -0.00182 -0.00495
Cl32 -0.00049 0.00070 0.00124
V1 -0.00732 0.07447 0.01085
V2 0.00035 0.00060 0.00533
V3 -0.00087 -0.00451 -0.00163
V4 0.00095 0.00185 -0.00035
Mn1 -0.00064 -0.00198 0.00171
Mn2 0.00061 0.00458 0.00165
Mn3 -0.00024 0.00271 -0.00263
Mn4 -0.00291 -0.00432 -0.00143
Fe1 -0.00046 -0.00089 -0.00078
Fe2 -0.00074 -0.00181 0.00021
Fe3 -0.00044 0.00028 0.00233
Fe4 -0.00167 -0.00052 -0.00285

Cl20 moved by 0.00144 -0.01493 0.00003
Cl1 -0.00106 0.00005 0.00030
Cl2 0.00124 -0.00063 -0.00045
Cl3 -0.00162 -0.01178 -0.00402
Cl4 0.00079 -0.00312 -0.00002
Cl5 -0.00129 -0.00021 -0.00038
Cl6 0.00369 -0.00426 0.00363
Cl7 0.00067 -0.00047 -0.00041
Cl8 -0.00109 0.00218 0.00042
Cl9 -0.00122 -0.00042 0.00104
Cl10 0.00087 -0.00104 0.00052
Cl11 0.00316 0.00061 -0.01056
Cl12 -0.00129 -0.00722 0.00298
Cl13 -0.00105 -0.00879 0.01059
Cl14 0.00102 0.00046 0.00096
Cl15 0.00078 -0.00153 -0.00088
Cl16 -0.00104 0.00049 0.00152
Cl17 -0.00103 0.00009 0.00069
Cl18 0.00107 -0.00088 0.00013
Cl19 -0.00334 -0.00231 0.00106
Cl20 -0.01038 0.12230 0.01172
Cl21 -0.00005 0.00132 0.00069
Cl22 0.00037 -0.00244 -0.00190
Cl23 0.00089 0.00000 -0.00015
Cl24 -0.00099 0.00007 0.00043
Cl25 -0.00043 0.00079 -0.00014
Cl26 0.00102 -0.00057 -0.00075
Cl27 -0.00191 -0.00089 0.00038
Cl28 -0.00251 -0.00401 -0.00468
Cl29 -0.00024 -0.00127 -0.00080
Cl30 0.00077 -0.00157 -0.00076
Cl31 0.00142 0.00055 0.00395
Cl32 -0.00123 0.00023 -0.00054
V1 0.00964 -0.07793 -0.01183
V2 -0.00326 -0.00075 -0.00488
V3 0.00113 0.00679 0.00041
V4 0.00004 -0.00139 -0.00033
Mn1 0.00094 0.00152 -0.00201
Mn2 -0.00042 -0.00603 -0.00123
Mn3 0.00103 -0.00248 0.00197
Mn4 0.00314 0.00219 0.00207
Fe1 0.00035 0.00068 0.00081
Fe2 0.00059 0.00182 -0.00034
Fe3 0.00066 -0.00075 -0.00198
Fe4 0.00018 0.00063 0.00276

Cl20 moved by -0.00324 -0.00209 0.01450
Cl1 -0.00095 0.00010 0.00107
Cl2 0.00126 -0.00019 0.00020
Cl3 -0.00302 -0.00396 -0.00107
Cl4 0.00118 -0.00070 -0.00069
Cl5 -0.00078 0.00051 0.00002
Cl6 -0.00108 -0.00238 -0.00212
Cl7 0.00087 -0.00046 0.00032
Cl8 -0.00114 0.00114 0.00107
Cl9 -0.00103 -0.00018 0.00090
Cl10 0.00105 -0.00073 0.00025
Cl11 -0.00525 0.01400 0.00684
Cl12 -0.00006 -0.00453 0.00062
Cl13 0.00047 -0.01105 0.00805
Cl14 0.00306 -0.00094 0.00381
Cl15 0.00071 -0.00043 -0.00027
Cl16 -0.00095 0.00019 0.00142
Cl17 -0.00073 -0.00024 0.00173
Cl18 0.00107 -0.00090 0.00015
Cl19 -0.00641 -0.00267 -0.00036
Cl20 0.03830 0.00521 -0.08091
Cl21 -0.00018 0.00062 -0.00005
Cl22 -0.00251 0.00110 -0.00068
Cl23 0.00100 -0.00030 0.00121
Cl24 -0.00105 0.00068 0.00072
Cl25 -0.00276 0.00052 0.00298
Cl26 0.00076 -0.00049 -0.00012
Cl27 -0.00137 0.00037 -0.00027
Cl28 0.00347 0.00286 -0.00028
Cl29 0.00164 -0.00009 -0.00043
Cl30 0.00116 -0.00066 -0.00004
Cl31 0.00241 -0.00129 0.00745
Cl32 -0.00073 0.00073 0.00042
V1 0.00020 0.01643 0.01620
V2 -0.00442 0.00060 -0.00223
V3 0.00059 0.00263 0.00242
V4 -0.00091 0.00027 -0.00327
Mn1 0.00051 0.00055 -0.00084
Mn2 -0.02485 -0.01389 0.04248
Mn3 -0.00078 -0.00147 -0.00144
Mn4 0.00112 -0.00115 0.00119
Fe1 -0.00007 -0.00025 -0.00136
Fe2 -0.00020 0.00062 -0.00154
Fe3 0.00069 0.00049 -0.00355
Fe4 -0.00032 -0.00065 0.00001

Cl20 moved by 0.00324 0.00209 -0.01450
Cl1 -0.00114 0.00031 -0.00037
Cl2 0.00107 -0.00111 -0.00041
Cl3 0.00095 0.00313 0.00114
Cl4 0.00145 0.00016 0.00075
Cl5 -0.00101 0.00051 -0.00006
Cl6 -0.00295 0.00290 0.00020
Cl7 0.00072 -0.00025 -0.00110
Cl8 -0.00073 0.00078 -0.00022
Cl9 -0.00108 0.00098 0.00002
Cl10 0.00114 0.00006 -0.00115
Cl11 0.00328 -0.01265 -0.00810
Cl12 0.00351 0.00444 -0.00071
Cl13 0.00151 0.00965 -0.00568
Cl14 -0.00143 -0.00027 -0.00308
Cl15 0.00112 -0.00047 -0.00093
Cl16 -0.00114 0.00104 -0.00083
Cl17 -0.00121 0.00026 -0.00104
Cl18 0.00095 -0.00029 -0.00040
Cl19 0.00479 0.00235 0.00169
Cl20 -0.03799 -0.00764 0.08230
Cl21 -0.00108 0.00021 -0.00051
Cl22 -0.00127 -0.00014 0.00001
Cl23 0.00043 0.00013 -0.00225
Cl24 -0.00084 0.00106 0.00009
Cl25 0.00078 0.00015 -0.00169
Cl26 0.00108 -0.00101 -0.00056
Cl27 -0.00120 0.00114 0.00016
Cl28 0.00015 -0.00280 0.00121
Cl29 0.00102 -0.00082 0.00181
Cl30 0.00102 -0.00046 -0.00036
Cl31 -0.00113 0.00005 -0.00868
Cl32 -0.00098 0.00020 0.00028
V1 0.00122 -0.01329 -0.01561
V2 0.00163 -0.00070 0.00274
V3 -0.00032 -0.00045 -0.00365
V4 0.00187 0.00021 0.00257
Mn1 -0.00021 -0.00103 0.00052
Mn2 0.02712 0.01375 -0.04495
Mn3 0.00156 0.00174 0.00079
Mn4 -0.00099 -0.00098 -0.00059
Fe1 -0.00004 0.00004 0.00139
Fe2 0.00005 -0.00063 0.00143
Fe3 -0.00050 -0.00096 0.00392
Fe4 -0.00117 0.00070 -0.00009

Cl21 moved by 0.01500 0.00008 0.00005
Cl1 -0.00154 0.00057 0.00002
Cl2 0.00102 -0.00074 -0.00004
Cl3 -0.00091 -0.00010 0.00044
Cl4 0.00130 0.00018 0.00018
Cl5 -0.00052 0.00108 0.00016
Cl6 -0.00189 -0.00065 0.00406
Cl7 0.00075 -0.00002 -0.00098
Cl8 -0.00101 0.00083 0.00257
Cl9 -0.00026 0.00426 0.00083
Cl10 0.01440 0.00369 -0.00365
Cl11 -0.00106 0.00046 0.00024
Cl12 0.00174 -0.00005 0.00019
Cl13 0.00970 0.00016 0.00512
Cl14 0.00582 -0.01210 0.00204
Cl15 0.00092 -0.00034 -0.00036
Cl16 -0.00088 0.00070 0.00087
Cl17 0.00055 0.00337 0.00415
Cl18 0.00098 -0.00015 0.00027
Cl19 -0.00088 -0.00023 0.00074
Cl20 0.00111 -0.00115 -0.00029
Cl21 -0.11269 0.01429 -0.04163
Cl22 -0.00173 0.00076 -0.00081
Cl23 0.00078 -0.00080 -0.00163
Cl24 -0.00099 0.00119 0.00051
Cl25 -0.00050 0.00516 0.00007
Cl26 -0.00109 0.00020 -0.00051
Cl27 -0.00126 0.00088 0.00017
Cl28 0.00187 -0.00001 0.00125
Cl29 0.00100 -0.00024 0.00041
Cl30 0.00165 -0.00054 -0.00005
Cl31 0.00058 -0.00079 0.00018
Cl32 -0.00085 0.00044 0.00063
V1 0.00087 0.00191 -0.00257
V2 0.06503 -0.00149 0.03293
V3 0.00025 0.00071 -0.00063
V4 0.01704 -0.01335 0.00005
Mn1 -0.00007 -0.00065 -0.00072
Mn2 0.00011 -0.00027 -0.00064
Mn3 0.00089 0.00075 -0.00170
Mn4 -0.00013 -0.00150 -0.00038
Fe1 0.00032 -0.00037 -0.00022
Fe2 -0.00010 -0.00326 0.00119
Fe3 0.00063 -0.00089 -0.00244
Fe4 -0.00097 -0.00187 -0.00007

Cl21 moved by -0.01500 -0.00008 -0.00005
Cl1 -0.00052 -0.00016 0.00067
Cl2 0.00131 -0.00057 -0.00018
Cl3 -0.00115 -0.00092 -0.00030
Cl4 0.00133 -0.00073 -0.00013
Cl5 -0.00128 -0.00007 -0.00020
Cl6 -0.00209 0.00118 -0.00594
Cl7 0.00083 -0.00069 0.00020
Cl8 -0.00088 0.00110 -0.00171
Cl9 -0.00183 -0.00348 0.00013
Cl10 -0.01238 -0.00456 0.00285
Cl11 -0.00108 0.00115 -0.00138
Cl12 0.00169 -0.00009 -0.00028
Cl13 -0.00777 -0.00134 -0.00292
Cl14 -0.00438 0.01110 -0.00156
Cl15 0.00091 -0.00057 -0.00084
Cl16 -0.00121 0.00055 -0.00032
Cl17 -0.00250 -0.00329 -0.00341
Cl18 0.00104 -0.00105 -0.00053
Cl19 -0.00080 -0.00008 0.00057
Cl20 0.00133 0.00005 -0.00100
Cl21 0.11601 -0.01308 0.04422
Cl22 -0.00204 0.00018 0.00017
Cl23 0.00064 0.00064 0.00054
Cl24 -0.00090 0.00054 0.00029
Cl25 -0.00141 -0.00450 0.00111
Cl26 0.00292 -0.00179 -0.00013
Cl27 -0.00131 0.00062 -0.00028
Cl28 0.00180 0.00004 -0.00039
Cl29 0.00166 -0.00067 0.00096
Cl30 0.00053 -0.00061 -0.00037
Cl31 0.00074 -0.00046 -0.00125
Cl32 -0.00086 0.00049 0.00006
V1 0.00059 0.00096 0.00278
V2 -0.07234 0.00108 -0.03558
V3 0.00001 0.00147 -0.00061
V4 -0.01583 0.01376 -0.00073
Mn1 0.00037 0.00018 0.00042
Mn2 0.00001 -0.00114 0.00122
Mn3 -0.00011 -0.00050 0.00107
Mn4 0.00031 -0.00061 0.00100
Fe1 -0.00044 0.00017 0.00026
Fe2 -0.00006 0.00333 -0.00131
Fe3 -0.00038 0.00042 0.00285
Fe4 -0.00048 0.00198 -0.00007

Cl21 moved by -0.00144 0.01493 -0.00003
Cl1 -0.00019 0.00175 -0.00117
Cl2 0.00108 -0.00083 -0.00020
Cl3 -0.00093 -0.00025 0.00020
Cl4 0.00125 0.00024 0.00003
Cl5 -0.00038 0.00207 0.00026
Cl6 -0.00190 -0.00066 -0.00020
Cl7 0.00104 -0.00009 -0.00093
Cl8 -0.00092 -0.00018 -0.00018
Cl9 0.00432 0.00546 0.00190
Cl10 0.00369 0.00185 -0.00091
Cl11 -0.00106 0.00040 -0.00011
Cl12 0.00171 0.00001 0.00006
Cl13 0.00220 -0.00310 0.00197
Cl14 -0.01096 0.00545 -0.00275
Cl15 0.00098 -0.00017 -0.00065
Cl16 -0.00094 0.00057 0.00078
Cl17 0.00185 0.00087 0.00370
Cl18 0.00124 -0.00022 0.00025
Cl19 -0.00091 -0.00012 0.00063
Cl20 0.00129 -0.00139 -0.00058
Cl21 0.02485 -0.09714 -0.00614
Cl22 -0.00163 0.00099 -0.00093
Cl23 -0.00051 0.00201 0.00506
Cl24 -0.00093 0.00168 0.00034
Cl25 0.00126 0.00695 -0.00217
Cl26 0.00156 0.00659 -0.00072
Cl27 -0.00125 0.00100 0.00000
Cl28 0.00189 0.00005 0.00079
Cl29 0.00124 -0.00018 0.00013
Cl30 0.00107 0.00298 0.00031
Cl31 0.00070 -0.00107 -0.00003
Cl32 -0.00088 0.00052 0.00033
V1 0.00051 0.00154 -0.00197
V2 -0.01494 0.01613 -0.00416
V3 0.00008 0.00028 -0.00021
V4 -0.01047 0.05637 0.00630
Mn1 -0.00016 -0.00079 -0.00054
Mn2 0.00010 -0.00026 -0.00017
Mn3 0.00042 0.00064 -0.00050
Mn4 -0.00004 -0.00141 0.00001
Fe1 -0.00029 -0.00085 0.00119
Fe2 -0.00180 -0.00394 0.00155
Fe3 -0.00090 0.00129 -0.00232
Fe4 -0.00235 -0.00503 0.00173

Cl21 moved by 0.00144 -0.01493 0.00003
Cl1 -0.00194 -0.00139 0.00191
Cl2 0.00125 -0.00047 -0.00001
Cl3 -0.00113 -0.00076 -0.00005
Cl4 0.00138 -0.00078 0.00001
Cl5 -0.00140 -0.00104 -0.00030
Cl6 -0.00204 0.00119 -0.00162
Cl7 0.00055 -0.00061 0.00013
Cl8 -0.00096 0.00210 0.00102
Cl9 -0.00661 -0.00467 -0.00112
Cl10 -0.00142 -0.00243 0.00007
Cl11 -0.00108 0.00121 -0.00100
Cl12 0.00171 -0.00015 -0.00014
Cl13 -0.00013 0.00195 0.00038
Cl14 0.01227 -0.00654 0.00334
Cl15 0.00084 -0.00074 -0.00054
Cl16 -0.00115 0.00068 -0.00023
Cl17 -0.00377 -0.00090 -0.00301
Cl18 0.00079 -0.00098 -0.00050
Cl19 -0.00077 -0.00019 0.00068
Cl20 0.00115 0.00027 -0.00069
Cl21 -0.02567 0.09342 0.00435
Cl22 -0.00214 -0.00004 0.00026
Cl23 0.00193 -0.00212 -0.00605
Cl24 -0.00096 0.00005 0.00047
Cl25 -0.00308 -0.00616 0.00333
Cl26 0.00027 -0.00797 0.00002
Cl27 -0.00132 0.00051 -0.00011
Cl28 0.00178 -0.00001 0.00009
Cl29 0.00142 -0.00072 0.00124
Cl30 0.00116 -0.00419 -0.00074
Cl31 0.00062 -0.00020 -0.00103
Cl32 -0.00082 0.00040 0.00037
V1 0.00098 0.00127 0.00206
V2 0.01238 -0.01657 0.00490
V3 0.00018 0.00189 -0.00102
V4 0.01092 -0.05126 -0.00599
Mn1 0.00045 0.00030 0.00022
Mn2 0.00003 -0.00114 0.00072
Mn3 0.00037 -0.00038 -0.00015
Mn4 0.00021 -0.00070 0.00059
Fe1 0.00019 0.00065 -0.00117
Fe2 0.00161 0.00390 -0.00163
Fe3 0.00111 -0.00178 0.00269
Fe4 0.00084 0.00510 -0.00179

Cl21 moved by -0.00324 -0.00209 0.01450
Cl1 -0.00163 -0.00078 0.00093
Cl2 0.00124 -0.00064 0.00000
Cl3 -0.00078 0.00013 0.00045
Cl4 0.00134 -0.00005 0.00001
Cl5 -0.00099 0.00042 -0.00019
Cl6 0.00516 0.00049 0.01010
Cl7 0.00083 -0.00032 -0.00045
Cl8 -0.00025 0.00067 0.00363
Cl9 -0.00037 0.00241 0.00042
Cl10 -0.00334 -0.00283 -0.00170
Cl11 -0.00097 0.00041 0.00043
Cl12 0.00170 -0.00009 0.00015
Cl13 -0.00025 -0.00181 0.00495
Cl14 0.00300 -0.00100 -0.00445
Cl15 0.00091 -0.00041 -0.00027
Cl16 -0.00096 0.00066 0.00064
Cl17 0.00060 0.00340 0.00116
Cl18 0.00120 -0.00035 0.00009
Cl19 -0.00086 -0.00025 0.00066
Cl20 0.00126 -0.00122 -0.00063
Cl21 -0.01911 0.00159 -0.04427
Cl22 -0.00179 0.00051 -0.00054
Cl23 -0.00068 0.00448 0.00441
Cl24 -0.00098 0.00107 0.00059
Cl25 -0.00076 -0.00336 0.00045
Cl26 0.00146 0.00049 -0.00275
Cl27 -0.00122 0.00084 0.00014
Cl28 0.00223 0.00000 0.00110
Cl29 0.00132 -0.00038 0.00045
Cl30 0.00116 -0.00047 -0.00036
Cl31 0.00068 -0.00079 -0.00004
Cl32 -0.00076 0.00048 0.00067
V1 -0.00171 0.00222 -0.00132
V2 0.01668 -0.00052 0.01758
V3 0.00009 0.00090 -0.00057
V4 -0.00104 -0.00437 0.01104
Mn1 0.00005 -0.00044 -0.00069
Mn2 0.00009 -0.00018 -0.00046
Mn3 0.00042 0.00048 -0.00143
Mn4 -0.00026 -0.00142 -0.00033
Fe1 -0.00001 -0.00022 -0.00060
Fe2 -0.00059 0.00124 0.00108
Fe3 -0.00068 -0.00111 -0.00136
Fe4 -0.00146 0.00017 0.00126

Cl21 moved by 0.00324 0.00209 -0.01450
Cl1 -0.00047 0.00116 -0.00023
Cl2 0.00109 -0.00068 -0.00021
Cl3 -0.00130 -0.00117 -0.00030
Cl4 0.00129 -0.00049 0.00005
Cl5 -0.00081 0.00060 0.00014
Cl6 -0.00942 0.00009 -0.01239
Cl7 0.00076 -0.00039 -0.00035
Cl8 -0.00159 0.00124 -0.00265
Cl9 -0.00174 -0.00141 0.00047
Cl10 0.00543 0.00200 0.00087
Cl11 -0.00117 0.00121 -0.00157
Cl12 0.00173 -0.00004 -0.00023
Cl13 0.00239 0.00069 -0.00257
Cl14 -0.00149 -0.00029 0.00489
Cl15 0.00092 -0.00050 -0.00093
Cl16 -0.00113 0.00059 -0.00008
Cl17 -0.00252 -0.00334 -0.00053
Cl18 0.00083 -0.00083 -0.00034
Cl19 -0.00082 -0.00005 0.00066
Cl20 0.00118 0.00012 -0.00065
Cl21 0.01791 -0.00022 0.04375
Cl22 -0.00198 0.00044 -0.00011
Cl23 0.00203 -0.00451 -0.00532
Cl24 -0.00091 0.00067 0.00022
Cl25 -0.00108 0.00422 0.00067
Cl26 0.00034 -0.00214 0.00209
Cl27 -0.00135 0.00066 -0.00024
Cl28 0.00143 0.00002 -0.00023
Cl29 0.00133 -0.00053 0.00094
Cl30 0.00102 -0.00066 -0.00005
Cl31 0.00064 -0.00047 -0.00102
Cl32 -0.00096 0.00044 0.00002
V1 0.00329 0.00069 0.00141
V2 -0.01960 0.00003 -0.01698
V3 0.00018 0.00126 -0.00069
V4 0.00225 0.00443 -0.01154
Mn1 0.00025 -0.00005 0.00037
Mn2 0.00003 -0.00123 0.00102
Mn3 0.00037 -0.00021 0.00079
Mn4 0.00043 -0.00069 0.00093
Fe1 -0.00010 0.00003 0.00065
Fe2 0.00037 -0.00115 -0.00107
Fe3 0.00086 0.00060 0.00174
Fe4 0.00004 -0.00015 -0.00144

Cl22 moved by 0.01500 0.00008 0.00005
Cl1 -0.00095 0.00021 0.00064
Cl2 0.00120 -0.00063 -0.00007
Cl3 -0.00129 0.00025 -0.00039
Cl4 0.00335 -0.00548 0.00100
Cl5 -0.00050 0.00106 0.00685
Cl6 -0.00150 0.00024 -0.00078
Cl7 0.00071 -0.00026 0.00003
Cl8 -0.00095 0.00108 0.00046
Cl9 -0.00086 0.00180 0.00144
Cl10 0.00099 -0.00018 -0.00036
Cl11 -0.00085 0.00097 -0.00086
Cl12 0.00573 -0.00002 0.00191
Cl13 0.00092 -0.00055 0.00115
Cl14 0.00080 -0.00022 0.00036
Cl15 0.00101 -0.00056 -0.00014
Cl16 -0.00085 0.00060 0.00042
Cl17 -0.00101 0.00003 0.00043
Cl18 0.00093 -0.00047 0.00002
Cl19 0.00157 0.00555 0.00254
Cl20 0.00189 -0.00278 -0.00147
Cl21 -0.00047 0.00070 -0.00010
Cl22 -0.11517 -0.00647 0.00273
Cl23 0.00073 0.00003 -0.00042
Cl24 -0.00094 0.00073 0.00058
Cl25 -0.00120 0.00295 -0.00064
Cl26 0.00126 -0.00014 -0.00089
Cl27 -0.00219 -0.00017 0.00188
Cl28 0.00135 -0.00015 0.00025
Cl29 0.02088 0.00216 -0.00367
Cl30 0.00106 -0.00339 -0.00353
Cl31 0.00064 -0.00047 -0.00050
Cl32 -0.00087 0.00034 0.00043
V1 0.00067 0.00172 0.00030
V2 -0.00126 -0.00088 0.00012
V3 0.05736 -0.00005 0.02429
V4 0.00042 -0.00049 -0.00074
Mn1 0.00010 -0.00017 -0.00044
Mn2 -0.00157 -0.00121 0.00082
Mn3 0.00042 0.00004 -0.00022
Mn4 0.00150 -0.00020 0.00022
Fe1 -0.00007 0.00004 -0.00055
Fe2 0.00092 -0.00152 -0.00132
Fe3 0.00001 -0.00058 -0.00007
Fe4 0.02608 0.00657 -0.03171

Cl22 moved by -0.01500 -0.00008 -0.00005
Cl1 -0.00113 0.00021 0.00006
Cl2 0.00113 -0.00067 -0.00014
Cl3 -0.00076 -0.00127 0.00055
Cl4 -0.00071 0.00500 -0.00081
Cl5 -0.00136 -0.00004 -0.00692
Cl6 -0.00256 0.00027 -0.00110
Cl7 0.00088 -0.00044 -0.00083
Cl8 -0.00093 0.00084 0.00039
Cl9 -0.00126 -0.00096 -0.00049
Cl10 0.00120 -0.00050 -0.00053
Cl11 -0.00129 0.00065 -0.00026
Cl12 -0.00212 -0.00004 -0.00203
Cl13 0.00109 -0.00062 0.00121
Cl14 0.00077 -0.00097 0.00024
Cl15 0.00079 -0.00034 -0.00109
Cl16 -0.00126 0.00065 0.00015
Cl17 -0.00094 -0.00001 0.00025
Cl18 0.00110 -0.00072 -0.00026
Cl19 -0.00328 -0.00621 -0.00110
Cl20 0.00057 0.00168 0.00015
Cl21 -0.00078 0.00015 -0.00044
Cl22 0.11504 0.00763 -0.00252
Cl23 0.00070 -0.00020 -0.00064
Cl24 -0.00095 0.00101 0.00022
Cl25 -0.00063 -0.00223 0.00180
Cl26 0.00060 -0.00138 0.00022
Cl27 -0.00043 0.00174 -0.00211
Cl28 0.00232 0.00019 0.00064
Cl29 -0.01859 -0.00324 0.00555
Cl30 0.00116 0.00223 0.00308
Cl31 0.00069 -0.00078 -0.00055
Cl32 -0.00084 0.00060 0.00026
V1 0.00083 0.00114 -0.00017
V2 -0.00155 0.00077 0.00034
V3 -0.06023 0.00265 -0.02813
V4 0.00055 0.00098 0.00006
Mn1 0.00028 -0.00029 0.00009
Mn2 0.00174 -0.00027 -0.00029
Mn3 0.00036 0.00020 -0.00042
Mn4 -0.00137 -0.00198 0.00035
Fe1 -0.00004 -0.00025 0.00059
Fe2 -0.00104 0.00154 0.00122
Fe3 0.00020 0.00010 0.00045
Fe4 -0.02798 -0.00680 0.03294

Cl22 moved by -0.00144 0.01493 -0.00003
Cl1 -0.00103 0.00015 0.00030
Cl2 0.00116 -0.00054 -0.00013
Cl3 -0.00079 0.00095 -0.00013
Cl4 -0.00474 0.00406 -0.00353
Cl5 -0.00168 -0.00094 -0.00207
Cl6 -0.00206 0.00031 -0.00079
Cl7 0.00090 -0.00039 -0.00039
Cl8 -0.00093 0.00109 0.00033
Cl9 -0.00049 0.00132 0.00114
Cl10 0.00115 -0.00021 -0.00049
Cl11 -0.00098 0.00105 -0.00046
Cl12 0.00151 -0.00205 -0.00061
Cl13 0.00108 -0.00064 0.00130
Cl14 0.00116 -0.00027 0.00044
Cl15 0.00090 -0.00042 -0.00091
Cl16 -0.00113 0.00046 0.00014
Cl17 -0.00107 0.00011 -0.00014
Cl18 0.00094 -0.00079 -0.00032
Cl19 0.00440 0.00127 0.00489
Cl20 0.00012 0.00247 0.00023
Cl21 -0.00035 0.00094 -0.00011
Cl22 0.00216 -0.03382 0.00840
Cl23 0.00083 0.00002 -0.00129
Cl24 -0.00090 0.00079 0.00019
Cl25 0.00299 0.00729 -0.00637
Cl26 0.00101 -0.00053 -0.00045
Cl27 -0.00220 0.00088 -0.00163
Cl28 0.00197 0.00023 0.00042
Cl29 0.00263 -0.00306 0.00185
Cl30 -0.00100 0.00262 0.00630
Cl31 0.00069 -0.00063 -0.00075
Cl32 -0.00083 0.00058 0.00023
V1 0.00063 0.00014 -0.00031
V2 -0.00169 -0.00070 -0.00003
V3 -0.00366 0.01344 -0.00354
V4 -0.00084 0.00018 0.00152
Mn1 0.00051 -0.00008 0.00048
Mn2 -0.00046 -0.00012 0.00004
Mn3 0.00028 -0.00005 -0.00021
Mn4 -0.00045 -0.00180 0.00137
Fe1 -0.00015 -0.00014 0.00029
Fe2 -0.00116 0.00072 -0.00040
Fe3 0.00027 -0.00036 0.00097
Fe4 0.00129 0.00647 -0.00581

Cl22 moved by 0.00144 -0.01493 0.00003
Cl1 -0.00106 0.00026 0.00040
Cl2 0.00117 -0.00076 -0.00009
Cl3 -0.00126 -0.00192 0.00025
Cl4 0.00717 -0.00447 0.00348
Cl5 -0.00015 0.00197 0.00199
Cl6 -0.00199 0.00021 -0.00109
Cl7 0.00069 -0.00032 -0.00040
Cl8 -0.00095 0.00083 0.00052
Cl9 -0.00161 -0.00050 -0.00019
Cl10 0.00104 -0.00047 -0.00041
Cl11 -0.00116 0.00056 -0.00067
Cl12 0.00194 0.00192 0.00055
Cl13 0.00093 -0.00054 0.00107
Cl14 0.00040 -0.00092 0.00015
Cl15 0.00092 -0.00049 -0.00030
Cl16 -0.00096 0.00079 0.00041
Cl17 -0.00087 -0.00009 0.00082
Cl18 0.00108 -0.00040 0.00007
Cl19 -0.00620 -0.00167 -0.00368
Cl20 0.00239 -0.00371 -0.00155
Cl21 -0.00090 -0.00010 -0.00043
Cl22 -0.00626 0.03477 -0.00896
Cl23 0.00059 -0.00020 0.00025
Cl24 -0.00098 0.00094 0.00061
Cl25 -0.00498 -0.00680 0.00775
Cl26 0.00085 -0.00097 -0.00025
Cl27 -0.00037 0.00062 0.00152
Cl28 0.00169 -0.00019 0.00046
Cl29 0.00015 0.00216 -0.00046
Cl30 0.00314 -0.00371 -0.00659
Cl31 0.00063 -0.00063 -0.00031
Cl32 -0.00088 0.00035 0.00047
V1 0.00088 0.00272 0.00043
V2 -0.00113 0.00059 0.00049
V3 0.00430 -0.01126 0.00245
V4 0.00183 0.00027 -0.00222
Mn1 -0.00021 -0.00040 -0.00079
Mn2 0.00059 -0.00129 0.00052
Mn3 0.00050 0.00030 -0.00043
Mn4 0.00062 -0.00031 -0.00075
Fe1 0.00004 -0.00006 -0.00025
Fe2 0.00101 -0.00071 0.00029
Fe3 -0.00006 -0.00012 -0.00060
Fe4 -0.00259 -0.00625 0.00544

Cl22 moved by -0.00324 -0.00209 0.01450
Cl1 -0.00088 0.00026 0.00168
Cl2 0.00137 -0.00036 0.00048
Cl3 -0.00124 -0.00241 0.00007
Cl4 0.00380 -0.00379 -0.00039
Cl5 0.00578 0.00220 0.01276
Cl6 -0.00216 0.00039 -0.00241
Cl7 0.00126 -0.00035 0.00096
Cl8 -0.00103 0.00094 0.00106
Cl9 -0.00035 0.00103 -0.00014
Cl10 0.00143 0.00042 -0.00088
Cl11 -0.00083 0.00101 -0.00030
Cl12 0.00235 0.00033 0.00341
Cl13 0.00102 -0.00043 -0.00039
Cl14 0.00015 -0.00130 0.00006
Cl15 0.00105 -0.00107 0.00101
Cl16 -0.00051 0.00088 0.00168
Cl17 -0.00083 -0.00036 0.00186
Cl18 0.00135 -0.00026 0.00074
Cl19 0.00319 0.00444 0.00207
Cl20 0.00121 0.00110 -0.00071
Cl21 -0.00117 -0.00035 -0.00075
Cl22 0.02822 0.01585 -0.10295
Cl23 0.00086 -0.00046 0.00114
Cl24 -0.00125 0.00050 0.00190
Cl25 -0.00423 -0.00997 0.00618
Cl26 -0.00152 -0.00331 0.00239
Cl27 0.00291 -0.00121 0.00709
Cl28 0.00175 -0.00025 0.00073
Cl29 -0.01256 -0.00030 -0.00778
Cl30 -0.00135 0.00827 0.00808
Cl31 0.00066 -0.00058 0.00061
Cl32 -0.00060 0.00022 0.00147
V1 0.00058 0.00167 0.00210
V2 -0.00095 0.00015 0.00287
V3 0.00185 -0.00255 0.02134
V4 0.00182 0.00287 -0.00293
Mn1 -0.00122 0.00020 -0.00401
Mn2 -0.00128 -0.00218 -0.00136
Mn3 0.00021 -0.00001 -0.00172
Mn4 0.00023 0.00171 -0.00171
Fe1 -0.00046 0.00003 -0.00355
Fe2 -0.00267 -0.00359 -0.00151
Fe3 -0.00055 -0.00008 -0.00333
Fe4 -0.02541 -0.00931 0.05304

Cl22 moved by 0.00324 0.00209 -0.01450
Cl1 -0.00120 0.00016 -0.00098
Cl2 0.00096 -0.00094 -0.00068
Cl3 -0.00081 0.00141 0.00008
Cl4 -0.00111 0.00322 0.00060
Cl5 -0.00739 -0.00116 -0.01244
Cl6 -0.00190 0.00012 0.00052
Cl7 0.00033 -0.00036 -0.00175
Cl8 -0.00084 0.00098 -0.00021
Cl9 -0.00176 -0.00024 0.00105
Cl10 0.00077 -0.00108 -0.00002
Cl11 -0.00131 0.00061 -0.00082
Cl12 0.00134 -0.00042 -0.00349
Cl13 0.00100 -0.00074 0.00273
Cl14 0.00141 0.00010 0.00054
Cl15 0.00075 0.00017 -0.00222
Cl16 -0.00159 0.00037 -0.00111
Cl17 -0.00111 0.00037 -0.00117
Cl18 0.00068 -0.00093 -0.00097
Cl19 -0.00492 -0.00497 -0.00061
Cl20 0.00123 -0.00216 -0.00058
Cl21 -0.00009 0.00118 0.00020
Cl22 -0.02914 -0.01397 0.09754
Cl23 0.00057 0.00029 -0.00218
Cl24 -0.00065 0.00124 -0.00109
Cl25 0.00229 0.01042 -0.00491
Cl26 0.00335 0.00176 -0.00301
Cl27 -0.00567 0.00280 -0.00751
Cl28 0.00192 0.00029 0.00016
Cl29 0.01515 -0.00068 0.00934
Cl30 0.00347 -0.00921 -0.00836
Cl31 0.00067 -0.00067 -0.00165
Cl32 -0.00111 0.00072 -0.00077
V1 0.00091 0.00116 -0.00196
V2 -0.00187 -0.00023 -0.00239
V3 -0.00181 0.00498 -0.02301
V4 -0.00083 -0.00236 0.00223
Mn1 0.00160 -0.00066 0.00364
Mn2 0.00144 0.00071 0.00187
Mn3 0.00057 0.00025 0.00107
Mn4 -0.00008 -0.00388 0.00227
Fe1 0.00035 -0.00024 0.00357
Fe2 0.00251 0.00356 0.00143
Fe3 0.00076 -0.00039 0.00368
Fe4 0.02116 0.00845 -0.04865

Cl23 moved by 0.01500 0.00008 0.00005
Cl1 -0.00111 0.00027 0.00031
Cl2 0.00088 -0.00001 -0.00048
Cl3 -0.00099 -0.00042 0.00015
Cl4 0.00128 -0.00014 0.00012
Cl5 -0.00091 0.00082 0.00005
Cl6 -0.00200 0.00043 -0.00041
Cl7 0.00113 -0.00036 -0.00053
Cl8 0.00421 -0.00830 0.00390
Cl9 -0.00119 0.00064 0.00044
Cl10 0.00132 0.00109 0.00038
Cl11 -0.00113 0.00066 -0.00015
Cl12 0.00178 -0.00006 0.00033
Cl13 0.00110 -0.00066 0.00156
Cl14 0.00105 -0.00030 0.00733
Cl15 0.00121 -0.00008 -0.00097
Cl16 0.00333 0.00126 0.00090
Cl17 0.01976 0.00339 -0.00740
Cl18 0.00504 0.00689 0.00518
Cl19 -0.00085 0.00000 0.00097
Cl20 0.00119 -0.00073 -0.00037
Cl21 -0.00055 -0.00076 -0.00177
Cl22 -0.00187 0.00059 -0.00015
Cl23 -0.12042 -0.00844 -0.00004
Cl24 -0.00024 -0.00077 -0.00043
Cl25 0.00038 0.00190 0.00029
Cl26 0.00018 0.00024 -0.00067
Cl27 -0.00127 0.00093 0.00012
Cl28 0.00182 -0.00007 0.00059
Cl29 0.00129 -0.00040 0.00093
Cl30 0.00119 -0.00032 -0.00007
Cl31 -0.00060 -0.00142 0.00181
Cl32 -0.00125 0.00033 0.00019
V1 0.00075 0.00148 -0.00074
V2 -0.00122 -0.00149 -0.00110
V3 0.00008 0.00076 -0.00118
V4 0.02971 0.00687 -0.03360
Mn1 -0.00140 -0.00113 -0.00006
Mn2 0.00033 -0.00045 -0.00052
Mn3 0.00191 0.00062 -0.00086
Mn4 0.00012 -0.00118 0.00022
Fe1 0.00009 0.00025 0.00042
Fe2 -0.00009 -0.00107 0.00003
Fe3 0.05659 0.00008 0.02620
Fe4 -0.00069 -0.00091 -0.00093

Cl23 moved by -0.01500 -0.00008 -0.00005
Cl1 -0.00097 0.00015 0.00038
Cl2 0.00145 -0.00130 0.00027
Cl3 -0.00107 -0.00058 0.00000
Cl4 0.00135 -0.00040 -0.00007
Cl5 -0.00089 0.00019 -0.00009
Cl6 -0.00205 0.00009 -0.00146
Cl7 0.00046 -0.00035 -0.00027
Cl8 -0.00601 0.01004 -0.00299
Cl9 -0.00092 0.00017 0.00049
Cl10 0.00088 -0.00179 -0.00130
Cl11 -0.00101 0.00094 -0.00097
Cl12 0.00164 -0.00007 -0.00041
Cl13 0.00091 -0.00052 0.00082
Cl14 0.00055 -0.00092 -0.00678
Cl15 0.00062 -0.00083 -0.00022
Cl16 -0.00544 -0.00001 -0.00027
Cl17 -0.02124 -0.00325 0.00781
Cl18 -0.00301 -0.00799 -0.00537
Cl19 -0.00083 -0.00031 0.00035
Cl20 0.00124 -0.00038 -0.00090
Cl21 -0.00070 0.00163 0.00126
Cl22 -0.00190 0.00035 -0.00050
Cl23 0.11779 0.00803 -0.00235
Cl24 -0.00165 0.00253 0.00124
Cl25 -0.00230 -0.00125 0.00095
Cl26 0.00164 -0.00180 0.00005
Cl27 -0.00131 0.00057 -0.00022
Cl28 0.00185 0.00010 0.00030
Cl29 0.00137 -0.00051 0.00045
Cl30 0.00099 -0.00082 -0.00034
Cl31 0.00189 0.00015 -0.00290
Cl32 -0.00046 0.00060 0.00051
V1 0.00074 0.00139 0.00085
V2 -0.00165 0.00139 0.00154
V3 0.00018 0.00142 -0.00008
V4 -0.02857 -0.00613 0.03177
Mn1 0.00170 0.00063 -0.00026
Mn2 -0.00020 -0.00094 0.00106
Mn3 -0.00112 -0.00036 0.00022
Mn4 0.00005 -0.00094 0.00038
Fe1 -0.00020 -0.00045 -0.00038
Fe2 -0.00006 0.00108 -0.00013
Fe3 -0.05296 -0.00055 -0.02327
Fe4 -0.00077 0.00101 0.00083

Cl23 moved by -0.00144 0.01493 -0.00003
Cl1 -0.00094 0.00017 0.00045
Cl2 0.00142 0.00086 -0.00043
Cl3 -0.00103 -0.00042 0.00002
Cl4 0.00135 -0.00016 -0.00007
Cl5 -0.00057 0.00063 0.00016
Cl6 -0.00188 0.00011 -0.00091
Cl7 0.00071 -0.00031 -0.00028
Cl8 -0.00862 0.00831 -0.00372
Cl9 -0.00109 0.00048 0.00038
Cl10 0.00156 0.00053 0.00015
Cl11 -0.00106 0.00089 -0.00094
Cl12 0.00169 -0.00030 0.00000
Cl13 0.00114 -0.00057 0.00105
Cl14 -0.00038 -0.00224 -0.00047
Cl15 0.00105 -0.00013 -0.00048
Cl16 -0.00154 0.00032 -0.00018
Cl17 -0.00033 -0.00429 0.00117
Cl18 0.00720 0.00378 0.00529
Cl19 -0.00088 -0.00035 0.00049
Cl20 0.00132 -0.00062 -0.00089
Cl21 -0.00132 0.00258 0.00459
Cl22 -0.00178 0.00059 -0.00069
Cl23 0.00435 -0.03194 0.00977
Cl24 -0.00178 0.00357 0.00101
Cl25 0.00134 -0.00038 -0.00040
Cl26 0.00255 0.00311 -0.00557
Cl27 -0.00125 0.00073 -0.00024
Cl28 0.00185 0.00014 0.00030
Cl29 0.00120 -0.00028 0.00022
Cl30 0.00129 -0.00005 -0.00011
Cl31 0.00009 -0.00071 -0.00264
Cl32 -0.00070 0.00069 0.00032
V1 0.00060 0.00128 0.00050
V2 -0.00220 0.00049 -0.00064
V3 0.00005 0.00108 0.00004
V4 0.00237 0.01210 -0.00671
Mn1 -0.00059 0.00053 -0.00035
Mn2 0.00034 -0.00046 0.00100
Mn3 -0.00043 -0.00064 0.00090
Mn4 -0.00001 -0.00122 0.00044
Fe1 -0.00020 -0.00127 -0.00019
Fe2 -0.00033 -0.00053 -0.00043
Fe3 -0.00249 0.00473 -0.00250
Fe4 -0.00210 -0.00076 0.00061

Cl23 moved by 0.00144 -0.01493 0.00003
Cl1 -0.00113 0.00025 0.00024
Cl2 0.00089 -0.00221 0.00024
Cl3 -0.00103 -0.00059 0.00013
Cl4 0.00128 -0.00037 0.00012
Cl5 -0.00123 0.00040 -0.00020
Cl6 -0.00217 0.00041 -0.00096
Cl7 0.00087 -0.00039 -0.00052
Cl8 0.00695 -0.00655 0.00466
Cl9 -0.00103 0.00033 0.00055
Cl10 0.00063 -0.00121 -0.00105
Cl11 -0.00108 0.00071 -0.00018
Cl12 0.00174 0.00017 -0.00007
Cl13 0.00088 -0.00062 0.00133
Cl14 0.00183 0.00100 0.00096
Cl15 0.00078 -0.00077 -0.00072
Cl16 -0.00056 0.00092 0.00074
Cl17 -0.00170 0.00423 -0.00040
Cl18 -0.00508 -0.00490 -0.00544
Cl19 -0.00080 0.00005 0.00083
Cl20 0.00112 -0.00050 -0.00040
Cl21 0.00019 -0.00163 -0.00519
Cl22 -0.00200 0.00037 0.00004
Cl23 -0.00245 0.03196 -0.01100
Cl24 -0.00016 -0.00171 -0.00017
Cl25 -0.00314 0.00117 0.00150
Cl26 -0.00067 -0.00464 0.00478
Cl27 -0.00132 0.00078 0.00013
Cl28 0.00181 -0.00011 0.00058
Cl29 0.00147 -0.00061 0.00116
Cl30 0.00088 -0.00108 -0.00030
Cl31 0.00124 -0.00054 0.00158
Cl32 -0.00101 0.00023 0.00038
V1 0.00090 0.00160 -0.00038
V2 -0.00071 -0.00054 0.00102
V3 0.00021 0.00108 -0.00128
V4 -0.00174 -0.01190 0.00662
Mn1 0.00088 -0.00103 0.00005
Mn2 -0.00022 -0.00094 -0.00044
Mn3 0.00122 0.00091 -0.00153
Mn4 0.00019 -0.00090 0.00018
Fe1 0.00008 0.00107 0.00026
Fe2 0.00018 0.00053 0.00033
Fe3 0.00234 -0.00516 0.00265
Fe4 0.00065 0.00078 -0.00082

Cl23 moved by -0.00324 -0.00209 0.01450
Cl1 -0.00118 0.00033 -0.00111
Cl2 0.00084 -0.00274 -0.00015
Cl3 -0.00089 -0.00021 0.00057
Cl4 0.00120 -0.00039 0.00070
Cl5 -0.00150 -0.00035 -0.00051
Cl6 -0.00158 0.00031 0.00029
Cl7 0.00065 -0.00021 -0.00186
Cl8 0.00295 -0.00436 0.00068
Cl9 -0.00091 0.00099 0.00011
Cl10 0.00164 0.00032 -0.00086
Cl11 -0.00099 0.00008 0.00090
Cl12 0.00217 0.00031 0.00136
Cl13 0.00111 -0.00064 0.00245
Cl14 0.00563 0.00040 0.01092
Cl15 0.00118 -0.00019 -0.00036
Cl16 -0.00153 0.00101 0.00403
Cl17 -0.01080 -0.00027 -0.00485
Cl18 0.00587 0.00557 0.00284
Cl19 -0.00056 0.00024 0.00156
Cl20 0.00088 -0.00090 0.00093
Cl21 -0.00162 0.00565 0.00475
Cl22 -0.00180 -0.00030 0.00125
Cl23 0.02754 0.01577 -0.09701
Cl24 -0.00076 0.00225 0.00001
Cl25 -0.00638 -0.00464 0.00729
Cl26 -0.00067 -0.00651 0.00229
Cl27 -0.00132 0.00078 0.00101
Cl28 0.00198 -0.00031 0.00141
Cl29 0.00151 -0.00085 0.00234
Cl30 0.00067 -0.00157 -0.00058
Cl31 0.00461 -0.00328 0.01015
Cl32 -0.00097 0.00014 0.00050
V1 0.00066 0.00146 -0.00324
V2 -0.00362 -0.00296 -0.00110
V3 -0.00015 0.00119 -0.00418
V4 -0.02253 -0.00957 0.04971
Mn1 -0.00125 -0.00168 -0.00154
Mn2 -0.00140 -0.00030 -0.00348
Mn3 0.00066 0.00305 -0.00211
Mn4 -0.00010 -0.00108 -0.00104
Fe1 0.00001 0.00028 0.00220
Fe2 0.00041 0.00038 0.00258
Fe3 0.00046 -0.00217 0.01283
Fe4 -0.00014 0.00503 -0.00170

Cl23 moved by 0.00324 0.00209 -0.01450
Cl1 -0.00090 0.00008 0.00181
Cl2 0.00148 0.00141 -0.00006
Cl3 -0.00117 -0.00080 -0.00043
Cl4 0.00144 -0.00015 -0.00066
Cl5 -0.00028 0.00139 0.00047
Cl6 -0.00247 0.00021 -0.00217
Cl7 0.00093 -0.00050 0.00108
Cl8 -0.00486 0.00635 0.00011
Cl9 -0.00121 -0.00018 0.00082
Cl10 0.00055 -0.00099 -0.00003
Cl11 -0.00115 0.00153 -0.00204
Cl12 0.00126 -0.00044 -0.00146
Cl13 0.00090 -0.00054 -0.00009
Cl14 -0.00422 -0.00158 -0.01066
Cl15 0.00064 -0.00072 -0.00084
Cl16 -0.00068 0.00023 -0.00342
Cl17 0.00892 0.00030 0.00563
Cl18 -0.00386 -0.00679 -0.00316
Cl19 -0.00113 -0.00055 -0.00026
Cl20 0.00156 -0.00022 -0.00221
Cl21 0.00040 -0.00491 -0.00535
Cl22 -0.00197 0.00126 -0.00192
Cl23 -0.02903 -0.01700 0.10055
Cl24 -0.00113 -0.00053 0.00080
Cl25 0.00460 0.00542 -0.00626
Cl26 0.00252 0.00510 -0.00297
Cl27 -0.00125 0.00073 -0.00113
Cl28 0.00168 0.00034 -0.00054
Cl29 0.00115 -0.00005 -0.00098
Cl30 0.00151 0.00046 0.00018
Cl31 -0.00317 0.00197 -0.01093
Cl32 -0.00074 0.00079 0.00020
V1 0.00084 0.00141 0.00338
V2 0.00079 0.00288 0.00153
V3 0.00041 0.00098 0.00298
V4 0.02605 0.01106 -0.05483
Mn1 0.00156 0.00121 0.00125
Mn2 0.00150 -0.00111 0.00407
Mn3 0.00011 -0.00279 0.00150
Mn4 0.00027 -0.00104 0.00166
Fe1 -0.00012 -0.00048 -0.00218
Fe2 -0.00056 -0.00040 -0.00272
Fe3 0.00011 0.00171 -0.01236
Fe4 -0.00133 -0.00503 0.00160

Cl24 moved by 0.01500 0.00008 0.00005
Cl1 -0.00176 0.00441 -0.00275
Cl2 0.00136 -0.00052 -0.00011
Cl3 -0.00092 -0.00058 0.00015
Cl4 0.00126 -0.00012 -0.00018
Cl5 -0.00100 0.00054 0.00075
Cl6 -0.00205 0.00027 -0.00103
Cl7 0.00550 -0.00743 0.00368
Cl8 -0.00078 0.00141 0.00039
Cl9 -0.00110 0.00047 0.00040
Cl10 0.00091 -0.00023 -0.00040
Cl11 -0.00083 0.00100 -0.00048
Cl12 0.00162 0.00011 -0.00058
Cl13 0.00101 -0.00057 0.00105
Cl14 0.00077 -0.00066 0.00034
Cl15 0.00197 -0.00732 -0.00802
Cl16 -0.00060 0.00215 0.00000
Cl17 -0.00076 0.00051 0.00099
Cl18 0.01269 0.00205 0.00030
Cl19 -0.00092 -0.00016 0.00054
Cl20 0.00124 -0.00051 -0.00074
Cl21 -0.00067 0.00043 -0.00032
Cl22 -0.00188 0.00051 -0.00063
Cl23 0.00142 -0.00082 -0.00028
Cl24 -0.05066 0.00687 0.03059
Cl25 -0.00094 0.00014 0.00055
Cl26 0.00202 -0.00077 -0.00190
Cl27 -0.00208 0.00054 0.00083
Cl28 0.00154 0.00001 0.00070
Cl29 0.00120 -0.00042 0.00043
Cl30 0.00101 -0.00042 -0.00017
Cl31 0.00066 -0.00030 -0.00060
Cl32 0.00228 0.00842 0.00569
V1 0.00070 0.00142 0.00027
V2 -0.00132 -0.00014 0.00040
V3 0.00067 0.00099 -0.00015
V4 0.00048 0.00063 -0.00056
Mn1 0.01636 0.00738 -0.02476
Mn2 0.00005 -0.00105 0.00063
Mn3 0.00079 -0.00125 -0.00036
Mn4 0.00165 -0.00087 -0.00010
Fe1 0.00770 -0.01360 -0.00362
Fe2 0.00179 -0.00035 -0.00061
Fe3 0.00020 -0.00200 -0.00108
Fe4 -0.00058 -0.00015 0.00071

Cl24 moved by -0.01500 -0.00008 -0.00005
Cl1 -0.00037 -0.00400 0.00347
Cl2 0.00096 -0.00080 -0.00011
Cl3 -0.00114 -0.00043 0.00000
Cl4 0.00137 -0.00041 0.00022
Cl5 -0.00078 0.00049 -0.00078
Cl6 -0.00200 0.00024 -0.00086
Cl7 -0.00399 0.00686 -0.00453
Cl8 -0.00110 0.00051 0.00047
Cl9 -0.00102 0.00033 0.00053
Cl10 0.00128 -0.00045 -0.00050
Cl11 -0.00131 0.00061 -0.00065
Cl12 0.00181 -0.00024 0.00049
Cl13 0.00100 -0.00061 0.00131
Cl14 0.00080 -0.00053 0.00025
Cl15 -0.00010 0.00645 0.00685
Cl16 -0.00147 -0.00090 0.00056
Cl17 -0.00118 -0.00050 -0.00032
Cl18 -0.01069 -0.00340 -0.00044
Cl19 -0.00077 -0.00015 0.00077
Cl20 0.00120 -0.00061 -0.00054
Cl21 -0.00058 0.00040 -0.00023
Cl22 -0.00189 0.00043 -0.00003
Cl23 0.00002 0.00063 -0.00078
Cl24 0.04873 -0.00460 -0.03074
Cl25 -0.00095 0.00053 0.00064
Cl26 -0.00014 -0.00073 0.00116
Cl27 -0.00051 0.00097 -0.00096
Cl28 0.00212 0.00003 0.00018
Cl29 0.00146 -0.00049 0.00093
Cl30 0.00117 -0.00070 -0.00024
Cl31 0.00066 -0.00097 -0.00045
Cl32 -0.00399 -0.00739 -0.00493
V1 0.00080 0.00145 -0.00014
V2 -0.00150 0.00004 0.00007
V3 -0.00041 0.00119 -0.00107
V4 0.00050 -0.00015 -0.00012
Mn1 -0.01622 -0.00821 0.02538
Mn2 0.00007 -0.00035 -0.00006
Mn3 0.00001 0.00151 -0.00028
Mn4 -0.00146 -0.00125 0.00072
Fe1 -0.00754 0.01311 0.00359
Fe2 -0.00194 0.00036 0.00048
Fe3 -0.00001 0.00155 0.00146
Fe4 -0.00091 0.00020 -0.00078

Cl24 moved by -0.00144 0.01493 -0.00003
Cl1 0.00191 0.00991 -0.01052
Cl2 0.00220 0.00416 0.00244
Cl3 -0.00114 -0.00040 0.00054
Cl4 0.00149 -0.00147 0.00008
Cl5 -0.00106 -0.00094 -0.00091
Cl6 -0.00190 0.00040 -0.00099
Cl7 -0.00872 0.00700 -0.00739
Cl8 -0.00053 0.00403 0.00016
Cl9 -0.00094 0.00091 -0.00040
Cl10 0.00132 0.00057 -0.00111
Cl11 -0.00083 0.00198 -0.00034
Cl12 0.00173 0.00006 -0.00122
Cl13 0.00104 -0.00044 0.00122
Cl14 0.00126 -0.00001 0.00075
Cl15 -0.00470 0.00033 0.01176
Cl16 0.00195 0.00759 -0.00247
Cl17 0.00060 0.00087 0.00154
Cl18 0.00296 0.00197 -0.00069
Cl19 -0.00090 0.00000 0.00035
Cl20 0.00128 0.00025 -0.00070
Cl21 -0.00031 0.00127 0.00013
Cl22 -0.00202 0.00038 -0.00073
Cl23 -0.00098 0.00241 0.00085
Cl24 0.01055 -0.11127 -0.00708
Cl25 -0.00114 0.00006 0.00105
Cl26 0.00042 -0.00138 0.00036
Cl27 -0.00210 -0.00054 -0.00478
Cl28 0.00206 0.00036 0.00131
Cl29 0.00145 -0.00055 0.00022
Cl30 0.00063 -0.00172 -0.00114
Cl31 0.00138 0.00083 -0.00088
Cl32 0.00734 0.00822 0.00869
V1 0.00048 0.00038 -0.00064
V2 -0.00212 -0.00160 0.00064
V3 -0.00059 0.00164 0.00165
V4 -0.00021 0.00003 -0.00312
Mn1 0.00083 0.00495 0.00070
Mn2 -0.00071 -0.00248 0.00236
Mn3 -0.00158 -0.00364 -0.00137
Mn4 -0.00044 0.00176 -0.00227
Fe1 -0.00959 0.06785 0.00732
Fe2 0.00114 0.00085 0.00529
Fe3 -0.00126 -0.00652 -0.00073
Fe4 -0.00027 0.00198 0.00008

Cl24 moved by 0.00144 -0.01493 0.00003
Cl1 -0.00389 -0.00924 0.01096
Cl2 0.00013 -0.00537 -0.00261
Cl3 -0.00092 -0.00062 -0.00039
Cl4 0.00115 0.00092 -0.00004
Cl5 -0.00072 0.00194 0.00088
Cl6 -0.00215 0.00012 -0.00089
Cl7 0.01007 -0.00757 0.00647
Cl8 -0.00135 -0.00209 0.00070
Cl9 -0.00117 -0.00010 0.00132
Cl10 0.00088 -0.00124 0.00021
Cl11 -0.00131 -0.00037 -0.00078
Cl12 0.00169 -0.00019 0.00112
Cl13 0.00098 -0.00074 0.00115
Cl14 0.00031 -0.00118 -0.00015
Cl15 0.00644 -0.00132 -0.01279
Cl16 -0.00410 -0.00642 0.00309
Cl17 -0.00258 -0.00086 -0.00088
Cl18 -0.00085 -0.00307 0.00045
Cl19 -0.00078 -0.00031 0.00096
Cl20 0.00116 -0.00135 -0.00059
Cl21 -0.00095 -0.00042 -0.00068
Cl22 -0.00175 0.00057 0.00006
Cl23 0.00248 -0.00269 -0.00193
Cl24 -0.01162 0.10678 0.00705
Cl25 -0.00075 0.00061 0.00015
Cl26 0.00140 -0.00013 -0.00102
Cl27 -0.00049 0.00205 0.00460
Cl28 0.00161 -0.00032 -0.00042
Cl29 0.00121 -0.00035 0.00115
Cl30 0.00155 0.00059 0.00072
Cl31 -0.00005 -0.00208 -0.00019
Cl32 -0.00887 -0.00720 -0.00782
V1 0.00102 0.00248 0.00077
V2 -0.00071 0.00149 -0.00017
V3 0.00083 0.00053 -0.00285
V4 0.00120 0.00042 0.00244
Mn1 -0.00059 -0.00536 -0.00092
Mn2 0.00083 0.00106 -0.00180
Mn3 0.00234 0.00388 0.00071
Mn4 0.00062 -0.00384 0.00288
Fe1 0.00869 -0.06223 -0.00648
Fe2 -0.00127 -0.00082 -0.00536
Fe3 0.00148 0.00596 0.00108
Fe4 -0.00121 -0.00190 -0.00017

Cl24 moved by -0.00324 -0.00209 0.01450
Cl1 -0.00255 -0.00989 0.00698
Cl2 0.00087 -0.00275 -0.00093
Cl3 -0.00103 -0.00005 0.00027
Cl4 0.00111 -0.00015 0.00068
Cl5 0.00104 0.00011 0.00326
Cl6 -0.00200 0.00014 -0.00028
Cl7 0.00419 -0.00336 0.00026
Cl8 -0.00108 0.00015 -0.00003
Cl9 -0.00125 -0.00003 0.00105
Cl10 0.00106 -0.00108 0.00011
Cl11 -0.00135 0.00078 -0.00035
Cl12 0.00178 -0.00051 0.00088
Cl13 0.00104 -0.00071 0.00194
Cl14 0.00085 -0.00064 0.00018
Cl15 -0.00407 0.01258 0.00874
Cl16 -0.00287 -0.00367 0.00071
Cl17 -0.00060 0.00030 -0.00034
Cl18 -0.00420 -0.00342 -0.00123
Cl19 -0.00079 -0.00041 0.00092
Cl20 0.00110 -0.00072 -0.00033
Cl21 -0.00055 0.00025 -0.00012
Cl22 -0.00170 0.00029 0.00129
Cl23 -0.00001 0.00022 -0.00128
Cl24 0.03994 0.01120 -0.08153
Cl25 -0.00099 0.00072 0.00074
Cl26 -0.00064 -0.00057 0.00177
Cl27 0.00071 0.00004 0.00854
Cl28 0.00209 0.00021 0.00038
Cl29 0.00145 -0.00063 0.00208
Cl30 0.00147 -0.00033 0.00013
Cl31 0.00044 -0.00100 -0.00089
Cl32 0.00050 0.00309 -0.00093
V1 0.00085 0.00130 -0.00121
V2 -0.00141 0.00064 -0.00119
V3 0.00101 0.00182 -0.00416
V4 0.00055 -0.00043 0.00010
Mn1 -0.02841 -0.01514 0.04499
Mn2 0.00045 0.00014 -0.00042
Mn3 0.00114 0.00066 0.00071
Mn4 -0.00162 -0.00286 -0.00055
Fe1 -0.00408 0.01099 0.01150
Fe2 -0.00172 0.00115 -0.00273
Fe3 0.00109 0.00195 0.00310
Fe4 -0.00183 -0.00036 -0.00282

Cl24 moved by 0.00324 0.00209 -0.01450
Cl1 0.00050 0.01053 -0.00634
Cl2 0.00146 0.00143 0.00071
Cl3 -0.00103 -0.00096 -0.00013
Cl4 0.00152 -0.00038 -0.00064
Cl5 -0.00290 0.00094 -0.00343
Cl6 -0.00205 0.00038 -0.00161
Cl7 -0.00256 0.00260 -0.00097
Cl8 -0.00080 0.00175 0.00089
Cl9 -0.00087 0.00083 -0.00012
Cl10 0.00113 0.00041 -0.00101
Cl11 -0.00079 0.00083 -0.00078
Cl12 0.00165 0.00039 -0.00100
Cl13 0.00097 -0.00047 0.00043
Cl14 0.00072 -0.00055 0.00042
Cl15 0.00577 -0.01324 -0.00979
Cl16 0.00077 0.00488 -0.00015
Cl17 -0.00135 -0.00028 0.00103
Cl18 0.00618 0.00223 0.00097
Cl19 -0.00089 0.00009 0.00039
Cl20 0.00134 -0.00040 -0.00096
Cl21 -0.00070 0.00059 -0.00043
Cl22 -0.00207 0.00065 -0.00196
Cl23 0.00144 -0.00039 0.00023
Cl24 -0.03966 -0.00824 0.07957
Cl25 -0.00090 -0.00006 0.00045
Cl26 0.00256 -0.00094 -0.00253
Cl27 -0.00322 0.00144 -0.00845
Cl28 0.00158 -0.00018 0.00049
Cl29 0.00120 -0.00028 -0.00072
Cl30 0.00071 -0.00079 -0.00053
Cl31 0.00088 -0.00027 -0.00018
Cl32 -0.00226 -0.00223 0.00155
V1 0.00064 0.00157 0.00135
V2 -0.00141 -0.00074 0.00166
V3 -0.00073 0.00036 0.00294
V4 0.00043 0.00091 -0.00080
Mn1 0.02648 0.01343 -0.04234
Mn2 -0.00032 -0.00154 0.00099
Mn3 -0.00035 -0.00037 -0.00134
Mn4 0.00178 0.00073 0.00119
Fe1 0.00406 -0.01150 -0.01167
Fe2 0.00159 -0.00115 0.00258
Fe3 -0.00089 -0.00242 -0.00273
Fe4 0.00036 0.00043 0.00275

Cl25 moved by 0.01500 0.00008 0.00005
Cl1 -0.00069 0.00039 0.00077
Cl2 0.00114 -0.00044 -0.00011
Cl3 -0.00104 -0.00047 -0.00002
Cl4 0.00118 -0.00014 0.00007
Cl5 0.00122 0.00728 0.00295
Cl6 -0.00179 0.00076 -0.00017
Cl7 0.00072 -0.00030 -0.00008
Cl8 -0.00100 0.00120 0.00023
Cl9 -0.00103 0.00097 0.00033
Cl10 0.00124 0.00078 -0.00032
Cl11 -0.00108 0.00075 -0.00084
Cl12 0.00163 0.00002 -0.00032
Cl13 0.00183 -0.00155 0.00106
Cl14 0.01386 0.00313 -0.00072
Cl15 0.00089 -0.00046 -0.00077
Cl16 -0.00111 0.00060 -0.00012
Cl17 -0.00287 -0.00109 0.00360
Cl18 0.00076 -0.00079 -0.00040
Cl19 -0.00119 -0.00011 0.00080
Cl20 0.00246 -0.00096 -0.00228
Cl21 -0.00015 0.00268 0.00030
Cl22 -0.00220 0.00446 -0.00323
Cl23 0.00203 0.00227 -0.00556
Cl24 -0.00094 0.00068 0.00033
Cl25 -0.06219 0.00458 0.04715
Cl26 0.00248 -0.00675 -0.00728
Cl27 -0.00138 0.00085 -0.00037
Cl28 0.00181 0.00003 0.00031
Cl29 0.00456 -0.00540 0.00357
Cl30 0.00122 -0.00028 -0.00002
Cl31 0.00052 -0.00051 -0.00092
Cl32 -0.00088 0.00050 0.00024
V1 0.00060 0.00176 0.00020
V2 -0.00192 -0.00213 -0.00123
V3 0.00180 0.00053 -0.00069
V4 0.02895 0.00523 -0.03504
Mn1 0.00038 -0.00008 0.00036
Mn2 0.00049 -0.00080 0.00115
Mn3 0.00041 -0.00015 0.00015
Mn4 0.00013 -0.00116 0.00060
Fe1 -0.00009 -0.00007 -0.00012
Fe2 0.00012 -0.00263 -0.00068
Fe3 0.00245 -0.00057 0.00141
Fe4 0.00666 -0.01256 -0.00431

Cl25 moved by -0.01500 -0.00008 -0.00005
Cl1 -0.00139 0.00002 -0.00007
Cl2 0.00119 -0.00086 -0.00010
Cl3 -0.00102 -0.00054 0.00016
Cl4 0.00145 -0.00041 -0.00002
Cl5 -0.00303 -0.00617 -0.00297
Cl6 -0.00226 -0.00025 -0.00172
Cl7 0.00086 -0.00041 -0.00071
Cl8 -0.00088 0.00072 0.00062
Cl9 -0.00108 -0.00017 0.00060
Cl10 0.00095 -0.00146 -0.00058
Cl11 -0.00105 0.00086 -0.00029
Cl12 0.00180 -0.00015 0.00024
Cl13 0.00020 0.00036 0.00130
Cl14 -0.01249 -0.00447 0.00144
Cl15 0.00094 -0.00044 -0.00043
Cl16 -0.00097 0.00065 0.00068
Cl17 0.00091 0.00114 -0.00294
Cl18 0.00126 -0.00040 0.00015
Cl19 -0.00049 -0.00020 0.00053
Cl20 0.00003 -0.00017 0.00093
Cl21 -0.00109 -0.00182 -0.00083
Cl22 -0.00162 -0.00351 0.00258
Cl23 -0.00067 -0.00245 0.00452
Cl24 -0.00095 0.00106 0.00047
Cl25 0.06059 -0.00329 -0.04756
Cl26 -0.00057 0.00528 0.00665
Cl27 -0.00119 0.00065 0.00027
Cl28 0.00185 0.00000 0.00057
Cl29 -0.00195 0.00458 -0.00223
Cl30 0.00095 -0.00087 -0.00040
Cl31 0.00080 -0.00075 -0.00014
Cl32 -0.00083 0.00042 0.00046
V1 0.00088 0.00112 -0.00007
V2 -0.00094 0.00206 0.00171
V3 -0.00153 0.00166 -0.00057
V4 -0.02825 -0.00530 0.03587
Mn1 -0.00008 -0.00040 -0.00068
Mn2 -0.00038 -0.00061 -0.00058
Mn3 0.00038 0.00041 -0.00079
Mn4 0.00004 -0.00095 0.00001
Fe1 -0.00002 -0.00013 0.00015
Fe2 -0.00025 0.00263 0.00058
Fe3 -0.00225 0.00010 -0.00104
Fe4 -0.00790 0.01248 0.00420

Cl25 moved by -0.00144 0.01493 -0.00003
Cl1 -0.00062 0.00058 0.00125
Cl2 0.00128 0.00001 0.00018
Cl3 -0.00090 0.00037 0.00049
Cl4 0.00150 0.00058 -0.00052
Cl5 0.00519 0.00820 0.00481
Cl6 -0.00065 0.00137 0.00006
Cl7 0.00099 -0.00024 0.00042
Cl8 -0.00086 0.00171 0.00011
Cl9 -0.00080 0.00233 0.00007
Cl10 0.00220 0.00209 -0.00060
Cl11 -0.00115 0.00087 -0.00043
Cl12 0.00150 -0.00047 -0.00097
Cl13 -0.00044 0.00174 0.00290
Cl14 0.00364 0.00171 -0.00072
Cl15 0.00083 -0.00038 -0.00057
Cl16 -0.00132 0.00030 -0.00067
Cl17 -0.00118 0.00042 -0.00602
Cl18 0.00080 -0.00178 -0.00082
Cl19 -0.00102 -0.00135 -0.00020
Cl20 0.00106 -0.00099 -0.00037
Cl21 0.00406 0.00719 -0.00202
Cl22 0.00075 0.00747 -0.00904
Cl23 0.00220 -0.00093 -0.00498
Cl24 -0.00114 0.00059 0.00073
Cl25 0.00967 -0.09199 -0.00443
Cl26 -0.00946 0.00081 0.01369
Cl27 -0.00126 0.00094 -0.00093
Cl28 0.00205 0.00032 0.00059
Cl29 -0.00577 0.00583 -0.00543
Cl30 0.00226 0.00446 0.00208
Cl31 0.00070 -0.00040 -0.00138
Cl32 -0.00071 0.00075 0.00051
V1 0.00048 0.00115 -0.00195
V2 -0.00431 -0.00432 -0.00022
V3 0.00028 0.00150 0.00403
V4 -0.00125 0.01536 0.00187
Mn1 0.00071 0.00050 0.00063
Mn2 0.00047 0.00009 0.00101
Mn3 0.00005 -0.00061 -0.00014
Mn4 -0.00029 -0.00192 0.00068
Fe1 -0.00034 -0.00054 -0.00128
Fe2 -0.00261 -0.00509 -0.00233
Fe3 0.00049 -0.00115 0.00374
Fe4 -0.00706 0.04293 0.00614

Cl25 moved by 0.00144 -0.01493 0.00003
Cl1 -0.00145 -0.00016 -0.00055
Cl2 0.00105 -0.00131 -0.00039
Cl3 -0.00116 -0.00137 -0.00035
Cl4 0.00113 -0.00111 0.00057
Cl5 -0.00685 -0.00703 -0.00474
Cl6 -0.00342 -0.00086 -0.00194
Cl7 0.00059 -0.00047 -0.00120
Cl8 -0.00102 0.00021 0.00074
Cl9 -0.00132 -0.00150 0.00084
Cl10 0.00001 -0.00274 -0.00029
Cl11 -0.00099 0.00074 -0.00069
Cl12 0.00192 0.00034 0.00087
Cl13 0.00255 -0.00305 -0.00058
Cl14 -0.00204 -0.00273 0.00115
Cl15 0.00100 -0.00052 -0.00063
Cl16 -0.00077 0.00095 0.00121
Cl17 -0.00067 -0.00029 0.00659
Cl18 0.00121 0.00059 0.00056
Cl19 -0.00067 0.00102 0.00151
Cl20 0.00137 -0.00013 -0.00090
Cl21 -0.00541 -0.00643 0.00173
Cl22 -0.00444 -0.00634 0.00818
Cl23 -0.00071 0.00078 0.00391
Cl24 -0.00075 0.00114 0.00008
Cl25 -0.01087 0.08827 0.00503
Cl26 0.01110 -0.00237 -0.01420
Cl27 -0.00131 0.00056 0.00081
Cl28 0.00162 -0.00028 0.00029
Cl29 0.00824 -0.00658 0.00667
Cl30 -0.00007 -0.00551 -0.00246
Cl31 0.00063 -0.00086 0.00031
Cl32 -0.00100 0.00018 0.00019
V1 0.00101 0.00170 0.00207
V2 0.00140 0.00415 0.00071
V3 -0.00002 0.00068 -0.00521
V4 0.00212 -0.01517 -0.00252
Mn1 -0.00041 -0.00098 -0.00093
Mn2 -0.00034 -0.00148 -0.00043
Mn3 0.00073 0.00086 -0.00049
Mn4 0.00046 -0.00020 -0.00006
Fe1 0.00023 0.00034 0.00131
Fe2 0.00244 0.00504 0.00219
Fe3 -0.00026 0.00060 -0.00335
Fe4 0.00511 -0.03865 -0.00564

Cl25 moved by -0.00324 -0.00209 0.01450
Cl1 -0.00147 0.00017 -0.00019
Cl2 0.00113 -0.00110 -0.00008
Cl3 -0.00102 -0.00061 0.00027
Cl4 0.00130 -0.00107 0.00059
Cl5 -0.00123 -0.00028 -0.00119
Cl6 -0.00141 0.00078 -0.00142
Cl7 0.00084 -0.00041 -0.00102
Cl8 -0.00095 -0.00029 0.00106
Cl9 -0.00117 -0.00031 0.00010
Cl10 0.00104 -0.00111 -0.00067
Cl11 -0.00103 0.00079 0.00029
Cl12 0.00211 0.00006 0.00107
Cl13 0.00015 -0.00024 0.00078
Cl14 -0.00575 -0.00246 -0.00171
Cl15 0.00099 -0.00044 -0.00007
Cl16 -0.00060 0.00081 0.00205
Cl17 0.00086 -0.00282 0.01333
Cl18 0.00136 0.00056 0.00071
Cl19 0.00043 -0.00057 0.00360
Cl20 -0.00064 0.00014 0.00169
Cl21 -0.00188 -0.00378 -0.00077
Cl22 -0.00331 -0.00826 0.00579
Cl23 -0.00015 -0.00147 0.00790
Cl24 -0.00096 0.00139 0.00057
Cl25 0.05958 0.01237 -0.11118
Cl26 -0.00502 0.00949 0.00564
Cl27 -0.00126 0.00048 0.00105
Cl28 0.00190 -0.00017 0.00087
Cl29 0.00439 -0.00389 0.00268
Cl30 0.00074 -0.00227 -0.00096
Cl31 0.00079 -0.00113 0.00129
Cl32 -0.00084 0.00030 0.00073
V1 0.00091 0.00066 -0.00059
V2 -0.00003 0.00156 0.00294
V3 -0.00091 0.00241 -0.00446
V4 -0.04204 -0.01546 0.06842
Mn1 -0.00048 -0.00092 -0.00195
Mn2 -0.00078 -0.00075 -0.00230
Mn3 0.00052 0.00101 -0.00171
Mn4 0.00006 -0.00062 -0.00091
Fe1 0.00011 -0.00019 0.00007
Fe2 0.00070 0.00218 0.00171
Fe3 -0.00119 0.00007 -0.00543
Fe4 -0.00576 0.01546 0.01139

Cl25 moved by 0.00324 0.00209 -0.01450
Cl1 -0.00062 0.00024 0.00087
Cl2 0.00120 -0.00021 -0.00013
Cl3 -0.00104 -0.00040 -0.00013
Cl4 0.00133 0.00053 -0.00054
Cl5 -0.00061 0.00119 0.00110
Cl6 -0.00264 -0.00027 -0.00046
Cl7 0.00075 -0.00030 0.00022
Cl8 -0.00093 0.00219 -0.00021
Cl9 -0.00095 0.00110 0.00084
Cl10 0.00115 0.00041 -0.00023
Cl11 -0.00111 0.00081 -0.00142
Cl12 0.00132 -0.00019 -0.00115
Cl13 0.00186 -0.00093 0.00160
Cl14 0.00722 0.00120 0.00226
Cl15 0.00084 -0.00046 -0.00113
Cl16 -0.00149 0.00043 -0.00148
Cl17 -0.00272 0.00277 -0.01226
Cl18 0.00067 -0.00174 -0.00095
Cl19 -0.00215 0.00029 -0.00239
Cl20 0.00317 -0.00127 -0.00307
Cl21 0.00061 0.00458 0.00019
Cl22 -0.00043 0.00940 -0.00651
Cl23 0.00153 0.00125 -0.00878
Cl24 -0.00092 0.00035 0.00023
Cl25 -0.05804 -0.01024 0.10783
Cl26 0.00681 -0.01087 -0.00621
Cl27 -0.00131 0.00103 -0.00115
Cl28 0.00177 0.00021 0.00001
Cl29 -0.00169 0.00293 -0.00123
Cl30 0.00144 0.00112 0.00055
Cl31 0.00054 -0.00014 -0.00234
Cl32 -0.00087 0.00063 -0.00004
V1 0.00058 0.00223 0.00071
V2 -0.00279 -0.00161 -0.00250
V3 0.00119 -0.00024 0.00317
V4 0.03959 0.01446 -0.06461
Mn1 0.00077 0.00043 0.00164
Mn2 0.00091 -0.00065 0.00286
Mn3 0.00027 -0.00074 0.00107
Mn4 0.00012 -0.00150 0.00152
Fe1 -0.00022 -0.00001 -0.00001
Fe2 -0.00084 -0.00211 -0.00180
Fe3 0.00138 -0.00050 0.00578
Fe4 0.00435 -0.01540 -0.01170

Cl26 moved by 0.01500 0.00008 0.00005
Cl1 -0.00005 -0.00099 0.00041
Cl2 0.00116 -0.00066 -0.00016
Cl3 -0.00105 -0.00045 0.00002
Cl4 0.00136 -0.00016 -0.00006
Cl5 0.01435 0.00482 -0.00061
Cl6 -0.00217 0.00023 -0.00079
Cl7 0.00102 0.00026 0.00046
Cl8 -0.00112 0.00118 0.00040
Cl9 -0.00100 0.00112 0.00052
Cl10 0.00114 -0.00004 -0.00052
Cl11 -0.00108 0.00082 -0.00075
Cl12 0.00179 -0.00003 -0.00045
Cl13 0.00124 -0.00042 0.00132
Cl14 0.00161 0.00538 0.00193
Cl15 0.00089 -0.00055 -0.00088
Cl16 -0.00123 0.00072 -0.00003
Cl17 0.00136 -0.00403 0.00220
Cl18 0.00068 -0.00041 0.00003
Cl19 -0.00102 -0.00038 0.00055
Cl20 0.00126 -0.00065 -0.00081
Cl21 -0.00261 0.00095 -0.00005
Cl22 -0.00154 0.00058 -0.00276
Cl23 0.00000 0.00147 -0.00214
Cl24 0.00012 0.00048 -0.00103
Cl25 0.00059 -0.00981 -0.00661
Cl26 -0.05591 0.00383 0.03931
Cl27 -0.00152 0.00081 -0.00039
Cl28 0.00181 0.00004 0.00029
Cl29 -0.00068 -0.00118 0.00351
Cl30 0.00151 0.00340 -0.00064
Cl31 0.00063 -0.00051 -0.00085
Cl32 -0.00087 0.00045 0.00025
V1 0.00068 0.00154 0.00026
V2 -0.00133 -0.00181 0.00001
V3 0.00166 0.00123 0.00016
V4 0.01447 -0.00966 -0.00491
Mn1 0.00052 -0.00026 0.00064
Mn2 0.00023 -0.00069 0.00083
Mn3 0.00042 0.00001 -0.00002
Mn4 0.00010 -0.00122 0.00075
Fe1 -0.00014 0.00040 0.00003
Fe2 -0.00026 -0.00220 -0.00178
Fe3 0.00144 -0.00085 0.00057
Fe4 0.02153 0.00727 -0.02825

Cl26 moved by -0.01500 -0.00008 -0.00005
Cl1 -0.00205 0.00142 0.00030
Cl2 0.00117 -0.00064 -0.00004
Cl3 -0.00101 -0.00055 0.00013
Cl4 0.00127 -0.00038 0.00010
Cl5 -0.01593 -0.00363 0.00043
Cl6 -0.00188 0.00029 -0.00109
Cl7 0.00057 -0.00095 -0.00124
Cl8 -0.00075 0.00074 0.00045
Cl9 -0.00112 -0.00031 0.00040
Cl10 0.00106 -0.00062 -0.00038
Cl11 -0.00107 0.00079 -0.00037
Cl12 0.00164 -0.00011 0.00036
Cl13 0.00078 -0.00076 0.00105
Cl14 -0.00007 -0.00667 -0.00142
Cl15 0.00093 -0.00035 -0.00032
Cl16 -0.00086 0.00052 0.00058
Cl17 -0.00324 0.00392 -0.00149
Cl18 0.00133 -0.00078 -0.00030
Cl19 -0.00067 0.00007 0.00076
Cl20 0.00118 -0.00046 -0.00047
Cl21 0.00139 -0.00005 -0.00045
Cl22 -0.00222 0.00036 0.00210
Cl23 0.00145 -0.00163 0.00109
Cl24 -0.00205 0.00126 0.00190
Cl25 -0.00251 0.01045 0.00770
Cl26 0.05744 -0.00599 -0.03865
Cl27 -0.00105 0.00069 0.00027
Cl28 0.00186 0.00000 0.00060
Cl29 0.00336 0.00026 -0.00210
Cl30 0.00066 -0.00452 0.00023
Cl31 0.00070 -0.00075 -0.00022
Cl32 -0.00084 0.00048 0.00045
V1 0.00081 0.00133 -0.00014
V2 -0.00155 0.00172 0.00042
V3 -0.00139 0.00095 -0.00138
V4 -0.01370 0.01038 0.00434
Mn1 -0.00021 -0.00021 -0.00095
Mn2 -0.00011 -0.00071 -0.00026
Mn3 0.00037 0.00024 -0.00062
Mn4 0.00007 -0.00090 -0.00014
Fe1 0.00005 -0.00061 -0.00001
Fe2 0.00013 0.00218 0.00165
Fe3 -0.00123 0.00036 -0.00018
Fe4 -0.02272 -0.00678 0.02686

Cl26 moved by -0.00144 0.01493 -0.00003
Cl1 -0.00292 0.00322 0.00207
Cl2 0.00133 0.00017 0.00032
Cl3 -0.00095 0.00006 0.00026
Cl4 0.00136 0.00022 -0.00037
Cl5 0.00179 0.00127 -0.00042
Cl6 -0.00178 0.00049 -0.00023
Cl7 0.00220 0.00053 0.00078
Cl8 -0.00085 0.00181 -0.00006
Cl9 -0.00038 0.00226 0.00018
Cl10 0.00169 0.00168 -0.00077
Cl11 -0.00112 0.00093 -0.00057
Cl12 0.00144 -0.00039 -0.00086
Cl13 0.00149 -0.00044 0.00177
Cl14 0.00472 0.00489 0.00305
Cl15 0.00084 -0.00050 -0.00049
Cl16 -0.00128 0.00032 -0.00058
Cl17 -0.00561 0.00486 -0.00386
Cl18 0.00074 -0.00164 -0.00116
Cl19 -0.00093 -0.00100 0.00009
Cl20 0.00109 -0.00074 -0.00041
Cl21 0.00051 0.00769 0.00228
Cl22 -0.00130 0.00074 -0.00253
Cl23 0.00176 0.00371 -0.00551
Cl24 -0.00106 0.00028 0.00064
Cl25 -0.00709 0.00230 0.01049
Cl26 0.01153 -0.10323 -0.00812
Cl27 -0.00109 0.00085 -0.00075
Cl28 0.00194 0.00028 0.00054
Cl29 0.00061 -0.00044 -0.00542
Cl30 0.00696 0.01124 -0.00398
Cl31 0.00069 -0.00043 -0.00128
Cl32 -0.00066 0.00070 0.00050
V1 0.00048 0.00084 -0.00085
V2 -0.00397 -0.00422 -0.00117
V3 -0.00047 0.00105 0.00207
V4 -0.00775 0.05785 0.00881
Mn1 0.00059 0.00055 0.00053
Mn2 0.00044 -0.00013 0.00104
Mn3 -0.00002 -0.00070 0.00000
Mn4 -0.00016 -0.00160 0.00054
Fe1 -0.00056 0.00006 -0.00192
Fe2 -0.00282 -0.00373 -0.00141
Fe3 0.00081 -0.00045 0.00434
Fe4 -0.00226 0.00885 0.00236

Cl26 moved by 0.00144 -0.01493 0.00003
Cl1 0.00074 -0.00268 -0.00132
Cl2 0.00100 -0.00148 -0.00053
Cl3 -0.00111 -0.00107 -0.00012
Cl4 0.00127 -0.00078 0.00042
Cl5 -0.00367 -0.00032 0.00039
Cl6 -0.00228 0.00001 -0.00166
Cl7 -0.00058 -0.00122 -0.00155
Cl8 -0.00102 0.00011 0.00091
Cl9 -0.00173 -0.00148 0.00076
Cl10 0.00049 -0.00236 -0.00014
Cl11 -0.00102 0.00068 -0.00056
Cl12 0.00198 0.00026 0.00079
Cl13 0.00051 -0.00073 0.00058
Cl14 -0.00326 -0.00628 -0.00238
Cl15 0.00099 -0.00041 -0.00071
Cl16 -0.00081 0.00092 0.00115
Cl17 0.00373 -0.00505 0.00464
Cl18 0.00129 0.00047 0.00091
Cl19 -0.00075 0.00070 0.00123
Cl20 0.00135 -0.00036 -0.00087
Cl21 -0.00175 -0.00697 -0.00297
Cl22 -0.00248 0.00021 0.00189
Cl23 -0.00041 -0.00393 0.00456
Cl24 -0.00082 0.00145 0.00016
Cl25 0.00524 -0.00168 -0.00945
Cl26 -0.01027 0.10697 0.00832
Cl27 -0.00148 0.00064 0.00065
Cl28 0.00173 -0.00025 0.00034
Cl29 0.00206 -0.00051 0.00689
Cl30 -0.00463 -0.01212 0.00342
Cl31 0.00064 -0.00084 0.00022
Cl32 -0.00105 0.00022 0.00020
V1 0.00102 0.00203 0.00099
V2 0.00122 0.00416 0.00158
V3 0.00075 0.00114 -0.00335
V4 0.00933 -0.06243 -0.01036
Mn1 -0.00029 -0.00104 -0.00085
Mn2 -0.00032 -0.00127 -0.00048
Mn3 0.00080 0.00096 -0.00064
Mn4 0.00033 -0.00051 0.00007
Fe1 0.00045 -0.00024 0.00195
Fe2 0.00266 0.00380 0.00129
Fe3 -0.00062 0.00005 -0.00397
Fe4 0.00078 -0.00878 -0.00240

Cl26 moved by -0.00324 -0.00209 0.01450
Cl1 -0.00217 0.00080 -0.00026
Cl2 0.00121 -0.00073 0.00009
Cl3 -0.00105 -0.00076 0.00020
Cl4 0.00125 -0.00121 0.00062
Cl5 -0.00844 -0.00216 -0.00154
Cl6 -0.00203 0.00006 -0.00145
Cl7 0.00143 0.00002 -0.00098
Cl8 -0.00086 0.00029 0.00081
Cl9 -0.00109 -0.00026 0.00028
Cl10 0.00085 -0.00106 -0.00083
Cl11 -0.00102 0.00078 -0.00003
Cl12 0.00212 0.00010 0.00162
Cl13 0.00048 -0.00053 0.00099
Cl14 0.00023 -0.00165 0.00015
Cl15 0.00093 -0.00036 0.00018
Cl16 -0.00065 0.00057 0.00129
Cl17 0.00081 -0.00364 0.00134
Cl18 0.00246 -0.00133 0.00330
Cl19 -0.00055 0.00064 0.00143
Cl20 0.00115 -0.00011 -0.00037
Cl21 -0.00047 -0.00105 -0.00322
Cl22 -0.00258 0.00026 0.00307
Cl23 0.00038 -0.00609 0.00240
Cl24 -0.00271 0.00158 0.00264
Cl25 -0.00719 0.01513 0.00703
Cl26 0.04898 0.00750 -0.09731
Cl27 -0.00151 0.00029 0.00138
Cl28 0.00186 -0.00011 0.00086
Cl29 0.00399 -0.00319 0.01581
Cl30 -0.00165 -0.00882 -0.00002
Cl31 0.00067 -0.00092 0.00045
Cl32 -0.00074 0.00037 0.00074
V1 0.00098 0.00138 -0.00028
V2 -0.00031 0.00173 0.00095
V3 0.00112 0.00179 -0.00461
V4 -0.00530 0.01199 0.01793
Mn1 -0.00065 -0.00027 -0.00263
Mn2 -0.00042 -0.00119 -0.00150
Mn3 0.00037 0.00048 -0.00135
Mn4 0.00009 -0.00042 -0.00107
Fe1 0.00001 -0.00102 -0.00050
Fe2 0.00167 0.00182 0.00326
Fe3 -0.00125 0.00197 -0.00276
Fe4 -0.03041 -0.01264 0.05186

Cl26 moved by 0.00324 0.00209 -0.01450
Cl1 0.00009 -0.00039 0.00095
Cl2 0.00112 -0.00057 -0.00031
Cl3 -0.00101 -0.00024 -0.00005
Cl4 0.00138 0.00068 -0.00058
Cl5 0.00675 0.00318 0.00156
Cl6 -0.00202 0.00044 -0.00041
Cl7 0.00015 -0.00073 0.00018
Cl8 -0.00101 0.00162 0.00003
Cl9 -0.00102 0.00108 0.00065
Cl10 0.00135 0.00040 -0.00007
Cl11 -0.00112 0.00082 -0.00109
Cl12 0.00131 -0.00024 -0.00171
Cl13 0.00154 -0.00064 0.00139
Cl14 0.00129 0.00044 0.00051
Cl15 0.00089 -0.00054 -0.00138
Cl16 -0.00143 0.00067 -0.00074
Cl17 -0.00280 0.00362 -0.00071
Cl18 -0.00039 0.00010 -0.00342
Cl19 -0.00114 -0.00096 -0.00012
Cl20 0.00129 -0.00100 -0.00091
Cl21 -0.00073 0.00197 0.00264
Cl22 -0.00118 0.00068 -0.00378
Cl23 0.00100 0.00579 -0.00341
Cl24 0.00074 0.00018 -0.00175
Cl25 0.00546 -0.01478 -0.00602
Cl26 -0.05009 -0.01049 0.10074
Cl27 -0.00106 0.00121 -0.00150
Cl28 0.00181 0.00015 0.00003
Cl29 -0.00147 0.00237 -0.01489
Cl30 0.00387 0.00782 -0.00039
Cl31 0.00065 -0.00034 -0.00152
Cl32 -0.00097 0.00056 -0.00004
V1 0.00051 0.00149 0.00039
V2 -0.00254 -0.00185 -0.00057
V3 -0.00087 0.00039 0.00339
V4 0.00632 -0.01120 -0.01835
Mn1 0.00094 -0.00021 0.00232
Mn2 0.00055 -0.00020 0.00207
Mn3 0.00041 -0.00022 0.00072
Mn4 0.00008 -0.00170 0.00169
Fe1 -0.00012 0.00080 0.00055
Fe2 -0.00183 -0.00183 -0.00337
Fe3 0.00143 -0.00239 0.00318
Fe4 0.03188 0.01409 -0.05591

Cl27 moved by 0.01500 0.00008 0.00005
Cl1 -0.00116 0.00008 0.00038
Cl2 0.00072 -0.00088 -0.00015
Cl3 0.00057 0.00370 0.00208
Cl4 0.00147 -0.00452 -0.00509
Cl5 -0.00085 0.00048 0.00013
Cl6 -0.00181 0.00038 -0.00062
Cl7 0.00073 -0.00036 -0.00034
Cl8 -0.00070 0.00123 0.00022
Cl9 -0.00107 0.00032 0.00049
Cl10 0.00108 -0.00042 -0.00039
Cl11 -0.00084 0.00105 -0.00072
Cl12 0.01745 0.00379 -0.00585
Cl13 0.00097 -0.00057 0.00159
Cl14 0.00079 -0.00047 0.00031
Cl15 0.00359 -0.00684 0.00198
Cl16 0.00071 0.00394 0.00201
Cl17 -0.00091 -0.00001 0.00023
Cl18 0.00328 -0.00087 -0.00182
Cl19 -0.00115 0.00338 -0.00080
Cl20 0.00117 0.00008 -0.00066
Cl21 -0.00060 0.00046 -0.00019
Cl22 -0.00280 -0.00052 0.00376
Cl23 0.00073 -0.00005 -0.00055
Cl24 -0.00173 -0.00004 0.00218
Cl25 -0.00104 0.00035 0.00061
Cl26 0.00069 -0.00058 -0.00059
Cl27 -0.07481 0.00470 0.02258
Cl28 0.00175 0.00038 0.00046
Cl29 -0.00018 0.00015 -0.00391
Cl30 0.00087 -0.00052 -0.00019
Cl31 0.00171 -0.00229 -0.00131
Cl32 -0.00128 0.00284 -0.00158
V1 0.00118 -0.00062 -0.00033
V2 -0.00152 -0.00003 -0.00017
V3 0.02719 0.00665 -0.02185
V4 0.00049 -0.00005 -0.00030
Mn1 0.01840 -0.00082 0.01014
Mn2 -0.00049 -0.00208 0.00036
Mn3 0.00057 -0.00035 -0.00011
Mn4 0.00385 -0.01184 -0.00149
Fe1 0.00176 0.00059 -0.00043
Fe2 0.00006 0.00012 -0.00007
Fe3 -0.00073 -0.00007 0.00044
Fe4 0.00186 0.00015 -0.00044

Cl27 moved by -0.01500 -0.00008 -0.00005
Cl1 -0.00092 0.00033 0.00032
Cl2 0.00161 -0.00042 -0.00006
Cl3 -0.00263 -0.00466 -0.00191
Cl4 0.00124 0.00400 0.00512
Cl5 -0.00094 0.00054 -0.00018
Cl6 -0.00224 0.00014 -0.00126
Cl7 0.00085 -0.00035 -0.00045
Cl8 -0.00118 0.00069 0.00063
Cl9 -0.00105 0.00049 0.00044
Cl10 0.00112 -0.00025 -0.00051
Cl11 -0.00130 0.00056 -0.00040
Cl12 -0.01427 -0.00406 0.00605
Cl13 0.00105 -0.00061 0.00078
Cl14 0.00077 -0.00072 0.00029
Cl15 -0.00180 0.00604 -0.00321
Cl16 -0.00280 -0.00273 -0.00148
Cl17 -0.00104 0.00003 0.00044
Cl18 -0.00117 -0.00033 0.00152
Cl19 -0.00051 -0.00370 0.00209
Cl20 0.00128 -0.00119 -0.00063
Cl21 -0.00066 0.00038 -0.00035
Cl22 -0.00102 0.00148 -0.00446
Cl23 0.00069 -0.00012 -0.00050
Cl24 -0.00016 0.00176 -0.00133
Cl25 -0.00085 0.00032 0.00059
Cl26 0.00116 -0.00093 -0.00008
Cl27 0.07368 -0.00268 -0.02270
Cl28 0.00191 -0.00036 0.00042
Cl29 0.00283 -0.00107 0.00535
Cl30 0.00131 -0.00060 -0.00022
Cl31 -0.00038 0.00099 0.00023
Cl32 -0.00045 -0.00191 0.00229
V1 0.00032 0.00348 0.00046
V2 -0.00130 -0.00007 0.00064
V3 -0.02713 -0.00476 0.02148
V4 0.00049 0.00053 -0.00038
Mn1 -0.01929 0.00033 -0.01149
Mn2 0.00060 0.00068 0.00020
Mn3 0.00021 0.00062 -0.00054
Mn4 -0.00353 0.00956 0.00204
Fe1 -0.00186 -0.00078 0.00046
Fe2 -0.00020 -0.00012 -0.00004
Fe3 0.00093 -0.00040 -0.00005
Fe4 -0.00338 -0.00009 0.00038

Cl27 moved by -0.00144 0.01493 -0.00003
Cl1 -0.00115 0.00023 -0.00036
Cl2 0.00120 0.00017 -0.00017
Cl3 0.00208 0.00401 0.00300
Cl4 -0.00498 0.00009 0.01294
Cl5 -0.00120 -0.00004 -0.00056
Cl6 -0.00188 0.00054 -0.00076
Cl7 0.00067 -0.00026 -0.00118
Cl8 -0.00078 0.00212 0.00064
Cl9 -0.00115 0.00040 0.00049
Cl10 0.00111 -0.00022 -0.00047
Cl11 -0.00086 0.00190 -0.00063
Cl12 0.00359 -0.00127 -0.00028
Cl13 0.00107 -0.00047 0.00162
Cl14 0.00089 -0.00031 0.00041
Cl15 -0.00581 0.00460 -0.00621
Cl16 0.00195 0.00314 0.00277
Cl17 -0.00096 0.00005 0.00052
Cl18 0.00090 -0.00108 0.00012
Cl19 0.00461 0.01052 -0.00570
Cl20 0.00160 0.00106 -0.00071
Cl21 -0.00050 0.00067 -0.00012
Cl22 -0.00276 0.00061 -0.00303
Cl23 0.00089 -0.00009 -0.00046
Cl24 -0.00108 -0.00037 -0.00072
Cl25 -0.00084 0.00054 0.00036
Cl26 0.00101 -0.00066 -0.00076
Cl27 0.01002 -0.07705 -0.00219
Cl28 0.00230 0.00159 0.00059
Cl29 0.00223 -0.00012 -0.00178
Cl30 0.00098 -0.00121 -0.00064
Cl31 -0.00093 0.00335 0.00085
Cl32 0.00014 0.00528 -0.00451
V1 0.00079 -0.00208 -0.00080
V2 -0.00177 -0.00051 -0.00023
V3 -0.00078 0.01262 0.00179
V4 0.00018 -0.00023 -0.00026
Mn1 -0.00411 0.00430 -0.00432
Mn2 -0.00189 -0.00271 -0.00036
Mn3 -0.00006 -0.00273 -0.00020
Mn4 -0.00370 0.03299 0.00572
Fe1 0.00010 -0.00026 0.00384
Fe2 0.00026 0.00051 0.00090
Fe3 -0.00083 -0.00013 -0.00136
Fe4 -0.00060 0.00054 0.00216

Cl27 moved by 0.00144 -0.01493 0.00003
Cl1 -0.00094 0.00018 0.00106
Cl2 0.00113 -0.00148 -0.00004
Cl3 -0.00408 -0.00496 -0.00280
Cl4 0.00754 -0.00062 -0.01271
Cl5 -0.00059 0.00106 0.00051
Cl6 -0.00218 -0.00003 -0.00112
Cl7 0.00092 -0.00045 0.00039
Cl8 -0.00110 -0.00020 0.00021
Cl9 -0.00097 0.00041 0.00044
Cl10 0.00109 -0.00046 -0.00043
Cl11 -0.00128 -0.00029 -0.00050
Cl12 -0.00006 0.00120 0.00016
Cl13 0.00094 -0.00071 0.00076
Cl14 0.00068 -0.00088 0.00018
Cl15 0.00747 -0.00542 0.00490
Cl16 -0.00409 -0.00190 -0.00225
Cl17 -0.00099 -0.00003 0.00015
Cl18 0.00112 -0.00011 -0.00036
Cl19 -0.00646 -0.01118 0.00726
Cl20 0.00083 -0.00216 -0.00057
Cl21 -0.00075 0.00017 -0.00042
Cl22 -0.00104 0.00035 0.00232
Cl23 0.00053 -0.00007 -0.00059
Cl24 -0.00082 0.00208 0.00156
Cl25 -0.00105 0.00014 0.00084
Cl26 0.00084 -0.00085 0.00008
Cl27 -0.01241 0.07584 0.00151
Cl28 0.00137 -0.00158 0.00029
Cl29 0.00044 -0.00081 0.00312
Cl30 0.00120 0.00008 0.00023
Cl31 0.00234 -0.00476 -0.00198
Cl32 -0.00182 -0.00425 0.00510
V1 0.00072 0.00494 0.00092
V2 -0.00106 0.00041 0.00069
V3 0.00119 -0.01032 -0.00318
V4 0.00080 0.00069 -0.00043
Mn1 0.00447 -0.00481 0.00401
Mn2 0.00203 0.00127 0.00093
Mn3 0.00084 0.00297 -0.00045
Mn4 0.00366 -0.03220 -0.00453
Fe1 -0.00021 0.00008 -0.00378
Fe2 -0.00041 -0.00050 -0.00101
Fe3 0.00105 -0.00036 0.00174
Fe4 -0.00090 -0.00048 -0.00221

Cl27 moved by -0.00324 -0.00209 0.01450
Cl1 -0.00076 -0.00024 0.00206
Cl2 0.00127 -0.00141 -0.00009
Cl3 -0.00109 -0.00058 -0.00070
Cl4 -0.00448 0.00996 0.00702
Cl5 -0.00020 0.00121 0.00112
Cl6 -0.00248 0.00028 -0.00093
Cl7 0.00119 -0.00070 0.00127
Cl8 -0.00093 0.00101 0.00071
Cl9 -0.00131 0.00049 0.00125
Cl10 0.00096 -0.00033 0.00006
Cl11 -0.00130 0.00057 -0.00172
Cl12 -0.00377 -0.00095 -0.00371
Cl13 0.00120 -0.00069 0.00122
Cl14 0.00100 -0.00070 0.00066
Cl15 0.00397 -0.00452 0.00035
Cl16 0.00113 0.00358 0.00057
Cl17 -0.00076 -0.00011 0.00158
Cl18 -0.00094 0.00112 0.00253
Cl19 -0.00408 -0.00906 0.00118
Cl20 0.00110 -0.00136 -0.00093
Cl21 -0.00044 0.00044 -0.00006
Cl22 0.00035 -0.00066 0.00666
Cl23 0.00084 -0.00026 0.00056
Cl24 0.00009 -0.00318 0.00811
Cl25 -0.00125 -0.00058 0.00154
Cl26 0.00065 -0.00152 0.00106
Cl27 0.03768 0.01125 -0.09028
Cl28 0.00184 -0.00003 -0.00051
Cl29 -0.00155 -0.00145 0.00809
Cl30 0.00169 0.00023 0.00068
Cl31 -0.00008 0.00061 -0.00100
Cl32 -0.00147 -0.00426 0.00270
V1 0.00084 0.00236 0.00145
V2 -0.00146 -0.00021 -0.00076
V3 -0.02296 -0.00912 0.04810
V4 0.00041 0.00120 -0.00300
Mn1 -0.00118 -0.00227 0.00383
Mn2 0.00136 0.00026 0.00396
Mn3 0.00052 0.00133 0.00105
Mn4 -0.00105 0.00603 0.00776
Fe1 -0.00110 0.00376 -0.00306
Fe2 -0.00087 -0.00055 -0.00355
Fe3 -0.00062 -0.00158 -0.00145
Fe4 -0.00201 0.00065 -0.00539

Cl27 moved by 0.00324 0.00209 -0.01450
Cl1 -0.00132 0.00065 -0.00135
Cl2 0.00105 0.00011 -0.00012
Cl3 -0.00100 -0.00049 0.00081
Cl4 0.00702 -0.01025 -0.00687
Cl5 -0.00159 -0.00018 -0.00116
Cl6 -0.00158 0.00024 -0.00096
Cl7 0.00040 0.00000 -0.00204
Cl8 -0.00095 0.00091 0.00015
Cl9 -0.00080 0.00032 -0.00032
Cl10 0.00123 -0.00034 -0.00095
Cl11 -0.00085 0.00103 0.00059
Cl12 0.00725 0.00087 0.00357
Cl13 0.00081 -0.00049 0.00113
Cl14 0.00056 -0.00050 -0.00006
Cl15 -0.00212 0.00358 -0.00147
Cl16 -0.00322 -0.00233 0.00001
Cl17 -0.00119 0.00013 -0.00089
Cl18 0.00309 -0.00233 -0.00287
Cl19 0.00233 0.00851 0.00016
Cl20 0.00134 0.00024 -0.00037
Cl21 -0.00082 0.00039 -0.00048
Cl22 -0.00411 0.00158 -0.00725
Cl23 0.00058 0.00009 -0.00160
Cl24 -0.00205 0.00499 -0.00750
Cl25 -0.00065 0.00124 -0.00033
Cl26 0.00120 0.00000 -0.00172
Cl27 -0.03767 -0.00868 0.08639
Cl28 0.00183 0.00005 0.00139
Cl29 0.00417 0.00052 -0.00645
Cl30 0.00050 -0.00134 -0.00109
Cl31 0.00140 -0.00186 -0.00005
Cl32 -0.00023 0.00526 -0.00200
V1 0.00065 0.00055 -0.00130
V2 -0.00136 0.00010 0.00124
V3 0.02097 0.01030 -0.04553
V4 0.00057 -0.00070 0.00229
Mn1 0.00127 0.00176 -0.00426
Mn2 -0.00121 -0.00169 -0.00339
Mn3 0.00027 -0.00107 -0.00170
Mn4 0.00122 -0.00821 -0.00720
Fe1 0.00100 -0.00399 0.00302
Fe2 0.00072 0.00054 0.00342
Fe3 0.00083 0.00112 0.00181
Fe4 0.00042 -0.00059 0.00530

Cl28 moved by 0.01500 0.00008 0.00005
Cl1 -0.00111 0.00020 0.00083
Cl2 0.00167 -0.00025 0.00337
Cl3 0.00357 -0.01038 0.00335
Cl4 0.00179 0.00306 -0.00139
Cl5 -0.00087 0.00052 0.00001
Cl6 0.00109 0.00072 -0.00066
Cl7 0.00087 -0.00038 0.00011
Cl8 -0.00106 0.00098 0.00045
Cl9 -0.00114 0.00023 0.00080
Cl10 0.00128 -0.00061 0.00003
Cl11 0.01477 0.00466 -0.00307
Cl12 0.00219 0.00028 -0.00012
Cl13 -0.00008 -0.00216 0.00686
Cl14 0.00109 -0.00054 0.00033
Cl15 0.00276 0.00292 0.00276
Cl16 -0.00101 0.00106 0.00007
Cl17 -0.00093 0.00001 0.00051
Cl18 0.00113 -0.00019 0.00004
Cl19 -0.00002 -0.00114 0.00074
Cl20 0.00346 0.00407 0.00229
Cl21 -0.00059 0.00048 0.00015
Cl22 -0.00238 0.00057 -0.00051
Cl23 0.00070 -0.00007 -0.00037
Cl24 -0.00123 0.00107 0.00063
Cl25 -0.00097 0.00055 0.00070
Cl26 0.00090 -0.00065 -0.00030
Cl27 -0.00136 0.00124 0.00000
Cl28 -0.08871 0.00901 -0.01066
Cl29 0.00141 -0.00022 0.00026
Cl30 0.00111 -0.00066 -0.00014
Cl31 0.00014 0.00077 -0.00148
Cl32 -0.00155 -0.00183 -0.00201
V1 0.04965 0.00288 0.01679
V2 -0.00359 -0.00013 -0.00147
V3 0.00040 0.00001 -0.00055
V4 0.00034 -0.00004 -0.00075
Mn1 0.00010 -0.00167 -0.00031
Mn2 -0.00081 -0.00313 0.00052
Mn3 0.01126 0.00342 -0.01433
Mn4 0.00491 -0.01340 -0.00097
Fe1 0.00129 -0.00100 -0.00175
Fe2 -0.00003 0.00045 -0.00089
Fe3 0.00014 -0.00055 0.00003
Fe4 -0.00060 -0.00013 0.00006

Cl28 moved by -0.01500 -0.00008 -0.00005
Cl1 -0.00097 0.00022 -0.00012
Cl2 0.00072 -0.00105 -0.00355
Cl3 -0.00565 0.00894 -0.00314
Cl4 0.00086 -0.00354 0.00140
Cl5 -0.00093 0.00050 -0.00006
Cl6 -0.00538 -0.00018 -0.00140
Cl7 0.00072 -0.00033 -0.00088
Cl8 -0.00083 0.00093 0.00040
Cl9 -0.00097 0.00057 0.00013
Cl10 0.00093 -0.00007 -0.00091
Cl11 -0.01672 -0.00285 0.00165
Cl12 0.00125 -0.00041 0.00004
Cl13 0.00202 0.00085 -0.00412
Cl14 0.00050 -0.00065 0.00026
Cl15 -0.00092 -0.00386 -0.00398
Cl16 -0.00108 0.00020 0.00047
Cl17 -0.00102 0.00001 0.00017
Cl18 0.00089 -0.00100 -0.00029
Cl19 -0.00163 0.00085 0.00059
Cl20 -0.00102 -0.00515 -0.00350
Cl21 -0.00066 0.00036 -0.00071
Cl22 -0.00141 0.00038 -0.00015
Cl23 0.00072 -0.00011 -0.00068
Cl24 -0.00065 0.00067 0.00018
Cl25 -0.00093 0.00012 0.00050
Cl26 0.00094 -0.00086 -0.00038
Cl27 -0.00120 0.00029 -0.00010
Cl28 0.08961 -0.00918 0.01014
Cl29 0.00125 -0.00068 0.00110
Cl30 0.00108 -0.00047 -0.00026
Cl31 0.00113 -0.00206 0.00039
Cl32 -0.00020 0.00279 0.00278
V1 -0.04507 0.00040 -0.01485
V2 0.00050 -0.00002 0.00196
V3 -0.00014 0.00213 -0.00067
V4 0.00065 0.00052 0.00005
Mn1 0.00019 0.00118 0.00000
Mn2 0.00093 0.00164 0.00003
Mn3 -0.01033 -0.00299 0.01318
Mn4 -0.00485 0.01130 0.00161
Fe1 -0.00143 0.00078 0.00175
Fe2 -0.00012 -0.00042 0.00075
Fe3 0.00008 0.00008 0.00035
Fe4 -0.00087 0.00020 -0.00014

Cl28 moved by -0.00144 0.01493 -0.00003
Cl1 -0.00090 0.00006 0.00065
Cl2 0.00032 -0.00300 -0.00234
Cl3 -0.01381 0.00250 -0.00575
Cl4 0.00291 0.00683 -0.00308
Cl5 -0.00087 0.00063 -0.00001
Cl6 -0.00274 -0.00169 -0.00132
Cl7 0.00079 -0.00059 -0.00011
Cl8 -0.00076 0.00109 0.00001
Cl9 -0.00092 0.00013 0.00042
Cl10 0.00116 -0.00064 -0.00031
Cl11 0.00130 -0.00028 -0.00081
Cl12 0.00200 0.00085 0.00007
Cl13 0.00064 -0.00091 0.00195
Cl14 0.00084 -0.00066 0.00027
Cl15 0.00405 0.00207 0.00371
Cl16 -0.00066 0.00118 0.00025
Cl17 -0.00088 0.00011 -0.00001
Cl18 0.00131 0.00068 -0.00002
Cl19 -0.00151 0.00409 0.00174
Cl20 0.00751 0.00371 0.00417
Cl21 -0.00066 0.00044 -0.00033
Cl22 -0.00200 0.00066 -0.00059
Cl23 0.00063 0.00003 -0.00088
Cl24 -0.00093 0.00119 0.00063
Cl25 -0.00093 0.00062 0.00044
Cl26 0.00094 -0.00050 -0.00044
Cl27 -0.00091 0.00234 0.00021
Cl28 0.01978 -0.07627 -0.00242
Cl29 0.00142 0.00005 0.00027
Cl30 0.00108 -0.00047 -0.00015
Cl31 0.00319 0.00476 -0.00442
Cl32 -0.00283 0.00144 0.00774
V1 -0.00742 0.01981 -0.00566
V2 -0.00210 0.00012 -0.00009
V3 0.00014 -0.00402 -0.00112
V4 0.00041 -0.00004 0.00005
Mn1 -0.00048 -0.00214 -0.00082
Mn2 -0.00145 -0.00277 0.00040
Mn3 -0.00042 0.00338 0.00296
Mn4 -0.00439 0.03456 0.00461
Fe1 -0.00115 0.00222 -0.00220
Fe2 -0.00020 0.00030 -0.00020
Fe3 -0.00076 -0.00125 0.00221
Fe4 -0.00074 -0.00060 0.00029

Cl28 moved by 0.00144 -0.01493 0.00003
Cl1 -0.00118 0.00035 0.00005
Cl2 0.00204 0.00170 0.00216
Cl3 0.01204 -0.00363 0.00601
Cl4 -0.00031 -0.00748 0.00319
Cl5 -0.00092 0.00040 -0.00003
Cl6 -0.00134 0.00222 -0.00063
Cl7 0.00080 -0.00011 -0.00068
Cl8 -0.00112 0.00081 0.00084
Cl9 -0.00119 0.00068 0.00050
Cl10 0.00103 -0.00002 -0.00060
Cl11 -0.00354 0.00184 -0.00032
Cl12 0.00142 -0.00099 -0.00016
Cl13 0.00135 -0.00025 0.00041
Cl14 0.00072 -0.00053 0.00032
Cl15 -0.00227 -0.00300 -0.00497
Cl16 -0.00142 0.00006 0.00031
Cl17 -0.00107 -0.00009 0.00068
Cl18 0.00071 -0.00187 -0.00023
Cl19 -0.00022 -0.00428 -0.00040
Cl20 -0.00493 -0.00472 -0.00533
Cl21 -0.00060 0.00040 -0.00022
Cl22 -0.00176 0.00029 -0.00006
Cl23 0.00079 -0.00020 -0.00018
Cl24 -0.00096 0.00055 0.00018
Cl25 -0.00096 0.00005 0.00076
Cl26 0.00090 -0.00101 -0.00024
Cl27 -0.00165 -0.00081 -0.00033
Cl28 -0.01641 0.07944 0.00380
Cl29 0.00124 -0.00096 0.00111
Cl30 0.00110 -0.00065 -0.00026
Cl31 -0.00181 -0.00593 0.00325
Cl32 0.00116 -0.00051 -0.00713
V1 0.00877 -0.01688 0.00570
V2 -0.00073 -0.00023 0.00059
V3 0.00010 0.00620 -0.00010
V4 0.00058 0.00052 -0.00073
Mn1 0.00078 0.00166 0.00051
Mn2 0.00157 0.00139 0.00017
Mn3 0.00116 -0.00314 -0.00356
Mn4 0.00485 -0.03994 -0.00454
Fe1 0.00104 -0.00244 0.00224
Fe2 0.00005 -0.00031 0.00009
Fe3 0.00096 0.00079 -0.00181
Fe4 -0.00075 0.00067 -0.00038

Cl28 moved by -0.00324 -0.00209 0.01450
Cl1 -0.00075 0.00014 0.00163
Cl2 0.00521 0.00128 0.00751
Cl3 0.00194 -0.00364 -0.00144
Cl4 0.00069 -0.00490 0.00084
Cl5 -0.00069 0.00065 0.00031
Cl6 -0.00159 0.00020 0.00193
Cl7 0.00112 -0.00028 0.00097
Cl8 -0.00147 -0.00023 0.00110
Cl9 -0.00129 -0.00029 0.00119
Cl10 0.00071 -0.00115 0.00097
Cl11 -0.01098 -0.00042 -0.00570
Cl12 0.00154 -0.00015 -0.00089
Cl13 0.00585 -0.00127 0.00813
Cl14 0.00128 -0.00011 0.00087
Cl15 0.00189 0.00100 -0.00091
Cl16 -0.00132 0.00047 -0.00011
Cl17 -0.00084 -0.00016 0.00133
Cl18 0.00087 -0.00086 -0.00005
Cl19 -0.00093 -0.00020 0.00029
Cl20 0.00390 0.00313 -0.00104
Cl21 0.00016 0.00082 0.00054
Cl22 -0.00195 0.00039 -0.00002
Cl23 0.00086 -0.00023 0.00047
Cl24 -0.00064 0.00164 0.00045
Cl25 -0.00107 0.00038 0.00102
Cl26 0.00077 -0.00073 0.00006
Cl27 -0.00129 0.00058 -0.00102
Cl28 0.00935 0.00437 -0.05985
Cl29 0.00148 -0.00067 0.00100
Cl30 0.00134 -0.00051 0.00013
Cl31 -0.00145 -0.00647 0.00111
Cl32 -0.00254 0.00752 0.00653
V1 0.00336 -0.00218 0.01758
V2 -0.00355 0.00060 -0.00419
V3 -0.00034 0.00298 0.00073
V4 0.00004 -0.00012 -0.00248
Mn1 0.00036 -0.00055 0.00112
Mn2 0.00036 -0.00007 0.00337
Mn3 -0.00752 -0.00185 0.01838
Mn4 -0.00003 0.00259 0.00617
Fe1 -0.00210 -0.00324 -0.00246
Fe2 -0.00031 0.00080 -0.00276
Fe3 0.00049 0.00082 -0.00163
Fe4 -0.00093 -0.00010 -0.00119

Cl28 moved by 0.00324 0.00209 -0.01450
Cl1 -0.00133 0.00027 -0.00093
Cl2 -0.00297 -0.00261 -0.00791
Cl3 -0.00407 0.00263 0.00153
Cl4 0.00194 0.00434 -0.00081
Cl5 -0.00111 0.00037 -0.00035
Cl6 -0.00258 0.00032 -0.00380
Cl7 0.00047 -0.00043 -0.00176
Cl8 -0.00042 0.00215 -0.00024
Cl9 -0.00083 0.00110 -0.00027
Cl10 0.00149 0.00047 -0.00186
Cl11 0.00894 0.00204 0.00460
Cl12 0.00189 0.00002 0.00081
Cl13 -0.00370 0.00006 -0.00554
Cl14 0.00029 -0.00108 -0.00027
Cl15 -0.00005 -0.00190 -0.00025
Cl16 -0.00076 0.00077 0.00067
Cl17 -0.00111 0.00018 -0.00065
Cl18 0.00116 -0.00033 -0.00020
Cl19 -0.00075 -0.00012 0.00102
Cl20 -0.00145 -0.00426 -0.00026
Cl21 -0.00141 0.00002 -0.00108
Cl22 -0.00183 0.00056 -0.00065
Cl23 0.00056 0.00006 -0.00153
Cl24 -0.00126 0.00009 0.00036
Cl25 -0.00082 0.00029 0.00018
Cl26 0.00107 -0.00078 -0.00074
Cl27 -0.00127 0.00094 0.00092
Cl28 -0.00694 -0.00491 0.06262
Cl29 0.00118 -0.00024 0.00037
Cl30 0.00084 -0.00062 -0.00054
Cl31 0.00280 0.00532 -0.00220
Cl32 0.00087 -0.00675 -0.00591
V1 -0.00161 0.00514 -0.01730
V2 0.00066 -0.00071 0.00466
V3 0.00060 -0.00083 -0.00195
V4 0.00094 0.00059 0.00180
Mn1 -0.00007 0.00005 -0.00144
Mn2 -0.00024 -0.00134 -0.00282
Mn3 0.00933 0.00256 -0.02100
Mn4 0.00018 -0.00457 -0.00554
Fe1 0.00201 0.00307 0.00248
Fe2 0.00017 -0.00079 0.00265
Fe3 -0.00029 -0.00130 0.00202
Fe4 -0.00055 0.00017 0.00112

Cl29 moved by 0.01500 0.00008 0.00005
Cl1 -0.00085 0.00049 0.00073
Cl2 0.00118 -0.00052 0.00002
Cl3 -0.00109 -0.00022 0.00014
Cl4 0.00062 0.00144 -0.00015
Cl5 0.00406 0.00171 -0.00026
Cl6 -0.00209 0.00032 -0.00101
Cl7 0.00086 -0.00032 -0.00027
Cl8 -0.00094 0.00099 0.00050
Cl9 -0.00007 -0.00135 -0.00072
Cl10 0.00142 0.00011 -0.00073
Cl11 -0.00108 0.00089 -0.00035
Cl12 0.00104 -0.00042 0.00459
Cl13 0.00117 -0.00055 0.00092
Cl14 0.00032 0.00020 -0.00025
Cl15 0.00075 -0.00047 -0.00046
Cl16 -0.00115 0.00066 0.00053
Cl17 -0.00108 0.00010 0.00052
Cl18 0.00115 -0.00058 0.00014
Cl19 -0.00089 -0.00278 -0.00147
Cl20 0.00145 0.00106 -0.00005
Cl21 -0.00095 0.00030 -0.00037
Cl22 0.01807 0.00366 -0.01001
Cl23 0.00067 -0.00022 -0.00036
Cl24 -0.00108 0.00097 0.00053
Cl25 0.00235 -0.00643 0.00352
Cl26 -0.00111 -0.00169 0.00190
Cl27 -0.00281 0.00150 -0.00324
Cl28 0.00191 0.00011 0.00063
Cl29 -0.11232 -0.01100 0.02169
Cl30 0.00399 0.00471 0.00327
Cl31 0.00074 -0.00060 -0.00025
Cl32 -0.00081 0.00059 0.00048
V1 0.00093 0.00039 0.00014
V2 -0.00112 0.00012 0.00064
V3 0.03973 0.01161 -0.03933
V4 0.00225 0.00049 -0.00071
Mn1 0.00130 0.00015 -0.00105
Mn2 0.00045 -0.00152 -0.00092
Mn3 0.00031 -0.00001 -0.00063
Mn4 0.00004 -0.00171 -0.00024
Fe1 -0.00004 -0.00038 -0.00050
Fe2 -0.00166 -0.00203 0.00015
Fe3 0.00013 -0.00030 -0.00023
Fe4 0.04426 0.00055 0.02251

Cl29 moved by -0.01500 -0.00008 -0.00005
Cl1 -0.00123 -0.00008 -0.00002
Cl2 0.00115 -0.00078 -0.00022
Cl3 -0.00098 -0.00080 0.00000
Cl4 0.00198 -0.00205 0.00029
Cl5 -0.00590 -0.00066 0.00027
Cl6 -0.00196 0.00019 -0.00088
Cl7 0.00073 -0.00039 -0.00051
Cl8 -0.00093 0.00093 0.00036
Cl9 -0.00205 0.00220 0.00166
Cl10 0.00078 -0.00078 -0.00017
Cl11 -0.00106 0.00072 -0.00078
Cl12 0.00244 0.00030 -0.00469
Cl13 0.00084 -0.00063 0.00143
Cl14 0.00126 -0.00140 0.00085
Cl15 0.00108 -0.00044 -0.00074
Cl16 -0.00093 0.00058 0.00003
Cl17 -0.00087 -0.00008 0.00017
Cl18 0.00087 -0.00061 -0.00038
Cl19 -0.00083 0.00245 0.00286
Cl20 0.00099 -0.00220 -0.00126
Cl21 -0.00030 0.00054 -0.00018
Cl22 -0.02143 -0.00259 0.00899
Cl23 0.00075 0.00005 -0.00068
Cl24 -0.00081 0.00076 0.00029
Cl25 -0.00418 0.00697 -0.00228
Cl26 0.00293 0.00020 -0.00265
Cl27 0.00021 0.00001 0.00310
Cl28 0.00176 -0.00008 0.00026
Cl29 0.11153 0.00972 -0.02095
Cl30 -0.00181 -0.00577 -0.00364
Cl31 0.00058 -0.00066 -0.00080
Cl32 -0.00090 0.00034 0.00022
V1 0.00055 0.00249 0.00000
V2 -0.00170 -0.00023 -0.00016
V3 -0.03914 -0.00908 0.03677
V4 -0.00128 -0.00002 0.00001
Mn1 -0.00100 -0.00062 0.00072
Mn2 -0.00035 0.00011 0.00148
Mn3 0.00047 0.00026 -0.00002
Mn4 0.00014 -0.00041 0.00082
Fe1 -0.00007 0.00018 0.00051
Fe2 0.00153 0.00201 -0.00028
Fe3 0.00008 -0.00018 0.00059
Fe4 -0.04296 -0.00046 -0.02042

Cl29 moved by -0.00144 0.01493 -0.00003
Cl1 -0.00081 0.00020 0.00033
Cl2 0.00116 -0.00056 -0.00016
Cl3 -0.00064 -0.00008 0.00023
Cl4 0.00517 0.00824 -0.00871
Cl5 -0.00152 0.00006 -0.00023
Cl6 -0.00199 0.00026 -0.00083
Cl7 0.00076 -0.00039 -0.00042
Cl8 -0.00092 0.00114 0.00033
Cl9 -0.00242 0.00350 0.00132
Cl10 0.00125 -0.00002 -0.00036
Cl11 -0.00104 0.00095 -0.00064
Cl12 0.00078 -0.00054 -0.00118
Cl13 0.00101 -0.00063 0.00151
Cl14 0.00114 0.00085 -0.00029
Cl15 0.00082 -0.00039 -0.00112
Cl16 -0.00096 0.00046 0.00015
Cl17 -0.00098 0.00008 -0.00021
Cl18 0.00093 -0.00085 -0.00042
Cl19 -0.00341 0.00262 0.00717
Cl20 0.00161 0.00015 -0.00012
Cl21 -0.00038 0.00072 -0.00009
Cl22 -0.00115 -0.00218 0.00106
Cl23 0.00077 0.00010 -0.00092
Cl24 -0.00089 0.00076 0.00021
Cl25 -0.00617 0.00664 -0.00343
Cl26 0.00041 -0.00068 -0.00362
Cl27 -0.00053 0.00110 -0.00056
Cl28 0.00206 0.00054 0.00033
Cl29 0.00211 -0.03584 0.01391
Cl30 0.00571 0.00216 0.00335
Cl31 0.00058 -0.00060 -0.00068
Cl32 -0.00086 0.00057 0.00015
V1 0.00074 0.00072 -0.00036
V2 -0.00190 -0.00082 -0.00009
V3 0.00396 0.00868 -0.00901
V4 -0.00078 -0.00087 0.00135
Mn1 0.00019 0.00002 0.00068
Mn2 -0.00076 -0.00020 0.00017
Mn3 0.00033 -0.00013 -0.00011
Mn4 -0.00071 -0.00141 0.00184
Fe1 -0.00013 -0.00012 0.00051
Fe2 -0.00118 0.00096 -0.00039
Fe3 0.00008 -0.00029 0.00082
Fe4 -0.00142 0.00513 -0.00148

Cl29 moved by 0.00144 -0.01493 0.00003
Cl1 -0.00127 0.00021 0.00037
Cl2 0.00117 -0.00075 -0.00005
Cl3 -0.00141 -0.00093 -0.00008
Cl4 -0.00241 -0.00851 0.00853
Cl5 -0.00030 0.00095 0.00016
Cl6 -0.00206 0.00026 -0.00105
Cl7 0.00083 -0.00032 -0.00036
Cl8 -0.00096 0.00078 0.00052
Cl9 0.00023 -0.00256 -0.00035
Cl10 0.00095 -0.00066 -0.00054
Cl11 -0.00110 0.00066 -0.00048
Cl12 0.00269 0.00041 0.00112
Cl13 0.00101 -0.00055 0.00086
Cl14 0.00042 -0.00209 0.00092
Cl15 0.00101 -0.00052 -0.00009
Cl16 -0.00113 0.00079 0.00040
Cl17 -0.00097 -0.00006 0.00089
Cl18 0.00110 -0.00034 0.00017
Cl19 0.00176 -0.00302 -0.00599
Cl20 0.00082 -0.00127 -0.00118
Cl21 -0.00087 0.00011 -0.00045
Cl22 -0.00277 0.00312 -0.00172
Cl23 0.00065 -0.00027 -0.00013
Cl24 -0.00099 0.00097 0.00060
Cl25 0.00445 -0.00611 0.00474
Cl26 0.00144 -0.00080 0.00292
Cl27 -0.00205 0.00042 0.00049
Cl28 0.00161 -0.00050 0.00055
Cl29 0.00097 0.03497 -0.01266
Cl30 -0.00344 -0.00324 -0.00370
Cl31 0.00074 -0.00066 -0.00038
Cl32 -0.00085 0.00036 0.00055
V1 0.00075 0.00214 0.00049
V2 -0.00093 0.00072 0.00056
V3 -0.00396 -0.00673 0.00813
V4 0.00178 0.00134 -0.00205
Mn1 0.00012 -0.00050 -0.00101
Mn2 0.00089 -0.00122 0.00039
Mn3 0.00045 0.00039 -0.00053
Mn4 0.00087 -0.00070 -0.00122
Fe1 0.00002 -0.00009 -0.00047
Fe2 0.00102 -0.00095 0.00028
Fe3 0.00013 -0.00019 -0.00046
Fe4 -0.00043 -0.00504 0.00127

Cl29 moved by -0.00324 -0.00209 0.01450
Cl1 -0.00070 0.00015 0.00199
Cl2 0.00139 -0.00035 0.00052
Cl3 -0.00161 -0.00156 -0.00039
Cl4 -0.00060 -0.01096 0.00650
Cl5 -0.00134 0.00219 0.00305
Cl6 -0.00195 0.00029 -0.00233
Cl7 0.00115 -0.00043 0.00110
Cl8 -0.00107 0.00099 0.00114
Cl9 -0.00121 0.00225 0.00044
Cl10 0.00137 0.00043 -0.00066
Cl11 -0.00070 0.00116 -0.00040
Cl12 0.00618 0.00082 0.00614
Cl13 0.00090 -0.00027 -0.00078
Cl14 0.00059 -0.00264 0.00095
Cl15 0.00089 -0.00117 0.00086
Cl16 -0.00072 0.00099 0.00186
Cl17 -0.00079 -0.00047 0.00219
Cl18 0.00137 -0.00005 0.00124
Cl19 -0.00416 0.00531 0.01036
Cl20 0.00183 0.00055 -0.00161
Cl21 -0.00085 -0.00016 -0.00067
Cl22 -0.01121 0.00082 -0.00804
Cl23 0.00094 -0.00051 0.00113
Cl24 -0.00117 0.00039 0.00167
Cl25 0.00187 -0.00457 0.00225
Cl26 0.00425 -0.00630 0.01497
Cl27 -0.00556 -0.00215 0.00637
Cl28 0.00141 -0.00051 0.00058
Cl29 0.04614 0.02092 -0.11015
Cl30 0.00542 0.00389 0.00254
Cl31 0.00066 -0.00042 0.00092
Cl32 -0.00059 0.00012 0.00155
V1 0.00064 0.00165 0.00266
V2 -0.00111 -0.00004 0.00293
V3 -0.03137 -0.00909 0.06383
V4 0.00077 0.00455 -0.00320
Mn1 -0.00027 0.00047 -0.00475
Mn2 -0.00156 -0.00356 -0.00144
Mn3 0.00020 -0.00012 -0.00169
Mn4 0.00061 0.00159 -0.00217
Fe1 -0.00044 0.00028 -0.00384
Fe2 -0.00205 -0.00248 -0.00263
Fe3 -0.00045 -0.00027 -0.00393
Fe4 -0.00712 -0.00173 0.00897

Cl29 moved by 0.00324 0.00209 -0.01450
Cl1 -0.00138 0.00026 -0.00131
Cl2 0.00094 -0.00094 -0.00073
Cl3 -0.00041 0.00053 0.00057
Cl4 0.00332 0.01062 -0.00630
Cl5 -0.00057 -0.00117 -0.00304
Cl6 -0.00214 0.00022 0.00046
Cl7 0.00043 -0.00027 -0.00192
Cl8 -0.00081 0.00093 -0.00029
Cl9 -0.00090 -0.00146 0.00047
Cl10 0.00082 -0.00111 -0.00025
Cl11 -0.00144 0.00047 -0.00071
Cl12 -0.00247 -0.00080 -0.00614
Cl13 0.00111 -0.00091 0.00315
Cl14 0.00098 0.00139 -0.00033
Cl15 0.00088 0.00026 -0.00212
Cl16 -0.00142 0.00027 -0.00127
Cl17 -0.00116 0.00049 -0.00153
Cl18 0.00068 -0.00114 -0.00146
Cl19 0.00241 -0.00635 -0.00905
Cl20 0.00063 -0.00156 0.00030
Cl21 -0.00041 0.00100 0.00012
Cl22 0.00695 0.00015 0.00693
Cl23 0.00048 0.00034 -0.00220
Cl24 -0.00073 0.00136 -0.00088
Cl25 -0.00376 0.00531 -0.00112
Cl26 -0.00222 0.00467 -0.01518
Cl27 0.00292 0.00387 -0.00694
Cl28 0.00230 0.00056 0.00031
Cl29 -0.04692 -0.02313 0.11721
Cl30 -0.00323 -0.00506 -0.00304
Cl31 0.00069 -0.00083 -0.00196
Cl32 -0.00112 0.00083 -0.00087
V1 0.00087 0.00118 -0.00255
V2 -0.00170 -0.00004 -0.00247
V3 0.03520 0.01310 -0.07067
V4 0.00019 -0.00405 0.00256
Mn1 0.00076 -0.00090 0.00435
Mn2 0.00183 0.00197 0.00193
Mn3 0.00058 0.00035 0.00105
Mn4 -0.00052 -0.00390 0.00274
Fe1 0.00033 -0.00051 0.00392
Fe2 0.00192 0.00251 0.00259
Fe3 0.00067 -0.00020 0.00431
Fe4 0.00542 0.00172 -0.00867

Cl30 moved by 0.01500 0.00008 0.00005
Cl1 0.00379 0.00002 0.00175
Cl2 0.00129 -0.00039 0.00019
Cl3 -0.00115 -0.00059 0.00018
Cl4 0.00129 -0.00060 0.00215
Cl5 0.00831 -0.01529 0.00242
Cl6 -0.00202 0.00064 -0.00156
Cl7 0.00121 -0.00114 0.00670
Cl8 -0.00097 0.00137 0.00058
Cl9 0.01391 0.00461 -0.00354
Cl10 0.00335 0.00643 0.00080
Cl11 -0.00107 0.00092 -0.00035
Cl12 0.00197 -0.00001 0.00049
Cl13 0.00064 -0.00025 0.00088
Cl14 0.00120 0.00001 0.00034
Cl15 0.00102 -0.00073 0.00008
Cl16 -0.00102 0.00066 0.00050
Cl17 -0.00127 0.00025 0.00013
Cl18 0.00098 -0.00064 -0.00006
Cl19 -0.00094 0.00015 0.00122
Cl20 0.00119 -0.00023 -0.00052
Cl21 -0.00007 0.00046 -0.00007
Cl22 -0.00195 -0.00156 -0.00302
Cl23 0.00082 0.00014 -0.00092
Cl24 -0.00102 0.00038 0.00071
Cl25 -0.00081 0.00158 0.00043
Cl26 0.00136 0.00518 -0.00231
Cl27 -0.00150 0.00061 0.00051
Cl28 0.00185 0.00001 0.00071
Cl29 0.00422 0.00441 0.00651
Cl30 -0.09715 0.01671 -0.03159
Cl31 0.00068 -0.00050 -0.00030
Cl32 -0.00083 0.00045 0.00113
V1 0.00108 0.00120 -0.00019
V2 -0.00180 -0.00260 0.00184
V3 0.00141 0.00105 -0.00370
V4 0.00045 -0.00180 -0.00038
Mn1 0.00027 0.00015 -0.00098
Mn2 -0.00011 -0.00110 -0.00031
Mn3 0.00022 -0.00028 -0.00092
Mn4 0.00048 -0.00056 -0.00094
Fe1 -0.00035 0.00034 -0.00244
Fe2 0.05058 0.00022 0.02440
Fe3 0.00025 -0.00068 0.00007
Fe4 0.01020 -0.01896 -0.00066

Cl30 moved by -0.01500 -0.00008 -0.00005
Cl1 -0.00589 0.00039 -0.00093
Cl2 0.00104 -0.00090 -0.00040
Cl3 -0.00091 -0.00042 -0.00003
Cl4 0.00136 0.00005 -0.00211
Cl5 -0.00997 0.01598 -0.00240
Cl6 -0.00204 -0.00011 -0.00033
Cl7 0.00033 0.00043 -0.00747
Cl8 -0.00091 0.00056 0.00028
Cl9 -0.01582 -0.00364 0.00431
Cl10 -0.00114 -0.00701 -0.00168
Cl11 -0.00108 0.00069 -0.00077
Cl12 0.00146 -0.00013 -0.00057
Cl13 0.00137 -0.00094 0.00149
Cl14 0.00037 -0.00118 0.00025
Cl15 0.00081 -0.00018 -0.00127
Cl16 -0.00107 0.00059 0.00005
Cl17 -0.00068 -0.00023 0.00054
Cl18 0.00104 -0.00055 -0.00019
Cl19 -0.00074 -0.00046 0.00009
Cl20 0.00124 -0.00088 -0.00076
Cl21 -0.00119 0.00040 -0.00047
Cl22 -0.00184 0.00254 0.00242
Cl23 0.00061 -0.00030 -0.00014
Cl24 -0.00087 0.00134 0.00010
Cl25 -0.00108 -0.00086 0.00076
Cl26 0.00053 -0.00665 0.00161
Cl27 -0.00107 0.00088 -0.00061
Cl28 0.00182 0.00002 0.00018
Cl29 -0.00156 -0.00541 -0.00522
Cl30 0.09572 -0.01809 0.02880
Cl31 0.00064 -0.00075 -0.00076
Cl32 -0.00088 0.00048 -0.00043
V1 0.00042 0.00167 0.00031
V2 -0.00102 0.00246 -0.00136
V3 -0.00119 0.00113 0.00245
V4 0.00052 0.00224 -0.00029
Mn1 0.00003 -0.00062 0.00066
Mn2 0.00023 -0.00030 0.00087
Mn3 0.00056 0.00052 0.00027
Mn4 -0.00031 -0.00156 0.00154
Fe1 0.00025 -0.00053 0.00243
Fe2 -0.04718 0.00009 -0.02217
Fe3 -0.00004 0.00019 0.00031
Fe4 -0.01192 0.01905 0.00063

Cl30 moved by -0.00144 0.01493 -0.00003
Cl1 -0.00043 -0.00019 0.00224
Cl2 0.00131 -0.00032 0.00021
Cl3 -0.00108 -0.00051 -0.00005
Cl4 0.00127 -0.00157 -0.00084
Cl5 -0.01706 0.00781 -0.00609
Cl6 -0.00158 0.00042 -0.00156
Cl7 0.00118 -0.00153 0.00034
Cl8 -0.00101 0.00165 0.00046
Cl9 0.00159 0.00105 -0.00077
Cl10 0.00795 0.00780 0.00162
Cl11 -0.00094 0.00113 -0.00053
Cl12 0.00172 -0.00017 0.00059
Cl13 0.00177 0.00110 -0.00068
Cl14 0.00134 0.00101 0.00051
Cl15 0.00090 -0.00094 -0.00005
Cl16 -0.00102 0.00073 0.00040
Cl17 -0.00116 0.00035 -0.00037
Cl18 0.00092 -0.00063 -0.00016
Cl19 -0.00056 0.00030 0.00099
Cl20 0.00117 0.00041 -0.00063
Cl21 -0.00069 0.00405 0.00034
Cl22 -0.00469 0.00355 0.00863
Cl23 0.00095 0.00043 -0.00140
Cl24 -0.00079 -0.00022 0.00048
Cl25 -0.00069 0.00519 -0.00034
Cl26 0.00472 0.01060 -0.00603
Cl27 -0.00122 0.00013 0.00061
Cl28 0.00173 0.00009 0.00046
Cl29 0.00618 0.00226 0.00631
Cl30 0.02804 -0.09745 -0.00420
Cl31 0.00069 -0.00033 -0.00043
Cl32 -0.00064 0.00039 0.00090
V1 0.00033 0.00021 0.00137
V2 -0.00348 -0.00366 0.00329
V3 -0.00072 0.00297 -0.00342
V4 -0.00056 -0.00496 0.00087
Mn1 0.00023 0.00034 -0.00069
Mn2 -0.00025 -0.00127 -0.00026
Mn3 0.00010 -0.00042 -0.00073
Mn4 0.00004 -0.00042 0.00006
Fe1 -0.00065 0.00103 -0.00239
Fe2 -0.01683 0.01069 -0.00749
Fe3 0.00022 -0.00130 0.00070
Fe4 -0.00835 0.05020 0.00774

Cl30 moved by 0.00144 -0.01493 0.00003
Cl1 -0.00167 0.00061 -0.00159
Cl2 0.00102 -0.00100 -0.00043
Cl3 -0.00099 -0.00051 0.00019
Cl4 0.00137 0.00103 0.00089
Cl5 0.01562 -0.00692 0.00617
Cl6 -0.00247 0.00009 -0.00031
Cl7 0.00034 0.00084 -0.00126
Cl8 -0.00087 0.00026 0.00039
Cl9 -0.00380 -0.00032 0.00174
Cl10 -0.00561 -0.00836 -0.00243
Cl11 -0.00120 0.00048 -0.00060
Cl12 0.00171 0.00004 -0.00068
Cl13 0.00028 -0.00222 0.00301
Cl14 0.00022 -0.00220 0.00008
Cl15 0.00093 0.00005 -0.00116
Cl16 -0.00107 0.00051 0.00015
Cl17 -0.00078 -0.00034 0.00106
Cl18 0.00110 -0.00056 -0.00009
Cl19 -0.00112 -0.00061 0.00032
Cl20 0.00127 -0.00153 -0.00066
Cl21 -0.00061 -0.00312 -0.00086
Cl22 0.00097 -0.00263 -0.00944
Cl23 0.00047 -0.00061 0.00036
Cl24 -0.00110 0.00197 0.00033
Cl25 -0.00120 -0.00459 0.00155
Cl26 -0.00300 -0.01237 0.00552
Cl27 -0.00135 0.00138 -0.00073
Cl28 0.00193 -0.00006 0.00042
Cl29 -0.00361 -0.00321 -0.00503
Cl30 -0.02642 0.10125 0.00494
Cl31 0.00063 -0.00094 -0.00063
Cl32 -0.00108 0.00053 -0.00022
V1 0.00115 0.00267 -0.00121
V2 0.00065 0.00361 -0.00281
V3 0.00099 -0.00081 0.00221
V4 0.00154 0.00546 -0.00158
Mn1 0.00006 -0.00084 0.00039
Mn2 0.00038 -0.00012 0.00084
Mn3 0.00069 0.00068 0.00010
Mn4 0.00014 -0.00170 0.00056
Fe1 0.00057 -0.00125 0.00248
Fe2 0.01657 -0.01051 0.00729
Fe3 -0.00002 0.00083 -0.00033
Fe4 0.00734 -0.05492 -0.00895

Cl30 moved by -0.00324 -0.00209 0.01450
Cl1 -0.00282 0.00003 0.00300
Cl2 0.00137 -0.00012 0.00020
Cl3 -0.00098 -0.00049 0.00014
Cl4 0.00200 -0.00086 0.00291
Cl5 0.00162 -0.00267 -0.00256
Cl6 -0.00199 0.00032 -0.00113
Cl7 0.00691 -0.00140 0.01178
Cl8 -0.00090 0.00115 0.00042
Cl9 -0.00551 -0.00118 0.00001
Cl10 0.00263 0.00214 -0.00074
Cl11 -0.00105 0.00090 -0.00030
Cl12 0.00175 -0.00014 0.00044
Cl13 0.00063 -0.00140 0.00162
Cl14 0.00079 -0.00067 0.00020
Cl15 0.00104 -0.00083 0.00037
Cl16 -0.00100 0.00061 0.00052
Cl17 -0.00104 0.00001 0.00021
Cl18 0.00101 -0.00070 -0.00008
Cl19 -0.00063 0.00025 0.00094
Cl20 0.00117 -0.00023 -0.00045
Cl21 -0.00060 0.00044 -0.00045
Cl22 -0.00470 0.00639 0.00732
Cl23 0.00079 -0.00010 -0.00065
Cl24 -0.00091 0.00022 0.00053
Cl25 -0.00084 0.00161 0.00037
Cl26 -0.00012 -0.00738 0.00049
Cl27 -0.00123 0.00045 0.00055
Cl28 0.00190 0.00007 0.00073
Cl29 0.00330 0.00178 0.00264
Cl30 -0.00952 0.00177 -0.04224
Cl31 0.00070 -0.00055 -0.00030
Cl32 -0.00044 0.00051 0.00112
V1 0.00081 0.00118 -0.00034
V2 -0.00197 0.00050 0.00129
V3 -0.00080 0.00136 -0.00260
V4 -0.00029 0.00072 0.00111
Mn1 0.00015 0.00026 -0.00098
Mn2 -0.00013 -0.00094 -0.00036
Mn3 0.00013 -0.00027 -0.00087
Mn4 0.00013 -0.00062 -0.00072
Fe1 -0.00234 0.00025 -0.00174
Fe2 0.01153 -0.00006 0.01192
Fe3 0.00004 -0.00031 0.00001
Fe4 -0.00060 -0.00200 0.00564

Cl30 moved by 0.00324 0.00209 -0.01450
Cl1 0.00063 0.00039 -0.00224
Cl2 0.00096 -0.00118 -0.00041
Cl3 -0.00108 -0.00052 0.00001
Cl4 0.00059 0.00033 -0.00298
Cl5 -0.00350 0.00377 0.00246
Cl6 -0.00206 0.00019 -0.00075
Cl7 -0.00515 0.00067 -0.01223
Cl8 -0.00097 0.00077 0.00042
Cl9 0.00344 0.00199 0.00096
Cl10 -0.00043 -0.00283 -0.00017
Cl11 -0.00109 0.00071 -0.00083
Cl12 0.00168 0.00000 -0.00053
Cl13 0.00139 0.00025 0.00074
Cl14 0.00078 -0.00051 0.00040
Cl15 0.00078 -0.00008 -0.00156
Cl16 -0.00109 0.00064 0.00003
Cl17 -0.00091 0.00001 0.00047
Cl18 0.00102 -0.00049 -0.00017
Cl19 -0.00105 -0.00057 0.00038
Cl20 0.00127 -0.00088 -0.00084
Cl21 -0.00066 0.00041 -0.00010
Cl22 0.00100 -0.00561 -0.00813
Cl23 0.00064 -0.00007 -0.00040
Cl24 -0.00098 0.00151 0.00028
Cl25 -0.00105 -0.00092 0.00082
Cl26 0.00194 0.00578 -0.00116
Cl27 -0.00134 0.00105 -0.00066
Cl28 0.00177 -0.00003 0.00015
Cl29 -0.00063 -0.00270 -0.00124
Cl30 0.01172 -0.00317 0.04187
Cl31 0.00063 -0.00071 -0.00077
Cl32 -0.00127 0.00042 -0.00042
V1 0.00069 0.00169 0.00046
V2 -0.00085 -0.00061 -0.00082
V3 0.00107 0.00081 0.00136
V4 0.00126 -0.00027 -0.00179
Mn1 0.00015 -0.00074 0.00066
Mn2 0.00026 -0.00046 0.00092
Mn3 0.00066 0.00052 0.00023
Mn4 0.00004 -0.00150 0.00133
Fe1 0.00220 -0.00045 0.00179
Fe2 -0.01164 0.00017 -0.01225
Fe3 0.00016 -0.00017 0.00037
Fe4 -0.00098 0.00242 -0.00568

Cl31 moved by 0.01500 0.00008 0.00005
Cl1 -0.00108 0.00026 0.00064
Cl2 0.00283 0.00357 0.00203
Cl3 -0.00143 -0.00051 -0.00010
Cl4 0.00157 -0.00013 -0.00012
Cl5 -0.00089 0.00059 0.00002
Cl6 -0.00177 0.00025 -0.00058
Cl7 0.00108 -0.00019 -0.00002
Cl8 0.00011 -0.00453 -0.00515
Cl9 -0.00108 0.00034 0.00051
Cl10 0.00104 -0.00042 -0.00042
Cl11 0.00175 -0.00579 0.00241
Cl12 0.00345 0.00325 0.00179
Cl13 0.00086 -0.00065 0.00092
Cl14 0.00084 -0.00059 0.00042
Cl15 0.00116 -0.00015 -0.00074
Cl16 0.01831 0.00525 -0.00460
Cl17 -0.00072 0.00009 -0.00064
Cl18 0.00042 0.00336 -0.00155
Cl19 0.00143 -0.00057 -0.00092
Cl20 0.00045 -0.00140 0.00090
Cl21 -0.00071 0.00045 -0.00026
Cl22 -0.00191 0.00050 -0.00033
Cl23 -0.00052 -0.00079 0.00314
Cl24 -0.00095 0.00160 0.00028
Cl25 -0.00109 0.00036 0.00070
Cl26 0.00089 -0.00073 -0.00033
Cl27 -0.00025 -0.00074 -0.00079
Cl28 0.00135 0.00250 -0.00155
Cl29 0.00141 -0.00053 0.00068
Cl30 0.00111 -0.00053 -0.00016
Cl31 -0.07078 0.00470 0.01393
Cl32 -0.00089 0.00087 0.00035
V1 0.00225 0.00187 -0.00050
V2 -0.00103 0.00009 0.00013
V3 -0.00069 0.00142 -0.00048
V4 0.00192 0.00032 -0.00077
Mn1 -0.00019 -0.00231 -0.00031
Mn2 0.02130 -0.00104 0.01317
Mn3 0.00365 -0.01085 -0.00200
Mn4 0.00018 -0.00154 0.00047
Fe1 0.00032 -0.00223 -0.00038
Fe2 -0.00013 0.00004 -0.00038
Fe3 0.01722 0.00468 -0.01937
Fe4 -0.00081 -0.00011 -0.00006

Cl31 moved by -0.01500 -0.00008 -0.00005
Cl1 -0.00100 0.00015 0.00005
Cl2 -0.00049 -0.00492 -0.00225
Cl3 -0.00063 -0.00051 0.00025
Cl4 0.00107 -0.00040 0.00017
Cl5 -0.00090 0.00043 -0.00006
Cl6 -0.00229 0.00027 -0.00131
Cl7 0.00050 -0.00051 -0.00077
Cl8 -0.00206 0.00642 0.00601
Cl9 -0.00104 0.00047 0.00042
Cl10 0.00115 -0.00025 -0.00047
Cl11 -0.00386 0.00730 -0.00350
Cl12 -0.00002 -0.00336 -0.00185
Cl13 0.00116 -0.00053 0.00145
Cl14 0.00073 -0.00060 0.00018
Cl15 0.00067 -0.00075 -0.00046
Cl16 -0.02007 -0.00387 0.00494
Cl17 -0.00121 -0.00007 0.00132
Cl18 0.00157 -0.00459 0.00132
Cl19 -0.00320 0.00027 0.00228
Cl20 0.00199 0.00030 -0.00222
Cl21 -0.00054 0.00039 -0.00028
Cl22 -0.00186 0.00044 -0.00033
Cl23 0.00198 0.00061 -0.00418
Cl24 -0.00094 0.00015 0.00053
Cl25 -0.00080 0.00031 0.00049
Cl26 0.00096 -0.00077 -0.00035
Cl27 -0.00233 0.00228 0.00070
Cl28 0.00235 -0.00245 0.00241
Cl29 0.00125 -0.00038 0.00069
Cl30 0.00107 -0.00060 -0.00025
Cl31 0.07059 -0.00638 -0.01526
Cl32 -0.00081 0.00007 0.00034
V1 -0.00075 0.00098 0.00062
V2 -0.00180 -0.00019 0.00033
V3 0.00096 0.00075 -0.00076
V4 -0.00095 0.00015 0.00009
Mn1 0.00051 0.00180 -0.00001
Mn2 -0.01989 -0.00032 -0.01149
Mn3 -0.00301 0.01126 0.00139
Mn4 -0.00001 -0.00059 0.00014
Fe1 -0.00044 0.00202 0.00041
Fe2 -0.00002 -0.00004 0.00026
Fe3 -0.01690 -0.00490 0.01899
Fe4 -0.00067 0.00018 -0.00002

Cl31 moved by -0.00144 0.01493 -0.00003
Cl1 -0.00097 0.00032 0.00072
Cl2 0.00417 0.00406 0.00281
Cl3 -0.00095 0.00029 -0.00001
Cl4 0.00147 0.00081 0.00024
Cl5 -0.00080 0.00087 0.00015
Cl6 -0.00214 0.00028 -0.00159
Cl7 0.00111 -0.00004 -0.00001
Cl8 -0.00787 0.00153 0.01254
Cl9 -0.00105 0.00050 0.00049
Cl10 0.00104 -0.00031 -0.00044
Cl11 -0.00779 0.00581 -0.00581
Cl12 0.00483 0.00246 0.00241
Cl13 0.00102 -0.00049 0.00048
Cl14 0.00049 -0.00095 -0.00028
Cl15 0.00119 0.00065 -0.00061
Cl16 0.00130 -0.00058 -0.00006
Cl17 -0.00053 0.00026 -0.00147
Cl18 0.00677 0.01270 -0.00691
Cl19 -0.00086 -0.00064 0.00086
Cl20 0.00109 -0.00166 -0.00172
Cl21 -0.00078 -0.00003 -0.00054
Cl22 -0.00173 0.00048 -0.00024
Cl23 0.00007 -0.00019 -0.00377
Cl24 -0.00062 0.00228 0.00033
Cl25 -0.00082 0.00057 0.00014
Cl26 0.00104 -0.00054 -0.00058
Cl27 -0.00309 0.00487 0.00151
Cl28 0.00326 0.00520 -0.00429
Cl29 0.00135 -0.00041 0.00091
Cl30 0.00121 -0.00025 -0.00005
Cl31 0.01328 -0.07644 -0.00418
Cl32 -0.00053 0.00220 0.00054
V1 0.00055 0.00121 0.00344
V2 -0.00112 0.00032 0.00107
V3 -0.00058 0.00129 -0.00229
V4 0.00069 0.00030 0.00170
Mn1 -0.00200 -0.00216 -0.00067
Mn2 -0.00455 0.00398 -0.00365
Mn3 -0.00286 0.03238 0.00458
Mn4 -0.00036 -0.00405 0.00043
Fe1 -0.00013 -0.00373 -0.00091
Fe2 -0.00032 -0.00054 -0.00062
Fe3 -0.00242 0.00797 0.00537
Fe4 -0.00109 -0.00056 -0.00002

Cl31 moved by 0.00144 -0.01493 0.00003
Cl1 -0.00112 0.00009 -0.00003
Cl2 -0.00189 -0.00543 -0.00307
Cl3 -0.00111 -0.00130 0.00015
Cl4 0.00117 -0.00135 -0.00019
Cl5 -0.00100 0.00016 -0.00019
Cl6 -0.00192 0.00024 -0.00029
Cl7 0.00048 -0.00067 -0.00078
Cl8 0.00608 0.00041 -0.01185
Cl9 -0.00107 0.00030 0.00044
Cl10 0.00115 -0.00036 -0.00045
Cl11 0.00582 -0.00430 0.00478
Cl12 -0.00135 -0.00258 -0.00245
Cl13 0.00100 -0.00069 0.00190
Cl14 0.00108 -0.00024 0.00088
Cl15 0.00064 -0.00156 -0.00059
Cl16 -0.00351 0.00177 0.00065
Cl17 -0.00142 -0.00024 0.00216
Cl18 -0.00459 -0.01359 0.00644
Cl19 -0.00083 0.00032 0.00043
Cl20 0.00135 0.00057 0.00042
Cl21 -0.00047 0.00088 0.00000
Cl22 -0.00204 0.00046 -0.00041
Cl23 0.00137 0.00000 0.00276
Cl24 -0.00127 -0.00055 0.00049
Cl25 -0.00108 0.00009 0.00106
Cl26 0.00080 -0.00097 -0.00009
Cl27 0.00043 -0.00322 -0.00156
Cl28 0.00037 -0.00528 0.00528
Cl29 0.00131 -0.00049 0.00046
Cl30 0.00097 -0.00088 -0.00036
Cl31 -0.01219 0.07788 0.00381
Cl32 -0.00117 -0.00125 0.00016
V1 0.00095 0.00165 -0.00334
V2 -0.00171 -0.00043 -0.00062
V3 0.00084 0.00090 0.00106
V4 0.00029 0.00017 -0.00241
Mn1 0.00229 0.00171 0.00035
Mn2 0.00460 -0.00534 0.00418
Mn3 0.00385 -0.03508 -0.00584
Mn4 0.00053 0.00194 0.00019
Fe1 0.00001 0.00354 0.00094
Fe2 0.00017 0.00054 0.00051
Fe3 0.00258 -0.00846 -0.00494
Fe4 -0.00039 0.00064 -0.00006

Cl31 moved by -0.00324 -0.00209 0.01450
Cl1 -0.00086 0.00017 0.00028
Cl2 0.00129 -0.00037 -0.00079
Cl3 -0.00098 -0.00120 -0.00011
Cl4 0.00133 -0.00023 0.00043
Cl5 -0.00070 0.00047 0.00026
Cl6 -0.00146 -0.00003 0.00085
Cl7 0.00033 -0.00034 -0.00032
Cl8 -0.00748 0.01315 0.00921
Cl9 -0.00125 0.00038 0.00091
Cl10 0.00083 -0.00021 0.00029
Cl11 0.00184 -0.00363 0.00023
Cl12 0.00406 0.00334 0.00015
Cl13 0.00119 -0.00106 0.00258
Cl14 0.00151 -0.00012 0.00163
Cl15 0.00068 -0.00071 -0.00181
Cl16 -0.00940 -0.00078 -0.00351
Cl17 -0.00188 -0.00073 0.00480
Cl18 -0.00269 -0.01297 0.00136
Cl19 -0.00300 0.00166 0.00349
Cl20 0.00217 -0.00448 0.00686
Cl21 0.00010 0.00102 0.00048
Cl22 -0.00188 0.00026 0.00076
Cl23 0.00330 -0.00170 0.00972
Cl24 -0.00106 0.00017 0.00003
Cl25 -0.00131 -0.00055 0.00224
Cl26 0.00061 -0.00154 0.00050
Cl27 -0.00203 0.00184 -0.00056
Cl28 0.00086 -0.00513 0.00247
Cl29 0.00157 -0.00056 0.00213
Cl30 0.00129 -0.00050 0.00007
Cl31 0.02848 0.00577 -0.07308
Cl32 -0.00092 0.00032 -0.00068
V1 -0.00006 0.00510 -0.00254
V2 -0.00198 -0.00031 -0.00315
V3 -0.00039 -0.00045 -0.00259
V4 -0.00021 0.00108 -0.00588
Mn1 0.00175 0.00084 0.00363
Mn2 -0.00028 -0.00240 0.00463
Mn3 -0.00064 0.00748 0.00674
Mn4 0.00013 0.00027 0.00188
Fe1 0.00017 0.00061 0.00155
Fe2 -0.00003 -0.00021 -0.00111
Fe3 -0.01201 -0.00471 0.02861
Fe4 -0.00101 0.00101 -0.00267

Cl31 moved by 0.00324 0.00209 -0.01450
Cl1 -0.00122 0.00024 0.00043
Cl2 0.00107 -0.00088 0.00062
Cl3 -0.00108 0.00019 0.00025
Cl4 0.00130 -0.00031 -0.00039
Cl5 -0.00109 0.00056 -0.00030
Cl6 -0.00260 0.00055 -0.00274
Cl7 0.00126 -0.00037 -0.00045
Cl8 0.00572 -0.01153 -0.00848
Cl9 -0.00086 0.00043 0.00002
Cl10 0.00137 -0.00047 -0.00119
Cl11 -0.00401 0.00528 -0.00142
Cl12 -0.00065 -0.00349 -0.00025
Cl13 0.00083 -0.00011 -0.00022
Cl14 0.00005 -0.00107 -0.00105
Cl15 0.00115 -0.00018 0.00061
Cl16 0.00740 0.00201 0.00417
Cl17 -0.00005 0.00075 -0.00418
Cl18 0.00477 0.01200 -0.00162
Cl19 0.00119 -0.00195 -0.00208
Cl20 0.00033 0.00330 -0.00797
Cl21 -0.00136 -0.00019 -0.00103
Cl22 -0.00189 0.00069 -0.00143
Cl23 -0.00197 0.00158 -0.01107
Cl24 -0.00083 0.00158 0.00079
Cl25 -0.00058 0.00123 -0.00105
Cl26 0.00123 0.00004 -0.00118
Cl27 -0.00054 -0.00034 0.00044
Cl28 0.00280 0.00508 -0.00159
Cl29 0.00109 -0.00035 -0.00077
Cl30 0.00089 -0.00063 -0.00047
Cl31 -0.02919 -0.00788 0.07492
Cl32 -0.00079 0.00063 0.00138
V1 0.00154 -0.00222 0.00272
V2 -0.00084 0.00022 0.00362
V3 0.00065 0.00261 0.00138
V4 0.00119 -0.00062 0.00523
Mn1 -0.00146 -0.00132 -0.00396
Mn2 0.00066 0.00104 -0.00396
Mn3 0.00140 -0.00713 -0.00732
Mn4 0.00004 -0.00240 -0.00126
Fe1 -0.00028 -0.00086 -0.00154
Fe2 -0.00012 0.00022 0.00098
Fe3 0.01393 0.00502 -0.03118
Fe4 -0.00047 -0.00095 0.00260

Cl32 moved by 0.01500 0.00008 0.00005
Cl1 -0.00159 -0.00037 0.00417
Cl2 0.00848 -0.01259 0.00219
Cl3 -0.00049 0.00018 0.00324
Cl4 0.00126 -0.00031 0.00013
Cl5 -0.00077 0.00062 0.00015
Cl6 -0.00171 0.00017 -0.00021
Cl7 0.00515 -0.00054 0.00000
Cl8 -0.00051 0.00402 -0.00091
Cl9 -0.00108 0.00017 0.00081
Cl10 0.00088 -0.00061 -0.00010
Cl11 0.00064 0.00397 0.00261
Cl12 0.00175 0.00032 -0.00026
Cl13 0.00090 -0.00046 0.00139
Cl14 0.00080 -0.00057 0.00032
Cl15 0.02001 0.00371 -0.00436
Cl16 -0.00064 0.00091 0.00018
Cl17 -0.00083 0.00026 -0.00009
Cl18 0.00164 -0.00141 -0.00024
Cl19 -0.00075 0.00019 0.00081
Cl20 0.00091 -0.00021 -0.00053
Cl21 -0.00062 0.00039 -0.00017
Cl22 -0.00190 0.00050 -0.00007
Cl23 0.00032 0.00003 -0.00071
Cl24 0.00218 0.00934 0.00375
Cl25 -0.00097 0.00048 0.00063
Cl26 0.00091 -0.00056 -0.00020
Cl27 -0.00169 0.00173 -0.00067
Cl28 0.00117 -0.00205 -0.00173
Cl29 0.00138 -0.00046 0.00096
Cl30 0.00111 -0.00034 0.00026
Cl31 0.00062 -0.00031 -0.00056
Cl32 -0.07868 0.00908 -0.00402
V1 0.00164 0.00013 -0.00149
V2 -0.00103 0.00032 -0.00069
V3 0.00024 0.00088 -0.00100
V4 0.00060 0.00003 -0.00031
Mn1 -0.00044 -0.00233 0.00069
Mn2 0.00008 -0.00201 0.00032
Mn3 0.00442 -0.01249 -0.00139
Mn4 0.00990 0.00205 -0.01357
Fe1 0.02718 -0.00040 0.01267
Fe2 0.00002 0.00027 -0.00164
Fe3 0.00042 -0.00125 0.00030
Fe4 -0.00092 -0.00046 -0.00065

Cl32 moved by -0.01500 -0.00008 -0.00005
Cl1 -0.00046 0.00078 -0.00346
Cl2 -0.00623 0.01153 -0.00244
Cl3 -0.00164 -0.00119 -0.00312
Cl4 0.00138 -0.00021 -0.00010
Cl5 -0.00103 0.00040 -0.00020
Cl6 -0.00233 0.00035 -0.00167
Cl7 -0.00354 -0.00015 -0.00087
Cl8 -0.00139 -0.00212 0.00179
Cl9 -0.00103 0.00065 0.00011
Cl10 0.00132 -0.00005 -0.00081
Cl11 -0.00279 -0.00232 -0.00371
Cl12 0.00167 -0.00046 0.00018
Cl13 0.00111 -0.00071 0.00096
Cl14 0.00077 -0.00062 0.00028
Cl15 -0.01850 -0.00476 0.00340
Cl16 -0.00145 0.00033 0.00037
Cl17 -0.00112 -0.00025 0.00077
Cl18 0.00039 0.00019 -0.00001
Cl19 -0.00093 -0.00051 0.00050
Cl20 0.00153 -0.00090 -0.00075
Cl21 -0.00063 0.00045 -0.00037
Cl22 -0.00187 0.00045 -0.00060
Cl23 0.00111 -0.00020 -0.00034
Cl24 -0.00408 -0.00771 -0.00299
Cl25 -0.00092 0.00019 0.00056
Cl26 0.00094 -0.00095 -0.00048
Cl27 -0.00086 -0.00019 0.00056
Cl28 0.00253 0.00205 0.00256
Cl29 0.00128 -0.00045 0.00040
Cl30 0.00107 -0.00079 -0.00068
Cl31 0.00070 -0.00097 -0.00050
Cl32 0.07937 -0.00787 0.00590
V1 -0.00011 0.00274 0.00164
V2 -0.00178 -0.00043 0.00118
V3 0.00001 0.00129 -0.00022
V4 0.00038 0.00045 -0.00037
Mn1 0.00072 0.00188 -0.00102
Mn2 0.00005 0.00061 0.00024
Mn3 -0.00349 0.01262 0.00069
Mn4 -0.00976 -0.00431 0.01460
Fe1 -0.02942 0.00013 -0.01424
Fe2 -0.00018 -0.00028 0.00157
Fe3 -0.00021 0.00080 0.00007
Fe4 -0.00056 0.00053 0.00059

Cl32 moved by -0.00144 0.01493 -0.00003
Cl1 -0.00152 -0.00040 -0.00043
Cl2 -0.01319 0.00592 -0.00607
Cl3 -0.00195 -0.00270 -0.00202
Cl4 0.00157 -0.00009 -0.00037
Cl5 -0.00085 0.00042 -0.00004
Cl6 -0.00212 0.00011 -0.00080
Cl7 0.00104 -0.00057 0.00006
Cl8 0.00052 0.00786 -0.00247
Cl9 -0.00105 0.00013 0.00050
Cl10 0.00119 -0.00071 -0.00045
Cl11 0.00203 0.00337 0.00332
Cl12 0.00208 0.00048 -0.00004
Cl13 0.00105 -0.00078 0.00159
Cl14 0.00081 -0.00051 0.00028
Cl15 0.00370 -0.00160 -0.00075
Cl16 -0.00080 0.00163 0.00035
Cl17 -0.00082 0.00051 -0.00005
Cl18 0.00046 0.00333 0.00075
Cl19 -0.00055 0.00096 0.00082
Cl20 0.00126 -0.00035 -0.00034
Cl21 -0.00065 0.00048 -0.00026
Cl22 -0.00201 0.00057 -0.00062
Cl23 0.00061 0.00012 -0.00084
Cl24 0.00648 0.00847 0.00573
Cl25 -0.00090 0.00061 0.00047
Cl26 0.00091 -0.00054 -0.00042
Cl27 0.00108 0.00561 -0.00361
Cl28 -0.00045 0.00096 0.00763
Cl29 0.00145 -0.00034 0.00034
Cl30 0.00108 -0.00065 -0.00021
Cl31 0.00105 0.00109 -0.00035
Cl32 0.01583 -0.07682 -0.00414
V1 0.00006 0.00361 -0.00183
V2 -0.00158 0.00015 0.00017
V3 -0.00073 0.00008 0.00130
V4 0.00043 -0.00030 0.00007
Mn1 -0.00138 -0.00224 0.00045
Mn2 -0.00051 -0.00259 -0.00043
Mn3 -0.00352 0.03715 0.00480
Mn4 -0.00107 0.00228 0.00358
Fe1 -0.00852 0.00994 -0.00539
Fe2 0.00003 0.00074 -0.00035
Fe3 0.00026 -0.00513 -0.00013
Fe4 -0.00082 -0.00025 0.00017

Cl32 moved by 0.00144 -0.01493 0.00003
Cl1 -0.00055 0.00081 0.00119
Cl2 0.01523 -0.00710 0.00575
Cl3 -0.00013 0.00169 0.00214
Cl4 0.00107 -0.00043 0.00041
Cl5 -0.00094 0.00061 0.00000
Cl6 -0.00193 0.00041 -0.00108
Cl7 0.00056 -0.00014 -0.00083
Cl8 -0.00236 -0.00583 0.00326
Cl9 -0.00107 0.00067 0.00043
Cl10 0.00100 0.00003 -0.00045
Cl11 -0.00412 -0.00173 -0.00440
Cl12 0.00134 -0.00061 -0.00005
Cl13 0.00096 -0.00040 0.00078
Cl14 0.00076 -0.00068 0.00032
Cl15 -0.00174 0.00075 -0.00048
Cl16 -0.00129 -0.00039 0.00020
Cl17 -0.00113 -0.00049 0.00072
Cl18 0.00161 -0.00463 -0.00103
Cl19 -0.00114 -0.00127 0.00050
Cl20 0.00118 -0.00076 -0.00094
Cl21 -0.00060 0.00036 -0.00028
Cl22 -0.00176 0.00037 -0.00003
Cl23 0.00080 -0.00029 -0.00022
Cl24 -0.00852 -0.00683 -0.00505
Cl25 -0.00099 0.00006 0.00072
Cl26 0.00093 -0.00097 -0.00026
Cl27 -0.00371 -0.00420 0.00359
Cl28 0.00407 -0.00093 -0.00665
Cl29 0.00121 -0.00057 0.00104
Cl30 0.00111 -0.00047 -0.00019
Cl31 0.00027 -0.00237 -0.00071
Cl32 -0.01716 0.07477 0.00444
V1 0.00144 -0.00074 0.00195
V2 -0.00124 -0.00025 0.00029
V3 0.00100 0.00208 -0.00256
V4 0.00055 0.00077 -0.00076
Mn1 0.00168 0.00173 -0.00076
Mn2 0.00064 0.00119 0.00099
Mn3 0.00406 -0.03380 -0.00491
Mn4 0.00129 -0.00438 -0.00302
Fe1 0.00849 -0.01025 0.00546
Fe2 -0.00018 -0.00074 0.00022
Fe3 -0.00003 0.00465 0.00049
Fe4 -0.00067 0.00031 -0.00026

Cl32 moved by -0.00324 -0.00209 0.01450
Cl1 0.00388 -0.00073 0.01007
Cl2 0.00523 -0.00512 -0.00190
Cl3 0.00310 0.00075 0.00780
Cl4 0.00071 -0.00151 0.00086
Cl5 -0.00044 0.00119 0.00062
Cl6 -0.00210 0.00022 0.00012
Cl7 0.00032 -0.00082 0.00322
Cl8 -0.00150 -0.00336 0.00110
Cl9 -0.00138 -0.00035 0.00188
Cl10 0.00086 -0.00117 0.00038
Cl11 -0.00029 0.00236 -0.00095
Cl12 0.00151 -0.00026 -0.00038
Cl13 0.00122 -0.00077 0.00293
Cl14 0.00100 -0.00050 0.00053
Cl15 -0.00856 -0.00205 -0.00470
Cl16 -0.00127 0.00048 -0.00065
Cl17 -0.00082 -0.00019 0.00058
Cl18 0.00089 -0.00060 -0.00054
Cl19 -0.00099 -0.00045 0.00076
Cl20 0.00144 0.00022 -0.00048
Cl21 -0.00035 0.00043 0.00009
Cl22 -0.00179 0.00035 0.00078
Cl23 0.00066 -0.00019 -0.00033
Cl24 0.00239 0.00638 0.00003
Cl25 -0.00106 0.00041 0.00099
Cl26 0.00082 -0.00069 0.00003
Cl27 -0.00339 -0.00505 0.00184
Cl28 -0.00010 0.00744 0.00670
Cl29 0.00142 -0.00065 0.00188
Cl30 0.00183 0.00002 0.00071
Cl31 0.00062 -0.00077 -0.00156
Cl32 0.01103 0.00461 -0.05715
V1 -0.00045 -0.00097 -0.00244
V2 -0.00188 0.00072 -0.00253
V3 0.00066 0.00242 -0.00283
V4 0.00035 0.00016 -0.00133
Mn1 0.00033 0.00086 0.00313
Mn2 0.00024 -0.00113 0.00152
Mn3 0.00013 0.00302 0.00524
Mn4 -0.00823 -0.00334 0.02041
Fe1 -0.00224 -0.00255 0.00846
Fe2 -0.00226 0.00049 -0.00425
Fe3 -0.00030 0.00141 0.00168
Fe4 -0.00127 -0.00066 -0.00235

Cl32 moved by 0.00324 0.00209 -0.01450
Cl1 -0.00611 0.00117 -0.00963
Cl2 -0.00281 0.00375 0.00176
Cl3 -0.00507 -0.00176 -0.00746
Cl4 0.00194 0.00098 -0.00084
Cl5 -0.00135 -0.00017 -0.00067
Cl6 -0.00196 0.00030 -0.00201
Cl7 0.00136 0.00012 -0.00407
Cl8 -0.00038 0.00531 -0.00024
Cl9 -0.00073 0.00117 -0.00097
Cl10 0.00133 0.00050 -0.00127
Cl11 -0.00187 -0.00076 -0.00022
Cl12 0.00191 0.00013 0.00030
Cl13 0.00079 -0.00041 -0.00054
Cl14 0.00057 -0.00068 0.00007
Cl15 0.01030 0.00115 0.00343
Cl16 -0.00082 0.00076 0.00120
Cl17 -0.00113 0.00021 0.00010
Cl18 0.00113 -0.00059 0.00030
Cl19 -0.00070 0.00013 0.00055
Cl20 0.00101 -0.00133 -0.00081
Cl21 -0.00090 0.00041 -0.00063
Cl22 -0.00199 0.00060 -0.00143
Cl23 0.00076 0.00001 -0.00072
Cl24 -0.00426 -0.00460 0.00082
Cl25 -0.00084 0.00026 0.00021
Cl26 0.00102 -0.00082 -0.00070
Cl27 0.00079 0.00644 -0.00192
Cl28 0.00372 -0.00724 -0.00571
Cl29 0.00124 -0.00025 -0.00051
Cl30 0.00034 -0.00115 -0.00113
Cl31 0.00070 -0.00051 0.00049
Cl32 -0.01155 -0.00312 0.05601
V1 0.00195 0.00383 0.00257
V2 -0.00096 -0.00084 0.00298
V3 -0.00040 -0.00024 0.00159
V4 0.00064 0.00031 0.00062
Mn1 -0.00003 -0.00135 -0.00342
Mn2 -0.00012 -0.00026 -0.00094
Mn3 0.00068 -0.00291 -0.00591
Mn4 0.00741 0.00078 -0.01783
Fe1 0.00192 0.00229 -0.00850
Fe2 0.00216 -0.00048 0.00413
Fe3 0.00051 -0.00186 -0.00130
Fe4 -0.00020 0.00074 0.00227

V1 moved by 0.01500 0.00008 0.00005
Cl1 -0.00100 0.00013 0.00014
Cl2 0.00054 -0.00103 -0.00176
Cl3 0.01300 -0.01579 0.00572
Cl4 0.00182 -0.00079 0.00023
Cl5 -0.00077 0.00056 -0.00005
Cl6 0.05624 0.00337 0.01230
Cl7 0.00073 -0.00035 -0.00069
Cl8 -0.00043 0.00033 0.00128
Cl9 0.00015 0.00098 -0.00010
Cl10 0.00362 -0.00020 0.00002
Cl11 0.02585 0.00353 -0.01901
Cl12 0.00208 0.00001 -0.00042
Cl13 0.03943 0.00596 -0.01773
Cl14 0.00175 -0.00139 -0.00040
Cl15 0.00024 -0.00119 -0.00134
Cl16 -0.00091 -0.00011 0.00066
Cl17 -0.00099 -0.00016 0.00036
Cl18 0.00105 -0.00080 -0.00024
Cl19 -0.00029 -0.00119 0.00037
Cl20 0.01312 -0.00778 0.00091
Cl21 -0.00049 0.00018 -0.00291
Cl22 -0.00202 0.00033 -0.00052
Cl23 0.00071 -0.00023 -0.00067
Cl24 -0.00099 0.00059 0.00046
Cl25 -0.00109 0.00004 0.00069
Cl26 0.00086 -0.00105 -0.00015
Cl27 -0.00087 0.00083 0.00019
Cl28 0.04808 -0.00321 0.01244
Cl29 0.00150 -0.00044 0.00057
Cl30 0.00143 -0.00097 -0.00012
Cl31 0.00208 -0.00069 -0.00111
Cl32 -0.00005 -0.00011 -0.00074
V1 -0.16113 0.00507 -0.01400
V2 -0.02739 -0.00565 0.01358
V3 -0.00074 0.00166 -0.00008
V4 0.00103 0.00180 0.00014
Mn1 -0.00011 0.00042 -0.00002
Mn2 -0.00318 0.00594 0.00254
Mn3 -0.00976 -0.00257 0.00572
Mn4 -0.00090 0.01138 0.00225
Fe1 0.00024 0.00087 0.00080
Fe2 -0.00094 0.00038 0.00032
Fe3 -0.00052 0.00078 0.00047
Fe4 -0.00095 0.00058 -0.00012

V1 moved by -0.01500 -0.00008 -0.00005
Cl1 -0.00108 0.00027 0.00057
Cl2 0.00187 -0.00027 0.00164
Cl3 -0.01599 0.01388 -0.00494
Cl4 0.00085 0.00054 -0.00030
Cl5 -0.00102 0.00046 0.00000
Cl6 -0.05826 -0.00265 -0.01344
Cl7 0.00086 -0.00035 -0.00009
Cl8 -0.00147 0.00160 -0.00045
Cl9 -0.00222 -0.00012 0.00102
Cl10 -0.00125 -0.00047 -0.00086
Cl11 -0.02811 -0.00125 0.01623
Cl12 0.00142 -0.00011 0.00036
Cl13 -0.03778 -0.00801 0.02326
Cl14 -0.00009 0.00014 0.00091
Cl15 0.00167 0.00032 0.00021
Cl16 -0.00117 0.00143 -0.00015
Cl17 -0.00096 0.00018 0.00030
Cl18 0.00097 -0.00037 0.00000
Cl19 -0.00125 0.00080 0.00104
Cl20 -0.01066 0.00602 -0.00171
Cl21 -0.00078 0.00065 0.00228
Cl22 -0.00185 0.00062 -0.00013
Cl23 0.00070 0.00007 -0.00041
Cl24 -0.00090 0.00116 0.00035
Cl25 -0.00082 0.00062 0.00050
Cl26 0.00098 -0.00047 -0.00052
Cl27 -0.00170 0.00072 -0.00024
Cl28 -0.04678 0.00364 -0.01309
Cl29 0.00114 -0.00045 0.00071
Cl30 0.00077 -0.00020 -0.00028
Cl31 -0.00091 -0.00060 -0.00012
Cl32 -0.00178 0.00109 0.00156
V1 0.16510 -0.00023 0.01286
V2 0.02290 0.00524 -0.01286
V3 0.00103 0.00044 -0.00113
V4 -0.00002 -0.00127 -0.00074
Mn1 0.00038 -0.00096 -0.00031
Mn2 0.00304 -0.00779 -0.00213
Mn3 0.01107 0.00300 -0.00676
Mn4 0.00144 -0.01415 -0.00188
Fe1 -0.00034 -0.00109 -0.00083
Fe2 0.00076 -0.00031 -0.00046
Fe3 0.00074 -0.00130 -0.00005
Fe4 -0.00048 -0.00045 0.00005

V1 moved by -0.00144 0.01493 -0.00003
Cl1 -0.00104 0.00011 0.00032
Cl2 0.00109 0.00111 0.00064
Cl3 -0.02272 0.07263 0.00805
Cl4 -0.00043 -0.00579 0.00035
Cl5 -0.00132 -0.00067 -0.00040
Cl6 -0.01087 0.01162 -0.00736
Cl7 0.00046 -0.00044 -0.00032
Cl8 -0.00113 0.00166 0.00112
Cl9 -0.00135 0.00043 0.00261
Cl10 0.00079 -0.00146 -0.00027
Cl11 0.00180 0.01378 -0.00706
Cl12 0.00079 -0.00527 0.00105
Cl13 0.00703 0.00717 -0.00243
Cl14 0.00012 0.00073 -0.00036
Cl15 0.00144 -0.00010 -0.00193
Cl16 -0.00129 -0.00022 0.00135
Cl17 -0.00130 0.00004 0.00055
Cl18 0.00087 -0.00200 -0.00024
Cl19 -0.00329 -0.00642 0.00038
Cl20 -0.01324 0.07839 0.02311
Cl21 -0.00014 0.00065 0.00091
Cl22 -0.00159 -0.00077 -0.00018
Cl23 0.00076 -0.00023 -0.00050
Cl24 -0.00095 -0.00016 0.00012
Cl25 -0.00061 0.00013 -0.00019
Cl26 0.00104 -0.00131 -0.00048
Cl27 -0.00335 -0.00297 -0.00012
Cl28 -0.00129 0.01880 -0.00144
Cl29 0.00026 -0.00127 0.00056
Cl30 0.00084 -0.00180 -0.00071
Cl31 0.00091 -0.00080 0.00335
Cl32 -0.00225 0.00256 -0.00196
V1 0.02049 -0.20047 -0.00152
V2 -0.00809 -0.00316 -0.00464
V3 0.00083 0.01475 -0.00102
V4 0.00127 -0.00085 0.00051
Mn1 0.00134 0.00264 0.00013
Mn2 0.01040 0.00964 -0.02038
Mn3 -0.00108 -0.00412 -0.00417
Mn4 0.02073 -0.00117 0.01277
Fe1 0.00099 -0.00142 0.00181
Fe2 0.00166 0.00223 -0.00125
Fe3 0.00112 0.00096 -0.00233
Fe4 0.00031 0.00283 0.00159

V1 moved by 0.00144 -0.01493 0.00003
Cl1 -0.00104 0.00030 0.00038
Cl2 0.00127 -0.00244 -0.00083
Cl3 0.02137 -0.08070 -0.00957
Cl4 0.00308 0.00532 -0.00033
Cl5 -0.00047 0.00168 0.00034
Cl6 0.00594 -0.01104 0.00462
Cl7 0.00113 -0.00027 -0.00046
Cl8 -0.00076 0.00029 -0.00029
Cl9 -0.00074 0.00040 -0.00171
Cl10 0.00144 0.00073 -0.00052
Cl11 -0.00419 -0.01191 0.00598
Cl12 0.00266 0.00512 -0.00110
Cl13 -0.00474 -0.00821 0.00511
Cl14 0.00147 -0.00194 0.00092
Cl15 0.00040 -0.00079 0.00080
Cl16 -0.00080 0.00150 -0.00078
Cl17 -0.00065 -0.00002 0.00012
Cl18 0.00115 0.00083 0.00001
Cl19 0.00164 0.00605 0.00100
Cl20 0.01489 -0.07297 -0.02311
Cl21 -0.00106 0.00023 -0.00142
Cl22 -0.00219 0.00173 -0.00051
Cl23 0.00066 0.00006 -0.00056
Cl24 -0.00094 0.00189 0.00070
Cl25 -0.00127 0.00056 0.00136
Cl26 0.00081 -0.00019 -0.00021
Cl27 0.00077 0.00446 0.00004
Cl28 0.00559 -0.01880 0.00276
Cl29 0.00238 0.00035 0.00078
Cl30 0.00135 0.00064 0.00029
Cl31 0.00035 -0.00045 -0.00444
Cl32 0.00052 -0.00165 0.00275
V1 -0.01838 0.20376 0.00252
V2 0.00460 0.00295 0.00501
V3 -0.00055 -0.01253 -0.00021
V4 -0.00025 0.00127 -0.00115
Mn1 -0.00105 -0.00314 -0.00048
Mn2 -0.01022 -0.01116 0.02060
Mn3 0.00211 0.00442 0.00348
Mn4 -0.02063 -0.00118 -0.01231
Fe1 -0.00111 0.00124 -0.00182
Fe2 -0.00186 -0.00214 0.00116
Fe3 -0.00091 -0.00149 0.00270
Fe4 -0.00178 -0.00274 -0.00160

V1 moved by -0.00324 -0.00209 0.01450
Cl1 -0.00158 0.00075 -0.00331
Cl2 0.00094 -0.00268 -0.00224
Cl3 0.00138 0.00815 0.00999
Cl4 0.00026 -0.00043 0.00254
Cl5 -0.00100 0.00108 -0.00019
Cl6 0.01105 -0.00264 0.02509
Cl7 0.00029 0.00028 -0.00388
Cl8 -0.00058 0.00313 -0.00296
Cl9 -0.00124 0.00414 -0.00203
Cl10 0.00157 0.00300 -0.00477
Cl11 -0.02836 -0.00114 0.04580
Cl12 0.00182 0.00012 0.00122
Cl13 -0.04432 -0.01591 0.06510
Cl14 -0.00202 -0.00315 -0.00210
Cl15 0.00112 -0.00196 -0.00239
Cl16 -0.00140 0.00272 -0.00185
Cl17 -0.00158 0.00050 -0.00327
Cl18 0.00065 -0.00048 -0.00096
Cl19 0.00017 0.00313 0.00270
Cl20 -0.00086 0.00104 0.01270
Cl21 -0.00329 -0.00176 -0.00208
Cl22 -0.00168 0.00034 0.00174
Cl23 -0.00005 0.00032 -0.00394
Cl24 -0.00073 0.00041 -0.00090
Cl25 -0.00081 -0.00152 -0.00021
Cl26 0.00112 -0.00149 -0.00078
Cl27 -0.00148 0.00037 0.00106
Cl28 0.00641 -0.00584 0.01801
Cl29 0.00149 -0.00075 0.00329
Cl30 0.00080 0.00094 -0.00043
Cl31 -0.00026 0.00263 -0.00323
Cl32 -0.00234 -0.00167 -0.00218
V1 0.02375 0.02534 -0.19822
V2 0.02221 -0.00133 0.02243
V3 0.00070 -0.00120 -0.00530
V4 0.00309 0.00306 0.00628
Mn1 0.00031 0.00004 0.00014
Mn2 0.00181 -0.01864 -0.00508
Mn3 0.01006 -0.00102 0.01520
Mn4 0.00123 0.00788 -0.00151
Fe1 0.00129 0.00165 0.00792
Fe2 0.00016 -0.00517 0.00701
Fe3 0.00110 -0.00292 0.00804
Fe4 -0.00119 0.00068 -0.00248

V1 moved by 0.00324 0.00209 -0.01450
Cl1 -0.00050 -0.00033 0.00399
Cl2 0.00139 0.00137 0.00201
Cl3 -0.00370 -0.00810 -0.01014
Cl4 0.00234 -0.00015 -0.00244
Cl5 -0.00079 -0.00005 0.00015
Cl6 -0.01463 0.00319 -0.02690
Cl7 0.00130 -0.00099 0.00307
Cl8 -0.00130 -0.00121 0.00381
Cl9 -0.00089 -0.00332 0.00294
Cl10 0.00060 -0.00368 0.00386
Cl11 0.02877 0.00383 -0.05113
Cl12 0.00160 -0.00026 -0.00131
Cl13 0.04328 0.01352 -0.05764
Cl14 0.00353 0.00196 0.00268
Cl15 0.00069 0.00106 0.00115
Cl16 -0.00069 -0.00150 0.00240
Cl17 -0.00037 -0.00047 0.00393
Cl18 0.00138 -0.00073 0.00070
Cl19 -0.00185 -0.00342 -0.00140
Cl20 0.00319 -0.00295 -0.01473
Cl21 0.00204 0.00260 0.00157
Cl22 -0.00208 0.00060 -0.00237
Cl23 0.00148 -0.00049 0.00288
Cl24 -0.00116 0.00133 0.00170
Cl25 -0.00108 0.00216 0.00141
Cl26 0.00072 -0.00003 0.00010
Cl27 -0.00110 0.00111 -0.00119
Cl28 -0.00331 0.00579 -0.01733
Cl29 0.00117 -0.00017 -0.00188
Cl30 0.00138 -0.00203 0.00002
Cl31 0.00162 -0.00391 0.00220
Cl32 0.00067 0.00261 0.00288
V1 -0.02153 -0.02272 0.19814
V2 -0.02462 0.00125 -0.02171
V3 -0.00042 0.00338 0.00402
V4 -0.00209 -0.00259 -0.00695
Mn1 0.00000 -0.00050 -0.00043
Mn2 -0.00163 0.01738 0.00576
Mn3 -0.00943 0.00126 -0.01588
Mn4 -0.00106 -0.00991 0.00225
Fe1 -0.00141 -0.00185 -0.00784
Fe2 -0.00030 0.00514 -0.00708
Fe3 -0.00088 0.00246 -0.00764
Fe4 -0.00030 -0.00061 0.00236

V2 moved by 0.01500 0.00008 0.00005
Cl1 0.00090 -0.00096 0.00089
Cl2 0.00160 -0.00086 0.00001
Cl3 0.00087 0.00123 -0.00263
Cl4 0.00117 -0.00145 0.00034
Cl5 -0.00097 -0.00062 -0.00095
Cl6 0.03101 0.00584 -0.02145
Cl7 0.00084 -0.00160 0.00077
Cl8 -0.00072 0.00133 -0.00089
Cl9 0.01282 -0.00587 -0.00360
Cl10 0.02843 -0.00004 -0.03348
Cl11 0.00169 0.00083 -0.00043
Cl12 0.00173 -0.00014 -0.00023
Cl13 0.05176 0.00304 0.00851
Cl14 0.01695 -0.00940 0.00094
Cl15 0.00078 -0.00084 -0.00090
Cl16 -0.00126 0.00039 -0.00028
Cl17 -0.00232 -0.00151 -0.00141
Cl18 0.00081 -0.00124 -0.00056
Cl19 -0.00064 -0.00038 0.00056
Cl20 0.00225 0.00134 -0.00317
Cl21 0.07043 -0.00628 0.03449
Cl22 -0.00176 0.00020 0.00015
Cl23 0.00094 -0.00083 -0.00290
Cl24 -0.00085 0.00017 0.00032
Cl25 -0.00142 -0.00258 0.00152
Cl26 0.00103 -0.00337 0.00045
Cl27 -0.00139 0.00039 -0.00018
Cl28 -0.00001 -0.00079 -0.00218
Cl29 0.00163 -0.00091 0.00098
Cl30 0.00070 -0.00269 -0.00117
Cl31 0.00102 -0.00029 -0.00102
Cl32 -0.00050 0.00034 -0.00004
V1 -0.02388 -0.00701 0.01737
V2 -0.18654 -0.01314 -0.00399
V3 -0.00024 0.00210 -0.00090
V4 -0.00044 0.02457 0.00396
Mn1 0.00044 0.00052 0.00032
Mn2 -0.00013 -0.00025 0.00149
Mn3 -0.00185 -0.00114 0.00157
Mn4 0.00003 0.00104 0.00146
Fe1 -0.00102 0.00129 -0.00005
Fe2 -0.00381 0.01552 0.00357
Fe3 0.00088 0.00074 0.00322
Fe4 -0.00098 0.00335 -0.00050

V2 moved by -0.01500 -0.00008 -0.00005
Cl1 -0.00298 0.00139 -0.00019
Cl2 0.00076 -0.00044 -0.00018
Cl3 -0.00312 -0.00281 0.00289
Cl4 0.00147 0.00103 -0.00034
Cl5 -0.00085 0.00162 0.00090
Cl6 -0.03542 -0.00497 0.01806
Cl7 0.00075 0.00090 -0.00154
Cl8 -0.00117 0.00059 0.00172
Cl9 -0.01511 0.00694 0.00453
Cl10 -0.02648 -0.00094 0.03404
Cl11 -0.00392 0.00097 -0.00105
Cl12 0.00172 0.00002 0.00015
Cl13 -0.05308 -0.00446 -0.00742
Cl14 -0.01521 0.00811 -0.00043
Cl15 0.00109 -0.00004 -0.00027
Cl16 -0.00082 0.00088 0.00081
Cl17 0.00040 0.00158 0.00207
Cl18 0.00121 0.00006 0.00031
Cl19 -0.00099 0.00005 0.00079
Cl20 0.00016 -0.00252 0.00208
Cl21 -0.06702 0.00760 -0.03196
Cl22 -0.00204 0.00075 -0.00081
Cl23 0.00051 0.00063 0.00183
Cl24 -0.00104 0.00158 0.00049
Cl25 -0.00044 0.00329 -0.00030
Cl26 0.00080 0.00186 -0.00117
Cl27 -0.00117 0.00113 0.00009
Cl28 0.00407 0.00100 0.00339
Cl29 0.00104 0.00002 0.00035
Cl30 0.00147 0.00156 0.00076
Cl31 0.00024 -0.00098 -0.00009
Cl32 -0.00125 0.00060 0.00080
V1 0.02624 0.01060 -0.01757
V2 0.18171 0.01229 0.00314
V3 0.00050 0.00003 -0.00030
V4 0.00137 -0.02409 -0.00457
Mn1 -0.00015 -0.00102 -0.00064
Mn2 0.00020 -0.00132 -0.00100
Mn3 0.00286 0.00147 -0.00235
Mn4 0.00027 -0.00341 -0.00091
Fe1 0.00089 -0.00151 0.00006
Fe2 0.00368 -0.01548 -0.00380
Fe3 -0.00066 -0.00127 -0.00283
Fe4 -0.00050 -0.00329 0.00042

V2 moved by -0.00144 0.01493 -0.00003
Cl1 -0.00069 -0.00069 0.00436
Cl2 0.00157 0.00027 0.00084
Cl3 -0.00100 0.00192 0.00076
Cl4 0.00168 -0.00043 -0.00049
Cl5 -0.00278 -0.00471 -0.00057
Cl6 0.00285 0.01261 -0.00837
Cl7 0.00039 -0.00030 0.00207
Cl8 -0.00124 0.00259 0.00058
Cl9 -0.01180 0.05647 0.01783
Cl10 0.00332 0.01537 -0.00883
Cl11 -0.00110 0.00091 0.00047
Cl12 0.00152 -0.00061 -0.00023
Cl13 -0.00408 0.01173 0.00005
Cl14 -0.01554 0.05396 0.00205
Cl15 0.00077 -0.00091 0.00025
Cl16 -0.00140 0.00032 -0.00026
Cl17 -0.00298 0.00075 -0.00201
Cl18 0.00072 -0.00163 -0.00065
Cl19 -0.00096 -0.00109 0.00033
Cl20 0.00076 -0.00008 0.00030
Cl21 -0.00886 0.01741 -0.00200
Cl22 -0.00271 -0.00023 -0.00046
Cl23 -0.00076 0.00036 -0.00360
Cl24 -0.00104 -0.00062 0.00088
Cl25 -0.00298 -0.00384 0.00101
Cl26 -0.00081 -0.00487 0.00043
Cl27 -0.00125 0.00032 -0.00026
Cl28 0.00196 0.00027 0.00137
Cl29 0.00147 -0.00117 0.00060
Cl30 -0.00137 -0.00425 -0.00067
Cl31 0.00076 -0.00027 -0.00068
Cl32 -0.00053 0.00071 0.00130
V1 -0.00226 -0.00131 -0.00462
V2 0.00511 -0.18086 0.00726
V3 0.00056 0.00296 0.00051
V4 0.02451 0.00621 0.01406
Mn1 0.00077 0.00094 -0.00011
Mn2 0.00087 0.00023 -0.00039
Mn3 -0.00048 -0.00109 -0.00161
Mn4 -0.00017 -0.00182 -0.00001
Fe1 0.00016 0.00126 -0.00462
Fe2 0.01351 0.01451 -0.01999
Fe3 0.00162 -0.00122 0.00334
Fe4 0.00192 0.00992 -0.00026

V2 moved by 0.00144 -0.01493 0.00003
Cl1 -0.00137 0.00107 -0.00371
Cl2 0.00076 -0.00159 -0.00107
Cl3 -0.00103 -0.00296 -0.00063
Cl4 0.00095 -0.00013 0.00056
Cl5 0.00100 0.00574 0.00052
Cl6 -0.00726 -0.01253 0.00664
Cl7 0.00120 -0.00043 -0.00285
Cl8 -0.00065 -0.00065 0.00027
Cl9 0.01027 -0.06099 -0.01772
Cl10 -0.00134 -0.01608 0.00757
Cl11 -0.00102 0.00072 -0.00165
Cl12 0.00191 0.00048 0.00015
Cl13 0.00626 -0.01268 0.00215
Cl14 0.01644 -0.05056 -0.00041
Cl15 0.00106 -0.00001 -0.00146
Cl16 -0.00069 0.00093 0.00080
Cl17 0.00103 -0.00073 0.00267
Cl18 0.00131 0.00044 0.00040
Cl19 -0.00072 0.00079 0.00100
Cl20 0.00166 -0.00098 -0.00157
Cl21 0.00721 -0.01638 0.00093
Cl22 -0.00105 0.00117 -0.00018
Cl23 0.00214 -0.00052 0.00250
Cl24 -0.00085 0.00235 -0.00008
Cl25 0.00105 0.00446 0.00013
Cl26 0.00268 0.00334 -0.00107
Cl27 -0.00132 0.00117 0.00016
Cl28 0.00167 -0.00025 -0.00055
Cl29 0.00118 0.00025 0.00081
Cl30 0.00356 0.00312 0.00024
Cl31 0.00056 -0.00098 -0.00039
Cl32 -0.00119 0.00021 -0.00062
V1 0.00371 0.00413 0.00488
V2 -0.00710 0.18156 -0.00664
V3 -0.00029 -0.00078 -0.00180
V4 -0.02328 -0.00563 -0.01447
Mn1 -0.00047 -0.00141 -0.00020
Mn2 -0.00075 -0.00166 0.00095
Mn3 0.00126 0.00134 0.00101
Mn4 0.00035 -0.00024 0.00063
Fe1 -0.00028 -0.00144 0.00469
Fe2 -0.01378 -0.01452 0.02016
Fe3 -0.00140 0.00074 -0.00292
Fe4 -0.00337 -0.00983 0.00016

V2 moved by -0.00324 -0.00209 0.01450
Cl1 -0.00205 0.00224 -0.00264
Cl2 0.00004 -0.00077 -0.00235
Cl3 -0.00332 -0.00544 -0.00224
Cl4 0.00120 -0.00250 -0.00021
Cl5 -0.00063 0.00268 0.00179
Cl6 -0.04451 -0.01406 0.05441
Cl7 0.00024 0.00157 -0.00348
Cl8 -0.00029 0.00063 -0.00199
Cl9 -0.00715 0.00222 0.01735
Cl10 -0.04034 -0.00339 0.06605
Cl11 -0.00206 0.00302 -0.00647
Cl12 0.00188 0.00044 -0.00101
Cl13 0.01474 -0.00093 0.01849
Cl14 -0.00067 0.00057 0.01238
Cl15 0.00098 -0.00025 -0.00333
Cl16 -0.00151 0.00092 -0.00188
Cl17 0.00021 0.00110 -0.00098
Cl18 0.00066 -0.00121 -0.00128
Cl19 -0.00065 0.00157 0.00088
Cl20 0.00084 0.00386 -0.00196
Cl21 0.01771 -0.00142 0.01675
Cl22 -0.00192 0.00037 0.00214
Cl23 -0.00042 -0.00090 -0.00128
Cl24 -0.00079 0.00165 -0.00097
Cl25 -0.00197 0.00101 0.00261
Cl26 0.00094 -0.00097 -0.00009
Cl27 -0.00165 0.00041 -0.00115
Cl28 0.00072 -0.00029 -0.00388
Cl29 0.00162 -0.00052 0.00336
Cl30 0.00304 0.00356 0.00193
Cl31 0.00046 0.00004 -0.00369
Cl32 -0.00189 0.00031 -0.00265
V1 0.01954 0.00055 0.02101
V2 0.03758 0.03418 -0.19235
V3 0.00009 0.00180 -0.00312
V4 0.00114 0.00732 -0.00239
Mn1 0.00047 -0.00021 0.00298
Mn2 -0.00042 -0.00452 0.00503
Mn3 0.00217 -0.00055 0.00708
Mn4 0.00242 0.00118 0.00498
Fe1 0.00120 -0.00201 0.00790
Fe2 0.00307 -0.02955 -0.00692
Fe3 0.00081 0.00025 0.00610
Fe4 -0.00153 -0.00393 -0.00495

V2 moved by 0.00324 0.00209 -0.01450
Cl1 -0.00004 -0.00181 0.00336
Cl2 0.00229 -0.00052 0.00215
Cl3 0.00124 0.00426 0.00246
Cl4 0.00143 0.00202 0.00024
Cl5 -0.00118 -0.00170 -0.00184
Cl6 0.04332 0.01591 -0.06158
Cl7 0.00135 -0.00229 0.00272
Cl8 -0.00158 0.00128 0.00284
Cl9 0.00497 -0.00093 -0.01627
Cl10 0.03914 0.00102 -0.06235
Cl11 -0.00012 -0.00136 0.00526
Cl12 0.00155 -0.00057 0.00093
Cl13 -0.01287 -0.00031 -0.01566
Cl14 0.00228 -0.00195 -0.01197
Cl15 0.00085 -0.00065 0.00216
Cl16 -0.00058 0.00032 0.00245
Cl17 -0.00215 -0.00112 0.00168
Cl18 0.00136 0.00002 0.00103
Cl19 -0.00102 -0.00190 0.00044
Cl20 0.00164 -0.00500 0.00075
Cl21 -0.01903 0.00243 -0.01744
Cl22 -0.00186 0.00058 -0.00282
Cl23 0.00181 0.00075 0.00026
Cl24 -0.00110 0.00009 0.00179
Cl25 0.00010 -0.00031 -0.00148
Cl26 0.00089 -0.00060 -0.00055
Cl27 -0.00092 0.00110 0.00105
Cl28 0.00310 0.00037 0.00485
Cl29 0.00104 -0.00038 -0.00201
Cl30 -0.00086 -0.00466 -0.00233
Cl31 0.00085 -0.00131 0.00263
Cl32 0.00017 0.00062 0.00338
V1 -0.01816 0.00261 -0.02111
V2 -0.03977 -0.03436 0.19349
V3 0.00018 0.00035 0.00192
V4 -0.00012 -0.00682 0.00164
Mn1 -0.00018 -0.00028 -0.00331
Mn2 0.00053 0.00310 -0.00450
Mn3 -0.00132 0.00083 -0.00779
Mn4 -0.00223 -0.00338 -0.00441
Fe1 -0.00132 0.00178 -0.00791
Fe2 -0.00320 0.02952 0.00674
Fe3 -0.00061 -0.00072 -0.00575
Fe4 0.00011 0.00398 0.00485

V3 moved by 0.01500 0.00008 0.00005
Cl1 -0.00102 0.00007 0.00040
Cl2 0.00121 -0.00089 -0.00023
Cl3 -0.00071 -0.00143 -0.00035
Cl4 0.01382 -0.00690 0.00087
Cl5 -0.00127 -0.00009 -0.00252
Cl6 -0.00203 0.00010 -0.00115
Cl7 0.00082 -0.00050 -0.00050
Cl8 -0.00099 0.00065 0.00048
Cl9 -0.00120 0.00014 0.00059
Cl10 0.00105 -0.00054 -0.00032
Cl11 -0.00065 0.00084 -0.00041
Cl12 0.04540 -0.00400 0.01040
Cl13 0.00124 -0.00060 0.00123
Cl14 0.00112 -0.00094 0.00044
Cl15 0.00253 -0.00049 -0.00093
Cl16 -0.00008 0.00002 -0.00096
Cl17 -0.00093 -0.00008 0.00016
Cl18 0.00030 -0.00098 -0.00187
Cl19 0.01457 -0.01292 0.00566
Cl20 0.00164 -0.00146 -0.00025
Cl21 -0.00051 0.00038 -0.00030
Cl22 0.05835 0.00224 0.01590
Cl23 0.00066 -0.00017 -0.00085
Cl24 -0.00041 0.00022 0.00133
Cl25 0.00074 0.00068 -0.00008
Cl26 0.00248 -0.00122 0.00099
Cl27 0.02583 0.00264 -0.01697
Cl28 0.00213 0.00004 0.00004
Cl29 0.04064 0.00702 -0.02252
Cl30 0.00243 -0.00133 -0.00103
Cl31 -0.00013 -0.00142 -0.00135
Cl32 -0.00074 -0.00037 0.00080
V1 -0.00013 0.00210 0.00053
V2 -0.00176 0.00037 0.00017
V3 -0.16576 0.00195 -0.01257
V4 -0.00032 0.00096 0.00009
Mn1 -0.01069 -0.00315 0.00630
Mn2 -0.00126 0.01255 0.00251
Mn3 0.00018 0.00088 -0.00017
Mn4 -0.00276 0.00626 0.00275
Fe1 -0.00066 0.00093 0.00020
Fe2 0.00023 0.00153 0.00025
Fe3 0.00037 0.00080 0.00099
Fe4 -0.02373 -0.00388 0.01221

V3 moved by -0.01500 -0.00008 -0.00005
Cl1 -0.00106 0.00034 0.00031
Cl2 0.00112 -0.00040 0.00003
Cl3 -0.00131 0.00035 0.00054
Cl4 -0.01089 0.00581 -0.00039
Cl5 -0.00054 0.00112 0.00244
Cl6 -0.00208 0.00041 -0.00074
Cl7 0.00077 -0.00021 -0.00030
Cl8 -0.00089 0.00127 0.00038
Cl9 -0.00092 0.00067 0.00033
Cl10 0.00114 -0.00013 -0.00058
Cl11 -0.00149 0.00080 -0.00068
Cl12 -0.04458 0.00406 -0.01235
Cl13 0.00078 -0.00056 0.00108
Cl14 0.00045 -0.00028 0.00016
Cl15 -0.00078 -0.00044 -0.00036
Cl16 -0.00209 0.00127 0.00157
Cl17 -0.00101 0.00009 0.00053
Cl18 0.00176 -0.00020 0.00168
Cl19 -0.01673 0.01235 -0.00367
Cl20 0.00084 0.00052 -0.00111
Cl21 -0.00074 0.00046 -0.00025
Cl22 -0.05920 -0.00130 -0.01476
Cl23 0.00077 -0.00001 -0.00019
Cl24 -0.00150 0.00152 -0.00052
Cl25 -0.00259 0.00002 0.00127
Cl26 -0.00058 -0.00032 -0.00161
Cl27 -0.02844 -0.00073 0.01563
Cl28 0.00159 0.00001 0.00085
Cl29 -0.03817 -0.00847 0.02603
Cl30 -0.00018 0.00015 0.00056
Cl31 0.00149 0.00018 0.00034
Cl32 -0.00097 0.00134 -0.00010
V1 0.00164 0.00074 -0.00037
V2 -0.00103 -0.00045 0.00031
V3 0.16654 0.00138 0.00969
V4 0.00129 -0.00043 -0.00080
Mn1 0.01124 0.00276 -0.00686
Mn2 0.00161 -0.01431 -0.00213
Mn3 0.00058 -0.00065 -0.00049
Mn4 0.00272 -0.00858 -0.00221
Fe1 0.00055 -0.00116 -0.00017
Fe2 -0.00039 -0.00153 -0.00033
Fe3 -0.00015 -0.00127 -0.00067
Fe4 0.02141 0.00385 -0.01210

V3 moved by -0.00144 0.01493 -0.00003
Cl1 -0.00124 0.00018 0.00066
Cl2 0.00104 -0.00203 -0.00021
Cl3 -0.00365 -0.00666 -0.00039
Cl4 -0.01289 0.07869 0.02358
Cl5 -0.00057 0.00166 0.00062
Cl6 -0.00175 -0.00112 -0.00061
Cl7 0.00093 -0.00041 -0.00017
Cl8 -0.00095 -0.00003 0.00012
Cl9 -0.00046 0.00068 -0.00044
Cl10 0.00112 -0.00078 -0.00065
Cl11 -0.00312 -0.00292 -0.00062
Cl12 -0.00242 0.01855 -0.00288
Cl13 0.00001 -0.00126 0.00106
Cl14 0.00051 -0.00149 0.00001
Cl15 0.00136 -0.00061 0.00349
Cl16 -0.00236 0.00265 -0.00220
Cl17 -0.00097 -0.00002 0.00027
Cl18 0.00085 0.00114 0.00053
Cl19 -0.02178 0.07387 0.00905
Cl20 -0.00045 -0.00625 -0.00031
Cl21 -0.00101 -0.00043 -0.00067
Cl22 -0.00930 0.01254 -0.00460
Cl23 0.00039 -0.00012 -0.00046
Cl24 -0.00111 0.00149 0.00112
Cl25 -0.00165 0.00064 0.00196
Cl26 0.00093 -0.00076 0.00031
Cl27 0.00161 0.01266 -0.00548
Cl28 0.00078 -0.00521 0.00147
Cl29 0.00804 0.00760 -0.00493
Cl30 0.00094 0.00141 0.00041
Cl31 0.00108 -0.00032 -0.00189
Cl32 -0.00107 -0.00046 0.00150
V1 0.00138 0.01509 -0.00022
V2 -0.00036 0.00189 0.00153
V3 0.01777 -0.20266 -0.00322
V4 0.00188 0.00183 -0.00189
Mn1 -0.00193 -0.00462 -0.00366
Mn2 0.02041 -0.00021 0.01270
Mn3 0.00157 0.00300 -0.00005
Mn4 0.01052 0.00954 -0.02015
Fe1 0.00086 0.00115 -0.00270
Fe2 -0.00013 -0.00147 0.00073
Fe3 0.00120 -0.00151 0.00210
Fe4 -0.00600 -0.00488 -0.00484

V3 moved by 0.00144 -0.01493 0.00003
Cl1 -0.00084 0.00024 0.00004
Cl2 0.00129 0.00073 0.00001
Cl3 0.00158 0.00559 0.00057
Cl4 0.01480 -0.07262 -0.02222
Cl5 -0.00122 -0.00061 -0.00066
Cl6 -0.00231 0.00165 -0.00131
Cl7 0.00066 -0.00029 -0.00062
Cl8 -0.00093 0.00195 0.00074
Cl9 -0.00164 0.00015 0.00133
Cl10 0.00108 0.00012 -0.00025
Cl11 0.00098 0.00452 -0.00048
Cl12 0.00634 -0.01871 0.00304
Cl13 0.00200 0.00008 0.00128
Cl14 0.00106 0.00027 0.00059
Cl15 0.00042 -0.00028 -0.00469
Cl16 0.00026 -0.00143 0.00281
Cl17 -0.00097 0.00004 0.00041
Cl18 0.00119 -0.00235 -0.00077
Cl19 0.02082 -0.08118 -0.00934
Cl20 0.00291 0.00518 -0.00099
Cl21 -0.00024 0.00126 0.00012
Cl22 0.00488 -0.01155 0.00332
Cl23 0.00104 -0.00006 -0.00059
Cl24 -0.00079 0.00027 -0.00033
Cl25 -0.00020 0.00000 -0.00076
Cl26 0.00095 -0.00078 -0.00095
Cl27 -0.00450 -0.01106 0.00553
Cl28 0.00290 0.00522 -0.00057
Cl29 -0.00504 -0.00833 0.00632
Cl30 0.00128 -0.00252 -0.00084
Cl31 0.00025 -0.00093 0.00088
Cl32 -0.00064 0.00141 -0.00077
V1 0.00013 -0.01218 0.00037
V2 -0.00246 -0.00198 -0.00101
V3 -0.01706 0.20516 0.00286
V4 -0.00090 -0.00130 0.00120
Mn1 0.00239 0.00416 0.00333
Mn2 -0.02037 -0.00133 -0.01228
Mn3 -0.00079 -0.00276 -0.00063
Mn4 -0.01031 -0.01173 0.02045
Fe1 -0.00097 -0.00139 0.00270
Fe2 -0.00004 0.00143 -0.00082
Fe3 -0.00100 0.00106 -0.00177
Fe4 0.00401 0.00491 0.00474

V3 moved by -0.00324 -0.00209 0.01450
Cl1 -0.00167 0.00061 -0.00340
Cl2 0.00075 -0.00062 -0.00103
Cl3 0.00011 0.00284 0.00210
Cl4 -0.00127 0.00060 0.01198
Cl5 -0.00234 -0.00176 -0.00103
Cl6 -0.00180 0.00023 0.00106
Cl7 0.00006 0.00003 -0.00408
Cl8 -0.00072 0.00043 -0.00089
Cl9 -0.00091 -0.00145 -0.00046
Cl10 0.00101 -0.00140 -0.00073
Cl11 -0.00127 0.00044 0.00051
Cl12 0.00579 -0.00576 0.01743
Cl13 0.00099 -0.00091 0.00383
Cl14 0.00041 0.00087 -0.00041
Cl15 -0.00010 0.00284 -0.00344
Cl16 -0.00258 -0.00145 -0.00212
Cl17 -0.00136 0.00066 -0.00352
Cl18 0.00088 -0.00264 -0.00221
Cl19 0.00091 0.00847 0.00949
Cl20 0.00011 -0.00063 0.00182
Cl21 -0.00061 0.00094 -0.00010
Cl22 0.01091 -0.00200 0.02429
Cl23 0.00024 0.00052 -0.00408
Cl24 -0.00060 0.00316 -0.00304
Cl25 -0.00130 0.00470 -0.00264
Cl26 0.00132 0.00205 -0.00417
Cl27 -0.02783 -0.00029 0.04450
Cl28 0.00198 0.00026 0.00167
Cl29 -0.04718 -0.01579 0.06718
Cl30 -0.00215 -0.00370 -0.00320
Cl31 0.00094 -0.00210 -0.00235
Cl32 -0.00124 0.00262 -0.00194
V1 0.00140 -0.00096 -0.00462
V2 -0.00177 0.00068 -0.00238
V3 0.02674 0.02518 -0.19591
V4 0.00032 -0.00465 0.00735
Mn1 0.01018 -0.00145 0.01527
Mn2 0.00132 0.00786 -0.00147
Mn3 0.00062 0.00045 0.00009
Mn4 0.00182 -0.01939 -0.00481
Fe1 0.00107 -0.00296 0.00821
Fe2 0.00276 0.00342 0.00729
Fe3 0.00140 0.00142 0.00815
Fe4 0.02267 -0.00138 0.02177

V3 moved by 0.00324 0.00209 -0.01450
Cl1 -0.00042 -0.00019 0.00409
Cl2 0.00158 -0.00069 0.00082
Cl3 -0.00215 -0.00384 -0.00196
Cl4 0.00369 -0.00198 -0.01264
Cl5 0.00057 0.00279 0.00101
Cl6 -0.00226 0.00030 -0.00292
Cl7 0.00152 -0.00074 0.00328
Cl8 -0.00116 0.00149 0.00173
Cl9 -0.00120 0.00222 0.00138
Cl10 0.00118 0.00072 -0.00016
Cl11 -0.00090 0.00115 -0.00165
Cl12 -0.00284 0.00561 -0.01763
Cl13 0.00102 -0.00028 -0.00142
Cl14 0.00115 -0.00205 0.00101
Cl15 0.00194 -0.00377 0.00225
Cl16 0.00051 0.00272 0.00269
Cl17 -0.00058 -0.00063 0.00418
Cl18 0.00116 0.00145 0.00196
Cl19 -0.00300 -0.00794 -0.00846
Cl20 0.00231 -0.00048 -0.00307
Cl21 -0.00064 -0.00010 -0.00044
Cl22 -0.01447 0.00300 -0.02520
Cl23 0.00118 -0.00069 0.00301
Cl24 -0.00129 -0.00142 0.00384
Cl25 -0.00060 -0.00401 0.00381
Cl26 0.00053 -0.00355 0.00349
Cl27 0.02772 0.00289 -0.04885
Cl28 0.00170 -0.00021 -0.00080
Cl29 0.04660 0.01361 -0.06029
Cl30 0.00429 0.00257 0.00276
Cl31 0.00038 0.00085 0.00125
Cl32 -0.00048 -0.00170 0.00264
V1 0.00011 0.00383 0.00469
V2 -0.00107 -0.00078 0.00280
V3 -0.02497 -0.02292 0.19435
V4 0.00066 0.00511 -0.00800
Mn1 -0.00996 0.00097 -0.01568
Mn2 -0.00115 -0.00927 0.00214
Mn3 0.00018 -0.00019 -0.00071
Mn4 -0.00162 0.01735 0.00553
Fe1 -0.00117 0.00276 -0.00816
Fe2 -0.00288 -0.00342 -0.00738
Fe3 -0.00121 -0.00190 -0.00773
Fe4 -0.02398 0.00141 -0.02159

V4 moved by 0.01500 0.00008 0.00005
Cl1 -0.00077 -0.00020 0.00043
Cl2 0.00148 -0.00095 -0.00006
Cl3 -0.00119 -0.00115 -0.00031
Cl4 0.00139 -0.00095 -0.00008
Cl5 -0.00121 -0.00169 -0.00096
Cl6 -0.00161 -0.00058 -0.00334
Cl7 0.00083 -0.00064 0.00010
Cl8 0.00077 0.00238 -0.00070
Cl9 -0.00092 -0.00199 0.00130
Cl10 0.00050 -0.00347 0.00056
Cl11 -0.00096 0.00111 -0.00136
Cl12 0.00183 -0.00010 -0.00020
Cl13 -0.00022 -0.00191 -0.00051
Cl14 0.06839 -0.00817 0.03223
Cl15 0.00086 -0.00072 -0.00058
Cl16 -0.00084 0.00077 -0.00196
Cl17 0.05425 0.00150 0.01429
Cl18 0.00237 -0.00147 -0.00126
Cl19 -0.00035 -0.00037 0.00087
Cl20 0.00140 -0.00007 -0.00197
Cl21 0.01572 -0.00835 0.00047
Cl22 -0.00195 -0.00086 0.00083
Cl23 0.02970 0.00469 -0.01795
Cl24 -0.00095 0.00014 0.00036
Cl25 0.02784 0.00162 -0.03565
Cl26 0.01507 -0.00775 -0.00407
Cl27 -0.00128 0.00043 -0.00019
Cl28 0.00168 -0.00008 -0.00009
Cl29 0.00310 -0.00158 0.00124
Cl30 0.00107 -0.00163 -0.00116
Cl31 0.00210 -0.00028 -0.00090
Cl32 -0.00075 0.00041 0.00021
V1 0.00126 0.00226 0.00302
V2 -0.00229 0.02392 0.00415
V3 -0.00067 0.00241 -0.00079
V4 -0.18564 -0.01034 -0.00685
Mn1 0.00074 0.00097 0.00064
Mn2 -0.00133 -0.00164 0.00152
Mn3 -0.00025 0.00014 0.00044
Mn4 0.00026 -0.00047 0.00075
Fe1 -0.00049 0.00075 -0.00017
Fe2 -0.00023 0.00352 -0.00040
Fe3 -0.02438 -0.00493 0.01465
Fe4 -0.00432 0.01535 0.00343

V4 moved by -0.01500 -0.00008 -0.00005
Cl1 -0.00133 0.00062 0.00027
Cl2 0.00085 -0.00036 -0.00015
Cl3 -0.00087 0.00014 0.00046
Cl4 0.00125 0.00041 0.00013
Cl5 -0.00057 0.00269 0.00092
Cl6 -0.00247 0.00111 0.00146
Cl7 0.00075 -0.00007 -0.00088
Cl8 -0.00264 -0.00043 0.00153
Cl9 -0.00117 0.00282 -0.00034
Cl10 0.00166 0.00275 -0.00147
Cl11 -0.00118 0.00050 0.00023
Cl12 0.00160 -0.00004 0.00011
Cl13 0.00221 0.00072 0.00289
Cl14 -0.07159 0.00647 -0.03475
Cl15 0.00096 -0.00018 -0.00061
Cl16 -0.00125 0.00047 0.00251
Cl17 -0.05284 -0.00156 -0.01142
Cl18 -0.00034 0.00026 0.00099
Cl19 -0.00134 0.00005 0.00044
Cl20 0.00104 -0.00103 0.00070
Cl21 -0.01709 0.00930 -0.00096
Cl22 -0.00182 0.00181 -0.00150
Cl23 -0.02851 -0.00511 0.01761
Cl24 -0.00094 0.00158 0.00045
Cl25 -0.02940 -0.00060 0.03536
Cl26 -0.01306 0.00594 0.00338
Cl27 -0.00129 0.00107 0.00008
Cl28 0.00199 0.00012 0.00097
Cl29 -0.00044 0.00065 0.00014
Cl30 0.00114 0.00053 0.00076
Cl31 -0.00077 -0.00098 -0.00018
Cl32 -0.00096 0.00052 0.00049
V1 0.00023 0.00063 -0.00289
V2 -0.00049 -0.02408 -0.00374
V3 0.00094 -0.00023 -0.00045
V4 0.18804 0.01150 0.00771
Mn1 -0.00044 -0.00144 -0.00095
Mn2 0.00146 0.00025 -0.00096
Mn3 0.00102 0.00012 -0.00108
Mn4 -0.00009 -0.00165 -0.00014
Fe1 0.00039 -0.00094 0.00019
Fe2 0.00008 -0.00349 0.00029
Fe3 0.02445 0.00449 -0.01417
Fe4 0.00280 -0.01531 -0.00344

V4 moved by -0.00144 0.01493 -0.00003
Cl1 -0.00088 -0.00052 0.00017
Cl2 0.00103 -0.00166 -0.00048
Cl3 -0.00133 -0.00148 -0.00035
Cl4 0.00125 -0.00174 0.00055
Cl5 -0.00337 -0.00336 -0.00050
Cl6 -0.00357 0.00029 -0.00433
Cl7 -0.00006 -0.00091 -0.00067
Cl8 -0.00132 0.00128 0.00145
Cl9 -0.00269 -0.00364 0.00125
Cl10 -0.00101 -0.00450 0.00002
Cl11 -0.00103 0.00114 -0.00075
Cl12 0.00210 0.00028 0.00095
Cl13 -0.00092 0.00039 -0.00105
Cl14 -0.00770 0.01388 0.00146
Cl15 0.00100 -0.00079 -0.00081
Cl16 -0.00076 0.00117 0.00155
Cl17 -0.00768 0.00923 -0.00012
Cl18 0.00102 0.00194 0.00080
Cl19 -0.00044 0.00065 0.00175
Cl20 0.00093 0.00097 -0.00031
Cl21 -0.01562 0.05156 -0.00091
Cl22 -0.00263 0.00049 0.00210
Cl23 0.00442 0.01230 -0.00609
Cl24 -0.00055 0.00080 -0.00024
Cl25 0.00169 0.01607 -0.00796
Cl26 -0.01120 0.06145 0.01874
Cl27 -0.00158 0.00030 0.00082
Cl28 0.00157 -0.00029 0.00003
Cl29 0.00138 -0.00140 0.00502
Cl30 -0.00091 -0.00589 -0.00082
Cl31 0.00061 -0.00062 0.00048
Cl32 -0.00108 -0.00009 0.00015
V1 0.00222 0.00047 0.00286
V2 0.02262 0.00595 0.01345
V3 0.00092 0.00256 -0.00531
V4 0.00866 -0.17911 0.00492
Mn1 -0.00013 -0.00125 -0.00057
Mn2 -0.00062 -0.00181 -0.00131
Mn3 0.00120 0.00115 -0.00106
Mn4 0.00059 0.00000 0.00031
Fe1 0.00055 0.00162 0.00138
Fe2 0.00255 0.01009 -0.00002
Fe3 -0.00293 -0.00164 -0.00556
Fe4 0.01369 0.01469 -0.02101

V4 moved by 0.00144 -0.01493 0.00003
Cl1 -0.00117 0.00095 0.00047
Cl2 0.00129 0.00031 0.00024
Cl3 -0.00073 0.00046 0.00049
Cl4 0.00138 0.00121 -0.00049
Cl5 0.00155 0.00439 0.00049
Cl6 -0.00043 0.00019 0.00251
Cl7 0.00162 0.00020 -0.00016
Cl8 -0.00054 0.00054 -0.00065
Cl9 0.00055 0.00446 -0.00033
Cl10 0.00326 0.00386 -0.00087
Cl11 -0.00111 0.00043 -0.00035
Cl12 0.00134 -0.00039 -0.00100
Cl13 0.00296 -0.00159 0.00347
Cl14 0.00933 -0.01577 -0.00007
Cl15 0.00084 -0.00010 -0.00041
Cl16 -0.00130 0.00009 -0.00086
Cl17 0.00538 -0.00983 0.00096
Cl18 0.00099 -0.00303 -0.00104
Cl19 -0.00124 -0.00092 -0.00041
Cl20 0.00152 -0.00212 -0.00097
Cl21 0.01515 -0.05515 -0.00062
Cl22 -0.00115 0.00047 -0.00272
Cl23 -0.00288 -0.01200 0.00530
Cl24 -0.00133 0.00097 0.00100
Cl25 -0.00329 -0.01523 0.00936
Cl26 0.01226 -0.05818 -0.01831
Cl27 -0.00100 0.00121 -0.00091
Cl28 0.00210 0.00031 0.00087
Cl29 0.00124 0.00054 -0.00356
Cl30 0.00304 0.00472 0.00042
Cl31 0.00073 -0.00070 -0.00142
Cl32 -0.00064 0.00101 0.00053
V1 -0.00072 0.00245 -0.00279
V2 -0.02582 -0.00597 -0.01351
V3 -0.00064 -0.00044 0.00398
V4 -0.00772 0.17974 -0.00601
Mn1 0.00040 0.00067 0.00025
Mn2 0.00073 0.00041 0.00180
Mn3 -0.00040 -0.00080 0.00042
Mn4 -0.00041 -0.00212 0.00029
Fe1 -0.00065 -0.00181 -0.00121
Fe2 -0.00270 -0.01007 -0.00005
Fe3 0.00301 0.00135 0.00558
Fe4 -0.01479 -0.01470 0.02025

V4 moved by -0.00324 -0.00209 0.01450
Cl1 -0.00069 0.00017 0.00306
Cl2 0.00134 0.00145 0.00017
Cl3 -0.00130 -0.00128 -0.00104
Cl4 0.00157 0.00061 -0.00146
Cl5 0.00103 0.00461 0.00215
Cl6 -0.00323 -0.00033 -0.00148
Cl7 0.00103 -0.00050 0.00224
Cl8 -0.00180 0.00592 -0.00164
Cl9 -0.00118 -0.00014 0.00092
Cl10 0.00020 0.00032 0.00145
Cl11 -0.00113 0.00158 -0.00366
Cl12 0.00083 -0.00036 -0.00313
Cl13 0.00216 -0.00018 -0.00023
Cl14 0.01831 -0.00170 0.01672
Cl15 0.00059 -0.00090 -0.00170
Cl16 -0.00271 -0.00002 -0.00405
Cl17 0.01378 0.00026 0.01764
Cl18 -0.00122 -0.00483 -0.00327
Cl19 -0.00188 -0.00038 -0.00171
Cl20 0.00201 -0.00082 -0.00313
Cl21 -0.00200 0.00114 0.01195
Cl22 -0.00216 0.00256 -0.00336
Cl23 -0.03953 -0.01298 0.05045
Cl24 -0.00119 -0.00168 0.00052
Cl25 -0.04059 -0.00232 0.06625
Cl26 -0.00521 0.00122 0.01623
Cl27 -0.00120 0.00097 -0.00277
Cl28 0.00153 0.00043 -0.00156
Cl29 0.00058 0.00154 -0.00278
Cl30 0.00133 0.00164 0.00172
Cl31 -0.00007 0.00124 -0.00596
Cl32 -0.00082 0.00096 -0.00050
V1 0.00082 0.00223 0.00583
V2 -0.00056 0.00785 -0.00149
V3 0.00062 -0.00086 0.00766
V4 0.03517 0.03174 -0.19045
Mn1 0.00239 0.00255 0.00435
Mn2 0.00147 -0.00159 0.00812
Mn3 -0.00017 -0.00353 0.00437
Mn4 0.00050 -0.00112 0.00357
Fe1 -0.00039 0.00052 -0.00286
Fe2 -0.00083 -0.00395 -0.00531
Fe3 0.02055 -0.00298 0.02466
Fe4 0.00205 -0.02907 -0.00650

V4 moved by 0.00324 0.00209 -0.01450
Cl1 -0.00139 0.00024 -0.00235
Cl2 0.00099 -0.00273 -0.00038
Cl3 -0.00076 0.00028 0.00118
Cl4 0.00107 -0.00115 0.00149
Cl5 -0.00283 -0.00361 -0.00221
Cl6 -0.00078 0.00087 -0.00042
Cl7 0.00057 -0.00021 -0.00301
Cl8 -0.00011 -0.00398 0.00249
Cl9 -0.00094 0.00097 -0.00003
Cl10 0.00199 -0.00100 -0.00231
Cl11 -0.00101 0.00004 0.00252
Cl12 0.00259 0.00022 0.00303
Cl13 -0.00016 -0.00100 0.00257
Cl14 -0.01657 0.00060 -0.01612
Cl15 0.00123 -0.00001 0.00051
Cl16 0.00061 0.00126 0.00458
Cl17 -0.01546 -0.00001 -0.01724
Cl18 0.00322 0.00362 0.00299
Cl19 0.00021 0.00004 0.00302
Cl20 0.00043 -0.00029 0.00183
Cl21 0.00066 -0.00013 -0.01223
Cl22 -0.00162 -0.00160 0.00266
Cl23 0.03828 0.01160 -0.04698
Cl24 -0.00070 0.00340 0.00030
Cl25 0.04223 0.00474 -0.06981
Cl26 0.00715 -0.00309 -0.01714
Cl27 -0.00137 0.00053 0.00265
Cl28 0.00214 -0.00039 0.00244
Cl29 0.00210 -0.00246 0.00412
Cl30 0.00087 -0.00271 -0.00212
Cl31 0.00138 -0.00249 0.00488
Cl32 -0.00089 -0.00003 0.00120
V1 0.00067 0.00062 -0.00569
V2 -0.00232 -0.00797 0.00217
V3 -0.00036 0.00306 -0.00884
V4 -0.03564 -0.03188 0.18978
Mn1 -0.00208 -0.00301 -0.00465
Mn2 -0.00135 0.00019 -0.00753
Mn3 0.00095 0.00376 -0.00500
Mn4 -0.00033 -0.00100 -0.00295
Fe1 0.00028 -0.00071 0.00286
Fe2 0.00064 0.00394 0.00518
Fe3 -0.02004 0.00230 -0.02401
Fe4 -0.00359 0.02918 0.00654

Mn1 moved by 0.01500 0.00008 0.00005
Cl1 -0.00101 -0.00066 0.00146
Cl2 0.00108 -0.00194 -0.00085
Cl3 -0.00162 -0.00156 -0.00056
Cl4 0.00294 -0.00074 -0.00104
Cl5 -0.00049 0.00055 0.00012
Cl6 -0.00194 0.00015 -0.00107
Cl7 0.00225 -0.00106 0.00011
Cl8 -0.00056 -0.00101 0.00098
Cl9 -0.00102 0.00012 0.00049
Cl10 0.00113 -0.00077 -0.00047
Cl11 -0.00090 0.00032 -0.00042
Cl12 0.01213 -0.00002 -0.00659
Cl13 0.00094 -0.00065 0.00098
Cl14 0.00056 -0.00076 -0.00016
Cl15 0.00426 -0.00338 -0.00123
Cl16 0.00291 -0.00246 0.00042
Cl17 -0.00050 -0.00055 -0.00205
Cl18 0.04441 -0.00608 0.02034
Cl19 0.00067 0.00045 0.00120
Cl20 0.00122 -0.00135 -0.00038
Cl21 -0.00084 0.00009 -0.00048
Cl22 -0.00199 0.00083 -0.00179
Cl23 -0.00083 -0.00097 -0.00247
Cl24 0.01547 0.00331 -0.02437
Cl25 -0.00071 0.00093 0.00008
Cl26 0.00129 -0.00027 -0.00102
Cl27 0.01818 -0.00173 0.00297
Cl28 0.00179 -0.00063 0.00056
Cl29 0.00248 -0.00031 0.00043
Cl30 0.00121 -0.00047 -0.00017
Cl31 0.00030 -0.00281 0.00075
Cl32 -0.00142 -0.00114 0.00020
V1 0.00050 0.00263 0.00034
V2 -0.00112 0.00061 0.00074
V3 -0.01087 -0.00216 0.00693
V4 0.00108 0.00002 0.00210
Mn1 -0.08123 -0.01846 -0.00316
Mn2 -0.00184 0.00420 -0.00061
Mn3 0.00062 0.00212 -0.00058
Mn4 -0.00012 0.00820 0.00249
Fe1 -0.00296 0.01023 0.00151
Fe2 -0.00076 0.00080 -0.00061
Fe3 -0.00230 0.01750 0.00390
Fe4 -0.00240 -0.00108 0.00097

Mn1 moved by -0.01500 -0.00008 -0.00005
Cl1 -0.00107 0.00108 -0.00077
Cl2 0.00126 0.00065 0.00065
Cl3 -0.00044 0.00054 0.00070
Cl4 -0.00028 0.00019 0.00109
Cl5 -0.00131 0.00047 -0.00017
Cl6 -0.00211 0.00036 -0.00082
Cl7 -0.00066 0.00035 -0.00090
Cl8 -0.00132 0.00292 -0.00013
Cl9 -0.00110 0.00068 0.00043
Cl10 0.00106 0.00010 -0.00043
Cl11 -0.00125 0.00129 -0.00070
Cl12 -0.00869 -0.00017 0.00680
Cl13 0.00108 -0.00053 0.00139
Cl14 0.00100 -0.00043 0.00076
Cl15 -0.00235 0.00219 -0.00004
Cl16 -0.00510 0.00398 0.00017
Cl17 -0.00146 0.00058 0.00274
Cl18 -0.04528 0.00454 -0.02244
Cl19 -0.00234 -0.00078 0.00013
Cl20 0.00122 0.00024 -0.00090
Cl21 -0.00041 0.00075 -0.00007
Cl22 -0.00182 0.00012 0.00109
Cl23 0.00226 0.00080 0.00141
Cl24 -0.01716 -0.00126 0.02430
Cl25 -0.00118 -0.00025 0.00112
Cl26 0.00055 -0.00124 0.00035
Cl27 -0.01959 0.00322 -0.00225
Cl28 0.00189 0.00067 0.00032
Cl29 0.00019 -0.00061 0.00098
Cl30 0.00097 -0.00066 -0.00025
Cl31 0.00101 0.00158 -0.00181
Cl32 -0.00026 0.00206 0.00051
V1 0.00099 0.00024 -0.00022
V2 -0.00170 -0.00071 -0.00028
V3 0.01108 0.00436 -0.00813
V4 -0.00010 0.00045 -0.00279
Mn1 0.08313 0.01812 0.00441
Mn2 0.00201 -0.00559 0.00114
Mn3 0.00016 -0.00186 -0.00007
Mn4 0.00024 -0.01023 -0.00186
Fe1 0.00279 -0.01048 -0.00143
Fe2 0.00062 -0.00080 0.00050
Fe3 0.00258 -0.01805 -0.00353
Fe4 0.00088 0.00114 -0.00103

Mn1 moved by -0.00144 0.01493 -0.00003
Cl1 -0.00135 0.00010 0.00240
Cl2 0.00015 -0.00548 -0.00026
Cl3 -0.00101 -0.00163 -0.00063
Cl4 0.00134 0.00241 -0.00113
Cl5 -0.00042 0.00118 0.00062
Cl6 -0.00206 0.00009 -0.00098
Cl7 0.00113 -0.00111 0.00263
Cl8 -0.00232 -0.00277 0.00002
Cl9 -0.00119 -0.00016 0.00105
Cl10 0.00096 -0.00121 -0.00013
Cl11 -0.00154 -0.00206 0.00020
Cl12 0.00387 0.00348 -0.00074
Cl13 0.00089 -0.00080 0.00086
Cl14 0.00033 -0.00098 -0.00034
Cl15 -0.01072 0.03472 0.00965
Cl16 -0.01395 0.03265 0.00490
Cl17 -0.00186 0.00041 -0.00198
Cl18 0.00107 0.00438 0.00090
Cl19 -0.00002 0.00095 0.00265
Cl20 0.00087 -0.00227 -0.00019
Cl21 -0.00101 -0.00013 -0.00062
Cl22 -0.00182 0.00060 0.00030
Cl23 -0.00002 0.00069 -0.00192
Cl24 0.00526 0.00646 -0.00937
Cl25 -0.00081 0.00103 0.00010
Cl26 0.00086 -0.00001 -0.00019
Cl27 -0.00379 0.00553 -0.00191
Cl28 0.00044 -0.00196 -0.00049
Cl29 0.00160 -0.00017 0.00156
Cl30 0.00146 0.00006 0.00049
Cl31 -0.00133 -0.00256 -0.00031
Cl32 -0.00289 -0.00157 0.00073
V1 0.00144 0.00428 0.00090
V2 -0.00068 0.00113 0.00056
V3 -0.00174 -0.00326 -0.00399
V4 0.00163 -0.00057 0.00242
Mn1 -0.00978 -0.09245 0.00490
Mn2 0.00498 0.00655 -0.01152
Mn3 0.00228 0.00634 -0.00076
Mn4 0.00945 -0.00145 0.00916
Fe1 0.00726 0.00992 -0.01557
Fe2 -0.00009 0.00079 -0.00353
Fe3 0.01472 0.00041 0.01102
Fe4 -0.00158 -0.00153 -0.00146

Mn1 moved by 0.00144 -0.01493 0.00003
Cl1 -0.00074 0.00033 -0.00171
Cl2 0.00218 0.00420 0.00005
Cl3 -0.00105 0.00062 0.00077
Cl4 0.00129 -0.00292 0.00117
Cl5 -0.00137 -0.00015 -0.00066
Cl6 -0.00199 0.00043 -0.00091
Cl7 0.00045 0.00040 -0.00339
Cl8 0.00044 0.00467 0.00083
Cl9 -0.00092 0.00097 -0.00012
Cl10 0.00123 0.00054 -0.00077
Cl11 -0.00059 0.00368 -0.00134
Cl12 -0.00036 -0.00361 0.00054
Cl13 0.00113 -0.00038 0.00151
Cl14 0.00124 -0.00021 0.00094
Cl15 0.01226 -0.03263 -0.01022
Cl16 0.01219 -0.03442 -0.00487
Cl17 -0.00008 -0.00039 0.00267
Cl18 0.00137 -0.00556 -0.00094
Cl19 -0.00167 -0.00130 -0.00137
Cl20 0.00157 0.00114 -0.00110
Cl21 -0.00024 0.00097 0.00008
Cl22 -0.00195 0.00034 -0.00095
Cl23 0.00143 -0.00087 0.00086
Cl24 -0.00721 -0.00488 0.01031
Cl25 -0.00108 -0.00037 0.00110
Cl26 0.00099 -0.00150 -0.00049
Cl27 0.00105 -0.00396 0.00173
Cl28 0.00323 0.00199 0.00137
Cl29 0.00106 -0.00074 -0.00017
Cl30 0.00073 -0.00118 -0.00089
Cl31 0.00267 0.00129 -0.00075
Cl32 0.00116 0.00250 -0.00001
V1 0.00006 -0.00140 -0.00075
V2 -0.00214 -0.00124 -0.00010
V3 0.00199 0.00547 0.00267
V4 -0.00065 0.00106 -0.00311
Mn1 0.00979 0.09204 -0.00543
Mn2 -0.00494 -0.00797 0.01225
Mn3 -0.00150 -0.00608 0.00011
Mn4 -0.00917 -0.00071 -0.00847
Fe1 -0.00729 -0.01017 0.01546
Fe2 -0.00005 -0.00079 0.00340
Fe3 -0.01461 -0.00078 -0.01071
Fe4 0.00008 0.00159 0.00137

Mn1 moved by -0.00324 -0.00209 0.01450
Cl1 -0.00137 0.00164 -0.00219
Cl2 0.00125 0.00134 0.00159
Cl3 -0.00121 -0.00195 0.00006
Cl4 0.00055 -0.00273 -0.00107
Cl5 -0.00219 0.00008 -0.00140
Cl6 -0.00197 0.00044 -0.00220
Cl7 -0.00011 0.00106 -0.00281
Cl8 -0.00087 0.00085 0.00123
Cl9 -0.00062 0.00080 -0.00079
Cl10 0.00140 0.00028 -0.00153
Cl11 -0.00086 0.00145 0.00078
Cl12 -0.01468 0.00125 0.02008
Cl13 0.00077 -0.00033 -0.00012
Cl14 0.00026 -0.00081 -0.00031
Cl15 0.00010 0.00034 0.00537
Cl16 -0.00126 0.00135 0.00565
Cl17 -0.00201 -0.00009 -0.00026
Cl18 0.01372 -0.00263 0.00749
Cl19 -0.00205 0.00281 -0.00012
Cl20 0.00159 0.00171 -0.00111
Cl21 -0.00107 0.00015 -0.00089
Cl22 -0.00214 0.00096 -0.00390
Cl23 0.00126 -0.00017 -0.00130
Cl24 -0.02884 -0.00138 0.04387
Cl25 -0.00051 0.00090 -0.00078
Cl26 0.00162 -0.00022 -0.00240
Cl27 0.00524 -0.00236 0.00556
Cl28 0.00190 -0.00022 0.00170
Cl29 0.00018 0.00020 -0.00399
Cl30 0.00023 -0.00128 -0.00139
Cl31 0.00086 -0.00036 0.00285
Cl32 0.00036 0.00177 0.00388
V1 0.00085 0.00107 0.00023
V2 -0.00113 -0.00027 0.00333
V3 0.00932 -0.00029 0.01468
V4 0.00095 0.00008 0.00334
Mn1 0.01630 0.02097 -0.08803
Mn2 -0.00089 -0.01489 -0.00324
Mn3 -0.00016 -0.00160 -0.00308
Mn4 0.00101 0.00580 -0.00329
Fe1 0.00191 -0.02116 -0.00540
Fe2 0.00084 -0.00094 0.00536
Fe3 0.00027 0.00681 -0.00298
Fe4 0.00114 -0.00043 0.00747

Mn1 moved by 0.00324 0.00209 -0.01450
Cl1 -0.00071 -0.00122 0.00287
Cl2 0.00109 -0.00264 -0.00180
Cl3 -0.00084 0.00094 0.00009
Cl4 0.00207 0.00217 0.00113
Cl5 0.00039 0.00094 0.00135
Cl6 -0.00208 0.00008 0.00032
Cl7 0.00170 -0.00179 0.00202
Cl8 -0.00101 0.00105 -0.00038
Cl9 -0.00150 0.00001 0.00171
Cl10 0.00079 -0.00096 0.00063
Cl11 -0.00129 0.00016 -0.00190
Cl12 0.01707 -0.00179 -0.01817
Cl13 0.00124 -0.00084 0.00249
Cl14 0.00130 -0.00038 0.00090
Cl15 0.00179 -0.00154 -0.00666
Cl16 -0.00090 0.00020 -0.00501
Cl17 0.00008 0.00011 0.00091
Cl18 -0.01164 0.00138 -0.00753
Cl19 0.00034 -0.00314 0.00143
Cl20 0.00086 -0.00280 -0.00017
Cl21 -0.00019 0.00069 0.00034
Cl22 -0.00166 -0.00002 0.00320
Cl23 0.00014 0.00001 0.00023
Cl24 0.02913 0.00427 -0.04607
Cl25 -0.00138 -0.00023 0.00197
Cl26 0.00022 -0.00128 0.00172
Cl27 -0.00766 0.00388 -0.00565
Cl28 0.00178 0.00026 -0.00081
Cl29 0.00247 -0.00111 0.00539
Cl30 0.00195 0.00015 0.00098
Cl31 0.00046 -0.00089 -0.00388
Cl32 -0.00208 -0.00086 -0.00320
V1 0.00065 0.00179 -0.00012
V2 -0.00170 0.00017 -0.00286
V3 -0.00890 0.00250 -0.01580
V4 0.00003 0.00038 -0.00401
Mn1 -0.01744 -0.02212 0.08836
Mn2 0.00102 0.01332 0.00374
Mn3 0.00094 0.00186 0.00242
Mn4 -0.00087 -0.00793 0.00383
Fe1 -0.00203 0.02104 0.00550
Fe2 -0.00098 0.00095 -0.00546
Fe3 -0.00002 -0.00722 0.00344
Fe4 -0.00265 0.00049 -0.00752

Mn2 moved by 0.01500 0.00008 0.00005
Cl1 -0.00111 0.00013 0.00022
Cl2 0.00052 -0.00175 -0.00078
Cl3 -0.00105 -0.00183 -0.00098
Cl4 0.00171 -0.00330 0.00079
Cl5 -0.00108 0.00028 -0.00036
Cl6 -0.00037 -0.00015 -0.00026
Cl7 0.00083 -0.00046 -0.00063
Cl8 0.00063 0.00059 -0.00103
Cl9 -0.00102 0.00005 0.00034
Cl10 0.00109 -0.00062 -0.00044
Cl11 0.00255 -0.00239 -0.00123
Cl12 0.00634 -0.00420 0.00014
Cl13 0.00098 -0.00136 0.00144
Cl14 0.00126 -0.00056 0.00048
Cl15 0.00103 -0.00090 -0.00058
Cl16 0.00878 0.00040 -0.00552
Cl17 -0.00002 0.00023 0.00003
Cl18 0.00274 0.00039 -0.00003
Cl19 0.04174 -0.00723 0.02110
Cl20 0.01534 0.00119 -0.02362
Cl21 -0.00057 0.00046 -0.00022
Cl22 -0.00354 -0.00022 -0.00223
Cl23 0.00098 0.00022 -0.00192
Cl24 -0.00095 0.00009 0.00069
Cl25 -0.00051 0.00079 -0.00012
Cl26 0.00109 -0.00035 -0.00075
Cl27 -0.00183 -0.00129 0.00087
Cl28 0.00095 -0.00158 0.00034
Cl29 0.00174 -0.00126 -0.00111
Cl30 0.00092 -0.00090 -0.00050
Cl31 0.02067 -0.00321 0.00277
Cl32 -0.00084 -0.00013 0.00045
V1 -0.00235 0.01150 0.00245
V2 -0.00157 0.00075 -0.00019
V3 -0.00138 0.02158 0.00332
V4 -0.00091 -0.00058 0.00070
Mn1 -0.00179 0.00455 -0.00097
Mn2 -0.07917 -0.01697 -0.00536
Mn3 0.00007 0.00935 0.00198
Mn4 0.00025 0.00092 -0.00010
Fe1 -0.00025 0.00105 0.00032
Fe2 0.00009 0.00062 0.00056
Fe3 -0.01156 -0.00380 0.00767
Fe4 -0.00045 -0.00010 0.00226

Mn2 moved by -0.01500 -0.00008 -0.00005
Cl1 -0.00098 0.00028 0.00047
Cl2 0.00182 0.00046 0.00057
Cl3 -0.00102 0.00082 0.00112
Cl4 0.00093 0.00275 -0.00073
Cl5 -0.00072 0.00074 0.00032
Cl6 -0.00367 0.00066 -0.00161
Cl7 0.00076 -0.00024 -0.00016
Cl8 -0.00252 0.00135 0.00190
Cl9 -0.00110 0.00076 0.00059
Cl10 0.00110 -0.00005 -0.00046
Cl11 -0.00478 0.00425 0.00017
Cl12 -0.00279 0.00378 -0.00026
Cl13 0.00103 0.00018 0.00092
Cl14 0.00031 -0.00063 0.00012
Cl15 0.00081 0.00000 -0.00062
Cl16 -0.01085 0.00090 0.00581
Cl17 -0.00193 -0.00021 0.00065
Cl18 -0.00073 -0.00160 -0.00022
Cl19 -0.04070 0.00711 -0.01806
Cl20 -0.01304 -0.00257 0.02309
Cl21 -0.00068 0.00038 -0.00032
Cl22 -0.00026 0.00116 0.00154
Cl23 0.00044 -0.00040 0.00088
Cl24 -0.00094 0.00165 0.00012
Cl25 -0.00138 -0.00012 0.00131
Cl26 0.00075 -0.00115 0.00007
Cl27 -0.00074 0.00277 -0.00099
Cl28 0.00269 0.00163 0.00054
Cl29 0.00093 0.00032 0.00251
Cl30 0.00127 -0.00023 0.00009
Cl31 -0.02061 0.00196 -0.00477
Cl32 -0.00087 0.00106 0.00024
V1 0.00389 -0.00860 -0.00237
V2 -0.00124 -0.00085 0.00065
V3 0.00160 -0.01920 -0.00452
V4 0.00189 0.00105 -0.00139
Mn1 0.00206 -0.00505 0.00068
Mn2 0.07789 0.01551 0.00466
Mn3 0.00076 -0.00919 -0.00263
Mn4 -0.00008 -0.00304 0.00071
Fe1 0.00014 -0.00126 -0.00028
Fe2 -0.00023 -0.00062 -0.00067
Fe3 0.01184 0.00335 -0.00733
Fe4 -0.00107 0.00017 -0.00232

Mn2 moved by -0.00144 0.01493 -0.00003
Cl1 -0.00114 -0.00004 0.00014
Cl2 0.00113 -0.00180 -0.00085
Cl3 -0.00202 -0.00487 -0.00048
Cl4 -0.00035 -0.00342 -0.00081
Cl5 -0.00123 0.00003 -0.00047
Cl6 -0.00089 -0.00038 0.00244
Cl7 0.00068 -0.00053 -0.00050
Cl8 -0.00088 0.00380 -0.00082
Cl9 -0.00115 -0.00036 0.00065
Cl10 0.00077 -0.00102 0.00024
Cl11 -0.01212 0.03065 0.00889
Cl12 -0.01095 0.03940 0.00693
Cl13 0.00037 -0.00082 0.00318
Cl14 0.00130 -0.00003 0.00092
Cl15 0.00034 -0.00349 0.00013
Cl16 0.00100 0.00422 0.00021
Cl17 -0.00073 0.00026 0.00103
Cl18 0.00190 0.00071 0.00192
Cl19 -0.00312 0.00613 0.00001
Cl20 0.00667 0.00527 -0.01038
Cl21 -0.00020 0.00090 0.00043
Cl22 -0.00222 0.00108 -0.00170
Cl23 0.00093 0.00015 0.00012
Cl24 -0.00128 -0.00085 0.00092
Cl25 -0.00109 0.00107 0.00071
Cl26 0.00091 -0.00022 -0.00072
Cl27 -0.00261 -0.00117 0.00023
Cl28 -0.00042 -0.00214 0.00024
Cl29 0.00049 0.00004 -0.00207
Cl30 0.00071 -0.00114 -0.00060
Cl31 -0.00163 0.00421 -0.00205
Cl32 -0.00214 -0.00149 -0.00068
V1 0.00788 0.01157 -0.01551
V2 -0.00089 0.00086 -0.00339
V3 0.01370 0.00098 0.01112
V4 -0.00031 -0.00088 -0.00175
Mn1 0.00525 0.00705 -0.01249
Mn2 -0.00789 -0.09715 0.00526
Mn3 0.00926 -0.00024 0.00875
Mn4 0.00186 0.00540 0.00031
Fe1 0.00090 0.00269 0.00076
Fe2 0.00045 0.00133 0.00030
Fe3 -0.00204 -0.00513 -0.00295
Fe4 0.00079 -0.00063 0.00236

Mn2 moved by 0.00144 -0.01493 0.00003
Cl1 -0.00095 0.00045 0.00056
Cl2 0.00120 0.00049 0.00065
Cl3 -0.00004 0.00380 0.00063
Cl4 0.00299 0.00290 0.00087
Cl5 -0.00056 0.00100 0.00042
Cl6 -0.00319 0.00089 -0.00438
Cl7 0.00090 -0.00018 -0.00028
Cl8 -0.00099 -0.00191 0.00168
Cl9 -0.00097 0.00117 0.00028
Cl10 0.00143 0.00035 -0.00114
Cl11 0.01026 -0.03189 -0.01059
Cl12 0.01409 -0.03619 -0.00642
Cl13 0.00165 -0.00038 -0.00077
Cl14 0.00027 -0.00117 -0.00033
Cl15 0.00147 0.00258 -0.00132
Cl16 -0.00318 -0.00298 0.00046
Cl17 -0.00122 -0.00023 -0.00037
Cl18 0.00013 -0.00187 -0.00214
Cl19 0.00105 -0.00646 0.00113
Cl20 -0.00417 -0.00626 0.00897
Cl21 -0.00105 -0.00006 -0.00098
Cl22 -0.00159 -0.00013 0.00098
Cl23 0.00049 -0.00032 -0.00118
Cl24 -0.00061 0.00260 -0.00010
Cl25 -0.00081 -0.00040 0.00049
Cl26 0.00094 -0.00128 0.00005
Cl27 0.00001 0.00269 -0.00037
Cl28 0.00413 0.00218 0.00065
Cl29 0.00217 -0.00096 0.00350
Cl30 0.00147 0.00002 0.00019
Cl31 0.00313 -0.00554 0.00107
Cl32 0.00044 0.00243 0.00139
V1 -0.00643 -0.00865 0.01578
V2 -0.00198 -0.00097 0.00387
V3 -0.01326 0.00119 -0.01231
V4 0.00129 0.00136 0.00107
Mn1 -0.00486 -0.00749 0.01200
Mn2 0.00825 0.09518 -0.00467
Mn3 -0.00857 0.00054 -0.00948
Mn4 -0.00169 -0.00755 0.00030
Fe1 -0.00101 -0.00290 -0.00076
Fe2 -0.00059 -0.00132 -0.00042
Fe3 0.00227 0.00462 0.00343
Fe4 -0.00233 0.00067 -0.00242

Mn2 moved by -0.00324 -0.00209 0.01450
Cl1 -0.00135 0.00042 -0.00101
Cl2 0.00092 -0.00235 -0.00018
Cl3 -0.00102 0.00302 0.00193
Cl4 0.00113 -0.00082 0.00054
Cl5 -0.00141 0.00012 -0.00067
Cl6 -0.00253 0.00147 -0.00317
Cl7 0.00072 -0.00020 -0.00174
Cl8 -0.00166 -0.00193 -0.00038
Cl9 -0.00078 0.00093 -0.00050
Cl10 0.00156 0.00003 -0.00184
Cl11 -0.00219 0.00217 0.00628
Cl12 0.00118 -0.00008 0.00525
Cl13 0.00066 0.00110 -0.00160
Cl14 -0.00079 -0.00094 -0.00140
Cl15 0.00110 0.00022 0.00087
Cl16 -0.01655 0.00234 0.01638
Cl17 -0.00206 0.00060 -0.00370
Cl18 -0.00051 0.00235 -0.00052
Cl19 0.01073 -0.00229 0.00739
Cl20 -0.02706 -0.00315 0.04603
Cl21 -0.00159 -0.00018 -0.00139
Cl22 -0.00092 0.00036 -0.00123
Cl23 -0.00013 0.00043 -0.00415
Cl24 -0.00058 0.00333 -0.00006
Cl25 -0.00019 0.00090 -0.00153
Cl26 0.00141 -0.00014 -0.00174
Cl27 -0.00091 0.00087 0.00328
Cl28 0.00257 0.00083 0.00367
Cl29 0.00019 -0.00057 -0.00047
Cl30 0.00062 -0.00099 -0.00094
Cl31 0.00806 -0.00336 0.00538
Cl32 -0.00064 0.00019 0.00161
V1 0.00288 -0.02201 -0.00608
V2 -0.00026 -0.00089 0.00579
V3 0.00077 0.00874 -0.00272
V4 0.00210 -0.00080 0.00750
Mn1 -0.00087 -0.01390 -0.00358
Mn2 0.01536 0.02101 -0.08750
Mn3 0.00121 0.00684 -0.00390
Mn4 -0.00061 -0.00248 -0.00263
Fe1 0.00015 -0.00035 0.00032
Fe2 0.00035 -0.00003 0.00320
Fe3 0.01086 -0.00098 0.01514
Fe4 0.00005 0.00021 0.00407

Mn2 moved by 0.00324 0.00209 -0.01450
Cl1 -0.00073 -0.00001 0.00171
Cl2 0.00141 0.00105 -0.00003
Cl3 -0.00105 -0.00401 -0.00179
Cl4 0.00150 0.00030 -0.00049
Cl5 -0.00038 0.00090 0.00062
Cl6 -0.00151 -0.00094 0.00131
Cl7 0.00087 -0.00051 0.00095
Cl8 -0.00019 0.00388 0.00123
Cl9 -0.00134 -0.00012 0.00143
Cl10 0.00063 -0.00070 0.00094
Cl11 -0.00001 -0.00030 -0.00731
Cl12 0.00231 -0.00037 -0.00541
Cl13 0.00135 -0.00229 0.00397
Cl14 0.00235 -0.00025 0.00199
Cl15 0.00072 -0.00113 -0.00209
Cl16 0.01550 -0.00072 -0.01772
Cl17 0.00012 -0.00058 0.00438
Cl18 0.00256 -0.00357 0.00028
Cl19 -0.01246 0.00203 -0.00625
Cl20 0.02742 0.00089 -0.04424
Cl21 0.00034 0.00102 0.00085
Cl22 -0.00284 0.00058 0.00058
Cl23 0.00156 -0.00060 0.00309
Cl24 -0.00131 -0.00161 0.00087
Cl25 -0.00171 -0.00024 0.00273
Cl26 0.00043 -0.00138 0.00107
Cl27 -0.00166 0.00063 -0.00342
Cl28 0.00108 -0.00079 -0.00278
Cl29 0.00245 -0.00034 0.00188
Cl30 0.00157 -0.00013 0.00053
Cl31 -0.00693 0.00208 -0.00648
Cl32 -0.00107 0.00073 -0.00092
V1 -0.00138 0.02477 0.00613
V2 -0.00256 0.00078 -0.00534
V3 -0.00053 -0.00662 0.00140
V4 -0.00112 0.00127 -0.00820
Mn1 0.00117 0.01358 0.00333
Mn2 -0.01386 -0.02162 0.08720
Mn3 -0.00041 -0.00658 0.00333
Mn4 0.00078 0.00036 0.00325
Fe1 -0.00026 0.00015 -0.00027
Fe2 -0.00049 0.00003 -0.00332
Fe3 -0.01078 0.00050 -0.01482
Fe4 -0.00154 -0.00014 -0.00416

Mn3 moved by 0.01500 0.00008 0.00005
Cl1 -0.00070 -0.00042 -0.00200
Cl2 0.04515 -0.00616 0.02070
Cl3 0.00034 -0.00045 0.00068
Cl4 0.00134 -0.00095 0.00022
Cl5 -0.00112 0.00012 -0.00035
Cl6 -0.00270 0.00068 -0.00310
Cl7 -0.00076 -0.00121 -0.00232
Cl8 0.01549 0.00348 -0.02425
Cl9 -0.00091 0.00087 0.00003
Cl10 0.00163 0.00017 -0.00117
Cl11 0.01839 -0.00137 0.00214
Cl12 0.00171 -0.00069 0.00009
Cl13 0.00212 -0.00069 0.00174
Cl14 0.00093 -0.00054 0.00036
Cl15 0.00060 -0.00260 0.00067
Cl16 -0.00162 -0.00095 0.00009
Cl17 -0.00098 -0.00089 0.00145
Cl18 0.00095 -0.00186 -0.00086
Cl19 -0.00138 -0.00129 0.00004
Cl20 0.00286 -0.00104 -0.00156
Cl21 -0.00013 0.00049 -0.00013
Cl22 -0.00186 0.00037 -0.00053
Cl23 0.00223 -0.00077 0.00001
Cl24 -0.00056 -0.00109 0.00098
Cl25 -0.00093 -0.00001 0.00068
Cl26 0.00095 -0.00116 -0.00042
Cl27 -0.00111 0.00030 0.00007
Cl28 0.01264 0.00026 -0.00560
Cl29 0.00125 -0.00052 0.00045
Cl30 0.00092 -0.00088 -0.00056
Cl31 0.00399 -0.00361 -0.00123
Cl32 0.00299 -0.00260 0.00054
V1 -0.00970 -0.00118 0.00746
V2 -0.00380 -0.00117 0.00139
V3 -0.00007 0.00227 -0.00026
V4 -0.00014 0.00098 -0.00096
Mn1 0.00038 0.00171 -0.00042
Mn2 -0.00031 0.00829 0.00237
Mn3 -0.08130 -0.01791 -0.00410
Mn4 -0.00170 0.00352 -0.00061
Fe1 -0.00231 0.01759 0.00371
Fe2 0.00060 -0.00005 0.00225
Fe3 -0.00288 0.01010 0.00174
Fe4 -0.00046 0.00086 0.00056

Mn3 moved by -0.01500 -0.00008 -0.00005
Cl1 -0.00139 0.00085 0.00272
Cl2 -0.04574 0.00452 -0.02278
Cl3 -0.00240 -0.00062 -0.00052
Cl4 0.00129 0.00042 -0.00018
Cl5 -0.00067 0.00090 0.00030
Cl6 -0.00143 -0.00015 0.00112
Cl7 0.00234 0.00050 0.00153
Cl8 -0.01716 -0.00124 0.02422
Cl9 -0.00120 -0.00006 0.00090
Cl10 0.00058 -0.00084 0.00028
Cl11 -0.01937 0.00299 -0.00246
Cl12 0.00173 0.00055 -0.00017
Cl13 -0.00011 -0.00052 0.00073
Cl14 0.00065 -0.00065 0.00023
Cl15 0.00122 0.00172 -0.00187
Cl16 -0.00044 0.00218 0.00047
Cl17 -0.00096 0.00092 -0.00078
Cl18 0.00109 0.00069 0.00062
Cl19 -0.00030 0.00096 0.00127
Cl20 -0.00040 -0.00009 0.00029
Cl21 -0.00113 0.00034 -0.00042
Cl22 -0.00192 0.00058 -0.00012
Cl23 -0.00081 0.00059 -0.00107
Cl24 -0.00134 0.00282 -0.00017
Cl25 -0.00096 0.00068 0.00051
Cl26 0.00089 -0.00034 -0.00026
Cl27 -0.00147 0.00120 -0.00017
Cl28 -0.00893 -0.00027 0.00680
Cl29 0.00141 -0.00038 0.00091
Cl30 0.00126 -0.00025 0.00016
Cl31 -0.00258 0.00207 0.00010
Cl32 -0.00481 0.00382 0.00021
V1 0.01121 0.00411 -0.00733
V2 0.00089 0.00105 -0.00090
V3 0.00033 -0.00009 -0.00097
V4 0.00113 -0.00051 0.00028
Mn1 -0.00008 -0.00219 0.00010
Mn2 0.00037 -0.00962 -0.00180
Mn3 0.08375 0.01827 0.00505
Mn4 0.00193 -0.00565 0.00118
Fe1 0.00227 -0.01788 -0.00370
Fe2 -0.00074 0.00005 -0.00237
Fe3 0.00303 -0.01063 -0.00131
Fe4 -0.00102 -0.00079 -0.00064

Mn3 moved by -0.00144 0.01493 -0.00003
Cl1 -0.00198 0.00050 -0.00191
Cl2 0.00097 0.00432 0.00076
Cl3 -0.00024 0.00049 0.00206
Cl4 0.00098 -0.00194 0.00046
Cl5 -0.00124 -0.00017 -0.00049
Cl6 -0.00207 0.00039 -0.00052
Cl7 0.00009 0.00052 -0.00180
Cl8 0.00539 0.00655 -0.00945
Cl9 -0.00102 0.00095 0.00006
Cl10 0.00104 0.00048 -0.00039
Cl11 -0.00345 0.00555 -0.00250
Cl12 0.00036 -0.00203 -0.00097
Cl13 0.00128 -0.00038 0.00220
Cl14 0.00118 -0.00017 0.00104
Cl15 -0.00108 -0.00237 -0.00041
Cl16 -0.00310 -0.00140 0.00060
Cl17 -0.00135 -0.00021 0.00244
Cl18 0.00000 -0.00546 -0.00031
Cl19 -0.00085 -0.00133 -0.00007
Cl20 0.00126 0.00212 -0.00178
Cl21 -0.00006 0.00099 0.00029
Cl22 -0.00197 0.00030 -0.00049
Cl23 0.00105 -0.00075 0.00244
Cl24 -0.00233 -0.00284 0.00002
Cl25 -0.00123 -0.00039 0.00132
Cl26 0.00081 -0.00156 -0.00011
Cl27 -0.00176 -0.00210 0.00064
Cl28 0.00404 0.00356 -0.00009
Cl29 0.00121 -0.00072 0.00039
Cl30 0.00071 -0.00112 -0.00075
Cl31 -0.01103 0.03379 0.00957
Cl32 -0.01378 0.03350 0.00522
V1 -0.00101 -0.00283 -0.00316
V2 -0.00248 -0.00128 -0.00109
V3 0.00089 0.00393 0.00029
V4 0.00057 0.00113 -0.00391
Mn1 0.00207 0.00597 -0.00055
Mn2 0.00934 -0.00109 0.00917
Mn3 -0.00929 -0.09224 0.00476
Mn4 0.00507 0.00614 -0.01158
Fe1 0.01451 0.00039 0.01081
Fe2 0.00110 -0.00068 0.00263
Fe3 0.00753 0.00996 -0.01527
Fe4 -0.00012 0.00155 0.00042

Mn3 moved by 0.00144 -0.01493 0.00003
Cl1 -0.00009 -0.00009 0.00262
Cl2 0.00178 -0.00562 -0.00075
Cl3 -0.00183 -0.00154 -0.00194
Cl4 0.00166 0.00139 -0.00042
Cl5 -0.00055 0.00119 0.00044
Cl6 -0.00198 0.00012 -0.00136
Cl7 0.00148 -0.00124 0.00101
Cl8 -0.00733 -0.00479 0.01042
Cl9 -0.00110 -0.00015 0.00088
Cl10 0.00115 -0.00116 -0.00050
Cl11 0.00114 -0.00387 0.00129
Cl12 0.00306 0.00189 0.00087
Cl13 0.00074 -0.00080 0.00020
Cl14 0.00039 -0.00102 -0.00044
Cl15 0.00293 0.00146 -0.00079
Cl16 0.00099 0.00264 -0.00003
Cl17 -0.00059 0.00025 -0.00177
Cl18 0.00203 0.00429 0.00006
Cl19 -0.00083 0.00102 0.00137
Cl20 0.00117 -0.00320 0.00049
Cl21 -0.00120 -0.00014 -0.00083
Cl22 -0.00181 0.00064 -0.00018
Cl23 0.00037 0.00058 -0.00347
Cl24 0.00045 0.00456 0.00080
Cl25 -0.00067 0.00107 -0.00012
Cl26 0.00104 0.00005 -0.00056
Cl27 -0.00080 0.00361 -0.00076
Cl28 -0.00029 -0.00352 0.00085
Cl29 0.00146 -0.00019 0.00097
Cl30 0.00147 -0.00001 0.00034
Cl31 0.01206 -0.03211 -0.01001
Cl32 0.01240 -0.03566 -0.00506
V1 0.00250 0.00574 0.00320
V2 -0.00035 0.00118 0.00154
V3 -0.00063 -0.00175 -0.00149
V4 0.00042 -0.00066 0.00321
Mn1 -0.00178 -0.00645 0.00023
Mn2 -0.00912 -0.00036 -0.00852
Mn3 0.00980 0.09269 -0.00559
Mn4 -0.00497 -0.00829 0.01235
Fe1 -0.01472 -0.00050 -0.01084
Fe2 -0.00125 0.00070 -0.00275
Fe3 -0.00724 -0.01048 0.01551
Fe4 -0.00136 -0.00148 -0.00050

Mn3 moved by -0.00324 -0.00209 0.01450
Cl1 -0.00211 0.00006 -0.00036
Cl2 0.01407 -0.00277 0.00760
Cl3 -0.00208 0.00303 -0.00066
Cl4 0.00166 0.00196 -0.00043
Cl5 -0.00133 0.00012 -0.00070
Cl6 -0.00186 0.00067 -0.00397
Cl7 0.00133 -0.00044 -0.00122
Cl8 -0.02872 -0.00139 0.04349
Cl9 -0.00061 0.00091 -0.00081
Cl10 0.00175 0.00017 -0.00254
Cl11 0.00560 -0.00244 0.00543
Cl12 0.00173 -0.00033 0.00122
Cl13 -0.00007 0.00036 -0.00417
Cl14 -0.00020 -0.00116 -0.00082
Cl15 0.00109 -0.00017 0.00274
Cl16 0.00020 0.00191 0.00389
Cl17 -0.00128 0.00151 -0.00212
Cl18 0.00108 0.00144 0.00158
Cl19 -0.00109 -0.00161 0.00058
Cl20 0.00046 -0.00310 -0.00179
Cl21 -0.00215 0.00002 -0.00183
Cl22 -0.00178 0.00064 -0.00162
Cl23 -0.00021 0.00128 -0.00282
Cl24 -0.00088 0.00081 0.00120
Cl25 -0.00045 0.00073 -0.00078
Cl26 0.00122 -0.00021 -0.00128
Cl27 -0.00106 0.00140 0.00127
Cl28 -0.01482 0.00117 0.01991
Cl29 0.00107 -0.00022 -0.00064
Cl30 0.00061 -0.00087 -0.00079
Cl31 -0.00015 0.00021 0.00558
Cl32 -0.00102 0.00118 0.00565
V1 0.00950 -0.00044 0.01531
V2 0.00112 -0.00071 0.00787
V3 0.00023 0.00072 -0.00035
V4 0.00136 -0.00070 0.00506
Mn1 -0.00041 -0.00200 -0.00292
Mn2 0.00103 0.00635 -0.00328
Mn3 0.01583 0.02125 -0.08756
Mn4 -0.00099 -0.01500 -0.00318
Fe1 0.00012 0.00692 -0.00298
Fe2 0.00049 0.00011 0.00371
Fe3 0.00209 -0.02123 -0.00561
Fe4 -0.00036 -0.00010 0.00309

Mn3 moved by 0.00324 0.00209 -0.01450
Cl1 0.00004 0.00036 0.00103
Cl2 -0.01168 0.00141 -0.00760
Cl3 -0.00001 -0.00406 0.00080
Cl4 0.00097 -0.00247 0.00047
Cl5 -0.00046 0.00091 0.00065
Cl6 -0.00224 -0.00015 0.00203
Cl7 0.00024 -0.00026 0.00041
Cl8 0.02902 0.00447 -0.04561
Cl9 -0.00150 -0.00010 0.00173
Cl10 0.00045 -0.00083 0.00164
Cl11 -0.00758 0.00408 -0.00654
Cl12 0.00171 0.00020 -0.00129
Cl13 0.00207 -0.00156 0.00660
Cl14 0.00176 -0.00003 0.00141
Cl15 0.00074 -0.00072 -0.00391
Cl16 -0.00229 -0.00069 -0.00335
Cl17 -0.00067 -0.00148 0.00278
Cl18 0.00095 -0.00262 -0.00183
Cl19 -0.00058 0.00128 0.00073
Cl20 0.00196 0.00197 0.00052
Cl21 0.00090 0.00082 0.00129
Cl22 -0.00199 0.00031 0.00096
Cl23 0.00163 -0.00147 0.00177
Cl24 -0.00102 0.00092 -0.00039
Cl25 -0.00144 -0.00006 0.00198
Cl26 0.00062 -0.00130 0.00060
Cl27 -0.00151 0.00011 -0.00136
Cl28 0.01748 -0.00152 -0.01704
Cl29 0.00159 -0.00068 0.00200
Cl30 0.00157 -0.00025 0.00038
Cl31 0.00153 -0.00176 -0.00673
Cl32 -0.00076 0.00005 -0.00487
V1 -0.00782 0.00336 -0.01508
V2 -0.00399 0.00059 -0.00738
V3 0.00003 0.00145 -0.00090
V4 -0.00036 0.00118 -0.00573
Mn1 0.00070 0.00152 0.00259
Mn2 -0.00093 -0.00777 0.00378
Mn3 -0.01647 -0.02170 0.08755
Mn4 0.00118 0.01270 0.00373
Fe1 -0.00018 -0.00706 0.00309
Fe2 -0.00064 -0.00012 -0.00381
Fe3 -0.00189 0.02083 0.00606
Fe4 -0.00112 0.00017 -0.00317

Mn4 moved by 0.01500 0.00008 0.00005
Cl1 -0.00013 0.00043 0.00005
Cl2 0.00291 0.00031 0.00002
Cl3 0.04121 -0.00782 0.02050
Cl4 0.01546 0.00147 -0.02321
Cl5 -0.00084 0.00058 -0.00001
Cl6 -0.00401 -0.00035 -0.00324
Cl7 0.00104 -0.00002 -0.00179
Cl8 -0.00095 0.00018 0.00071
Cl9 -0.00072 0.00083 -0.00021
Cl10 0.00139 0.00019 -0.00090
Cl11 -0.00162 -0.00113 0.00019
Cl12 0.00089 -0.00161 0.00000
Cl13 0.00147 -0.00150 -0.00018
Cl14 0.00064 -0.00089 0.00009
Cl15 0.02077 -0.00312 0.00255
Cl16 -0.00104 0.00005 0.00041
Cl17 -0.00105 -0.00007 0.00024
Cl18 0.00039 -0.00167 -0.00077
Cl19 -0.00089 -0.00161 -0.00045
Cl20 0.00160 -0.00359 0.00010
Cl21 -0.00085 0.00027 -0.00071
Cl22 -0.00044 0.00008 0.00010
Cl23 0.00075 -0.00018 -0.00073
Cl24 0.00061 0.00050 -0.00106
Cl25 -0.00090 -0.00004 0.00052
Cl26 0.00094 -0.00100 -0.00037
Cl27 0.00231 -0.00227 -0.00077
Cl28 0.00673 -0.00407 0.00087
Cl29 0.00128 -0.00125 0.00116
Cl30 0.00148 -0.00057 -0.00007
Cl31 0.00076 -0.00109 -0.00052
Cl32 0.00897 0.00027 -0.00565
V1 -0.00050 0.02224 0.00401
V2 -0.00154 -0.00033 0.00261
V3 -0.00259 0.01131 0.00188
V4 0.00066 0.00076 0.00021
Mn1 -0.00001 0.00908 0.00215
Mn2 0.00022 0.00113 -0.00016
Mn3 -0.00144 0.00499 -0.00123
Mn4 -0.07887 -0.01776 -0.00477
Fe1 -0.01156 -0.00364 0.00752
Fe2 -0.00133 -0.00091 0.00090
Fe3 -0.00011 0.00091 0.00044
Fe4 -0.00112 0.00089 -0.00043

Mn4 moved by -0.01500 -0.00008 -0.00005
Cl1 -0.00195 -0.00001 0.00065
Cl2 -0.00059 -0.00164 -0.00023
Cl3 -0.04057 0.00701 -0.01863
Cl4 -0.01295 -0.00227 0.02402
Cl5 -0.00096 0.00045 -0.00003
Cl6 -0.00008 0.00087 0.00131
Cl7 0.00054 -0.00069 0.00101
Cl8 -0.00092 0.00174 0.00014
Cl9 -0.00140 -0.00003 0.00113
Cl10 0.00081 -0.00086 0.00000
Cl11 -0.00051 0.00272 -0.00134
Cl12 0.00251 0.00149 -0.00009
Cl13 0.00055 0.00029 0.00260
Cl14 0.00093 -0.00030 0.00051
Cl15 -0.02021 0.00223 -0.00468
Cl16 -0.00105 0.00120 0.00015
Cl17 -0.00090 0.00009 0.00043
Cl18 0.00164 0.00049 0.00053
Cl19 -0.00081 0.00129 0.00175
Cl20 0.00085 0.00246 -0.00138
Cl21 -0.00040 0.00057 0.00016
Cl22 -0.00332 0.00087 -0.00076
Cl23 0.00067 0.00001 -0.00033
Cl24 -0.00251 0.00125 0.00189
Cl25 -0.00100 0.00071 0.00068
Cl26 0.00091 -0.00051 -0.00031
Cl27 -0.00497 0.00402 0.00072
Cl28 -0.00292 0.00382 -0.00001
Cl29 0.00138 0.00034 0.00022
Cl30 0.00070 -0.00055 -0.00034
Cl31 0.00057 -0.00017 -0.00055
Cl32 -0.01067 0.00071 0.00608
V1 0.00197 -0.01917 -0.00386
V2 -0.00133 0.00022 -0.00213
V3 0.00291 -0.00908 -0.00315
V4 0.00032 -0.00029 -0.00090
Mn1 0.00036 -0.00966 -0.00248
Mn2 -0.00010 -0.00254 0.00072
Mn3 0.00220 -0.00475 0.00061
Mn4 0.07768 0.01552 0.00411
Fe1 0.01152 0.00345 -0.00753
Fe2 0.00118 0.00091 -0.00101
Fe3 0.00031 -0.00140 -0.00006
Fe4 -0.00037 -0.00082 0.00034

Mn4 moved by -0.00144 0.01493 -0.00003
Cl1 -0.00082 0.00048 0.00107
Cl2 0.00204 0.00060 0.00192
Cl3 -0.00288 0.00642 -0.00046
Cl4 0.00670 0.00542 -0.00951
Cl5 -0.00052 0.00111 0.00064
Cl6 -0.00178 0.00075 -0.00163
Cl7 0.00100 -0.00013 0.00030
Cl8 -0.00127 -0.00079 0.00095
Cl9 -0.00120 0.00104 0.00068
Cl10 0.00110 0.00032 -0.00093
Cl11 -0.00231 -0.00133 0.00017
Cl12 -0.00029 -0.00210 0.00002
Cl13 0.00026 0.00021 -0.00249
Cl14 0.00037 -0.00107 0.00000
Cl15 -0.00158 0.00445 -0.00218
Cl16 -0.00237 -0.00134 -0.00066
Cl17 -0.00107 -0.00023 0.00018
Cl18 0.00102 -0.00177 -0.00081
Cl19 -0.00201 -0.00483 0.00017
Cl20 -0.00043 -0.00367 -0.00164
Cl21 -0.00104 0.00004 -0.00076
Cl22 -0.00115 -0.00015 0.00260
Cl23 0.00059 -0.00025 -0.00057
Cl24 -0.00091 0.00371 -0.00085
Cl25 -0.00105 -0.00050 0.00091
Cl26 0.00077 -0.00129 0.00021
Cl27 -0.01237 0.03118 0.00919
Cl28 -0.01128 0.03810 0.00680
Cl29 0.00069 -0.00080 0.00328
Cl30 0.00155 0.00012 0.00045
Cl31 0.00018 -0.00362 0.00031
Cl32 0.00132 0.00412 0.00007
V1 0.01367 0.00071 0.01191
V2 0.00075 -0.00061 0.00277
V3 0.00774 0.01148 -0.01641
V4 0.00106 0.00130 -0.00018
Mn1 0.00926 -0.00060 0.00878
Mn2 0.00198 0.00577 0.00026
Mn3 0.00519 0.00733 -0.01247
Mn4 -0.00829 -0.09665 0.00536
Fe1 -0.00220 -0.00488 -0.00322
Fe2 -0.00073 -0.00144 -0.00157
Fe3 0.00105 0.00264 0.00085
Fe4 -0.00072 0.00078 -0.00350

Mn4 moved by 0.00144 -0.01493 0.00003
Cl1 -0.00127 -0.00006 -0.00038
Cl2 0.00031 -0.00187 -0.00210
Cl3 0.00041 -0.00749 0.00043
Cl4 -0.00399 -0.00583 0.00942
Cl5 -0.00127 -0.00009 -0.00069
Cl6 -0.00236 -0.00021 -0.00037
Cl7 0.00059 -0.00058 -0.00110
Cl8 -0.00061 0.00272 -0.00009
Cl9 -0.00091 -0.00023 0.00026
Cl10 0.00111 -0.00098 0.00003
Cl11 0.00014 0.00298 -0.00136
Cl12 0.00374 0.00197 -0.00011
Cl13 0.00174 -0.00142 0.00499
Cl14 0.00120 -0.00012 0.00059
Cl15 0.00360 -0.00541 0.00105
Cl16 0.00029 0.00259 0.00122
Cl17 -0.00087 0.00025 0.00050
Cl18 0.00100 0.00058 0.00057
Cl19 0.00033 0.00448 0.00115
Cl20 0.00287 0.00257 0.00038
Cl21 -0.00021 0.00080 0.00021
Cl22 -0.00263 0.00109 -0.00329
Cl23 0.00084 0.00008 -0.00048
Cl24 -0.00097 -0.00200 0.00167
Cl25 -0.00084 0.00117 0.00029
Cl26 0.00108 -0.00022 -0.00089
Cl27 0.01007 -0.03257 -0.00986
Cl28 0.01470 -0.03479 -0.00528
Cl29 0.00198 -0.00012 -0.00190
Cl30 0.00064 -0.00126 -0.00086
Cl31 0.00112 0.00236 -0.00136
Cl32 -0.00313 -0.00319 0.00076
V1 -0.01195 0.00220 -0.01174
V2 -0.00367 0.00048 -0.00228
V3 -0.00755 -0.00927 0.01533
V4 -0.00007 -0.00082 -0.00051
Mn1 -0.00906 0.00017 -0.00918
Mn2 -0.00186 -0.00721 0.00030
Mn3 -0.00430 -0.00704 0.01164
Mn4 0.00871 0.09408 -0.00470
Fe1 0.00211 0.00464 0.00335
Fe2 0.00059 0.00144 0.00147
Fe3 -0.00084 -0.00312 -0.00050
Fe4 -0.00078 -0.00070 0.00344

Mn4 moved by -0.00324 -0.00209 0.01450
Cl1 -0.00215 0.00064 -0.00366
Cl2 -0.00040 0.00225 -0.00056
Cl3 0.01064 -0.00257 0.00689
Cl4 -0.02714 -0.00284 0.04707
Cl5 -0.00175 -0.00021 -0.00125
Cl6 -0.00101 0.00012 -0.00164
Cl7 -0.00005 0.00020 -0.00407
Cl8 -0.00057 0.00336 -0.00002
Cl9 -0.00034 0.00097 -0.00162
Cl10 0.00156 0.00032 -0.00193
Cl11 -0.00074 0.00087 0.00285
Cl12 0.00245 0.00072 0.00316
Cl13 -0.00004 -0.00063 -0.00007
Cl14 0.00030 -0.00089 -0.00036
Cl15 0.00812 -0.00322 0.00518
Cl16 -0.00082 0.00035 0.00156
Cl17 -0.00126 0.00026 -0.00098
Cl18 0.00078 -0.00223 -0.00018
Cl19 -0.00086 0.00329 0.00248
Cl20 0.00111 -0.00115 -0.00008
Cl21 -0.00118 0.00016 -0.00093
Cl22 -0.00238 0.00168 -0.00269
Cl23 0.00064 0.00008 -0.00182
Cl24 -0.00167 -0.00197 -0.00041
Cl25 -0.00065 0.00093 -0.00052
Cl26 0.00137 -0.00035 -0.00165
Cl27 -0.00235 0.00201 0.00662
Cl28 0.00127 0.00004 0.00566
Cl29 0.00092 0.00120 -0.00214
Cl30 -0.00026 -0.00101 -0.00167
Cl31 0.00086 0.00002 0.00097
Cl32 -0.01659 0.00211 0.01711
V1 0.00118 0.00913 -0.00219
V2 -0.00057 -0.00010 0.00425
V3 0.00225 -0.02222 -0.00644
V4 0.00079 0.00002 0.00287
Mn1 0.00099 0.00642 -0.00374
Mn2 -0.00063 -0.00206 -0.00264
Mn3 -0.00063 -0.01361 -0.00373
Mn4 0.01593 0.02072 -0.08833
Fe1 0.01073 -0.00085 0.01498
Fe2 0.00140 -0.00065 0.00772
Fe3 0.00028 -0.00047 0.00037
Fe4 0.00045 -0.00082 0.00556

Mn4 moved by 0.00324 0.00209 -0.01450
Cl1 0.00006 -0.00023 0.00436
Cl2 0.00275 -0.00358 0.00035
Cl3 -0.01274 0.00161 -0.00692
Cl4 0.02768 0.00115 -0.04392
Cl5 -0.00004 0.00124 0.00121
Cl6 -0.00303 0.00040 -0.00024
Cl7 0.00164 -0.00091 0.00328
Cl8 -0.00131 -0.00146 0.00087
Cl9 -0.00177 -0.00017 0.00255
Cl10 0.00064 -0.00099 0.00103
Cl11 -0.00141 0.00074 -0.00401
Cl12 0.00096 -0.00085 -0.00323
Cl13 0.00204 -0.00056 0.00247
Cl14 0.00127 -0.00030 0.00096
Cl15 -0.00648 0.00230 -0.00641
Cl16 -0.00128 0.00088 -0.00102
Cl17 -0.00069 -0.00024 0.00166
Cl18 0.00124 0.00105 -0.00007
Cl19 -0.00083 -0.00360 -0.00117
Cl20 0.00134 0.00005 -0.00119
Cl21 -0.00007 0.00068 0.00040
Cl22 -0.00138 -0.00072 0.00204
Cl23 0.00078 -0.00025 0.00077
Cl24 -0.00019 0.00373 0.00121
Cl25 -0.00124 -0.00025 0.00172
Cl26 0.00047 -0.00115 0.00098
Cl27 -0.00027 -0.00023 -0.00665
Cl28 0.00247 -0.00032 -0.00486
Cl29 0.00174 -0.00212 0.00352
Cl30 0.00243 -0.00010 0.00126
Cl31 0.00046 -0.00129 -0.00204
Cl32 0.01593 -0.00079 -0.01836
V1 0.00029 -0.00632 0.00222
V2 -0.00226 0.00000 -0.00381
V3 -0.00197 0.02430 0.00513
V4 0.00019 0.00045 -0.00356
Mn1 -0.00067 -0.00689 0.00349
Mn2 0.00075 0.00065 0.00322
Mn3 0.00141 0.01403 0.00315
Mn4 -0.01440 -0.02210 0.08808
Fe1 -0.01097 0.00064 -0.01501
Fe2 -0.00155 0.00066 -0.00785
Fe3 -0.00007 0.00001 0.00003
Fe4 -0.00193 0.00088 -0.00565

Fe1 moved by 0.01500 0.00008 0.00005
Cl1 0.03065 0.00698 -0.02126
Cl2 0.01057 -0.00736 0.00054
Cl3 -0.00212 -0.00094 -0.00214
Cl4 0.00190 -0.00074 0.00065
Cl5 0.00016 -0.00058 -0.00132
Cl6 -0.00208 0.00032 -0.00167
Cl7 0.05733 0.00241 0.01195
Cl8 -0.00084 -0.00044 0.00129
Cl9 0.00062 0.00060 0.00047
Cl10 0.00289 0.00035 -0.00162
Cl11 -0.00187 -0.00023 -0.00165
Cl12 0.00171 -0.00092 0.00021
Cl13 0.00103 -0.00060 0.00059
Cl14 0.00092 -0.00056 0.00034
Cl15 0.01738 -0.00149 -0.00951
Cl16 -0.00074 0.00077 -0.00003
Cl17 -0.00081 -0.00011 0.00075
Cl18 0.00130 -0.00119 -0.00048
Cl19 -0.00083 -0.00045 0.00039
Cl20 0.00124 -0.00097 -0.00071
Cl21 -0.00025 0.00021 -0.00017
Cl22 -0.00190 0.00038 -0.00078
Cl23 0.00087 -0.00022 -0.00044
Cl24 0.00654 -0.00694 -0.00312
Cl25 -0.00098 0.00004 0.00072
Cl26 0.00083 -0.00127 -0.00037
Cl27 0.00054 0.00110 -0.00067
Cl28 0.00320 -0.00096 -0.00155
Cl29 0.00135 -0.00052 0.00027
Cl30 0.00080 -0.00121 -0.00271
Cl31 0.00103 -0.00069 -0.00022
Cl32 0.02859 -0.00530 0.00443
V1 0.00103 0.00252 0.00172
V2 -0.00236 0.00007 0.00136
V3 -0.00048 0.00194 0.00054
V4 0.00005 0.00081 -0.00070
Mn1 -0.00268 0.00684 0.00209
Mn2 -0.00013 0.00027 0.00058
Mn3 -0.00193 0.01466 0.00145
Mn4 -0.01149 -0.00437 0.00853
Fe1 -0.11456 0.00052 -0.00407
Fe2 -0.02551 -0.00472 0.01525
Fe3 -0.00088 0.00026 0.00007
Fe4 -0.00011 0.00177 0.00100

Fe1 moved by -0.01500 -0.00008 -0.00005
Cl1 -0.03252 -0.00635 0.02100
Cl2 -0.00806 0.00555 -0.00084
Cl3 0.00003 -0.00007 0.00227
Cl4 0.00074 0.00022 -0.00062
Cl5 -0.00196 0.00162 0.00131
Cl6 -0.00198 0.00020 -0.00021
Cl7 -0.05929 -0.00309 -0.01501
Cl8 -0.00103 0.00232 -0.00044
Cl9 -0.00274 0.00020 0.00046
Cl10 -0.00070 -0.00104 0.00075
Cl11 -0.00028 0.00183 0.00052
Cl12 0.00172 0.00078 -0.00029
Cl13 0.00098 -0.00058 0.00178
Cl14 0.00065 -0.00063 0.00025
Cl15 -0.01565 0.00045 0.00882
Cl16 -0.00136 0.00047 0.00059
Cl17 -0.00114 0.00013 -0.00007
Cl18 0.00071 0.00002 0.00023
Cl19 -0.00085 0.00014 0.00092
Cl20 0.00120 -0.00015 -0.00057
Cl21 -0.00101 0.00063 -0.00037
Cl22 -0.00187 0.00057 0.00012
Cl23 0.00057 0.00005 -0.00061
Cl24 -0.00863 0.00916 0.00402
Cl25 -0.00091 0.00063 0.00048
Cl26 0.00101 -0.00023 -0.00030
Cl27 -0.00309 0.00042 0.00057
Cl28 0.00048 0.00097 0.00242
Cl29 0.00131 -0.00038 0.00110
Cl30 0.00139 0.00008 0.00230
Cl31 0.00030 -0.00057 -0.00085
Cl32 -0.02815 0.00623 -0.00235
V1 0.00046 0.00035 -0.00159
V2 -0.00046 -0.00017 -0.00090
V3 0.00073 0.00023 -0.00178
V4 0.00093 -0.00034 0.00003
Mn1 0.00304 -0.00725 -0.00246
Mn2 0.00026 -0.00166 -0.00003
Mn3 0.00260 -0.01434 -0.00210
Mn4 0.01160 0.00224 -0.00790
Fe1 0.11576 -0.00093 0.00558
Fe2 0.02551 0.00475 -0.01548
Fe3 0.00109 -0.00072 0.00031
Fe4 -0.00138 -0.00170 -0.00109

Fe1 moved by -0.00144 0.01493 -0.00003
Cl1 0.00470 0.00681 -0.00577
Cl2 -0.01645 0.06445 0.00677
Cl3 -0.00123 0.00117 0.00059
Cl4 0.00115 0.00020 0.00075
Cl5 -0.00135 0.00260 0.00060
Cl6 -0.00229 0.00017 -0.00077
Cl7 -0.00459 0.00468 -0.00293
Cl8 -0.00268 -0.00525 0.00126
Cl9 -0.00126 0.00035 0.00113
Cl10 0.00017 -0.00007 0.00086
Cl11 -0.00082 0.00103 -0.00176
Cl12 0.00144 -0.00103 0.00085
Cl13 0.00097 -0.00057 0.00110
Cl14 0.00040 -0.00140 -0.00003
Cl15 0.00398 0.00826 -0.00241
Cl16 -0.00207 -0.00429 0.00105
Cl17 -0.00202 -0.00070 0.00042
Cl18 -0.00123 -0.00661 -0.00067
Cl19 -0.00098 -0.00138 0.00052
Cl20 0.00118 -0.00130 -0.00091
Cl21 -0.00092 -0.00033 -0.00058
Cl22 -0.00174 0.00046 -0.00012
Cl23 0.00105 -0.00121 -0.00022
Cl24 -0.01499 0.06247 0.01800
Cl25 -0.00091 -0.00008 0.00044
Cl26 0.00142 -0.00051 -0.00112
Cl27 -0.00080 0.00060 0.00411
Cl28 0.00081 0.00237 -0.00251
Cl29 0.00105 -0.00049 0.00107
Cl30 0.00154 0.00067 0.00065
Cl31 -0.00147 -0.00448 -0.00084
Cl32 -0.00407 0.01113 -0.00117
V1 0.00170 0.00007 0.00175
V2 0.00007 0.00141 -0.00132
V3 0.00123 0.00239 -0.00323
V4 0.00136 0.00197 0.00075
Mn1 0.01069 0.01013 -0.01813
Mn2 0.00122 0.00212 0.00069
Mn3 0.01827 0.00084 0.01101
Mn4 -0.00232 -0.00583 -0.00284
Fe1 0.01251 -0.15830 -0.00167
Fe2 -0.00279 -0.00445 -0.00576
Fe3 0.00068 0.01343 -0.00027
Fe4 -0.00062 -0.00147 0.00063

Fe1 moved by 0.00144 -0.01493 0.00003
Cl1 -0.00705 -0.00658 0.00683
Cl2 0.01816 -0.06032 -0.00561
Cl3 -0.00083 -0.00216 -0.00043
Cl4 0.00149 -0.00076 -0.00070
Cl5 -0.00044 -0.00161 -0.00065
Cl6 -0.00176 0.00035 -0.00112
Cl7 0.00668 -0.00547 0.00237
Cl8 0.00078 0.00716 -0.00039
Cl9 -0.00085 0.00049 -0.00024
Cl10 0.00202 -0.00057 -0.00175
Cl11 -0.00131 0.00059 0.00061
Cl12 0.00198 0.00088 -0.00096
Cl13 0.00104 -0.00061 0.00126
Cl14 0.00117 0.00022 0.00063
Cl15 -0.00201 -0.00913 0.00100
Cl16 -0.00001 0.00557 -0.00051
Cl17 0.00009 0.00073 0.00028
Cl18 0.00328 0.00543 0.00042
Cl19 -0.00071 0.00106 0.00079
Cl20 0.00126 0.00020 -0.00038
Cl21 -0.00033 0.00118 0.00004
Cl22 -0.00203 0.00048 -0.00055
Cl23 0.00037 0.00103 -0.00081
Cl24 0.01392 -0.06662 -0.01809
Cl25 -0.00099 0.00074 0.00077
Cl26 0.00040 -0.00101 0.00047
Cl27 -0.00178 0.00087 -0.00427
Cl28 0.00284 -0.00230 0.00335
Cl29 0.00161 -0.00042 0.00029
Cl30 0.00063 -0.00183 -0.00109
Cl31 0.00278 0.00319 -0.00024
Cl32 0.00206 -0.01013 0.00174
V1 -0.00020 0.00275 -0.00160
V2 -0.00289 -0.00154 0.00178
V3 -0.00097 -0.00019 0.00204
V4 -0.00038 -0.00150 -0.00149
Mn1 -0.01047 -0.01059 0.01799
Mn2 -0.00109 -0.00352 -0.00008
Mn3 -0.01738 -0.00067 -0.01157
Mn4 0.00247 0.00374 0.00336
Fe1 -0.01292 0.15878 0.00077
Fe2 0.00269 0.00440 0.00583
Fe3 -0.00048 -0.01391 0.00063
Fe4 -0.00085 0.00159 -0.00071

Fe1 moved by -0.00324 -0.00209 0.01450
Cl1 -0.04170 -0.01196 0.04684
Cl2 -0.00024 0.00507 0.00764
Cl3 -0.00089 -0.00254 -0.00192
Cl4 0.00172 0.00200 -0.00360
Cl5 -0.00351 -0.00266 -0.00268
Cl6 -0.00218 0.00097 -0.00424
Cl7 0.01364 -0.00147 0.01533
Cl8 -0.00193 0.00109 0.00255
Cl9 -0.00055 0.00344 -0.00395
Cl10 0.00109 0.00389 -0.00329
Cl11 -0.00069 -0.00049 -0.00192
Cl12 0.00154 0.00218 -0.00192
Cl13 0.00075 0.00001 -0.00296
Cl14 0.00083 -0.00010 0.00057
Cl15 -0.02252 0.00170 0.02903
Cl16 -0.00088 0.00098 0.00163
Cl17 -0.00098 -0.00029 0.00263
Cl18 0.00221 0.00249 0.00203
Cl19 -0.00112 -0.00002 -0.00021
Cl20 0.00149 -0.00111 -0.00201
Cl21 -0.00091 0.00169 -0.00077
Cl22 -0.00245 0.00070 -0.00391
Cl23 0.00101 -0.00007 0.00166
Cl24 -0.00430 0.00044 0.01050
Cl25 -0.00107 -0.00080 0.00042
Cl26 0.00090 -0.00254 -0.00101
Cl27 -0.00222 0.00436 -0.00311
Cl28 -0.00002 -0.00242 -0.00187
Cl29 0.00089 -0.00001 -0.00321
Cl30 -0.00124 -0.00318 -0.00242
Cl31 0.00050 -0.00101 0.00077
Cl32 0.00610 -0.00367 0.01058
V1 0.00130 0.00322 0.00777
V2 -0.00145 -0.00479 0.00742
V3 0.00028 -0.00190 0.00734
V4 0.00030 0.00109 -0.00312
Mn1 0.00089 -0.01827 -0.00550
Mn2 0.00023 -0.00055 0.00062
Mn3 0.00193 0.00752 -0.00302
Mn4 0.01036 -0.00209 0.01514
Fe1 0.02003 0.01973 -0.14086
Fe2 0.02057 -0.00209 0.02443
Fe3 0.00023 -0.00265 -0.00454
Fe4 0.00203 0.00414 0.00711

Fe1 moved by 0.00324 0.00209 -0.01450
Cl1 0.04249 0.01345 -0.05058
Cl2 0.00269 -0.00687 -0.00806
Cl3 -0.00118 0.00152 0.00208
Cl4 0.00092 -0.00252 0.00363
Cl5 0.00174 0.00369 0.00264
Cl6 -0.00187 -0.00045 0.00236
Cl7 -0.01217 0.00075 -0.01602
Cl8 0.00006 0.00083 -0.00171
Cl9 -0.00156 -0.00264 0.00487
Cl10 0.00112 -0.00458 0.00240
Cl11 -0.00143 0.00208 0.00080
Cl12 0.00189 -0.00230 0.00183
Cl13 0.00127 -0.00119 0.00533
Cl14 0.00073 -0.00109 0.00003
Cl15 0.02261 -0.00332 -0.02723
Cl16 -0.00122 0.00027 -0.00107
Cl17 -0.00097 0.00032 -0.00197
Cl18 -0.00018 -0.00366 -0.00226
Cl19 -0.00056 -0.00028 0.00152
Cl20 0.00095 -0.00001 0.00073
Cl21 -0.00034 -0.00086 0.00023
Cl22 -0.00133 0.00025 0.00325
Cl23 0.00042 -0.00009 -0.00272
Cl24 0.00229 0.00189 -0.00957
Cl25 -0.00082 0.00148 0.00077
Cl26 0.00094 0.00105 0.00033
Cl27 -0.00037 -0.00283 0.00300
Cl28 0.00367 0.00243 0.00277
Cl29 0.00177 -0.00089 0.00457
Cl30 0.00342 0.00206 0.00201
Cl31 0.00084 -0.00024 -0.00182
Cl32 -0.00770 0.00462 -0.00990
V1 0.00019 -0.00035 -0.00765
V2 -0.00137 0.00470 -0.00697
V3 -0.00002 0.00405 -0.00857
V4 0.00068 -0.00063 0.00246
Mn1 -0.00055 0.01771 0.00506
Mn2 -0.00011 -0.00086 -0.00008
Mn3 -0.00121 -0.00732 0.00229
Mn4 -0.01008 -0.00002 -0.01447
Fe1 -0.02108 -0.02032 0.14270
Fe2 -0.02104 0.00210 -0.02478
Fe3 -0.00002 0.00216 0.00493
Fe4 -0.00352 -0.00409 -0.00719

Fe2 moved by 0.01500 0.00008 0.00005
Cl1 0.04753 0.00361 0.00896
Cl2 0.00272 -0.00160 -0.00149
Cl3 -0.00050 -0.00083 0.00024
Cl4 0.00146 0.00029 -0.00104
Cl5 0.00987 -0.00527 0.00195
Cl6 -0.00197 -0.00134 -0.00055
Cl7 0.02672 0.00332 -0.01272
Cl8 -0.00092 0.00021 0.00036
Cl9 0.02211 0.00167 -0.02864
Cl10 0.00863 -0.00623 -0.00473
Cl11 -0.00104 0.00046 -0.00078
Cl12 0.00154 -0.00009 -0.00060
Cl13 0.00232 -0.00102 0.00131
Cl14 0.00050 -0.00224 -0.00056
Cl15 0.00228 -0.00006 -0.00113
Cl16 -0.00092 0.00059 0.00013
Cl17 -0.00083 -0.00027 0.00057
Cl18 0.00135 -0.00085 -0.00006
Cl19 -0.00099 -0.00064 0.00020
Cl20 0.00127 -0.00123 -0.00085
Cl21 -0.00064 -0.00131 -0.00101
Cl22 -0.00091 -0.00051 -0.00295
Cl23 0.00069 -0.00034 -0.00005
Cl24 0.00092 0.00230 -0.00070
Cl25 -0.00077 -0.00221 0.00109
Cl26 0.00071 -0.00353 0.00105
Cl27 -0.00115 0.00110 -0.00081
Cl28 0.00188 -0.00010 0.00018
Cl29 -0.00027 -0.00171 -0.00193
Cl30 0.04825 -0.01260 0.01999
Cl31 0.00060 -0.00089 -0.00054
Cl32 -0.00075 0.00058 -0.00190
V1 -0.00010 0.00312 0.00035
V2 -0.00520 0.01328 0.00440
V3 0.00043 0.00107 0.00241
V4 0.00034 0.00290 -0.00079
Mn1 -0.00055 -0.00033 0.00063
Mn2 0.00022 -0.00015 0.00084
Mn3 0.00106 0.00138 0.00061
Mn4 -0.00117 -0.00185 0.00146
Fe1 -0.02563 -0.00535 0.01519
Fe2 -0.13403 -0.01064 -0.00222
Fe3 -0.00029 0.00071 -0.00005
Fe4 -0.00480 0.02662 0.00418

Fe2 moved by -0.01500 -0.00008 -0.00005
Cl1 -0.04670 -0.00315 -0.00634
Cl2 -0.00038 0.00027 0.00124
Cl3 -0.00156 -0.00019 -0.00010
Cl4 0.00118 -0.00083 0.00109
Cl5 -0.01182 0.00674 -0.00193
Cl6 -0.00208 0.00188 -0.00135
Cl7 -0.02533 -0.00418 0.01264
Cl8 -0.00096 0.00171 0.00049
Cl9 -0.02392 -0.00053 0.02842
Cl10 -0.00627 0.00521 0.00377
Cl11 -0.00110 0.00115 -0.00035
Cl12 0.00189 -0.00004 0.00052
Cl13 -0.00031 -0.00018 0.00104
Cl14 0.00109 0.00105 0.00116
Cl15 -0.00045 -0.00084 -0.00007
Cl16 -0.00116 0.00065 0.00043
Cl17 -0.00112 0.00030 0.00011
Cl18 0.00068 -0.00034 -0.00019
Cl19 -0.00069 0.00033 0.00112
Cl20 0.00117 0.00012 -0.00043
Cl21 -0.00058 0.00216 0.00048
Cl22 -0.00287 0.00148 0.00231
Cl23 0.00074 0.00018 -0.00100
Cl24 -0.00280 -0.00053 0.00149
Cl25 -0.00113 0.00290 0.00012
Cl26 0.00112 0.00206 -0.00172
Cl27 -0.00142 0.00040 0.00070
Cl28 0.00179 0.00014 0.00070
Cl29 0.00292 0.00081 0.00330
Cl30 -0.04966 0.01135 -0.02256
Cl31 0.00072 -0.00037 -0.00052
Cl32 -0.00096 0.00035 0.00261
V1 0.00161 -0.00027 -0.00022
V2 0.00227 -0.01345 -0.00388
V3 -0.00018 0.00110 -0.00365
V4 0.00064 -0.00245 0.00011
Mn1 0.00084 -0.00015 -0.00094
Mn2 -0.00010 -0.00125 -0.00028
Mn3 -0.00027 -0.00113 -0.00125
Mn4 0.00134 -0.00026 -0.00085
Fe1 0.02538 0.00512 -0.01509
Fe2 0.13451 0.01069 0.00274
Fe3 0.00049 -0.00118 0.00042
Fe4 0.00345 -0.02682 -0.00430

Fe2 moved by -0.00144 0.01493 -0.00003
Cl1 -0.00479 0.00479 -0.00139
Cl2 0.00093 0.00174 0.00051
Cl3 -0.00063 0.00041 0.00113
Cl4 0.00114 0.00148 0.00005
Cl5 -0.02077 0.05072 -0.00019
Cl6 -0.00344 -0.00049 0.00379
Cl7 0.00440 0.00533 -0.00408
Cl8 -0.00049 0.00053 -0.00035
Cl9 0.00395 0.01037 -0.00814
Cl10 -0.01333 0.04321 0.01916
Cl11 -0.00135 0.00026 0.00028
Cl12 0.00133 -0.00041 -0.00064
Cl13 0.00107 -0.00184 0.00642
Cl14 -0.00114 -0.00576 -0.00078
Cl15 0.00087 -0.00012 0.00027
Cl16 -0.00129 -0.00004 0.00001
Cl17 -0.00086 -0.00082 0.00047
Cl18 0.00088 -0.00175 -0.00053
Cl19 -0.00120 -0.00126 0.00003
Cl20 0.00120 -0.00231 -0.00024
Cl21 -0.00389 -0.00367 -0.00028
Cl22 -0.00348 0.00112 -0.00400
Cl23 -0.00036 -0.00070 -0.00051
Cl24 -0.00148 0.00150 0.00173
Cl25 -0.00356 -0.00474 0.00142
Cl26 -0.00121 -0.00446 0.00035
Cl27 -0.00118 0.00123 -0.00043
Cl28 0.00226 0.00038 0.00144
Cl29 -0.00052 0.00042 -0.00196
Cl30 -0.00341 0.01118 -0.00075
Cl31 0.00071 -0.00114 -0.00082
Cl32 -0.00060 0.00123 0.00126
V1 0.00118 0.00349 -0.00491
V2 0.01445 0.01467 -0.02498
V3 0.00161 -0.00019 0.00275
V4 0.00396 0.01039 -0.00210
Mn1 0.00101 0.00065 -0.00091
Mn2 0.00065 0.00063 0.00052
Mn3 0.00028 -0.00071 -0.00041
Mn4 -0.00069 -0.00251 -0.00092
Fe1 -0.00232 -0.00445 -0.00547
Fe2 0.00299 -0.13198 0.00547
Fe3 0.00076 0.00226 0.00153
Fe4 0.02633 0.00139 0.01615

Fe2 moved by 0.00144 -0.01493 0.00003
Cl1 0.00228 -0.00433 0.00188
Cl2 0.00140 -0.00301 -0.00071
Cl3 -0.00143 -0.00141 -0.00098
Cl4 0.00150 -0.00203 -0.00001
Cl5 0.01956 -0.05461 -0.00079
Cl6 -0.00063 0.00103 -0.00565
Cl7 -0.00259 -0.00593 0.00297
Cl8 -0.00138 0.00140 0.00119
Cl9 -0.00621 -0.00972 0.00934
Cl10 0.01489 -0.03950 -0.01929
Cl11 -0.00080 0.00135 -0.00140
Cl12 0.00210 0.00027 0.00057
Cl13 0.00092 0.00064 -0.00398
Cl14 0.00270 0.00457 0.00132
Cl15 0.00096 -0.00080 -0.00145
Cl16 -0.00080 0.00128 0.00053
Cl17 -0.00108 0.00085 0.00019
Cl18 0.00114 0.00054 0.00027
Cl19 -0.00049 0.00095 0.00128
Cl20 0.00124 0.00120 -0.00104
Cl21 0.00262 0.00447 -0.00019
Cl22 -0.00027 -0.00019 0.00337
Cl23 0.00177 0.00052 -0.00056
Cl24 -0.00040 0.00019 -0.00093
Cl25 0.00166 0.00539 -0.00022
Cl26 0.00307 0.00294 -0.00102
Cl27 -0.00139 0.00026 0.00033
Cl28 0.00141 -0.00034 -0.00055
Cl29 0.00318 -0.00133 0.00335
Cl30 0.00608 -0.01236 0.00057
Cl31 0.00061 -0.00012 -0.00025
Cl32 -0.00111 -0.00029 -0.00053
V1 0.00032 -0.00060 0.00500
V2 -0.01712 -0.01475 0.02515
V3 -0.00136 0.00240 -0.00400
V4 -0.00294 -0.00991 0.00139
Mn1 -0.00071 -0.00111 0.00060
Mn2 -0.00053 -0.00203 0.00004
Mn3 0.00050 0.00094 -0.00023
Mn4 0.00086 0.00039 0.00151
Fe1 0.00217 0.00430 0.00534
Fe2 -0.00310 0.13246 -0.00493
Fe3 -0.00055 -0.00273 -0.00112
Fe4 -0.02809 -0.00122 -0.01639

Fe2 moved by -0.00324 -0.00209 0.01450
Cl1 0.01031 -0.00067 0.01467
Cl2 -0.00110 -0.00450 -0.00300
Cl3 -0.00197 -0.00062 -0.00206
Cl4 0.00216 -0.00038 -0.00243
Cl5 -0.00119 0.00214 0.00604
Cl6 -0.00249 0.00178 -0.00321
Cl7 -0.03352 -0.00886 0.03593
Cl8 -0.00120 -0.00161 0.00048
Cl9 -0.03363 -0.00159 0.05707
Cl10 -0.00284 0.00066 0.00907
Cl11 -0.00101 0.00096 -0.00315
Cl12 0.00138 0.00026 -0.00213
Cl13 0.00057 0.00087 -0.00180
Cl14 0.00120 0.00226 0.00206
Cl15 0.00018 0.00137 -0.00585
Cl16 -0.00105 0.00104 -0.00064
Cl17 -0.00066 -0.00027 0.00294
Cl18 0.00115 0.00132 0.00010
Cl19 -0.00116 -0.00104 -0.00052
Cl20 0.00146 0.00013 -0.00204
Cl21 0.00102 0.00302 0.00148
Cl22 -0.00310 0.00016 -0.00104
Cl23 0.00094 -0.00030 0.00198
Cl24 -0.00186 0.00557 -0.00158
Cl25 -0.00124 -0.00064 0.00167
Cl26 -0.00040 -0.00107 0.00199
Cl27 -0.00134 0.00153 -0.00319
Cl28 0.00098 -0.00023 -0.00256
Cl29 0.00216 -0.00059 -0.00097
Cl30 0.01301 -0.00445 0.01151
Cl31 0.00036 -0.00108 -0.00169
Cl32 -0.00245 -0.00010 -0.00386
V1 0.00125 -0.00034 0.00766
V2 0.00091 -0.02423 -0.00592
V3 0.00010 0.00206 0.00574
V4 -0.00027 -0.00180 -0.00533
Mn1 -0.00035 -0.00376 0.00457
Mn2 0.00053 -0.00060 0.00357
Mn3 0.00246 0.00279 0.00415
Mn4 0.00138 -0.00205 0.00801
Fe1 0.02105 -0.00246 0.02475
Fe2 0.02788 0.02508 -0.14766
Fe3 -0.00019 0.00054 -0.00239
Fe4 0.00051 0.00974 -0.00246

Fe2 moved by 0.00324 0.00209 -0.01450
Cl1 -0.01221 0.00111 -0.01405
Cl2 0.00340 0.00319 0.00278
Cl3 -0.00009 -0.00041 0.00222
Cl4 0.00047 -0.00015 0.00247
Cl5 -0.00072 -0.00062 -0.00597
Cl6 -0.00156 -0.00127 0.00130
Cl7 0.03282 0.00738 -0.03302
Cl8 -0.00068 0.00350 0.00037
Cl9 0.03450 0.00368 -0.06034
Cl10 0.00513 -0.00175 -0.01011
Cl11 -0.00113 0.00065 0.00202
Cl12 0.00204 -0.00039 0.00204
Cl13 0.00146 -0.00207 0.00417
Cl14 0.00037 -0.00348 -0.00148
Cl15 0.00164 -0.00228 0.00466
Cl16 -0.00104 0.00021 0.00120
Cl17 -0.00130 0.00029 -0.00225
Cl18 0.00087 -0.00250 -0.00035
Cl19 -0.00053 0.00073 0.00183
Cl20 0.00098 -0.00125 0.00075
Cl21 -0.00228 -0.00222 -0.00203
Cl22 -0.00065 0.00080 0.00035
Cl23 0.00049 0.00013 -0.00302
Cl24 -0.00005 -0.00382 0.00238
Cl25 -0.00067 0.00128 -0.00048
Cl26 0.00223 -0.00044 -0.00265
Cl27 -0.00123 -0.00002 0.00307
Cl28 0.00269 0.00026 0.00343
Cl29 0.00047 -0.00031 0.00231
Cl30 -0.01077 0.00328 -0.01170
Cl31 0.00096 -0.00018 0.00062
Cl32 0.00074 0.00103 0.00455
V1 0.00025 0.00324 -0.00753
V2 -0.00381 0.02431 0.00656
V3 0.00015 0.00011 -0.00695
V4 0.00126 0.00230 0.00462
Mn1 0.00064 0.00327 -0.00488
Mn2 -0.00040 -0.00080 -0.00300
Mn3 -0.00167 -0.00253 -0.00479
Mn4 -0.00122 -0.00007 -0.00739
Fe1 -0.02086 0.00223 -0.02446
Fe2 -0.02920 -0.02578 0.14747
Fe3 0.00039 -0.00100 0.00274
Fe4 -0.00191 -0.00960 0.00250

Fe3 moved by 0.01500 0.00008 0.00005
Cl1 -0.00089 0.00009 0.00071
Cl2 0.00143 -0.00134 -0.00046
Cl3 -0.00101 -0.00082 -0.00015
Cl4 0.00135 -0.00066 -0.00002
Cl5 -0.00055 0.00029 0.00005
Cl6 -0.00208 0.00017 -0.00135
Cl7 0.00093 -0.00052 -0.00036
Cl8 0.00659 -0.00675 -0.00317
Cl9 -0.00108 0.00009 0.00061
Cl10 0.00104 -0.00089 -0.00049
Cl11 0.00078 0.00114 -0.00116
Cl12 0.00314 -0.00105 -0.00204
Cl13 0.00098 -0.00069 0.00084
Cl14 0.00107 -0.00076 -0.00233
Cl15 0.00129 -0.00051 -0.00028
Cl16 0.03011 -0.00513 0.00531
Cl17 0.02907 0.00665 -0.02028
Cl18 0.01063 -0.00792 0.00041
Cl19 -0.00192 -0.00063 -0.00156
Cl20 0.00181 -0.00104 0.00002
Cl21 -0.00013 -0.00054 -0.00110
Cl22 -0.00198 0.00063 -0.00102
Cl23 0.05383 0.00283 0.01126
Cl24 -0.00084 -0.00056 0.00127
Cl25 0.00140 0.00094 -0.00013
Cl26 0.00225 0.00009 -0.00129
Cl27 -0.00211 -0.00028 -0.00115
Cl28 0.00187 -0.00084 0.00073
Cl29 0.00136 -0.00048 0.00009
Cl30 0.00123 -0.00044 -0.00022
Cl31 0.01767 -0.00152 -0.00990
Cl32 -0.00055 0.00061 0.00004
V1 0.00011 0.00239 0.00109
V2 -0.00064 0.00154 0.00139
V3 0.00039 0.00222 0.00099
V4 -0.02386 -0.00508 0.01450
Mn1 -0.00232 0.01433 0.00158
Mn2 -0.01167 -0.00402 0.00843
Mn3 -0.00251 0.00731 0.00194
Mn4 -0.00012 -0.00011 0.00057
Fe1 -0.00104 0.00047 -0.00002
Fe2 -0.00046 0.00064 -0.00035
Fe3 -0.11291 0.00050 -0.00410
Fe4 -0.00165 -0.00034 0.00108

Fe3 moved by -0.01500 -0.00008 -0.00005
Cl1 -0.00120 0.00033 -0.00001
Cl2 0.00088 0.00005 0.00025
Cl3 -0.00105 -0.00019 0.00029
Cl4 0.00128 0.00011 0.00007
Cl5 -0.00124 0.00073 -0.00010
Cl6 -0.00197 0.00034 -0.00053
Cl7 0.00067 -0.00019 -0.00043
Cl8 -0.00867 0.00916 0.00412
Cl9 -0.00103 0.00072 0.00032
Cl10 0.00115 0.00022 -0.00040
Cl11 -0.00291 0.00050 0.00004
Cl12 0.00029 0.00089 0.00193
Cl13 0.00104 -0.00048 0.00153
Cl14 0.00050 -0.00044 0.00292
Cl15 0.00054 -0.00039 -0.00092
Cl16 -0.02996 0.00638 -0.00331
Cl17 -0.03085 -0.00642 0.02003
Cl18 -0.00841 0.00622 -0.00075
Cl19 0.00021 0.00031 0.00285
Cl20 0.00064 -0.00006 -0.00131
Cl21 -0.00113 0.00139 0.00057
Cl22 -0.00179 0.00031 0.00036
Cl23 -0.05578 -0.00299 -0.01456
Cl24 -0.00104 0.00225 -0.00046
Cl25 -0.00331 -0.00028 0.00133
Cl26 -0.00041 -0.00162 0.00063
Cl27 -0.00047 0.00178 0.00104
Cl28 0.00180 0.00087 0.00016
Cl29 0.00130 -0.00043 0.00127
Cl30 0.00095 -0.00069 -0.00019
Cl31 -0.01645 0.00011 0.00937
Cl32 -0.00117 0.00031 0.00066
V1 0.00138 0.00047 -0.00097
V2 -0.00219 -0.00165 -0.00094
V3 -0.00012 -0.00004 -0.00222
V4 0.02497 0.00558 -0.01517
Mn1 0.00251 -0.01475 -0.00190
Mn2 0.01173 0.00261 -0.00785
Mn3 0.00336 -0.00699 -0.00264
Mn4 0.00030 -0.00200 0.00003
Fe1 0.00093 -0.00066 0.00006
Fe2 0.00031 -0.00064 0.00025
Fe3 0.11422 -0.00113 0.00573
Fe4 0.00017 0.00042 -0.00116

Fe3 moved by -0.00144 0.01493 -0.00003
Cl1 -0.00209 -0.00056 0.00030
Cl2 -0.00111 -0.00667 -0.00066
Cl3 -0.00116 -0.00175 -0.00010
Cl4 0.00128 -0.00107 -0.00021
Cl5 -0.00120 -0.00057 -0.00049
Cl6 -0.00190 0.00007 -0.00082
Cl7 0.00122 -0.00144 -0.00015
Cl8 -0.01509 0.06281 0.01809
Cl9 -0.00094 -0.00012 0.00036
Cl10 0.00133 -0.00051 -0.00109
Cl11 -0.00058 0.00066 0.00362
Cl12 0.00071 0.00236 -0.00302
Cl13 0.00065 -0.00054 0.00138
Cl14 0.00112 -0.00083 0.00198
Cl15 -0.00121 -0.00432 -0.00092
Cl16 -0.00445 0.01129 -0.00135
Cl17 0.00404 0.00567 -0.00576
Cl18 -0.01716 0.06611 0.00704
Cl19 -0.00105 0.00152 0.00119
Cl20 0.00105 -0.00002 0.00010
Cl21 -0.00132 0.00199 -0.00100
Cl22 -0.00222 0.00031 -0.00019
Cl23 -0.00406 0.00457 -0.00290
Cl24 -0.00270 -0.00541 0.00127
Cl25 -0.00149 -0.00060 0.00072
Cl26 0.00018 -0.00116 0.00184
Cl27 -0.00103 0.00099 -0.00130
Cl28 0.00152 -0.00096 0.00128
Cl29 0.00127 -0.00050 0.00069
Cl30 0.00065 -0.00168 -0.00053
Cl31 0.00385 0.00813 -0.00244
Cl32 -0.00187 -0.00452 0.00111
V1 0.00184 0.00269 -0.00238
V2 -0.00051 -0.00106 0.00069
V3 0.00114 -0.00023 0.00100
V4 -0.00180 -0.00123 -0.00567
Mn1 0.01808 0.00063 0.01123
Mn2 -0.00236 -0.00558 -0.00288
Mn3 0.01095 0.01066 -0.01820
Mn4 0.00124 0.00184 0.00074
Fe1 0.00045 0.01356 -0.00039
Fe2 0.00089 0.00252 0.00132
Fe3 0.01264 -0.15903 -0.00204
Fe4 0.00118 0.00199 -0.00149

Fe3 moved by 0.00144 -0.01493 0.00003
Cl1 0.00002 0.00098 0.00042
Cl2 0.00346 0.00538 0.00044
Cl3 -0.00091 0.00073 0.00024
Cl4 0.00136 0.00054 0.00025
Cl5 -0.00059 0.00161 0.00046
Cl6 -0.00215 0.00044 -0.00106
Cl7 0.00036 0.00073 -0.00062
Cl8 0.01403 -0.06678 -0.01817
Cl9 -0.00117 0.00092 0.00058
Cl10 0.00085 -0.00018 0.00022
Cl11 -0.00156 0.00092 -0.00479
Cl12 0.00270 -0.00245 0.00290
Cl13 0.00137 -0.00065 0.00099
Cl14 0.00037 -0.00041 -0.00146
Cl15 0.00302 0.00339 -0.00030
Cl16 0.00205 -0.00996 0.00177
Cl17 -0.00626 -0.00584 0.00677
Cl18 0.01852 -0.06179 -0.00591
Cl19 -0.00063 -0.00181 0.00014
Cl20 0.00139 -0.00111 -0.00138
Cl21 0.00009 -0.00114 0.00047
Cl22 -0.00156 0.00064 -0.00047
Cl23 0.00597 -0.00481 0.00207
Cl24 0.00079 0.00713 -0.00044
Cl25 -0.00037 0.00134 0.00038
Cl26 0.00165 -0.00039 -0.00249
Cl27 -0.00153 0.00053 0.00115
Cl28 0.00214 0.00098 -0.00042
Cl29 0.00139 -0.00039 0.00068
Cl30 0.00153 0.00056 0.00012
Cl31 -0.00239 -0.00936 0.00118
Cl32 0.00017 0.00549 -0.00043
V1 -0.00036 0.00022 0.00254
V2 -0.00234 0.00102 -0.00026
V3 -0.00087 0.00236 -0.00221
V4 0.00288 0.00167 0.00534
Mn1 -0.01768 -0.00119 -0.01146
Mn2 0.00246 0.00421 0.00334
Mn3 -0.01024 -0.01039 0.01772
Mn4 -0.00106 -0.00395 -0.00009
Fe1 -0.00057 -0.01377 0.00040
Fe2 -0.00104 -0.00253 -0.00149
Fe3 -0.01269 0.15913 0.00150
Fe4 -0.00262 -0.00200 0.00135

Fe3 moved by -0.00324 -0.00209 0.01450
Cl1 -0.00089 -0.00001 0.00259
Cl2 0.00242 0.00243 0.00214
Cl3 -0.00127 -0.00033 -0.00066
Cl4 0.00155 -0.00074 -0.00138
Cl5 -0.00113 0.00191 -0.00010
Cl6 -0.00271 0.00056 -0.00440
Cl7 0.00106 -0.00045 0.00188
Cl8 -0.00443 0.00085 0.01073
Cl9 -0.00088 -0.00036 0.00012
Cl10 0.00109 -0.00219 -0.00109
Cl11 -0.00205 0.00442 -0.00353
Cl12 -0.00012 -0.00256 -0.00228
Cl13 0.00058 -0.00001 -0.00248
Cl14 -0.00229 -0.00263 -0.00251
Cl15 0.00074 -0.00083 0.00078
Cl16 0.00646 -0.00351 0.01100
Cl17 -0.03914 -0.01166 0.04620
Cl18 -0.00046 0.00521 0.00758
Cl19 -0.00075 -0.00226 -0.00138
Cl20 0.00163 0.00162 -0.00421
Cl21 -0.00317 -0.00225 -0.00248
Cl22 -0.00206 0.00119 -0.00365
Cl23 0.01261 -0.00157 0.01481
Cl24 -0.00195 0.00107 0.00258
Cl25 -0.00023 0.00388 -0.00410
Cl26 0.00107 0.00316 -0.00272
Cl27 -0.00087 -0.00054 -0.00142
Cl28 0.00171 0.00229 -0.00133
Cl29 0.00095 0.00014 -0.00330
Cl30 0.00100 0.00005 -0.00029
Cl31 -0.02324 0.00122 0.02965
Cl32 -0.00068 0.00084 0.00179
V1 0.00097 -0.00138 0.00772
V2 0.00117 0.00305 0.00695
V3 0.00070 0.00298 0.00720
V4 0.02018 -0.00235 0.02380
Mn1 0.00172 0.00716 -0.00303
Mn2 0.01035 -0.00162 0.01513
Mn3 0.00120 -0.01782 -0.00603
Mn4 0.00021 -0.00100 0.00050
Fe1 0.00000 -0.00259 -0.00474
Fe2 -0.00035 0.00076 -0.00260
Fe3 0.01979 0.01911 -0.14022
Fe4 -0.00052 -0.00521 0.00675

Fe3 moved by 0.00324 0.00209 -0.01450
Cl1 -0.00120 0.00043 -0.00191
Cl2 -0.00007 -0.00371 -0.00233
Cl3 -0.00079 -0.00067 0.00081
Cl4 0.00108 0.00020 0.00143
Cl5 -0.00067 -0.00091 0.00005
Cl6 -0.00134 -0.00004 0.00251
Cl7 0.00054 -0.00025 -0.00268
Cl8 0.00244 0.00167 -0.00975
Cl9 -0.00124 0.00117 0.00080
Cl10 0.00110 0.00154 0.00020
Cl11 -0.00011 -0.00278 0.00241
Cl12 0.00352 0.00240 0.00222
Cl13 0.00143 -0.00117 0.00485
Cl14 0.00386 0.00144 0.00310
Cl15 0.00109 -0.00006 -0.00196
Cl16 -0.00843 0.00477 -0.01047
Cl17 0.03988 0.01274 -0.04996
Cl18 0.00261 -0.00691 -0.00804
Cl19 -0.00094 0.00194 0.00270
Cl20 0.00082 -0.00272 0.00292
Cl21 0.00194 0.00310 0.00194
Cl22 -0.00171 -0.00025 0.00299
Cl23 -0.01130 0.00141 -0.01578
Cl24 0.00007 0.00067 -0.00178
Cl25 -0.00166 -0.00320 0.00528
Cl26 0.00079 -0.00468 0.00206
Cl27 -0.00168 0.00203 0.00132
Cl28 0.00196 -0.00224 0.00220
Cl29 0.00171 -0.00104 0.00467
Cl30 0.00118 -0.00118 -0.00012
Cl31 0.02279 -0.00322 -0.02770
Cl32 -0.00104 0.00009 -0.00108
V1 0.00052 0.00422 -0.00759
V2 -0.00400 -0.00316 -0.00649
V3 -0.00044 -0.00080 -0.00843
V4 -0.01941 0.00284 -0.02466
Mn1 -0.00149 -0.00770 0.00262
Mn2 -0.01012 0.00023 -0.01451
Mn3 -0.00038 0.01800 0.00527
Mn4 -0.00004 -0.00112 0.00009
Fe1 -0.00011 0.00237 0.00478
Fe2 0.00020 -0.00077 0.00252
Fe3 -0.02043 -0.01995 0.14235
Fe4 -0.00096 0.00529 -0.00684

Fe4 moved by 0.01500 0.00008 0.00005
Cl1 -0.00285 -0.00117 -0.00227
Cl2 0.00096 -0.00123 -0.00059
Cl3 -0.00068 -0.00079 0.00011
Cl4 0.00234 0.00192 -0.00245
Cl5 0.04838 -0.01184 0.02209
Cl6 -0.00210 -0.00004 -0.00056
Cl7 0.00146 -0.00132 -0.00309
Cl8 -0.00085 0.00030 0.00026
Cl9 -0.00120 -0.00244 0.00178
Cl10 0.00134 -0.00290 0.00001
Cl11 -0.00119 0.00050 -0.00069
Cl12 0.00060 -0.00050 -0.00171
Cl13 0.00114 -0.00089 0.00164
Cl14 0.00061 -0.00258 -0.00021
Cl15 0.00111 -0.00007 -0.00120
Cl16 -0.00081 0.00047 -0.00002
Cl17 0.00027 -0.00068 0.00063
Cl18 0.00152 -0.00094 0.00006
Cl19 0.00075 0.00003 -0.00233
Cl20 0.00107 -0.00148 -0.00040
Cl21 -0.00087 -0.00123 -0.00135
Cl22 0.02500 0.00511 -0.01817
Cl23 0.00074 -0.00148 -0.00007
Cl24 -0.00078 0.00137 -0.00063
Cl25 0.00623 -0.00466 -0.00360
Cl26 0.02294 -0.00031 -0.02682
Cl27 0.00128 0.00121 -0.00077
Cl28 0.00198 0.00003 0.00028
Cl29 0.04363 0.00322 0.00392
Cl30 0.01217 -0.00727 0.00148
Cl31 0.00060 -0.00099 -0.00087
Cl32 -0.00104 0.00038 -0.00027
V1 0.00051 0.00248 -0.00029
V2 -0.00164 0.00266 -0.00033
V3 -0.02215 -0.00587 0.01736
V4 -0.00301 0.01427 0.00356
Mn1 -0.00144 -0.00123 0.00128
Mn2 0.00041 0.00083 0.00139
Mn3 0.00067 0.00079 0.00024
Mn4 -0.00031 -0.00111 0.00144
Fe1 0.00059 0.00007 0.00311
Fe2 -0.00426 0.02714 0.00424
Fe3 -0.00082 0.00160 0.00045
Fe4 -0.13230 -0.01132 0.00333

Fe4 moved by -0.01500 -0.00008 -0.00005
Cl1 0.00078 0.00158 0.00297
Cl2 0.00137 -0.00007 0.00038
Cl3 -0.00136 -0.00024 0.00005
Cl4 0.00034 -0.00249 0.00272
Cl5 -0.04672 0.01298 -0.01999
Cl6 -0.00198 0.00055 -0.00133
Cl7 0.00014 0.00059 0.00227
Cl8 -0.00103 0.00162 0.00059
Cl9 -0.00090 0.00320 -0.00086
Cl10 0.00085 0.00221 -0.00092
Cl11 -0.00095 0.00112 -0.00042
Cl12 0.00311 0.00049 0.00176
Cl13 0.00088 -0.00028 0.00070
Cl14 0.00092 0.00134 0.00081
Cl15 0.00067 -0.00084 -0.00004
Cl16 -0.00131 0.00078 0.00060
Cl17 -0.00222 0.00069 0.00008
Cl18 0.00052 -0.00024 -0.00028
Cl19 -0.00255 -0.00074 0.00384
Cl20 0.00139 0.00044 -0.00092
Cl21 -0.00039 0.00208 0.00078
Cl22 -0.02900 -0.00398 0.01632
Cl23 0.00067 0.00129 -0.00096
Cl24 -0.00112 0.00037 0.00143
Cl25 -0.00825 0.00567 0.00485
Cl26 -0.02138 -0.00156 0.02728
Cl27 -0.00398 0.00039 0.00045
Cl28 0.00171 0.00001 0.00061
Cl29 -0.04366 -0.00429 -0.00378
Cl30 -0.00979 0.00569 -0.00197
Cl31 0.00074 -0.00026 -0.00017
Cl32 -0.00067 0.00057 0.00097
V1 0.00099 0.00038 0.00045
V2 -0.00117 -0.00272 0.00078
V3 0.02292 0.00858 -0.01897
V4 0.00410 -0.01365 -0.00433
Mn1 0.00186 0.00079 -0.00168
Mn2 -0.00019 -0.00238 -0.00089
Mn3 0.00011 -0.00054 -0.00089
Mn4 0.00043 -0.00111 -0.00088
Fe1 -0.00069 -0.00028 -0.00307
Fe2 0.00399 -0.02688 -0.00430
Fe3 0.00102 -0.00205 -0.00011
Fe4 0.12978 0.01123 -0.00397

Fe4 moved by -0.00144 0.01493 -0.00003
Cl1 -0.00278 0.00120 -0.00249
Cl2 0.00081 -0.00193 -0.00082
Cl3 -0.00115 -0.00174 -0.00029
Cl4 0.00085 0.00044 0.00130
Cl5 -0.00595 0.01226 -0.00103
Cl6 -0.00317 -0.00053 -0.00092
Cl7 -0.00076 0.00026 -0.00389
Cl8 -0.00098 -0.00089 0.00084
Cl9 -0.00312 -0.00318 0.00112
Cl10 -0.00156 -0.00545 0.00032
Cl11 -0.00107 0.00024 -0.00088
Cl12 0.00200 0.00047 0.00082
Cl13 0.00115 -0.00139 0.00143
Cl14 -0.00250 -0.00463 0.00016
Cl15 0.00102 0.00004 -0.00101
Cl16 -0.00069 0.00092 0.00128
Cl17 -0.00051 -0.00120 0.00516
Cl18 0.00146 0.00061 0.00090
Cl19 -0.00114 0.00215 0.00122
Cl20 0.00167 -0.00100 -0.00133
Cl21 -0.00249 -0.00467 -0.00116
Cl22 0.00207 0.00697 -0.00518
Cl23 -0.00025 -0.00082 0.00426
Cl24 -0.00115 0.00275 0.00034
Cl25 -0.01411 0.03828 0.01938
Cl26 0.00588 0.00875 -0.00878
Cl27 -0.00142 0.00124 0.00074
Cl28 0.00166 -0.00063 0.00019
Cl29 -0.00221 0.00429 -0.00054
Cl30 -0.01949 0.05319 0.00087
Cl31 0.00052 -0.00121 0.00039
Cl32 -0.00132 0.00014 -0.00047
V1 0.00126 0.00416 0.00127
V2 0.00186 0.00987 -0.00158
V3 -0.00150 -0.00350 -0.00536
V4 0.01600 0.01503 -0.02485
Mn1 -0.00078 -0.00181 -0.00126
Mn2 -0.00010 -0.00151 0.00023
Mn3 0.00118 0.00165 -0.00010
Mn4 0.00097 -0.00024 -0.00038
Fe1 0.00161 -0.00149 0.00415
Fe2 0.02699 0.00123 0.01607
Fe3 -0.00018 0.00153 -0.00504
Fe4 0.00140 -0.12982 0.00489

Fe4 moved by 0.00144 -0.01493 0.00003
Cl1 0.00070 -0.00078 0.00317
Cl2 0.00152 0.00063 0.00061
Cl3 -0.00091 0.00074 0.00044
Cl4 0.00178 -0.00094 -0.00124
Cl5 0.00367 -0.01117 0.00074
Cl6 -0.00087 0.00106 -0.00095
Cl7 0.00232 -0.00096 0.00307
Cl8 -0.00090 0.00281 0.00001
Cl9 0.00099 0.00400 -0.00021
Cl10 0.00376 0.00480 -0.00122
Cl11 -0.00108 0.00137 -0.00024
Cl12 0.00142 -0.00061 -0.00093
Cl13 0.00086 0.00020 0.00095
Cl14 0.00409 0.00350 0.00037
Cl15 0.00081 -0.00093 -0.00020
Cl16 -0.00140 0.00032 -0.00074
Cl17 -0.00141 0.00127 -0.00455
Cl18 0.00056 -0.00182 -0.00116
Cl19 -0.00055 -0.00251 0.00009
Cl20 0.00076 -0.00012 0.00007
Cl21 0.00123 0.00551 0.00067
Cl22 -0.00611 -0.00617 0.00492
Cl23 0.00169 0.00062 -0.00535
Cl24 -0.00075 -0.00100 0.00047
Cl25 0.01279 -0.04192 -0.01892
Cl26 -0.00389 -0.01008 0.00782
Cl27 -0.00115 0.00028 -0.00088
Cl28 0.00201 0.00067 0.00069
Cl29 0.00528 -0.00525 0.00210
Cl30 0.02106 -0.04951 -0.00028
Cl31 0.00080 -0.00005 -0.00146
Cl32 -0.00039 0.00079 0.00116
V1 0.00023 -0.00130 -0.00117
V2 -0.00471 -0.00999 0.00206
V3 0.00180 0.00564 0.00428
V4 -0.01519 -0.01463 0.02443
Mn1 0.00109 0.00133 0.00097
Mn2 0.00023 0.00013 0.00035
Mn3 -0.00039 -0.00140 -0.00054
Mn4 -0.00080 -0.00190 0.00099
Fe1 -0.00171 0.00126 -0.00409
Fe2 -0.02686 -0.00132 -0.01603
Fe3 0.00039 -0.00202 0.00546
Fe4 -0.00280 0.12946 -0.00573

Fe4 moved by -0.00324 -0.00209 0.01450
Cl1 -0.00031 -0.00002 -0.00107
Cl2 0.00077 -0.00137 -0.00131
Cl3 -0.00091 0.00112 0.00021
Cl4 0.00107 0.00409 -0.00124
Cl5 0.01196 -0.00349 0.01214
Cl6 -0.00197 0.00008 0.00149
Cl7 -0.00040 -0.00051 -0.00122
Cl8 -0.00080 0.00155 -0.00087
Cl9 -0.00240 0.00024 0.00282
Cl10 0.00082 -0.00132 0.00055
Cl11 -0.00141 0.00044 -0.00171
Cl12 0.00063 -0.00040 -0.00431
Cl13 0.00125 -0.00087 0.00378
Cl14 0.00249 0.00241 0.00158
Cl15 0.00078 0.00021 -0.00376
Cl16 -0.00202 0.00052 -0.00270
Cl17 -0.00141 0.00197 -0.00234
Cl18 -0.00002 -0.00065 -0.00219
Cl19 -0.00303 -0.00457 -0.00150
Cl20 0.00115 -0.00298 -0.00096
Cl21 -0.00032 0.00323 0.00168
Cl22 -0.03874 -0.00944 0.04471
Cl23 -0.00001 0.00096 -0.00303
Cl24 -0.00022 0.00068 -0.00194
Cl25 -0.00496 0.00150 0.01035
Cl26 -0.03311 -0.00305 0.05693
Cl27 -0.00228 0.00268 -0.00520
Cl28 0.00193 0.00044 -0.00057
Cl29 0.01246 -0.00132 0.01363
Cl30 0.00076 0.00161 0.00592
Cl31 0.00069 -0.00045 -0.00321
Cl32 -0.00134 0.00068 -0.00181
V1 0.00065 0.00234 -0.00223
V2 -0.00224 -0.00230 -0.00443
V3 0.01714 -0.00005 0.01960
V4 0.00265 -0.02476 -0.00651
Mn1 0.00163 -0.00106 0.00717
Mn2 0.00221 0.00157 0.00499
Mn3 0.00078 0.00027 0.00285
Mn4 -0.00033 -0.00457 0.00515
Fe1 0.00056 0.00081 0.00620
Fe2 0.00110 0.00979 -0.00257
Fe3 0.00141 -0.00217 0.00770
Fe4 0.03335 0.02616 -0.15278

Fe4 moved by 0.00324 0.00209 -0.01450
Cl1 -0.00174 0.00043 0.00180
Cl2 0.00156 0.00006 0.00110
Cl3 -0.00115 -0.00215 -0.00006
Cl4 0.00161 -0.00465 0.00136
Cl5 -0.01378 0.00456 -0.01242
Cl6 -0.00209 0.00043 -0.00339
Cl7 0.00197 -0.00020 0.00046
Cl8 -0.00107 0.00038 0.00172
Cl9 0.00030 0.00056 -0.00191
Cl10 0.00138 0.00067 -0.00145
Cl11 -0.00073 0.00117 0.00059
Cl12 0.00290 0.00030 0.00426
Cl13 0.00077 -0.00031 -0.00143
Cl14 -0.00095 -0.00364 -0.00092
Cl15 0.00104 -0.00112 0.00256
Cl16 -0.00008 0.00073 0.00327
Cl17 -0.00056 -0.00201 0.00304
Cl18 0.00205 -0.00052 0.00195
Cl19 0.00135 0.00414 0.00289
Cl20 0.00130 0.00192 -0.00033
Cl21 -0.00091 -0.00236 -0.00225
Cl22 0.03752 0.01131 -0.04991
Cl23 0.00143 -0.00108 0.00202
Cl24 -0.00167 0.00105 0.00275
Cl25 0.00300 -0.00043 -0.00905
Cl26 0.03206 0.00027 -0.05358
Cl27 -0.00033 -0.00115 0.00502
Cl28 0.00175 -0.00041 0.00146
Cl29 -0.00993 0.00035 -0.01206
Cl30 0.00155 -0.00321 -0.00647
Cl31 0.00064 -0.00080 0.00216
Cl32 -0.00037 0.00025 0.00252
V1 0.00084 0.00051 0.00238
V2 -0.00058 0.00219 0.00488
V3 -0.01702 0.00235 -0.02098
V4 -0.00157 0.02516 0.00565
Mn1 -0.00129 0.00059 -0.00752
Mn2 -0.00207 -0.00302 -0.00445
Mn3 0.00000 -0.00002 -0.00350
Mn4 0.00048 0.00245 -0.00457
Fe1 -0.00066 -0.00101 -0.00620
Fe2 -0.00133 -0.00985 0.00235
Fe3 -0.00122 0.00170 -0.00735
Fe4 -0.03439 -0.02560 0.15359
```

### The stretched cell

Its vectors, as rows in Å, are:

```
 6.8781   0.0123   0.0053
-1.1235  11.1211  -0.0008
-3.0903  -1.9319  13.5948
```

It returned this stress in GPa, positive in tension:

```
 0.2087   0.0022   0.0003
 0.0022   0.2140  -0.0010
 0.0003  -0.0010   0.2141
```

So its pressure is -0.2123 GPa from the relaxed cell's 0.0000, at a volume +1.20% from it. The largest force left on an atom is 3.0 meV/Å. Its displaced cells returned these forces in eV/Å, with the shifts in Å:

```
at rest
Cl1 -0.00093 0.00020 0.00029
Cl2 0.00096 -0.00067 -0.00032
Cl3 -0.00046 0.00187 -0.00018
Cl4 0.00101 -0.00060 -0.00053
Cl5 -0.00078 0.00047 0.00011
Cl6 0.00088 -0.00016 0.00221
Cl7 0.00066 -0.00036 -0.00041
Cl8 -0.00077 0.00083 0.00043
Cl9 -0.00097 0.00043 0.00041
Cl10 0.00063 -0.00039 -0.00041
Cl11 -0.00087 -0.00012 0.00099
Cl12 0.00048 -0.00050 -0.00055
Cl13 0.00100 0.00028 -0.00246
Cl14 0.00005 -0.00109 0.00044
Cl15 0.00080 -0.00047 -0.00056
Cl16 -0.00078 0.00038 0.00026
Cl17 -0.00094 -0.00034 0.00040
Cl18 0.00089 -0.00055 -0.00022
Cl19 -0.00076 0.00142 0.00004
Cl20 0.00128 -0.00037 -0.00122
Cl21 -0.00021 0.00068 -0.00021
Cl22 -0.00033 0.00036 0.00121
Cl23 0.00047 0.00001 -0.00037
Cl24 -0.00082 0.00079 0.00038
Cl25 -0.00090 0.00026 0.00012
Cl26 0.00067 -0.00118 -0.00001
Cl27 -0.00084 0.00026 0.00064
Cl28 -0.00003 -0.00074 -0.00110
Cl29 0.00099 -0.00010 -0.00098
Cl30 0.00079 -0.00038 -0.00015
Cl31 0.00078 -0.00063 -0.00034
Cl32 -0.00055 0.00028 0.00005
V1 -0.00227 -0.00170 0.00111
V2 0.00129 0.00072 -0.00098
V3 -0.00101 -0.00064 0.00038
V4 0.00089 0.00086 0.00016
Mn1 -0.00031 -0.00032 0.00018
Mn2 -0.00009 0.00064 0.00071
Mn3 -0.00059 -0.00010 0.00027
Mn4 -0.00021 0.00045 0.00065
Fe1 -0.00007 0.00005 0.00018
Fe2 0.00007 -0.00012 0.00006
Fe3 -0.00011 0.00014 0.00014
Fe4 0.00097 0.00013 -0.00085

Cl1 moved by 0.01500 0.00003 0.00001
Cl1 -0.10935 -0.00897 0.01456
Cl2 0.00097 -0.00364 -0.00369
Cl3 -0.00031 0.00190 0.00012
Cl4 0.00090 -0.00056 -0.00032
Cl5 0.00244 0.00616 0.00392
Cl6 0.00080 -0.00033 0.00243
Cl7 0.02256 0.00280 -0.00803
Cl8 -0.00063 0.00230 0.00096
Cl9 -0.00294 -0.00067 0.00303
Cl10 0.00406 -0.00754 0.00276
Cl11 -0.00082 -0.00010 0.00127
Cl12 0.00053 -0.00042 -0.00039
Cl13 0.00088 0.00030 -0.00218
Cl14 -0.00030 -0.00128 0.00033
Cl15 0.00107 -0.00002 -0.00136
Cl16 -0.00066 0.00051 0.00046
Cl17 -0.00079 -0.00034 0.00015
Cl18 0.00083 -0.00037 -0.00017
Cl19 -0.00074 0.00153 0.00019
Cl20 0.00127 -0.00035 -0.00112
Cl21 -0.00071 0.00145 -0.00077
Cl22 -0.00023 0.00039 0.00142
Cl23 0.00041 0.00011 -0.00053
Cl24 -0.00155 0.00362 -0.00093
Cl25 -0.00055 0.00071 -0.00017
Cl26 0.00157 -0.00254 -0.00108
Cl27 -0.00096 0.00014 0.00089
Cl28 -0.00010 -0.00060 -0.00079
Cl29 0.00118 0.00015 -0.00054
Cl30 0.00516 0.00072 -0.00030
Cl31 0.00074 -0.00056 -0.00016
Cl32 -0.00119 -0.00023 0.00496
V1 -0.00223 -0.00172 0.00056
V2 0.00320 0.00124 -0.00152
V3 -0.00100 -0.00082 -0.00029
V4 0.00114 0.00098 0.00063
Mn1 -0.00027 -0.00063 -0.00020
Mn2 -0.00015 0.00054 0.00036
Mn3 -0.00023 -0.00102 -0.00088
Mn4 0.00071 0.00079 -0.00026
Fe1 0.03107 0.00833 -0.03351
Fe2 0.04498 0.00068 0.02082
Fe3 0.00004 -0.00089 0.00019
Fe4 -0.00081 -0.00177 -0.00083

Cl1 moved by -0.01500 -0.00003 -0.00001
Cl1 0.11115 0.00972 -0.01317
Cl2 0.00098 0.00228 0.00301
Cl3 -0.00062 0.00183 -0.00047
Cl4 0.00112 -0.00064 -0.00074
Cl5 -0.00399 -0.00528 -0.00374
Cl6 0.00095 0.00001 0.00198
Cl7 -0.02179 -0.00363 0.00746
Cl8 -0.00092 -0.00062 -0.00008
Cl9 0.00103 0.00152 -0.00214
Cl10 -0.00286 0.00689 -0.00362
Cl11 -0.00092 -0.00015 0.00071
Cl12 0.00042 -0.00057 -0.00073
Cl13 0.00112 0.00027 -0.00275
Cl14 0.00041 -0.00090 0.00054
Cl15 0.00053 -0.00092 0.00022
Cl16 -0.00089 0.00025 0.00007
Cl17 -0.00109 -0.00035 0.00066
Cl18 0.00095 -0.00072 -0.00027
Cl19 -0.00078 0.00131 -0.00011
Cl20 0.00129 -0.00039 -0.00132
Cl21 0.00029 -0.00008 0.00035
Cl22 -0.00042 0.00034 0.00099
Cl23 0.00053 -0.00010 -0.00021
Cl24 -0.00003 -0.00196 0.00163
Cl25 -0.00125 -0.00019 0.00042
Cl26 -0.00022 0.00013 0.00104
Cl27 -0.00072 0.00038 0.00039
Cl28 0.00004 -0.00088 -0.00141
Cl29 0.00079 -0.00034 -0.00142
Cl30 -0.00354 -0.00150 -0.00006
Cl31 0.00082 -0.00070 -0.00053
Cl32 0.00006 0.00079 -0.00484
V1 -0.00231 -0.00168 0.00169
V2 -0.00061 0.00020 -0.00044
V3 -0.00103 -0.00046 0.00108
V4 0.00063 0.00075 -0.00033
Mn1 -0.00035 -0.00002 0.00059
Mn2 -0.00002 0.00075 0.00106
Mn3 -0.00093 0.00084 0.00143
Mn4 -0.00113 0.00012 0.00156
Fe1 -0.03146 -0.00856 0.03526
Fe2 -0.04776 -0.00094 -0.02297
Fe3 -0.00027 0.00115 0.00008
Fe4 0.00274 0.00206 -0.00085

Cl1 moved by -0.00151 0.01492 0.00000
Cl1 0.00073 -0.03417 0.01250
Cl2 -0.00187 0.00216 0.00640
Cl3 -0.00053 0.00168 -0.00042
Cl4 0.00105 -0.00069 -0.00071
Cl5 0.00410 0.00338 0.00387
Cl6 0.00098 0.00004 0.00183
Cl7 0.00159 -0.00292 0.00052
Cl8 -0.00041 0.00145 0.00079
Cl9 -0.00138 0.00049 -0.00269
Cl10 -0.00481 0.00623 -0.00464
Cl11 -0.00089 -0.00008 0.00087
Cl12 0.00048 -0.00041 -0.00069
Cl13 0.00102 0.00035 -0.00303
Cl14 0.00031 -0.00076 0.00060
Cl15 0.00085 -0.00034 -0.00100
Cl16 -0.00055 0.00086 0.00017
Cl17 -0.00093 -0.00034 0.00059
Cl18 0.00124 -0.00018 -0.00005
Cl19 -0.00076 0.00150 0.00000
Cl20 0.00130 -0.00021 -0.00131
Cl21 0.00016 0.00203 -0.00074
Cl22 -0.00034 0.00031 0.00123
Cl23 0.00054 -0.00003 -0.00022
Cl24 0.00333 0.01019 -0.00755
Cl25 -0.00075 0.00060 0.00019
Cl26 -0.00031 0.00108 0.00063
Cl27 -0.00095 0.00028 0.00013
Cl28 -0.00003 -0.00090 -0.00121
Cl29 0.00124 -0.00010 -0.00101
Cl30 0.00012 -0.00086 -0.00041
Cl31 0.00084 -0.00051 -0.00037
Cl32 -0.00103 -0.00032 -0.00158
V1 -0.00234 -0.00180 0.00171
V2 -0.00006 -0.00036 0.00074
V3 -0.00115 -0.00067 0.00082
V4 0.00047 0.00011 -0.00013
Mn1 -0.00119 -0.00050 0.00147
Mn2 -0.00016 0.00040 0.00091
Mn3 -0.00126 0.00022 0.00012
Mn4 -0.00008 0.00071 0.00127
Fe1 0.00314 0.00662 -0.00652
Fe2 -0.00128 0.00484 -0.00161
Fe3 -0.00026 -0.00052 -0.00023
Fe4 -0.00020 0.00113 -0.00125

Cl1 moved by 0.00151 -0.01492 0.00000
Cl1 -0.00293 0.03455 -0.01184
Cl2 0.00373 -0.00347 -0.00693
Cl3 -0.00040 0.00205 0.00007
Cl4 0.00096 -0.00051 -0.00035
Cl5 -0.00574 -0.00248 -0.00372
Cl6 0.00078 -0.00036 0.00259
Cl7 -0.00013 0.00222 -0.00137
Cl8 -0.00112 0.00021 0.00009
Cl9 -0.00058 0.00034 0.00354
Cl10 0.00591 -0.00687 0.00373
Cl11 -0.00085 -0.00017 0.00111
Cl12 0.00047 -0.00058 -0.00042
Cl13 0.00098 0.00021 -0.00190
Cl14 -0.00020 -0.00140 0.00028
Cl15 0.00076 -0.00061 -0.00014
Cl16 -0.00101 -0.00011 0.00036
Cl17 -0.00095 -0.00034 0.00021
Cl18 0.00054 -0.00091 -0.00040
Cl19 -0.00076 0.00134 0.00009
Cl20 0.00126 -0.00053 -0.00113
Cl21 -0.00056 -0.00062 0.00030
Cl22 -0.00032 0.00042 0.00118
Cl23 0.00040 0.00004 -0.00053
Cl24 -0.00507 -0.00885 0.00852
Cl25 -0.00105 -0.00008 0.00005
Cl26 0.00171 -0.00355 -0.00069
Cl27 -0.00073 0.00024 0.00115
Cl28 -0.00003 -0.00058 -0.00099
Cl29 0.00072 -0.00009 -0.00095
Cl30 0.00149 0.00011 0.00012
Cl31 0.00072 -0.00075 -0.00032
Cl32 -0.00008 0.00089 0.00166
V1 -0.00220 -0.00160 0.00053
V2 0.00263 0.00179 -0.00270
V3 -0.00087 -0.00061 -0.00006
V4 0.00131 0.00160 0.00043
Mn1 0.00059 -0.00015 -0.00111
Mn2 -0.00001 0.00088 0.00051
Mn3 0.00008 -0.00041 0.00043
Mn4 -0.00034 0.00019 0.00003
Fe1 -0.00308 -0.00633 0.00662
Fe2 0.00174 -0.00510 0.00188
Fe3 0.00003 0.00080 0.00052
Fe4 0.00214 -0.00087 -0.00046

Cl1 moved by -0.00329 -0.00206 0.01449
Cl1 0.03967 0.02080 -0.10289
Cl2 -0.00260 0.00897 0.00877
Cl3 -0.00016 0.00233 0.00106
Cl4 0.00078 -0.00105 0.00069
Cl5 0.00323 0.00502 0.00267
Cl6 0.00097 -0.00063 0.00366
Cl7 -0.01120 -0.00050 -0.00638
Cl8 -0.00031 0.00160 -0.00010
Cl9 0.00194 -0.00485 0.01481
Cl10 0.00321 -0.00511 0.00088
Cl11 -0.00095 0.00004 0.00214
Cl12 0.00066 -0.00084 0.00044
Cl13 0.00112 -0.00013 -0.00064
Cl14 -0.00018 -0.00160 0.00001
Cl15 -0.00020 -0.00242 0.00368
Cl16 -0.00124 -0.00013 0.00036
Cl17 -0.00109 -0.00008 -0.00108
Cl18 0.00029 -0.00146 -0.00072
Cl19 -0.00059 0.00170 0.00063
Cl20 0.00113 -0.00037 -0.00054
Cl21 -0.00044 -0.00109 0.00025
Cl22 -0.00006 0.00034 0.00257
Cl23 0.00043 0.00007 -0.00182
Cl24 -0.00420 -0.01200 0.00635
Cl25 -0.00060 0.00103 -0.00012
Cl26 0.00075 0.00029 -0.00025
Cl27 -0.00077 -0.00041 0.00228
Cl28 0.00046 -0.00041 0.00029
Cl29 0.00127 -0.00013 0.00070
Cl30 0.00169 0.00139 0.00264
Cl31 0.00107 -0.00026 -0.00035
Cl32 0.00331 0.00013 0.00966
V1 -0.00251 -0.00173 -0.00256
V2 0.00156 0.00477 -0.00342
V3 -0.00096 -0.00024 -0.00324
V4 0.00099 0.00075 0.00277
Mn1 0.00093 0.00193 -0.00191
Mn2 -0.00019 0.00050 -0.00065
Mn3 -0.00288 -0.00238 -0.00102
Mn4 -0.00075 0.00103 -0.00323
Fe1 -0.02886 -0.01083 0.05345
Fe2 -0.00391 -0.00192 0.01092
Fe3 0.00023 0.00044 0.00252
Fe4 -0.00102 -0.00255 -0.00325

Cl1 moved by 0.00329 0.00206 -0.01449
Cl1 -0.03827 -0.01939 0.09921
Cl2 0.00442 -0.01008 -0.00922
Cl3 -0.00076 0.00141 -0.00140
Cl4 0.00124 -0.00016 -0.00173
Cl5 -0.00476 -0.00404 -0.00240
Cl6 0.00078 0.00030 0.00077
Cl7 0.01242 -0.00020 0.00544
Cl8 -0.00123 0.00005 0.00096
Cl9 -0.00401 0.00581 -0.01441
Cl10 -0.00192 0.00427 -0.00163
Cl11 -0.00079 -0.00028 -0.00015
Cl12 0.00030 -0.00016 -0.00154
Cl13 0.00088 0.00069 -0.00426
Cl14 0.00029 -0.00057 0.00086
Cl15 0.00179 0.00144 -0.00473
Cl16 -0.00032 0.00088 0.00016
Cl17 -0.00079 -0.00060 0.00188
Cl18 0.00148 0.00036 0.00027
Cl19 -0.00093 0.00115 -0.00054
Cl20 0.00143 -0.00037 -0.00189
Cl21 0.00004 0.00249 -0.00068
Cl22 -0.00059 0.00039 -0.00013
Cl23 0.00051 -0.00006 0.00106
Cl24 0.00251 0.01331 -0.00552
Cl25 -0.00120 -0.00050 0.00037
Cl26 0.00059 -0.00264 0.00023
Cl27 -0.00091 0.00092 -0.00099
Cl28 -0.00052 -0.00106 -0.00248
Cl29 0.00070 -0.00006 -0.00264
Cl30 0.00001 -0.00214 -0.00300
Cl31 0.00049 -0.00099 -0.00034
Cl32 -0.00428 0.00041 -0.00928
V1 -0.00203 -0.00168 0.00475
V2 0.00104 -0.00332 0.00140
V3 -0.00107 -0.00103 0.00398
V4 0.00079 0.00096 -0.00244
Mn1 -0.00152 -0.00254 0.00226
Mn2 0.00001 0.00078 0.00205
Mn3 0.00167 0.00217 0.00156
Mn4 0.00033 -0.00011 0.00449
Fe1 0.02603 0.00990 -0.04870
Fe2 0.00363 0.00166 -0.01092
Fe3 -0.00045 -0.00014 -0.00221
Fe4 0.00294 0.00278 0.00152

Cl2 moved by 0.01500 0.00003 0.00001
Cl1 -0.00095 -0.00260 -0.00370
Cl2 -0.08228 0.01034 -0.02641
Cl3 -0.00024 0.00180 0.00019
Cl4 0.00091 -0.00067 -0.00049
Cl5 -0.00081 0.00078 0.00043
Cl6 0.00077 -0.00021 0.00252
Cl7 0.00457 0.00627 0.00664
Cl8 0.00984 0.00424 -0.00206
Cl9 -0.00115 0.00031 0.00069
Cl10 0.00025 -0.00062 0.00085
Cl11 0.00093 -0.00001 -0.00002
Cl12 0.00062 -0.00017 -0.00062
Cl13 0.00111 0.00017 -0.00197
Cl14 0.00003 -0.00115 0.00038
Cl15 0.00025 0.00517 -0.00372
Cl16 -0.00021 0.00014 0.00027
Cl17 -0.00097 0.00004 -0.00021
Cl18 0.00122 -0.00010 -0.00018
Cl19 -0.00076 0.00155 0.00016
Cl20 0.00137 -0.00041 -0.00110
Cl21 -0.00035 0.00058 -0.00018
Cl22 -0.00030 0.00036 0.00143
Cl23 0.00017 0.00023 -0.00074
Cl24 -0.00064 0.00187 0.00026
Cl25 -0.00092 0.00038 0.00009
Cl26 0.00067 -0.00101 0.00005
Cl27 -0.00129 0.00025 0.00064
Cl28 0.00038 -0.00157 0.00306
Cl29 0.00101 -0.00010 -0.00073
Cl30 0.00093 -0.00021 0.00013
Cl31 0.00238 0.00251 0.00056
Cl32 0.00699 -0.01356 0.00399
V1 -0.00294 -0.00185 0.00062
V2 0.00173 0.00119 -0.00201
V3 -0.00098 -0.00076 -0.00006
V4 0.00120 0.00075 0.00042
Mn1 -0.00040 -0.00142 0.00010
Mn2 -0.00074 0.00052 0.00029
Mn3 0.04502 0.00425 0.02454
Mn4 0.00158 0.00151 -0.00042
Fe1 0.00945 -0.01608 -0.00150
Fe2 0.00161 -0.00020 -0.00200
Fe3 0.00016 -0.00227 0.00115
Fe4 0.00075 -0.00027 -0.00137

Cl2 moved by -0.01500 -0.00003 -0.00001
Cl1 -0.00094 0.00301 0.00431
Cl2 0.08153 -0.01217 0.02389
Cl3 -0.00068 0.00193 -0.00055
Cl4 0.00111 -0.00053 -0.00056
Cl5 -0.00074 0.00016 -0.00021
Cl6 0.00099 -0.00011 0.00189
Cl7 -0.00325 -0.00710 -0.00755
Cl8 -0.01134 -0.00243 0.00284
Cl9 -0.00079 0.00055 0.00013
Cl10 0.00102 -0.00016 -0.00166
Cl11 -0.00273 -0.00025 0.00204
Cl12 0.00034 -0.00082 -0.00049
Cl13 0.00089 0.00039 -0.00295
Cl14 0.00007 -0.00102 0.00049
Cl15 0.00140 -0.00607 0.00257
Cl16 -0.00135 0.00063 0.00027
Cl17 -0.00091 -0.00072 0.00101
Cl18 0.00056 -0.00099 -0.00027
Cl19 -0.00077 0.00129 -0.00007
Cl20 0.00118 -0.00033 -0.00134
Cl21 -0.00006 0.00079 -0.00024
Cl22 -0.00036 0.00037 0.00099
Cl23 0.00076 -0.00022 -0.00002
Cl24 -0.00099 -0.00027 0.00049
Cl25 -0.00088 0.00015 0.00015
Cl26 0.00067 -0.00136 -0.00008
Cl27 -0.00039 0.00027 0.00064
Cl28 -0.00046 0.00009 -0.00526
Cl29 0.00096 -0.00009 -0.00122
Cl30 0.00066 -0.00054 -0.00042
Cl31 -0.00081 -0.00375 -0.00124
Cl32 -0.00796 0.01387 -0.00381
V1 -0.00159 -0.00155 0.00160
V2 0.00085 0.00024 0.00004
V3 -0.00105 -0.00052 0.00082
V4 0.00058 0.00097 -0.00010
Mn1 -0.00021 0.00076 0.00027
Mn2 0.00057 0.00077 0.00111
Mn3 -0.04339 -0.00401 -0.02211
Mn4 -0.00200 -0.00061 0.00173
Fe1 -0.00985 0.01638 0.00193
Fe2 -0.00150 -0.00004 0.00212
Fe3 -0.00037 0.00250 -0.00087
Fe4 0.00119 0.00053 -0.00033

Cl2 moved by -0.00151 0.01492 0.00000
Cl1 -0.00385 0.00300 0.01011
Cl2 0.02039 -0.10011 -0.01079
Cl3 -0.00047 0.00057 -0.00077
Cl4 0.00098 -0.00033 -0.00081
Cl5 -0.00036 0.00092 0.00062
Cl6 0.00099 -0.00032 0.00252
Cl7 0.00761 0.00391 0.00749
Cl8 0.00099 0.00316 -0.00106
Cl9 -0.00102 -0.00050 0.00113
Cl10 0.00082 -0.00161 -0.00105
Cl11 -0.00125 -0.00060 0.00264
Cl12 0.00087 0.00077 -0.00053
Cl13 0.00099 0.00006 -0.00196
Cl14 -0.00005 -0.00107 0.00019
Cl15 0.00466 0.01194 -0.00987
Cl16 -0.00135 0.00369 0.00054
Cl17 -0.00070 0.00006 -0.00045
Cl18 0.00129 0.00214 0.00014
Cl19 -0.00063 0.00239 0.00043
Cl20 0.00121 -0.00041 -0.00077
Cl21 -0.00029 0.00049 -0.00022
Cl22 -0.00031 0.00048 0.00150
Cl23 0.00114 0.00142 -0.00206
Cl24 -0.00072 0.00536 -0.00105
Cl25 -0.00069 0.00094 -0.00019
Cl26 0.00067 -0.00037 -0.00002
Cl27 -0.00101 0.00105 -0.00009
Cl28 0.00035 -0.00296 0.00023
Cl29 0.00111 0.00002 -0.00067
Cl30 0.00106 -0.00002 0.00048
Cl31 0.00478 0.00412 0.00145
Cl32 -0.01331 0.00696 -0.00681
V1 -0.00259 0.00003 -0.00073
V2 0.00106 0.00160 -0.00093
V3 -0.00127 -0.00203 0.00023
V4 0.00055 -0.00018 0.00209
Mn1 -0.00160 -0.00512 0.00125
Mn2 -0.00114 -0.00058 -0.00140
Mn3 -0.01051 0.00420 -0.00481
Mn4 0.00055 0.00168 0.00416
Fe1 -0.00745 0.05990 0.01306
Fe2 -0.00103 0.00213 -0.00358
Fe3 -0.00089 -0.00562 0.00215
Fe4 0.00040 -0.00117 -0.00180

Cl2 moved by 0.00151 -0.01492 0.00000
Cl1 0.00205 -0.00261 -0.00969
Cl2 -0.01888 0.10446 0.01163
Cl3 -0.00046 0.00318 0.00042
Cl4 0.00104 -0.00087 -0.00025
Cl5 -0.00119 0.00002 -0.00041
Cl6 0.00077 0.00000 0.00189
Cl7 -0.00643 -0.00469 -0.00844
Cl8 -0.00261 -0.00160 0.00197
Cl9 -0.00092 0.00137 -0.00031
Cl10 0.00045 0.00084 0.00024
Cl11 -0.00049 0.00034 -0.00069
Cl12 0.00008 -0.00177 -0.00058
Cl13 0.00101 0.00051 -0.00298
Cl14 0.00016 -0.00111 0.00068
Cl15 -0.00318 -0.01318 0.00902
Cl16 -0.00026 -0.00285 0.00000
Cl17 -0.00117 -0.00075 0.00126
Cl18 0.00049 -0.00325 -0.00059
Cl19 -0.00089 0.00045 -0.00034
Cl20 0.00135 -0.00035 -0.00167
Cl21 -0.00012 0.00088 -0.00020
Cl22 -0.00035 0.00025 0.00091
Cl23 -0.00017 -0.00137 0.00128
Cl24 -0.00091 -0.00386 0.00184
Cl25 -0.00111 -0.00042 0.00043
Cl26 0.00067 -0.00200 -0.00001
Cl27 -0.00066 -0.00053 0.00138
Cl28 -0.00045 0.00152 -0.00254
Cl29 0.00086 -0.00021 -0.00129
Cl30 0.00052 -0.00073 -0.00078
Cl31 -0.00316 -0.00537 -0.00210
Cl32 0.01251 -0.00646 0.00706
V1 -0.00192 -0.00345 0.00300
V2 0.00153 -0.00018 -0.00102
V3 -0.00075 0.00076 0.00054
V4 0.00122 0.00192 -0.00176
Mn1 0.00100 0.00450 -0.00090
Mn2 0.00097 0.00190 0.00280
Mn3 0.00916 -0.00433 0.00525
Mn4 -0.00099 -0.00083 -0.00287
Fe1 0.00785 -0.06514 -0.01419
Fe2 0.00117 -0.00239 0.00374
Fe3 0.00066 0.00597 -0.00185
Fe4 0.00154 0.00144 0.00012

Cl2 moved by -0.00329 -0.00206 0.01449
Cl1 -0.00374 0.00653 0.00891
Cl2 -0.00680 -0.00262 -0.03618
Cl3 -0.00029 0.00141 -0.00009
Cl4 0.00093 -0.00090 -0.00028
Cl5 -0.00041 0.00083 0.00052
Cl6 0.00097 -0.00024 0.00291
Cl7 0.00387 0.00316 0.00184
Cl8 -0.00327 -0.00066 0.00009
Cl9 -0.00113 0.00006 0.00082
Cl10 0.00076 -0.00100 0.00219
Cl11 -0.00243 0.00004 0.00282
Cl12 0.00056 -0.00062 -0.00040
Cl13 0.00120 0.00001 -0.00119
Cl14 0.00015 -0.00107 0.00047
Cl15 -0.00093 -0.01009 0.00168
Cl16 -0.00089 0.00071 -0.00010
Cl17 -0.00088 -0.00028 0.00017
Cl18 0.00080 -0.00067 -0.00057
Cl19 -0.00068 0.00159 0.00015
Cl20 0.00135 -0.00002 -0.00094
Cl21 -0.00010 0.00063 -0.00010
Cl22 -0.00030 0.00033 0.00170
Cl23 0.00013 -0.00053 -0.00029
Cl24 -0.00088 0.00237 0.00011
Cl25 -0.00093 0.00042 0.00023
Cl26 0.00062 -0.00093 0.00019
Cl27 -0.00075 0.00008 0.00073
Cl28 0.00319 -0.00209 0.00590
Cl29 0.00108 -0.00015 -0.00044
Cl30 0.00103 -0.00012 0.00012
Cl31 0.00187 0.00096 -0.00063
Cl32 0.00174 -0.00297 -0.00211
V1 -0.00376 -0.00139 -0.00089
V2 0.00131 0.00142 -0.00281
V3 -0.00112 -0.00053 -0.00045
V4 0.00089 0.00068 0.00008
Mn1 -0.00085 0.00037 0.00155
Mn2 -0.00044 0.00007 0.00075
Mn3 0.01060 0.00123 0.00785
Mn4 -0.00063 0.00202 0.00029
Fe1 -0.00065 0.00137 0.00779
Fe2 -0.00144 0.00005 -0.00211
Fe3 -0.00042 0.00086 0.00168
Fe4 0.00061 -0.00034 -0.00198

Cl2 moved by 0.00329 0.00206 -0.01449
Cl1 0.00196 -0.00630 -0.00849
Cl2 0.00882 0.00115 0.03562
Cl3 -0.00064 0.00231 -0.00026
Cl4 0.00109 -0.00030 -0.00078
Cl5 -0.00114 0.00011 -0.00030
Cl6 0.00078 -0.00008 0.00151
Cl7 -0.00255 -0.00390 -0.00261
Cl8 0.00175 0.00232 0.00080
Cl9 -0.00081 0.00079 0.00001
Cl10 0.00049 0.00022 -0.00310
Cl11 0.00062 -0.00028 -0.00078
Cl12 0.00039 -0.00037 -0.00071
Cl13 0.00081 0.00055 -0.00373
Cl14 -0.00005 -0.00110 0.00041
Cl15 0.00249 0.00897 -0.00278
Cl16 -0.00068 0.00006 0.00062
Cl17 -0.00100 -0.00041 0.00064
Cl18 0.00098 -0.00042 0.00012
Cl19 -0.00084 0.00125 -0.00006
Cl20 0.00121 -0.00071 -0.00150
Cl21 -0.00031 0.00074 -0.00031
Cl22 -0.00036 0.00040 0.00072
Cl23 0.00082 0.00056 -0.00047
Cl24 -0.00075 -0.00077 0.00064
Cl25 -0.00087 0.00010 0.00001
Cl26 0.00072 -0.00144 -0.00022
Cl27 -0.00093 0.00044 0.00055
Cl28 -0.00315 0.00059 -0.00792
Cl29 0.00089 -0.00004 -0.00152
Cl30 0.00056 -0.00063 -0.00041
Cl31 -0.00031 -0.00223 -0.00006
Cl32 -0.00290 0.00361 0.00215
V1 -0.00080 -0.00200 0.00312
V2 0.00125 0.00001 0.00084
V3 -0.00091 -0.00075 0.00122
V4 0.00088 0.00104 0.00023
Mn1 0.00023 -0.00103 -0.00118
Mn2 0.00027 0.00121 0.00066
Mn3 -0.01179 -0.00136 -0.00752
Mn4 0.00020 -0.00110 0.00104
Fe1 0.00043 -0.00092 -0.00731
Fe2 0.00158 -0.00028 0.00222
Fe3 0.00020 -0.00059 -0.00139
Fe4 0.00133 0.00060 0.00028

Cl3 moved by 0.01500 0.00003 0.00001
Cl1 -0.00078 0.00015 0.00062
Cl2 0.00118 -0.00065 -0.00008
Cl3 -0.07740 0.01978 -0.02187
Cl4 0.01160 0.00307 -0.00335
Cl5 -0.00082 0.00038 0.00010
Cl6 0.00342 0.00507 0.00797
Cl7 0.00066 -0.00042 -0.00012
Cl8 -0.00084 0.00077 0.00045
Cl9 -0.00125 0.00014 0.00164
Cl10 0.00032 -0.00068 -0.00019
Cl11 -0.00121 0.00528 -0.00148
Cl12 0.00106 -0.00091 -0.00060
Cl13 0.00110 -0.00197 -0.00651
Cl14 -0.00008 -0.00087 0.00061
Cl15 0.00287 -0.00032 -0.00180
Cl16 -0.00068 0.00066 0.00015
Cl17 -0.00092 -0.00033 0.00056
Cl18 0.00088 -0.00044 -0.00014
Cl19 -0.00045 0.00206 0.00011
Cl20 -0.00007 0.00005 -0.00346
Cl21 -0.00008 0.00079 0.00013
Cl22 -0.00058 0.00056 0.00099
Cl23 0.00051 0.00000 -0.00023
Cl24 -0.00071 0.00071 0.00040
Cl25 -0.00092 0.00040 0.00014
Cl26 0.00065 -0.00110 -0.00003
Cl27 0.00071 0.00342 0.00140
Cl28 0.00476 -0.01325 0.00131
Cl29 0.00092 0.00029 -0.00160
Cl30 0.00067 -0.00044 -0.00013
Cl31 0.00036 -0.00059 -0.00040
Cl32 -0.00001 -0.00058 0.00427
V1 0.01311 -0.02204 0.00396
V2 0.00313 0.00095 -0.00292
V3 -0.00076 -0.00333 0.00127
V4 0.00075 0.00053 -0.00021
Mn1 -0.00092 -0.00039 -0.00013
Mn2 -0.00012 -0.00043 0.00057
Mn3 0.00087 0.00087 -0.00041
Mn4 0.03833 0.00263 0.02058
Fe1 -0.00112 -0.00023 -0.00005
Fe2 0.00059 0.00037 -0.00074
Fe3 -0.00009 0.00002 -0.00011
Fe4 0.00134 0.00004 -0.00065

Cl3 moved by -0.01500 -0.00003 -0.00001
Cl1 -0.00108 0.00026 -0.00005
Cl2 0.00074 -0.00068 -0.00054
Cl3 0.07883 -0.01573 0.02334
Cl4 -0.00963 -0.00440 0.00237
Cl5 -0.00073 0.00056 0.00013
Cl6 -0.00180 -0.00525 -0.00362
Cl7 0.00066 -0.00029 -0.00069
Cl8 -0.00070 0.00088 0.00042
Cl9 -0.00070 0.00073 -0.00082
Cl10 0.00096 -0.00010 -0.00062
Cl11 -0.00061 -0.00551 0.00339
Cl12 -0.00009 -0.00010 -0.00052
Cl13 0.00092 0.00245 0.00180
Cl14 0.00019 -0.00131 0.00026
Cl15 -0.00120 -0.00062 0.00064
Cl16 -0.00087 0.00010 0.00037
Cl17 -0.00096 -0.00035 0.00025
Cl18 0.00090 -0.00066 -0.00031
Cl19 -0.00107 0.00075 -0.00001
Cl20 0.00263 -0.00085 0.00111
Cl21 -0.00034 0.00057 -0.00055
Cl22 -0.00008 0.00017 0.00143
Cl23 0.00044 0.00000 -0.00053
Cl24 -0.00092 0.00086 0.00036
Cl25 -0.00088 0.00012 0.00010
Cl26 0.00069 -0.00127 0.00001
Cl27 -0.00239 -0.00292 -0.00012
Cl28 -0.00481 0.01207 -0.00353
Cl29 0.00105 -0.00049 -0.00035
Cl30 0.00091 -0.00032 -0.00016
Cl31 0.00119 -0.00067 -0.00030
Cl32 -0.00107 0.00115 -0.00415
V1 -0.01714 0.01858 -0.00195
V2 -0.00068 0.00046 0.00100
V3 -0.00128 0.00211 -0.00050
V4 0.00103 0.00120 0.00053
Mn1 0.00030 -0.00025 0.00050
Mn2 -0.00006 0.00171 0.00081
Mn3 -0.00201 -0.00104 0.00090
Mn4 -0.04133 -0.00213 -0.02104
Fe1 0.00097 0.00031 0.00042
Fe2 -0.00045 -0.00060 0.00087
Fe3 -0.00013 0.00027 0.00040
Fe4 0.00059 0.00023 -0.00105

Cl3 moved by -0.00151 0.01492 0.00000
Cl1 -0.00091 0.00002 0.00072
Cl2 0.00089 -0.00199 -0.00099
Cl3 0.02559 -0.11747 -0.01434
Cl4 0.00300 0.00126 -0.00184
Cl5 -0.00080 0.00052 0.00005
Cl6 0.00749 0.00106 0.00928
Cl7 0.00083 -0.00056 -0.00003
Cl8 -0.00075 0.00098 0.00019
Cl9 -0.00083 -0.00053 -0.00051
Cl10 0.00019 -0.00145 0.00035
Cl11 0.00281 0.01028 -0.00489
Cl12 -0.00026 0.00299 -0.00035
Cl13 -0.00156 0.00334 0.00245
Cl14 0.00039 -0.00065 0.00095
Cl15 0.00017 -0.00101 0.00114
Cl16 -0.00045 0.00144 0.00021
Cl17 -0.00079 -0.00025 0.00069
Cl18 0.00101 0.00042 0.00009
Cl19 -0.00027 0.00445 0.00012
Cl20 0.00147 0.01069 -0.00325
Cl21 0.00019 0.00096 0.00054
Cl22 0.00038 0.00168 -0.00029
Cl23 0.00055 0.00009 -0.00008
Cl24 -0.00090 0.00090 0.00083
Cl25 -0.00088 0.00111 0.00014
Cl26 0.00073 -0.00061 -0.00019
Cl27 0.00305 0.00475 0.00206
Cl28 -0.01002 0.00275 -0.00611
Cl29 0.00126 0.00032 -0.00186
Cl30 0.00073 -0.00040 -0.00016
Cl31 0.00077 0.00014 -0.00101
Cl32 0.00014 -0.00178 0.00093
V1 -0.01880 0.07790 0.01765
V2 0.00264 0.00322 -0.00482
V3 -0.00196 -0.00657 0.00260
V4 0.00027 -0.00016 -0.00085
Mn1 -0.00132 -0.00157 -0.00163
Mn2 -0.00144 -0.00379 0.00340
Mn3 -0.00050 0.00094 0.00405
Mn4 -0.01159 0.00636 -0.00431
Fe1 -0.00048 0.00166 -0.00175
Fe2 -0.00030 0.00074 0.00008
Fe3 -0.00041 -0.00113 0.00015
Fe4 0.00066 -0.00110 0.00060

Cl3 moved by 0.00151 -0.01492 0.00000
Cl1 -0.00095 0.00038 -0.00013
Cl2 0.00105 0.00064 0.00038
Cl3 -0.02590 0.11439 0.01227
Cl4 -0.00092 -0.00234 0.00075
Cl5 -0.00075 0.00043 0.00017
Cl6 -0.00606 -0.00135 -0.00533
Cl7 0.00050 -0.00016 -0.00077
Cl8 -0.00080 0.00066 0.00066
Cl9 -0.00110 0.00140 0.00132
Cl10 0.00113 0.00067 -0.00115
Cl11 -0.00446 -0.01015 0.00646
Cl12 0.00129 -0.00406 -0.00079
Cl13 0.00348 -0.00289 -0.00674
Cl14 -0.00026 -0.00153 -0.00009
Cl15 0.00145 0.00009 -0.00221
Cl16 -0.00111 -0.00066 0.00029
Cl17 -0.00108 -0.00044 0.00011
Cl18 0.00076 -0.00150 -0.00054
Cl19 -0.00120 -0.00161 0.00000
Cl20 0.00109 -0.01119 0.00080
Cl21 -0.00061 0.00040 -0.00100
Cl22 -0.00108 -0.00098 0.00274
Cl23 0.00039 -0.00009 -0.00067
Cl24 -0.00073 0.00070 -0.00007
Cl25 -0.00093 -0.00059 0.00011
Cl26 0.00061 -0.00176 0.00017
Cl27 -0.00480 -0.00425 -0.00081
Cl28 0.01009 -0.00414 0.00412
Cl29 0.00070 -0.00050 -0.00010
Cl30 0.00087 -0.00036 -0.00013
Cl31 0.00074 -0.00141 0.00028
Cl32 -0.00120 0.00233 -0.00069
V1 0.01382 -0.07467 -0.01381
V2 -0.00045 -0.00188 0.00301
V3 -0.00006 0.00522 -0.00186
V4 0.00151 0.00190 0.00117
Mn1 0.00070 0.00088 0.00202
Mn2 0.00122 0.00495 -0.00196
Mn3 -0.00053 -0.00103 -0.00361
Mn4 0.01135 -0.00574 0.00567
Fe1 0.00030 -0.00157 0.00206
Fe2 0.00041 -0.00097 0.00003
Fe3 0.00020 0.00140 0.00016
Fe4 0.00129 0.00136 -0.00232

Cl3 moved by -0.00329 -0.00206 0.01449
Cl1 -0.00069 0.00003 0.00141
Cl2 0.00128 -0.00103 -0.00018
Cl3 -0.00764 -0.00127 -0.03570
Cl4 -0.00175 -0.00195 -0.00075
Cl5 -0.00070 0.00048 0.00020
Cl6 0.00074 0.00285 0.00192
Cl7 0.00092 -0.00050 0.00041
Cl8 -0.00087 0.00055 0.00062
Cl9 -0.00083 -0.00019 0.00305
Cl10 0.00066 -0.00086 0.00010
Cl11 -0.00237 -0.00894 0.00139
Cl12 0.00051 -0.00002 -0.00083
Cl13 -0.00133 0.00644 0.00808
Cl14 0.00054 -0.00084 0.00066
Cl15 -0.00071 -0.00034 0.00149
Cl16 -0.00070 0.00035 0.00039
Cl17 -0.00084 -0.00039 0.00088
Cl18 0.00097 -0.00035 -0.00013
Cl19 -0.00076 0.00104 -0.00013
Cl20 0.00041 0.00184 -0.00111
Cl21 0.00008 0.00077 0.00009
Cl22 -0.00077 -0.00005 0.00131
Cl23 0.00053 -0.00005 0.00006
Cl24 -0.00076 0.00123 0.00059
Cl25 -0.00098 0.00049 0.00033
Cl26 0.00061 -0.00110 0.00014
Cl27 0.00013 0.00182 0.00035
Cl28 0.00349 -0.00369 -0.00254
Cl29 0.00103 -0.00007 -0.00118
Cl30 0.00093 -0.00047 -0.00008
Cl31 0.00071 -0.00085 -0.00048
Cl32 0.00227 -0.00093 0.00686
V1 0.00154 0.00142 0.01065
V2 -0.00204 0.00073 -0.00290
V3 -0.00141 0.00023 0.00173
V4 0.00061 0.00062 -0.00086
Mn1 -0.00064 -0.00088 0.00025
Mn2 -0.00094 0.00086 0.00191
Mn3 -0.00034 0.00155 -0.00044
Mn4 0.01016 0.00047 0.00760
Fe1 -0.00192 0.00013 -0.00190
Fe2 0.00015 0.00069 -0.00170
Fe3 -0.00029 0.00016 -0.00060
Fe4 0.00097 0.00000 -0.00097

Cl3 moved by 0.00329 0.00206 -0.01449
Cl1 -0.00118 0.00037 -0.00084
Cl2 0.00064 -0.00030 -0.00045
Cl3 0.00650 0.00535 0.03517
Cl4 0.00373 0.00075 -0.00032
Cl5 -0.00086 0.00047 0.00002
Cl6 0.00101 -0.00312 0.00242
Cl7 0.00039 -0.00022 -0.00123
Cl8 -0.00067 0.00111 0.00025
Cl9 -0.00109 0.00104 -0.00213
Cl10 0.00061 0.00008 -0.00093
Cl11 0.00073 0.00891 0.00055
Cl12 0.00045 -0.00098 -0.00027
Cl13 0.00324 -0.00569 -0.01284
Cl14 -0.00043 -0.00133 0.00021
Cl15 0.00240 -0.00061 -0.00268
Cl16 -0.00086 0.00041 0.00013
Cl17 -0.00104 -0.00029 -0.00007
Cl18 0.00081 -0.00075 -0.00031
Cl19 -0.00075 0.00180 0.00022
Cl20 0.00208 -0.00268 -0.00146
Cl21 -0.00050 0.00059 -0.00051
Cl22 0.00011 0.00076 0.00112
Cl23 0.00041 0.00006 -0.00081
Cl24 -0.00088 0.00034 0.00017
Cl25 -0.00082 0.00003 -0.00009
Cl26 0.00073 -0.00127 -0.00017
Cl27 -0.00181 -0.00130 0.00093
Cl28 -0.00356 0.00212 0.00042
Cl29 0.00093 -0.00012 -0.00077
Cl30 0.00066 -0.00028 -0.00022
Cl31 0.00085 -0.00041 -0.00020
Cl32 -0.00344 0.00150 -0.00691
V1 -0.00581 -0.00535 -0.00832
V2 0.00461 0.00070 0.00100
V3 -0.00062 -0.00150 -0.00097
V4 0.00117 0.00110 0.00118
Mn1 0.00003 0.00024 0.00012
Mn2 0.00079 0.00043 -0.00052
Mn3 -0.00083 -0.00175 0.00096
Mn4 -0.01060 0.00037 -0.00612
Fe1 0.00180 -0.00005 0.00228
Fe2 0.00000 -0.00093 0.00183
Fe3 0.00007 0.00012 0.00089
Fe4 0.00097 0.00027 -0.00072

Cl4 moved by 0.01500 0.00003 0.00001
Cl1 -0.00104 0.00023 0.00003
Cl2 0.00086 -0.00071 -0.00043
Cl3 0.01019 0.00497 -0.00021
Cl4 -0.04338 0.00453 0.02993
Cl5 -0.00087 0.00058 0.00009
Cl6 0.00134 -0.00087 0.00229
Cl7 0.00062 -0.00031 -0.00073
Cl8 -0.00076 0.00089 0.00033
Cl9 -0.00011 0.00045 -0.00083
Cl10 0.00067 -0.00056 -0.00046
Cl11 -0.00091 0.00030 0.00088
Cl12 0.00282 0.00599 0.00330
Cl13 0.00118 0.00068 -0.00171
Cl14 0.00002 -0.00110 0.00038
Cl15 0.00001 -0.00069 0.00022
Cl16 -0.00111 0.00040 0.00040
Cl17 -0.00095 -0.00032 0.00025
Cl18 0.00098 -0.00059 -0.00013
Cl19 -0.00229 0.00149 -0.00080
Cl20 0.00141 0.00021 -0.00124
Cl21 -0.00022 0.00062 -0.00019
Cl22 0.00157 -0.00526 0.00334
Cl23 0.00044 0.00003 -0.00050
Cl24 -0.00088 0.00096 0.00018
Cl25 -0.00104 0.00043 0.00010
Cl26 0.00072 -0.00113 -0.00007
Cl27 -0.00076 -0.00618 -0.00627
Cl28 0.00042 0.00095 -0.00141
Cl29 0.00027 0.00360 -0.00262
Cl30 0.00074 -0.00043 0.00045
Cl31 0.00101 -0.00043 -0.00024
Cl32 -0.00062 0.00052 -0.00057
V1 -0.00180 -0.00348 -0.00014
V2 0.00111 0.00105 -0.00110
V3 0.01150 -0.01280 -0.00125
V4 0.00095 0.00079 0.00041
Mn1 0.00133 -0.00014 -0.00026
Mn2 0.00031 -0.00104 0.00035
Mn3 -0.00057 -0.00045 0.00059
Mn4 0.01413 0.00725 -0.02335
Fe1 0.00053 -0.00005 0.00067
Fe2 0.00022 -0.00025 0.00089
Fe3 -0.00007 0.00009 0.00037
Fe4 0.00197 -0.00022 -0.00092

Cl4 moved by -0.01500 -0.00003 -0.00001
Cl1 -0.00082 0.00017 0.00055
Cl2 0.00106 -0.00063 -0.00021
Cl3 -0.01104 -0.00111 -0.00022
Cl4 0.04551 -0.00638 -0.03017
Cl5 -0.00069 0.00036 0.00012
Cl6 0.00040 0.00057 0.00213
Cl7 0.00070 -0.00041 -0.00008
Cl8 -0.00079 0.00077 0.00054
Cl9 -0.00187 0.00040 0.00171
Cl10 0.00060 -0.00022 -0.00035
Cl11 -0.00082 -0.00053 0.00110
Cl12 -0.00184 -0.00708 -0.00445
Cl13 0.00082 -0.00011 -0.00320
Cl14 0.00009 -0.00107 0.00050
Cl15 0.00161 -0.00026 -0.00133
Cl16 -0.00045 0.00035 0.00014
Cl17 -0.00093 -0.00036 0.00056
Cl18 0.00080 -0.00050 -0.00031
Cl19 0.00080 0.00134 0.00092
Cl20 0.00115 -0.00094 -0.00120
Cl21 -0.00019 0.00075 -0.00022
Cl22 -0.00220 0.00584 -0.00092
Cl23 0.00050 -0.00002 -0.00025
Cl24 -0.00075 0.00061 0.00058
Cl25 -0.00076 0.00009 0.00014
Cl26 0.00063 -0.00124 0.00004
Cl27 -0.00098 0.00669 0.00748
Cl28 -0.00048 -0.00242 -0.00080
Cl29 0.00173 -0.00382 0.00073
Cl30 0.00085 -0.00033 -0.00075
Cl31 0.00055 -0.00082 -0.00045
Cl32 -0.00047 0.00003 0.00068
V1 -0.00272 0.00005 0.00236
V2 0.00147 0.00038 -0.00088
V3 -0.01382 0.01204 0.00207
V4 0.00082 0.00093 -0.00011
Mn1 -0.00193 -0.00049 0.00060
Mn2 -0.00048 0.00230 0.00105
Mn3 -0.00062 0.00026 -0.00004
Mn4 -0.01447 -0.00603 0.02383
Fe1 -0.00067 0.00015 -0.00031
Fe2 -0.00007 0.00002 -0.00077
Fe3 -0.00016 0.00019 -0.00009
Fe4 -0.00009 0.00046 -0.00074

Cl4 moved by -0.00151 0.01492 0.00000
Cl1 -0.00088 0.00011 -0.00014
Cl2 0.00090 -0.00040 -0.00059
Cl3 0.00214 0.00368 -0.00041
Cl4 0.01076 -0.11406 -0.01121
Cl5 -0.00130 -0.00061 -0.00073
Cl6 -0.00104 0.00217 0.00319
Cl7 0.00050 -0.00042 -0.00088
Cl8 -0.00072 0.00163 0.00039
Cl9 -0.00145 -0.00009 0.00106
Cl10 0.00051 -0.00064 0.00004
Cl11 -0.00023 0.00157 0.00041
Cl12 0.00473 0.00337 0.00430
Cl13 0.00249 0.00093 -0.00075
Cl14 0.00040 -0.00027 0.00080
Cl15 0.00002 -0.00165 -0.00514
Cl16 -0.00040 0.00061 0.00111
Cl17 -0.00092 -0.00020 0.00039
Cl18 0.00082 -0.00057 0.00008
Cl19 -0.00023 0.01220 0.00416
Cl20 0.00179 0.00245 -0.00113
Cl21 0.00024 0.00125 0.00020
Cl22 -0.00556 0.00450 -0.00322
Cl23 0.00061 0.00014 -0.00045
Cl24 -0.00065 -0.00042 0.00038
Cl25 -0.00074 0.00110 -0.00054
Cl26 0.00078 -0.00066 -0.00088
Cl27 -0.00521 0.00092 0.01080
Cl28 0.00321 0.00645 -0.00405
Cl29 0.00272 0.00782 -0.01012
Cl30 0.00049 -0.00168 -0.00106
Cl31 0.00091 0.00044 -0.00014
Cl32 -0.00058 0.00041 -0.00116
V1 -0.00313 -0.00708 0.00008
V2 0.00013 0.00040 -0.00358
V3 -0.00847 0.07115 0.01011
V4 0.00019 -0.00069 0.00065
Mn1 -0.00093 0.00230 -0.00204
Mn2 -0.00313 -0.00265 -0.00099
Mn3 -0.00132 -0.00180 0.00217
Mn4 0.00002 0.00574 0.00239
Fe1 -0.00061 0.00049 0.00246
Fe2 0.00062 0.00168 0.00030
Fe3 -0.00051 -0.00069 -0.00053
Fe4 0.00299 0.00103 0.00428

Cl4 moved by 0.00151 -0.01492 0.00000
Cl1 -0.00098 0.00029 0.00072
Cl2 0.00102 -0.00094 -0.00005
Cl3 -0.00316 -0.00006 0.00006
Cl4 -0.00947 0.11954 0.01125
Cl5 -0.00025 0.00157 0.00096
Cl6 0.00271 -0.00240 0.00125
Cl7 0.00082 -0.00030 0.00007
Cl8 -0.00082 0.00002 0.00048
Cl9 -0.00048 0.00094 -0.00026
Cl10 0.00076 -0.00016 -0.00085
Cl11 -0.00152 -0.00183 0.00156
Cl12 -0.00384 -0.00437 -0.00548
Cl13 -0.00046 -0.00035 -0.00415
Cl14 -0.00029 -0.00190 0.00008
Cl15 0.00159 0.00068 0.00409
Cl16 -0.00116 0.00015 -0.00059
Cl17 -0.00096 -0.00049 0.00042
Cl18 0.00096 -0.00052 -0.00053
Cl19 -0.00132 -0.00964 -0.00415
Cl20 0.00076 -0.00321 -0.00131
Cl21 -0.00065 0.00011 -0.00062
Cl22 0.00499 -0.00382 0.00567
Cl23 0.00034 -0.00013 -0.00030
Cl24 -0.00098 0.00200 0.00038
Cl25 -0.00106 -0.00058 0.00079
Cl26 0.00057 -0.00171 0.00086
Cl27 0.00358 -0.00031 -0.00966
Cl28 -0.00321 -0.00785 0.00179
Cl29 -0.00082 -0.00825 0.00843
Cl30 0.00109 0.00094 0.00075
Cl31 0.00065 -0.00169 -0.00055
Cl32 -0.00051 0.00014 0.00129
V1 -0.00140 0.00378 0.00216
V2 0.00244 0.00106 0.00161
V3 0.00718 -0.07872 -0.01036
V4 0.00158 0.00242 -0.00036
Mn1 0.00032 -0.00298 0.00239
Mn2 0.00301 0.00392 0.00243
Mn3 0.00014 0.00163 -0.00162
Mn4 -0.00038 -0.00487 -0.00123
Fe1 0.00049 -0.00039 -0.00213
Fe2 -0.00048 -0.00192 -0.00017
Fe3 0.00029 0.00097 0.00082
Fe4 -0.00112 -0.00081 -0.00599

Cl4 moved by -0.00329 -0.00206 0.01449
Cl1 -0.00071 0.00005 0.00164
Cl2 0.00103 -0.00096 -0.00003
Cl3 -0.00603 -0.00064 -0.00120
Cl4 0.03803 0.00558 -0.07858
Cl5 -0.00038 0.00069 0.00043
Cl6 0.00046 0.00021 0.00194
Cl7 0.00094 -0.00058 0.00130
Cl8 -0.00087 0.00063 0.00075
Cl9 -0.00229 0.00050 0.00228
Cl10 0.00052 -0.00006 -0.00023
Cl11 -0.00097 -0.00057 0.00087
Cl12 0.00207 0.00215 -0.00166
Cl13 0.00139 0.00069 -0.00374
Cl14 0.00012 -0.00126 0.00065
Cl15 0.00262 -0.00116 0.00745
Cl16 -0.00064 0.00063 0.00029
Cl17 -0.00087 -0.00049 0.00116
Cl18 0.00097 -0.00009 0.00006
Cl19 -0.00251 -0.00224 -0.00051
Cl20 0.00119 -0.00086 -0.00194
Cl21 -0.00012 0.00065 -0.00026
Cl22 0.00077 -0.00215 0.00059
Cl23 0.00055 -0.00010 0.00036
Cl24 -0.00102 0.00095 0.00104
Cl25 -0.00085 -0.00042 0.00072
Cl26 0.00056 -0.00167 0.00066
Cl27 -0.00532 0.01361 0.00832
Cl28 -0.00186 -0.00519 -0.00057
Cl29 0.00080 -0.01059 0.00592
Cl30 0.00280 -0.00075 0.00284
Cl31 0.00057 -0.00065 -0.00001
Cl32 -0.00042 -0.00017 0.00118
V1 -0.00199 -0.00017 0.00412
V2 0.00180 0.00022 -0.00079
V3 -0.00257 0.01403 0.01487
V4 0.00088 0.00161 -0.00139
Mn1 -0.00163 -0.00195 -0.00091
Mn2 0.00099 0.00074 0.00158
Mn3 -0.00028 0.00068 -0.00040
Mn4 -0.02495 -0.01238 0.04214
Fe1 0.00048 0.00078 -0.00360
Fe2 -0.00107 -0.00043 -0.00280
Fe3 -0.00012 0.00004 -0.00125
Fe4 -0.00209 0.00106 -0.00331

Cl4 moved by 0.00329 0.00206 -0.01449
Cl1 -0.00115 0.00035 -0.00106
Cl2 0.00090 -0.00037 -0.00060
Cl3 0.00517 0.00436 0.00086
Cl4 -0.03817 -0.00810 0.08020
Cl5 -0.00118 0.00025 -0.00022
Cl6 0.00128 -0.00052 0.00246
Cl7 0.00038 -0.00014 -0.00211
Cl8 -0.00067 0.00102 0.00012
Cl9 0.00029 0.00036 -0.00138
Cl10 0.00074 -0.00072 -0.00058
Cl11 -0.00077 0.00033 0.00111
Cl12 -0.00113 -0.00311 0.00063
Cl13 0.00060 -0.00013 -0.00117
Cl14 -0.00001 -0.00091 0.00022
Cl15 -0.00108 0.00024 -0.00874
Cl16 -0.00091 0.00012 0.00025
Cl17 -0.00101 -0.00019 -0.00035
Cl18 0.00081 -0.00100 -0.00050
Cl19 0.00094 0.00520 0.00052
Cl20 0.00137 0.00012 -0.00050
Cl21 -0.00029 0.00071 -0.00016
Cl22 -0.00145 0.00289 0.00171
Cl23 0.00040 0.00011 -0.00111
Cl24 -0.00061 0.00062 -0.00028
Cl25 -0.00095 0.00095 -0.00048
Cl26 0.00078 -0.00069 -0.00069
Cl27 0.00381 -0.01334 -0.00721
Cl28 0.00183 0.00376 -0.00163
Cl29 0.00114 0.01015 -0.00779
Cl30 -0.00115 -0.00004 -0.00303
Cl31 0.00099 -0.00061 -0.00068
Cl32 -0.00067 0.00072 -0.00104
V1 -0.00254 -0.00323 -0.00190
V2 0.00077 0.00120 -0.00117
V3 0.00059 -0.01493 -0.01364
V4 0.00089 0.00011 0.00170
Mn1 0.00104 0.00132 0.00125
Mn2 -0.00119 0.00051 -0.00017
Mn3 -0.00090 -0.00088 0.00093
Mn4 0.02665 0.01451 -0.04385
Fe1 -0.00064 -0.00068 0.00395
Fe2 0.00119 0.00021 0.00292
Fe3 -0.00011 0.00023 0.00153
Fe4 0.00399 -0.00080 0.00168

Cl5 moved by 0.01500 0.00003 0.00001
Cl1 0.00228 0.00553 0.00595
Cl2 0.00092 -0.00025 0.00011
Cl3 -0.00051 0.00183 -0.00011
Cl4 0.00092 -0.00113 -0.00022
Cl5 -0.09181 0.01815 -0.02910
Cl6 0.00100 0.00011 0.00182
Cl7 0.00081 -0.00239 -0.00288
Cl8 -0.00081 0.00115 0.00054
Cl9 -0.00057 0.00616 -0.00147
Cl10 0.00074 0.00091 -0.00060
Cl11 -0.00084 0.00000 0.00120
Cl12 0.00055 -0.00050 0.00007
Cl13 0.00074 0.00046 -0.00267
Cl14 0.00058 -0.00083 0.00062
Cl15 0.00070 -0.00064 0.00007
Cl16 -0.00077 0.00036 0.00051
Cl17 -0.00132 0.00003 0.00008
Cl18 0.00077 -0.00063 -0.00016
Cl19 -0.00063 0.00174 0.00038
Cl20 0.00125 0.00002 -0.00106
Cl21 0.00017 0.00126 -0.00012
Cl22 0.00007 -0.00033 0.00797
Cl23 0.00047 0.00031 -0.00096
Cl24 -0.00096 0.00061 0.00222
Cl25 0.00114 0.00645 0.00110
Cl26 0.01445 0.00300 -0.00385
Cl27 -0.00081 -0.00006 0.00136
Cl28 0.00000 -0.00072 -0.00087
Cl29 0.00549 -0.00029 0.00019
Cl30 0.01015 -0.01604 0.00226
Cl31 0.00079 -0.00052 -0.00013
Cl32 -0.00041 0.00034 0.00057
V1 -0.00215 -0.00211 0.00100
V2 0.00122 -0.00127 -0.00096
V3 -0.00136 -0.00031 -0.00126
V4 0.00052 -0.00170 0.00172
Mn1 0.00011 0.00021 -0.00100
Mn2 -0.00028 0.00027 0.00009
Mn3 -0.00082 -0.00048 -0.00028
Mn4 -0.00015 0.00086 -0.00018
Fe1 0.00102 -0.00029 -0.00240
Fe2 0.01131 -0.01906 -0.00055
Fe3 0.00022 -0.00015 -0.00003
Fe4 0.04579 -0.00009 0.02103

Cl5 moved by -0.01500 -0.00003 -0.00001
Cl1 -0.00414 -0.00503 -0.00530
Cl2 0.00099 -0.00109 -0.00075
Cl3 -0.00042 0.00190 -0.00024
Cl4 0.00110 -0.00005 -0.00084
Cl5 0.09372 -0.01698 0.03164
Cl6 0.00075 -0.00043 0.00261
Cl7 0.00052 0.00165 0.00201
Cl8 -0.00073 0.00049 0.00032
Cl9 -0.00141 -0.00534 0.00232
Cl10 0.00053 -0.00174 -0.00021
Cl11 -0.00090 -0.00025 0.00077
Cl12 0.00040 -0.00050 -0.00118
Cl13 0.00126 0.00010 -0.00225
Cl14 -0.00047 -0.00137 0.00025
Cl15 0.00090 -0.00030 -0.00119
Cl16 -0.00078 0.00039 0.00001
Cl17 -0.00054 -0.00071 0.00073
Cl18 0.00101 -0.00047 -0.00029
Cl19 -0.00089 0.00110 -0.00030
Cl20 0.00131 -0.00077 -0.00138
Cl21 -0.00059 0.00009 -0.00030
Cl22 -0.00067 0.00107 -0.00557
Cl23 0.00047 -0.00031 0.00022
Cl24 -0.00069 0.00098 -0.00146
Cl25 -0.00296 -0.00601 -0.00087
Cl26 -0.01333 -0.00553 0.00397
Cl27 -0.00087 0.00058 -0.00009
Cl28 -0.00006 -0.00076 -0.00133
Cl29 -0.00351 0.00011 -0.00225
Cl30 -0.00870 0.01562 -0.00263
Cl31 0.00077 -0.00074 -0.00056
Cl32 -0.00068 0.00022 -0.00047
V1 -0.00239 -0.00129 0.00123
V2 0.00137 0.00274 -0.00102
V3 -0.00067 -0.00098 0.00207
V4 0.00125 0.00346 -0.00143
Mn1 -0.00071 -0.00086 0.00138
Mn2 0.00011 0.00102 0.00133
Mn3 -0.00036 0.00029 0.00083
Mn4 -0.00028 0.00004 0.00149
Fe1 -0.00110 0.00038 0.00279
Fe2 -0.01095 0.01878 0.00063
Fe3 -0.00045 0.00043 0.00032
Fe4 -0.04722 0.00004 -0.02503

Cl5 moved by -0.00151 0.01492 0.00000
Cl1 0.00447 0.00320 0.00623
Cl2 0.00127 -0.00023 0.00015
Cl3 -0.00055 0.00190 -0.00020
Cl4 0.00113 -0.00163 -0.00046
Cl5 0.02647 -0.10039 -0.00431
Cl6 0.00117 0.00047 0.00136
Cl7 -0.00204 0.00265 0.00838
Cl8 -0.00077 0.00183 0.00042
Cl9 0.00283 0.01141 -0.00517
Cl10 0.00078 0.00452 -0.00129
Cl11 -0.00082 0.00020 0.00107
Cl12 0.00065 -0.00054 -0.00009
Cl13 0.00086 0.00057 -0.00319
Cl14 0.00031 0.00205 0.00094
Cl15 0.00085 -0.00105 0.00005
Cl16 -0.00080 0.00047 0.00027
Cl17 -0.00024 0.00116 -0.00116
Cl18 0.00081 -0.00071 -0.00033
Cl19 -0.00061 0.00172 0.00035
Cl20 0.00120 0.00032 -0.00115
Cl21 0.00035 0.00225 0.00005
Cl22 0.00027 -0.00096 0.00233
Cl23 0.00078 0.00014 -0.00114
Cl24 -0.00077 -0.00061 -0.00034
Cl25 0.00542 0.00773 0.00181
Cl26 0.00355 -0.00032 -0.00121
Cl27 -0.00087 -0.00027 0.00121
Cl28 -0.00003 -0.00063 -0.00096
Cl29 0.00174 -0.00037 0.00083
Cl30 -0.01622 0.00725 -0.00642
Cl31 0.00086 -0.00027 -0.00035
Cl32 -0.00043 0.00019 0.00071
V1 -0.00222 -0.00281 0.00159
V2 0.00018 -0.00442 0.00029
V3 -0.00162 0.00039 -0.00179
V4 -0.00133 -0.00303 0.00308
Mn1 -0.00029 0.00032 -0.00006
Mn2 -0.00030 0.00016 0.00026
Mn3 -0.00097 -0.00078 -0.00026
Mn4 -0.00015 0.00104 0.00007
Fe1 -0.00127 0.00204 -0.00283
Fe2 -0.00730 0.05529 0.00829
Fe3 -0.00034 -0.00092 0.00142
Fe4 -0.01605 0.01069 -0.00846

Cl5 moved by 0.00151 -0.01492 0.00000
Cl1 -0.00624 -0.00275 -0.00556
Cl2 0.00065 -0.00111 -0.00078
Cl3 -0.00038 0.00182 -0.00016
Cl4 0.00089 0.00042 -0.00059
Cl5 -0.02750 0.09635 0.00343
Cl6 0.00059 -0.00078 0.00305
Cl7 0.00330 -0.00334 -0.00905
Cl8 -0.00077 -0.00018 0.00045
Cl9 -0.00466 -0.01030 0.00583
Cl10 0.00048 -0.00522 0.00046
Cl11 -0.00092 -0.00044 0.00091
Cl12 0.00031 -0.00045 -0.00100
Cl13 0.00113 -0.00001 -0.00174
Cl14 -0.00017 -0.00428 -0.00007
Cl15 0.00075 0.00010 -0.00116
Cl16 -0.00075 0.00029 0.00026
Cl17 -0.00167 -0.00188 0.00200
Cl18 0.00098 -0.00038 -0.00011
Cl19 -0.00091 0.00114 -0.00025
Cl20 0.00136 -0.00105 -0.00129
Cl21 -0.00076 -0.00088 -0.00047
Cl22 -0.00086 0.00168 0.00021
Cl23 0.00017 -0.00013 0.00038
Cl24 -0.00087 0.00219 0.00109
Cl25 -0.00736 -0.00731 -0.00164
Cl26 -0.00211 -0.00198 0.00115
Cl27 -0.00081 0.00078 0.00009
Cl28 -0.00003 -0.00085 -0.00124
Cl29 0.00025 0.00018 -0.00275
Cl30 0.01744 -0.00787 0.00600
Cl31 0.00070 -0.00098 -0.00033
Cl32 -0.00066 0.00037 -0.00060
V1 -0.00232 -0.00060 0.00065
V2 0.00240 0.00583 -0.00224
V3 -0.00044 -0.00165 0.00252
V4 0.00311 0.00469 -0.00279
Mn1 -0.00032 -0.00095 0.00041
Mn2 0.00013 0.00112 0.00114
Mn3 -0.00021 0.00059 0.00079
Mn4 -0.00028 -0.00012 0.00121
Fe1 0.00112 -0.00194 0.00317
Fe2 0.00703 -0.05068 -0.00708
Fe3 0.00012 0.00119 -0.00115
Fe4 0.01807 -0.01061 0.00684

Cl5 moved by -0.00329 -0.00206 0.01449
Cl1 0.00127 0.00262 0.00211
Cl2 0.00123 -0.00029 0.00007
Cl3 -0.00046 0.00181 -0.00011
Cl4 0.00100 -0.00116 -0.00040
Cl5 -0.01209 0.00334 -0.04099
Cl6 0.00097 -0.00019 0.00212
Cl7 -0.00188 0.00532 0.00700
Cl8 -0.00078 0.00115 0.00055
Cl9 -0.00200 -0.00598 0.00126
Cl10 0.00070 0.00072 -0.00059
Cl11 -0.00083 -0.00005 0.00123
Cl12 0.00083 -0.00046 -0.00003
Cl13 0.00096 0.00030 -0.00255
Cl14 0.00008 -0.00119 0.00033
Cl15 0.00082 -0.00073 -0.00004
Cl16 -0.00071 0.00040 0.00052
Cl17 -0.00132 -0.00112 0.00068
Cl18 0.00094 -0.00058 -0.00020
Cl19 -0.00053 0.00189 0.00031
Cl20 0.00129 -0.00020 -0.00118
Cl21 -0.00018 0.00065 -0.00035
Cl22 0.00600 -0.00053 0.01299
Cl23 0.00050 0.00011 -0.00058
Cl24 -0.00016 0.00026 0.00310
Cl25 0.00052 0.00261 -0.00020
Cl26 -0.00363 -0.00268 -0.00066
Cl27 -0.00070 -0.00009 0.00147
Cl28 0.00000 -0.00075 -0.00083
Cl29 -0.00001 -0.00023 0.00102
Cl30 0.00331 -0.00350 -0.00277
Cl31 0.00081 -0.00053 -0.00009
Cl32 -0.00041 0.00028 0.00052
V1 -0.00232 -0.00181 0.00087
V2 0.00056 0.00126 0.00032
V3 -0.00320 -0.00044 -0.00048
V4 0.00036 0.00141 0.00127
Mn1 -0.00026 0.00011 -0.00076
Mn2 -0.00034 0.00033 0.00014
Mn3 -0.00081 -0.00040 -0.00033
Mn4 -0.00023 0.00092 -0.00021
Fe1 -0.00141 0.00033 -0.00171
Fe2 0.00035 -0.00265 0.00580
Fe3 -0.00010 -0.00007 -0.00009
Fe4 0.01186 -0.00018 0.01146

Cl5 moved by 0.00329 0.00206 -0.01449
Cl1 -0.00314 -0.00220 -0.00155
Cl2 0.00069 -0.00104 -0.00071
Cl3 -0.00047 0.00192 -0.00024
Cl4 0.00102 -0.00004 -0.00065
Cl5 0.01057 -0.00209 0.04118
Cl6 0.00079 -0.00013 0.00230
Cl7 0.00313 -0.00588 -0.00767
Cl8 -0.00076 0.00050 0.00032
Cl9 0.00008 0.00694 -0.00044
Cl10 0.00057 -0.00153 -0.00021
Cl11 -0.00091 -0.00020 0.00075
Cl12 0.00012 -0.00054 -0.00108
Cl13 0.00104 0.00026 -0.00237
Cl14 0.00003 -0.00099 0.00054
Cl15 0.00078 -0.00022 -0.00108
Cl16 -0.00085 0.00036 0.00001
Cl17 -0.00057 0.00041 0.00013
Cl18 0.00084 -0.00051 -0.00025
Cl19 -0.00100 0.00095 -0.00023
Cl20 0.00127 -0.00054 -0.00126
Cl21 -0.00023 0.00071 -0.00007
Cl22 -0.00684 0.00128 -0.01092
Cl23 0.00045 -0.00010 -0.00017
Cl24 -0.00144 0.00131 -0.00223
Cl25 -0.00232 -0.00207 0.00046
Cl26 0.00493 0.00030 0.00060
Cl27 -0.00098 0.00061 -0.00019
Cl28 -0.00006 -0.00073 -0.00137
Cl29 0.00206 0.00003 -0.00302
Cl30 -0.00163 0.00266 0.00253
Cl31 0.00075 -0.00072 -0.00060
Cl32 -0.00068 0.00028 -0.00042
V1 -0.00221 -0.00159 0.00136
V2 0.00203 0.00020 -0.00229
V3 0.00120 -0.00084 0.00123
V4 0.00141 0.00032 -0.00096
Mn1 -0.00034 -0.00075 0.00113
Mn2 0.00017 0.00096 0.00128
Mn3 -0.00037 0.00020 0.00087
Mn4 -0.00020 -0.00002 0.00151
Fe1 0.00127 -0.00023 0.00208
Fe2 -0.00013 0.00205 -0.00570
Fe3 -0.00013 0.00035 0.00038
Fe4 -0.00998 0.00034 -0.01294

Cl6 moved by 0.01500 0.00003 0.00001
Cl1 -0.00101 0.00029 0.00038
Cl2 0.00086 -0.00057 -0.00022
Cl3 0.00209 0.00867 0.00135
Cl4 0.00149 -0.00241 -0.00112
Cl5 -0.00065 0.00079 0.00028
Cl6 -0.11164 -0.00873 0.01038
Cl7 0.00066 -0.00020 -0.00038
Cl8 -0.00075 0.00065 0.00067
Cl9 -0.00175 0.00149 0.00000
Cl10 0.00201 0.00157 -0.00122
Cl11 -0.00172 -0.00135 0.00359
Cl12 0.00001 -0.00066 -0.00070
Cl13 0.01758 0.00332 -0.00984
Cl14 -0.00008 -0.00219 -0.00113
Cl15 0.00072 -0.00035 -0.00057
Cl16 -0.00079 0.00021 0.00041
Cl17 -0.00082 -0.00039 0.00071
Cl18 0.00093 -0.00052 -0.00017
Cl19 -0.00115 0.00224 -0.00049
Cl20 0.00356 -0.00566 -0.00052
Cl21 -0.00027 0.00086 0.00726
Cl22 0.00013 0.00039 0.00117
Cl23 0.00052 0.00017 0.00011
Cl24 -0.00084 0.00091 0.00041
Cl25 -0.00072 0.00159 0.00096
Cl26 0.00053 -0.00093 -0.00002
Cl27 -0.00062 0.00045 0.00028
Cl28 0.00308 -0.00100 0.00077
Cl29 0.00092 -0.00006 -0.00091
Cl30 0.00082 0.00005 -0.00004
Cl31 0.00098 -0.00073 0.00026
Cl32 -0.00026 0.00023 0.00012
V1 0.05335 -0.00416 0.02493
V2 0.03358 0.00801 -0.03624
V3 -0.00097 -0.00044 0.00067
V4 0.00131 -0.00071 -0.00121
Mn1 -0.00024 -0.00036 0.00024
Mn2 0.00152 0.00181 0.00066
Mn3 -0.00101 -0.00012 0.00015
Mn4 -0.00207 0.00032 0.00120
Fe1 -0.00014 -0.00023 -0.00004
Fe2 0.00010 -0.00149 -0.00064
Fe3 -0.00015 0.00025 -0.00057
Fe4 0.00090 -0.00101 -0.00094

Cl6 moved by -0.01500 -0.00003 -0.00001
Cl1 -0.00085 0.00011 0.00019
Cl2 0.00108 -0.00077 -0.00039
Cl3 -0.00313 -0.00553 -0.00157
Cl4 0.00054 0.00126 0.00002
Cl5 -0.00090 0.00017 -0.00006
Cl6 0.11673 0.00872 -0.00553
Cl7 0.00066 -0.00051 -0.00044
Cl8 -0.00080 0.00100 0.00018
Cl9 -0.00015 -0.00058 0.00077
Cl10 -0.00067 -0.00234 0.00039
Cl11 -0.00008 0.00125 -0.00188
Cl12 0.00096 -0.00032 -0.00041
Cl13 -0.01600 -0.00304 0.00579
Cl14 0.00022 -0.00002 0.00196
Cl15 0.00090 -0.00058 -0.00053
Cl16 -0.00077 0.00057 0.00010
Cl17 -0.00106 -0.00029 0.00008
Cl18 0.00085 -0.00057 -0.00027
Cl19 -0.00034 0.00059 0.00061
Cl20 -0.00105 0.00499 -0.00173
Cl21 -0.00018 0.00054 -0.00769
Cl22 -0.00081 0.00034 0.00125
Cl23 0.00042 -0.00016 -0.00087
Cl24 -0.00080 0.00067 0.00034
Cl25 -0.00108 -0.00104 -0.00069
Cl26 0.00081 -0.00145 0.00000
Cl27 -0.00106 0.00008 0.00102
Cl28 -0.00283 -0.00034 -0.00285
Cl29 0.00104 -0.00013 -0.00106
Cl30 0.00078 -0.00081 -0.00026
Cl31 0.00053 -0.00053 -0.00099
Cl32 -0.00086 0.00034 0.00003
V1 -0.06056 0.00144 -0.02530
V2 -0.03167 -0.00696 0.03568
V3 -0.00105 -0.00084 0.00009
V4 0.00052 0.00244 0.00156
Mn1 -0.00038 -0.00030 0.00012
Mn2 -0.00174 -0.00066 0.00070
Mn3 0.00000 -0.00002 0.00031
Mn4 0.00173 0.00041 0.00006
Fe1 0.00001 0.00031 0.00039
Fe2 0.00000 0.00125 0.00077
Fe3 -0.00007 0.00002 0.00088
Fe4 0.00105 0.00128 -0.00076

Cl6 moved by -0.00151 0.01492 0.00000
Cl1 -0.00109 0.00038 -0.00021
Cl2 0.00092 -0.00084 -0.00044
Cl3 0.00435 0.00284 0.00411
Cl4 0.00026 0.00175 0.00005
Cl5 -0.00052 0.00110 0.00021
Cl6 0.00345 -0.03133 0.01411
Cl7 0.00073 -0.00023 -0.00087
Cl8 -0.00071 0.00074 0.00022
Cl9 0.00067 0.00461 -0.00531
Cl10 0.00311 -0.00095 -0.00099
Cl11 -0.00198 0.00019 -0.00069
Cl12 0.00060 -0.00028 -0.00060
Cl13 0.00182 -0.00397 -0.00083
Cl14 -0.00049 0.00102 0.00572
Cl15 0.00085 -0.00046 -0.00073
Cl16 -0.00076 0.00051 0.00011
Cl17 -0.00076 -0.00016 0.00033
Cl18 0.00088 -0.00046 -0.00027
Cl19 -0.00048 0.00288 -0.00020
Cl20 -0.00473 0.00393 -0.00468
Cl21 -0.00130 -0.00043 -0.00123
Cl22 -0.00038 0.00041 0.00136
Cl23 0.00066 -0.00014 -0.00036
Cl24 -0.00080 0.00093 0.00028
Cl25 -0.00049 0.00116 0.00083
Cl26 0.00068 -0.00089 -0.00021
Cl27 -0.00074 0.00054 0.00074
Cl28 0.00011 -0.00258 -0.00146
Cl29 0.00107 -0.00009 -0.00094
Cl30 0.00115 -0.00020 0.00003
Cl31 0.00075 -0.00061 -0.00071
Cl32 -0.00067 0.00013 -0.00003
V1 -0.00509 0.01024 -0.00216
V2 0.00310 0.01270 -0.00918
V3 -0.00116 -0.00198 0.00014
V4 -0.00019 0.00094 -0.00065
Mn1 -0.00042 -0.00051 0.00032
Mn2 -0.00064 -0.00014 0.00176
Mn3 -0.00012 0.00009 0.00080
Mn4 -0.00063 0.00082 0.00037
Fe1 0.00001 -0.00003 0.00093
Fe2 -0.00152 -0.00102 0.00104
Fe3 -0.00018 -0.00005 0.00047
Fe4 0.00064 -0.00056 -0.00116

Cl6 moved by 0.00151 -0.01492 0.00000
Cl1 -0.00077 0.00002 0.00078
Cl2 0.00100 -0.00050 -0.00020
Cl3 -0.00538 0.00082 -0.00457
Cl4 0.00180 -0.00305 -0.00113
Cl5 -0.00103 -0.00015 0.00001
Cl6 -0.00224 0.03077 -0.00947
Cl7 0.00059 -0.00049 0.00005
Cl8 -0.00083 0.00092 0.00065
Cl9 -0.00265 -0.00377 0.00627
Cl10 -0.00196 0.00006 0.00023
Cl11 0.00025 -0.00042 0.00265
Cl12 0.00036 -0.00071 -0.00051
Cl13 0.00025 0.00459 -0.00418
Cl14 0.00047 -0.00330 -0.00478
Cl15 0.00075 -0.00049 -0.00039
Cl16 -0.00080 0.00025 0.00042
Cl17 -0.00113 -0.00051 0.00047
Cl18 0.00090 -0.00064 -0.00018
Cl19 -0.00103 0.00001 0.00026
Cl20 0.00708 -0.00452 0.00212
Cl21 0.00097 0.00185 0.00089
Cl22 -0.00027 0.00032 0.00107
Cl23 0.00027 0.00015 -0.00040
Cl24 -0.00083 0.00064 0.00048
Cl25 -0.00130 -0.00063 -0.00058
Cl26 0.00066 -0.00149 0.00019
Cl27 -0.00094 -0.00003 0.00054
Cl28 -0.00018 0.00109 -0.00072
Cl29 0.00089 -0.00011 -0.00100
Cl30 0.00044 -0.00055 -0.00033
Cl31 0.00081 -0.00065 0.00001
Cl32 -0.00043 0.00043 0.00013
V1 0.00095 -0.01363 0.00456
V2 -0.00007 -0.01091 0.00670
V3 -0.00087 0.00071 0.00060
V4 0.00206 0.00074 0.00104
Mn1 -0.00019 -0.00014 0.00005
Mn2 0.00047 0.00142 -0.00034
Mn3 -0.00106 -0.00028 -0.00025
Mn4 0.00021 0.00009 0.00093
Fe1 -0.00014 0.00013 -0.00056
Fe2 0.00163 0.00082 -0.00081
Fe3 -0.00005 0.00032 -0.00017
Fe4 0.00131 0.00083 -0.00055

Cl6 moved by -0.00329 -0.00206 0.01449
Cl1 -0.00067 -0.00019 0.00178
Cl2 0.00130 -0.00033 0.00051
Cl3 0.00379 0.00754 0.00106
Cl4 0.00108 0.00048 -0.00060
Cl5 -0.00122 -0.00055 -0.00024
Cl6 0.03635 0.01899 -0.10751
Cl7 0.00092 -0.00108 0.00125
Cl8 -0.00103 0.00051 0.00192
Cl9 -0.00247 -0.00549 0.00289
Cl10 -0.00528 -0.00578 0.00637
Cl11 0.00351 -0.00231 0.00880
Cl12 0.00032 -0.00083 -0.00031
Cl13 -0.00998 0.00094 -0.01132
Cl14 -0.00103 0.00409 0.00533
Cl15 0.00076 -0.00047 0.00053
Cl16 -0.00054 0.00008 0.00135
Cl17 -0.00079 -0.00040 0.00166
Cl18 0.00108 -0.00032 0.00030
Cl19 -0.00104 -0.00046 -0.00005
Cl20 0.00374 -0.00395 -0.00205
Cl21 0.00476 0.00197 0.01071
Cl22 -0.00032 0.00052 -0.00021
Cl23 0.00094 0.00008 0.00086
Cl24 -0.00090 0.00067 0.00103
Cl25 -0.00031 0.00079 -0.00038
Cl26 0.00084 -0.00058 -0.00035
Cl27 -0.00059 0.00042 0.00085
Cl28 0.00045 -0.00056 0.00134
Cl29 0.00090 0.00000 -0.00242
Cl30 0.00016 -0.00120 -0.00062
Cl31 0.00102 -0.00122 0.00130
Cl32 0.00009 0.00052 0.00138
V1 -0.00273 -0.00650 0.02324
V2 -0.02698 -0.01184 0.06298
V3 -0.00118 -0.00020 0.00237
V4 -0.00132 -0.00233 -0.00103
Mn1 -0.00044 -0.00034 -0.00115
Mn2 0.00022 0.00372 -0.00113
Mn3 -0.00238 0.00016 -0.00330
Mn4 -0.00184 -0.00063 -0.00083
Fe1 -0.00080 0.00022 -0.00337
Fe2 0.00066 0.00502 -0.00145
Fe3 -0.00048 0.00025 -0.00326
Fe4 0.00143 0.00059 0.00176

Cl6 moved by 0.00329 0.00206 -0.01449
Cl1 -0.00119 0.00059 -0.00120
Cl2 0.00063 -0.00101 -0.00111
Cl3 -0.00483 -0.00422 -0.00127
Cl4 0.00094 -0.00160 -0.00048
Cl5 -0.00033 0.00148 0.00046
Cl6 -0.03174 -0.01810 0.10644
Cl7 0.00041 0.00035 -0.00205
Cl8 -0.00052 0.00115 -0.00105
Cl9 0.00054 0.00626 -0.00206
Cl10 0.00648 0.00488 -0.00701
Cl11 -0.00545 0.00221 -0.00726
Cl12 0.00065 -0.00016 -0.00079
Cl13 0.01191 -0.00054 0.00689
Cl14 0.00112 -0.00617 -0.00442
Cl15 0.00087 -0.00047 -0.00161
Cl16 -0.00101 0.00070 -0.00083
Cl17 -0.00109 -0.00029 -0.00085
Cl18 0.00070 -0.00077 -0.00074
Cl19 -0.00045 0.00331 0.00015
Cl20 -0.00116 0.00317 -0.00018
Cl21 -0.00502 -0.00060 -0.01079
Cl22 -0.00035 0.00021 0.00262
Cl23 0.00000 -0.00007 -0.00162
Cl24 -0.00074 0.00090 -0.00026
Cl25 -0.00149 -0.00028 0.00060
Cl26 0.00050 -0.00179 0.00033
Cl27 -0.00109 0.00011 0.00045
Cl28 -0.00014 -0.00081 -0.00337
Cl29 0.00106 -0.00019 0.00044
Cl30 0.00143 0.00043 0.00032
Cl31 0.00050 -0.00004 -0.00202
Cl32 -0.00120 0.00005 -0.00123
V1 -0.00176 0.00360 -0.02152
V2 0.02639 0.01210 -0.05990
V3 -0.00085 -0.00110 -0.00159
V4 0.00310 0.00403 0.00138
Mn1 -0.00018 -0.00031 0.00149
Mn2 -0.00043 -0.00254 0.00247
Mn3 0.00135 -0.00030 0.00374
Mn4 0.00149 0.00138 0.00206
Fe1 0.00066 -0.00012 0.00368
Fe2 -0.00054 -0.00516 0.00158
Fe3 0.00026 0.00001 0.00353
Fe4 0.00052 -0.00029 -0.00343

Cl7 moved by 0.01500 0.00003 0.00001
Cl1 0.02152 0.00335 -0.00659
Cl2 0.00486 0.00684 0.00499
Cl3 -0.00046 0.00204 0.00013
Cl4 0.00097 -0.00077 -0.00026
Cl5 -0.00064 -0.00217 -0.00279
Cl6 0.00088 -0.00009 0.00249
Cl7 -0.11996 -0.00692 -0.00591
Cl8 -0.00016 -0.00055 -0.00030
Cl9 -0.00081 0.00074 0.00033
Cl10 0.00016 0.00193 -0.00120
Cl11 -0.00084 0.00005 0.00116
Cl12 0.00047 -0.00059 -0.00041
Cl13 0.00098 0.00027 -0.00219
Cl14 0.00017 -0.00086 0.00050
Cl15 -0.00051 -0.00125 0.00172
Cl16 -0.00116 0.00024 0.00012
Cl17 -0.00100 -0.00027 0.00036
Cl18 0.00061 -0.00005 -0.00051
Cl19 -0.00072 0.00148 0.00013
Cl20 0.00125 -0.00026 -0.00113
Cl21 -0.00026 0.00091 -0.00015
Cl22 -0.00041 0.00046 0.00169
Cl23 0.00078 -0.00004 -0.00048
Cl24 0.00378 -0.00799 0.00361
Cl25 -0.00097 0.00046 0.00018
Cl26 0.00085 0.00010 0.00078
Cl27 -0.00091 0.00013 0.00103
Cl28 0.00004 -0.00073 -0.00073
Cl29 0.00106 -0.00012 -0.00058
Cl30 0.00121 0.00015 0.00623
Cl31 0.00107 -0.00029 -0.00069
Cl32 0.00336 0.00094 0.00103
V1 -0.00235 -0.00204 0.00051
V2 0.00137 0.00031 -0.00163
V3 -0.00099 -0.00050 -0.00038
V4 0.00091 0.00001 0.00029
Mn1 0.00115 0.00016 -0.00035
Mn2 -0.00006 0.00054 0.00061
Mn3 -0.00212 -0.00098 0.00033
Mn4 0.00006 0.00071 -0.00020
Fe1 0.05907 -0.00018 0.02745
Fe2 0.02609 0.00573 -0.02761
Fe3 0.00002 0.00048 0.00053
Fe4 0.00159 -0.00139 -0.00213

Cl7 moved by -0.01500 -0.00003 -0.00001
Cl1 -0.02283 -0.00284 0.00691
Cl2 -0.00295 -0.00808 -0.00557
Cl3 -0.00046 0.00170 -0.00047
Cl4 0.00105 -0.00043 -0.00079
Cl5 -0.00093 0.00315 0.00306
Cl6 0.00087 -0.00023 0.00194
Cl7 0.11695 0.00602 0.00367
Cl8 -0.00139 0.00222 0.00117
Cl9 -0.00113 0.00011 0.00051
Cl10 0.00106 -0.00277 0.00044
Cl11 -0.00090 -0.00030 0.00083
Cl12 0.00048 -0.00041 -0.00069
Cl13 0.00102 0.00030 -0.00272
Cl14 -0.00007 -0.00132 0.00037
Cl15 0.00209 0.00030 -0.00285
Cl16 -0.00040 0.00052 0.00041
Cl17 -0.00088 -0.00041 0.00043
Cl18 0.00118 -0.00106 0.00007
Cl19 -0.00080 0.00137 -0.00004
Cl20 0.00131 -0.00049 -0.00131
Cl21 -0.00016 0.00045 -0.00027
Cl22 -0.00024 0.00027 0.00073
Cl23 0.00016 0.00005 -0.00028
Cl24 -0.00535 0.00942 -0.00280
Cl25 -0.00082 0.00006 0.00006
Cl26 0.00050 -0.00250 -0.00083
Cl27 -0.00077 0.00039 0.00026
Cl28 -0.00010 -0.00075 -0.00146
Cl29 0.00091 -0.00007 -0.00137
Cl30 0.00044 -0.00090 -0.00653
Cl31 0.00049 -0.00097 0.00000
Cl32 -0.00447 -0.00037 -0.00086
V1 -0.00220 -0.00136 0.00170
V2 0.00123 0.00113 -0.00036
V3 -0.00104 -0.00078 0.00113
V4 0.00087 0.00172 0.00003
Mn1 -0.00176 -0.00080 0.00071
Mn2 -0.00011 0.00075 0.00080
Mn3 0.00095 0.00077 0.00020
Mn4 -0.00049 0.00021 0.00147
Fe1 -0.05565 0.00021 -0.02447
Fe2 -0.02571 -0.00573 0.02660
Fe3 -0.00024 -0.00020 -0.00022
Fe4 0.00031 0.00165 0.00043

Cl7 moved by -0.00151 0.01492 0.00000
Cl1 -0.00003 -0.00237 0.00123
Cl2 0.00726 0.00358 0.00506
Cl3 -0.00053 0.00164 -0.00040
Cl4 0.00106 -0.00064 -0.00077
Cl5 -0.00279 0.00352 0.00606
Cl6 0.00103 -0.00002 0.00150
Cl7 0.00634 -0.03289 0.00611
Cl8 -0.00141 0.00293 0.00094
Cl9 -0.00087 0.00063 0.00022
Cl10 0.00438 0.00631 -0.00701
Cl11 -0.00084 -0.00014 0.00077
Cl12 0.00051 -0.00036 -0.00070
Cl13 0.00095 0.00034 -0.00293
Cl14 0.00034 -0.00060 0.00058
Cl15 0.00024 -0.00053 -0.00277
Cl16 -0.00061 0.00063 0.00025
Cl17 -0.00085 -0.00040 0.00056
Cl18 0.00113 0.00072 -0.00040
Cl19 -0.00076 0.00152 0.00001
Cl20 0.00131 -0.00026 -0.00132
Cl21 0.00013 0.00096 -0.00005
Cl22 -0.00023 0.00033 0.00118
Cl23 0.00045 0.00005 -0.00020
Cl24 -0.00810 0.00799 -0.00358
Cl25 -0.00084 0.00036 0.00009
Cl26 0.00114 -0.00053 0.00045
Cl27 -0.00083 0.00036 0.00025
Cl28 -0.00006 -0.00098 -0.00109
Cl29 0.00101 -0.00012 -0.00111
Cl30 0.00003 -0.00169 -0.00213
Cl31 0.00091 -0.00033 -0.00023
Cl32 -0.00121 0.00000 -0.00058
V1 -0.00226 -0.00175 0.00182
V2 0.00000 0.00065 0.00077
V3 -0.00117 -0.00073 0.00083
V4 0.00058 0.00036 -0.00018
Mn1 -0.00115 -0.00120 0.00143
Mn2 -0.00020 0.00046 0.00084
Mn3 -0.00129 0.00075 0.00009
Mn4 0.00010 0.00070 0.00141
Fe1 -0.00345 0.00560 -0.00233
Fe2 0.00087 0.00529 -0.00345
Fe3 -0.00028 -0.00093 -0.00019
Fe4 -0.00004 0.00079 -0.00101

Cl7 moved by 0.00151 -0.01492 0.00000
Cl1 -0.00198 0.00275 -0.00063
Cl2 -0.00524 -0.00486 -0.00559
Cl3 -0.00040 0.00209 0.00005
Cl4 0.00096 -0.00056 -0.00028
Cl5 0.00128 -0.00260 -0.00595
Cl6 0.00073 -0.00030 0.00291
Cl7 -0.00470 0.03215 -0.00698
Cl8 -0.00017 -0.00119 -0.00004
Cl9 -0.00108 0.00022 0.00061
Cl10 -0.00302 -0.00694 0.00602
Cl11 -0.00089 -0.00011 0.00121
Cl12 0.00044 -0.00063 -0.00041
Cl13 0.00105 0.00022 -0.00199
Cl14 -0.00023 -0.00157 0.00029
Cl15 0.00137 -0.00040 0.00164
Cl16 -0.00094 0.00013 0.00028
Cl17 -0.00103 -0.00028 0.00025
Cl18 0.00064 -0.00185 -0.00003
Cl19 -0.00076 0.00132 0.00007
Cl20 0.00125 -0.00049 -0.00113
Cl21 -0.00054 0.00041 -0.00036
Cl22 -0.00043 0.00040 0.00124
Cl23 0.00049 -0.00004 -0.00055
Cl24 0.00667 -0.00656 0.00443
Cl25 -0.00096 0.00016 0.00015
Cl26 0.00019 -0.00186 -0.00049
Cl27 -0.00085 0.00015 0.00103
Cl28 0.00001 -0.00050 -0.00110
Cl29 0.00096 -0.00007 -0.00085
Cl30 0.00159 0.00092 0.00186
Cl31 0.00065 -0.00092 -0.00046
Cl32 0.00009 0.00055 0.00067
V1 -0.00228 -0.00166 0.00041
V2 0.00257 0.00080 -0.00273
V3 -0.00086 -0.00054 -0.00006
V4 0.00120 0.00136 0.00049
Mn1 0.00054 0.00055 -0.00106
Mn2 0.00003 0.00083 0.00058
Mn3 0.00011 -0.00093 0.00046
Mn4 -0.00053 0.00021 -0.00011
Fe1 0.00295 -0.00545 0.00254
Fe2 -0.00092 -0.00563 0.00380
Fe3 0.00005 0.00122 0.00048
Fe4 0.00198 -0.00053 -0.00069

Cl7 moved by -0.00329 -0.00206 0.01449
Cl1 -0.01367 -0.00001 -0.00580
Cl2 0.00601 0.00542 0.00266
Cl3 -0.00018 0.00224 0.00072
Cl4 0.00070 -0.00105 0.00101
Cl5 -0.00288 0.00880 0.00785
Cl6 0.00089 -0.00064 0.00383
Cl7 0.02176 0.01114 -0.08271
Cl8 -0.00053 0.00219 0.00003
Cl9 -0.00337 -0.00217 0.00342
Cl10 -0.00240 -0.00999 0.00494
Cl11 -0.00089 -0.00008 0.00207
Cl12 0.00067 -0.00082 0.00048
Cl13 0.00109 -0.00006 -0.00078
Cl14 -0.00048 -0.00183 -0.00008
Cl15 0.00471 -0.00312 0.00973
Cl16 -0.00089 0.00005 0.00043
Cl17 -0.00100 -0.00011 -0.00116
Cl18 0.00061 -0.00247 -0.00036
Cl19 -0.00060 0.00171 0.00061
Cl20 0.00114 -0.00042 -0.00055
Cl21 -0.00081 -0.00001 -0.00049
Cl22 0.00009 0.00039 0.00257
Cl23 0.00027 0.00010 -0.00186
Cl24 0.00305 -0.00444 0.00079
Cl25 -0.00059 0.00101 -0.00032
Cl26 0.00133 -0.00043 -0.00055
Cl27 -0.00077 -0.00049 0.00216
Cl28 0.00045 -0.00039 0.00033
Cl29 0.00110 -0.00010 0.00050
Cl30 0.00746 0.00123 0.01198
Cl31 0.00106 -0.00033 -0.00009
Cl32 -0.00056 0.00068 0.00333
V1 -0.00257 -0.00157 -0.00239
V2 0.00259 0.00338 -0.00357
V3 -0.00110 -0.00039 -0.00317
V4 0.00139 0.00089 0.00284
Mn1 -0.00002 0.00270 -0.00174
Mn2 -0.00030 0.00057 -0.00069
Mn3 -0.00203 -0.00156 -0.00118
Mn4 -0.00170 0.00090 -0.00313
Fe1 -0.00049 -0.00202 0.01276
Fe2 -0.01684 -0.00610 0.03564
Fe3 -0.00007 0.00044 0.00243
Fe4 -0.00163 -0.00325 -0.00250

Cl7 moved by 0.00329 0.00206 -0.01449
Cl1 0.01190 0.00041 0.00648
Cl2 -0.00411 -0.00678 -0.00336
Cl3 -0.00075 0.00149 -0.00108
Cl4 0.00132 -0.00015 -0.00207
Cl5 0.00140 -0.00804 -0.00778
Cl6 0.00087 0.00032 0.00058
Cl7 -0.02296 -0.01262 0.08580
Cl8 -0.00101 -0.00056 0.00084
Cl9 0.00147 0.00306 -0.00265
Cl10 0.00372 0.00942 -0.00583
Cl11 -0.00084 -0.00017 -0.00010
Cl12 0.00029 -0.00017 -0.00159
Cl13 0.00092 0.00062 -0.00415
Cl14 0.00060 -0.00033 0.00096
Cl15 -0.00298 0.00212 -0.01056
Cl16 -0.00067 0.00071 0.00009
Cl17 -0.00088 -0.00058 0.00197
Cl18 0.00116 0.00136 -0.00008
Cl19 -0.00092 0.00113 -0.00052
Cl20 0.00142 -0.00032 -0.00190
Cl21 0.00041 0.00138 0.00007
Cl22 -0.00075 0.00034 -0.00016
Cl23 0.00067 -0.00009 0.00112
Cl24 -0.00472 0.00608 -0.00010
Cl25 -0.00121 -0.00049 0.00056
Cl26 0.00001 -0.00193 0.00054
Cl27 -0.00090 0.00100 -0.00089
Cl28 -0.00051 -0.00108 -0.00254
Cl29 0.00087 -0.00009 -0.00246
Cl30 -0.00606 -0.00198 -0.01262
Cl31 0.00050 -0.00094 -0.00061
Cl32 -0.00063 -0.00012 -0.00318
V1 -0.00197 -0.00183 0.00464
V2 -0.00001 -0.00197 0.00161
V3 -0.00093 -0.00088 0.00395
V4 0.00038 0.00082 -0.00255
Mn1 -0.00059 -0.00333 0.00213
Mn2 0.00014 0.00071 0.00211
Mn3 0.00086 0.00138 0.00174
Mn4 0.00125 0.00001 0.00444
Fe1 0.00068 0.00213 -0.01232
Fe2 0.01914 0.00661 -0.03919
Fe3 -0.00016 -0.00014 -0.00215
Fe4 0.00358 0.00352 0.00079

Cl8 moved by 0.01500 0.00003 0.00001
Cl1 -0.00079 0.00057 0.00085
Cl2 0.01153 0.00214 -0.00006
Cl3 -0.00053 0.00189 -0.00029
Cl4 0.00102 -0.00055 -0.00062
Cl5 -0.00081 0.00047 0.00009
Cl6 0.00090 -0.00010 0.00195
Cl7 0.00128 -0.00092 -0.00010
Cl8 -0.04930 0.00707 0.03026
Cl9 -0.00094 0.00031 0.00036
Cl10 0.00144 -0.00047 -0.00156
Cl11 -0.00172 -0.00035 0.00190
Cl12 0.00017 -0.00052 -0.00028
Cl13 0.00086 0.00033 -0.00275
Cl14 -0.00007 -0.00106 0.00053
Cl15 0.00080 -0.00015 -0.00062
Cl16 0.00224 0.00833 0.00560
Cl17 -0.00169 0.00373 -0.00263
Cl18 0.00106 -0.00040 -0.00021
Cl19 -0.00066 0.00135 0.00011
Cl20 0.00122 -0.00022 -0.00143
Cl21 -0.00029 0.00071 0.00035
Cl22 -0.00033 0.00038 0.00111
Cl23 0.00532 -0.00700 0.00364
Cl24 -0.00066 0.00125 0.00033
Cl25 -0.00097 0.00034 0.00008
Cl26 0.00049 -0.00114 0.00004
Cl27 -0.00060 0.00046 0.00074
Cl28 -0.00015 -0.00056 -0.00166
Cl29 0.00098 -0.00007 -0.00110
Cl30 0.00077 -0.00045 -0.00013
Cl31 0.00193 -0.00763 -0.00797
Cl32 -0.00013 0.00181 -0.00021
V1 -0.00172 -0.00183 0.00157
V2 0.00152 0.00049 -0.00035
V3 -0.00106 -0.00066 0.00059
V4 0.00263 0.00070 -0.00031
Mn1 0.00008 -0.00172 0.00014
Mn2 0.00152 0.00085 0.00031
Mn3 0.01574 0.00756 -0.02368
Mn4 -0.00023 0.00010 0.00099
Fe1 -0.00001 -0.00177 -0.00109
Fe2 0.00006 0.00031 -0.00013
Fe3 0.00800 -0.01366 -0.00365
Fe4 0.00107 0.00008 -0.00071

Cl8 moved by -0.01500 -0.00003 -0.00001
Cl1 -0.00108 -0.00018 -0.00028
Cl2 -0.00965 -0.00362 -0.00049
Cl3 -0.00040 0.00185 -0.00006
Cl4 0.00099 -0.00066 -0.00043
Cl5 -0.00074 0.00047 0.00013
Cl6 0.00086 -0.00022 0.00246
Cl7 0.00005 0.00019 -0.00073
Cl8 0.04778 -0.00492 -0.03035
Cl9 -0.00100 0.00055 0.00046
Cl10 -0.00014 -0.00032 0.00070
Cl11 -0.00004 0.00011 0.00006
Cl12 0.00078 -0.00048 -0.00082
Cl13 0.00114 0.00024 -0.00218
Cl14 0.00017 -0.00111 0.00035
Cl15 0.00080 -0.00081 -0.00049
Cl16 -0.00380 -0.00746 -0.00500
Cl17 -0.00023 -0.00443 0.00346
Cl18 0.00071 -0.00072 -0.00024
Cl19 -0.00086 0.00149 -0.00003
Cl20 0.00134 -0.00052 -0.00101
Cl21 -0.00011 0.00065 -0.00076
Cl22 -0.00032 0.00035 0.00130
Cl23 -0.00446 0.00716 -0.00445
Cl24 -0.00097 0.00032 0.00043
Cl25 -0.00083 0.00018 0.00017
Cl26 0.00086 -0.00123 -0.00007
Cl27 -0.00107 0.00006 0.00055
Cl28 0.00009 -0.00091 -0.00055
Cl29 0.00099 -0.00012 -0.00085
Cl30 0.00082 -0.00031 -0.00017
Cl31 -0.00033 0.00641 0.00731
Cl32 -0.00095 -0.00124 0.00033
V1 -0.00282 -0.00158 0.00067
V2 0.00105 0.00093 -0.00161
V3 -0.00097 -0.00061 0.00019
V4 -0.00085 0.00103 0.00061
Mn1 -0.00068 0.00108 0.00023
Mn2 -0.00169 0.00044 0.00111
Mn3 -0.01711 -0.00812 0.02515
Mn4 -0.00020 0.00080 0.00031
Fe1 -0.00015 0.00189 0.00145
Fe2 0.00007 -0.00054 0.00027
Fe3 -0.00796 0.01367 0.00388
Fe4 0.00087 0.00019 -0.00099

Cl8 moved by -0.00151 0.01492 0.00000
Cl1 0.00049 0.00093 0.00146
Cl2 0.00325 0.00180 -0.00073
Cl3 -0.00052 0.00202 -0.00044
Cl4 0.00107 0.00021 -0.00059
Cl5 -0.00045 0.00151 0.00067
Cl6 0.00070 -0.00028 0.00184
Cl7 -0.00075 0.00157 0.00092
Cl8 0.01069 -0.10931 -0.00732
Cl9 -0.00108 0.00024 0.00082
Cl10 0.00023 -0.00089 0.00018
Cl11 -0.00167 -0.00143 -0.00379
Cl12 0.00070 -0.00017 0.00035
Cl13 0.00111 0.00020 -0.00285
Cl14 -0.00055 -0.00199 -0.00074
Cl15 0.00153 0.00100 -0.00087
Cl16 0.00745 0.00813 0.00868
Cl17 0.00195 0.00933 -0.01053
Cl18 0.00189 0.00414 0.00228
Cl19 -0.00083 0.00153 0.00051
Cl20 0.00146 -0.00160 -0.00115
Cl21 -0.00033 -0.00049 -0.00072
Cl22 -0.00021 0.00051 0.00123
Cl23 -0.00899 0.00707 -0.00740
Cl24 -0.00037 0.00383 0.00011
Cl25 -0.00066 0.00102 -0.00099
Cl26 0.00092 -0.00029 -0.00056
Cl27 -0.00059 0.00142 0.00090
Cl28 0.00002 -0.00062 -0.00226
Cl29 0.00102 0.00009 -0.00092
Cl30 0.00119 0.00038 0.00025
Cl31 -0.00497 0.00006 0.01209
Cl32 0.00246 0.00709 -0.00259
V1 -0.00300 -0.00108 0.00333
V2 0.00165 0.00241 -0.00099
V3 -0.00133 -0.00164 -0.00036
V4 0.00213 0.00136 0.00571
Mn1 -0.00235 -0.00413 -0.00093
Mn2 -0.00063 0.00350 -0.00192
Mn3 -0.00018 0.00519 0.00145
Mn4 -0.00101 -0.00135 0.00268
Fe1 -0.00152 -0.00606 -0.00086
Fe2 -0.00067 -0.00070 -0.00274
Fe3 -0.00958 0.06727 0.00741
Fe4 0.00029 -0.00179 -0.00064

Cl8 moved by 0.00151 -0.01492 0.00000
Cl1 -0.00238 -0.00054 -0.00090
Cl2 -0.00125 -0.00305 0.00010
Cl3 -0.00041 0.00171 0.00009
Cl4 0.00095 -0.00140 -0.00047
Cl5 -0.00111 -0.00056 -0.00045
Cl6 0.00105 -0.00004 0.00257
Cl7 0.00214 -0.00237 -0.00176
Cl8 -0.01141 0.10478 0.00734
Cl9 -0.00086 0.00063 0.00000
Cl10 0.00103 0.00012 -0.00098
Cl11 -0.00009 0.00120 0.00570
Cl12 0.00025 -0.00083 -0.00146
Cl13 0.00089 0.00036 -0.00208
Cl14 0.00065 -0.00020 0.00160
Cl15 0.00007 -0.00193 -0.00025
Cl16 -0.00882 -0.00728 -0.00799
Cl17 -0.00373 -0.00977 0.01107
Cl18 -0.00011 -0.00515 -0.00269
Cl19 -0.00069 0.00131 -0.00043
Cl20 0.00110 0.00085 -0.00129
Cl21 -0.00006 0.00184 0.00032
Cl22 -0.00044 0.00022 0.00118
Cl23 0.00971 -0.00693 0.00652
Cl24 -0.00126 -0.00223 0.00065
Cl25 -0.00114 -0.00050 0.00122
Cl26 0.00042 -0.00208 0.00053
Cl27 -0.00109 -0.00090 0.00038
Cl28 -0.00007 -0.00085 0.00004
Cl29 0.00095 -0.00027 -0.00104
Cl30 0.00039 -0.00113 -0.00054
Cl31 0.00644 -0.00140 -0.01261
Cl32 -0.00360 -0.00661 0.00276
V1 -0.00155 -0.00233 -0.00107
V2 0.00092 -0.00096 -0.00098
V3 -0.00070 0.00037 0.00113
V4 -0.00034 0.00039 -0.00535
Mn1 0.00172 0.00347 0.00128
Mn2 0.00047 -0.00218 0.00334
Mn3 -0.00106 -0.00532 -0.00081
Mn4 0.00059 0.00224 -0.00140
Fe1 0.00139 0.00608 0.00120
Fe2 0.00081 0.00043 0.00287
Fe3 0.00856 -0.06122 -0.00632
Fe4 0.00164 0.00204 -0.00105

Cl8 moved by -0.00329 -0.00206 0.01449
Cl1 -0.00066 0.00041 -0.00036
Cl2 -0.00420 -0.00338 -0.00145
Cl3 -0.00043 0.00161 0.00005
Cl4 0.00090 -0.00078 -0.00022
Cl5 -0.00071 0.00033 0.00018
Cl6 0.00113 -0.00034 0.00383
Cl7 0.00001 -0.00010 -0.00117
Cl8 0.03946 0.01061 -0.07897
Cl9 -0.00108 0.00070 0.00058
Cl10 -0.00049 -0.00011 0.00121
Cl11 0.00112 -0.00084 0.00961
Cl12 0.00074 -0.00029 -0.00063
Cl13 0.00112 0.00006 -0.00107
Cl14 0.00058 -0.00074 0.00075
Cl15 0.00058 -0.00084 -0.00093
Cl16 0.00057 0.00300 -0.00108
Cl17 -0.00241 -0.01043 0.00701
Cl18 0.00063 -0.00259 -0.00102
Cl19 -0.00075 0.00187 0.00024
Cl20 0.00108 -0.00024 -0.00060
Cl21 0.00171 0.00053 0.00282
Cl22 -0.00031 0.00025 0.00185
Cl23 0.00392 -0.00302 0.00020
Cl24 -0.00096 -0.00001 -0.00006
Cl25 -0.00111 -0.00020 0.00087
Cl26 0.00066 -0.00178 0.00036
Cl27 -0.00111 0.00021 0.00082
Cl28 0.00002 -0.00119 -0.00023
Cl29 0.00105 -0.00021 -0.00025
Cl30 0.00088 -0.00042 -0.00017
Cl31 -0.00430 0.01245 0.00906
Cl32 -0.00233 -0.00387 0.00043
V1 -0.00142 -0.00098 -0.00236
V2 -0.00005 0.00050 -0.00373
V3 -0.00092 -0.00077 -0.00086
V4 -0.00083 0.00168 -0.00278
Mn1 0.00043 0.00022 0.00121
Mn2 -0.00181 -0.00117 -0.00010
Mn3 -0.02853 -0.01483 0.04374
Mn4 0.00018 0.00133 0.00000
Fe1 0.00091 0.00219 0.00300
Fe2 0.00013 -0.00084 0.00044
Fe3 -0.00431 0.01121 0.01193
Fe4 0.00088 0.00083 -0.00216

Cl8 moved by 0.00329 0.00206 -0.01449
Cl1 -0.00120 0.00000 0.00094
Cl2 0.00609 0.00205 0.00081
Cl3 -0.00050 0.00211 -0.00040
Cl4 0.00112 -0.00042 -0.00084
Cl5 -0.00085 0.00062 0.00004
Cl6 0.00062 0.00002 0.00058
Cl7 0.00131 -0.00062 0.00036
Cl8 -0.03887 -0.00775 0.07713
Cl9 -0.00086 0.00016 0.00025
Cl10 0.00181 -0.00068 -0.00208
Cl11 -0.00280 0.00057 -0.00743
Cl12 0.00021 -0.00071 -0.00048
Cl13 0.00087 0.00051 -0.00386
Cl14 -0.00048 -0.00142 0.00013
Cl15 0.00102 -0.00011 -0.00019
Cl16 -0.00217 -0.00231 0.00153
Cl17 0.00057 0.00999 -0.00627
Cl18 0.00115 0.00148 0.00056
Cl19 -0.00077 0.00097 -0.00016
Cl20 0.00148 -0.00049 -0.00185
Cl21 -0.00217 0.00086 -0.00335
Cl22 -0.00034 0.00048 0.00056
Cl23 -0.00293 0.00298 -0.00088
Cl24 -0.00068 0.00157 0.00082
Cl25 -0.00069 0.00072 -0.00062
Cl26 0.00068 -0.00059 -0.00038
Cl27 -0.00057 0.00030 0.00045
Cl28 -0.00007 -0.00027 -0.00201
Cl29 0.00092 0.00002 -0.00171
Cl30 0.00071 -0.00034 -0.00013
Cl31 0.00574 -0.01346 -0.00960
Cl32 0.00122 0.00440 -0.00031
V1 -0.00309 -0.00242 0.00459
V2 0.00265 0.00092 0.00177
V3 -0.00110 -0.00051 0.00164
V4 0.00263 0.00004 0.00306
Mn1 -0.00103 -0.00083 -0.00084
Mn2 0.00163 0.00244 0.00155
Mn3 0.02516 0.01341 -0.04035
Mn4 -0.00060 -0.00042 0.00130
Fe1 -0.00105 -0.00209 -0.00265
Fe2 0.00001 0.00062 -0.00031
Fe3 0.00417 -0.01122 -0.01185
Fe4 0.00106 -0.00056 0.00047

Cl9 moved by 0.01500 0.00003 0.00001
Cl1 -0.00293 -0.00040 0.00281
Cl2 0.00078 -0.00073 -0.00054
Cl3 -0.00073 0.00197 -0.00008
Cl4 0.00191 -0.00100 -0.00174
Cl5 -0.00035 0.00430 -0.00034
Cl6 0.00007 0.00143 0.00069
Cl7 0.00082 -0.00024 -0.00286
Cl8 -0.00075 0.00072 0.00031
Cl9 -0.05628 0.00513 0.04049
Cl10 0.00235 -0.01076 -0.00783
Cl11 -0.00089 -0.00004 0.00069
Cl12 0.00047 -0.00052 -0.00068
Cl13 0.00297 -0.00351 -0.00062
Cl14 -0.00199 -0.00077 0.00054
Cl15 0.00068 -0.00042 -0.00085
Cl16 -0.00082 0.00039 0.00011
Cl17 -0.00073 -0.00020 0.00056
Cl18 0.00086 -0.00048 -0.00028
Cl19 -0.00076 0.00135 -0.00004
Cl20 0.00108 -0.00020 -0.00123
Cl21 0.00063 0.00634 0.00154
Cl22 -0.00018 0.00084 0.00201
Cl23 0.00033 -0.00002 -0.00026
Cl24 -0.00086 0.00089 0.00019
Cl25 -0.00087 0.00054 0.00004
Cl26 0.00072 -0.00051 0.00006
Cl27 -0.00085 0.00017 0.00037
Cl28 -0.00013 -0.00063 -0.00136
Cl29 0.00187 -0.00106 -0.00096
Cl30 0.01431 0.00372 -0.00096
Cl31 0.00076 -0.00062 -0.00055
Cl32 -0.00059 0.00028 -0.00029
V1 -0.00112 -0.00191 0.00122
V2 0.01559 -0.00886 -0.00575
V3 -0.00117 -0.00007 0.00054
V4 0.00115 -0.00082 -0.00012
Mn1 -0.00027 -0.00045 0.00062
Mn2 -0.00005 0.00054 0.00099
Mn3 -0.00044 -0.00005 0.00078
Mn4 0.00012 0.00038 0.00144
Fe1 0.00164 0.00000 0.00110
Fe2 0.02303 0.00698 -0.02754
Fe3 -0.00014 0.00024 0.00034
Fe4 0.00074 -0.00196 -0.00258

Cl9 moved by -0.01500 -0.00003 -0.00001
Cl1 0.00104 0.00081 -0.00228
Cl2 0.00114 -0.00060 -0.00010
Cl3 -0.00019 0.00176 -0.00026
Cl4 0.00014 -0.00021 0.00064
Cl5 -0.00119 -0.00335 0.00056
Cl6 0.00166 -0.00175 0.00373
Cl7 0.00049 -0.00048 0.00204
Cl8 -0.00080 0.00094 0.00056
Cl9 0.05469 -0.00365 -0.04104
Cl10 -0.00106 0.01001 0.00713
Cl11 -0.00085 -0.00021 0.00129
Cl12 0.00048 -0.00048 -0.00043
Cl13 -0.00103 0.00419 -0.00434
Cl14 0.00206 -0.00147 0.00030
Cl15 0.00092 -0.00053 -0.00027
Cl16 -0.00074 0.00036 0.00042
Cl17 -0.00115 -0.00048 0.00024
Cl18 0.00092 -0.00062 -0.00017
Cl19 -0.00076 0.00149 0.00012
Cl20 0.00148 -0.00054 -0.00121
Cl21 -0.00102 -0.00488 -0.00188
Cl22 -0.00047 -0.00013 0.00040
Cl23 0.00061 0.00003 -0.00050
Cl24 -0.00078 0.00068 0.00057
Cl25 -0.00093 -0.00003 0.00020
Cl26 0.00062 -0.00187 -0.00009
Cl27 -0.00082 0.00035 0.00091
Cl28 0.00008 -0.00085 -0.00084
Cl29 0.00011 0.00085 -0.00100
Cl30 -0.01295 -0.00462 0.00079
Cl31 0.00080 -0.00064 -0.00014
Cl32 -0.00050 0.00028 0.00040
V1 -0.00342 -0.00147 0.00099
V2 -0.01279 0.01008 0.00367
V3 -0.00087 -0.00120 0.00023
V4 0.00069 0.00253 0.00045
Mn1 -0.00034 -0.00018 -0.00025
Mn2 -0.00012 0.00074 0.00042
Mn3 -0.00074 -0.00015 -0.00024
Mn4 -0.00056 0.00053 -0.00014
Fe1 -0.00178 0.00009 -0.00074
Fe2 -0.02319 -0.00765 0.02900
Fe3 -0.00009 0.00004 -0.00004
Fe4 0.00118 0.00225 0.00090

Cl9 moved by -0.00151 0.01492 0.00000
Cl1 -0.00182 0.00025 -0.00576
Cl2 0.00086 -0.00161 -0.00084
Cl3 -0.00073 0.00086 -0.00103
Cl4 0.00094 -0.00107 -0.00040
Cl5 0.00482 0.01140 -0.00351
Cl6 0.00201 0.00403 -0.00289
Cl7 0.00096 -0.00014 -0.00276
Cl8 -0.00089 0.00062 0.00067
Cl9 0.00944 -0.10261 -0.00747
Cl10 -0.00580 0.00155 0.00972
Cl11 -0.00085 0.00009 0.00021
Cl12 0.00068 -0.00025 -0.00044
Cl13 -0.00343 0.00448 -0.00651
Cl14 0.00134 0.00620 0.00281
Cl15 0.00083 -0.00034 -0.00134
Cl16 -0.00065 0.00064 0.00038
Cl17 -0.00043 -0.00015 0.00104
Cl18 0.00098 0.00001 -0.00001
Cl19 -0.00061 0.00214 0.00044
Cl20 0.00143 0.00045 -0.00167
Cl21 0.00359 0.00566 0.00293
Cl22 0.00088 0.00121 0.00215
Cl23 0.00072 0.00015 0.00029
Cl24 -0.00074 0.00131 0.00004
Cl25 -0.00033 0.00220 -0.00020
Cl26 0.00138 0.00072 -0.00028
Cl27 -0.00092 0.00026 0.00073
Cl28 -0.00022 -0.00105 -0.00189
Cl29 -0.00044 0.00216 0.00067
Cl30 0.00361 0.00037 -0.00055
Cl31 0.00072 -0.00054 -0.00036
Cl32 -0.00080 -0.00001 -0.00080
V1 -0.00183 -0.00167 0.00511
V2 -0.00723 0.06035 0.00821
V3 -0.00128 -0.00053 -0.00148
V4 -0.00164 -0.00329 -0.00145
Mn1 -0.00060 -0.00092 0.00041
Mn2 -0.00044 -0.00016 0.00104
Mn3 -0.00013 0.00050 0.00096
Mn4 0.00020 0.00114 0.00136
Fe1 -0.00005 -0.00001 0.00332
Fe2 -0.00125 0.00949 0.00202
Fe3 -0.00043 -0.00038 -0.00084
Fe4 -0.00187 -0.00355 -0.00207

Cl9 moved by 0.00151 -0.01492 0.00000
Cl1 -0.00006 0.00020 0.00624
Cl2 0.00106 0.00027 0.00020
Cl3 -0.00020 0.00286 0.00068
Cl4 0.00107 -0.00013 -0.00065
Cl5 -0.00652 -0.01069 0.00387
Cl6 -0.00021 -0.00424 0.00722
Cl7 0.00036 -0.00058 0.00193
Cl8 -0.00065 0.00102 0.00020
Cl9 -0.01083 0.09831 0.00754
Cl10 0.00702 -0.00232 -0.01041
Cl11 -0.00089 -0.00034 0.00176
Cl12 0.00028 -0.00075 -0.00067
Cl13 0.00533 -0.00385 0.00152
Cl14 -0.00122 -0.00823 -0.00186
Cl15 0.00078 -0.00061 0.00022
Cl16 -0.00090 0.00011 0.00015
Cl17 -0.00144 -0.00054 -0.00023
Cl18 0.00080 -0.00110 -0.00043
Cl19 -0.00091 0.00070 -0.00036
Cl20 0.00113 -0.00119 -0.00077
Cl21 -0.00394 -0.00424 -0.00332
Cl22 -0.00156 -0.00050 0.00025
Cl23 0.00022 -0.00013 -0.00103
Cl24 -0.00089 0.00028 0.00072
Cl25 -0.00147 -0.00167 0.00045
Cl26 -0.00004 -0.00308 0.00025
Cl27 -0.00076 0.00026 0.00055
Cl28 0.00016 -0.00043 -0.00031
Cl29 0.00249 -0.00245 -0.00268
Cl30 -0.00194 -0.00106 0.00024
Cl31 0.00084 -0.00072 -0.00033
Cl32 -0.00029 0.00057 0.00090
V1 -0.00270 -0.00174 -0.00288
V2 0.00929 -0.05383 -0.00941
V3 -0.00075 -0.00077 0.00226
V4 0.00337 0.00499 0.00174
Mn1 -0.00001 0.00027 -0.00004
Mn2 0.00027 0.00144 0.00038
Mn3 -0.00105 -0.00069 -0.00041
Mn4 -0.00063 -0.00024 -0.00006
Fe1 -0.00009 0.00009 -0.00292
Fe2 0.00143 -0.00971 -0.00199
Fe3 0.00020 0.00066 0.00111
Fe4 0.00382 0.00376 0.00038

Cl9 moved by -0.00329 -0.00206 0.01449
Cl1 0.00221 -0.00248 0.01552
Cl2 0.00128 0.00021 0.00038
Cl3 0.00080 0.00123 0.00262
Cl4 -0.00038 0.00007 0.00132
Cl5 -0.00349 -0.00753 0.00038
Cl6 0.00057 -0.00668 0.00483
Cl7 0.00049 -0.00061 0.00350
Cl8 -0.00081 0.00127 0.00064
Cl9 0.05160 0.01065 -0.10213
Cl10 -0.00595 0.01460 0.00640
Cl11 -0.00087 -0.00041 0.00192
Cl12 0.00054 -0.00063 -0.00014
Cl13 0.00269 -0.00266 -0.00123
Cl14 -0.00002 -0.00266 -0.00220
Cl15 0.00087 -0.00093 0.00108
Cl16 -0.00075 0.00025 0.00065
Cl17 -0.00149 -0.00038 0.00011
Cl18 0.00087 -0.00086 -0.00014
Cl19 -0.00074 0.00144 0.00026
Cl20 0.00128 -0.00109 -0.00080
Cl21 -0.00065 0.00003 -0.00071
Cl22 0.00031 0.00076 0.00056
Cl23 0.00043 -0.00010 -0.00087
Cl24 -0.00089 -0.00016 0.00093
Cl25 -0.00112 -0.00046 -0.00025
Cl26 0.00060 -0.00192 -0.00018
Cl27 -0.00080 0.00029 0.00146
Cl28 0.00035 -0.00073 -0.00012
Cl29 -0.00005 0.00033 -0.00143
Cl30 -0.00662 -0.00298 -0.00146
Cl31 0.00084 -0.00062 0.00016
Cl32 -0.00014 0.00039 0.00174
V1 -0.00320 0.00038 -0.00181
V2 -0.00495 0.01172 0.01699
V3 -0.00081 -0.00158 -0.00035
V4 0.00206 0.00276 0.00119
Mn1 -0.00022 0.00038 -0.00110
Mn2 -0.00015 0.00097 -0.00036
Mn3 -0.00113 -0.00064 -0.00136
Mn4 -0.00100 0.00048 -0.00182
Fe1 -0.00047 0.00070 -0.00477
Fe2 -0.03387 -0.01482 0.05822
Fe3 0.00006 0.00010 -0.00005
Fe4 0.00269 0.00192 0.00242

Cl9 moved by 0.00329 0.00206 -0.01449
Cl1 -0.00394 0.00280 -0.01451
Cl2 0.00064 -0.00154 -0.00101
Cl3 -0.00177 0.00254 -0.00307
Cl4 0.00247 -0.00128 -0.00245
Cl5 0.00190 0.00834 -0.00015
Cl6 0.00122 0.00652 -0.00045
Cl7 0.00082 -0.00010 -0.00426
Cl8 -0.00073 0.00038 0.00023
Cl9 -0.05049 -0.00836 0.09870
Cl10 0.00707 -0.01505 -0.00705
Cl11 -0.00087 0.00016 0.00007
Cl12 0.00041 -0.00037 -0.00097
Cl13 -0.00066 0.00322 -0.00365
Cl14 0.00011 0.00042 0.00309
Cl15 0.00073 -0.00002 -0.00219
Cl16 -0.00081 0.00051 -0.00013
Cl17 -0.00040 -0.00030 0.00068
Cl18 0.00091 -0.00025 -0.00030
Cl19 -0.00078 0.00140 -0.00017
Cl20 0.00128 0.00035 -0.00163
Cl21 0.00025 0.00132 0.00024
Cl22 -0.00096 -0.00003 0.00186
Cl23 0.00051 0.00011 0.00011
Cl24 -0.00075 0.00173 -0.00017
Cl25 -0.00068 0.00097 0.00050
Cl26 0.00074 -0.00046 0.00015
Cl27 -0.00088 0.00022 -0.00018
Cl28 -0.00040 -0.00074 -0.00207
Cl29 0.00202 -0.00052 -0.00052
Cl30 0.00810 0.00222 0.00111
Cl31 0.00072 -0.00063 -0.00085
Cl32 -0.00095 0.00017 -0.00163
V1 -0.00132 -0.00381 0.00399
V2 0.00752 -0.01047 -0.01917
V3 -0.00121 0.00032 0.00111
V4 -0.00026 -0.00100 -0.00083
Mn1 -0.00038 -0.00101 0.00147
Mn2 -0.00002 0.00032 0.00177
Mn3 -0.00005 0.00043 0.00190
Mn4 0.00058 0.00042 0.00311
Fe1 0.00033 -0.00060 0.00511
Fe2 0.03099 0.01314 -0.05402
Fe3 -0.00029 0.00018 0.00035
Fe4 -0.00073 -0.00164 -0.00411

Cl10 moved by 0.01500 0.00003 0.00001
Cl1 0.00255 -0.00487 0.00302
Cl2 0.00057 -0.00052 -0.00025
Cl3 -0.00078 0.00135 -0.00029
Cl4 0.00104 -0.00072 -0.00065
Cl5 -0.00066 0.00065 0.00023
Cl6 0.00225 0.00253 -0.00321
Cl7 0.00023 0.00332 -0.00318
Cl8 0.00000 0.00050 -0.00060
Cl9 0.00069 -0.00585 -0.00683
Cl10 -0.05935 0.00470 0.04556
Cl11 -0.00120 0.00004 0.00048
Cl12 0.00048 -0.00045 -0.00067
Cl13 -0.00104 -0.00105 0.00117
Cl14 0.00062 0.00125 0.00108
Cl15 0.00076 -0.00036 -0.00085
Cl16 -0.00078 0.00041 0.00015
Cl17 -0.00019 -0.00107 0.00050
Cl18 0.00087 -0.00048 -0.00027
Cl19 -0.00077 0.00161 0.00004
Cl20 0.00133 -0.00014 -0.00120
Cl21 0.01195 0.00461 -0.00141
Cl22 -0.00043 0.00041 0.00154
Cl23 0.00066 0.00044 0.00026
Cl24 -0.00100 0.00100 0.00033
Cl25 -0.00075 0.00139 0.00026
Cl26 0.00071 -0.00054 -0.00019
Cl27 -0.00086 0.00027 0.00050
Cl28 0.00012 -0.00066 -0.00146
Cl29 0.00130 0.00009 -0.00060
Cl30 0.00295 0.00659 0.00287
Cl31 0.00073 -0.00068 -0.00063
Cl32 -0.00077 0.00035 -0.00024
V1 0.00017 -0.00180 0.00210
V2 0.02926 0.00562 -0.03531
V3 -0.00106 -0.00063 0.00028
V4 0.00023 -0.00141 -0.00128
Mn1 -0.00027 -0.00047 0.00049
Mn2 -0.00010 0.00031 0.00114
Mn3 -0.00006 -0.00007 0.00104
Mn4 0.00008 0.00048 0.00119
Fe1 0.00173 -0.00070 0.00050
Fe2 0.00772 -0.01330 -0.00429
Fe3 -0.00017 0.00036 0.00013
Fe4 0.00121 -0.00254 -0.00146

Cl10 moved by -0.01500 -0.00003 -0.00001
Cl1 -0.00436 0.00518 -0.00242
Cl2 0.00134 -0.00082 -0.00040
Cl3 -0.00015 0.00236 -0.00006
Cl4 0.00098 -0.00048 -0.00040
Cl5 -0.00087 0.00032 0.00000
Cl6 -0.00044 -0.00283 0.00760
Cl7 0.00114 -0.00404 0.00234
Cl8 -0.00157 0.00115 0.00151
Cl9 -0.00270 0.00667 0.00759
Cl10 0.06027 -0.00606 -0.04477
Cl11 -0.00054 -0.00028 0.00150
Cl12 0.00048 -0.00055 -0.00044
Cl13 0.00304 0.00159 -0.00607
Cl14 -0.00052 -0.00345 -0.00021
Cl15 0.00084 -0.00059 -0.00027
Cl16 -0.00078 0.00034 0.00037
Cl17 -0.00170 0.00041 0.00032
Cl18 0.00091 -0.00062 -0.00017
Cl19 -0.00075 0.00124 0.00005
Cl20 0.00123 -0.00060 -0.00124
Cl21 -0.01215 -0.00309 0.00089
Cl22 -0.00022 0.00032 0.00088
Cl23 0.00028 -0.00042 -0.00101
Cl24 -0.00063 0.00058 0.00043
Cl25 -0.00105 -0.00087 -0.00002
Cl26 0.00063 -0.00183 0.00016
Cl27 -0.00082 0.00025 0.00078
Cl28 -0.00018 -0.00082 -0.00074
Cl29 0.00066 -0.00028 -0.00136
Cl30 -0.00135 -0.00743 -0.00320
Cl31 0.00083 -0.00057 -0.00006
Cl32 -0.00032 0.00021 0.00034
V1 -0.00470 -0.00160 0.00014
V2 -0.02639 -0.00366 0.03183
V3 -0.00097 -0.00065 0.00048
V4 0.00159 0.00309 0.00159
Mn1 -0.00034 -0.00018 -0.00012
Mn2 -0.00008 0.00097 0.00027
Mn3 -0.00111 -0.00011 -0.00050
Mn4 -0.00050 0.00043 0.00011
Fe1 -0.00188 0.00078 -0.00011
Fe2 -0.00785 0.01320 0.00445
Fe3 -0.00005 -0.00009 0.00015
Fe4 0.00071 0.00280 -0.00024

Cl10 moved by -0.00151 0.01492 0.00000
Cl1 -0.00836 0.00646 -0.00556
Cl2 0.00077 -0.00192 -0.00118
Cl3 -0.00072 0.00083 -0.00087
Cl4 0.00084 -0.00085 -0.00025
Cl5 0.00051 0.00542 0.00225
Cl6 0.00266 -0.00078 -0.00233
Cl7 0.00300 0.00604 -0.00853
Cl8 -0.00092 0.00035 0.00074
Cl9 -0.01138 0.00199 0.01409
Cl10 0.01178 -0.08711 -0.00547
Cl11 -0.00074 0.00012 0.00018
Cl12 0.00062 -0.00020 -0.00042
Cl13 0.00098 0.00042 -0.00891
Cl14 0.00518 0.00607 -0.00140
Cl15 0.00082 -0.00030 -0.00139
Cl16 -0.00056 0.00069 0.00045
Cl17 -0.00202 0.00149 0.00181
Cl18 0.00106 0.00038 0.00021
Cl19 -0.00066 0.00206 0.00032
Cl20 0.00140 0.00032 -0.00149
Cl21 0.00266 0.00284 -0.00100
Cl22 -0.00015 0.00051 0.00201
Cl23 0.00178 0.00086 0.00062
Cl24 -0.00069 0.00168 -0.00023
Cl25 0.00020 0.00273 -0.00009
Cl26 0.00097 0.00081 -0.00040
Cl27 -0.00092 0.00036 0.00066
Cl28 -0.00031 -0.00108 -0.00199
Cl29 0.00139 0.00025 -0.00007
Cl30 0.00709 0.00749 0.00470
Cl31 0.00070 -0.00061 -0.00020
Cl32 -0.00082 -0.00013 -0.00089
V1 -0.00228 -0.00273 0.00433
V2 -0.00136 0.01573 0.00244
V3 -0.00122 -0.00111 -0.00081
V4 -0.00224 -0.00346 -0.00046
Mn1 -0.00075 -0.00123 0.00057
Mn2 -0.00037 -0.00005 0.00088
Mn3 -0.00012 0.00078 0.00094
Mn4 0.00030 0.00114 0.00149
Fe1 0.00047 0.00044 0.00471
Fe2 -0.00638 0.03844 0.00557
Fe3 -0.00065 -0.00015 -0.00188
Fe4 -0.00159 -0.00499 -0.00312

Cl10 moved by 0.00151 -0.01492 0.00000
Cl1 0.00670 -0.00621 0.00626
Cl2 0.00114 0.00060 0.00054
Cl3 -0.00020 0.00290 0.00052
Cl4 0.00118 -0.00036 -0.00080
Cl5 -0.00207 -0.00455 -0.00206
Cl6 -0.00098 0.00038 0.00676
Cl7 -0.00175 -0.00694 0.00790
Cl8 -0.00062 0.00131 0.00012
Cl9 0.00966 -0.00104 -0.01344
Cl10 -0.01129 0.09070 0.00528
Cl11 -0.00099 -0.00037 0.00180
Cl12 0.00033 -0.00080 -0.00069
Cl13 0.00094 0.00010 0.00406
Cl14 -0.00500 -0.00819 0.00204
Cl15 0.00078 -0.00065 0.00029
Cl16 -0.00099 0.00006 0.00008
Cl17 0.00006 -0.00207 -0.00098
Cl18 0.00072 -0.00148 -0.00065
Cl19 -0.00086 0.00078 -0.00023
Cl20 0.00116 -0.00106 -0.00096
Cl21 -0.00308 -0.00159 0.00073
Cl22 -0.00050 0.00022 0.00040
Cl23 -0.00083 -0.00085 -0.00138
Cl24 -0.00094 -0.00011 0.00100
Cl25 -0.00202 -0.00225 0.00032
Cl26 0.00038 -0.00320 0.00040
Cl27 -0.00076 0.00015 0.00063
Cl28 0.00025 -0.00040 -0.00021
Cl29 0.00057 -0.00044 -0.00189
Cl30 -0.00564 -0.00840 -0.00511
Cl31 0.00086 -0.00064 -0.00049
Cl32 -0.00027 0.00069 0.00101
V1 -0.00228 -0.00060 -0.00209
V2 0.00406 -0.01403 -0.00449
V3 -0.00081 -0.00016 0.00157
V4 0.00413 0.00524 0.00077
Mn1 0.00014 0.00060 -0.00021
Mn2 0.00020 0.00134 0.00053
Mn3 -0.00106 -0.00097 -0.00040
Mn4 -0.00073 -0.00023 -0.00020
Fe1 -0.00061 -0.00035 -0.00439
Fe2 0.00702 -0.04289 -0.00600
Fe3 0.00043 0.00044 0.00218
Fe4 0.00356 0.00530 0.00145

Cl10 moved by -0.00329 -0.00206 0.01449
Cl1 0.00237 -0.00322 0.00185
Cl2 0.00231 -0.00105 0.00268
Cl3 -0.00016 0.00287 0.00061
Cl4 0.00097 -0.00012 -0.00031
Cl5 -0.00116 -0.00111 -0.00056
Cl6 -0.00044 -0.00135 0.01043
Cl7 -0.00035 -0.00860 0.00570
Cl8 -0.00206 0.00142 0.00213
Cl9 -0.00714 0.01065 0.00651
Cl10 0.05509 0.00907 -0.10253
Cl11 -0.00097 -0.00063 0.00271
Cl12 0.00047 -0.00068 -0.00016
Cl13 0.00221 -0.00275 0.01034
Cl14 -0.00108 -0.00518 -0.00020
Cl15 0.00083 -0.00073 0.00054
Cl16 -0.00070 0.00021 0.00068
Cl17 -0.00175 -0.00007 -0.00012
Cl18 0.00091 -0.00076 -0.00007
Cl19 -0.00079 0.00105 0.00009
Cl20 0.00127 -0.00146 -0.00059
Cl21 -0.00656 -0.00121 -0.00214
Cl22 -0.00025 0.00030 0.00061
Cl23 0.00099 0.00038 -0.00083
Cl24 -0.00074 -0.00002 0.00096
Cl25 -0.00096 -0.00050 -0.00009
Cl26 0.00056 -0.00193 -0.00034
Cl27 -0.00076 0.00023 0.00118
Cl28 0.00045 -0.00051 0.00062
Cl29 0.00059 -0.00013 -0.00146
Cl30 0.00055 -0.00107 -0.00128
Cl31 0.00083 -0.00062 0.00043
Cl32 -0.00010 0.00035 0.00116
V1 -0.00242 -0.00145 -0.00381
V2 -0.03571 -0.01276 0.05858
V3 -0.00085 -0.00074 0.00032
V4 0.00230 0.00256 0.00276
Mn1 -0.00026 0.00016 -0.00097
Mn2 -0.00002 0.00150 -0.00070
Mn3 -0.00149 -0.00026 -0.00220
Mn4 -0.00080 -0.00015 -0.00122
Fe1 -0.00176 0.00129 -0.00345
Fe2 -0.00510 0.01519 0.01164
Fe3 -0.00007 -0.00045 -0.00030
Fe4 0.00172 0.00226 0.00079

Cl10 moved by 0.00329 0.00206 -0.01449
Cl1 -0.00427 0.00368 -0.00135
Cl2 -0.00035 -0.00032 -0.00322
Cl3 -0.00078 0.00085 -0.00097
Cl4 0.00105 -0.00109 -0.00074
Cl5 -0.00039 0.00207 0.00079
Cl6 0.00224 0.00109 -0.00618
Cl7 0.00165 0.00770 -0.00645
Cl8 0.00045 0.00024 -0.00120
Cl9 0.00526 -0.00994 -0.00579
Cl10 -0.05714 -0.01129 0.10603
Cl11 -0.00077 0.00039 -0.00074
Cl12 0.00049 -0.00031 -0.00095
Cl13 -0.00030 0.00336 -0.01565
Cl14 0.00122 0.00306 0.00110
Cl15 0.00077 -0.00022 -0.00166
Cl16 -0.00086 0.00054 -0.00015
Cl17 -0.00013 -0.00061 0.00093
Cl18 0.00087 -0.00033 -0.00037
Cl19 -0.00073 0.00181 0.00000
Cl20 0.00129 0.00073 -0.00185
Cl21 0.00622 0.00263 0.00178
Cl22 -0.00040 0.00043 0.00182
Cl23 -0.00004 -0.00036 0.00008
Cl24 -0.00089 0.00160 -0.00021
Cl25 -0.00083 0.00105 0.00034
Cl26 0.00078 -0.00042 0.00030
Cl27 -0.00092 0.00028 0.00011
Cl28 -0.00051 -0.00097 -0.00283
Cl29 0.00138 -0.00005 -0.00048
Cl30 0.00109 0.00043 0.00103
Cl31 0.00073 -0.00063 -0.00112
Cl32 -0.00099 0.00020 -0.00106
V1 -0.00210 -0.00199 0.00605
V2 0.04159 0.01565 -0.06476
V3 -0.00118 -0.00054 0.00042
V4 -0.00053 -0.00089 -0.00243
Mn1 -0.00035 -0.00080 0.00134
Mn2 -0.00015 -0.00023 0.00211
Mn3 0.00031 0.00007 0.00275
Mn4 0.00038 0.00107 0.00253
Fe1 0.00160 -0.00120 0.00386
Fe2 0.00518 -0.01541 -0.01129
Fe3 -0.00016 0.00071 0.00059
Fe4 0.00020 -0.00206 -0.00251

Cl11 moved by 0.01500 0.00003 0.00001
Cl1 -0.00088 0.00018 0.00021
Cl2 0.00282 -0.00087 -0.00152
Cl3 -0.00075 0.00551 -0.00135
Cl4 0.00096 0.00005 -0.00055
Cl5 -0.00075 0.00052 0.00017
Cl6 0.00003 -0.00136 0.00647
Cl7 0.00069 -0.00033 -0.00042
Cl8 -0.00161 -0.00006 0.00217
Cl9 -0.00099 0.00044 0.00041
Cl10 0.00030 -0.00030 -0.00057
Cl11 -0.07221 0.00342 0.02390
Cl12 0.00038 -0.00014 -0.00054
Cl13 -0.00027 0.00119 -0.00725
Cl14 -0.00017 -0.00107 0.00044
Cl15 0.00170 -0.00173 -0.00116
Cl16 -0.00123 0.00270 -0.00161
Cl17 -0.00107 -0.00046 0.00044
Cl18 0.00044 -0.00078 -0.00026
Cl19 0.00076 0.00559 0.00203
Cl20 0.00153 -0.00467 -0.00631
Cl21 -0.00020 0.00071 -0.00010
Cl22 -0.00011 0.00048 0.00153
Cl23 0.00040 0.00001 -0.00031
Cl24 -0.00059 0.00106 0.00019
Cl25 -0.00092 0.00018 0.00016
Cl26 0.00067 -0.00124 0.00004
Cl27 -0.00061 0.00052 0.00049
Cl28 0.01457 0.00326 -0.00733
Cl29 0.00097 -0.00006 -0.00058
Cl30 0.00080 -0.00024 -0.00011
Cl31 0.00349 -0.00705 0.00231
Cl32 0.00111 0.00344 0.00168
V1 0.02453 0.00360 -0.02021
V2 0.00407 0.00094 -0.00134
V3 -0.00058 -0.00272 -0.00003
V4 0.00102 0.00091 0.00013
Mn1 -0.00013 -0.00083 0.00038
Mn2 0.00390 -0.01009 -0.00116
Mn3 0.01685 -0.00054 0.00997
Mn4 -0.00079 -0.00090 0.00069
Fe1 -0.00087 0.00019 0.00038
Fe2 0.00009 -0.00038 0.00010
Fe3 0.00175 0.00080 -0.00033
Fe4 0.00085 0.00012 -0.00124

Cl11 moved by -0.01500 -0.00003 -0.00001
Cl1 -0.00098 0.00022 0.00036
Cl2 -0.00083 -0.00048 0.00085
Cl3 -0.00016 -0.00177 0.00098
Cl4 0.00105 -0.00124 -0.00051
Cl5 -0.00080 0.00042 0.00005
Cl6 0.00168 0.00105 -0.00209
Cl7 0.00063 -0.00039 -0.00040
Cl8 0.00007 0.00170 -0.00126
Cl9 -0.00095 0.00042 0.00041
Cl10 0.00097 -0.00048 -0.00024
Cl11 0.07193 -0.00317 -0.02197
Cl12 0.00057 -0.00087 -0.00057
Cl13 0.00227 -0.00064 0.00239
Cl14 0.00028 -0.00110 0.00043
Cl15 -0.00009 0.00075 0.00004
Cl16 -0.00035 -0.00194 0.00215
Cl17 -0.00081 -0.00022 0.00037
Cl18 0.00134 -0.00032 -0.00019
Cl19 -0.00229 -0.00269 -0.00192
Cl20 0.00110 0.00395 0.00385
Cl21 -0.00021 0.00066 -0.00032
Cl22 -0.00054 0.00025 0.00088
Cl23 0.00054 0.00000 -0.00044
Cl24 -0.00105 0.00051 0.00056
Cl25 -0.00088 0.00034 0.00008
Cl26 0.00068 -0.00113 -0.00006
Cl27 -0.00106 0.00000 0.00079
Cl28 -0.01492 -0.00488 0.00540
Cl29 0.00100 -0.00013 -0.00137
Cl30 0.00079 -0.00051 -0.00019
Cl31 -0.00197 0.00590 -0.00303
Cl32 -0.00221 -0.00291 -0.00159
V1 -0.02929 -0.00731 0.02332
V2 -0.00151 0.00049 -0.00062
V3 -0.00143 0.00143 0.00080
V4 0.00076 0.00081 0.00019
Mn1 -0.00048 0.00020 -0.00002
Mn2 -0.00392 0.01123 0.00252
Mn3 -0.01918 0.00032 -0.01044
Mn4 0.00034 0.00181 0.00061
Fe1 0.00072 -0.00009 0.00000
Fe2 0.00005 0.00015 0.00004
Fe3 -0.00197 -0.00051 0.00062
Fe4 0.00109 0.00015 -0.00046

Cl11 moved by -0.00151 0.01492 0.00000
Cl1 -0.00091 0.00025 0.00047
Cl2 0.00090 -0.00110 -0.00007
Cl3 0.00483 0.01208 -0.00639
Cl4 0.00142 0.00109 -0.00065
Cl5 -0.00065 0.00080 0.00026
Cl6 -0.00034 0.00014 -0.00084
Cl7 0.00083 -0.00036 -0.00032
Cl8 -0.00091 -0.00044 -0.00069
Cl9 -0.00089 0.00065 0.00017
Cl10 0.00083 -0.00014 -0.00085
Cl11 0.00989 -0.07498 -0.00089
Cl12 0.00095 0.00106 -0.00041
Cl13 0.00188 0.00030 -0.00447
Cl14 -0.00001 -0.00155 0.00008
Cl15 -0.00033 0.00267 0.00055
Cl16 0.00019 0.00504 -0.00447
Cl17 -0.00102 -0.00027 -0.00033
Cl18 0.00093 0.00028 -0.00028
Cl19 0.00237 0.00589 0.00298
Cl20 -0.00500 -0.00023 0.01178
Cl21 -0.00057 0.00024 -0.00077
Cl22 -0.00018 0.00062 0.00147
Cl23 0.00034 0.00006 -0.00116
Cl24 -0.00064 0.00195 0.00055
Cl25 -0.00095 0.00033 0.00009
Cl26 0.00070 -0.00105 -0.00002
Cl27 -0.00060 0.00135 0.00063
Cl28 0.00229 -0.00182 -0.00106
Cl29 0.00107 0.00006 -0.00061
Cl30 0.00091 -0.00004 0.00002
Cl31 -0.00602 0.00441 -0.00603
Cl32 0.00232 0.00270 0.00251
V1 -0.00294 0.01076 0.00332
V2 0.00112 0.00082 0.00132
V3 -0.00103 -0.00416 -0.00048
V4 0.00117 0.00123 0.00108
Mn1 -0.00080 -0.00313 0.00031
Mn2 -0.00380 0.03270 0.00580
Mn3 -0.00460 0.00457 -0.00391
Mn4 -0.00214 -0.00173 -0.00005
Fe1 -0.00104 0.00009 -0.00133
Fe2 -0.00027 -0.00069 0.00006
Fe3 0.00001 0.00000 0.00397
Fe4 0.00067 -0.00046 -0.00135

Cl11 moved by 0.00151 -0.01492 0.00000
Cl1 -0.00095 0.00015 0.00010
Cl2 0.00103 -0.00023 -0.00056
Cl3 -0.00594 -0.00871 0.00628
Cl4 0.00060 -0.00227 -0.00041
Cl5 -0.00090 0.00015 -0.00004
Cl6 0.00206 -0.00045 0.00519
Cl7 0.00049 -0.00035 -0.00050
Cl8 -0.00064 0.00206 0.00159
Cl9 -0.00105 0.00021 0.00066
Cl10 0.00044 -0.00064 0.00003
Cl11 -0.01143 0.07210 0.00229
Cl12 0.00001 -0.00208 -0.00070
Cl13 0.00012 0.00023 -0.00046
Cl14 0.00012 -0.00063 0.00079
Cl15 0.00201 -0.00373 -0.00171
Cl16 -0.00172 -0.00419 0.00489
Cl17 -0.00086 -0.00042 0.00113
Cl18 0.00085 -0.00137 -0.00017
Cl19 -0.00383 -0.00299 -0.00284
Cl20 0.00748 -0.00051 -0.01403
Cl21 0.00015 0.00112 0.00034
Cl22 -0.00048 0.00011 0.00095
Cl23 0.00060 -0.00005 0.00040
Cl24 -0.00099 -0.00037 0.00020
Cl25 -0.00085 0.00019 0.00015
Cl26 0.00065 -0.00132 0.00000
Cl27 -0.00108 -0.00083 0.00066
Cl28 -0.00224 0.00040 -0.00116
Cl29 0.00090 -0.00025 -0.00134
Cl30 0.00068 -0.00071 -0.00032
Cl31 0.00741 -0.00558 0.00523
Cl32 -0.00346 -0.00215 -0.00243
V1 -0.00144 -0.01401 -0.00125
V2 0.00143 0.00060 -0.00325
V3 -0.00099 0.00287 0.00124
V4 0.00062 0.00050 -0.00076
Mn1 0.00020 0.00248 0.00005
Mn2 0.00342 -0.02862 -0.00383
Mn3 0.00349 -0.00479 0.00445
Mn4 0.00173 0.00259 0.00136
Fe1 0.00090 -0.00001 0.00170
Fe2 0.00041 0.00045 0.00007
Fe3 -0.00023 0.00030 -0.00365
Fe4 0.00127 0.00072 -0.00035

Cl11 moved by -0.00329 -0.00206 0.01449
Cl1 -0.00068 0.00011 0.00148
Cl2 -0.00041 0.00095 0.00169
Cl3 -0.00352 -0.00631 0.00005
Cl4 0.00086 -0.00155 -0.00074
Cl5 -0.00059 0.00052 0.00038
Cl6 0.00383 -0.00128 0.01004
Cl7 0.00079 -0.00056 0.00068
Cl8 0.00030 -0.00327 0.00818
Cl9 -0.00127 -0.00039 0.00120
Cl10 0.00020 -0.00130 0.00119
Cl11 0.03804 0.01048 -0.08787
Cl12 0.00042 -0.00058 -0.00155
Cl13 -0.00189 -0.00061 0.00401
Cl14 0.00073 -0.00043 0.00129
Cl15 0.00015 0.00045 -0.00110
Cl16 -0.00136 -0.00426 0.00250
Cl17 -0.00068 -0.00086 0.00210
Cl18 0.00098 -0.00138 -0.00025
Cl19 -0.00085 0.00142 -0.00078
Cl20 -0.00458 0.00983 0.00556
Cl21 0.00064 0.00126 0.00107
Cl22 -0.00069 0.00036 0.00130
Cl23 0.00091 -0.00033 0.00123
Cl24 -0.00081 0.00077 0.00065
Cl25 -0.00115 0.00037 0.00091
Cl26 0.00048 -0.00122 0.00046
Cl27 -0.00108 -0.00003 -0.00049
Cl28 -0.00611 -0.00188 -0.00524
Cl29 0.00118 -0.00017 -0.00096
Cl30 0.00098 -0.00042 0.00013
Cl31 0.00390 -0.00465 0.00059
Cl32 0.00164 0.00316 0.00023
V1 -0.02584 -0.01276 0.05023
V2 0.00065 0.00162 -0.00680
V3 -0.00099 0.00029 0.00169
V4 0.00004 0.00052 -0.00325
Mn1 -0.00014 0.00097 0.00159
Mn2 -0.00126 0.00798 0.00853
Mn3 -0.00274 -0.00226 0.00423
Mn4 0.00098 0.00177 0.00441
Fe1 -0.00081 -0.00119 -0.00143
Fe2 -0.00009 0.00087 -0.00245
Fe3 -0.00115 0.00405 -0.00281
Fe4 0.00093 -0.00007 -0.00187

Cl11 moved by 0.00329 0.00206 -0.01449
Cl1 -0.00119 0.00029 -0.00090
Cl2 0.00243 -0.00229 -0.00238
Cl3 0.00252 0.00974 -0.00038
Cl4 0.00116 0.00036 -0.00033
Cl5 -0.00096 0.00043 -0.00016
Cl6 -0.00214 0.00095 -0.00564
Cl7 0.00053 -0.00015 -0.00148
Cl8 -0.00192 0.00500 -0.00751
Cl9 -0.00067 0.00124 -0.00036
Cl10 0.00108 0.00050 -0.00199
Cl11 -0.03718 -0.00963 0.08603
Cl12 0.00054 -0.00043 0.00044
Cl13 0.00384 0.00112 -0.00857
Cl14 -0.00061 -0.00174 -0.00042
Cl15 0.00145 -0.00139 0.00000
Cl16 -0.00018 0.00509 -0.00197
Cl17 -0.00120 0.00018 -0.00129
Cl18 0.00080 0.00028 -0.00019
Cl19 -0.00070 0.00136 0.00083
Cl20 0.00704 -0.01032 -0.00787
Cl21 -0.00105 0.00012 -0.00149
Cl22 0.00002 0.00036 0.00111
Cl23 0.00004 0.00034 -0.00196
Cl24 -0.00083 0.00080 0.00012
Cl25 -0.00065 0.00016 -0.00066
Cl26 0.00086 -0.00115 -0.00048
Cl27 -0.00060 0.00054 0.00177
Cl28 0.00615 0.00047 0.00303
Cl29 0.00079 -0.00002 -0.00101
Cl30 0.00061 -0.00035 -0.00043
Cl31 -0.00232 0.00336 -0.00120
Cl32 -0.00274 -0.00259 -0.00009
V1 0.01913 0.00840 -0.04426
V2 0.00175 -0.00022 0.00483
V3 -0.00104 -0.00152 -0.00089
V4 0.00174 0.00119 0.00355
Mn1 -0.00047 -0.00161 -0.00123
Mn2 0.00108 -0.00675 -0.00717
Mn3 0.00139 0.00204 -0.00384
Mn4 -0.00136 -0.00093 -0.00310
Fe1 0.00067 0.00129 0.00176
Fe2 0.00023 -0.00108 0.00256
Fe3 0.00094 -0.00380 0.00303
Fe4 0.00101 0.00034 0.00019

Cl12 moved by 0.01500 0.00003 0.00001
Cl1 -0.00088 0.00021 0.00049
Cl2 0.00110 -0.00026 -0.00014
Cl3 0.00012 0.00116 -0.00011
Cl4 0.00335 0.00397 0.00236
Cl5 -0.00070 0.00066 0.00052
Cl6 0.00040 -0.00009 0.00194
Cl7 0.00066 -0.00033 -0.00021
Cl8 -0.00107 0.00103 0.00067
Cl9 -0.00098 0.00063 0.00051
Cl10 0.00063 -0.00025 -0.00039
Cl11 -0.00096 0.00036 0.00097
Cl12 -0.08704 0.00836 -0.01128
Cl13 0.00111 0.00050 -0.00277
Cl14 0.00005 -0.00118 0.00053
Cl15 0.00040 0.00088 -0.00137
Cl16 -0.00144 -0.00197 -0.00230
Cl17 -0.00104 -0.00037 0.00090
Cl18 0.00129 -0.00010 0.00319
Cl19 0.00428 -0.00743 0.00356
Cl20 0.00175 0.00277 -0.00251
Cl21 -0.00018 0.00069 -0.00022
Cl22 0.00318 0.00048 0.00320
Cl23 0.00055 -0.00001 0.00014
Cl24 -0.00093 0.00080 0.00043
Cl25 -0.00099 0.00001 0.00049
Cl26 0.00072 -0.00148 0.00042
Cl27 0.01413 0.00374 -0.00133
Cl28 0.00042 -0.00038 -0.00115
Cl29 0.00025 -0.00111 0.00310
Cl30 0.00106 -0.00032 -0.00003
Cl31 0.00244 0.00258 0.00290
Cl32 -0.00050 0.00066 -0.00009
V1 -0.00196 -0.00275 0.00118
V2 0.00132 0.00053 -0.00085
V3 0.04439 -0.00058 0.01504
V4 0.00102 0.00129 -0.00071
Mn1 0.01012 0.00287 -0.01318
Mn2 0.00465 -0.01118 -0.00054
Mn3 -0.00061 -0.00149 0.00009
Mn4 -0.00102 -0.00171 0.00096
Fe1 -0.00008 -0.00024 -0.00005
Fe2 -0.00013 -0.00054 -0.00039
Fe3 0.00131 -0.00075 -0.00160
Fe4 -0.00020 0.00034 -0.00238

Cl12 moved by -0.01500 -0.00003 -0.00001
Cl1 -0.00099 0.00019 0.00009
Cl2 0.00082 -0.00108 -0.00049
Cl3 -0.00104 0.00259 -0.00023
Cl4 -0.00132 -0.00513 -0.00332
Cl5 -0.00085 0.00029 -0.00030
Cl6 0.00135 -0.00024 0.00248
Cl7 0.00066 -0.00039 -0.00061
Cl8 -0.00047 0.00063 0.00020
Cl9 -0.00097 0.00023 0.00032
Cl10 0.00063 -0.00054 -0.00042
Cl11 -0.00077 -0.00058 0.00101
Cl12 0.08521 -0.00958 0.00873
Cl13 0.00089 0.00007 -0.00216
Cl14 0.00006 -0.00099 0.00035
Cl15 0.00117 -0.00186 0.00024
Cl16 -0.00015 0.00275 0.00287
Cl17 -0.00084 -0.00032 -0.00008
Cl18 0.00054 -0.00099 -0.00361
Cl19 -0.00579 0.00993 -0.00337
Cl20 0.00084 -0.00347 0.00003
Cl21 -0.00023 0.00068 -0.00020
Cl22 -0.00396 0.00026 -0.00084
Cl23 0.00040 0.00002 -0.00088
Cl24 -0.00072 0.00077 0.00034
Cl25 -0.00080 0.00050 -0.00024
Cl26 0.00063 -0.00090 -0.00043
Cl27 -0.01560 -0.00308 0.00240
Cl28 -0.00047 -0.00109 -0.00105
Cl29 0.00169 0.00084 -0.00484
Cl30 0.00055 -0.00044 -0.00027
Cl31 -0.00087 -0.00387 -0.00361
Cl32 -0.00059 -0.00009 0.00019
V1 -0.00258 -0.00068 0.00106
V2 0.00127 0.00090 -0.00112
V3 -0.04355 -0.00041 -0.01256
V4 0.00076 0.00045 0.00099
Mn1 -0.01063 -0.00335 0.01308
Mn2 -0.00494 0.01254 0.00199
Mn3 -0.00058 0.00129 0.00045
Mn4 0.00060 0.00256 0.00033
Fe1 -0.00006 0.00034 0.00040
Fe2 0.00026 0.00030 0.00051
Fe3 -0.00157 0.00102 0.00186
Fe4 0.00196 -0.00009 0.00070

Cl12 moved by -0.00151 0.01492 0.00000
Cl1 -0.00086 0.00029 -0.00006
Cl2 0.00127 0.00059 -0.00020
Cl3 -0.00095 0.00547 0.00073
Cl4 0.00734 0.00352 0.00407
Cl5 -0.00079 0.00041 0.00010
Cl6 0.00076 0.00003 0.00188
Cl7 0.00057 -0.00024 -0.00077
Cl8 -0.00076 0.00113 0.00067
Cl9 -0.00099 0.00065 0.00030
Cl10 0.00068 -0.00011 -0.00055
Cl11 -0.00050 0.00145 0.00122
Cl12 0.01803 -0.07574 -0.00387
Cl13 0.00111 0.00077 -0.00285
Cl14 0.00002 -0.00105 0.00048
Cl15 0.00331 0.00474 -0.00426
Cl16 -0.00272 0.00132 0.00765
Cl17 -0.00081 -0.00052 0.00073
Cl18 0.00002 -0.00298 -0.00249
Cl19 -0.01366 0.00483 -0.00576
Cl20 0.00288 0.00647 -0.00417
Cl21 -0.00019 0.00077 -0.00023
Cl22 -0.00067 -0.00160 0.00116
Cl23 0.00047 -0.00022 -0.00008
Cl24 -0.00063 0.00091 -0.00003
Cl25 -0.00080 -0.00011 0.00016
Cl26 0.00070 -0.00149 0.00009
Cl27 0.00166 -0.00094 0.00071
Cl28 0.00028 0.00019 -0.00096
Cl29 0.00073 -0.00047 -0.00074
Cl30 0.00083 -0.00048 -0.00023
Cl31 0.00375 0.00178 0.00386
Cl32 -0.00016 0.00083 0.00004
V1 -0.00223 -0.00670 0.00062
V2 0.00123 0.00019 -0.00056
V3 -0.00962 0.01768 -0.00516
V4 0.00085 0.00116 0.00000
Mn1 -0.00140 0.00303 0.00374
Mn2 -0.00440 0.03612 0.00496
Mn3 -0.00122 -0.00197 -0.00042
Mn4 -0.00171 -0.00151 0.00078
Fe1 -0.00092 -0.00096 0.00220
Fe2 0.00006 -0.00042 0.00041
Fe3 -0.00125 0.00254 -0.00211
Fe4 0.00064 0.00060 -0.00109

Cl12 moved by 0.00151 -0.01492 0.00000
Cl1 -0.00100 0.00011 0.00063
Cl2 0.00065 -0.00193 -0.00043
Cl3 -0.00002 -0.00164 -0.00106
Cl4 -0.00518 -0.00463 -0.00501
Cl5 -0.00077 0.00053 0.00012
Cl6 0.00100 -0.00035 0.00254
Cl7 0.00074 -0.00048 -0.00005
Cl8 -0.00078 0.00052 0.00020
Cl9 -0.00095 0.00020 0.00052
Cl10 0.00058 -0.00068 -0.00027
Cl11 -0.00123 -0.00167 0.00075
Cl12 -0.01741 0.07790 0.00324
Cl13 0.00089 -0.00021 -0.00207
Cl14 0.00009 -0.00111 0.00039
Cl15 -0.00165 -0.00560 0.00305
Cl16 0.00120 -0.00056 -0.00721
Cl17 -0.00107 -0.00016 0.00007
Cl18 0.00178 0.00188 0.00207
Cl19 0.01243 -0.00211 0.00596
Cl20 -0.00036 -0.00732 0.00179
Cl21 -0.00022 0.00060 -0.00018
Cl22 -0.00001 0.00234 0.00121
Cl23 0.00047 0.00023 -0.00067
Cl24 -0.00101 0.00065 0.00080
Cl25 -0.00099 0.00064 0.00008
Cl26 0.00064 -0.00088 -0.00012
Cl27 -0.00344 0.00141 0.00057
Cl28 -0.00034 -0.00167 -0.00125
Cl29 0.00122 0.00028 -0.00123
Cl30 0.00076 -0.00028 -0.00007
Cl31 -0.00224 -0.00306 -0.00461
Cl32 -0.00093 -0.00028 0.00007
V1 -0.00233 0.00330 0.00162
V2 0.00135 0.00125 -0.00142
V3 0.00746 -0.01889 0.00587
V4 0.00092 0.00055 0.00031
Mn1 0.00074 -0.00368 -0.00335
Mn2 0.00449 -0.03809 -0.00409
Mn3 0.00004 0.00178 0.00096
Mn4 0.00128 0.00244 0.00053
Fe1 0.00078 0.00107 -0.00182
Fe2 0.00008 0.00019 -0.00028
Fe3 0.00102 -0.00227 0.00240
Fe4 0.00129 -0.00034 -0.00058

Cl12 moved by -0.00329 -0.00206 0.01449
Cl1 -0.00079 0.00007 0.00130
Cl2 0.00082 -0.00092 -0.00023
Cl3 -0.00057 0.00175 -0.00057
Cl4 0.00333 0.00289 -0.00141
Cl5 -0.00019 0.00094 0.00075
Cl6 0.00087 -0.00026 0.00252
Cl7 0.00081 -0.00051 0.00064
Cl8 -0.00045 0.00164 0.00046
Cl9 -0.00108 0.00045 0.00080
Cl10 0.00052 -0.00035 0.00000
Cl11 -0.00088 -0.00030 -0.00001
Cl12 0.00791 0.00325 -0.05924
Cl13 0.00115 0.00005 -0.00214
Cl14 0.00033 -0.00108 0.00085
Cl15 -0.00120 -0.00613 0.00109
Cl16 -0.00235 0.00740 0.00642
Cl17 -0.00069 -0.00045 0.00169
Cl18 0.00487 0.00148 0.00729
Cl19 0.00225 -0.00085 -0.00185
Cl20 0.00061 -0.00503 -0.00039
Cl21 0.00002 0.00080 0.00005
Cl22 0.00122 0.00026 0.00424
Cl23 0.00082 0.00012 0.00097
Cl24 -0.00134 -0.00043 0.00107
Cl25 -0.00116 -0.00055 0.00094
Cl26 0.00026 -0.00193 0.00131
Cl27 -0.01048 -0.00114 -0.00391
Cl28 -0.00026 -0.00083 -0.00196
Cl29 0.00566 -0.00043 0.00491
Cl30 0.00124 0.00029 0.00053
Cl31 0.00168 0.00075 -0.00077
Cl32 -0.00082 0.00010 -0.00030
V1 -0.00274 0.00023 0.00247
V2 0.00110 0.00063 -0.00211
V3 0.00028 -0.00501 0.01739
V4 0.00072 0.00168 -0.00258
Mn1 -0.00819 -0.00243 0.01867
Mn2 -0.00045 0.00472 0.00687
Mn3 -0.00038 -0.00040 0.00157
Mn4 0.00022 0.00129 0.00377
Fe1 0.00029 0.00117 -0.00172
Fe2 -0.00043 -0.00062 -0.00216
Fe3 -0.00221 -0.00304 -0.00226
Fe4 -0.00033 0.00070 -0.00499

Cl12 moved by 0.00329 0.00206 -0.01449
Cl1 -0.00107 0.00033 -0.00073
Cl2 0.00110 -0.00042 -0.00040
Cl3 -0.00036 0.00198 0.00022
Cl4 -0.00133 -0.00411 0.00030
Cl5 -0.00136 0.00001 -0.00053
Cl6 0.00089 -0.00006 0.00190
Cl7 0.00051 -0.00021 -0.00146
Cl8 -0.00110 0.00001 0.00041
Cl9 -0.00086 0.00040 0.00002
Cl10 0.00075 -0.00044 -0.00081
Cl11 -0.00085 0.00007 0.00199
Cl12 -0.00825 -0.00486 0.06001
Cl13 0.00085 0.00051 -0.00279
Cl14 -0.00023 -0.00109 0.00002
Cl15 0.00283 0.00528 -0.00223
Cl16 0.00084 -0.00680 -0.00599
Cl17 -0.00119 -0.00023 -0.00089
Cl18 -0.00318 -0.00260 -0.00792
Cl19 -0.00385 0.00377 0.00185
Cl20 0.00195 0.00426 -0.00206
Cl21 -0.00043 0.00057 -0.00047
Cl22 -0.00192 0.00046 -0.00178
Cl23 0.00012 -0.00011 -0.00172
Cl24 -0.00030 0.00200 -0.00029
Cl25 -0.00064 0.00106 -0.00070
Cl26 0.00108 -0.00045 -0.00133
Cl27 0.00892 0.00166 0.00526
Cl28 0.00020 -0.00065 -0.00024
Cl29 -0.00357 0.00023 -0.00674
Cl30 0.00035 -0.00104 -0.00083
Cl31 -0.00010 -0.00200 0.00012
Cl32 -0.00027 0.00046 0.00041
V1 -0.00181 -0.00365 -0.00024
V2 0.00148 0.00080 0.00015
V3 -0.00207 0.00377 -0.01643
V4 0.00106 0.00004 0.00290
Mn1 0.00858 0.00225 -0.02026
Mn2 0.00024 -0.00328 -0.00543
Mn3 -0.00080 0.00020 -0.00104
Mn4 -0.00064 -0.00037 -0.00248
Fe1 -0.00043 -0.00107 0.00209
Fe2 0.00057 0.00038 0.00229
Fe3 0.00200 0.00336 0.00254
Fe4 0.00227 -0.00043 0.00330

Cl13 moved by 0.01500 0.00003 0.00001
Cl1 -0.00105 0.00021 0.00038
Cl2 0.00107 -0.00067 -0.00009
Cl3 -0.00039 -0.00065 -0.00284
Cl4 0.00119 0.00089 0.00012
Cl5 -0.00103 0.00031 -0.00002
Cl6 0.01787 0.00238 -0.00509
Cl7 0.00064 -0.00041 -0.00033
Cl8 -0.00091 0.00092 0.00055
Cl9 0.00105 -0.00378 0.00200
Cl10 -0.00142 -0.00060 0.00038
Cl11 -0.00215 0.00063 -0.00216
Cl12 0.00059 -0.00038 -0.00036
Cl13 -0.11610 -0.00967 0.01099
Cl14 0.00132 0.00160 0.00259
Cl15 0.00088 -0.00045 -0.00034
Cl16 -0.00073 0.00051 0.00038
Cl17 -0.00077 -0.00017 0.00067
Cl18 0.00091 -0.00041 -0.00011
Cl19 -0.00080 0.00172 0.00016
Cl20 0.00044 0.00151 -0.00153
Cl21 0.00800 0.00292 0.00096
Cl22 -0.00041 0.00043 0.00118
Cl23 0.00057 0.00018 -0.00021
Cl24 -0.00081 0.00082 0.00043
Cl25 -0.00017 -0.00077 -0.00068
Cl26 0.00088 -0.00068 -0.00041
Cl27 -0.00088 0.00033 0.00084
Cl28 -0.00105 -0.00114 0.00349
Cl29 0.00113 -0.00007 -0.00107
Cl30 0.00044 0.00028 -0.00049
Cl31 0.00062 -0.00064 -0.00019
Cl32 -0.00065 0.00032 0.00027
V1 0.03634 0.00761 -0.03402
V2 0.05388 0.00006 0.02538
V3 -0.00079 -0.00160 0.00029
V4 -0.00025 -0.00123 0.00080
Mn1 -0.00038 -0.00046 -0.00010
Mn2 -0.00011 -0.00001 0.00021
Mn3 0.00055 0.00030 -0.00057
Mn4 0.00026 -0.00029 -0.00044
Fe1 -0.00005 0.00001 -0.00011
Fe2 0.00131 0.00010 -0.00002
Fe3 -0.00015 -0.00020 -0.00038
Fe4 0.00109 0.00020 -0.00054

Cl13 moved by -0.01500 -0.00003 -0.00001
Cl1 -0.00081 0.00020 0.00019
Cl2 0.00085 -0.00067 -0.00055
Cl3 -0.00057 0.00438 0.00253
Cl4 0.00083 -0.00212 -0.00120
Cl5 -0.00052 0.00064 0.00024
Cl6 -0.01571 -0.00258 0.00924
Cl7 0.00068 -0.00031 -0.00048
Cl8 -0.00064 0.00073 0.00032
Cl9 -0.00296 0.00461 -0.00118
Cl10 0.00266 -0.00020 -0.00124
Cl11 0.00039 -0.00087 0.00413
Cl12 0.00036 -0.00063 -0.00075
Cl13 0.11436 0.01000 -0.01691
Cl14 -0.00124 -0.00374 -0.00171
Cl15 0.00072 -0.00050 -0.00077
Cl16 -0.00082 0.00024 0.00015
Cl17 -0.00111 -0.00051 0.00015
Cl18 0.00087 -0.00069 -0.00033
Cl19 -0.00073 0.00112 -0.00007
Cl20 0.00209 -0.00232 -0.00084
Cl21 -0.00838 -0.00147 -0.00132
Cl22 -0.00024 0.00030 0.00122
Cl23 0.00037 -0.00017 -0.00053
Cl24 -0.00082 0.00075 0.00033
Cl25 -0.00163 0.00132 0.00093
Cl26 0.00046 -0.00169 0.00038
Cl27 -0.00079 0.00019 0.00044
Cl28 0.00103 -0.00034 -0.00571
Cl29 0.00084 -0.00012 -0.00090
Cl30 0.00116 -0.00104 0.00019
Cl31 0.00094 -0.00062 -0.00049
Cl32 -0.00044 0.00024 -0.00016
V1 -0.04058 -0.01072 0.03503
V2 -0.04819 0.00121 -0.02494
V3 -0.00124 0.00034 0.00049
V4 0.00206 0.00290 -0.00050
Mn1 -0.00023 -0.00019 0.00046
Mn2 -0.00005 0.00131 0.00118
Mn3 -0.00174 -0.00049 0.00110
Mn4 -0.00071 0.00119 0.00173
Fe1 -0.00009 0.00008 0.00046
Fe2 -0.00121 -0.00033 0.00017
Fe3 -0.00008 0.00048 0.00065
Fe4 0.00085 0.00005 -0.00114

Cl13 moved by -0.00151 0.01492 0.00000
Cl1 -0.00090 0.00027 -0.00014
Cl2 0.00084 -0.00090 -0.00067
Cl3 -0.00269 0.00495 0.00619
Cl4 0.00138 -0.00008 0.00001
Cl5 -0.00056 0.00080 0.00023
Cl6 0.00228 -0.00439 0.00378
Cl7 0.00065 -0.00030 -0.00076
Cl8 -0.00071 0.00074 0.00019
Cl9 -0.00491 0.00461 -0.00308
Cl10 -0.00048 -0.00036 -0.00389
Cl11 0.00017 -0.00005 0.00065
Cl12 0.00068 0.00001 -0.00069
Cl13 0.00312 -0.03283 0.01088
Cl14 0.00320 -0.00034 0.00374
Cl15 0.00071 -0.00047 -0.00076
Cl16 -0.00079 0.00046 0.00003
Cl17 -0.00079 -0.00044 0.00023
Cl18 0.00089 -0.00047 -0.00029
Cl19 -0.00039 0.00185 0.00019
Cl20 0.00483 0.00788 -0.01002
Cl21 -0.00006 -0.00168 -0.00181
Cl22 -0.00028 0.00032 0.00139
Cl23 0.00039 0.00001 -0.00047
Cl24 -0.00079 0.00093 0.00027
Cl25 -0.00172 0.00213 0.00052
Cl26 0.00081 -0.00109 0.00012
Cl27 -0.00081 0.00037 0.00055
Cl28 -0.00133 -0.00115 -0.00253
Cl29 0.00101 -0.00013 -0.00062
Cl30 0.00114 0.00103 -0.00054
Cl31 0.00072 -0.00053 -0.00088
Cl32 -0.00042 0.00010 -0.00013
V1 0.00054 0.00559 -0.00717
V2 -0.00115 0.01318 -0.00143
V3 -0.00107 -0.00122 -0.00010
V4 -0.00018 0.00181 0.00053
Mn1 -0.00036 -0.00054 0.00043
Mn2 -0.00089 0.00035 0.00229
Mn3 -0.00073 0.00010 0.00131
Mn4 -0.00112 0.00120 0.00062
Fe1 -0.00009 0.00008 0.00086
Fe2 -0.00056 -0.00133 0.00154
Fe3 -0.00022 0.00018 0.00079
Fe4 0.00066 -0.00067 -0.00136

Cl13 moved by 0.00151 -0.01492 0.00000
Cl1 -0.00096 0.00013 0.00071
Cl2 0.00108 -0.00043 0.00004
Cl3 0.00176 -0.00133 -0.00666
Cl4 0.00062 -0.00113 -0.00108
Cl5 -0.00098 0.00015 -0.00001
Cl6 -0.00068 0.00404 0.00052
Cl7 0.00067 -0.00042 -0.00006
Cl8 -0.00083 0.00091 0.00068
Cl9 0.00316 -0.00379 0.00397
Cl10 0.00173 -0.00045 0.00315
Cl11 -0.00190 -0.00015 0.00135
Cl12 0.00028 -0.00100 -0.00042
Cl13 -0.00057 0.03348 -0.01581
Cl14 -0.00305 -0.00185 -0.00281
Cl15 0.00090 -0.00047 -0.00035
Cl16 -0.00076 0.00030 0.00050
Cl17 -0.00109 -0.00024 0.00057
Cl18 0.00089 -0.00062 -0.00016
Cl19 -0.00111 0.00100 -0.00009
Cl20 -0.00215 -0.00836 0.00736
Cl21 -0.00028 0.00311 0.00136
Cl22 -0.00037 0.00041 0.00102
Cl23 0.00056 0.00000 -0.00029
Cl24 -0.00084 0.00064 0.00049
Cl25 -0.00013 -0.00152 -0.00025
Cl26 0.00053 -0.00128 -0.00014
Cl27 -0.00086 0.00015 0.00073
Cl28 0.00133 -0.00032 0.00037
Cl29 0.00096 -0.00006 -0.00133
Cl30 0.00044 -0.00183 0.00027
Cl31 0.00083 -0.00073 0.00018
Cl32 -0.00068 0.00046 0.00025
V1 -0.00531 -0.00918 0.00967
V2 0.00313 -0.01181 -0.00069
V3 -0.00096 -0.00006 0.00085
V4 0.00198 -0.00010 -0.00017
Mn1 -0.00025 -0.00011 -0.00007
Mn2 0.00070 0.00092 -0.00086
Mn3 -0.00043 -0.00028 -0.00080
Mn4 0.00071 -0.00033 0.00067
Fe1 -0.00005 0.00002 -0.00050
Fe2 0.00067 0.00112 -0.00135
Fe3 -0.00001 0.00010 -0.00049
Fe4 0.00127 0.00093 -0.00033

Cl13 moved by -0.00329 -0.00206 0.01449
Cl1 -0.00063 -0.00034 0.00212
Cl2 0.00144 -0.00010 0.00116
Cl3 -0.00431 0.00551 0.00967
Cl4 0.00164 0.00079 -0.00166
Cl5 -0.00095 -0.00026 -0.00012
Cl6 -0.01122 0.00078 -0.00756
Cl7 0.00092 -0.00079 0.00130
Cl8 -0.00103 0.00042 0.00170
Cl9 0.00093 -0.00283 0.00159
Cl10 0.00490 -0.00638 0.01308
Cl11 -0.00541 -0.00254 0.00629
Cl12 0.00016 -0.00099 -0.00038
Cl13 0.03953 0.02075 -0.10944
Cl14 0.00324 0.00165 0.00169
Cl15 0.00090 -0.00019 0.00098
Cl16 -0.00053 0.00011 0.00137
Cl17 -0.00069 -0.00051 0.00194
Cl18 0.00109 -0.00028 0.00036
Cl19 -0.00124 0.00022 -0.00036
Cl20 -0.00066 -0.01092 0.00547
Cl21 0.00218 0.00165 0.00412
Cl22 -0.00036 0.00047 -0.00036
Cl23 0.00082 -0.00011 0.00095
Cl24 -0.00095 0.00077 0.00111
Cl25 -0.00097 0.00169 0.00002
Cl26 0.00072 -0.00072 -0.00004
Cl27 -0.00045 0.00069 0.00079
Cl28 0.00566 0.00075 0.00597
Cl29 0.00070 0.00019 -0.00295
Cl30 0.00056 -0.00246 0.00005
Cl31 0.00057 -0.00136 0.00094
Cl32 -0.00033 0.00071 0.00187
V1 -0.02984 -0.00926 0.06285
V2 -0.00335 -0.00121 0.01178
V3 -0.00095 -0.00044 0.00309
V4 -0.00038 -0.00113 -0.00215
Mn1 -0.00047 -0.00059 -0.00117
Mn2 0.00029 0.00277 -0.00185
Mn3 -0.00035 0.00081 -0.00481
Mn4 -0.00153 -0.00329 -0.00125
Fe1 -0.00066 -0.00009 -0.00412
Fe2 -0.00004 0.00506 -0.00238
Fe3 -0.00043 0.00041 -0.00354
Fe4 0.00145 0.00053 0.00188

Cl13 moved by 0.00329 0.00206 -0.01449
Cl1 -0.00123 0.00073 -0.00155
Cl2 0.00052 -0.00124 -0.00175
Cl3 0.00320 -0.00284 -0.01007
Cl4 0.00040 -0.00183 0.00056
Cl5 -0.00060 0.00120 0.00034
Cl6 0.01213 -0.00098 0.01099
Cl7 0.00040 0.00007 -0.00212
Cl8 -0.00053 0.00125 -0.00086
Cl9 -0.00286 0.00379 -0.00082
Cl10 -0.00337 0.00543 -0.01341
Cl11 0.00360 0.00263 -0.00500
Cl12 0.00085 0.00003 -0.00072
Cl13 -0.04092 -0.02161 0.11062
Cl14 -0.00311 -0.00385 -0.00091
Cl15 0.00075 -0.00073 -0.00206
Cl16 -0.00103 0.00069 -0.00088
Cl17 -0.00120 -0.00017 -0.00117
Cl18 0.00068 -0.00081 -0.00081
Cl19 -0.00020 0.00261 0.00051
Cl20 0.00323 0.01034 -0.00771
Cl21 -0.00272 -0.00029 -0.00450
Cl22 -0.00034 0.00025 0.00279
Cl23 0.00011 0.00012 -0.00174
Cl24 -0.00068 0.00081 -0.00035
Cl25 -0.00083 -0.00120 0.00021
Cl26 0.00062 -0.00167 0.00001
Cl27 -0.00123 -0.00015 0.00053
Cl28 -0.00522 -0.00198 -0.00780
Cl29 0.00126 -0.00037 0.00097
Cl30 0.00103 0.00164 -0.00033
Cl31 0.00090 0.00010 -0.00172
Cl32 -0.00084 -0.00014 -0.00168
V1 0.02925 0.00813 -0.06604
V2 0.00532 0.00240 -0.01341
V3 -0.00106 -0.00089 -0.00234
V4 0.00221 0.00290 0.00254
Mn1 -0.00015 -0.00009 0.00153
Mn2 -0.00056 -0.00181 0.00318
Mn3 -0.00047 -0.00089 0.00517
Mn4 0.00132 0.00384 0.00244
Fe1 0.00052 0.00017 0.00447
Fe2 0.00014 -0.00522 0.00257
Fe3 0.00022 -0.00018 0.00389
Fe4 0.00051 -0.00021 -0.00358

Cl14 moved by 0.01500 0.00003 0.00001
Cl1 -0.00129 0.00043 -0.00001
Cl2 0.00094 -0.00078 -0.00024
Cl3 -0.00059 0.00218 0.00034
Cl4 0.00097 -0.00026 -0.00042
Cl5 -0.00025 0.00079 0.00030
Cl6 0.00072 -0.00065 0.00103
Cl7 0.00078 -0.00006 -0.00090
Cl8 -0.00089 0.00020 0.00087
Cl9 -0.00299 0.00156 0.00003
Cl10 0.00121 0.00479 -0.00074
Cl11 -0.00109 -0.00022 0.00163
Cl12 0.00047 -0.00053 -0.00027
Cl13 0.00228 0.00353 0.00155
Cl14 -0.11563 0.01313 -0.04238
Cl15 0.00083 -0.00033 -0.00032
Cl16 -0.00076 0.00037 0.00114
Cl17 0.00737 0.00113 0.00559
Cl18 0.00102 -0.00018 0.00016
Cl19 -0.00089 0.00134 0.00014
Cl20 0.00126 -0.00061 0.00094
Cl21 0.00499 -0.01105 0.00178
Cl22 -0.00030 0.00075 0.00059
Cl23 0.00062 -0.00135 0.00451
Cl24 -0.00083 0.00127 0.00051
Cl25 0.01104 0.00445 -0.00298
Cl26 0.00159 0.00319 -0.00002
Cl27 -0.00082 0.00038 0.00088
Cl28 0.00028 -0.00064 -0.00049
Cl29 0.00053 0.00018 -0.00127
Cl30 0.00123 0.00028 0.00005
Cl31 0.00082 -0.00093 0.00040
Cl32 -0.00053 0.00031 0.00029
V1 -0.00135 -0.00230 -0.00178
V2 0.01763 -0.01400 -0.00080
V3 -0.00070 -0.00089 0.00011
V4 0.07245 -0.00090 0.03376
Mn1 -0.00054 -0.00080 -0.00048
Mn2 0.00039 0.00124 -0.00074
Mn3 -0.00045 0.00033 -0.00069
Mn4 -0.00037 0.00000 0.00004
Fe1 0.00007 -0.00034 0.00020
Fe2 -0.00024 -0.00227 0.00006
Fe3 0.00029 0.00050 -0.00302
Fe4 0.00070 -0.00322 0.00064

Cl14 moved by -0.01500 -0.00003 -0.00001
Cl1 -0.00058 -0.00002 0.00057
Cl2 0.00098 -0.00056 -0.00040
Cl3 -0.00032 0.00156 -0.00069
Cl4 0.00104 -0.00094 -0.00063
Cl5 -0.00130 0.00019 -0.00007
Cl6 0.00103 0.00032 0.00344
Cl7 0.00054 -0.00065 0.00008
Cl8 -0.00065 0.00144 0.00000
Cl9 0.00107 -0.00063 0.00078
Cl10 0.00007 -0.00558 -0.00007
Cl11 -0.00064 -0.00004 0.00036
Cl12 0.00048 -0.00046 -0.00083
Cl13 -0.00028 -0.00302 -0.00655
Cl14 0.11103 -0.01573 0.04018
Cl15 0.00077 -0.00061 -0.00079
Cl16 -0.00080 0.00038 -0.00060
Cl17 -0.00916 -0.00186 -0.00462
Cl18 0.00076 -0.00091 -0.00059
Cl19 -0.00063 0.00151 -0.00005
Cl20 0.00131 -0.00014 -0.00339
Cl21 -0.00525 0.01223 -0.00212
Cl22 -0.00035 -0.00002 0.00183
Cl23 0.00025 0.00140 -0.00526
Cl24 -0.00080 0.00032 0.00025
Cl25 -0.01265 -0.00376 0.00308
Cl26 -0.00029 -0.00558 0.00000
Cl27 -0.00086 0.00014 0.00041
Cl28 -0.00035 -0.00084 -0.00170
Cl29 0.00143 -0.00037 -0.00068
Cl30 0.00036 -0.00102 -0.00034
Cl31 0.00073 -0.00034 -0.00108
Cl32 -0.00056 0.00025 -0.00019
V1 -0.00324 -0.00110 0.00399
V2 -0.01525 0.01553 -0.00119
V3 -0.00132 -0.00039 0.00065
V4 -0.06609 0.00305 -0.03038
Mn1 -0.00008 0.00015 0.00083
Mn2 -0.00056 0.00005 0.00214
Mn3 -0.00074 -0.00051 0.00122
Mn4 -0.00006 0.00091 0.00125
Fe1 -0.00020 0.00042 0.00018
Fe2 0.00036 0.00200 0.00011
Fe3 -0.00049 -0.00020 0.00323
Fe4 0.00127 0.00341 -0.00237

Cl14 moved by -0.00151 0.01492 0.00000
Cl1 -0.00108 0.00048 -0.00022
Cl2 0.00089 -0.00065 -0.00033
Cl3 -0.00023 0.00230 0.00014
Cl4 0.00099 0.00018 -0.00060
Cl5 -0.00059 0.00367 0.00052
Cl6 -0.00019 0.00189 0.00764
Cl7 0.00087 0.00011 -0.00101
Cl8 -0.00073 -0.00001 0.00061
Cl9 -0.00042 0.00751 -0.00002
Cl10 0.00286 0.00637 -0.00303
Cl11 -0.00083 -0.00058 0.00154
Cl12 0.00038 -0.00047 -0.00059
Cl13 0.00352 0.00100 0.00071
Cl14 0.02568 -0.08976 -0.00565
Cl15 0.00081 -0.00024 -0.00049
Cl16 -0.00069 0.00036 0.00051
Cl17 0.00092 -0.00111 0.00104
Cl18 0.00098 -0.00041 -0.00010
Cl19 -0.00083 0.00129 -0.00013
Cl20 0.00126 -0.00139 -0.00185
Cl21 -0.01261 0.00652 -0.00252
Cl22 0.00003 0.00068 0.00063
Cl23 0.00085 -0.00153 -0.00011
Cl24 -0.00088 0.00132 0.00040
Cl25 0.00157 0.00226 0.00007
Cl26 0.00670 0.00499 0.00092
Cl27 -0.00072 0.00054 0.00057
Cl28 0.00003 -0.00079 -0.00064
Cl29 0.00178 0.00123 -0.00256
Cl30 0.00138 0.00124 0.00014
Cl31 0.00078 -0.00094 0.00000
Cl32 -0.00052 0.00037 0.00015
V1 -0.00309 -0.00040 -0.00128
V2 -0.00911 0.04963 0.00532
V3 -0.00136 -0.00149 0.00177
V4 -0.01394 0.01477 -0.00424
Mn1 -0.00044 -0.00065 -0.00006
Mn2 -0.00008 0.00117 0.00059
Mn3 -0.00054 0.00028 -0.00016
Mn4 -0.00050 -0.00003 0.00027
Fe1 -0.00004 -0.00073 0.00055
Fe2 -0.00152 -0.00520 0.00177
Fe3 -0.00017 -0.00014 -0.00165
Fe4 -0.00116 -0.00364 0.00140

Cl14 moved by 0.00151 -0.01492 0.00000
Cl1 -0.00077 -0.00008 0.00079
Cl2 0.00102 -0.00070 -0.00031
Cl3 -0.00069 0.00143 -0.00049
Cl4 0.00102 -0.00138 -0.00045
Cl5 -0.00101 -0.00265 -0.00027
Cl6 0.00194 -0.00232 -0.00326
Cl7 0.00044 -0.00084 0.00019
Cl8 -0.00081 0.00165 0.00024
Cl9 -0.00149 -0.00677 0.00088
Cl10 -0.00168 -0.00731 0.00224
Cl11 -0.00090 0.00032 0.00044
Cl12 0.00057 -0.00052 -0.00051
Cl13 -0.00153 -0.00038 -0.00564
Cl14 -0.02618 0.09185 0.00783
Cl15 0.00079 -0.00071 -0.00063
Cl16 -0.00086 0.00040 0.00004
Cl17 -0.00289 0.00030 -0.00021
Cl18 0.00081 -0.00066 -0.00034
Cl19 -0.00069 0.00156 0.00022
Cl20 0.00130 0.00064 -0.00059
Cl21 0.01255 -0.00515 0.00212
Cl22 -0.00069 0.00005 0.00181
Cl23 -0.00008 0.00153 -0.00064
Cl24 -0.00075 0.00026 0.00034
Cl25 -0.00338 -0.00171 -0.00002
Cl26 -0.00523 -0.00762 -0.00073
Cl27 -0.00096 -0.00003 0.00072
Cl28 -0.00009 -0.00069 -0.00156
Cl29 0.00022 -0.00137 0.00059
Cl30 0.00018 -0.00201 -0.00044
Cl31 0.00078 -0.00033 -0.00068
Cl32 -0.00057 0.00019 -0.00005
V1 -0.00147 -0.00296 0.00351
V2 0.01217 -0.05257 -0.00842
V3 -0.00066 0.00020 -0.00101
V4 0.01562 -0.01240 0.00447
Mn1 -0.00017 0.00000 0.00043
Mn2 -0.00009 0.00011 0.00082
Mn3 -0.00064 -0.00046 0.00072
Mn4 0.00008 0.00095 0.00103
Fe1 -0.00009 0.00083 -0.00015
Fe2 0.00170 0.00499 -0.00164
Fe3 -0.00011 0.00049 0.00193
Fe4 0.00325 0.00386 -0.00329

Cl14 moved by -0.00329 -0.00206 0.01449
Cl1 -0.00093 0.00026 -0.00001
Cl2 0.00092 -0.00089 -0.00035
Cl3 -0.00030 0.00225 0.00000
Cl4 0.00096 -0.00044 -0.00029
Cl5 -0.00076 0.00049 0.00002
Cl6 -0.00041 0.00454 0.00691
Cl7 0.00067 -0.00035 -0.00069
Cl8 -0.00066 -0.00005 0.00048
Cl9 -0.00044 0.00151 -0.00175
Cl10 0.00080 -0.00422 -0.00068
Cl11 -0.00081 -0.00038 0.00157
Cl12 0.00057 -0.00044 -0.00017
Cl13 0.00241 0.00279 -0.00157
Cl14 -0.01683 -0.00271 -0.04096
Cl15 0.00086 -0.00036 -0.00041
Cl16 -0.00028 0.00043 0.00121
Cl17 -0.00239 -0.00273 0.00345
Cl18 0.00117 0.00024 0.00025
Cl19 -0.00071 0.00151 0.00020
Cl20 0.00182 -0.00075 0.00142
Cl21 0.00204 0.00008 -0.00472
Cl22 -0.00033 0.00042 0.00124
Cl23 0.00718 0.00020 0.01078
Cl24 -0.00076 0.00106 0.00029
Cl25 -0.00507 -0.00151 -0.00186
Cl26 0.00128 -0.00071 0.00046
Cl27 -0.00085 0.00032 0.00097
Cl28 -0.00005 -0.00079 -0.00072
Cl29 0.00050 -0.00084 -0.00030
Cl30 0.00067 -0.00050 -0.00029
Cl31 0.00088 -0.00107 0.00072
Cl32 -0.00054 0.00023 0.00021
V1 -0.00290 -0.00233 -0.00060
V2 -0.00095 -0.00171 0.01041
V3 -0.00090 -0.00076 -0.00045
V4 0.01816 0.00390 0.01738
Mn1 -0.00069 -0.00085 -0.00041
Mn2 -0.00004 0.00104 -0.00050
Mn3 -0.00055 0.00051 -0.00045
Mn4 -0.00034 0.00032 0.00010
Fe1 -0.00006 -0.00005 0.00044
Fe2 -0.00056 0.00004 0.00135
Fe3 -0.00282 0.00136 -0.00202
Fe4 0.00102 0.00094 -0.00064

Cl14 moved by 0.00329 0.00206 -0.01449
Cl1 -0.00093 0.00014 0.00057
Cl2 0.00100 -0.00045 -0.00029
Cl3 -0.00063 0.00147 -0.00035
Cl4 0.00106 -0.00075 -0.00076
Cl5 -0.00080 0.00048 0.00020
Cl6 0.00224 -0.00500 -0.00263
Cl7 0.00065 -0.00037 -0.00013
Cl8 -0.00089 0.00168 0.00039
Cl9 -0.00147 -0.00057 0.00256
Cl10 0.00043 0.00329 -0.00009
Cl11 -0.00092 0.00013 0.00040
Cl12 0.00038 -0.00055 -0.00094
Cl13 -0.00043 -0.00226 -0.00331
Cl14 0.01700 0.00017 0.04177
Cl15 0.00075 -0.00059 -0.00071
Cl16 -0.00127 0.00033 -0.00068
Cl17 0.00047 0.00211 -0.00271
Cl18 0.00061 -0.00132 -0.00071
Cl19 -0.00082 0.00134 -0.00012
Cl20 0.00070 0.00001 -0.00398
Cl21 -0.00248 0.00139 0.00446
Cl22 -0.00033 0.00032 0.00118
Cl23 -0.00604 -0.00030 -0.01118
Cl24 -0.00087 0.00052 0.00046
Cl25 0.00339 0.00222 0.00204
Cl26 0.00007 -0.00182 -0.00050
Cl27 -0.00083 0.00020 0.00031
Cl28 -0.00001 -0.00069 -0.00148
Cl29 0.00148 0.00069 -0.00165
Cl30 0.00092 -0.00024 -0.00001
Cl31 0.00068 -0.00019 -0.00140
Cl32 -0.00055 0.00033 -0.00011
V1 -0.00162 -0.00104 0.00282
V2 0.00330 0.00348 -0.01243
V3 -0.00112 -0.00053 0.00122
V4 -0.01647 -0.00193 -0.01711
Mn1 0.00008 0.00020 0.00078
Mn2 -0.00014 0.00024 0.00192
Mn3 -0.00063 -0.00069 0.00099
Mn4 -0.00008 0.00059 0.00120
Fe1 -0.00007 0.00015 -0.00005
Fe2 0.00066 -0.00026 -0.00116
Fe3 0.00254 -0.00115 0.00234
Fe4 0.00098 -0.00078 -0.00115

Cl15 moved by 0.01500 0.00003 0.00001
Cl1 -0.00065 0.00027 -0.00066
Cl2 0.00037 0.00321 -0.00168
Cl3 0.00153 0.00143 -0.00136
Cl4 0.00021 -0.00147 0.00107
Cl5 -0.00088 0.00051 0.00011
Cl6 0.00079 -0.00012 0.00214
Cl7 -0.00063 -0.00106 0.00318
Cl8 -0.00077 0.00156 0.00031
Cl9 -0.00109 0.00044 0.00046
Cl10 0.00060 -0.00038 -0.00038
Cl11 0.00002 -0.00119 0.00038
Cl12 0.00010 0.00197 -0.00239
Cl13 0.00108 0.00019 -0.00238
Cl14 0.00009 -0.00107 0.00050
Cl15 -0.06744 0.00505 0.01390
Cl16 -0.00084 0.00080 0.00028
Cl17 -0.00099 -0.00030 0.00070
Cl18 0.00245 0.00354 0.00182
Cl19 -0.00120 0.00125 -0.00010
Cl20 0.00152 -0.00018 -0.00134
Cl21 -0.00020 0.00076 -0.00020
Cl22 -0.00024 0.00037 0.00137
Cl23 0.00076 0.00017 0.00000
Cl24 0.00021 -0.00483 -0.00529
Cl25 -0.00093 0.00017 0.00018
Cl26 0.00065 -0.00126 0.00000
Cl27 0.00179 -0.00612 0.00344
Cl28 0.00173 0.00254 0.00074
Cl29 0.00082 -0.00022 -0.00099
Cl30 0.00089 -0.00038 0.00000
Cl31 0.00102 -0.00030 -0.00049
Cl32 0.01784 0.00504 -0.00508
V1 -0.00301 -0.00133 0.00119
V2 0.00116 0.00056 -0.00100
V3 0.00068 0.00001 -0.00020
V4 0.00083 0.00093 -0.00019
Mn1 0.00319 -0.01121 -0.00152
Mn2 0.00003 0.00002 0.00086
Mn3 -0.00090 -0.00221 0.00010
Mn4 0.01997 -0.00008 0.01244
Fe1 0.01653 0.00466 -0.01840
Fe2 0.00146 -0.00003 -0.00036
Fe3 0.00026 -0.00200 -0.00027
Fe4 0.00117 0.00025 -0.00092

Cl15 moved by -0.01500 -0.00003 -0.00001
Cl1 -0.00120 0.00013 0.00125
Cl2 0.00151 -0.00458 0.00105
Cl3 -0.00254 0.00231 0.00105
Cl4 0.00181 0.00028 -0.00216
Cl5 -0.00067 0.00043 0.00011
Cl6 0.00097 -0.00020 0.00228
Cl7 0.00198 0.00034 -0.00399
Cl8 -0.00077 0.00009 0.00056
Cl9 -0.00085 0.00042 0.00037
Cl10 0.00067 -0.00041 -0.00043
Cl11 -0.00177 0.00097 0.00162
Cl12 0.00087 -0.00296 0.00127
Cl13 0.00092 0.00037 -0.00254
Cl14 0.00002 -0.00110 0.00037
Cl15 0.06754 -0.00640 -0.01526
Cl16 -0.00071 -0.00002 0.00025
Cl17 -0.00089 -0.00038 0.00010
Cl18 -0.00066 -0.00468 -0.00228
Cl19 -0.00032 0.00159 0.00019
Cl20 0.00103 -0.00055 -0.00110
Cl21 -0.00021 0.00061 -0.00022
Cl22 -0.00041 0.00036 0.00104
Cl23 0.00018 -0.00016 -0.00075
Cl24 -0.00191 0.00638 0.00606
Cl25 -0.00087 0.00035 0.00006
Cl26 0.00070 -0.00111 -0.00003
Cl27 -0.00344 0.00654 -0.00213
Cl28 -0.00178 -0.00399 -0.00292
Cl29 0.00115 0.00003 -0.00096
Cl30 0.00070 -0.00038 -0.00030
Cl31 0.00053 -0.00095 -0.00019
Cl32 -0.01857 -0.00434 0.00499
V1 -0.00152 -0.00208 0.00102
V2 0.00142 0.00088 -0.00098
V3 -0.00270 -0.00131 0.00096
V4 0.00094 0.00078 0.00050
Mn1 -0.00394 0.01072 0.00192
Mn2 -0.00020 0.00125 0.00055
Mn3 -0.00026 0.00199 0.00044
Mn4 -0.01915 0.00102 -0.01007
Fe1 -0.01655 -0.00433 0.01803
Fe2 -0.00133 -0.00021 0.00050
Fe3 -0.00050 0.00227 0.00056
Fe4 0.00077 0.00001 -0.00077

Cl15 moved by -0.00151 0.01492 0.00000
Cl1 -0.00051 0.00038 -0.00147
Cl2 0.00666 0.01221 -0.00698
Cl3 -0.00052 0.00138 0.00004
Cl4 0.00088 -0.00168 -0.00164
Cl5 -0.00093 -0.00012 -0.00028
Cl6 0.00100 -0.00014 0.00225
Cl7 0.00003 -0.00044 -0.00364
Cl8 -0.00044 0.00225 0.00036
Cl9 -0.00091 0.00057 -0.00003
Cl10 0.00075 -0.00021 -0.00062
Cl11 -0.00223 0.00312 0.00218
Cl12 0.00185 0.00451 -0.00513
Cl13 0.00102 0.00029 -0.00218
Cl14 0.00019 -0.00084 0.00061
Cl15 0.01330 -0.07442 -0.00470
Cl16 -0.00045 0.00208 0.00046
Cl17 -0.00088 -0.00025 0.00077
Cl18 0.00374 0.00404 0.00255
Cl19 -0.00069 0.00218 -0.00006
Cl20 0.00145 0.00070 -0.00102
Cl21 -0.00009 0.00098 -0.00009
Cl22 -0.00045 0.00039 0.00052
Cl23 0.00081 0.00034 0.00000
Cl24 -0.00789 0.00152 0.01275
Cl25 -0.00091 0.00034 0.00013
Cl26 0.00058 -0.00124 0.00004
Cl27 -0.00736 0.00516 -0.00454
Cl28 0.00311 0.00171 0.00133
Cl29 0.00099 -0.00002 -0.00171
Cl30 0.00050 -0.00090 -0.00068
Cl31 0.00107 0.00047 -0.00037
Cl32 0.00189 -0.00094 -0.00022
V1 -0.00298 -0.00154 -0.00053
V2 0.00091 0.00023 -0.00095
V3 -0.00121 -0.00086 0.00382
V4 0.00062 0.00049 -0.00038
Mn1 -0.00328 0.03145 0.00484
Mn2 -0.00054 -0.00231 0.00084
Mn3 -0.00275 -0.00202 -0.00023
Mn4 -0.00488 0.00535 -0.00327
Fe1 -0.00290 0.00839 0.00588
Fe2 0.00031 0.00025 0.00212
Fe3 -0.00022 -0.00349 -0.00078
Fe4 0.00133 0.00064 0.00001

Cl15 moved by 0.00151 -0.01492 0.00000
Cl1 -0.00135 0.00003 0.00206
Cl2 -0.00460 -0.01326 0.00613
Cl3 -0.00041 0.00235 -0.00040
Cl4 0.00114 0.00051 0.00056
Cl5 -0.00062 0.00107 0.00050
Cl6 0.00076 -0.00018 0.00217
Cl7 0.00130 -0.00029 0.00286
Cl8 -0.00109 -0.00061 0.00051
Cl9 -0.00104 0.00029 0.00086
Cl10 0.00052 -0.00058 -0.00019
Cl11 0.00042 -0.00325 -0.00015
Cl12 -0.00094 -0.00561 0.00412
Cl13 0.00098 0.00027 -0.00274
Cl14 -0.00008 -0.00133 0.00026
Cl15 -0.01194 0.07618 0.00428
Cl16 -0.00110 -0.00131 0.00007
Cl17 -0.00100 -0.00043 0.00003
Cl18 -0.00200 -0.00520 -0.00304
Cl19 -0.00083 0.00067 0.00015
Cl20 0.00111 -0.00145 -0.00142
Cl21 -0.00033 0.00039 -0.00033
Cl22 -0.00020 0.00034 0.00190
Cl23 0.00014 -0.00034 -0.00076
Cl24 0.00635 0.00008 -0.01216
Cl25 -0.00089 0.00018 0.00012
Cl26 0.00076 -0.00113 -0.00006
Cl27 0.00585 -0.00474 0.00592
Cl28 -0.00312 -0.00317 -0.00349
Cl29 0.00098 -0.00016 -0.00024
Cl30 0.00109 0.00015 0.00039
Cl31 0.00048 -0.00173 -0.00032
Cl32 -0.00310 0.00145 0.00036
V1 -0.00157 -0.00185 0.00275
V2 0.00168 0.00121 -0.00102
V3 -0.00082 -0.00043 -0.00307
V4 0.00116 0.00123 0.00070
Mn1 0.00285 -0.03503 -0.00507
Mn2 0.00037 0.00361 0.00057
Mn3 0.00156 0.00186 0.00077
Mn4 0.00439 -0.00441 0.00455
Fe1 0.00271 -0.00830 -0.00547
Fe2 -0.00018 -0.00049 -0.00201
Fe3 -0.00002 0.00379 0.00108
Fe4 0.00060 -0.00039 -0.00171

Cl15 moved by -0.00329 -0.00206 0.01449
Cl1 -0.00181 -0.00033 0.00468
Cl2 -0.00267 -0.01270 0.00109
Cl3 -0.00217 0.00355 0.00215
Cl4 0.00200 -0.00468 0.00697
Cl5 -0.00013 0.00119 0.00092
Cl6 0.00086 -0.00034 0.00326
Cl7 0.00321 -0.00208 0.00944
Cl8 -0.00088 0.00016 0.00005
Cl9 -0.00123 -0.00038 0.00192
Cl10 0.00035 -0.00126 0.00053
Cl11 -0.00147 0.00073 0.00043
Cl12 -0.00041 -0.00543 0.00148
Cl13 0.00119 0.00013 -0.00098
Cl14 0.00026 -0.00103 0.00062
Cl15 0.02801 0.00522 -0.07032
Cl16 -0.00086 0.00023 -0.00075
Cl17 -0.00073 -0.00036 0.00028
Cl18 0.00098 -0.00038 -0.00091
Cl19 -0.00073 0.00066 -0.00012
Cl20 0.00128 -0.00029 -0.00085
Cl21 0.00000 0.00058 0.00015
Cl22 0.00012 0.00011 0.00292
Cl23 0.00002 -0.00003 -0.00035
Cl24 -0.00740 0.01318 0.00919
Cl25 -0.00105 0.00028 0.00060
Cl26 0.00043 -0.00108 0.00068
Cl27 0.00195 -0.00403 0.00140
Cl28 0.00232 0.00259 -0.00088
Cl29 0.00116 -0.00058 0.00061
Cl30 0.00150 0.00030 0.00107
Cl31 0.00054 -0.00088 -0.00153
Cl32 -0.00899 -0.00112 -0.00370
V1 -0.00277 -0.00315 -0.00080
V2 0.00109 0.00164 -0.00365
V3 -0.00166 0.00327 -0.00226
V4 0.00094 0.00071 -0.00080
Mn1 -0.00135 0.00703 0.00732
Mn2 -0.00001 0.00193 0.00224
Mn3 0.00099 0.00097 0.00399
Mn4 -0.00129 -0.00131 0.00465
Fe1 -0.01116 -0.00404 0.02714
Fe2 -0.00082 0.00057 -0.00535
Fe3 0.00012 0.00085 0.00173
Fe4 0.00026 -0.00041 -0.00425

Cl15 moved by 0.00329 0.00206 -0.01449
Cl1 -0.00004 0.00074 -0.00417
Cl2 0.00465 0.01157 -0.00174
Cl3 0.00114 0.00020 -0.00242
Cl4 0.00008 0.00341 -0.00786
Cl5 -0.00143 -0.00025 -0.00070
Cl6 0.00089 0.00002 0.00115
Cl7 -0.00198 0.00141 -0.01053
Cl8 -0.00066 0.00150 0.00082
Cl9 -0.00071 0.00124 -0.00111
Cl10 0.00092 0.00049 -0.00135
Cl11 -0.00026 -0.00097 0.00154
Cl12 0.00135 0.00437 -0.00259
Cl13 0.00081 0.00044 -0.00395
Cl14 -0.00015 -0.00114 0.00026
Cl15 -0.02837 -0.00698 0.07205
Cl16 -0.00070 0.00054 0.00128
Cl17 -0.00114 -0.00033 0.00054
Cl18 0.00083 -0.00066 0.00051
Cl19 -0.00079 0.00219 0.00020
Cl20 0.00127 -0.00045 -0.00160
Cl21 -0.00041 0.00079 -0.00056
Cl22 -0.00078 0.00062 -0.00052
Cl23 0.00094 0.00004 -0.00039
Cl24 0.00589 -0.01190 -0.00855
Cl25 -0.00075 0.00024 -0.00035
Cl26 0.00091 -0.00130 -0.00071
Cl27 -0.00366 0.00459 -0.00018
Cl28 -0.00239 -0.00408 -0.00134
Cl29 0.00081 0.00039 -0.00258
Cl30 0.00009 -0.00106 -0.00138
Cl31 0.00102 -0.00037 0.00084
Cl32 0.00798 0.00166 0.00391
V1 -0.00177 -0.00027 0.00304
V2 0.00149 -0.00022 0.00169
V3 -0.00038 -0.00453 0.00309
V4 0.00083 0.00101 0.00110
Mn1 0.00073 -0.00758 -0.00690
Mn2 -0.00016 -0.00065 -0.00082
Mn3 -0.00219 -0.00115 -0.00346
Mn4 0.00110 0.00226 -0.00326
Fe1 0.01265 0.00489 -0.02965
Fe2 0.00095 -0.00081 0.00552
Fe3 -0.00035 -0.00061 -0.00146
Fe4 0.00168 0.00069 0.00257

Cl16 moved by 0.01500 0.00003 0.00001
Cl1 -0.00081 0.00044 -0.00013
Cl2 0.00153 -0.00117 -0.00037
Cl3 -0.00037 0.00221 -0.00003
Cl4 0.00067 -0.00025 -0.00041
Cl5 -0.00077 0.00045 0.00018
Cl6 0.00087 -0.00014 0.00245
Cl7 0.00028 -0.00023 -0.00059
Cl8 0.00225 0.00927 0.00373
Cl9 -0.00101 0.00055 0.00046
Cl10 0.00063 -0.00018 -0.00029
Cl11 -0.00130 0.00082 0.00040
Cl12 -0.00016 -0.00254 -0.00265
Cl13 0.00104 0.00027 -0.00220
Cl14 0.00007 -0.00100 0.00096
Cl15 0.00074 -0.00016 -0.00061
Cl16 -0.07825 0.00896 -0.00544
Cl17 -0.00158 -0.00095 0.00413
Cl18 0.00843 -0.01268 0.00211
Cl19 -0.00031 0.00207 0.00320
Cl20 0.00122 -0.00037 -0.00115
Cl21 -0.00003 0.00083 -0.00006
Cl22 -0.00013 0.00030 0.00180
Cl23 0.00443 -0.00010 0.00057
Cl24 -0.00042 0.00391 -0.00094
Cl25 -0.00098 -0.00003 0.00055
Cl26 0.00048 -0.00147 0.00033
Cl27 0.00085 0.00344 0.00371
Cl28 0.00002 -0.00035 -0.00132
Cl29 0.00087 -0.00002 -0.00058
Cl30 0.00081 -0.00035 -0.00010
Cl31 0.01875 0.00366 -0.00421
Cl32 -0.00015 0.00060 -0.00005
V1 -0.00214 -0.00195 0.00074
V2 0.00105 0.00032 -0.00157
V3 0.00005 -0.00188 -0.00121
V4 0.00112 0.00120 -0.00153
Mn1 0.00405 -0.01291 -0.00092
Mn2 0.00973 0.00360 -0.01252
Mn3 -0.00120 -0.00225 0.00113
Mn4 -0.00021 -0.00092 0.00070
Fe1 0.00025 -0.00106 0.00028
Fe2 0.00019 -0.00035 0.00007
Fe3 0.02818 -0.00012 0.01314
Fe4 0.00121 0.00053 -0.00177

Cl16 moved by -0.01500 -0.00003 -0.00001
Cl1 -0.00105 -0.00004 0.00070
Cl2 0.00039 -0.00020 -0.00027
Cl3 -0.00056 0.00152 -0.00032
Cl4 0.00134 -0.00095 -0.00064
Cl5 -0.00078 0.00050 0.00004
Cl6 0.00089 -0.00018 0.00196
Cl7 0.00104 -0.00049 -0.00023
Cl8 -0.00380 -0.00773 -0.00291
Cl9 -0.00093 0.00031 0.00037
Cl10 0.00064 -0.00061 -0.00052
Cl11 -0.00042 -0.00103 0.00157
Cl12 0.00114 0.00151 0.00149
Cl13 0.00096 0.00029 -0.00274
Cl14 0.00003 -0.00117 -0.00009
Cl15 0.00086 -0.00081 -0.00050
Cl16 0.07918 -0.00794 0.00719
Cl17 -0.00026 0.00027 -0.00331
Cl18 -0.00674 0.01184 -0.00259
Cl19 -0.00127 0.00078 -0.00314
Cl20 0.00135 -0.00035 -0.00131
Cl21 -0.00039 0.00053 -0.00036
Cl22 -0.00052 0.00043 0.00060
Cl23 -0.00347 0.00013 -0.00138
Cl24 -0.00123 -0.00235 0.00172
Cl25 -0.00081 0.00056 -0.00031
Cl26 0.00086 -0.00089 -0.00036
Cl27 -0.00254 -0.00289 -0.00240
Cl28 -0.00007 -0.00113 -0.00087
Cl29 0.00110 -0.00017 -0.00138
Cl30 0.00077 -0.00040 -0.00020
Cl31 -0.01753 -0.00506 0.00373
Cl32 -0.00094 -0.00004 0.00016
V1 -0.00240 -0.00146 0.00150
V2 0.00153 0.00112 -0.00038
V3 -0.00205 0.00062 0.00200
V4 0.00065 0.00051 0.00189
Mn1 -0.00451 0.01217 0.00122
Mn2 -0.00994 -0.00246 0.01435
Mn3 -0.00001 0.00209 -0.00061
Mn4 -0.00022 0.00183 0.00060
Fe1 -0.00039 0.00118 0.00008
Fe2 -0.00005 0.00012 0.00006
Fe3 -0.03059 0.00032 -0.01450
Fe4 0.00073 -0.00028 0.00010

Cl16 moved by -0.00151 0.01492 0.00000
Cl1 -0.00082 0.00067 -0.00009
Cl2 0.00067 0.00258 0.00042
Cl3 -0.00020 0.00291 -0.00001
Cl4 0.00107 -0.00040 -0.00024
Cl5 -0.00079 0.00056 0.00013
Cl6 0.00070 -0.00005 0.00184
Cl7 0.00055 -0.00014 -0.00073
Cl8 0.00668 0.00843 0.00576
Cl9 -0.00095 0.00068 0.00032
Cl10 0.00067 -0.00009 -0.00053
Cl11 0.00145 0.00459 -0.00251
Cl12 -0.00184 0.00040 0.00658
Cl13 0.00113 0.00038 -0.00274
Cl14 0.00005 -0.00112 0.00043
Cl15 0.00121 0.00122 -0.00037
Cl16 0.01587 -0.07385 -0.00407
Cl17 -0.00137 -0.00090 -0.00028
Cl18 -0.01368 0.00601 -0.00622
Cl19 -0.00165 -0.00070 -0.00202
Cl20 0.00154 -0.00022 -0.00159
Cl21 -0.00014 0.00063 -0.00020
Cl22 -0.00036 0.00020 0.00138
Cl23 0.00070 -0.00019 0.00008
Cl24 0.00067 0.00755 -0.00249
Cl25 -0.00092 -0.00005 0.00023
Cl26 0.00079 -0.00146 -0.00011
Cl27 0.00221 0.00269 0.00445
Cl28 0.00038 -0.00017 -0.00106
Cl29 0.00104 -0.00026 -0.00066
Cl30 0.00082 -0.00028 -0.00015
Cl31 0.00367 -0.00173 -0.00044
Cl32 -0.00027 0.00129 0.00015
V1 -0.00307 -0.00264 0.00302
V2 0.00109 0.00042 -0.00071
V3 -0.00177 0.00148 -0.00146
V4 0.00100 0.00140 -0.00025
Mn1 -0.00406 0.03427 0.00497
Mn2 -0.00138 0.00405 0.00419
Mn3 -0.00213 -0.00209 0.00086
Mn4 -0.00080 -0.00141 -0.00005
Fe1 0.00008 -0.00467 -0.00012
Fe2 0.00004 -0.00076 0.00043
Fe3 -0.00872 0.01036 -0.00530
Fe4 0.00079 0.00039 -0.00086

Cl16 moved by 0.00151 -0.01492 0.00000
Cl1 -0.00105 -0.00027 0.00066
Cl2 0.00129 -0.00400 -0.00107
Cl3 -0.00073 0.00082 -0.00034
Cl4 0.00095 -0.00080 -0.00082
Cl5 -0.00076 0.00038 0.00009
Cl6 0.00106 -0.00027 0.00258
Cl7 0.00076 -0.00058 -0.00009
Cl8 -0.00838 -0.00687 -0.00502
Cl9 -0.00099 0.00018 0.00051
Cl10 0.00060 -0.00069 -0.00028
Cl11 -0.00324 -0.00492 0.00459
Cl12 0.00275 -0.00141 -0.00759
Cl13 0.00087 0.00019 -0.00217
Cl14 0.00006 -0.00105 0.00045
Cl15 0.00039 -0.00219 -0.00074
Cl16 -0.01704 0.07175 0.00421
Cl17 -0.00050 0.00021 0.00115
Cl18 0.01517 -0.00698 0.00566
Cl19 0.00011 0.00355 0.00209
Cl20 0.00102 -0.00051 -0.00085
Cl21 -0.00027 0.00074 -0.00022
Cl22 -0.00029 0.00053 0.00104
Cl23 0.00025 0.00020 -0.00081
Cl24 -0.00227 -0.00585 0.00318
Cl25 -0.00088 0.00056 0.00002
Cl26 0.00055 -0.00092 0.00009
Cl27 -0.00384 -0.00214 -0.00312
Cl28 -0.00044 -0.00130 -0.00114
Cl29 0.00093 0.00007 -0.00129
Cl30 0.00077 -0.00048 -0.00015
Cl31 -0.00198 0.00053 -0.00027
Cl32 -0.00081 -0.00073 -0.00005
V1 -0.00146 -0.00078 -0.00081
V2 0.00149 0.00100 -0.00127
V3 -0.00025 -0.00274 0.00222
V4 0.00077 0.00032 0.00054
Mn1 0.00322 -0.03195 -0.00410
Mn2 0.00125 -0.00275 -0.00282
Mn3 0.00095 0.00187 -0.00032
Mn4 0.00037 0.00232 0.00135
Fe1 -0.00021 0.00476 0.00047
Fe2 0.00010 0.00052 -0.00029
Fe3 0.00857 -0.01018 0.00562
Fe4 0.00114 -0.00012 -0.00084

Cl16 moved by -0.00329 -0.00206 0.01449
Cl1 -0.00079 0.00001 0.00057
Cl2 0.00087 -0.00074 -0.00073
Cl3 -0.00063 0.00159 -0.00013
Cl4 0.00121 0.00013 -0.00043
Cl5 -0.00053 0.00050 0.00041
Cl6 0.00106 -0.00031 0.00331
Cl7 0.00062 -0.00045 -0.00019
Cl8 0.00260 0.00641 0.00001
Cl9 -0.00111 0.00046 0.00079
Cl10 0.00052 -0.00032 0.00000
Cl11 -0.00291 -0.00577 0.00278
Cl12 -0.00160 0.00690 0.00562
Cl13 0.00108 0.00006 -0.00136
Cl14 0.00088 -0.00079 0.00149
Cl15 0.00077 -0.00061 -0.00156
Cl16 0.00988 0.00406 -0.05518
Cl17 0.00392 -0.00152 0.00989
Cl18 0.00494 -0.00501 -0.00214
Cl19 0.00337 0.00289 0.00763
Cl20 0.00065 -0.00165 -0.00042
Cl21 0.00034 0.00123 0.00031
Cl22 -0.00021 0.00029 0.00248
Cl23 0.00049 -0.00026 0.00271
Cl24 -0.00137 -0.00352 0.00103
Cl25 -0.00125 -0.00055 0.00149
Cl26 0.00039 -0.00200 0.00078
Cl27 -0.00003 0.00172 0.00038
Cl28 -0.00028 -0.00095 -0.00149
Cl29 0.00125 -0.00017 0.00049
Cl30 0.00100 -0.00026 0.00015
Cl31 -0.00870 -0.00226 -0.00447
Cl32 -0.00077 0.00015 -0.00087
V1 -0.00179 -0.00042 -0.00094
V2 0.00082 0.00028 -0.00326
V3 -0.00240 -0.00325 -0.00202
V4 -0.00129 0.00172 -0.00394
Mn1 -0.00066 0.00255 0.00599
Mn2 -0.00774 -0.00127 0.01935
Mn3 -0.00045 0.00094 0.00361
Mn4 -0.00001 0.00012 0.00193
Fe1 -0.00046 0.00170 0.00157
Fe2 -0.00010 -0.00024 -0.00096
Fe3 -0.00228 -0.00231 0.00888
Fe4 0.00067 0.00094 -0.00358

Cl16 moved by 0.00329 0.00206 -0.01449
Cl1 -0.00107 0.00039 0.00001
Cl2 0.00105 -0.00059 0.00010
Cl3 -0.00030 0.00214 -0.00022
Cl4 0.00082 -0.00133 -0.00063
Cl5 -0.00102 0.00045 -0.00019
Cl6 0.00070 -0.00001 0.00111
Cl7 0.00069 -0.00027 -0.00063
Cl8 -0.00413 -0.00473 0.00089
Cl9 -0.00083 0.00040 0.00004
Cl10 0.00074 -0.00047 -0.00081
Cl11 0.00115 0.00542 -0.00077
Cl12 0.00250 -0.00773 -0.00663
Cl13 0.00092 0.00051 -0.00356
Cl14 -0.00079 -0.00138 -0.00062
Cl15 0.00083 -0.00036 0.00043
Cl16 -0.01028 -0.00277 0.05392
Cl17 -0.00594 0.00087 -0.00935
Cl18 -0.00306 0.00385 0.00177
Cl19 -0.00480 -0.00004 -0.00736
Cl20 0.00192 0.00091 -0.00205
Cl21 -0.00075 0.00014 -0.00073
Cl22 -0.00045 0.00044 -0.00006
Cl23 0.00052 0.00027 -0.00350
Cl24 -0.00027 0.00512 -0.00027
Cl25 -0.00055 0.00108 -0.00126
Cl26 0.00095 -0.00037 -0.00080
Cl27 -0.00167 -0.00121 0.00086
Cl28 0.00022 -0.00052 -0.00071
Cl29 0.00073 -0.00002 -0.00244
Cl30 0.00059 -0.00049 -0.00045
Cl31 0.01017 0.00101 0.00371
Cl32 -0.00032 0.00041 0.00097
V1 -0.00275 -0.00298 0.00317
V2 0.00176 0.00115 0.00129
V3 0.00036 0.00196 0.00280
V4 0.00311 0.00000 0.00425
Mn1 0.00007 -0.00332 -0.00565
Mn2 0.00662 0.00213 -0.01606
Mn3 -0.00073 -0.00113 -0.00305
Mn4 -0.00042 0.00080 -0.00062
Fe1 0.00033 -0.00158 -0.00121
Fe2 0.00024 0.00000 0.00108
Fe3 0.00185 0.00253 -0.00866
Fe4 0.00127 -0.00069 0.00188

Cl17 moved by 0.01500 0.00003 0.00001
Cl1 -0.00078 0.00023 0.00017
Cl2 0.00094 -0.00043 -0.00023
Cl3 -0.00045 0.00201 -0.00004
Cl4 0.00100 -0.00058 -0.00046
Cl5 -0.00117 0.00115 -0.00027
Cl6 0.00099 0.00004 0.00241
Cl7 0.00060 -0.00028 -0.00047
Cl8 -0.00147 0.00365 -0.00092
Cl9 -0.00076 0.00096 -0.00003
Cl10 0.00139 -0.00137 -0.00121
Cl11 -0.00100 -0.00022 0.00121
Cl12 0.00037 -0.00038 -0.00031
Cl13 0.00118 0.00044 -0.00214
Cl14 0.00831 0.00163 0.00119
Cl15 0.00075 -0.00042 -0.00035
Cl16 -0.00146 -0.00013 0.00515
Cl17 -0.11277 -0.00795 0.00894
Cl18 0.00104 -0.00356 -0.00396
Cl19 -0.00062 0.00142 0.00030
Cl20 0.00115 -0.00033 -0.00100
Cl21 0.00123 0.00355 0.00215
Cl22 -0.00035 0.00025 0.00133
Cl23 0.02066 0.00259 -0.00585
Cl24 -0.00067 0.00228 0.00098
Cl25 -0.00289 -0.00028 0.00162
Cl26 0.00286 -0.00525 0.00157
Cl27 -0.00078 0.00028 0.00088
Cl28 0.00002 -0.00064 -0.00094
Cl29 0.00088 -0.00011 -0.00083
Cl30 0.00052 -0.00058 -0.00031
Cl31 0.00101 -0.00014 -0.00117
Cl32 -0.00040 0.00045 0.00027
V1 -0.00228 -0.00203 0.00043
V2 0.00001 -0.00147 -0.00035
V3 -0.00098 -0.00064 -0.00001
V4 0.05173 -0.00106 0.02501
Mn1 0.00019 -0.00117 -0.00090
Mn2 0.00088 0.00099 -0.00016
Mn3 -0.00060 -0.00050 -0.00011
Mn4 -0.00029 0.00034 0.00033
Fe1 0.00009 -0.00099 0.00006
Fe2 0.00019 -0.00008 0.00044
Fe3 0.02956 0.00754 -0.03163
Fe4 0.00213 0.00075 -0.00081

Cl17 moved by -0.01500 -0.00003 -0.00001
Cl1 -0.00108 0.00017 0.00041
Cl2 0.00099 -0.00090 -0.00041
Cl3 -0.00048 0.00172 -0.00031
Cl4 0.00102 -0.00062 -0.00060
Cl5 -0.00039 -0.00020 0.00050
Cl6 0.00076 -0.00036 0.00200
Cl7 0.00071 -0.00044 -0.00034
Cl8 -0.00002 -0.00192 0.00173
Cl9 -0.00118 -0.00010 0.00085
Cl10 -0.00012 0.00056 0.00039
Cl11 -0.00074 -0.00003 0.00076
Cl12 0.00058 -0.00061 -0.00081
Cl13 0.00083 0.00012 -0.00279
Cl14 -0.00822 -0.00387 -0.00039
Cl15 0.00085 -0.00053 -0.00076
Cl16 -0.00014 0.00088 -0.00462
Cl17 0.11469 0.00745 -0.00701
Cl18 0.00077 0.00245 0.00349
Cl19 -0.00090 0.00142 -0.00022
Cl20 0.00141 -0.00042 -0.00144
Cl21 -0.00161 -0.00221 -0.00256
Cl22 -0.00030 0.00048 0.00109
Cl23 -0.02021 -0.00267 0.00528
Cl24 -0.00096 -0.00068 -0.00021
Cl25 0.00113 0.00084 -0.00134
Cl26 -0.00156 0.00291 -0.00160
Cl27 -0.00090 0.00023 0.00040
Cl28 -0.00008 -0.00084 -0.00126
Cl29 0.00109 -0.00008 -0.00113
Cl30 0.00106 -0.00017 0.00001
Cl31 0.00054 -0.00110 0.00046
Cl32 -0.00068 0.00012 -0.00016
V1 -0.00226 -0.00138 0.00181
V2 0.00254 0.00294 -0.00160
V3 -0.00104 -0.00064 0.00079
V4 -0.05312 0.00294 -0.02716
Mn1 -0.00077 0.00053 0.00127
Mn2 -0.00105 0.00029 0.00158
Mn3 -0.00060 0.00030 0.00067
Mn4 -0.00014 0.00057 0.00098
Fe1 -0.00022 0.00107 0.00030
Fe2 -0.00006 -0.00014 -0.00032
Fe3 -0.02998 -0.00756 0.03321
Fe4 -0.00017 -0.00050 -0.00091

Cl17 moved by -0.00151 0.01492 0.00000
Cl1 -0.00094 0.00020 0.00056
Cl2 0.00134 -0.00026 -0.00012
Cl3 -0.00046 0.00194 -0.00023
Cl4 0.00103 -0.00045 -0.00066
Cl5 -0.00037 0.00199 -0.00035
Cl6 0.00082 -0.00001 0.00215
Cl7 0.00073 -0.00042 -0.00015
Cl8 0.00330 0.01038 -0.00751
Cl9 -0.00085 0.00059 0.00048
Cl10 -0.00015 0.00137 0.00002
Cl11 -0.00097 -0.00006 0.00042
Cl12 0.00046 -0.00069 -0.00072
Cl13 0.00116 0.00018 -0.00264
Cl14 0.00061 -0.00198 -0.00191
Cl15 0.00085 -0.00039 -0.00057
Cl16 -0.00132 -0.00018 -0.00168
Cl17 0.00259 -0.03187 0.01360
Cl18 -0.00197 0.00209 0.00650
Cl19 -0.00084 0.00120 -0.00028
Cl20 0.00132 -0.00043 -0.00149
Cl21 0.00275 0.00124 0.00375
Cl22 -0.00029 0.00045 0.00081
Cl23 0.00183 -0.00429 -0.00007
Cl24 -0.00043 0.00141 0.00080
Cl25 -0.00191 0.00024 -0.00275
Cl26 -0.00330 0.00416 -0.00428
Cl27 -0.00085 0.00029 0.00048
Cl28 -0.00003 -0.00063 -0.00128
Cl29 0.00108 -0.00003 -0.00151
Cl30 0.00107 0.00002 -0.00004
Cl31 0.00083 -0.00041 -0.00099
Cl32 -0.00031 0.00079 -0.00003
V1 -0.00244 -0.00171 0.00167
V2 0.00009 0.00139 0.00000
V3 -0.00111 -0.00064 0.00112
V4 -0.00349 0.01041 -0.00125
Mn1 -0.00091 0.00014 0.00010
Mn2 0.00005 0.00088 0.00150
Mn3 -0.00152 -0.00043 0.00160
Mn4 -0.00029 0.00022 0.00089
Fe1 -0.00022 -0.00057 -0.00033
Fe2 -0.00022 -0.00096 -0.00048
Fe3 0.00326 0.00584 -0.00636
Fe4 0.00000 -0.00101 0.00122

Cl17 moved by 0.00151 -0.01492 0.00000
Cl1 -0.00092 0.00020 0.00000
Cl2 0.00058 -0.00109 -0.00053
Cl3 -0.00047 0.00178 -0.00012
Cl4 0.00098 -0.00074 -0.00039
Cl5 -0.00118 -0.00099 0.00055
Cl6 0.00094 -0.00032 0.00228
Cl7 0.00058 -0.00030 -0.00067
Cl8 -0.00494 -0.00898 0.00859
Cl9 -0.00109 0.00028 0.00035
Cl10 0.00148 -0.00224 -0.00086
Cl11 -0.00077 -0.00020 0.00157
Cl12 0.00049 -0.00030 -0.00038
Cl13 0.00086 0.00037 -0.00227
Cl14 -0.00070 -0.00032 0.00271
Cl15 0.00076 -0.00056 -0.00055
Cl16 -0.00025 0.00095 0.00222
Cl17 -0.00505 0.03110 -0.01282
Cl18 0.00371 -0.00314 -0.00685
Cl19 -0.00068 0.00166 0.00037
Cl20 0.00124 -0.00032 -0.00096
Cl21 -0.00317 0.00022 -0.00419
Cl22 -0.00036 0.00029 0.00162
Cl23 -0.00079 0.00436 -0.00059
Cl24 -0.00119 0.00019 -0.00004
Cl25 0.00016 0.00043 0.00279
Cl26 0.00443 -0.00669 0.00424
Cl27 -0.00082 0.00023 0.00081
Cl28 -0.00003 -0.00085 -0.00092
Cl29 0.00088 -0.00015 -0.00042
Cl30 0.00051 -0.00078 -0.00025
Cl31 0.00074 -0.00085 0.00030
Cl32 -0.00079 -0.00023 0.00013
V1 -0.00210 -0.00166 0.00055
V2 0.00240 0.00009 -0.00206
V3 -0.00092 -0.00066 -0.00036
V4 0.00605 -0.00852 0.00205
Mn1 0.00030 -0.00081 0.00028
Mn2 -0.00021 0.00041 -0.00010
Mn3 0.00035 0.00025 -0.00106
Mn4 -0.00014 0.00069 0.00041
Fe1 0.00009 0.00067 0.00074
Fe2 0.00036 0.00073 0.00062
Fe3 -0.00338 -0.00539 0.00633
Fe4 0.00202 0.00117 -0.00312

Cl17 moved by -0.00329 -0.00206 0.01449
Cl1 -0.00121 0.00036 -0.00124
Cl2 0.00032 -0.00167 -0.00087
Cl3 -0.00032 0.00212 0.00035
Cl4 0.00086 -0.00065 0.00019
Cl5 -0.00105 -0.00143 0.00024
Cl6 0.00116 -0.00027 0.00349
Cl7 0.00063 -0.00022 -0.00199
Cl8 -0.00412 -0.01207 0.00633
Cl9 -0.00088 0.00092 0.00034
Cl10 0.00065 0.00095 -0.00059
Cl11 -0.00079 -0.00081 0.00263
Cl12 0.00098 -0.00013 0.00086
Cl13 0.00119 0.00012 -0.00091
Cl14 0.00303 -0.00049 0.00486
Cl15 0.00110 -0.00011 -0.00061
Cl16 0.00309 0.00024 0.00991
Cl17 0.03450 0.01994 -0.10435
Cl18 -0.00275 0.00926 0.00905
Cl19 -0.00044 0.00195 0.00133
Cl20 0.00103 -0.00077 0.00003
Cl21 0.00271 0.00356 0.00102
Cl22 -0.00023 -0.00008 0.00272
Cl23 -0.01227 0.00005 -0.00611
Cl24 -0.00032 0.00152 -0.00022
Cl25 0.00277 -0.00524 0.01244
Cl26 0.00243 -0.00496 0.00107
Cl27 -0.00094 0.00042 0.00183
Cl28 0.00013 -0.00111 -0.00013
Cl29 0.00117 -0.00060 0.00089
Cl30 0.00061 -0.00110 -0.00041
Cl31 -0.00028 -0.00263 0.00395
Cl32 -0.00103 -0.00027 0.00010
V1 -0.00221 -0.00136 -0.00241
V2 -0.00002 -0.00135 -0.00332
V3 -0.00122 -0.00073 -0.00352
V4 0.00069 0.00061 0.01464
Mn1 -0.00267 -0.00270 -0.00103
Mn2 -0.00065 0.00118 -0.00323
Mn3 0.00066 0.00224 -0.00175
Mn4 -0.00028 0.00036 -0.00066
Fe1 0.00032 0.00048 0.00270
Fe2 0.00032 0.00015 0.00273
Fe3 -0.02780 -0.01048 0.05283
Fe4 0.00110 0.00482 -0.00320

Cl17 moved by 0.00329 0.00206 -0.01449
Cl1 -0.00066 0.00005 0.00181
Cl2 0.00159 0.00033 0.00022
Cl3 -0.00061 0.00162 -0.00070
Cl4 0.00116 -0.00054 -0.00124
Cl5 -0.00050 0.00242 -0.00003
Cl6 0.00060 -0.00005 0.00094
Cl7 0.00069 -0.00049 0.00116
Cl8 0.00252 0.01346 -0.00539
Cl9 -0.00106 -0.00005 0.00048
Cl10 0.00061 -0.00172 -0.00022
Cl11 -0.00095 0.00056 -0.00064
Cl12 -0.00002 -0.00086 -0.00197
Cl13 0.00082 0.00044 -0.00400
Cl14 -0.00279 -0.00165 -0.00412
Cl15 0.00051 -0.00084 -0.00051
Cl16 -0.00453 0.00051 -0.00912
Cl17 -0.03315 -0.01955 0.10080
Cl18 0.00443 -0.01013 -0.00932
Cl19 -0.00108 0.00090 -0.00124
Cl20 0.00153 0.00002 -0.00246
Cl21 -0.00312 -0.00218 -0.00137
Cl22 -0.00042 0.00080 -0.00029
Cl23 0.01309 -0.00007 0.00528
Cl24 -0.00131 0.00005 0.00097
Cl25 -0.00472 0.00591 -0.01264
Cl26 -0.00106 0.00253 -0.00106
Cl27 -0.00074 0.00010 -0.00054
Cl28 -0.00018 -0.00037 -0.00206
Cl29 0.00080 0.00041 -0.00283
Cl30 0.00098 0.00035 0.00011
Cl31 0.00182 0.00136 -0.00458
Cl32 -0.00007 0.00082 0.00000
V1 -0.00233 -0.00204 0.00460
V2 0.00257 0.00276 0.00135
V3 -0.00081 -0.00055 0.00427
V4 0.00070 0.00107 -0.01432
Mn1 0.00204 0.00204 0.00140
Mn2 0.00048 0.00011 0.00461
Mn3 -0.00183 -0.00241 0.00228
Mn4 -0.00015 0.00054 0.00196
Fe1 -0.00045 -0.00037 -0.00231
Fe2 -0.00018 -0.00040 -0.00259
Fe3 0.02491 0.00968 -0.04813
Fe4 0.00085 -0.00458 0.00144

Cl18 moved by 0.01500 0.00003 0.00001
Cl1 -0.00099 0.00055 -0.00030
Cl2 0.00129 -0.00022 -0.00027
Cl3 -0.00047 0.00199 -0.00008
Cl4 0.00110 -0.00066 -0.00043
Cl5 -0.00090 0.00038 0.00012
Cl6 0.00091 -0.00017 0.00241
Cl7 0.00037 -0.00014 -0.00073
Cl8 -0.00060 0.00187 0.00035
Cl9 -0.00100 0.00052 0.00040
Cl10 0.00061 -0.00022 -0.00036
Cl11 -0.00132 -0.00013 0.00098
Cl12 0.00085 -0.00135 0.00358
Cl13 0.00102 0.00028 -0.00224
Cl14 0.00019 -0.00099 0.00077
Cl15 0.00237 0.00258 0.00031
Cl16 0.00687 -0.01347 0.00420
Cl17 -0.00082 -0.00317 -0.00364
Cl18 -0.08205 0.01109 -0.02565
Cl19 -0.00053 0.00143 0.00040
Cl20 0.00118 -0.00044 -0.00119
Cl21 -0.00022 0.00092 0.00000
Cl22 -0.00039 0.00028 0.00155
Cl23 0.00438 0.00649 0.00649
Cl24 0.00970 0.00418 -0.00214
Cl25 -0.00116 0.00000 0.00040
Cl26 0.00035 -0.00151 0.00128
Cl27 0.00101 0.00034 -0.00042
Cl28 0.00010 -0.00042 -0.00118
Cl29 0.00112 -0.00017 -0.00058
Cl30 0.00076 -0.00047 -0.00017
Cl31 0.00021 0.00507 -0.00354
Cl32 0.00001 0.00003 0.00005
V1 -0.00223 -0.00184 0.00072
V2 0.00109 0.00038 -0.00146
V3 -0.00172 -0.00086 -0.00005
V4 0.00224 0.00106 -0.00190
Mn1 0.04477 0.00421 0.02415
Mn2 0.00170 0.00171 -0.00033
Mn3 -0.00067 -0.00120 0.00019
Mn4 -0.00084 0.00037 0.00027
Fe1 0.00022 -0.00232 0.00115
Fe2 0.00040 -0.00023 0.00030
Fe3 0.00959 -0.01646 -0.00165
Fe4 0.00147 0.00066 -0.00177

Cl18 moved by -0.01500 -0.00003 -0.00001
Cl1 -0.00087 -0.00014 0.00087
Cl2 0.00063 -0.00110 -0.00036
Cl3 -0.00046 0.00174 -0.00027
Cl4 0.00092 -0.00054 -0.00062
Cl5 -0.00066 0.00057 0.00010
Cl6 0.00084 -0.00015 0.00201
Cl7 0.00094 -0.00057 -0.00009
Cl8 -0.00094 -0.00020 0.00052
Cl9 -0.00094 0.00034 0.00043
Cl10 0.00065 -0.00056 -0.00045
Cl11 -0.00042 -0.00012 0.00100
Cl12 0.00009 0.00035 -0.00469
Cl13 0.00098 0.00028 -0.00268
Cl14 -0.00008 -0.00118 0.00010
Cl15 -0.00076 -0.00352 -0.00142
Cl16 -0.00830 0.01398 -0.00360
Cl17 -0.00109 0.00249 0.00448
Cl18 0.08119 -0.01270 0.02335
Cl19 -0.00099 0.00141 -0.00032
Cl20 0.00138 -0.00030 -0.00125
Cl21 -0.00018 0.00045 -0.00042
Cl22 -0.00027 0.00045 0.00087
Cl23 -0.00343 -0.00659 -0.00733
Cl24 -0.01130 -0.00245 0.00281
Cl25 -0.00064 0.00052 -0.00016
Cl26 0.00100 -0.00087 -0.00130
Cl27 -0.00276 0.00017 0.00174
Cl28 -0.00015 -0.00106 -0.00102
Cl29 0.00085 -0.00002 -0.00138
Cl30 0.00083 -0.00028 -0.00012
Cl31 0.00141 -0.00628 0.00282
Cl32 -0.00111 0.00055 0.00006
V1 -0.00231 -0.00157 0.00150
V2 0.00149 0.00105 -0.00051
V3 -0.00029 -0.00041 0.00081
V4 -0.00049 0.00065 0.00220
Mn1 -0.04259 -0.00440 -0.02191
Mn2 -0.00186 -0.00043 0.00175
Mn3 -0.00052 0.00098 0.00036
Mn4 0.00042 0.00053 0.00103
Fe1 -0.00034 0.00238 -0.00079
Fe2 -0.00026 -0.00001 -0.00016
Fe3 -0.01010 0.01695 0.00199
Fe4 0.00046 -0.00040 0.00007

Cl18 moved by -0.00151 0.01492 0.00000
Cl1 -0.00075 0.00055 -0.00049
Cl2 0.00136 0.00202 0.00004
Cl3 -0.00035 0.00282 0.00018
Cl4 0.00095 -0.00063 -0.00009
Cl5 -0.00085 0.00031 0.00003
Cl6 0.00090 -0.00007 0.00243
Cl7 0.00120 0.00098 -0.00206
Cl8 -0.00063 0.00535 -0.00094
Cl9 -0.00090 0.00098 0.00020
Cl10 0.00070 0.00052 -0.00049
Cl11 -0.00105 0.00068 0.00020
Cl12 0.00087 -0.00278 0.00084
Cl13 0.00114 0.00037 -0.00217
Cl14 0.00040 -0.00093 0.00131
Cl15 0.00475 0.00426 0.00116
Cl16 -0.01360 0.00699 -0.00665
Cl17 -0.00393 0.00225 0.01037
Cl18 0.02091 -0.10128 -0.01087
Cl19 -0.00077 0.00012 -0.00055
Cl20 0.00125 -0.00009 -0.00151
Cl21 0.00027 0.00111 0.00016
Cl22 -0.00020 0.00019 0.00153
Cl23 0.00729 0.00431 0.00759
Cl24 0.00102 0.00315 -0.00117
Cl25 -0.00106 -0.00091 0.00103
Cl26 0.00089 -0.00224 -0.00086
Cl27 -0.00124 -0.00022 0.00231
Cl28 0.00036 0.00053 -0.00109
Cl29 0.00099 -0.00033 -0.00049
Cl30 0.00074 -0.00042 -0.00028
Cl31 0.00470 0.01199 -0.00981
Cl32 -0.00112 0.00363 0.00031
V1 -0.00250 -0.00312 0.00105
V2 0.00065 -0.00035 -0.00186
V3 -0.00135 0.00106 -0.00149
V4 -0.00008 0.00328 -0.00382
Mn1 -0.01016 0.00395 -0.00477
Mn2 0.00070 0.00193 0.00428
Mn3 -0.00187 -0.00494 0.00137
Mn4 -0.00124 -0.00080 -0.00140
Fe1 -0.00076 -0.00569 0.00221
Fe2 -0.00021 -0.00124 0.00182
Fe3 -0.00808 0.06142 0.01322
Fe4 0.00061 0.00126 -0.00077

Cl18 moved by 0.00151 -0.01492 0.00000
Cl1 -0.00111 -0.00015 0.00108
Cl2 0.00055 -0.00337 -0.00068
Cl3 -0.00058 0.00090 -0.00054
Cl4 0.00107 -0.00058 -0.00098
Cl5 -0.00071 0.00063 0.00019
Cl6 0.00086 -0.00025 0.00198
Cl7 0.00014 -0.00166 0.00121
Cl8 -0.00090 -0.00377 0.00183
Cl9 -0.00104 -0.00013 0.00063
Cl10 0.00056 -0.00131 -0.00033
Cl11 -0.00069 -0.00092 0.00178
Cl12 0.00005 0.00182 -0.00206
Cl13 0.00086 0.00019 -0.00276
Cl14 -0.00030 -0.00124 -0.00044
Cl15 -0.00310 -0.00520 -0.00224
Cl16 0.01233 -0.00629 0.00732
Cl17 0.00211 -0.00294 -0.00971
Cl18 -0.01958 0.10596 0.01193
Cl19 -0.00076 0.00274 0.00064
Cl20 0.00131 -0.00065 -0.00093
Cl21 -0.00069 0.00025 -0.00058
Cl22 -0.00046 0.00054 0.00088
Cl23 -0.00648 -0.00437 -0.00847
Cl24 -0.00274 -0.00166 0.00197
Cl25 -0.00074 0.00144 -0.00080
Cl26 0.00046 -0.00012 0.00084
Cl27 -0.00044 0.00073 -0.00106
Cl28 -0.00042 -0.00202 -0.00110
Cl29 0.00097 0.00014 -0.00148
Cl30 0.00085 -0.00034 -0.00002
Cl31 -0.00327 -0.01354 0.00939
Cl32 -0.00002 -0.00299 -0.00019
V1 -0.00204 -0.00028 0.00118
V2 0.00193 0.00179 -0.00010
V3 -0.00065 -0.00235 0.00230
V4 0.00186 -0.00158 0.00417
Mn1 0.00939 -0.00454 0.00505
Mn2 -0.00088 -0.00069 -0.00287
Mn3 0.00070 0.00476 -0.00085
Mn4 0.00082 0.00174 0.00269
Fe1 0.00062 0.00585 -0.00184
Fe2 0.00034 0.00102 -0.00169
Fe3 0.00844 -0.06656 -0.01444
Fe4 0.00134 -0.00101 -0.00091

Cl18 moved by -0.00329 -0.00206 0.01449
Cl1 -0.00089 0.00024 0.00007
Cl2 0.00087 -0.00078 -0.00066
Cl3 -0.00040 0.00202 -0.00009
Cl4 0.00109 -0.00028 -0.00026
Cl5 -0.00067 0.00042 0.00015
Cl6 0.00091 -0.00021 0.00266
Cl7 0.00038 -0.00079 -0.00034
Cl8 -0.00082 0.00238 0.00019
Cl9 -0.00103 0.00053 0.00054
Cl10 0.00058 -0.00014 -0.00021
Cl11 -0.00077 -0.00028 0.00106
Cl12 0.00366 -0.00187 0.00646
Cl13 0.00108 0.00022 -0.00195
Cl14 0.00033 -0.00098 0.00082
Cl15 0.00187 0.00107 -0.00084
Cl16 0.00148 -0.00283 -0.00194
Cl17 -0.00413 0.00599 0.00912
Cl18 -0.00638 -0.00260 -0.03641
Cl19 -0.00056 0.00105 0.00013
Cl20 0.00120 -0.00066 -0.00098
Cl21 0.00013 0.00099 0.00007
Cl22 -0.00019 0.00023 0.00195
Cl23 0.00363 0.00354 0.00191
Cl24 -0.00334 -0.00072 0.00008
Cl25 -0.00108 -0.00021 0.00059
Cl26 0.00080 -0.00193 0.00271
Cl27 -0.00246 0.00039 0.00258
Cl28 0.00005 -0.00086 -0.00096
Cl29 0.00121 -0.00029 0.00019
Cl30 0.00087 -0.00038 -0.00007
Cl31 -0.00097 -0.01032 0.00189
Cl32 -0.00065 0.00061 -0.00030
V1 -0.00237 -0.00160 0.00035
V2 0.00098 0.00038 -0.00206
V3 -0.00256 -0.00040 -0.00161
V4 -0.00035 0.00128 -0.00209
Mn1 0.01068 0.00108 0.00766
Mn2 -0.00052 0.00221 0.00039
Mn3 -0.00113 0.00057 0.00165
Mn4 -0.00055 -0.00007 0.00072
Fe1 -0.00039 0.00078 0.00165
Fe2 0.00009 -0.00030 -0.00002
Fe3 -0.00078 0.00165 0.00776
Fe4 0.00106 0.00086 -0.00253

Cl18 moved by 0.00329 0.00206 -0.01449
Cl1 -0.00097 0.00016 0.00050
Cl2 0.00105 -0.00055 0.00002
Cl3 -0.00053 0.00171 -0.00026
Cl4 0.00093 -0.00092 -0.00079
Cl5 -0.00088 0.00053 0.00008
Cl6 0.00084 -0.00011 0.00176
Cl7 0.00095 0.00009 -0.00048
Cl8 -0.00072 -0.00071 0.00066
Cl9 -0.00091 0.00033 0.00028
Cl10 0.00069 -0.00064 -0.00060
Cl11 -0.00097 0.00004 0.00092
Cl12 -0.00261 0.00085 -0.00739
Cl13 0.00092 0.00035 -0.00297
Cl14 -0.00023 -0.00119 0.00005
Cl15 -0.00027 -0.00203 -0.00028
Cl16 -0.00311 0.00366 0.00241
Cl17 0.00234 -0.00685 -0.00848
Cl18 0.00828 0.00135 0.03604
Cl19 -0.00096 0.00178 -0.00005
Cl20 0.00136 -0.00008 -0.00147
Cl21 -0.00054 0.00038 -0.00048
Cl22 -0.00046 0.00049 0.00046
Cl23 -0.00268 -0.00355 -0.00262
Cl24 0.00173 0.00229 0.00071
Cl25 -0.00072 0.00073 -0.00034
Cl26 0.00052 -0.00043 -0.00284
Cl27 0.00070 0.00013 -0.00123
Cl28 -0.00010 -0.00061 -0.00124
Cl29 0.00076 0.00010 -0.00214
Cl30 0.00072 -0.00037 -0.00023
Cl31 0.00249 0.00889 -0.00256
Cl32 -0.00044 -0.00004 0.00040
V1 -0.00217 -0.00181 0.00189
V2 0.00160 0.00105 0.00010
V3 0.00051 -0.00086 0.00238
V4 0.00214 0.00044 0.00239
Mn1 -0.01131 -0.00167 -0.00750
Mn2 0.00035 -0.00092 0.00106
Mn3 -0.00006 -0.00078 -0.00110
Mn4 0.00012 0.00098 0.00058
Fe1 0.00026 -0.00069 -0.00128
Fe2 0.00005 0.00006 0.00014
Fe3 0.00047 -0.00101 -0.00734
Fe4 0.00086 -0.00060 0.00083

Cl19 moved by 0.01500 0.00003 0.00001
Cl1 -0.00091 0.00020 0.00046
Cl2 0.00096 -0.00053 -0.00021
Cl3 -0.00016 0.00236 -0.00004
Cl4 -0.00052 -0.00022 -0.00257
Cl5 -0.00065 0.00064 0.00041
Cl6 0.00048 0.00007 0.00184
Cl7 0.00070 -0.00035 -0.00023
Cl8 -0.00067 0.00076 0.00046
Cl9 -0.00097 0.00058 0.00046
Cl10 0.00063 -0.00029 -0.00043
Cl11 0.00066 0.00315 0.00172
Cl12 0.00550 -0.01295 0.00193
Cl13 0.00097 0.00064 -0.00296
Cl14 -0.00007 -0.00117 0.00045
Cl15 0.00036 -0.00045 -0.00063
Cl16 -0.00030 -0.00046 0.00449
Cl17 -0.00080 -0.00041 0.00075
Cl18 0.00112 -0.00053 0.00004
Cl19 -0.07821 0.01842 -0.02166
Cl20 0.01191 0.00340 -0.00398
Cl21 -0.00025 0.00061 -0.00024
Cl22 0.00193 0.00597 0.00672
Cl23 0.00048 -0.00004 -0.00006
Cl24 -0.00089 0.00072 0.00040
Cl25 -0.00125 0.00005 0.00128
Cl26 0.00050 -0.00131 0.00026
Cl27 -0.00123 0.00583 -0.00199
Cl28 0.00066 -0.00107 -0.00107
Cl29 0.00094 -0.00262 -0.00439
Cl30 0.00071 -0.00010 0.00009
Cl31 0.00280 -0.00044 -0.00149
Cl32 -0.00045 0.00059 -0.00004
V1 -0.00189 -0.00427 0.00195
V2 0.00153 0.00062 -0.00076
V3 0.01525 -0.02017 0.00294
V4 0.00138 0.00133 -0.00077
Mn1 0.00127 0.00068 -0.00061
Mn2 0.03870 0.00246 0.02055
Mn3 -0.00117 -0.00019 -0.00011
Mn4 -0.00029 -0.00077 0.00046
Fe1 -0.00006 -0.00008 -0.00013
Fe2 -0.00009 -0.00051 -0.00036
Fe3 -0.00116 -0.00014 -0.00015
Fe4 0.00252 -0.00001 -0.00279

Cl19 moved by -0.01500 -0.00003 -0.00001
Cl1 -0.00095 0.00020 0.00011
Cl2 0.00095 -0.00081 -0.00042
Cl3 -0.00078 0.00134 -0.00031
Cl4 0.00257 -0.00104 0.00161
Cl5 -0.00091 0.00030 -0.00019
Cl6 0.00128 -0.00040 0.00257
Cl7 0.00062 -0.00036 -0.00059
Cl8 -0.00087 0.00088 0.00040
Cl9 -0.00097 0.00028 0.00037
Cl10 0.00064 -0.00050 -0.00038
Cl11 -0.00240 -0.00341 0.00025
Cl12 -0.00458 0.01224 -0.00309
Cl13 0.00103 -0.00008 -0.00195
Cl14 0.00018 -0.00100 0.00042
Cl15 0.00124 -0.00050 -0.00050
Cl16 -0.00125 0.00122 -0.00396
Cl17 -0.00108 -0.00027 0.00005
Cl18 0.00066 -0.00056 -0.00048
Cl19 0.07912 -0.01523 0.02357
Cl20 -0.00941 -0.00428 0.00162
Cl21 -0.00017 0.00076 -0.00018
Cl22 -0.00266 -0.00511 -0.00428
Cl23 0.00046 0.00005 -0.00069
Cl24 -0.00074 0.00086 0.00036
Cl25 -0.00055 0.00048 -0.00103
Cl26 0.00085 -0.00106 -0.00028
Cl27 -0.00053 -0.00532 0.00324
Cl28 -0.00070 -0.00043 -0.00113
Cl29 0.00107 0.00238 0.00256
Cl30 0.00089 -0.00066 -0.00039
Cl31 -0.00118 -0.00081 0.00076
Cl32 -0.00064 -0.00003 0.00014
V1 -0.00266 0.00093 0.00028
V2 0.00105 0.00082 -0.00121
V3 -0.01692 0.01877 -0.00240
V4 0.00040 0.00039 0.00108
Mn1 -0.00186 -0.00131 0.00094
Mn2 -0.04149 -0.00154 -0.02090
Mn3 -0.00001 0.00000 0.00065
Mn4 -0.00014 0.00169 0.00081
Fe1 -0.00007 0.00018 0.00049
Fe2 0.00022 0.00028 0.00049
Fe3 0.00092 0.00041 0.00044
Fe4 -0.00065 0.00026 0.00113

Cl19 moved by -0.00151 0.01492 0.00000
Cl1 -0.00082 0.00029 0.00059
Cl2 0.00109 0.00030 0.00002
Cl3 0.00016 0.00491 0.00002
Cl4 0.00124 0.01041 -0.00257
Cl5 -0.00047 0.00078 0.00067
Cl6 0.00171 0.00131 0.00072
Cl7 0.00071 -0.00026 -0.00010
Cl8 -0.00085 0.00094 0.00090
Cl9 -0.00104 0.00112 0.00052
Cl10 0.00081 0.00025 -0.00066
Cl11 0.00305 0.00440 0.00255
Cl12 -0.00864 0.00340 -0.00474
Cl13 0.00131 0.00071 -0.00351
Cl14 -0.00001 -0.00122 0.00049
Cl15 0.00066 0.00026 -0.00129
Cl16 -0.00017 -0.00161 0.00126
Cl17 -0.00095 -0.00056 0.00089
Cl18 0.00089 -0.00186 -0.00080
Cl19 0.02443 -0.11885 -0.01435
Cl20 0.00317 0.00166 -0.00253
Cl21 -0.00027 0.00073 -0.00036
Cl22 0.00502 0.00180 0.00674
Cl23 0.00062 -0.00016 0.00003
Cl24 -0.00082 0.00095 0.00012
Cl25 -0.00078 -0.00089 -0.00055
Cl26 0.00049 -0.00208 0.00064
Cl27 0.00272 0.01098 -0.00591
Cl28 -0.00071 0.00270 -0.00093
Cl29 -0.00157 0.00253 0.00546
Cl30 0.00113 0.00006 0.00037
Cl31 0.00025 -0.00111 0.00139
Cl32 -0.00021 0.00140 -0.00002
V1 -0.00332 -0.00776 0.00324
V2 0.00104 -0.00024 0.00062
V3 -0.01566 0.08002 0.01753
V4 0.00065 0.00166 0.00010
Mn1 0.00024 0.00085 0.00357
Mn2 -0.01126 0.00602 -0.00438
Mn3 -0.00167 -0.00140 -0.00157
Mn4 -0.00170 -0.00425 0.00322
Fe1 -0.00036 -0.00119 0.00014
Fe2 -0.00040 -0.00123 -0.00103
Fe3 -0.00056 0.00176 -0.00187
Fe4 0.00085 0.00244 -0.00462

Cl19 moved by 0.00151 -0.01492 0.00000
Cl1 -0.00104 0.00011 -0.00002
Cl2 0.00083 -0.00163 -0.00065
Cl3 -0.00106 -0.00119 -0.00035
Cl4 0.00082 -0.01136 0.00155
Cl5 -0.00109 0.00016 -0.00047
Cl6 0.00000 -0.00167 0.00373
Cl7 0.00061 -0.00046 -0.00072
Cl8 -0.00069 0.00073 -0.00003
Cl9 -0.00090 -0.00027 0.00032
Cl10 0.00045 -0.00104 -0.00015
Cl11 -0.00486 -0.00466 -0.00061
Cl12 0.00965 -0.00432 0.00372
Cl13 0.00070 -0.00013 -0.00142
Cl14 0.00013 -0.00095 0.00040
Cl15 0.00091 -0.00122 0.00014
Cl16 -0.00136 0.00235 -0.00062
Cl17 -0.00093 -0.00012 -0.00007
Cl18 0.00091 0.00076 0.00037
Cl19 -0.02534 0.11491 0.01277
Cl20 -0.00054 -0.00229 0.00006
Cl21 -0.00013 0.00065 -0.00006
Cl22 -0.00586 -0.00106 -0.00461
Cl23 0.00033 0.00017 -0.00077
Cl24 -0.00082 0.00062 0.00063
Cl25 -0.00100 0.00142 0.00078
Cl26 0.00088 -0.00030 -0.00065
Cl27 -0.00435 -0.01014 0.00685
Cl28 0.00073 -0.00425 -0.00130
Cl29 0.00353 -0.00279 -0.00695
Cl30 0.00048 -0.00083 -0.00068
Cl31 0.00132 -0.00013 -0.00204
Cl32 -0.00088 -0.00083 0.00011
V1 -0.00121 0.00429 -0.00102
V2 0.00155 0.00167 -0.00261
V3 0.01306 -0.07472 -0.01519
V4 0.00111 0.00008 0.00020
Mn1 -0.00075 -0.00141 -0.00328
Mn2 0.01126 -0.00497 0.00584
Mn3 0.00048 0.00116 0.00213
Mn4 0.00122 0.00508 -0.00189
Fe1 0.00023 0.00128 0.00023
Fe2 0.00054 0.00101 0.00116
Fe3 0.00030 -0.00148 0.00210
Fe4 0.00077 -0.00221 0.00304

Cl19 moved by -0.00329 -0.00206 0.01449
Cl1 -0.00081 0.00016 0.00082
Cl2 0.00105 -0.00045 -0.00020
Cl3 -0.00056 0.00139 -0.00038
Cl4 0.00046 0.00170 0.00004
Cl5 -0.00053 0.00071 0.00035
Cl6 0.00032 -0.00071 0.00225
Cl7 0.00073 -0.00040 0.00009
Cl8 -0.00072 0.00129 0.00065
Cl9 -0.00104 0.00068 0.00064
Cl10 0.00061 -0.00024 -0.00028
Cl11 0.00013 0.00151 0.00066
Cl12 0.00392 -0.00348 -0.00236
Cl13 0.00108 0.00029 -0.00259
Cl14 0.00018 -0.00121 0.00058
Cl15 0.00077 -0.00070 -0.00065
Cl16 0.00205 -0.00083 0.00703
Cl17 -0.00072 -0.00058 0.00155
Cl18 0.00119 -0.00091 -0.00011
Cl19 -0.00771 -0.00164 -0.03456
Cl20 -0.00142 -0.00179 -0.00145
Cl21 -0.00011 0.00068 -0.00017
Cl22 0.00009 0.00321 0.00153
Cl23 0.00074 -0.00010 0.00046
Cl24 -0.00092 0.00047 0.00060
Cl25 -0.00074 -0.00032 0.00263
Cl26 0.00064 -0.00162 0.00052
Cl27 -0.00257 -0.00879 0.00133
Cl28 0.00003 -0.00027 -0.00135
Cl29 -0.00067 0.00622 0.00895
Cl30 0.00133 -0.00012 0.00019
Cl31 -0.00071 -0.00051 0.00165
Cl32 -0.00046 0.00023 0.00024
V1 -0.00260 -0.00070 0.00254
V2 0.00119 0.00056 -0.00109
V3 0.00164 0.00238 0.00875
V4 0.00101 0.00173 -0.00174
Mn1 -0.00022 0.00130 -0.00050
Mn2 0.01020 0.00074 0.00761
Mn3 -0.00091 -0.00066 0.00030
Mn4 -0.00108 0.00082 0.00185
Fe1 -0.00028 0.00010 -0.00068
Fe2 -0.00029 -0.00053 -0.00103
Fe3 -0.00196 0.00024 -0.00195
Fe4 -0.00236 0.00011 -0.00271

Cl19 moved by 0.00329 0.00206 -0.01449
Cl1 -0.00106 0.00024 -0.00024
Cl2 0.00087 -0.00089 -0.00043
Cl3 -0.00036 0.00234 0.00004
Cl4 0.00147 -0.00301 -0.00121
Cl5 -0.00103 0.00023 -0.00014
Cl6 0.00142 0.00037 0.00218
Cl7 0.00059 -0.00032 -0.00091
Cl8 -0.00083 0.00036 0.00022
Cl9 -0.00090 0.00018 0.00019
Cl10 0.00066 -0.00055 -0.00053
Cl11 -0.00187 -0.00175 0.00132
Cl12 -0.00295 0.00241 0.00135
Cl13 0.00092 0.00027 -0.00233
Cl14 -0.00008 -0.00097 0.00029
Cl15 0.00082 -0.00025 -0.00046
Cl16 -0.00369 0.00160 -0.00665
Cl17 -0.00116 -0.00010 -0.00075
Cl18 0.00060 -0.00017 -0.00033
Cl19 0.00595 0.00479 0.03449
Cl20 0.00394 0.00105 -0.00101
Cl21 -0.00031 0.00068 -0.00025
Cl22 -0.00079 -0.00242 0.00074
Cl23 0.00019 0.00011 -0.00121
Cl24 -0.00072 0.00110 0.00016
Cl25 -0.00103 0.00083 -0.00229
Cl26 0.00071 -0.00075 -0.00055
Cl27 0.00099 0.00953 -0.00010
Cl28 -0.00008 -0.00121 -0.00085
Cl29 0.00255 -0.00624 -0.01068
Cl30 0.00026 -0.00064 -0.00050
Cl31 0.00236 -0.00074 -0.00241
Cl32 -0.00063 0.00034 -0.00014
V1 -0.00194 -0.00270 -0.00033
V2 0.00139 0.00087 -0.00088
V3 -0.00330 -0.00413 -0.00789
V4 0.00078 -0.00001 0.00205
Mn1 -0.00037 -0.00194 0.00083
Mn2 -0.01037 0.00046 -0.00602
Mn3 -0.00027 0.00046 0.00024
Mn4 0.00068 0.00008 -0.00057
Fe1 0.00015 0.00000 0.00104
Fe2 0.00044 0.00030 0.00116
Fe3 0.00175 0.00003 0.00225
Fe4 0.00421 0.00014 0.00109

Cl20 moved by 0.01500 0.00003 0.00001
Cl1 -0.00095 0.00022 0.00013
Cl2 0.00105 -0.00072 -0.00022
Cl3 -0.00181 0.00192 -0.00132
Cl4 0.00114 -0.00006 -0.00052
Cl5 -0.00080 0.00039 0.00011
Cl6 0.00319 -0.00593 0.00444
Cl7 0.00063 -0.00033 -0.00055
Cl8 -0.00084 0.00099 0.00023
Cl9 -0.00117 0.00056 0.00039
Cl10 0.00069 -0.00026 -0.00038
Cl11 -0.00067 -0.00637 -0.00587
Cl12 0.00093 0.00119 -0.00091
Cl13 0.00019 0.00370 -0.00414
Cl14 0.00002 -0.00111 0.00100
Cl15 0.00105 -0.00028 -0.00047
Cl16 -0.00085 0.00063 -0.00037
Cl17 -0.00106 -0.00032 0.00012
Cl18 0.00079 -0.00059 -0.00033
Cl19 0.00994 0.00443 0.00006
Cl20 -0.04330 0.00544 0.02870
Cl21 -0.00033 0.00073 -0.00020
Cl22 0.00022 -0.00042 0.00128
Cl23 0.00044 0.00009 -0.00069
Cl24 -0.00080 0.00086 0.00027
Cl25 -0.00002 0.00022 -0.00112
Cl26 0.00071 -0.00130 -0.00008
Cl27 -0.00090 0.00065 0.00055
Cl28 0.00217 0.00571 0.00300
Cl29 0.00117 0.00025 -0.00028
Cl30 0.00077 -0.00042 -0.00021
Cl31 -0.00003 -0.00085 0.00043
Cl32 -0.00087 0.00030 0.00021
V1 0.00997 -0.01411 -0.00018
V2 0.00229 0.00037 -0.00116
V3 -0.00064 -0.00236 -0.00094
V4 0.00108 0.00064 0.00093
Mn1 -0.00030 -0.00069 0.00051
Mn2 0.01424 0.00750 -0.02310
Mn3 0.00107 0.00010 -0.00016
Mn4 0.00017 -0.00122 0.00036
Fe1 -0.00003 -0.00001 0.00043
Fe2 0.00012 -0.00015 0.00030
Fe3 0.00049 0.00003 0.00064
Fe4 0.00079 0.00055 -0.00091

Cl20 moved by -0.01500 -0.00003 -0.00001
Cl1 -0.00092 0.00018 0.00045
Cl2 0.00087 -0.00061 -0.00040
Cl3 0.00090 0.00178 0.00101
Cl4 0.00088 -0.00113 -0.00054
Cl5 -0.00075 0.00056 0.00012
Cl6 -0.00141 0.00546 -0.00004
Cl7 0.00069 -0.00039 -0.00026
Cl8 -0.00071 0.00065 0.00063
Cl9 -0.00077 0.00030 0.00044
Cl10 0.00059 -0.00052 -0.00043
Cl11 -0.00112 0.00612 0.00778
Cl12 0.00002 -0.00218 -0.00020
Cl13 0.00184 -0.00316 -0.00070
Cl14 0.00008 -0.00106 -0.00013
Cl15 0.00056 -0.00067 -0.00065
Cl16 -0.00071 0.00013 0.00091
Cl17 -0.00081 -0.00036 0.00069
Cl18 0.00099 -0.00051 -0.00011
Cl19 -0.01138 -0.00146 -0.00007
Cl20 0.04594 -0.00683 -0.03033
Cl21 -0.00009 0.00064 -0.00022
Cl22 -0.00089 0.00117 0.00115
Cl23 0.00050 -0.00008 -0.00005
Cl24 -0.00083 0.00072 0.00049
Cl25 -0.00182 0.00031 0.00142
Cl26 0.00063 -0.00107 0.00006
Cl27 -0.00078 -0.00013 0.00072
Cl28 -0.00219 -0.00727 -0.00524
Cl29 0.00080 -0.00043 -0.00167
Cl30 0.00082 -0.00033 -0.00009
Cl31 0.00160 -0.00041 -0.00111
Cl32 -0.00022 0.00027 -0.00010
V1 -0.01476 0.01122 0.00246
V2 0.00023 0.00103 -0.00078
V3 -0.00137 0.00107 0.00170
V4 0.00071 0.00109 -0.00063
Mn1 -0.00031 0.00005 -0.00015
Mn2 -0.01432 -0.00591 0.02370
Mn3 -0.00224 -0.00029 0.00067
Mn4 -0.00060 0.00210 0.00093
Fe1 -0.00010 0.00010 -0.00008
Fe2 0.00002 -0.00009 -0.00018
Fe3 -0.00072 0.00025 -0.00036
Fe4 0.00115 -0.00030 -0.00080

Cl20 moved by -0.00151 0.01492 0.00000
Cl1 -0.00091 0.00036 0.00033
Cl2 0.00091 -0.00069 0.00002
Cl3 0.00008 0.01269 0.00389
Cl4 0.00156 0.00223 -0.00049
Cl5 -0.00038 0.00120 0.00047
Cl6 -0.00462 0.00407 -0.00236
Cl7 0.00078 -0.00024 -0.00040
Cl8 -0.00062 -0.00040 0.00044
Cl9 -0.00078 0.00125 -0.00017
Cl10 0.00086 0.00031 -0.00138
Cl11 -0.00516 0.00026 0.01097
Cl12 0.00355 0.00658 -0.00361
Cl13 0.00295 0.00813 -0.01148
Cl14 -0.00018 -0.00212 -0.00022
Cl15 0.00096 0.00060 -0.00029
Cl16 -0.00078 0.00050 -0.00096
Cl17 -0.00088 -0.00039 0.00003
Cl18 0.00083 -0.00028 -0.00048
Cl19 0.00194 0.00344 -0.00022
Cl20 0.01171 -0.11386 -0.01231
Cl21 -0.00082 -0.00021 -0.00116
Cl22 -0.00223 0.00269 0.00263
Cl23 0.00030 -0.00010 -0.00078
Cl24 -0.00076 0.00159 0.00034
Cl25 -0.00133 -0.00017 0.00075
Cl26 0.00058 -0.00138 0.00039
Cl27 -0.00019 0.00188 0.00023
Cl28 0.00429 0.00326 0.00392
Cl29 0.00248 0.00064 0.00042
Cl30 0.00112 0.00061 0.00039
Cl31 0.00002 -0.00183 -0.00483
Cl32 -0.00016 0.00051 0.00096
V1 -0.01021 0.07001 0.01141
V2 0.00302 0.00137 0.00414
V3 -0.00214 -0.00620 -0.00066
V4 0.00135 0.00244 0.00020
Mn1 -0.00113 -0.00207 0.00208
Mn2 0.00015 0.00605 0.00242
Mn3 -0.00122 0.00253 -0.00205
Mn4 -0.00325 -0.00282 -0.00109
Fe1 -0.00049 -0.00073 -0.00058
Fe2 -0.00060 -0.00193 0.00035
Fe3 -0.00067 0.00064 0.00233
Fe4 0.00006 -0.00044 -0.00360

Cl20 moved by 0.00151 -0.01492 0.00000
Cl1 -0.00095 0.00004 0.00024
Cl2 0.00101 -0.00064 -0.00065
Cl3 -0.00104 -0.00926 -0.00431
Cl4 0.00045 -0.00344 -0.00056
Cl5 -0.00117 -0.00026 -0.00025
Cl6 0.00645 -0.00445 0.00679
Cl7 0.00054 -0.00048 -0.00041
Cl8 -0.00093 0.00206 0.00043
Cl9 -0.00116 -0.00040 0.00100
Cl10 0.00041 -0.00109 0.00058
Cl11 0.00347 -0.00040 -0.00913
Cl12 -0.00254 -0.00750 0.00243
Cl13 -0.00102 -0.00780 0.00684
Cl14 0.00028 -0.00004 0.00108
Cl15 0.00064 -0.00155 -0.00082
Cl16 -0.00078 0.00025 0.00151
Cl17 -0.00100 -0.00029 0.00078
Cl18 0.00095 -0.00083 0.00004
Cl19 -0.00355 -0.00070 0.00030
Cl20 -0.00992 0.11978 0.01101
Cl21 0.00041 0.00159 0.00074
Cl22 0.00150 -0.00187 -0.00019
Cl23 0.00065 0.00011 0.00003
Cl24 -0.00087 -0.00002 0.00042
Cl25 -0.00046 0.00068 -0.00052
Cl26 0.00076 -0.00100 -0.00041
Cl27 -0.00150 -0.00138 0.00105
Cl28 -0.00440 -0.00473 -0.00618
Cl29 -0.00048 -0.00082 -0.00236
Cl30 0.00047 -0.00137 -0.00069
Cl31 0.00155 0.00056 0.00421
Cl32 -0.00093 0.00005 -0.00085
V1 0.00647 -0.07967 -0.01024
V2 -0.00051 0.00003 -0.00612
V3 0.00011 0.00502 0.00144
V4 0.00043 -0.00073 0.00011
Mn1 0.00052 0.00145 -0.00170
Mn2 -0.00026 -0.00481 -0.00115
Mn3 0.00004 -0.00275 0.00257
Mn4 0.00289 0.00372 0.00242
Fe1 0.00036 0.00082 0.00094
Fe2 0.00073 0.00171 -0.00023
Fe3 0.00045 -0.00035 -0.00208
Fe4 0.00187 0.00074 0.00189

Cl20 moved by -0.00329 -0.00206 0.01449
Cl1 -0.00083 0.00010 0.00100
Cl2 0.00106 -0.00020 -0.00001
Cl3 -0.00243 -0.00177 -0.00115
Cl4 0.00088 -0.00103 -0.00125
Cl5 -0.00067 0.00047 0.00015
Cl6 0.00170 -0.00266 0.00103
Cl7 0.00074 -0.00047 0.00031
Cl8 -0.00098 0.00100 0.00107
Cl9 -0.00096 -0.00016 0.00085
Cl10 0.00061 -0.00077 0.00032
Cl11 -0.00517 0.01319 0.00843
Cl12 -0.00126 -0.00485 0.00007
Cl13 0.00058 -0.01019 0.00452
Cl14 0.00221 -0.00135 0.00357
Cl15 0.00061 -0.00048 -0.00024
Cl16 -0.00069 -0.00005 0.00138
Cl17 -0.00070 -0.00057 0.00178
Cl18 0.00095 -0.00085 0.00005
Cl19 -0.00630 -0.00108 -0.00098
Cl20 0.03775 0.00519 -0.07926
Cl21 0.00026 0.00091 0.00004
Cl22 -0.00090 0.00084 0.00083
Cl23 0.00077 -0.00021 0.00131
Cl24 -0.00092 0.00059 0.00069
Cl25 -0.00223 0.00046 0.00196
Cl26 0.00052 -0.00094 0.00020
Cl27 -0.00093 -0.00012 0.00042
Cl28 0.00167 0.00207 -0.00189
Cl29 0.00126 0.00022 -0.00208
Cl30 0.00087 -0.00049 0.00000
Cl31 0.00253 -0.00129 0.00760
Cl32 -0.00042 0.00055 0.00011
V1 -0.00299 0.01337 0.01693
V2 -0.00185 0.00130 -0.00350
V3 -0.00053 0.00092 0.00340
V4 -0.00052 0.00083 -0.00270
Mn1 0.00007 0.00048 -0.00049
Mn2 -0.02457 -0.01240 0.04182
Mn3 -0.00178 -0.00170 -0.00085
Mn4 0.00086 0.00036 0.00151
Fe1 -0.00009 -0.00009 -0.00118
Fe2 -0.00005 0.00052 -0.00143
Fe3 0.00047 0.00087 -0.00357
Fe4 0.00137 -0.00052 -0.00078

Cl20 moved by 0.00329 0.00206 -0.01449
Cl1 -0.00103 0.00031 -0.00043
Cl2 0.00086 -0.00113 -0.00062
Cl3 0.00149 0.00567 0.00072
Cl4 0.00113 -0.00017 0.00020
Cl5 -0.00088 0.00048 0.00007
Cl6 0.00006 0.00234 0.00333
Cl7 0.00058 -0.00025 -0.00112
Cl8 -0.00056 0.00064 -0.00020
Cl9 -0.00098 0.00101 -0.00003
Cl10 0.00066 -0.00001 -0.00114
Cl11 0.00361 -0.01370 -0.00660
Cl12 0.00223 0.00390 -0.00119
Cl13 0.00139 0.01053 -0.00942
Cl14 -0.00204 -0.00084 -0.00258
Cl15 0.00100 -0.00047 -0.00087
Cl16 -0.00088 0.00080 -0.00082
Cl17 -0.00117 -0.00011 -0.00097
Cl18 0.00083 -0.00024 -0.00049
Cl19 0.00484 0.00393 0.00108
Cl20 -0.03732 -0.00724 0.07945
Cl21 -0.00067 0.00045 -0.00047
Cl22 0.00023 -0.00010 0.00158
Cl23 0.00018 0.00022 -0.00206
Cl24 -0.00071 0.00099 0.00007
Cl25 0.00036 0.00007 -0.00165
Cl26 0.00082 -0.00142 -0.00022
Cl27 -0.00074 0.00064 0.00085
Cl28 -0.00177 -0.00352 -0.00025
Cl29 0.00071 -0.00041 0.00013
Cl30 0.00073 -0.00026 -0.00029
Cl31 -0.00102 0.00006 -0.00846
Cl32 -0.00066 0.00001 0.00000
V1 -0.00159 -0.01648 -0.01424
V2 0.00444 0.00013 0.00159
V3 -0.00149 -0.00219 -0.00263
V4 0.00228 0.00090 0.00300
Mn1 -0.00068 -0.00112 0.00085
Mn2 0.02651 0.01493 -0.04338
Mn3 0.00060 0.00152 0.00137
Mn4 -0.00132 0.00053 -0.00022
Fe1 -0.00005 0.00018 0.00154
Fe2 0.00018 -0.00076 0.00156
Fe3 -0.00072 -0.00059 0.00385
Fe4 0.00055 0.00077 -0.00091

Cl21 moved by 0.01500 0.00003 0.00001
Cl1 -0.00142 0.00051 -0.00003
Cl2 0.00081 -0.00077 -0.00026
Cl3 -0.00033 0.00228 0.00021
Cl4 0.00100 -0.00016 -0.00038
Cl5 -0.00040 0.00106 0.00031
Cl6 0.00087 -0.00131 0.00711
Cl7 0.00061 -0.00003 -0.00100
Cl8 -0.00087 0.00068 0.00240
Cl9 -0.00013 0.00430 0.00070
Cl10 0.01259 0.00362 -0.00366
Cl11 -0.00086 -0.00048 0.00181
Cl12 0.00050 -0.00048 -0.00031
Cl13 0.00914 0.00122 0.00200
Cl14 0.00510 -0.01311 0.00215
Cl15 0.00081 -0.00035 -0.00033
Cl16 -0.00060 0.00046 0.00088
Cl17 0.00048 0.00280 0.00423
Cl18 0.00087 -0.00007 0.00019
Cl19 -0.00080 0.00135 0.00013
Cl20 0.00116 -0.00099 -0.00086
Cl21 -0.11000 0.01506 -0.04079
Cl22 -0.00018 0.00067 0.00074
Cl23 0.00051 -0.00046 -0.00133
Cl24 -0.00086 0.00112 0.00047
Cl25 -0.00041 0.00527 -0.00054
Cl26 -0.00139 -0.00043 -0.00006
Cl27 -0.00081 0.00039 0.00086
Cl28 0.00003 -0.00077 -0.00029
Cl29 0.00066 0.00012 -0.00123
Cl30 0.00129 -0.00013 0.00006
Cl31 0.00069 -0.00081 0.00040
Cl32 -0.00054 0.00025 0.00033
V1 -0.00211 -0.00113 -0.00161
V2 0.06721 -0.00061 0.03058
V3 -0.00089 -0.00102 0.00036
V4 0.01784 -0.01295 0.00080
Mn1 -0.00054 -0.00076 -0.00038
Mn2 -0.00003 0.00109 -0.00024
Mn3 -0.00009 0.00056 -0.00111
Mn4 -0.00045 0.00001 -0.00003
Fe1 0.00030 -0.00021 0.00000
Fe2 0.00002 -0.00339 0.00139
Fe3 0.00039 -0.00047 -0.00259
Fe4 0.00081 -0.00194 -0.00108

Cl21 moved by -0.01500 -0.00003 -0.00001
Cl1 -0.00043 -0.00011 0.00061
Cl2 0.00111 -0.00057 -0.00038
Cl3 -0.00059 0.00145 -0.00057
Cl4 0.00102 -0.00105 -0.00068
Cl5 -0.00116 -0.00013 -0.00009
Cl6 0.00095 0.00098 -0.00269
Cl7 0.00070 -0.00069 0.00019
Cl8 -0.00069 0.00098 -0.00153
Cl9 -0.00178 -0.00347 0.00015
Cl10 -0.01152 -0.00459 0.00294
Cl11 -0.00087 0.00024 0.00015
Cl12 0.00045 -0.00052 -0.00080
Cl13 -0.00724 -0.00065 -0.00708
Cl14 -0.00515 0.01112 -0.00140
Cl15 0.00079 -0.00060 -0.00079
Cl16 -0.00096 0.00030 -0.00036
Cl17 -0.00236 -0.00343 -0.00336
Cl18 0.00091 -0.00103 -0.00063
Cl19 -0.00072 0.00150 -0.00004
Cl20 0.00140 0.00027 -0.00159
Cl21 0.11417 -0.01333 0.04346
Cl22 -0.00048 0.00006 0.00169
Cl23 0.00043 0.00048 0.00053
Cl24 -0.00077 0.00045 0.00028
Cl25 -0.00141 -0.00475 0.00076
Cl26 0.00272 -0.00203 0.00008
Cl27 -0.00087 0.00012 0.00042
Cl28 -0.00009 -0.00071 -0.00192
Cl29 0.00131 -0.00031 -0.00071
Cl30 0.00030 -0.00065 -0.00036
Cl31 0.00086 -0.00044 -0.00110
Cl32 -0.00055 0.00031 -0.00023
V1 -0.00246 -0.00227 0.00393
V2 -0.06908 0.00172 -0.03561
V3 -0.00113 -0.00025 0.00040
V4 -0.01582 0.01462 -0.00046
Mn1 -0.00007 0.00012 0.00075
Mn2 -0.00014 0.00019 0.00166
Mn3 -0.00109 -0.00075 0.00167
Mn4 0.00003 0.00091 0.00134
Fe1 -0.00044 0.00031 0.00037
Fe2 0.00010 0.00322 -0.00126
Fe3 -0.00057 0.00075 0.00290
Fe4 0.00116 0.00224 -0.00068

Cl21 moved by -0.00151 0.01492 0.00000
Cl1 -0.00014 0.00155 -0.00114
Cl2 0.00087 -0.00086 -0.00043
Cl3 -0.00037 0.00211 -0.00006
Cl4 0.00094 -0.00008 -0.00051
Cl5 -0.00023 0.00204 0.00042
Cl6 0.00110 -0.00116 0.00294
Cl7 0.00089 -0.00009 -0.00098
Cl8 -0.00073 -0.00032 -0.00009
Cl9 0.00444 0.00556 0.00170
Cl10 0.00329 0.00184 -0.00077
Cl11 -0.00085 -0.00052 0.00144
Cl12 0.00048 -0.00042 -0.00044
Cl13 0.00239 -0.00196 -0.00174
Cl14 -0.01220 0.00483 -0.00238
Cl15 0.00087 -0.00018 -0.00063
Cl16 -0.00065 0.00033 0.00079
Cl17 0.00179 0.00010 0.00375
Cl18 0.00112 -0.00014 0.00017
Cl19 -0.00083 0.00146 0.00003
Cl20 0.00134 -0.00120 -0.00113
Cl21 0.02560 -0.09425 -0.00646
Cl22 -0.00007 0.00088 0.00061
Cl23 -0.00065 0.00225 0.00508
Cl24 -0.00080 0.00160 0.00030
Cl25 0.00142 0.00684 -0.00276
Cl26 0.00127 0.00585 -0.00031
Cl27 -0.00080 0.00051 0.00069
Cl28 0.00002 -0.00072 -0.00076
Cl29 0.00088 0.00019 -0.00152
Cl30 0.00098 0.00267 0.00028
Cl31 0.00082 -0.00108 0.00018
Cl32 -0.00058 0.00033 0.00002
V1 -0.00246 -0.00165 -0.00096
V2 -0.01259 0.01664 -0.00525
V3 -0.00105 -0.00145 0.00078
V4 -0.01018 0.05564 0.00715
Mn1 -0.00063 -0.00089 -0.00019
Mn2 -0.00004 0.00108 0.00024
Mn3 -0.00055 0.00045 0.00009
Mn4 -0.00034 0.00010 0.00037
Fe1 -0.00029 -0.00070 0.00141
Fe2 -0.00176 -0.00405 0.00176
Fe3 -0.00116 0.00175 -0.00245
Fe4 -0.00058 -0.00490 0.00073

Cl21 moved by 0.00151 -0.01492 0.00000
Cl1 -0.00176 -0.00119 0.00174
Cl2 0.00105 -0.00048 -0.00020
Cl3 -0.00056 0.00162 -0.00030
Cl4 0.00107 -0.00111 -0.00054
Cl5 -0.00131 -0.00109 -0.00020
Cl6 0.00077 0.00085 0.00152
Cl7 0.00043 -0.00062 0.00014
Cl8 -0.00081 0.00197 0.00095
Cl9 -0.00654 -0.00469 -0.00102
Cl10 -0.00195 -0.00254 0.00003
Cl11 -0.00089 0.00028 0.00055
Cl12 0.00047 -0.00058 -0.00066
Cl13 -0.00033 0.00257 -0.00321
Cl14 0.01201 -0.00695 0.00326
Cl15 0.00073 -0.00077 -0.00049
Cl16 -0.00091 0.00043 -0.00026
Cl17 -0.00365 -0.00087 -0.00293
Cl18 0.00066 -0.00095 -0.00061
Cl19 -0.00069 0.00138 0.00006
Cl20 0.00122 0.00046 -0.00130
Cl21 -0.02554 0.09117 0.00476
Cl22 -0.00057 -0.00015 0.00180
Cl23 0.00159 -0.00215 -0.00577
Cl24 -0.00083 -0.00003 0.00046
Cl25 -0.00313 -0.00619 0.00294
Cl26 0.00005 -0.00813 0.00028
Cl27 -0.00088 0.00001 0.00059
Cl28 -0.00008 -0.00076 -0.00143
Cl29 0.00108 -0.00037 -0.00044
Cl30 0.00064 -0.00349 -0.00059
Cl31 0.00074 -0.00018 -0.00086
Cl32 -0.00051 0.00023 0.00008
V1 -0.00207 -0.00181 0.00315
V2 0.01540 -0.01558 0.00353
V3 -0.00098 0.00017 -0.00001
V4 0.01144 -0.04936 -0.00577
Mn1 0.00002 0.00025 0.00055
Mn2 -0.00012 0.00020 0.00116
Mn3 -0.00063 -0.00064 0.00044
Mn4 -0.00008 0.00081 0.00093
Fe1 0.00016 0.00079 -0.00105
Fe2 0.00183 0.00378 -0.00159
Fe3 0.00093 -0.00147 0.00272
Fe4 0.00250 0.00516 -0.00243

Cl21 moved by -0.00329 -0.00206 0.01449
Cl1 -0.00147 -0.00063 0.00082
Cl2 0.00103 -0.00063 -0.00021
Cl3 -0.00018 0.00250 0.00021
Cl4 0.00103 -0.00038 -0.00055
Cl5 -0.00085 0.00038 -0.00006
Cl6 0.00798 -0.00003 0.01312
Cl7 0.00070 -0.00032 -0.00044
Cl8 -0.00020 0.00056 0.00325
Cl9 -0.00027 0.00211 0.00050
Cl10 -0.00370 -0.00268 -0.00189
Cl11 -0.00077 -0.00051 0.00195
Cl12 0.00046 -0.00054 -0.00037
Cl13 0.00004 -0.00103 0.00076
Cl14 0.00240 -0.00117 -0.00411
Cl15 0.00080 -0.00043 -0.00023
Cl16 -0.00069 0.00040 0.00060
Cl17 0.00064 0.00298 0.00133
Cl18 0.00107 -0.00033 0.00000
Cl19 -0.00077 0.00129 0.00004
Cl20 0.00131 -0.00103 -0.00119
Cl21 -0.01817 0.00082 -0.04248
Cl22 -0.00024 0.00038 0.00098
Cl23 -0.00075 0.00445 0.00429
Cl24 -0.00085 0.00097 0.00057
Cl25 -0.00076 -0.00365 0.00023
Cl26 0.00125 0.00039 -0.00250
Cl27 -0.00077 0.00034 0.00082
Cl28 0.00038 -0.00074 -0.00042
Cl29 0.00099 -0.00003 -0.00126
Cl30 0.00088 -0.00035 -0.00028
Cl31 0.00080 -0.00079 0.00013
Cl32 -0.00044 0.00030 0.00039
V1 -0.00477 -0.00088 -0.00024
V2 0.01868 0.00086 0.01609
V3 -0.00107 -0.00079 0.00048
V4 -0.00108 -0.00353 0.01105
Mn1 -0.00041 -0.00049 -0.00035
Mn2 -0.00006 0.00117 -0.00003
Mn3 -0.00057 0.00023 -0.00083
Mn4 -0.00056 0.00008 0.00002
Fe1 -0.00003 -0.00008 -0.00048
Fe2 -0.00031 0.00095 0.00101
Fe3 -0.00081 -0.00063 -0.00140
Fe4 0.00010 0.00046 0.00068

Cl21 moved by 0.00329 0.00206 -0.01449
Cl1 -0.00040 0.00100 -0.00025
Cl2 0.00089 -0.00071 -0.00043
Cl3 -0.00075 0.00121 -0.00055
Cl4 0.00098 -0.00082 -0.00050
Cl5 -0.00070 0.00057 0.00028
Cl6 -0.00643 -0.00024 -0.00910
Cl7 0.00062 -0.00041 -0.00038
Cl8 -0.00130 0.00109 -0.00226
Cl9 -0.00167 -0.00108 0.00030
Cl10 0.00486 0.00174 0.00114
Cl11 -0.00097 0.00027 0.00001
Cl12 0.00049 -0.00045 -0.00074
Cl13 0.00205 0.00164 -0.00565
Cl14 -0.00231 -0.00108 0.00485
Cl15 0.00080 -0.00052 -0.00089
Cl16 -0.00086 0.00037 -0.00007
Cl17 -0.00248 -0.00360 -0.00056
Cl18 0.00072 -0.00075 -0.00045
Cl19 -0.00075 0.00157 0.00005
Cl20 0.00125 0.00029 -0.00124
Cl21 0.01778 0.00103 0.04209
Cl22 -0.00041 0.00035 0.00145
Cl23 0.00162 -0.00432 -0.00491
Cl24 -0.00078 0.00060 0.00019
Cl25 -0.00099 0.00435 -0.00004
Cl26 0.00006 -0.00287 0.00248
Cl27 -0.00091 0.00017 0.00046
Cl28 -0.00044 -0.00075 -0.00179
Cl29 0.00097 -0.00016 -0.00068
Cl30 0.00072 -0.00042 -0.00002
Cl31 0.00076 -0.00047 -0.00082
Cl32 -0.00065 0.00025 -0.00029
V1 0.00031 -0.00248 0.00244
V2 -0.01615 0.00020 -0.01792
V3 -0.00096 -0.00050 0.00026
V4 0.00307 0.00482 -0.01059
Mn1 -0.00020 -0.00016 0.00071
Mn2 -0.00012 0.00010 0.00144
Mn3 -0.00060 -0.00041 0.00137
Mn4 0.00014 0.00084 0.00127
Fe1 -0.00011 0.00019 0.00085
Fe2 0.00038 -0.00110 -0.00077
Fe3 0.00056 0.00087 0.00169
Fe4 0.00188 -0.00023 -0.00245

Cl22 moved by 0.01500 0.00003 0.00001
Cl1 -0.00084 0.00020 0.00058
Cl2 0.00099 -0.00064 -0.00028
Cl3 -0.00071 0.00257 -0.00059
Cl4 0.00290 -0.00567 0.00038
Cl5 -0.00044 0.00108 0.00692
Cl6 0.00134 -0.00017 0.00233
Cl7 0.00058 -0.00026 0.00002
Cl8 -0.00078 0.00094 0.00047
Cl9 -0.00083 0.00169 0.00129
Cl10 0.00053 -0.00022 -0.00032
Cl11 -0.00065 0.00005 0.00070
Cl12 0.00412 -0.00044 0.00186
Cl13 0.00092 0.00032 -0.00249
Cl14 0.00008 -0.00073 0.00050
Cl15 0.00088 -0.00059 -0.00010
Cl16 -0.00059 0.00037 0.00044
Cl17 -0.00097 -0.00031 0.00050
Cl18 0.00083 -0.00043 -0.00007
Cl19 0.00153 0.00698 0.00190
Cl20 0.00185 -0.00218 -0.00195
Cl21 -0.00006 0.00095 -0.00005
Cl22 -0.11143 -0.00644 0.00435
Cl23 0.00049 0.00011 -0.00026
Cl24 -0.00082 0.00065 0.00056
Cl25 -0.00120 0.00282 -0.00104
Cl26 0.00100 -0.00056 -0.00052
Cl27 -0.00184 -0.00059 0.00246
Cl28 -0.00047 -0.00090 -0.00127
Cl29 0.02035 0.00246 -0.00541
Cl30 0.00071 -0.00310 -0.00337
Cl31 0.00078 -0.00047 -0.00032
Cl32 -0.00056 0.00016 0.00013
V1 -0.00232 -0.00148 0.00135
V2 0.00140 -0.00011 -0.00107
V3 0.05539 -0.00181 0.02442
V4 0.00082 0.00011 -0.00026
Mn1 -0.00029 -0.00022 -0.00017
Mn2 -0.00166 0.00006 0.00121
Mn3 -0.00057 -0.00018 0.00036
Mn4 0.00120 0.00127 0.00053
Fe1 -0.00008 0.00018 -0.00040
Fe2 0.00105 -0.00166 -0.00118
Fe3 -0.00022 -0.00020 -0.00012
Fe4 0.02757 0.00637 -0.03204

Cl22 moved by -0.01500 -0.00003 -0.00001
Cl1 -0.00102 0.00020 -0.00001
Cl2 0.00093 -0.00069 -0.00036
Cl3 -0.00021 0.00115 0.00025
Cl4 -0.00087 0.00454 -0.00129
Cl5 -0.00118 -0.00013 -0.00672
Cl6 0.00041 -0.00016 0.00209
Cl7 0.00074 -0.00045 -0.00084
Cl8 -0.00076 0.00071 0.00040
Cl9 -0.00111 -0.00080 -0.00044
Cl10 0.00073 -0.00056 -0.00049
Cl11 -0.00109 -0.00029 0.00129
Cl12 -0.00301 -0.00049 -0.00301
Cl13 0.00108 0.00025 -0.00244
Cl14 0.00003 -0.00145 0.00038
Cl15 0.00070 -0.00036 -0.00104
Cl16 -0.00099 0.00039 0.00010
Cl17 -0.00091 -0.00037 0.00031
Cl18 0.00095 -0.00067 -0.00036
Cl19 -0.00307 -0.00445 -0.00169
Cl20 0.00073 0.00145 -0.00052
Cl21 -0.00035 0.00042 -0.00037
Cl22 0.11442 0.00736 -0.00106
Cl23 0.00046 -0.00010 -0.00049
Cl24 -0.00082 0.00092 0.00020
Cl25 -0.00054 -0.00224 0.00124
Cl26 0.00035 -0.00181 0.00050
Cl27 0.00011 0.00116 -0.00128
Cl28 0.00042 -0.00057 -0.00093
Cl29 -0.01879 -0.00281 0.00391
Cl30 0.00092 0.00232 0.00303
Cl31 0.00079 -0.00078 -0.00036
Cl32 -0.00053 0.00041 -0.00004
V1 -0.00222 -0.00193 0.00088
V2 0.00119 0.00154 -0.00090
V3 -0.06051 0.00093 -0.02622
V4 0.00094 0.00162 0.00059
Mn1 -0.00025 -0.00040 0.00050
Mn2 0.00153 0.00115 0.00018
Mn3 -0.00062 -0.00002 0.00018
Mn4 -0.00165 -0.00041 0.00073
Fe1 -0.00006 -0.00010 0.00077
Fe2 -0.00089 0.00144 0.00132
Fe3 -0.00001 0.00048 0.00040
Fe4 -0.02601 -0.00639 0.03162

Cl22 moved by -0.00151 0.01492 0.00000
Cl1 -0.00091 0.00015 0.00023
Cl2 0.00095 -0.00056 -0.00034
Cl3 -0.00024 0.00316 -0.00033
Cl4 -0.00480 0.00358 -0.00400
Cl5 -0.00152 -0.00097 -0.00188
Cl6 0.00086 -0.00011 0.00237
Cl7 0.00076 -0.00040 -0.00041
Cl8 -0.00076 0.00096 0.00033
Cl9 -0.00049 0.00121 0.00098
Cl10 0.00069 -0.00026 -0.00044
Cl11 -0.00078 0.00012 0.00108
Cl12 0.00024 -0.00246 -0.00114
Cl13 0.00108 0.00024 -0.00234
Cl14 0.00043 -0.00077 0.00061
Cl15 0.00080 -0.00044 -0.00087
Cl16 -0.00087 0.00021 0.00013
Cl17 -0.00105 -0.00027 -0.00007
Cl18 0.00081 -0.00074 -0.00042
Cl19 0.00445 0.00280 0.00425
Cl20 0.00045 0.00197 -0.00055
Cl21 0.00008 0.00120 -0.00006
Cl22 0.00406 -0.03257 0.00971
Cl23 0.00060 0.00015 -0.00115
Cl24 -0.00078 0.00072 0.00017
Cl25 0.00299 0.00708 -0.00679
Cl26 0.00074 -0.00098 -0.00009
Cl27 -0.00175 0.00036 -0.00090
Cl28 0.00010 -0.00052 -0.00112
Cl29 0.00217 -0.00280 0.00016
Cl30 -0.00118 0.00270 0.00621
Cl31 0.00081 -0.00063 -0.00056
Cl32 -0.00052 0.00040 -0.00007
V1 -0.00240 -0.00292 0.00076
V2 0.00100 0.00008 -0.00128
V3 -0.00512 0.01179 -0.00258
V4 -0.00047 0.00078 0.00201
Mn1 0.00005 -0.00016 0.00081
Mn2 -0.00061 0.00121 0.00047
Mn3 -0.00070 -0.00028 0.00039
Mn4 -0.00075 -0.00029 0.00172
Fe1 -0.00016 0.00000 0.00046
Fe2 -0.00102 0.00059 -0.00027
Fe3 0.00006 0.00004 0.00093
Fe4 0.00267 0.00663 -0.00613

Cl22 moved by 0.00151 -0.01492 0.00000
Cl1 -0.00095 0.00025 0.00034
Cl2 0.00097 -0.00078 -0.00030
Cl3 -0.00068 0.00060 -0.00004
Cl4 0.00663 -0.00466 0.00285
Cl5 -0.00006 0.00193 0.00207
Cl6 0.00090 -0.00021 0.00205
Cl7 0.00056 -0.00032 -0.00041
Cl8 -0.00078 0.00069 0.00053
Cl9 -0.00143 -0.00034 -0.00014
Cl10 0.00057 -0.00053 -0.00037
Cl11 -0.00096 -0.00037 0.00090
Cl12 0.00073 0.00146 0.00006
Cl13 0.00092 0.00032 -0.00259
Cl14 -0.00033 -0.00140 0.00026
Cl15 0.00081 -0.00051 -0.00025
Cl16 -0.00069 0.00055 0.00039
Cl17 -0.00083 -0.00041 0.00088
Cl18 0.00097 -0.00035 -0.00003
Cl19 -0.00609 -0.00003 -0.00426
Cl20 0.00216 -0.00280 -0.00192
Cl21 -0.00050 0.00017 -0.00035
Cl22 -0.00502 0.03330 -0.00718
Cl23 0.00035 -0.00014 0.00041
Cl24 -0.00085 0.00086 0.00058
Cl25 -0.00488 -0.00673 0.00721
Cl26 0.00062 -0.00138 0.00005
Cl27 0.00007 0.00015 0.00219
Cl28 -0.00016 -0.00095 -0.00108
Cl29 -0.00008 0.00262 -0.00210
Cl30 0.00272 -0.00342 -0.00639
Cl31 0.00075 -0.00063 -0.00013
Cl32 -0.00057 0.00016 0.00017
V1 -0.00214 -0.00049 0.00147
V2 0.00159 0.00136 -0.00069
V3 0.00345 -0.01306 0.00348
V4 0.00225 0.00092 -0.00171
Mn1 -0.00066 -0.00048 -0.00045
Mn2 0.00045 0.00007 0.00094
Mn3 -0.00048 0.00008 0.00015
Mn4 0.00032 0.00120 -0.00041
Fe1 0.00002 0.00009 -0.00010
Fe2 0.00115 -0.00082 0.00041
Fe3 -0.00029 0.00024 -0.00064
Fe4 -0.00056 -0.00623 0.00415

Cl22 moved by -0.00329 -0.00206 0.01449
Cl1 -0.00075 0.00025 0.00163
Cl2 0.00117 -0.00038 0.00026
Cl3 -0.00064 0.00004 -0.00022
Cl4 0.00344 -0.00410 -0.00086
Cl5 0.00585 0.00223 0.01265
Cl6 0.00073 -0.00003 0.00075
Cl7 0.00113 -0.00036 0.00096
Cl8 -0.00087 0.00080 0.00107
Cl9 -0.00029 0.00103 -0.00021
Cl10 0.00097 0.00037 -0.00084
Cl11 -0.00062 0.00009 0.00126
Cl12 0.00173 -0.00004 0.00244
Cl13 0.00099 0.00046 -0.00404
Cl14 -0.00060 -0.00185 0.00020
Cl15 0.00093 -0.00110 0.00104
Cl16 -0.00024 0.00063 0.00168
Cl17 -0.00080 -0.00074 0.00193
Cl18 0.00125 -0.00020 0.00065
Cl19 0.00326 0.00586 0.00156
Cl20 0.00133 0.00112 -0.00132
Cl21 -0.00074 -0.00008 -0.00070
Cl22 0.02955 0.01543 -0.09965
Cl23 0.00062 -0.00037 0.00132
Cl24 -0.00109 0.00040 0.00182
Cl25 -0.00410 -0.00997 0.00566
Cl26 -0.00178 -0.00380 0.00268
Cl27 0.00325 -0.00163 0.00757
Cl28 -0.00011 -0.00102 -0.00082
Cl29 -0.01323 0.00003 -0.00921
Cl30 -0.00145 0.00824 0.00794
Cl31 0.00079 -0.00057 0.00081
Cl32 -0.00028 0.00003 0.00117
V1 -0.00241 -0.00145 0.00317
V2 0.00177 0.00092 0.00165
V3 0.00014 -0.00406 0.02187
V4 0.00226 0.00362 -0.00240
Mn1 -0.00166 0.00012 -0.00364
Mn2 -0.00144 -0.00087 -0.00096
Mn3 -0.00079 -0.00022 -0.00112
Mn4 -0.00008 0.00323 -0.00139
Fe1 -0.00050 0.00022 -0.00337
Fe2 -0.00255 -0.00371 -0.00143
Fe3 -0.00081 0.00030 -0.00340
Fe4 -0.02334 -0.00888 0.05183

Cl22 moved by 0.00329 0.00206 -0.01449
Cl1 -0.00111 0.00015 -0.00105
Cl2 0.00075 -0.00095 -0.00089
Cl3 -0.00028 0.00371 -0.00013
Cl4 -0.00137 0.00287 -0.00004
Cl5 -0.00722 -0.00127 -0.01207
Cl6 0.00102 -0.00029 0.00366
Cl7 0.00019 -0.00036 -0.00178
Cl8 -0.00068 0.00085 -0.00019
Cl9 -0.00165 -0.00018 0.00101
Cl10 0.00030 -0.00114 0.00002
Cl11 -0.00112 -0.00033 0.00073
Cl12 -0.00056 -0.00091 -0.00354
Cl13 0.00101 0.00011 -0.00091
Cl14 0.00071 -0.00033 0.00067
Cl15 0.00066 0.00015 -0.00216
Cl16 -0.00133 0.00013 -0.00114
Cl17 -0.00108 0.00006 -0.00111
Cl18 0.00054 -0.00089 -0.00108
Cl19 -0.00482 -0.00319 -0.00134
Cl20 0.00123 -0.00182 -0.00113
Cl21 0.00032 0.00144 0.00027
Cl22 -0.02734 -0.01379 0.09736
Cl23 0.00032 0.00038 -0.00206
Cl24 -0.00055 0.00118 -0.00106
Cl25 0.00226 0.01027 -0.00535
Cl26 0.00310 0.00139 -0.00264
Cl27 -0.00511 0.00222 -0.00657
Cl28 0.00006 -0.00046 -0.00137
Cl29 0.01513 -0.00027 0.00738
Cl30 0.00299 -0.00880 -0.00810
Cl31 0.00077 -0.00068 -0.00148
Cl32 -0.00080 0.00053 -0.00106
V1 -0.00213 -0.00198 -0.00093
V2 0.00082 0.00053 -0.00359
V3 -0.00244 0.00299 -0.02152
V4 -0.00047 -0.00187 0.00271
Mn1 0.00112 -0.00074 0.00396
Mn2 0.00129 0.00210 0.00233
Mn3 -0.00040 0.00002 0.00165
Mn4 -0.00037 -0.00236 0.00264
Fe1 0.00036 -0.00014 0.00372
Fe2 0.00266 0.00345 0.00158
Fe3 0.00058 -0.00002 0.00366
Fe4 0.02259 0.00824 -0.04907

Cl23 moved by 0.01500 0.00003 0.00001
Cl1 -0.00099 0.00027 0.00023
Cl2 0.00066 -0.00004 -0.00066
Cl3 -0.00043 0.00195 -0.00009
Cl4 0.00098 -0.00047 -0.00044
Cl5 -0.00078 0.00078 0.00018
Cl6 0.00093 0.00004 0.00274
Cl7 0.00096 -0.00035 -0.00055
Cl8 0.00416 -0.00815 0.00385
Cl9 -0.00111 0.00067 0.00037
Cl10 0.00082 0.00093 0.00035
Cl11 -0.00094 -0.00027 0.00141
Cl12 0.00055 -0.00049 -0.00017
Cl13 0.00110 0.00021 -0.00208
Cl14 0.00025 -0.00062 0.00738
Cl15 0.00109 -0.00011 -0.00091
Cl16 0.00317 0.00101 0.00127
Cl17 0.01975 0.00309 -0.00774
Cl18 0.00479 0.00683 0.00501
Cl19 -0.00075 0.00158 0.00035
Cl20 0.00125 -0.00055 -0.00094
Cl21 -0.00016 -0.00041 -0.00156
Cl22 -0.00031 0.00049 0.00139
Cl23 -0.11841 -0.00797 -0.00014
Cl24 -0.00019 -0.00050 -0.00036
Cl25 0.00036 0.00190 -0.00001
Cl26 -0.00013 -0.00013 -0.00034
Cl27 -0.00081 0.00044 0.00081
Cl28 -0.00003 -0.00082 -0.00095
Cl29 0.00095 -0.00004 -0.00074
Cl30 0.00089 -0.00014 -0.00002
Cl31 -0.00057 -0.00140 0.00191
Cl32 -0.00093 0.00014 -0.00009
V1 -0.00225 -0.00166 0.00028
V2 0.00145 -0.00081 -0.00228
V3 -0.00108 -0.00096 -0.00017
V4 0.02981 0.00668 -0.03248
Mn1 -0.00184 -0.00124 0.00025
Mn2 0.00021 0.00091 -0.00014
Mn3 0.00093 0.00039 -0.00027
Mn4 -0.00018 0.00033 0.00056
Fe1 0.00008 0.00030 0.00059
Fe2 0.00004 -0.00118 0.00016
Fe3 0.05570 0.00014 0.02575
Fe4 0.00099 -0.00077 -0.00172

Cl23 moved by -0.01500 -0.00003 -0.00001
Cl1 -0.00087 0.00014 0.00033
Cl2 0.00126 -0.00130 0.00002
Cl3 -0.00050 0.00179 -0.00026
Cl4 0.00104 -0.00073 -0.00062
Cl5 -0.00078 0.00017 0.00004
Cl6 0.00083 -0.00037 0.00169
Cl7 0.00035 -0.00037 -0.00028
Cl8 -0.00562 0.00964 -0.00292
Cl9 -0.00082 0.00019 0.00045
Cl10 0.00044 -0.00174 -0.00118
Cl11 -0.00080 0.00002 0.00058
Cl12 0.00040 -0.00050 -0.00093
Cl13 0.00090 0.00036 -0.00284
Cl14 -0.00011 -0.00159 -0.00655
Cl15 0.00051 -0.00084 -0.00020
Cl16 -0.00474 -0.00024 -0.00068
Cl17 -0.02112 -0.00365 0.00828
Cl18 -0.00301 -0.00783 -0.00540
Cl19 -0.00077 0.00127 -0.00026
Cl20 0.00131 -0.00019 -0.00149
Cl21 -0.00025 0.00181 0.00116
Cl22 -0.00034 0.00023 0.00104
Cl23 0.11532 0.00776 -0.00194
Cl24 -0.00145 0.00210 0.00112
Cl25 -0.00219 -0.00140 0.00029
Cl26 0.00145 -0.00229 0.00037
Cl27 -0.00087 0.00008 0.00048
Cl28 -0.00002 -0.00066 -0.00124
Cl29 0.00102 -0.00015 -0.00120
Cl30 0.00069 -0.00062 -0.00028
Cl31 0.00210 0.00014 -0.00262
Cl32 -0.00016 0.00042 0.00020
V1 -0.00229 -0.00174 0.00193
V2 0.00108 0.00225 0.00030
V3 -0.00095 -0.00031 0.00092
V4 -0.02787 -0.00471 0.03169
Mn1 0.00123 0.00058 0.00010
Mn2 -0.00038 0.00038 0.00152
Mn3 -0.00211 -0.00058 0.00081
Mn4 -0.00024 0.00058 0.00073
Fe1 -0.00021 -0.00021 -0.00021
Fe2 0.00010 0.00096 -0.00001
Fe3 -0.05257 0.00013 -0.02295
Fe4 0.00098 0.00106 0.00000

Cl23 moved by -0.00151 0.01492 0.00000
Cl1 -0.00082 0.00017 0.00037
Cl2 0.00120 0.00066 -0.00059
Cl3 -0.00047 0.00195 -0.00023
Cl4 0.00104 -0.00048 -0.00062
Cl5 -0.00047 0.00061 0.00031
Cl6 0.00104 -0.00031 0.00226
Cl7 0.00059 -0.00032 -0.00030
Cl8 -0.00822 0.00793 -0.00366
Cl9 -0.00098 0.00054 0.00032
Cl10 0.00104 0.00036 0.00012
Cl11 -0.00086 -0.00005 0.00061
Cl12 0.00045 -0.00072 -0.00051
Cl13 0.00117 0.00031 -0.00257
Cl14 -0.00139 -0.00283 -0.00061
Cl15 0.00094 -0.00015 -0.00047
Cl16 -0.00130 0.00011 -0.00016
Cl17 -0.00041 -0.00478 0.00134
Cl18 0.00704 0.00375 0.00514
Cl19 -0.00080 0.00124 -0.00013
Cl20 0.00137 -0.00046 -0.00146
Cl21 -0.00062 0.00300 0.00462
Cl22 -0.00022 0.00051 0.00086
Cl23 0.00468 -0.03039 0.00959
Cl24 -0.00141 0.00290 0.00081
Cl25 0.00152 -0.00008 -0.00113
Cl26 0.00223 0.00220 -0.00512
Cl27 -0.00081 0.00025 0.00046
Cl28 -0.00001 -0.00062 -0.00124
Cl29 0.00085 0.00009 -0.00142
Cl30 0.00099 0.00014 -0.00004
Cl31 0.00024 -0.00073 -0.00238
Cl32 -0.00040 0.00051 0.00001
V1 -0.00242 -0.00183 0.00152
V2 0.00027 0.00128 -0.00195
V3 -0.00108 -0.00068 0.00102
V4 0.00235 0.01248 -0.00494
Mn1 -0.00105 0.00038 -0.00001
Mn2 0.00019 0.00089 0.00140
Mn3 -0.00140 -0.00084 0.00149
Mn4 -0.00031 0.00028 0.00079
Fe1 -0.00021 -0.00106 0.00003
Fe2 -0.00021 -0.00064 -0.00029
Fe3 -0.00307 0.00526 -0.00276
Fe4 -0.00029 -0.00085 -0.00048

Cl23 moved by 0.00151 -0.01492 0.00000
Cl1 -0.00104 0.00024 0.00019
Cl2 0.00070 -0.00204 -0.00003
Cl3 -0.00046 0.00178 -0.00012
Cl4 0.00098 -0.00072 -0.00043
Cl5 -0.00108 0.00034 -0.00008
Cl6 0.00072 -0.00001 0.00217
Cl7 0.00073 -0.00040 -0.00052
Cl8 0.00687 -0.00643 0.00462
Cl9 -0.00096 0.00032 0.00050
Cl10 0.00022 -0.00116 -0.00094
Cl11 -0.00088 -0.00020 0.00137
Cl12 0.00050 -0.00027 -0.00060
Cl13 0.00084 0.00025 -0.00235
Cl14 0.00138 0.00061 0.00137
Cl15 0.00066 -0.00079 -0.00065
Cl16 -0.00027 0.00064 0.00069
Cl17 -0.00155 0.00402 -0.00043
Cl18 -0.00517 -0.00477 -0.00549
Cl19 -0.00072 0.00161 0.00021
Cl20 0.00119 -0.00030 -0.00098
Cl21 0.00033 -0.00152 -0.00509
Cl22 -0.00043 0.00023 0.00157
Cl23 -0.00326 0.03058 -0.01054
Cl24 -0.00026 -0.00123 -0.00003
Cl25 -0.00322 0.00073 0.00127
Cl26 -0.00085 -0.00459 0.00499
Cl27 -0.00087 0.00027 0.00082
Cl28 -0.00005 -0.00086 -0.00096
Cl29 0.00112 -0.00027 -0.00053
Cl30 0.00060 -0.00089 -0.00026
Cl31 0.00133 -0.00053 0.00170
Cl32 -0.00069 0.00005 0.00009
V1 -0.00212 -0.00156 0.00069
V2 0.00222 0.00019 -0.00009
V3 -0.00095 -0.00061 -0.00026
V4 -0.00093 -0.01104 0.00585
Mn1 0.00043 -0.00103 0.00039
Mn2 -0.00037 0.00039 0.00001
Mn3 0.00023 0.00066 -0.00095
Mn4 -0.00011 0.00063 0.00051
Fe1 0.00007 0.00115 0.00036
Fe2 0.00034 0.00040 0.00042
Fe3 0.00249 -0.00493 0.00283
Fe4 0.00226 0.00106 -0.00134

Cl23 moved by -0.00329 -0.00206 0.01449
Cl1 -0.00108 0.00032 -0.00117
Cl2 0.00065 -0.00267 -0.00042
Cl3 -0.00033 0.00213 0.00032
Cl4 0.00089 -0.00073 0.00016
Cl5 -0.00138 -0.00040 -0.00038
Cl6 0.00132 -0.00012 0.00343
Cl7 0.00051 -0.00021 -0.00187
Cl8 0.00302 -0.00441 0.00071
Cl9 -0.00082 0.00101 0.00007
Cl10 0.00115 0.00023 -0.00082
Cl11 -0.00079 -0.00085 0.00244
Cl12 0.00095 -0.00013 0.00085
Cl13 0.00111 0.00022 -0.00117
Cl14 0.00484 -0.00023 0.01094
Cl15 0.00108 -0.00020 -0.00033
Cl16 -0.00074 0.00080 0.00351
Cl17 -0.01112 -0.00082 -0.00476
Cl18 0.00578 0.00561 0.00279
Cl19 -0.00046 0.00183 0.00096
Cl20 0.00097 -0.00074 0.00030
Cl21 -0.00104 0.00576 0.00454
Cl22 -0.00024 -0.00042 0.00282
Cl23 0.02674 0.01539 -0.09475
Cl24 -0.00058 0.00203 -0.00002
Cl25 -0.00637 -0.00480 0.00658
Cl26 -0.00089 -0.00704 0.00272
Cl27 -0.00088 0.00028 0.00171
Cl28 0.00013 -0.00107 -0.00013
Cl29 0.00117 -0.00050 0.00070
Cl30 0.00036 -0.00141 -0.00053
Cl31 0.00468 -0.00326 0.01013
Cl32 -0.00066 -0.00006 0.00019
V1 -0.00236 -0.00160 -0.00218
V2 -0.00091 -0.00218 -0.00245
V3 -0.00133 -0.00054 -0.00321
V4 -0.02129 -0.00793 0.04956
Mn1 -0.00176 -0.00176 -0.00122
Mn2 -0.00158 0.00103 -0.00302
Mn3 -0.00030 0.00286 -0.00152
Mn4 -0.00040 0.00045 -0.00068
Fe1 0.00002 0.00043 0.00238
Fe2 0.00057 0.00028 0.00270
Fe3 -0.00026 -0.00172 0.01270
Fe4 0.00163 0.00512 -0.00258

Cl23 moved by 0.00329 0.00206 -0.01449
Cl1 -0.00078 0.00008 0.00175
Cl2 0.00127 0.00131 -0.00021
Cl3 -0.00060 0.00159 -0.00067
Cl4 0.00113 -0.00047 -0.00122
Cl5 -0.00016 0.00136 0.00061
Cl6 0.00044 -0.00020 0.00098
Cl7 0.00081 -0.00051 0.00107
Cl8 -0.00460 0.00613 0.00010
Cl9 -0.00112 -0.00016 0.00076
Cl10 0.00012 -0.00100 0.00002
Cl11 -0.00095 0.00060 -0.00047
Cl12 0.00000 -0.00086 -0.00197
Cl13 0.00089 0.00034 -0.00376
Cl14 -0.00488 -0.00195 -0.01040
Cl15 0.00052 -0.00075 -0.00079
Cl16 -0.00092 -0.00005 -0.00294
Cl17 0.00931 0.00013 0.00567
Cl18 -0.00402 -0.00673 -0.00330
Cl19 -0.00107 0.00102 -0.00088
Cl20 0.00159 0.00000 -0.00275
Cl21 0.00067 -0.00449 -0.00502
Cl22 -0.00042 0.00116 -0.00041
Cl23 -0.02866 -0.01641 0.09858
Cl24 -0.00105 -0.00048 0.00078
Cl25 0.00468 0.00542 -0.00650
Cl26 0.00224 0.00476 -0.00274
Cl27 -0.00080 0.00023 -0.00044
Cl28 -0.00019 -0.00040 -0.00207
Cl29 0.00080 0.00031 -0.00266
Cl30 0.00123 0.00067 0.00024
Cl31 -0.00299 0.00196 -0.01054
Cl32 -0.00043 0.00062 -0.00009
V1 -0.00218 -0.00179 0.00442
V2 0.00349 0.00364 0.00045
V3 -0.00070 -0.00075 0.00401
V4 0.02555 0.01065 -0.05366
Mn1 0.00116 0.00113 0.00161
Mn2 0.00138 0.00025 0.00445
Mn3 -0.00089 -0.00305 0.00209
Mn4 -0.00003 0.00046 0.00199
Fe1 -0.00016 -0.00033 -0.00203
Fe2 -0.00044 -0.00053 -0.00260
Fe3 0.00039 0.00201 -0.01232
Fe4 0.00031 -0.00493 0.00087

Cl24 moved by 0.01500 0.00003 0.00001
Cl1 -0.00172 0.00435 -0.00278
Cl2 0.00113 -0.00055 -0.00033
Cl3 -0.00036 0.00179 -0.00010
Cl4 0.00095 -0.00044 -0.00073
Cl5 -0.00090 0.00051 0.00075
Cl6 0.00086 -0.00015 0.00212
Cl7 0.00519 -0.00724 0.00363
Cl8 -0.00061 0.00129 0.00039
Cl9 -0.00101 0.00050 0.00034
Cl10 0.00044 -0.00028 -0.00036
Cl11 -0.00064 0.00008 0.00108
Cl12 0.00037 -0.00031 -0.00110
Cl13 0.00100 0.00031 -0.00259
Cl14 0.00004 -0.00116 0.00048
Cl15 0.00188 -0.00750 -0.00815
Cl16 -0.00037 0.00191 0.00000
Cl17 -0.00079 0.00005 0.00100
Cl18 0.01137 0.00233 0.00000
Cl19 -0.00084 0.00141 -0.00008
Cl20 0.00130 -0.00032 -0.00132
Cl21 -0.00025 0.00070 -0.00026
Cl22 -0.00033 0.00040 0.00093
Cl23 0.00111 -0.00051 -0.00007
Cl24 -0.04888 0.00685 0.03025
Cl25 -0.00089 0.00008 0.00008
Cl26 0.00148 -0.00121 -0.00117
Cl27 -0.00168 0.00004 0.00156
Cl28 -0.00033 -0.00075 -0.00084
Cl29 0.00085 -0.00006 -0.00122
Cl30 0.00072 -0.00024 -0.00012
Cl31 0.00078 -0.00030 -0.00042
Cl32 0.00248 0.00820 0.00530
V1 -0.00231 -0.00173 0.00131
V2 0.00139 0.00063 -0.00082
V3 -0.00045 -0.00074 0.00082
V4 0.00086 0.00125 -0.00004
Mn1 0.01601 0.00720 -0.02389
Mn2 -0.00010 0.00029 0.00105
Mn3 -0.00019 -0.00150 0.00023
Mn4 0.00138 0.00063 0.00024
Fe1 0.00799 -0.01366 -0.00346
Fe2 0.00195 -0.00045 -0.00048
Fe3 -0.00006 -0.00168 -0.00114
Fe4 0.00114 -0.00003 -0.00013

Cl24 moved by -0.01500 -0.00003 -0.00001
Cl1 -0.00020 -0.00396 0.00337
Cl2 0.00078 -0.00080 -0.00031
Cl3 -0.00057 0.00193 -0.00025
Cl4 0.00107 -0.00076 -0.00032
Cl5 -0.00064 0.00044 -0.00053
Cl6 0.00090 -0.00017 0.00229
Cl7 -0.00394 0.00666 -0.00450
Cl8 -0.00093 0.00035 0.00048
Cl9 -0.00093 0.00036 0.00049
Cl10 0.00082 -0.00050 -0.00046
Cl11 -0.00110 -0.00032 0.00090
Cl12 0.00058 -0.00068 -0.00003
Cl13 0.00100 0.00026 -0.00233
Cl14 0.00007 -0.00102 0.00039
Cl15 -0.00024 0.00658 0.00706
Cl16 -0.00118 -0.00115 0.00054
Cl17 -0.00109 -0.00075 -0.00020
Cl18 -0.00963 -0.00357 -0.00036
Cl19 -0.00068 0.00143 0.00016
Cl20 0.00126 -0.00043 -0.00113
Cl21 -0.00017 0.00067 -0.00016
Cl22 -0.00032 0.00033 0.00148
Cl23 -0.00015 0.00051 -0.00069
Cl24 0.04725 -0.00477 -0.03045
Cl25 -0.00091 0.00044 0.00016
Cl26 -0.00010 -0.00116 0.00110
Cl27 -0.00002 0.00048 -0.00029
Cl28 0.00027 -0.00073 -0.00136
Cl29 0.00112 -0.00013 -0.00074
Cl30 0.00087 -0.00051 -0.00018
Cl31 0.00078 -0.00096 -0.00027
Cl32 -0.00357 -0.00753 -0.00513
V1 -0.00223 -0.00167 0.00092
V2 0.00120 0.00081 -0.00115
V3 -0.00158 -0.00054 -0.00004
V4 0.00091 0.00047 0.00036
Mn1 -0.01680 -0.00821 0.02518
Mn2 -0.00008 0.00100 0.00036
Mn3 -0.00098 0.00131 0.00032
Mn4 -0.00180 0.00028 0.00107
Fe1 -0.00785 0.01349 0.00377
Fe2 -0.00181 0.00023 0.00060
Fe3 -0.00019 0.00199 0.00143
Fe4 0.00079 0.00028 -0.00156

Cl24 moved by -0.00151 0.01492 0.00000
Cl1 0.00196 0.00971 -0.01055
Cl2 0.00200 0.00408 0.00223
Cl3 -0.00055 0.00196 0.00028
Cl4 0.00119 -0.00182 -0.00046
Cl5 -0.00094 -0.00096 -0.00073
Cl6 0.00100 -0.00001 0.00215
Cl7 -0.00858 0.00681 -0.00736
Cl8 -0.00033 0.00386 0.00017
Cl9 -0.00086 0.00095 -0.00046
Cl10 0.00086 0.00052 -0.00107
Cl11 -0.00062 0.00104 0.00120
Cl12 0.00050 -0.00038 -0.00174
Cl13 0.00103 0.00043 -0.00244
Cl14 0.00052 -0.00050 0.00090
Cl15 -0.00494 0.00035 0.01196
Cl16 0.00226 0.00720 -0.00243
Cl17 0.00050 0.00037 0.00153
Cl18 0.00317 0.00194 -0.00065
Cl19 -0.00082 0.00158 -0.00026
Cl20 0.00134 0.00044 -0.00128
Cl21 0.00012 0.00153 0.00018
Cl22 -0.00046 0.00028 0.00079
Cl23 -0.00086 0.00195 0.00085
Cl24 0.01041 -0.10923 -0.00720
Cl25 -0.00109 -0.00002 0.00057
Cl26 0.00022 -0.00178 0.00063
Cl27 -0.00164 -0.00103 -0.00414
Cl28 0.00020 -0.00041 -0.00023
Cl29 0.00110 -0.00020 -0.00147
Cl30 0.00030 -0.00153 -0.00109
Cl31 0.00151 0.00085 -0.00069
Cl32 0.00762 0.00797 0.00831
V1 -0.00255 -0.00275 0.00043
V2 0.00057 -0.00087 -0.00058
V3 -0.00175 -0.00009 0.00271
V4 0.00017 0.00064 -0.00257
Mn1 0.00003 0.00496 0.00148
Mn2 -0.00088 -0.00114 0.00280
Mn3 -0.00262 -0.00388 -0.00079
Mn4 -0.00075 0.00331 -0.00192
Fe1 -0.00959 0.06709 0.00706
Fe2 0.00130 0.00073 0.00541
Fe3 -0.00159 -0.00602 -0.00083
Fe4 0.00146 0.00206 -0.00068

Cl24 moved by 0.00151 -0.01492 0.00000
Cl1 -0.00373 -0.00906 0.01086
Cl2 -0.00008 -0.00533 -0.00283
Cl3 -0.00038 0.00176 -0.00062
Cl4 0.00083 0.00061 -0.00059
Cl5 -0.00060 0.00188 0.00096
Cl6 0.00075 -0.00031 0.00227
Cl7 0.00967 -0.00739 0.00641
Cl8 -0.00121 -0.00220 0.00070
Cl9 -0.00108 -0.00009 0.00128
Cl10 0.00041 -0.00129 0.00025
Cl11 -0.00112 -0.00129 0.00079
Cl12 0.00045 -0.00061 0.00061
Cl13 0.00097 0.00013 -0.00249
Cl14 -0.00042 -0.00167 -0.00002
Cl15 0.00645 -0.00138 -0.01291
Cl16 -0.00387 -0.00652 0.00302
Cl17 -0.00241 -0.00107 -0.00074
Cl18 -0.00131 -0.00295 0.00021
Cl19 -0.00070 0.00127 0.00035
Cl20 0.00122 -0.00117 -0.00116
Cl21 -0.00054 -0.00016 -0.00060
Cl22 -0.00019 0.00045 0.00163
Cl23 0.00187 -0.00202 -0.00163
Cl24 -0.01123 0.10462 0.00714
Cl25 -0.00071 0.00055 -0.00032
Cl26 0.00111 -0.00059 -0.00064
Cl27 -0.00005 0.00156 0.00535
Cl28 -0.00026 -0.00107 -0.00197
Cl29 0.00087 0.00001 -0.00049
Cl30 0.00128 0.00077 0.00078
Cl31 0.00005 -0.00209 0.00000
Cl32 -0.00853 -0.00732 -0.00804
V1 -0.00199 -0.00066 0.00179
V2 0.00201 0.00229 -0.00138
V3 -0.00030 -0.00119 -0.00191
V4 0.00161 0.00105 0.00288
Mn1 -0.00069 -0.00554 -0.00102
Mn2 0.00071 0.00241 -0.00140
Mn3 0.00142 0.00368 0.00132
Mn4 0.00033 -0.00237 0.00322
Fe1 0.00867 -0.06122 -0.00593
Fe2 -0.00115 -0.00093 -0.00524
Fe3 0.00137 0.00622 0.00110
Fe4 0.00047 -0.00179 -0.00101

Cl24 moved by -0.00329 -0.00206 0.01449
Cl1 -0.00236 -0.00987 0.00698
Cl2 0.00066 -0.00277 -0.00116
Cl3 -0.00046 0.00231 0.00002
Cl4 0.00081 -0.00048 0.00012
Cl5 0.00103 0.00016 0.00302
Cl6 0.00090 -0.00028 0.00287
Cl7 0.00397 -0.00332 0.00027
Cl8 -0.00092 0.00002 0.00000
Cl9 -0.00116 -0.00001 0.00101
Cl10 0.00060 -0.00114 0.00016
Cl11 -0.00114 -0.00018 0.00118
Cl12 0.00054 -0.00095 0.00035
Cl13 0.00104 0.00015 -0.00171
Cl14 0.00012 -0.00111 0.00031
Cl15 -0.00423 0.01271 0.00884
Cl16 -0.00258 -0.00382 0.00066
Cl17 -0.00060 -0.00007 -0.00029
Cl18 -0.00427 -0.00334 -0.00132
Cl19 -0.00072 0.00116 0.00030
Cl20 0.00116 -0.00054 -0.00092
Cl21 -0.00015 0.00050 -0.00005
Cl22 -0.00014 0.00019 0.00278
Cl23 -0.00020 0.00018 -0.00113
Cl24 0.03939 0.01075 -0.07952
Cl25 -0.00094 0.00062 0.00027
Cl26 -0.00046 -0.00098 0.00160
Cl27 0.00117 -0.00047 0.00922
Cl28 0.00024 -0.00054 -0.00117
Cl29 0.00110 -0.00026 0.00041
Cl30 0.00119 -0.00012 0.00020
Cl31 0.00056 -0.00101 -0.00069
Cl32 0.00075 0.00282 -0.00130
V1 -0.00218 -0.00181 -0.00013
V2 0.00130 0.00143 -0.00239
V3 -0.00013 0.00011 -0.00314
V4 0.00095 0.00020 0.00058
Mn1 -0.02833 -0.01493 0.04406
Mn2 0.00031 0.00150 0.00003
Mn3 0.00016 0.00046 0.00129
Mn4 -0.00194 -0.00136 -0.00017
Fe1 -0.00418 0.01106 0.01178
Fe2 -0.00164 0.00100 -0.00268
Fe3 0.00088 0.00231 0.00301
Fe4 -0.00013 -0.00030 -0.00355

Cl24 moved by 0.00329 0.00206 -0.01449
Cl1 0.00053 0.01050 -0.00647
Cl2 0.00125 0.00141 0.00052
Cl3 -0.00047 0.00142 -0.00037
Cl4 0.00121 -0.00071 -0.00118
Cl5 -0.00264 0.00081 -0.00291
Cl6 0.00086 -0.00004 0.00154
Cl7 -0.00261 0.00254 -0.00101
Cl8 -0.00063 0.00162 0.00088
Cl9 -0.00078 0.00087 -0.00018
Cl10 0.00067 0.00036 -0.00097
Cl11 -0.00060 -0.00007 0.00079
Cl12 0.00042 -0.00004 -0.00149
Cl13 0.00096 0.00041 -0.00322
Cl14 -0.00001 -0.00107 0.00056
Cl15 0.00571 -0.01341 -0.00980
Cl16 0.00101 0.00454 -0.00012
Cl17 -0.00128 -0.00061 0.00110
Cl18 0.00602 0.00224 0.00086
Cl19 -0.00081 0.00168 -0.00022
Cl20 0.00140 -0.00020 -0.00153
Cl21 -0.00027 0.00087 -0.00037
Cl22 -0.00052 0.00054 -0.00038
Cl23 0.00115 -0.00018 0.00039
Cl24 -0.03888 -0.00798 0.07753
Cl25 -0.00085 -0.00010 -0.00003
Cl26 0.00186 -0.00139 -0.00169
Cl27 -0.00278 0.00095 -0.00774
Cl28 -0.00029 -0.00094 -0.00104
Cl29 0.00087 0.00008 -0.00237
Cl30 0.00040 -0.00063 -0.00049
Cl31 0.00100 -0.00025 0.00000
Cl32 -0.00189 -0.00233 0.00133
V1 -0.00236 -0.00159 0.00237
V2 0.00128 0.00001 0.00043
V3 -0.00188 -0.00138 0.00392
V4 0.00083 0.00153 -0.00027
Mn1 0.02552 0.01307 -0.04081
Mn2 -0.00048 -0.00022 0.00139
Mn3 -0.00134 -0.00062 -0.00074
Mn4 0.00151 0.00226 0.00150
Fe1 0.00413 -0.01126 -0.01162
Fe2 0.00179 -0.00124 0.00277
Fe3 -0.00111 -0.00202 -0.00274
Fe4 0.00208 0.00056 0.00187

Cl25 moved by 0.01500 0.00003 0.00001
Cl1 -0.00058 0.00038 0.00070
Cl2 0.00094 -0.00046 -0.00032
Cl3 -0.00048 0.00189 -0.00026
Cl4 0.00087 -0.00046 -0.00049
Cl5 0.00127 0.00716 0.00301
Cl6 0.00107 0.00026 0.00292
Cl7 0.00059 -0.00031 -0.00009
Cl8 -0.00084 0.00106 0.00023
Cl9 -0.00094 0.00101 0.00028
Cl10 0.00078 0.00074 -0.00028
Cl11 -0.00089 -0.00017 0.00072
Cl12 0.00038 -0.00041 -0.00083
Cl13 0.00174 -0.00045 -0.00248
Cl14 0.01180 0.00253 -0.00067
Cl15 0.00078 -0.00048 -0.00072
Cl16 -0.00086 0.00035 -0.00012
Cl17 -0.00295 -0.00158 0.00364
Cl18 0.00063 -0.00073 -0.00049
Cl19 -0.00111 0.00150 0.00013
Cl20 0.00219 -0.00072 -0.00243
Cl21 0.00030 0.00304 0.00035
Cl22 -0.00068 0.00429 -0.00161
Cl23 0.00172 0.00250 -0.00544
Cl24 -0.00080 0.00060 0.00031
Cl25 -0.06059 0.00462 0.04639
Cl26 0.00237 -0.00748 -0.00712
Cl27 -0.00093 0.00035 0.00033
Cl28 -0.00004 -0.00072 -0.00123
Cl29 0.00402 -0.00481 0.00180
Cl30 0.00090 -0.00012 0.00003
Cl31 0.00062 -0.00052 -0.00073
Cl32 -0.00057 0.00032 -0.00006
V1 -0.00240 -0.00139 0.00125
V2 0.00071 -0.00139 -0.00255
V3 0.00064 -0.00121 0.00031
V4 0.02967 0.00576 -0.03402
Mn1 -0.00008 -0.00017 0.00070
Mn2 0.00035 0.00056 0.00156
Mn3 -0.00058 -0.00037 0.00074
Mn4 -0.00016 0.00034 0.00095
Fe1 -0.00011 0.00008 0.00005
Fe2 0.00027 -0.00274 -0.00056
Fe3 0.00227 -0.00012 0.00135
Fe4 0.00870 -0.01252 -0.00523

Cl25 moved by -0.01500 -0.00003 -0.00001
Cl1 -0.00128 0.00002 -0.00013
Cl2 0.00098 -0.00088 -0.00031
Cl3 -0.00045 0.00184 -0.00009
Cl4 0.00115 -0.00075 -0.00056
Cl5 -0.00283 -0.00613 -0.00276
Cl6 0.00069 -0.00059 0.00149
Cl7 0.00073 -0.00041 -0.00072
Cl8 -0.00071 0.00059 0.00063
Cl9 -0.00100 -0.00016 0.00055
Cl10 0.00048 -0.00153 -0.00054
Cl11 -0.00085 -0.00008 0.00126
Cl12 0.00057 -0.00058 -0.00027
Cl13 0.00028 0.00100 -0.00246
Cl14 -0.01190 -0.00485 0.00166
Cl15 0.00083 -0.00047 -0.00039
Cl16 -0.00069 0.00040 0.00065
Cl17 0.00107 0.00092 -0.00285
Cl18 0.00115 -0.00036 0.00005
Cl19 -0.00041 0.00135 -0.00003
Cl20 0.00040 -0.00002 -0.00006
Cl21 -0.00071 -0.00165 -0.00077
Cl22 -0.00001 -0.00356 0.00405
Cl23 -0.00084 -0.00251 0.00471
Cl24 -0.00083 0.00098 0.00045
Cl25 0.05913 -0.00351 -0.04777
Cl26 -0.00096 0.00516 0.00715
Cl27 -0.00075 0.00016 0.00095
Cl28 -0.00002 -0.00075 -0.00097
Cl29 -0.00210 0.00470 -0.00378
Cl30 0.00067 -0.00066 -0.00034
Cl31 0.00094 -0.00074 0.00005
Cl32 -0.00052 0.00024 0.00016
V1 -0.00215 -0.00200 0.00099
V2 0.00184 0.00285 0.00059
V3 -0.00265 -0.00005 0.00042
V4 -0.02820 -0.00457 0.03585
Mn1 -0.00054 -0.00047 -0.00034
Mn2 -0.00052 0.00071 -0.00014
Mn3 -0.00061 0.00018 -0.00020
Mn4 -0.00026 0.00057 0.00035
Fe1 -0.00003 0.00002 0.00032
Fe2 -0.00011 0.00251 0.00070
Fe3 -0.00250 0.00041 -0.00108
Fe4 -0.00652 0.01265 0.00351

Cl25 moved by -0.00151 0.01492 0.00000
Cl1 -0.00051 0.00057 0.00120
Cl2 0.00107 0.00001 -0.00003
Cl3 -0.00033 0.00273 0.00022
Cl4 0.00119 0.00024 -0.00108
Cl5 0.00526 0.00803 0.00484
Cl6 0.00216 0.00083 0.00314
Cl7 0.00087 -0.00024 0.00040
Cl8 -0.00069 0.00157 0.00010
Cl9 -0.00070 0.00234 0.00003
Cl10 0.00175 0.00211 -0.00059
Cl11 -0.00095 -0.00006 0.00112
Cl12 0.00024 -0.00091 -0.00147
Cl13 -0.00008 0.00203 -0.00098
Cl14 0.00296 0.00102 -0.00015
Cl15 0.00072 -0.00040 -0.00053
Cl16 -0.00107 0.00004 -0.00066
Cl17 -0.00125 -0.00034 -0.00586
Cl18 0.00066 -0.00173 -0.00091
Cl19 -0.00093 0.00023 -0.00077
Cl20 0.00114 -0.00077 -0.00097
Cl21 0.00467 0.00743 -0.00215
Cl22 0.00226 0.00722 -0.00744
Cl23 0.00203 -0.00045 -0.00480
Cl24 -0.00100 0.00051 0.00067
Cl25 0.00968 -0.08956 -0.00501
Cl26 -0.01006 0.00058 0.01432
Cl27 -0.00082 0.00044 -0.00024
Cl28 0.00018 -0.00043 -0.00095
Cl29 -0.00582 0.00594 -0.00696
Cl30 0.00197 0.00457 0.00216
Cl31 0.00082 -0.00040 -0.00117
Cl32 -0.00040 0.00057 0.00021
V1 -0.00255 -0.00205 -0.00083
V2 -0.00165 -0.00357 -0.00164
V3 -0.00082 -0.00022 0.00502
V4 -0.00122 0.01610 0.00262
Mn1 0.00027 0.00042 0.00096
Mn2 0.00034 0.00144 0.00142
Mn3 -0.00094 -0.00084 0.00046
Mn4 -0.00060 -0.00041 0.00103
Fe1 -0.00037 -0.00039 -0.00111
Fe2 -0.00250 -0.00521 -0.00220
Fe3 0.00030 -0.00060 0.00365
Fe4 -0.00531 0.04163 0.00492

Cl25 moved by 0.00151 -0.01492 0.00000
Cl1 -0.00134 -0.00016 -0.00061
Cl2 0.00084 -0.00133 -0.00061
Cl3 -0.00060 0.00101 -0.00058
Cl4 0.00083 -0.00144 0.00002
Cl5 -0.00668 -0.00694 -0.00452
Cl6 -0.00041 -0.00115 0.00128
Cl7 0.00045 -0.00048 -0.00121
Cl8 -0.00086 0.00008 0.00076
Cl9 -0.00125 -0.00146 0.00079
Cl10 -0.00046 -0.00286 -0.00022
Cl11 -0.00079 -0.00019 0.00086
Cl12 0.00071 -0.00009 0.00035
Cl13 0.00215 -0.00156 -0.00398
Cl14 -0.00281 -0.00305 0.00092
Cl15 0.00089 -0.00054 -0.00058
Cl16 -0.00049 0.00071 0.00118
Cl17 -0.00055 -0.00029 0.00658
Cl18 0.00111 0.00063 0.00045
Cl19 -0.00059 0.00260 0.00086
Cl20 0.00141 0.00002 -0.00147
Cl21 -0.00517 -0.00614 0.00195
Cl22 -0.00284 -0.00631 0.00967
Cl23 -0.00101 0.00053 0.00403
Cl24 -0.00064 0.00107 0.00009
Cl25 -0.01079 0.08573 0.00467
Cl26 0.01119 -0.00296 -0.01417
Cl27 -0.00086 0.00007 0.00151
Cl28 -0.00023 -0.00105 -0.00125
Cl29 0.00760 -0.00598 0.00488
Cl30 -0.00037 -0.00525 -0.00243
Cl31 0.00074 -0.00085 0.00048
Cl32 -0.00069 -0.00001 -0.00011
V1 -0.00199 -0.00138 0.00305
V2 0.00416 0.00493 -0.00032
V3 -0.00121 -0.00104 -0.00421
V4 0.00287 -0.01466 -0.00229
Mn1 -0.00087 -0.00105 -0.00059
Mn2 -0.00051 -0.00015 0.00000
Mn3 -0.00024 0.00064 0.00009
Mn4 0.00017 0.00132 0.00028
Fe1 0.00023 0.00048 0.00147
Fe2 0.00261 0.00493 0.00230
Fe3 -0.00050 0.00083 -0.00335
Fe4 0.00678 -0.03722 -0.00604

Cl25 moved by -0.00329 -0.00206 0.01449
Cl1 -0.00136 0.00015 -0.00025
Cl2 0.00092 -0.00112 -0.00030
Cl3 -0.00046 0.00175 0.00001
Cl4 0.00099 -0.00140 0.00005
Cl5 -0.00115 -0.00039 -0.00110
Cl6 0.00145 0.00036 0.00172
Cl7 0.00070 -0.00041 -0.00103
Cl8 -0.00081 -0.00042 0.00111
Cl9 -0.00109 -0.00030 0.00006
Cl10 0.00058 -0.00120 -0.00063
Cl11 -0.00082 -0.00015 0.00183
Cl12 0.00088 -0.00038 0.00055
Cl13 0.00020 0.00050 -0.00290
Cl14 -0.00610 -0.00255 -0.00188
Cl15 0.00088 -0.00047 -0.00004
Cl16 -0.00030 0.00058 0.00198
Cl17 0.00104 -0.00266 0.01320
Cl18 0.00125 0.00059 0.00060
Cl19 0.00044 0.00106 0.00273
Cl20 -0.00011 0.00025 0.00058
Cl21 -0.00162 -0.00363 -0.00050
Cl22 -0.00168 -0.00829 0.00729
Cl23 -0.00021 -0.00169 0.00785
Cl24 -0.00084 0.00130 0.00055
Cl25 0.05897 0.01201 -0.10941
Cl26 -0.00531 0.00952 0.00589
Cl27 -0.00081 -0.00002 0.00173
Cl28 0.00003 -0.00093 -0.00067
Cl29 0.00394 -0.00341 0.00096
Cl30 0.00046 -0.00207 -0.00093
Cl31 0.00091 -0.00111 0.00145
Cl32 -0.00053 0.00010 0.00043
V1 -0.00211 -0.00242 0.00048
V2 0.00262 0.00230 0.00193
V3 -0.00211 0.00069 -0.00343
V4 -0.04161 -0.01516 0.06769
Mn1 -0.00095 -0.00098 -0.00160
Mn2 -0.00095 0.00056 -0.00183
Mn3 -0.00045 0.00078 -0.00112
Mn4 -0.00024 0.00091 -0.00056
Fe1 0.00009 -0.00003 0.00024
Fe2 0.00086 0.00208 0.00179
Fe3 -0.00137 0.00026 -0.00543
Fe4 -0.00427 0.01546 0.01087

Cl25 moved by 0.00329 0.00206 -0.01449
Cl1 -0.00051 0.00025 0.00080
Cl2 0.00100 -0.00023 -0.00034
Cl3 -0.00047 0.00197 -0.00036
Cl4 0.00102 0.00020 -0.00109
Cl5 -0.00044 0.00123 0.00127
Cl6 0.00030 -0.00070 0.00270
Cl7 0.00061 -0.00031 0.00020
Cl8 -0.00073 0.00205 -0.00024
Cl9 -0.00085 0.00114 0.00078
Cl10 0.00068 0.00038 -0.00019
Cl11 -0.00092 -0.00011 0.00015
Cl12 0.00007 -0.00061 -0.00165
Cl13 0.00179 0.00007 -0.00202
Cl14 0.00607 0.00024 0.00275
Cl15 0.00073 -0.00048 -0.00108
Cl16 -0.00125 0.00018 -0.00143
Cl17 -0.00285 0.00185 -0.01201
Cl18 0.00053 -0.00166 -0.00103
Cl19 -0.00200 0.00183 -0.00273
Cl20 0.00273 -0.00100 -0.00309
Cl21 0.00122 0.00500 0.00002
Cl22 0.00105 0.00921 -0.00493
Cl23 0.00110 0.00169 -0.00841
Cl24 -0.00080 0.00028 0.00020
Cl25 -0.05733 -0.01003 0.10513
Cl26 0.00657 -0.01181 -0.00578
Cl27 -0.00087 0.00053 -0.00044
Cl28 -0.00009 -0.00055 -0.00153
Cl29 -0.00194 0.00318 -0.00283
Cl30 0.00112 0.00130 0.00062
Cl31 0.00065 -0.00015 -0.00212
Cl32 -0.00056 0.00045 -0.00033
V1 -0.00243 -0.00096 0.00174
V2 -0.00003 -0.00080 -0.00396
V3 0.00011 -0.00196 0.00414
V4 0.04003 0.01547 -0.06293
Mn1 0.00033 0.00032 0.00196
Mn2 0.00078 0.00071 0.00323
Mn3 -0.00073 -0.00096 0.00166
Mn4 -0.00019 0.00000 0.00185
Fe1 -0.00022 0.00013 0.00016
Fe2 -0.00071 -0.00225 -0.00164
Fe3 0.00110 0.00009 0.00568
Fe4 0.00630 -0.01520 -0.01283

Cl26 moved by 0.01500 0.00003 0.00001
Cl1 -0.00004 -0.00071 0.00045
Cl2 0.00096 -0.00066 -0.00037
Cl3 -0.00049 0.00192 -0.00023
Cl4 0.00105 -0.00049 -0.00061
Cl5 0.01323 0.00480 -0.00062
Cl6 0.00074 -0.00017 0.00235
Cl7 0.00083 0.00015 0.00039
Cl8 -0.00096 0.00106 0.00041
Cl9 -0.00092 0.00115 0.00046
Cl10 0.00068 -0.00008 -0.00047
Cl11 -0.00088 -0.00010 0.00080
Cl12 0.00052 -0.00047 -0.00096
Cl13 0.00122 0.00045 -0.00233
Cl14 0.00097 0.00496 0.00210
Cl15 0.00078 -0.00057 -0.00082
Cl16 -0.00097 0.00048 -0.00006
Cl17 0.00130 -0.00406 0.00220
Cl18 0.00056 -0.00037 -0.00013
Cl19 -0.00094 0.00120 -0.00006
Cl20 0.00132 -0.00046 -0.00138
Cl21 -0.00225 0.00113 0.00002
Cl22 0.00001 0.00045 -0.00124
Cl23 -0.00031 0.00148 -0.00198
Cl24 -0.00004 0.00042 -0.00067
Cl25 0.00076 -0.01025 -0.00717
Cl26 -0.05458 0.00378 0.03935
Cl27 -0.00108 0.00031 0.00032
Cl28 -0.00005 -0.00071 -0.00125
Cl29 -0.00110 -0.00080 0.00174
Cl30 0.00122 0.00359 -0.00053
Cl31 0.00074 -0.00050 -0.00068
Cl32 -0.00055 0.00027 -0.00005
V1 -0.00233 -0.00162 0.00131
V2 0.00146 -0.00111 -0.00113
V3 0.00051 -0.00051 0.00116
V4 0.01495 -0.00944 -0.00483
Mn1 0.00007 -0.00031 0.00097
Mn2 0.00009 0.00065 0.00126
Mn3 -0.00057 -0.00023 0.00057
Mn4 -0.00020 0.00030 0.00109
Fe1 -0.00017 0.00053 0.00017
Fe2 -0.00020 -0.00233 -0.00167
Fe3 0.00125 -0.00052 0.00057
Fe4 0.02337 0.00738 -0.02843

Cl26 moved by -0.01500 -0.00003 -0.00001
Cl1 -0.00183 0.00113 0.00014
Cl2 0.00096 -0.00067 -0.00027
Cl3 -0.00044 0.00181 -0.00012
Cl4 0.00096 -0.00071 -0.00044
Cl5 -0.01455 -0.00370 0.00072
Cl6 0.00102 -0.00015 0.00207
Cl7 0.00048 -0.00085 -0.00120
Cl8 -0.00058 0.00059 0.00045
Cl9 -0.00102 -0.00028 0.00037
Cl10 0.00060 -0.00069 -0.00034
Cl11 -0.00086 -0.00015 0.00118
Cl12 0.00043 -0.00053 -0.00015
Cl13 0.00079 0.00011 -0.00259
Cl14 -0.00089 -0.00723 -0.00131
Cl15 0.00082 -0.00038 -0.00029
Cl16 -0.00059 0.00028 0.00059
Cl17 -0.00312 0.00326 -0.00136
Cl18 0.00121 -0.00073 -0.00033
Cl19 -0.00059 0.00164 0.00015
Cl20 0.00124 -0.00028 -0.00106
Cl21 0.00187 0.00029 -0.00040
Cl22 -0.00065 0.00027 0.00365
Cl23 0.00128 -0.00146 0.00123
Cl24 -0.00162 0.00116 0.00148
Cl25 -0.00258 0.01073 0.00730
Cl26 0.05557 -0.00678 -0.03802
Cl27 -0.00060 0.00021 0.00096
Cl28 -0.00001 -0.00076 -0.00094
Cl29 0.00309 0.00060 -0.00365
Cl30 0.00036 -0.00435 0.00024
Cl31 0.00082 -0.00076 -0.00001
Cl32 -0.00054 0.00029 0.00016
V1 -0.00221 -0.00178 0.00091
V2 0.00107 0.00256 -0.00086
V3 -0.00253 -0.00076 -0.00038
V4 -0.01338 0.01138 0.00527
Mn1 -0.00067 -0.00032 -0.00060
Mn2 -0.00026 0.00063 0.00015
Mn3 -0.00061 0.00004 -0.00003
Mn4 -0.00023 0.00061 0.00021
Fe1 0.00004 -0.00044 0.00018
Fe2 0.00035 0.00207 0.00179
Fe3 -0.00149 0.00078 -0.00027
Fe4 -0.02112 -0.00668 0.02544

Cl26 moved by -0.00151 0.01492 0.00000
Cl1 -0.00239 0.00252 0.00180
Cl2 0.00113 0.00016 0.00010
Cl3 -0.00038 0.00244 0.00002
Cl4 0.00105 -0.00009 -0.00093
Cl5 0.00203 0.00127 -0.00021
Cl6 0.00114 0.00015 0.00291
Cl7 0.00194 0.00039 0.00070
Cl8 -0.00070 0.00170 -0.00004
Cl9 -0.00030 0.00231 0.00010
Cl10 0.00126 0.00164 -0.00074
Cl11 -0.00092 0.00000 0.00098
Cl12 0.00018 -0.00083 -0.00138
Cl13 0.00148 0.00042 -0.00185
Cl14 0.00421 0.00488 0.00283
Cl15 0.00073 -0.00053 -0.00044
Cl16 -0.00104 0.00007 -0.00064
Cl17 -0.00521 0.00488 -0.00380
Cl18 0.00061 -0.00164 -0.00123
Cl19 -0.00086 0.00055 -0.00055
Cl20 0.00116 -0.00056 -0.00101
Cl21 0.00081 0.00768 0.00254
Cl22 0.00026 0.00062 -0.00102
Cl23 0.00158 0.00337 -0.00548
Cl24 -0.00092 0.00022 0.00060
Cl25 -0.00733 0.00243 0.01044
Cl26 0.01134 -0.10064 -0.00819
Cl27 -0.00064 0.00037 -0.00007
Cl28 0.00008 -0.00046 -0.00100
Cl29 0.00031 -0.00006 -0.00717
Cl30 0.00674 0.01129 -0.00382
Cl31 0.00080 -0.00040 -0.00113
Cl32 -0.00034 0.00053 0.00022
V1 -0.00255 -0.00229 0.00018
V2 -0.00135 -0.00362 -0.00210
V3 -0.00162 -0.00068 0.00317
V4 -0.00777 0.05605 0.00896
Mn1 0.00017 0.00051 0.00088
Mn2 0.00031 0.00121 0.00150
Mn3 -0.00101 -0.00097 0.00060
Mn4 -0.00047 -0.00011 0.00089
Fe1 -0.00059 0.00014 -0.00175
Fe2 -0.00277 -0.00388 -0.00136
Fe3 0.00073 -0.00024 0.00439
Fe4 -0.00093 0.00917 0.00211

Cl26 moved by 0.00151 -0.01492 0.00000
Cl1 0.00046 -0.00202 -0.00120
Cl2 0.00079 -0.00151 -0.00074
Cl3 -0.00055 0.00129 -0.00037
Cl4 0.00096 -0.00113 -0.00012
Cl5 -0.00367 -0.00040 0.00044
Cl6 0.00060 -0.00052 0.00149
Cl7 -0.00060 -0.00110 -0.00150
Cl8 -0.00083 -0.00006 0.00090
Cl9 -0.00163 -0.00148 0.00075
Cl10 -0.00001 -0.00244 -0.00008
Cl11 -0.00082 -0.00025 0.00100
Cl12 0.00077 -0.00016 0.00029
Cl13 0.00052 0.00016 -0.00308
Cl14 -0.00432 -0.00742 -0.00182
Cl15 0.00088 -0.00043 -0.00067
Cl16 -0.00051 0.00069 0.00119
Cl17 0.00335 -0.00591 0.00471
Cl18 0.00118 0.00058 0.00080
Cl19 -0.00066 0.00231 0.00064
Cl20 0.00140 -0.00017 -0.00143
Cl21 -0.00116 -0.00636 -0.00316
Cl22 -0.00092 0.00011 0.00347
Cl23 -0.00074 -0.00333 0.00488
Cl24 -0.00071 0.00135 0.00014
Cl25 0.00561 -0.00195 -0.01047
Cl26 -0.01064 0.10328 0.00913
Cl27 -0.00104 0.00014 0.00137
Cl28 -0.00014 -0.00102 -0.00120
Cl29 0.00166 -0.00018 0.00533
Cl30 -0.00502 -0.01181 0.00338
Cl31 0.00076 -0.00086 0.00046
Cl32 -0.00075 0.00002 -0.00011
V1 -0.00199 -0.00110 0.00207
V2 0.00399 0.00515 0.00001
V3 -0.00039 -0.00060 -0.00247
V4 0.01026 -0.05901 -0.00937
Mn1 -0.00079 -0.00116 -0.00052
Mn2 -0.00049 0.00006 -0.00010
Mn3 -0.00017 0.00079 -0.00006
Mn4 0.00005 0.00103 0.00041
Fe1 0.00045 -0.00003 0.00213
Fe2 0.00290 0.00372 0.00150
Fe3 -0.00101 0.00064 -0.00414
Fe4 0.00293 -0.00893 -0.00387

Cl26 moved by -0.00329 -0.00206 0.01449
Cl1 -0.00196 0.00064 -0.00035
Cl2 0.00100 -0.00078 -0.00015
Cl3 -0.00049 0.00160 -0.00006
Cl4 0.00094 -0.00155 0.00009
Cl5 -0.00813 -0.00215 -0.00137
Cl6 0.00087 -0.00041 0.00172
Cl7 0.00122 -0.00004 -0.00104
Cl8 -0.00068 0.00012 0.00081
Cl9 -0.00100 -0.00024 0.00027
Cl10 0.00037 -0.00114 -0.00076
Cl11 -0.00081 -0.00016 0.00152
Cl12 0.00092 -0.00032 0.00109
Cl13 0.00051 0.00031 -0.00266
Cl14 -0.00081 -0.00258 0.00034
Cl15 0.00083 -0.00039 0.00019
Cl16 -0.00036 0.00033 0.00132
Cl17 0.00065 -0.00423 0.00139
Cl18 0.00228 -0.00115 0.00291
Cl19 -0.00045 0.00224 0.00084
Cl20 0.00122 0.00005 -0.00096
Cl21 0.00011 -0.00063 -0.00321
Cl22 -0.00097 0.00019 0.00460
Cl23 0.00013 -0.00581 0.00269
Cl24 -0.00212 0.00146 0.00209
Cl25 -0.00723 0.01539 0.00640
Cl26 0.04802 0.00624 -0.09476
Cl27 -0.00105 -0.00020 0.00209
Cl28 -0.00001 -0.00089 -0.00069
Cl29 0.00364 -0.00285 0.01405
Cl30 -0.00195 -0.00853 -0.00004
Cl31 0.00080 -0.00094 0.00067
Cl32 -0.00045 0.00018 0.00043
V1 -0.00206 -0.00172 0.00081
V2 0.00236 0.00269 -0.00048
V3 -0.00009 0.00001 -0.00368
V4 -0.00476 0.01326 0.01884
Mn1 -0.00114 -0.00041 -0.00225
Mn2 -0.00060 0.00016 -0.00108
Mn3 -0.00060 0.00030 -0.00075
Mn4 -0.00020 0.00111 -0.00071
Fe1 0.00001 -0.00081 -0.00024
Fe2 0.00184 0.00174 0.00336
Fe3 -0.00162 0.00240 -0.00291
Fe4 -0.02820 -0.01253 0.04966

Cl26 moved by 0.00329 0.00206 -0.01449
Cl1 0.00011 -0.00024 0.00092
Cl2 0.00092 -0.00056 -0.00049
Cl3 -0.00044 0.00214 -0.00029
Cl4 0.00108 0.00035 -0.00115
Cl5 0.00668 0.00311 0.00164
Cl6 0.00089 0.00007 0.00272
Cl7 0.00010 -0.00067 0.00021
Cl8 -0.00086 0.00152 0.00005
Cl9 -0.00093 0.00112 0.00057
Cl10 0.00090 0.00037 -0.00005
Cl11 -0.00093 -0.00009 0.00047
Cl12 0.00004 -0.00068 -0.00220
Cl13 0.00150 0.00025 -0.00224
Cl14 0.00083 0.00036 0.00059
Cl15 0.00077 -0.00055 -0.00131
Cl16 -0.00119 0.00042 -0.00079
Cl17 -0.00257 0.00350 -0.00064
Cl18 -0.00045 0.00003 -0.00324
Cl19 -0.00108 0.00060 -0.00075
Cl20 0.00134 -0.00080 -0.00148
Cl21 -0.00046 0.00210 0.00276
Cl22 0.00033 0.00053 -0.00223
Cl23 0.00076 0.00569 -0.00338
Cl24 0.00042 0.00013 -0.00128
Cl25 0.00561 -0.01517 -0.00637
Cl26 -0.04962 -0.01013 0.09881
Cl27 -0.00062 0.00072 -0.00081
Cl28 -0.00005 -0.00059 -0.00151
Cl29 -0.00181 0.00275 -0.01643
Cl30 0.00357 0.00790 -0.00026
Cl31 0.00077 -0.00032 -0.00136
Cl32 -0.00064 0.00038 -0.00033
V1 -0.00249 -0.00168 0.00140
V2 0.00018 -0.00127 -0.00157
V3 -0.00195 -0.00130 0.00445
V4 0.00659 -0.01119 -0.01819
Mn1 0.00053 -0.00023 0.00262
Mn2 0.00043 0.00114 0.00250
Mn3 -0.00059 -0.00049 0.00130
Mn4 -0.00023 -0.00021 0.00201
Fe1 -0.00015 0.00089 0.00062
Fe2 -0.00172 -0.00199 -0.00323
Fe3 0.00135 -0.00207 0.00323
Fe4 0.03307 0.01416 -0.05528

Cl27 moved by 0.01500 0.00003 0.00001
Cl1 -0.00105 0.00008 0.00031
Cl2 0.00050 -0.00089 -0.00036
Cl3 0.00108 0.00600 0.00178
Cl4 0.00115 -0.00499 -0.00583
Cl5 -0.00074 0.00045 0.00026
Cl6 0.00110 -0.00004 0.00254
Cl7 0.00059 -0.00036 -0.00036
Cl8 -0.00054 0.00110 0.00024
Cl9 -0.00099 0.00034 0.00044
Cl10 0.00062 -0.00048 -0.00034
Cl11 -0.00064 0.00014 0.00083
Cl12 0.01520 0.00350 -0.00651
Cl13 0.00096 0.00030 -0.00206
Cl14 0.00007 -0.00096 0.00045
Cl15 0.00340 -0.00680 0.00201
Cl16 0.00091 0.00358 0.00195
Cl17 -0.00088 -0.00035 0.00031
Cl18 0.00281 -0.00077 -0.00148
Cl19 -0.00110 0.00496 -0.00140
Cl20 0.00122 0.00029 -0.00124
Cl21 -0.00018 0.00072 -0.00013
Cl22 -0.00133 -0.00064 0.00514
Cl23 0.00050 0.00004 -0.00040
Cl24 -0.00165 -0.00011 0.00213
Cl25 -0.00099 0.00027 0.00013
Cl26 0.00044 -0.00101 -0.00026
Cl27 -0.07168 0.00414 0.02327
Cl28 -0.00012 -0.00037 -0.00108
Cl29 -0.00056 0.00050 -0.00548
Cl30 0.00057 -0.00034 -0.00015
Cl31 0.00170 -0.00188 -0.00097
Cl32 -0.00099 0.00259 -0.00183
V1 -0.00184 -0.00379 0.00070
V2 0.00119 0.00074 -0.00139
V3 0.02596 0.00481 -0.02014
V4 0.00088 0.00056 0.00019
Mn1 0.01713 -0.00088 0.00972
Mn2 -0.00064 -0.00081 0.00077
Mn3 -0.00042 -0.00061 0.00049
Mn4 0.00374 -0.01030 -0.00117
Fe1 0.00176 0.00071 -0.00026
Fe2 0.00021 0.00000 0.00005
Fe3 -0.00094 0.00028 0.00037
Fe4 0.00354 0.00023 -0.00124

Cl27 moved by -0.01500 -0.00003 -0.00001
Cl1 -0.00081 0.00033 0.00026
Cl2 0.00141 -0.00045 -0.00028
Cl3 -0.00201 -0.00222 -0.00211
Cl4 0.00094 0.00381 0.00476
Cl5 -0.00081 0.00050 -0.00004
Cl6 0.00066 -0.00028 0.00188
Cl7 0.00073 -0.00036 -0.00046
Cl8 -0.00100 0.00054 0.00062
Cl9 -0.00095 0.00051 0.00038
Cl10 0.00065 -0.00031 -0.00047
Cl11 -0.00109 -0.00039 0.00115
Cl12 -0.01453 -0.00463 0.00567
Cl13 0.00104 0.00026 -0.00286
Cl14 0.00004 -0.00121 0.00043
Cl15 -0.00183 0.00595 -0.00316
Cl16 -0.00247 -0.00286 -0.00144
Cl17 -0.00100 -0.00033 0.00049
Cl18 -0.00096 -0.00034 0.00099
Cl19 -0.00040 -0.00211 0.00147
Cl20 0.00134 -0.00103 -0.00120
Cl21 -0.00024 0.00064 -0.00029
Cl22 0.00063 0.00138 -0.00277
Cl23 0.00044 -0.00003 -0.00035
Cl24 0.00002 0.00167 -0.00133
Cl25 -0.00081 0.00025 0.00011
Cl26 0.00091 -0.00136 0.00024
Cl27 0.07145 -0.00313 -0.02202
Cl28 0.00005 -0.00112 -0.00111
Cl29 0.00253 -0.00070 0.00360
Cl30 0.00102 -0.00042 -0.00015
Cl31 -0.00013 0.00059 0.00027
Cl32 -0.00012 -0.00203 0.00195
V1 -0.00269 0.00038 0.00153
V2 0.00140 0.00070 -0.00058
V3 -0.02818 -0.00637 0.02176
V4 0.00090 0.00115 0.00013
Mn1 -0.01890 0.00022 -0.01036
Mn2 0.00045 0.00209 0.00064
Mn3 -0.00076 0.00043 0.00005
Mn4 -0.00402 0.01105 0.00242
Fe1 -0.00189 -0.00060 0.00062
Fe2 -0.00007 -0.00023 0.00008
Fe3 0.00070 0.00001 -0.00007
Fe4 -0.00164 0.00003 -0.00044

Cl27 moved by -0.00151 0.01492 0.00000
Cl1 -0.00104 0.00022 -0.00043
Cl2 0.00099 0.00014 -0.00038
Cl3 0.00256 0.00630 0.00266
Cl4 -0.00546 -0.00019 0.01252
Cl5 -0.00109 -0.00008 -0.00041
Cl6 0.00104 0.00013 0.00242
Cl7 0.00054 -0.00027 -0.00120
Cl8 -0.00060 0.00198 0.00061
Cl9 -0.00106 0.00042 0.00043
Cl10 0.00065 -0.00028 -0.00042
Cl11 -0.00063 0.00097 0.00093
Cl12 0.00243 -0.00171 -0.00075
Cl13 0.00107 0.00040 -0.00203
Cl14 0.00017 -0.00080 0.00056
Cl15 -0.00584 0.00452 -0.00613
Cl16 0.00217 0.00278 0.00269
Cl17 -0.00092 -0.00031 0.00058
Cl18 0.00079 -0.00099 -0.00001
Cl19 0.00473 0.01202 -0.00629
Cl20 0.00167 0.00124 -0.00129
Cl21 -0.00007 0.00094 -0.00006
Cl22 -0.00110 0.00049 -0.00139
Cl23 0.00065 0.00001 -0.00030
Cl24 -0.00095 -0.00046 -0.00075
Cl25 -0.00079 0.00046 -0.00011
Cl26 0.00075 -0.00108 -0.00043
Cl27 0.01021 -0.07508 -0.00148
Cl28 0.00044 0.00082 -0.00094
Cl29 0.00189 0.00026 -0.00355
Cl30 0.00067 -0.00102 -0.00058
Cl31 -0.00041 0.00252 0.00075
Cl32 0.00040 0.00490 -0.00464
V1 -0.00226 -0.00521 0.00025
V2 0.00094 0.00025 -0.00146
V3 -0.00226 0.01091 0.00315
V4 0.00057 0.00039 0.00024
Mn1 -0.00457 0.00437 -0.00392
Mn2 -0.00210 -0.00135 0.00007
Mn3 -0.00106 -0.00289 0.00041
Mn4 -0.00373 0.03310 0.00572
Fe1 0.00008 -0.00010 0.00400
Fe2 0.00041 0.00039 0.00103
Fe3 -0.00108 0.00020 -0.00137
Fe4 0.00121 0.00065 0.00131

Cl27 moved by 0.00151 -0.01492 0.00000
Cl1 -0.00083 0.00018 0.00100
Cl2 0.00093 -0.00148 -0.00025
Cl3 -0.00343 -0.00251 -0.00296
Cl4 0.00739 -0.00100 -0.01339
Cl5 -0.00046 0.00102 0.00063
Cl6 0.00072 -0.00045 0.00200
Cl7 0.00078 -0.00045 0.00038
Cl8 -0.00094 -0.00033 0.00025
Cl9 -0.00088 0.00043 0.00040
Cl10 0.00062 -0.00051 -0.00039
Cl11 -0.00110 -0.00121 0.00105
Cl12 -0.00138 0.00077 -0.00040
Cl13 0.00093 0.00016 -0.00289
Cl14 -0.00006 -0.00137 0.00031
Cl15 0.00728 -0.00538 0.00491
Cl16 -0.00377 -0.00204 -0.00220
Cl17 -0.00096 -0.00037 0.00022
Cl18 0.00100 -0.00010 -0.00043
Cl19 -0.00641 -0.00951 0.00662
Cl20 0.00089 -0.00197 -0.00115
Cl21 -0.00034 0.00042 -0.00036
Cl22 0.00043 0.00025 0.00376
Cl23 0.00029 0.00000 -0.00045
Cl24 -0.00069 0.00200 0.00153
Cl25 -0.00101 0.00007 0.00036
Cl26 0.00060 -0.00128 0.00040
Cl27 -0.01169 0.07293 0.00220
Cl28 -0.00049 -0.00232 -0.00125
Cl29 0.00008 -0.00047 0.00156
Cl30 0.00092 0.00026 0.00028
Cl31 0.00204 -0.00389 -0.00149
Cl32 -0.00147 -0.00425 0.00465
V1 -0.00227 0.00180 0.00198
V2 0.00164 0.00118 -0.00051
V3 0.00037 -0.01209 -0.00253
V4 0.00121 0.00132 0.00008
Mn1 0.00402 -0.00504 0.00428
Mn2 0.00194 0.00259 0.00135
Mn3 -0.00012 0.00269 0.00013
Mn4 0.00311 -0.02935 -0.00388
Fe1 -0.00021 0.00021 -0.00361
Fe2 -0.00027 -0.00062 -0.00089
Fe3 0.00086 0.00007 0.00166
Fe4 0.00072 -0.00039 -0.00298

Cl27 moved by -0.00329 -0.00206 0.01449
Cl1 -0.00065 -0.00024 0.00201
Cl2 0.00106 -0.00144 -0.00031
Cl3 -0.00053 0.00173 -0.00095
Cl4 -0.00485 0.00976 0.00655
Cl5 -0.00004 0.00117 0.00123
Cl6 0.00044 -0.00017 0.00222
Cl7 0.00106 -0.00071 0.00125
Cl8 -0.00076 0.00086 0.00070
Cl9 -0.00121 0.00051 0.00118
Cl10 0.00050 -0.00039 0.00009
Cl11 -0.00110 -0.00037 -0.00013
Cl12 -0.00503 -0.00136 -0.00415
Cl13 0.00120 0.00019 -0.00246
Cl14 0.00026 -0.00121 0.00079
Cl15 0.00381 -0.00449 0.00036
Cl16 0.00136 0.00327 0.00054
Cl17 -0.00073 -0.00048 0.00162
Cl18 -0.00053 0.00109 0.00189
Cl19 -0.00399 -0.00745 0.00050
Cl20 0.00116 -0.00116 -0.00150
Cl21 -0.00002 0.00071 -0.00001
Cl22 0.00182 -0.00075 0.00796
Cl23 0.00060 -0.00016 0.00072
Cl24 0.00026 -0.00331 0.00808
Cl25 -0.00119 -0.00065 0.00105
Cl26 0.00041 -0.00198 0.00139
Cl27 0.03761 0.01056 -0.08753
Cl28 -0.00003 -0.00079 -0.00205
Cl29 -0.00185 -0.00105 0.00653
Cl30 0.00143 0.00042 0.00074
Cl31 0.00017 0.00034 -0.00084
Cl32 -0.00112 -0.00428 0.00230
V1 -0.00219 -0.00077 0.00248
V2 0.00125 0.00059 -0.00194
V3 -0.02346 -0.01060 0.04791
V4 0.00082 0.00187 -0.00246
Mn1 -0.00217 -0.00237 0.00392
Mn2 0.00125 0.00158 0.00435
Mn3 -0.00045 0.00112 0.00164
Mn4 -0.00144 0.00752 0.00828
Fe1 -0.00112 0.00395 -0.00287
Fe2 -0.00077 -0.00067 -0.00341
Fe3 -0.00086 -0.00114 -0.00148
Fe4 -0.00044 0.00072 -0.00617

Cl27 moved by 0.00329 0.00206 -0.01449
Cl1 -0.00122 0.00065 -0.00142
Cl2 0.00085 0.00011 -0.00032
Cl3 -0.00044 0.00193 0.00057
Cl4 0.00677 -0.01071 -0.00749
Cl5 -0.00151 -0.00021 -0.00100
Cl6 0.00131 -0.00016 0.00218
Cl7 0.00026 0.00000 -0.00206
Cl8 -0.00078 0.00079 0.00017
Cl9 -0.00073 0.00035 -0.00035
Cl10 0.00077 -0.00039 -0.00090
Cl11 -0.00064 0.00011 0.00211
Cl12 0.00603 0.00042 0.00298
Cl13 0.00081 0.00037 -0.00248
Cl14 -0.00015 -0.00097 0.00008
Cl15 -0.00217 0.00350 -0.00140
Cl16 -0.00292 -0.00251 0.00001
Cl17 -0.00115 -0.00020 -0.00081
Cl18 0.00241 -0.00220 -0.00240
Cl19 0.00241 0.01007 -0.00039
Cl20 0.00140 0.00041 -0.00095
Cl21 -0.00040 0.00066 -0.00041
Cl22 -0.00246 0.00145 -0.00547
Cl23 0.00034 0.00017 -0.00146
Cl24 -0.00196 0.00497 -0.00751
Cl25 -0.00061 0.00116 -0.00080
Cl26 0.00094 -0.00040 -0.00140
Cl27 -0.03673 -0.00899 0.08506
Cl28 -0.00002 -0.00071 -0.00015
Cl29 0.00377 0.00083 -0.00823
Cl30 0.00017 -0.00116 -0.00104
Cl31 0.00138 -0.00159 0.00017
Cl32 0.00004 0.00491 -0.00219
V1 -0.00236 -0.00259 -0.00023
V2 0.00133 0.00084 -0.00001
V3 0.01921 0.00832 -0.04339
V4 0.00095 -0.00013 0.00275
Mn1 0.00137 0.00170 -0.00368
Mn2 -0.00139 -0.00033 -0.00293
Mn3 -0.00073 -0.00131 -0.00111
Mn4 0.00101 -0.00666 -0.00702
Fe1 0.00100 -0.00388 0.00317
Fe2 0.00090 0.00042 0.00352
Fe3 0.00063 0.00142 0.00175
Fe4 0.00228 -0.00047 0.00446

Cl28 moved by 0.01500 0.00003 0.00001
Cl1 -0.00100 0.00019 0.00079
Cl2 0.00141 -0.00023 0.00314
Cl3 0.00430 -0.00798 0.00322
Cl4 0.00147 0.00271 -0.00190
Cl5 -0.00075 0.00048 0.00015
Cl6 0.00373 0.00030 0.00317
Cl7 0.00073 -0.00039 0.00011
Cl8 -0.00090 0.00085 0.00046
Cl9 -0.00107 0.00023 0.00075
Cl10 0.00079 -0.00066 0.00010
Cl11 0.01398 0.00374 -0.00162
Cl12 0.00092 -0.00014 -0.00064
Cl13 -0.00007 -0.00123 0.00289
Cl14 0.00038 -0.00100 0.00050
Cl15 0.00257 0.00282 0.00274
Cl16 -0.00073 0.00080 0.00007
Cl17 -0.00089 -0.00034 0.00058
Cl18 0.00101 -0.00014 -0.00006
Cl19 -0.00007 0.00078 0.00017
Cl20 0.00346 0.00424 0.00175
Cl21 -0.00015 0.00074 0.00023
Cl22 -0.00078 0.00045 0.00103
Cl23 0.00047 0.00002 -0.00021
Cl24 -0.00111 0.00100 0.00061
Cl25 -0.00091 0.00047 0.00021
Cl26 0.00065 -0.00107 0.00002
Cl27 -0.00092 0.00073 0.00068
Cl28 -0.08831 0.00821 -0.01211
Cl29 0.00106 0.00014 -0.00141
Cl30 0.00081 -0.00047 -0.00009
Cl31 0.00026 0.00071 -0.00124
Cl32 -0.00127 -0.00203 -0.00237
V1 0.04550 -0.00047 0.01694
V2 -0.00065 0.00069 -0.00278
V3 -0.00075 -0.00181 0.00046
V4 0.00070 0.00056 -0.00026
Mn1 -0.00036 -0.00176 0.00004
Mn2 -0.00096 -0.00178 0.00097
Mn3 0.01020 0.00317 -0.01328
Mn4 0.00478 -0.01182 -0.00064
Fe1 0.00130 -0.00088 -0.00161
Fe2 0.00012 0.00034 -0.00080
Fe3 -0.00008 -0.00018 -0.00003
Fe4 0.00111 -0.00003 -0.00075

Cl28 moved by -0.01500 -0.00003 -0.00001
Cl1 -0.00086 0.00021 -0.00020
Cl2 0.00057 -0.00110 -0.00374
Cl3 -0.00525 0.01127 -0.00350
Cl4 0.00057 -0.00385 0.00080
Cl5 -0.00080 0.00047 0.00007
Cl6 -0.00219 -0.00059 0.00107
Cl7 0.00059 -0.00033 -0.00091
Cl8 -0.00066 0.00079 0.00042
Cl9 -0.00086 0.00063 0.00008
Cl10 0.00050 -0.00013 -0.00089
Cl11 -0.01550 -0.00380 0.00332
Cl12 0.00004 -0.00085 -0.00047
Cl13 0.00201 0.00167 -0.00746
Cl14 -0.00025 -0.00117 0.00037
Cl15 -0.00094 -0.00381 -0.00388
Cl16 -0.00082 -0.00004 0.00045
Cl17 -0.00099 -0.00034 0.00023
Cl18 0.00076 -0.00095 -0.00039
Cl19 -0.00143 0.00208 -0.00007
Cl20 -0.00090 -0.00495 -0.00411
Cl21 -0.00026 0.00063 -0.00066
Cl22 0.00012 0.00028 0.00139
Cl23 0.00048 -0.00002 -0.00054
Cl24 -0.00051 0.00059 0.00014
Cl25 -0.00089 0.00006 0.00004
Cl26 0.00069 -0.00130 -0.00004
Cl27 -0.00075 -0.00019 0.00060
Cl28 0.08549 -0.00988 0.00852
Cl29 0.00090 -0.00033 -0.00056
Cl30 0.00079 -0.00029 -0.00020
Cl31 0.00126 -0.00199 0.00053
Cl32 0.00014 0.00261 0.00254
V1 -0.04702 -0.00252 -0.01293
V2 0.00298 0.00070 0.00083
V3 -0.00128 0.00050 0.00032
V4 0.00108 0.00116 0.00057
Mn1 -0.00026 0.00111 0.00033
Mn2 0.00079 0.00298 0.00043
Mn3 -0.01124 -0.00319 0.01333
Mn4 -0.00532 0.01274 0.00198
Fe1 -0.00148 0.00095 0.00194
Fe2 0.00001 -0.00056 0.00090
Fe3 -0.00014 0.00047 0.00032
Fe4 0.00083 0.00030 -0.00095

Cl28 moved by -0.00151 0.01492 0.00000
Cl1 -0.00079 0.00006 0.00058
Cl2 0.00010 -0.00303 -0.00255
Cl3 -0.01340 0.00494 -0.00601
Cl4 0.00261 0.00633 -0.00355
Cl5 -0.00076 0.00059 0.00012
Cl6 0.00024 -0.00207 0.00187
Cl7 0.00066 -0.00060 -0.00014
Cl8 -0.00059 0.00095 0.00002
Cl9 -0.00085 0.00016 0.00037
Cl10 0.00070 -0.00069 -0.00025
Cl11 0.00165 -0.00122 0.00085
Cl12 0.00078 0.00043 -0.00042
Cl13 0.00070 -0.00002 -0.00175
Cl14 0.00012 -0.00114 0.00040
Cl15 0.00384 0.00195 0.00365
Cl16 -0.00039 0.00094 0.00024
Cl17 -0.00084 -0.00022 0.00004
Cl18 0.00119 0.00072 -0.00011
Cl19 -0.00117 0.00498 0.00094
Cl20 0.00758 0.00386 0.00355
Cl21 -0.00024 0.00070 -0.00026
Cl22 -0.00044 0.00055 0.00093
Cl23 0.00039 0.00011 -0.00074
Cl24 -0.00080 0.00110 0.00061
Cl25 -0.00088 0.00055 -0.00004
Cl26 0.00070 -0.00092 -0.00012
Cl27 -0.00046 0.00183 0.00090
Cl28 0.01769 -0.07485 -0.00404
Cl29 0.00107 0.00041 -0.00142
Cl30 0.00079 -0.00029 -0.00010
Cl31 0.00326 0.00459 -0.00411
Cl32 -0.00250 0.00122 0.00746
V1 -0.01055 0.01673 -0.00453
V2 0.00065 0.00087 -0.00132
V3 -0.00099 -0.00564 -0.00008
V4 0.00080 0.00057 0.00056
Mn1 -0.00096 -0.00221 -0.00049
Mn2 -0.00164 -0.00142 0.00083
Mn3 -0.00154 0.00327 0.00372
Mn4 -0.00452 0.03474 0.00477
Fe1 -0.00119 0.00237 -0.00202
Fe2 -0.00006 0.00018 -0.00007
Fe3 -0.00098 -0.00088 0.00218
Fe4 0.00097 -0.00050 -0.00048

Cl28 moved by 0.00151 -0.01492 0.00000
Cl1 -0.00108 0.00034 -0.00001
Cl2 0.00184 0.00170 0.00194
Cl3 0.01276 -0.00134 0.00577
Cl4 -0.00063 -0.00764 0.00256
Cl5 -0.00080 0.00036 0.00010
Cl6 0.00148 0.00175 0.00249
Cl7 0.00066 -0.00012 -0.00068
Cl8 -0.00096 0.00069 0.00085
Cl9 -0.00109 0.00071 0.00046
Cl10 0.00057 -0.00009 -0.00057
Cl11 -0.00349 0.00093 0.00113
Cl12 0.00017 -0.00143 -0.00069
Cl13 0.00128 0.00060 -0.00319
Cl14 -0.00002 -0.00104 0.00047
Cl15 -0.00228 -0.00292 -0.00482
Cl16 -0.00116 -0.00019 0.00029
Cl17 -0.00104 -0.00046 0.00076
Cl18 0.00059 -0.00181 -0.00033
Cl19 -0.00039 -0.00204 -0.00084
Cl20 -0.00488 -0.00451 -0.00587
Cl21 -0.00018 0.00067 -0.00017
Cl22 -0.00021 0.00017 0.00149
Cl23 0.00055 -0.00010 -0.00001
Cl24 -0.00083 0.00048 0.00015
Cl25 -0.00092 -0.00003 0.00028
Cl26 0.00065 -0.00145 0.00010
Cl27 -0.00121 -0.00129 0.00038
Cl28 -0.01806 0.07647 0.00233
Cl29 0.00090 -0.00060 -0.00053
Cl30 0.00080 -0.00046 -0.00019
Cl31 -0.00164 -0.00575 0.00332
Cl32 0.00145 -0.00066 -0.00744
V1 0.00587 -0.02007 0.00668
V2 0.00193 0.00055 -0.00061
V3 -0.00105 0.00437 0.00085
V4 0.00098 0.00116 -0.00024
Mn1 0.00034 0.00157 0.00086
Mn2 0.00146 0.00273 0.00059
Mn3 0.00031 -0.00347 -0.00315
Mn4 0.00436 -0.03701 -0.00401
Fe1 0.00104 -0.00229 0.00239
Fe2 0.00020 -0.00043 0.00020
Fe3 0.00074 0.00118 -0.00187
Fe4 0.00096 0.00077 -0.00122

Cl28 moved by -0.00329 -0.00206 0.01449
Cl1 -0.00064 0.00014 0.00157
Cl2 0.00495 0.00129 0.00716
Cl3 0.00253 -0.00104 -0.00180
Cl4 0.00039 -0.00520 0.00026
Cl5 -0.00057 0.00061 0.00044
Cl6 0.00199 -0.00019 0.00475
Cl7 0.00099 -0.00028 0.00095
Cl8 -0.00131 -0.00038 0.00110
Cl9 -0.00121 -0.00028 0.00115
Cl10 0.00024 -0.00119 0.00097
Cl11 -0.01076 -0.00142 -0.00401
Cl12 0.00029 -0.00057 -0.00140
Cl13 0.00579 -0.00031 0.00406
Cl14 0.00055 -0.00059 0.00101
Cl15 0.00174 0.00094 -0.00090
Cl16 -0.00106 0.00022 -0.00012
Cl17 -0.00081 -0.00052 0.00139
Cl18 0.00075 -0.00082 -0.00015
Cl19 -0.00084 0.00127 -0.00033
Cl20 0.00388 0.00328 -0.00173
Cl21 0.00058 0.00108 0.00062
Cl22 -0.00037 0.00028 0.00152
Cl23 0.00062 -0.00013 0.00062
Cl24 -0.00050 0.00157 0.00041
Cl25 -0.00102 0.00030 0.00054
Cl26 0.00052 -0.00116 0.00038
Cl27 -0.00085 0.00010 -0.00033
Cl28 0.00728 0.00318 -0.05967
Cl29 0.00113 -0.00031 -0.00065
Cl30 0.00105 -0.00032 0.00018
Cl31 -0.00127 -0.00629 0.00123
Cl32 -0.00219 0.00735 0.00626
V1 -0.00045 -0.00549 0.01834
V2 -0.00068 0.00138 -0.00535
V3 -0.00148 0.00127 0.00170
V4 0.00042 0.00051 -0.00198
Mn1 -0.00009 -0.00062 0.00147
Mn2 0.00023 0.00130 0.00381
Mn3 -0.00816 -0.00204 0.01836
Mn4 -0.00043 0.00428 0.00674
Fe1 -0.00215 -0.00309 -0.00228
Fe2 -0.00018 0.00067 -0.00263
Fe3 0.00027 0.00122 -0.00167
Fe4 0.00077 0.00000 -0.00199

Cl28 moved by 0.00329 0.00206 -0.01449
Cl1 -0.00122 0.00026 -0.00100
Cl2 -0.00311 -0.00265 -0.00799
Cl3 -0.00353 0.00479 0.00139
Cl4 0.00163 0.00398 -0.00133
Cl5 -0.00099 0.00033 -0.00022
Cl6 -0.00031 -0.00013 -0.00032
Cl7 0.00032 -0.00044 -0.00177
Cl8 -0.00025 0.00202 -0.00021
Cl9 -0.00073 0.00113 -0.00032
Cl10 0.00102 0.00040 -0.00178
Cl11 0.00912 0.00118 0.00603
Cl12 0.00067 -0.00042 0.00029
Cl13 -0.00366 0.00085 -0.00880
Cl14 -0.00045 -0.00158 -0.00013
Cl15 -0.00012 -0.00188 -0.00017
Cl16 -0.00050 0.00054 0.00065
Cl17 -0.00107 -0.00017 -0.00059
Cl18 0.00104 -0.00027 -0.00029
Cl19 -0.00068 0.00157 0.00041
Cl20 -0.00132 -0.00403 -0.00073
Cl21 -0.00098 0.00029 -0.00103
Cl22 -0.00028 0.00045 0.00089
Cl23 0.00032 0.00015 -0.00137
Cl24 -0.00114 0.00000 0.00035
Cl25 -0.00077 0.00022 -0.00030
Cl26 0.00082 -0.00120 -0.00041
Cl27 -0.00082 0.00044 0.00162
Cl28 -0.00859 -0.00524 0.05934
Cl29 0.00084 0.00012 -0.00131
Cl30 0.00054 -0.00043 -0.00048
Cl31 0.00285 0.00514 -0.00194
Cl32 0.00114 -0.00695 -0.00624
V1 -0.00386 0.00217 -0.01596
V2 0.00322 0.00004 0.00339
V3 -0.00055 -0.00257 -0.00092
V4 0.00135 0.00121 0.00230
Mn1 -0.00052 -0.00003 -0.00111
Mn2 -0.00041 -0.00002 -0.00241
Mn3 0.00798 0.00231 -0.01976
Mn4 -0.00002 -0.00323 -0.00542
Fe1 0.00203 0.00322 0.00263
Fe2 0.00032 -0.00090 0.00277
Fe3 -0.00050 -0.00095 0.00196
Fe4 0.00117 0.00027 0.00031

Cl29 moved by 0.01500 0.00003 0.00001
Cl1 -0.00074 0.00048 0.00067
Cl2 0.00098 -0.00054 -0.00019
Cl3 -0.00053 0.00213 -0.00010
Cl4 0.00026 0.00108 -0.00059
Cl5 0.00371 0.00169 0.00026
Cl6 0.00082 -0.00008 0.00212
Cl7 0.00073 -0.00032 -0.00026
Cl8 -0.00078 0.00086 0.00051
Cl9 -0.00009 -0.00093 -0.00065
Cl10 0.00095 0.00005 -0.00068
Cl11 -0.00088 -0.00003 0.00120
Cl12 -0.00022 -0.00082 0.00401
Cl13 0.00115 0.00032 -0.00272
Cl14 -0.00039 -0.00035 -0.00007
Cl15 0.00063 -0.00049 -0.00041
Cl16 -0.00089 0.00042 0.00052
Cl17 -0.00104 -0.00025 0.00059
Cl18 0.00102 -0.00052 0.00005
Cl19 -0.00084 -0.00115 -0.00194
Cl20 0.00147 0.00112 -0.00069
Cl21 -0.00053 0.00055 -0.00029
Cl22 0.01948 0.00353 -0.00877
Cl23 0.00044 -0.00013 -0.00021
Cl24 -0.00095 0.00089 0.00048
Cl25 0.00219 -0.00623 0.00297
Cl26 -0.00143 -0.00208 0.00218
Cl27 -0.00240 0.00101 -0.00253
Cl28 0.00005 -0.00065 -0.00091
Cl29 -0.11012 -0.01030 0.01995
Cl30 0.00360 0.00479 0.00327
Cl31 0.00086 -0.00059 -0.00006
Cl32 -0.00050 0.00041 0.00019
V1 -0.00208 -0.00272 0.00119
V2 0.00155 0.00080 -0.00055
V3 0.03830 0.00939 -0.03764
V4 0.00260 0.00108 -0.00025
Mn1 0.00086 0.00008 -0.00073
Mn2 0.00032 -0.00020 -0.00050
Mn3 -0.00068 -0.00024 -0.00005
Mn4 -0.00026 -0.00020 0.00008
Fe1 -0.00006 -0.00022 -0.00035
Fe2 -0.00149 -0.00213 0.00023
Fe3 -0.00009 0.00006 -0.00029
Fe4 0.04499 0.00040 0.02096

Cl29 moved by -0.01500 -0.00003 -0.00001
Cl1 -0.00112 -0.00008 -0.00009
Cl2 0.00094 -0.00080 -0.00044
Cl3 -0.00040 0.00158 -0.00025
Cl4 0.00172 -0.00235 -0.00037
Cl5 -0.00529 -0.00072 0.00001
Cl6 0.00094 -0.00024 0.00229
Cl7 0.00059 -0.00040 -0.00055
Cl8 -0.00077 0.00079 0.00036
Cl9 -0.00186 0.00182 0.00149
Cl10 0.00031 -0.00083 -0.00013
Cl11 -0.00085 -0.00021 0.00078
Cl12 0.00123 -0.00017 -0.00513
Cl13 0.00085 0.00024 -0.00222
Cl14 0.00051 -0.00183 0.00095
Cl15 0.00097 -0.00046 -0.00069
Cl16 -0.00066 0.00033 0.00002
Cl17 -0.00084 -0.00043 0.00023
Cl18 0.00076 -0.00057 -0.00049
Cl19 -0.00072 0.00398 0.00210
Cl20 0.00109 -0.00189 -0.00177
Cl21 0.00012 0.00082 -0.00013
Cl22 -0.01967 -0.00267 0.01082
Cl23 0.00051 0.00014 -0.00054
Cl24 -0.00069 0.00069 0.00028
Cl25 -0.00393 0.00663 -0.00268
Cl26 0.00276 -0.00028 -0.00227
Cl27 0.00069 -0.00049 0.00377
Cl28 -0.00011 -0.00084 -0.00129
Cl29 0.10865 0.00977 -0.02250
Cl30 -0.00201 -0.00547 -0.00353
Cl31 0.00070 -0.00066 -0.00062
Cl32 -0.00059 0.00015 -0.00008
V1 -0.00247 -0.00067 0.00106
V2 0.00103 0.00062 -0.00140
V3 -0.04001 -0.01033 0.03710
V4 -0.00084 0.00064 0.00055
Mn1 -0.00146 -0.00072 0.00107
Mn2 -0.00051 0.00147 0.00190
Mn3 -0.00051 0.00005 0.00058
Mn4 -0.00016 0.00111 0.00119
Fe1 -0.00008 0.00032 0.00069
Fe2 0.00164 0.00187 -0.00012
Fe3 -0.00014 0.00021 0.00056
Fe4 -0.04034 -0.00014 -0.02052

Cl29 moved by -0.00151 0.01492 0.00000
Cl1 -0.00071 0.00019 0.00027
Cl2 0.00095 -0.00057 -0.00037
Cl3 -0.00007 0.00228 -0.00001
Cl4 0.00483 0.00776 -0.00928
Cl5 -0.00143 0.00005 -0.00013
Cl6 0.00092 -0.00015 0.00233
Cl7 0.00063 -0.00039 -0.00044
Cl8 -0.00075 0.00100 0.00034
Cl9 -0.00204 0.00283 0.00108
Cl10 0.00078 -0.00007 -0.00033
Cl11 -0.00084 0.00003 0.00092
Cl12 -0.00039 -0.00094 -0.00163
Cl13 0.00101 0.00024 -0.00215
Cl14 0.00036 0.00015 -0.00003
Cl15 0.00070 -0.00042 -0.00109
Cl16 -0.00070 0.00022 0.00016
Cl17 -0.00095 -0.00029 -0.00013
Cl18 0.00080 -0.00079 -0.00050
Cl19 -0.00323 0.00405 0.00638
Cl20 0.00159 0.00024 -0.00077
Cl21 0.00004 0.00100 -0.00005
Cl22 0.00025 -0.00240 0.00259
Cl23 0.00053 0.00020 -0.00077
Cl24 -0.00077 0.00068 0.00019
Cl25 -0.00587 0.00632 -0.00380
Cl26 0.00019 -0.00109 -0.00329
Cl27 -0.00009 0.00061 0.00021
Cl28 0.00020 -0.00022 -0.00121
Cl29 0.00224 -0.03395 0.01184
Cl30 0.00535 0.00222 0.00334
Cl31 0.00071 -0.00059 -0.00050
Cl32 -0.00055 0.00039 -0.00015
V1 -0.00230 -0.00240 0.00069
V2 0.00082 -0.00002 -0.00130
V3 0.00231 0.00695 -0.00730
V4 -0.00037 -0.00024 0.00183
Mn1 -0.00025 -0.00004 0.00098
Mn2 -0.00089 0.00110 0.00058
Mn3 -0.00066 -0.00036 0.00049
Mn4 -0.00104 0.00009 0.00218
Fe1 -0.00014 0.00003 0.00067
Fe2 -0.00100 0.00081 -0.00025
Fe3 -0.00014 0.00009 0.00077
Fe4 -0.00006 0.00538 -0.00236

Cl29 moved by 0.00151 -0.01492 0.00000
Cl1 -0.00115 0.00021 0.00030
Cl2 0.00097 -0.00077 -0.00027
Cl3 -0.00085 0.00144 -0.00034
Cl4 -0.00268 -0.00871 0.00800
Cl5 -0.00014 0.00089 0.00033
Cl6 0.00084 -0.00017 0.00209
Cl7 0.00069 -0.00033 -0.00038
Cl8 -0.00079 0.00065 0.00053
Cl9 0.00004 -0.00187 -0.00021
Cl10 0.00049 -0.00071 -0.00048
Cl11 -0.00090 -0.00027 0.00106
Cl12 0.00139 -0.00006 0.00054
Cl13 0.00099 0.00032 -0.00277
Cl14 -0.00026 -0.00236 0.00094
Cl15 0.00090 -0.00054 -0.00003
Cl16 -0.00086 0.00054 0.00038
Cl17 -0.00093 -0.00039 0.00094
Cl18 0.00098 -0.00030 0.00006
Cl19 0.00174 -0.00129 -0.00642
Cl20 0.00095 -0.00099 -0.00169
Cl21 -0.00046 0.00037 -0.00037
Cl22 -0.00105 0.00312 -0.00017
Cl23 0.00041 -0.00019 0.00002
Cl24 -0.00087 0.00089 0.00057
Cl25 0.00423 -0.00594 0.00415
Cl26 0.00117 -0.00125 0.00324
Cl27 -0.00160 -0.00009 0.00112
Cl28 -0.00025 -0.00125 -0.00099
Cl29 0.00013 0.03380 -0.01393
Cl30 -0.00367 -0.00293 -0.00357
Cl31 0.00085 -0.00066 -0.00019
Cl32 -0.00054 0.00017 0.00025
V1 -0.00224 -0.00100 0.00154
V2 0.00176 0.00145 -0.00065
V3 -0.00461 -0.00843 0.00841
V4 0.00216 0.00196 -0.00153
Mn1 -0.00036 -0.00059 -0.00064
Mn2 0.00073 0.00016 0.00083
Mn3 -0.00052 0.00017 0.00006
Mn4 0.00060 0.00082 -0.00087
Fe1 0.00001 0.00007 -0.00030
Fe2 0.00113 -0.00103 0.00038
Fe3 -0.00009 0.00018 -0.00049
Fe4 0.00165 -0.00510 0.00055

Cl29 moved by -0.00329 -0.00206 0.01449
Cl1 -0.00058 0.00015 0.00196
Cl2 0.00119 -0.00038 0.00030
Cl3 -0.00109 0.00082 -0.00068
Cl4 -0.00090 -0.01119 0.00596
Cl5 -0.00061 0.00210 0.00269
Cl6 0.00094 -0.00015 0.00080
Cl7 0.00103 -0.00045 0.00111
Cl8 -0.00089 0.00084 0.00113
Cl9 -0.00101 0.00205 0.00035
Cl10 0.00090 0.00038 -0.00063
Cl11 -0.00049 0.00023 0.00113
Cl12 0.00473 0.00034 0.00534
Cl13 0.00088 0.00062 -0.00438
Cl14 -0.00017 -0.00301 0.00102
Cl15 0.00081 -0.00119 0.00094
Cl16 -0.00040 0.00074 0.00183
Cl17 -0.00077 -0.00089 0.00225
Cl18 0.00127 0.00000 0.00109
Cl19 -0.00381 0.00700 0.00950
Cl20 0.00187 0.00066 -0.00217
Cl21 -0.00041 0.00012 -0.00064
Cl22 -0.00969 0.00068 -0.00612
Cl23 0.00069 -0.00040 0.00131
Cl24 -0.00103 0.00028 0.00164
Cl25 0.00179 -0.00452 0.00171
Cl26 0.00392 -0.00685 0.01515
Cl27 -0.00500 -0.00279 0.00719
Cl28 -0.00047 -0.00129 -0.00095
Cl29 0.04527 0.02088 -0.10987
Cl30 0.00513 0.00406 0.00265
Cl31 0.00077 -0.00042 0.00107
Cl32 -0.00028 -0.00009 0.00126
V1 -0.00234 -0.00148 0.00371
V2 0.00161 0.00075 0.00168
V3 -0.03226 -0.01049 0.06380
V4 0.00122 0.00531 -0.00262
Mn1 -0.00086 0.00036 -0.00434
Mn2 -0.00182 -0.00213 -0.00101
Mn3 -0.00078 -0.00031 -0.00109
Mn4 0.00038 0.00323 -0.00179
Fe1 -0.00046 0.00048 -0.00369
Fe2 -0.00196 -0.00258 -0.00254
Fe3 -0.00073 0.00014 -0.00395
Fe4 -0.00562 -0.00161 0.00789

Cl29 moved by 0.00329 0.00206 -0.01449
Cl1 -0.00128 0.00025 -0.00140
Cl2 0.00073 -0.00095 -0.00093
Cl3 0.00019 0.00289 0.00036
Cl4 0.00301 0.01020 -0.00686
Cl5 -0.00104 -0.00116 -0.00242
Cl6 0.00078 -0.00018 0.00362
Cl7 0.00029 -0.00026 -0.00195
Cl8 -0.00065 0.00081 -0.00027
Cl9 -0.00092 -0.00121 0.00046
Cl10 0.00036 -0.00117 -0.00019
Cl11 -0.00125 -0.00047 0.00087
Cl12 -0.00353 -0.00120 -0.00641
Cl13 0.00112 -0.00005 -0.00055
Cl14 0.00027 0.00080 -0.00013
Cl15 0.00074 0.00025 -0.00212
Cl16 -0.00120 0.00003 -0.00128
Cl17 -0.00111 0.00020 -0.00146
Cl18 0.00053 -0.00110 -0.00151
Cl19 0.00224 -0.00481 -0.00941
Cl20 0.00070 -0.00131 -0.00029
Cl21 0.00000 0.00124 0.00022
Cl22 0.00862 0.00007 0.00817
Cl23 0.00025 0.00041 -0.00207
Cl24 -0.00061 0.00131 -0.00090
Cl25 -0.00359 0.00511 -0.00154
Cl26 -0.00240 0.00436 -0.01473
Cl27 0.00326 0.00349 -0.00632
Cl28 0.00044 -0.00017 -0.00124
Cl29 -0.04671 -0.02232 0.11350
Cl30 -0.00354 -0.00486 -0.00302
Cl31 0.00081 -0.00082 -0.00174
Cl32 -0.00081 0.00067 -0.00118
V1 -0.00219 -0.00195 -0.00150
V2 0.00098 0.00070 -0.00365
V3 0.03366 0.01094 -0.06862
V4 0.00054 -0.00357 0.00299
Mn1 0.00043 -0.00095 0.00463
Mn2 0.00178 0.00325 0.00236
Mn3 -0.00041 0.00010 0.00163
Mn4 -0.00089 -0.00249 0.00306
Fe1 0.00033 -0.00041 0.00410
Fe2 0.00211 0.00236 0.00273
Fe3 0.00051 0.00015 0.00424
Fe4 0.00741 0.00181 -0.00923

Cl30 moved by 0.01500 0.00003 0.00001
Cl1 0.00342 -0.00005 0.00216
Cl2 0.00109 -0.00038 0.00000
Cl3 -0.00058 0.00178 -0.00007
Cl4 0.00096 -0.00092 0.00146
Cl5 0.00872 -0.01565 0.00257
Cl6 0.00089 0.00020 0.00160
Cl7 0.00102 -0.00111 0.00659
Cl8 -0.00080 0.00123 0.00057
Cl9 0.01278 0.00468 -0.00360
Cl10 0.00280 0.00628 0.00075
Cl11 -0.00086 -0.00001 0.00120
Cl12 0.00073 -0.00044 -0.00002
Cl13 0.00063 0.00059 -0.00275
Cl14 0.00049 -0.00043 0.00050
Cl15 0.00089 -0.00077 0.00016
Cl16 -0.00076 0.00041 0.00048
Cl17 -0.00121 -0.00008 0.00018
Cl18 0.00085 -0.00061 -0.00016
Cl19 -0.00085 0.00174 0.00062
Cl20 0.00126 -0.00004 -0.00111
Cl21 0.00029 0.00092 0.00002
Cl22 -0.00044 -0.00158 -0.00134
Cl23 0.00058 0.00021 -0.00078
Cl24 -0.00090 0.00028 0.00070
Cl25 -0.00078 0.00148 -0.00004
Cl26 0.00112 0.00480 -0.00196
Cl27 -0.00106 0.00010 0.00123
Cl28 -0.00002 -0.00075 -0.00083
Cl29 0.00379 0.00468 0.00480
Cl30 -0.09479 0.01711 -0.03076
Cl31 0.00080 -0.00050 -0.00012
Cl32 -0.00050 0.00027 0.00084
V1 -0.00195 -0.00194 0.00087
V2 0.00088 -0.00187 0.00062
V3 0.00026 -0.00069 -0.00275
V4 0.00082 -0.00128 0.00011
Mn1 -0.00018 0.00009 -0.00066
Mn2 -0.00027 0.00024 0.00011
Mn3 -0.00078 -0.00051 -0.00033
Mn4 0.00017 0.00097 -0.00061
Fe1 -0.00034 0.00052 -0.00236
Fe2 0.04967 0.00018 0.02356
Fe3 0.00003 -0.00029 0.00006
Fe4 0.01211 -0.01889 -0.00156

Cl30 moved by -0.01500 -0.00003 -0.00001
Cl1 -0.00529 0.00044 -0.00149
Cl2 0.00083 -0.00095 -0.00063
Cl3 -0.00034 0.00195 -0.00028
Cl4 0.00107 -0.00029 -0.00252
Cl5 -0.01013 0.01626 -0.00228
Cl6 0.00086 -0.00052 0.00281
Cl7 0.00025 0.00039 -0.00739
Cl8 -0.00075 0.00043 0.00030
Cl9 -0.01449 -0.00366 0.00428
Cl10 -0.00151 -0.00698 -0.00155
Cl11 -0.00088 -0.00024 0.00078
Cl12 0.00022 -0.00056 -0.00108
Cl13 0.00136 -0.00003 -0.00217
Cl14 -0.00037 -0.00173 0.00038
Cl15 0.00071 -0.00019 -0.00126
Cl16 -0.00080 0.00035 0.00004
Cl17 -0.00067 -0.00059 0.00062
Cl18 0.00093 -0.00049 -0.00028
Cl19 -0.00067 0.00111 -0.00054
Cl20 0.00130 -0.00069 -0.00133
Cl21 -0.00070 0.00047 -0.00043
Cl22 -0.00023 0.00234 0.00381
Cl23 0.00037 -0.00020 0.00002
Cl24 -0.00074 0.00129 0.00006
Cl25 -0.00101 -0.00092 0.00027
Cl26 0.00027 -0.00713 0.00190
Cl27 -0.00062 0.00040 0.00006
Cl28 -0.00004 -0.00073 -0.00136
Cl29 -0.00182 -0.00496 -0.00683
Cl30 0.09279 -0.01810 0.02814
Cl31 0.00076 -0.00076 -0.00057
Cl32 -0.00059 0.00029 -0.00073
V1 -0.00258 -0.00146 0.00135
V2 0.00171 0.00326 -0.00257
V3 -0.00233 -0.00058 0.00350
V4 0.00095 0.00297 0.00022
Mn1 -0.00043 -0.00072 0.00101
Mn2 0.00010 0.00104 0.00129
Mn3 -0.00040 0.00032 0.00086
Mn4 -0.00060 -0.00006 0.00190
Fe1 0.00021 -0.00040 0.00268
Fe2 -0.04604 -0.00008 -0.02114
Fe3 -0.00026 0.00056 0.00023
Fe4 -0.01041 0.01917 -0.00008

Cl30 moved by -0.00151 0.01492 0.00000
Cl1 -0.00027 -0.00015 0.00210
Cl2 0.00111 -0.00033 0.00000
Cl3 -0.00051 0.00185 -0.00030
Cl4 0.00097 -0.00188 -0.00129
Cl5 -0.01730 0.00798 -0.00598
Cl6 0.00130 0.00002 0.00156
Cl7 0.00111 -0.00153 0.00042
Cl8 -0.00084 0.00153 0.00047
Cl9 0.00176 0.00111 -0.00075
Cl10 0.00745 0.00765 0.00156
Cl11 -0.00074 0.00021 0.00101
Cl12 0.00051 -0.00060 0.00007
Cl13 0.00171 0.00177 -0.00420
Cl14 0.00065 0.00053 0.00068
Cl15 0.00079 -0.00096 -0.00001
Cl16 -0.00076 0.00048 0.00038
Cl17 -0.00111 0.00001 -0.00031
Cl18 0.00080 -0.00059 -0.00026
Cl19 -0.00047 0.00186 0.00038
Cl20 0.00123 0.00058 -0.00122
Cl21 -0.00002 0.00380 0.00031
Cl22 -0.00300 0.00334 0.00995
Cl23 0.00070 0.00052 -0.00127
Cl24 -0.00067 -0.00029 0.00048
Cl25 -0.00065 0.00504 -0.00083
Cl26 0.00450 0.01004 -0.00561
Cl27 -0.00078 -0.00036 0.00131
Cl28 -0.00012 -0.00066 -0.00108
Cl29 0.00575 0.00249 0.00459
Cl30 0.02765 -0.09560 -0.00423
Cl31 0.00081 -0.00032 -0.00026
Cl32 -0.00032 0.00021 0.00061
V1 -0.00265 -0.00290 0.00243
V2 -0.00087 -0.00294 0.00202
V3 -0.00186 0.00124 -0.00245
V4 -0.00020 -0.00433 0.00138
Mn1 -0.00021 0.00028 -0.00036
Mn2 -0.00041 0.00006 0.00018
Mn3 -0.00088 -0.00065 -0.00013
Mn4 -0.00025 0.00110 0.00040
Fe1 -0.00070 0.00114 -0.00220
Fe2 -0.01674 0.01068 -0.00729
Fe3 0.00001 -0.00090 0.00069
Fe4 -0.00650 0.04948 0.00707

Cl30 moved by 0.00151 -0.01492 0.00000
Cl1 -0.00160 0.00056 -0.00157
Cl2 0.00081 -0.00102 -0.00064
Cl3 -0.00041 0.00188 -0.00005
Cl4 0.00105 0.00069 0.00024
Cl5 0.01611 -0.00717 0.00633
Cl6 0.00045 -0.00035 0.00286
Cl7 0.00014 0.00083 -0.00136
Cl8 -0.00070 0.00012 0.00040
Cl9 -0.00379 -0.00032 0.00161
Cl10 -0.00603 -0.00832 -0.00228
Cl11 -0.00100 -0.00046 0.00097
Cl12 0.00045 -0.00039 -0.00119
Cl13 0.00032 -0.00116 -0.00076
Cl14 -0.00055 -0.00271 0.00019
Cl15 0.00081 0.00002 -0.00112
Cl16 -0.00080 0.00028 0.00014
Cl17 -0.00076 -0.00069 0.00113
Cl18 0.00098 -0.00050 -0.00018
Cl19 -0.00105 0.00098 -0.00030
Cl20 0.00133 -0.00133 -0.00122
Cl21 -0.00043 -0.00237 -0.00072
Cl22 0.00240 -0.00264 -0.00768
Cl23 0.00024 -0.00052 0.00053
Cl24 -0.00096 0.00188 0.00028
Cl25 -0.00115 -0.00459 0.00109
Cl26 -0.00328 -0.01267 0.00575
Cl27 -0.00090 0.00088 -0.00004
Cl28 0.00006 -0.00082 -0.00113
Cl29 -0.00387 -0.00272 -0.00663
Cl30 -0.02661 0.09973 0.00508
Cl31 0.00075 -0.00094 -0.00043
Cl32 -0.00077 0.00034 -0.00052
V1 -0.00189 -0.00049 -0.00018
V2 0.00344 0.00442 -0.00398
V3 -0.00016 -0.00252 0.00324
V4 0.00198 0.00607 -0.00109
Mn1 -0.00040 -0.00093 0.00074
Mn2 0.00024 0.00123 0.00124
Mn3 -0.00029 0.00047 0.00068
Mn4 -0.00018 -0.00019 0.00092
Fe1 0.00059 -0.00106 0.00263
Fe2 0.01678 -0.01074 0.00735
Fe3 -0.00025 0.00119 -0.00041
Fe4 0.00888 -0.05395 -0.00990

Cl30 moved by -0.00329 -0.00206 0.01449
Cl1 -0.00220 0.00004 0.00239
Cl2 0.00117 -0.00014 -0.00002
Cl3 -0.00041 0.00187 -0.00011
Cl4 0.00159 -0.00116 0.00201
Cl5 0.00165 -0.00259 -0.00257
Cl6 0.00092 -0.00009 0.00202
Cl7 0.00675 -0.00135 0.01152
Cl8 -0.00074 0.00102 0.00044
Cl9 -0.00535 -0.00111 -0.00003
Cl10 0.00213 0.00201 -0.00072
Cl11 -0.00085 -0.00003 0.00125
Cl12 0.00053 -0.00056 -0.00007
Cl13 0.00066 -0.00041 -0.00211
Cl14 0.00006 -0.00116 0.00034
Cl15 0.00093 -0.00084 0.00039
Cl16 -0.00074 0.00036 0.00051
Cl17 -0.00100 -0.00036 0.00027
Cl18 0.00089 -0.00065 -0.00017
Cl19 -0.00055 0.00182 0.00034
Cl20 0.00123 -0.00006 -0.00104
Cl21 -0.00015 0.00066 -0.00036
Cl22 -0.00300 0.00613 0.00866
Cl23 0.00054 0.00001 -0.00050
Cl24 -0.00079 0.00015 0.00052
Cl25 -0.00079 0.00157 -0.00013
Cl26 -0.00034 -0.00772 0.00074
Cl27 -0.00079 -0.00004 0.00124
Cl28 0.00004 -0.00070 -0.00081
Cl29 0.00294 0.00210 0.00101
Cl30 -0.00942 0.00143 -0.04043
Cl31 0.00082 -0.00054 -0.00011
Cl32 -0.00012 0.00033 0.00082
V1 -0.00222 -0.00194 0.00075
V2 0.00074 0.00123 0.00006
V3 -0.00194 -0.00035 -0.00163
V4 0.00012 0.00135 0.00159
Mn1 -0.00030 0.00018 -0.00063
Mn2 -0.00029 0.00040 0.00008
Mn3 -0.00086 -0.00049 -0.00027
Mn4 -0.00018 0.00090 -0.00037
Fe1 -0.00234 0.00039 -0.00154
Fe2 0.01084 -0.00014 0.01169
Fe3 -0.00018 0.00007 -0.00003
Fe4 0.00097 -0.00160 0.00503

Cl30 moved by 0.00329 0.00206 -0.01449
Cl1 0.00025 0.00037 -0.00177
Cl2 0.00075 -0.00119 -0.00062
Cl3 -0.00052 0.00186 -0.00024
Cl4 0.00039 -0.00003 -0.00317
Cl5 -0.00329 0.00363 0.00274
Cl6 0.00083 -0.00023 0.00240
Cl7 -0.00526 0.00061 -0.01201
Cl8 -0.00081 0.00063 0.00043
Cl9 0.00346 0.00197 0.00090
Cl10 -0.00086 -0.00282 -0.00011
Cl11 -0.00089 -0.00022 0.00073
Cl12 0.00042 -0.00043 -0.00104
Cl13 0.00134 0.00100 -0.00283
Cl14 0.00005 -0.00101 0.00054
Cl15 0.00067 -0.00011 -0.00150
Cl16 -0.00082 0.00039 0.00002
Cl17 -0.00087 -0.00032 0.00053
Cl18 0.00089 -0.00044 -0.00027
Cl19 -0.00098 0.00102 -0.00025
Cl20 0.00133 -0.00068 -0.00140
Cl21 -0.00026 0.00072 -0.00006
Cl22 0.00242 -0.00557 -0.00639
Cl23 0.00040 0.00001 -0.00025
Cl24 -0.00085 0.00142 0.00024
Cl25 -0.00101 -0.00103 0.00037
Cl26 0.00166 0.00526 -0.00077
Cl27 -0.00089 0.00055 0.00004
Cl28 -0.00009 -0.00078 -0.00139
Cl29 -0.00097 -0.00230 -0.00294
Cl30 0.01103 -0.00245 0.04017
Cl31 0.00074 -0.00071 -0.00058
Cl32 -0.00096 0.00023 -0.00071
V1 -0.00232 -0.00147 0.00148
V2 0.00184 0.00019 -0.00202
V3 -0.00008 -0.00093 0.00238
V4 0.00165 0.00035 -0.00127
Mn1 -0.00031 -0.00082 0.00100
Mn2 0.00012 0.00089 0.00134
Mn3 -0.00032 0.00029 0.00081
Mn4 -0.00025 0.00001 0.00167
Fe1 0.00217 -0.00030 0.00192
Fe2 -0.01068 0.00000 -0.01177
Fe3 -0.00005 0.00021 0.00032
Fe4 0.00088 0.00221 -0.00668

Cl31 moved by 0.01500 0.00003 0.00001
Cl1 -0.00097 0.00026 0.00059
Cl2 0.00256 0.00347 0.00176
Cl3 -0.00088 0.00184 -0.00034
Cl4 0.00124 -0.00044 -0.00067
Cl5 -0.00077 0.00056 0.00015
Cl6 0.00110 -0.00017 0.00252
Cl7 0.00095 -0.00020 -0.00003
Cl8 0.00032 -0.00480 -0.00527
Cl9 -0.00099 0.00036 0.00046
Cl10 0.00058 -0.00048 -0.00038
Cl11 0.00188 -0.00664 0.00392
Cl12 0.00214 0.00270 0.00121
Cl13 0.00084 0.00021 -0.00267
Cl14 0.00010 -0.00109 0.00055
Cl15 0.00105 -0.00015 -0.00070
Cl16 0.01754 0.00512 -0.00482
Cl17 -0.00070 -0.00027 -0.00062
Cl18 0.00027 0.00339 -0.00160
Cl19 0.00119 0.00109 -0.00112
Cl20 0.00047 -0.00122 0.00030
Cl21 -0.00029 0.00071 -0.00020
Cl22 -0.00033 0.00039 0.00122
Cl23 -0.00085 -0.00068 0.00320
Cl24 -0.00081 0.00153 0.00025
Cl25 -0.00106 0.00028 0.00022
Cl26 0.00063 -0.00117 0.00000
Cl27 0.00007 -0.00086 0.00007
Cl28 -0.00052 0.00169 -0.00302
Cl29 0.00106 -0.00015 -0.00098
Cl30 0.00082 -0.00034 -0.00010
Cl31 -0.06813 0.00466 0.01424
Cl32 -0.00059 0.00069 0.00006
V1 -0.00071 -0.00123 0.00056
V2 0.00164 0.00085 -0.00108
V3 -0.00182 -0.00036 0.00049
V4 0.00234 0.00094 -0.00025
Mn1 -0.00065 -0.00243 0.00003
Mn2 0.02026 0.00032 0.01277
Mn3 0.00290 -0.01106 -0.00145
Mn4 -0.00012 -0.00008 0.00082
Fe1 0.00030 -0.00210 -0.00023
Fe2 0.00001 -0.00008 -0.00027
Fe3 0.01701 0.00493 -0.01875
Fe4 0.00090 -0.00001 -0.00087

Cl31 moved by -0.01500 -0.00003 -0.00001
Cl1 -0.00089 0.00015 -0.00001
Cl2 -0.00063 -0.00485 -0.00241
Cl3 -0.00005 0.00189 0.00000
Cl4 0.00077 -0.00076 -0.00039
Cl5 -0.00078 0.00039 0.00007
Cl6 0.00065 -0.00015 0.00188
Cl7 0.00037 -0.00052 -0.00079
Cl8 -0.00193 0.00642 0.00614
Cl9 -0.00095 0.00049 0.00037
Cl10 0.00069 -0.00031 -0.00043
Cl11 -0.00359 0.00629 -0.00191
Cl12 -0.00118 -0.00367 -0.00230
Cl13 0.00116 0.00035 -0.00225
Cl14 0.00001 -0.00109 0.00032
Cl15 0.00056 -0.00080 -0.00041
Cl16 -0.01874 -0.00423 0.00515
Cl17 -0.00117 -0.00041 0.00143
Cl18 0.00147 -0.00452 0.00116
Cl19 -0.00279 0.00177 0.00124
Cl20 0.00209 0.00050 -0.00278
Cl21 -0.00012 0.00065 -0.00022
Cl22 -0.00032 0.00034 0.00120
Cl23 0.00182 0.00069 -0.00394
Cl24 -0.00082 0.00005 0.00050
Cl25 -0.00074 0.00024 0.00002
Cl26 0.00071 -0.00120 -0.00002
Cl27 -0.00176 0.00140 0.00123
Cl28 0.00048 -0.00316 0.00081
Cl29 0.00091 -0.00004 -0.00097
Cl30 0.00077 -0.00041 -0.00020
Cl31 0.06819 -0.00632 -0.01516
Cl32 -0.00049 -0.00011 0.00005
V1 -0.00383 -0.00218 0.00167
V2 0.00093 0.00058 -0.00089
V3 -0.00020 -0.00092 0.00026
V4 -0.00057 0.00077 0.00057
Mn1 0.00007 0.00177 0.00034
Mn2 -0.01919 0.00100 -0.01029
Mn3 -0.00422 0.01101 0.00202
Mn4 -0.00031 0.00097 0.00048
Fe1 -0.00044 0.00219 0.00059
Fe2 0.00013 -0.00016 0.00040
Fe3 -0.01711 -0.00440 0.01828
Fe4 0.00103 0.00027 -0.00083

Cl31 moved by -0.00151 0.01492 0.00000
Cl1 -0.00085 0.00032 0.00066
Cl2 0.00388 0.00394 0.00252
Cl3 -0.00039 0.00264 -0.00026
Cl4 0.00117 0.00047 -0.00034
Cl5 -0.00067 0.00083 0.00028
Cl6 0.00076 -0.00015 0.00155
Cl7 0.00096 -0.00005 -0.00001
Cl8 -0.00784 0.00143 0.01269
Cl9 -0.00096 0.00052 0.00043
Cl10 0.00058 -0.00037 -0.00042
Cl11 -0.00751 0.00482 -0.00423
Cl12 0.00354 0.00193 0.00183
Cl13 0.00101 0.00039 -0.00318
Cl14 -0.00024 -0.00142 -0.00014
Cl15 0.00110 0.00062 -0.00057
Cl16 0.00168 -0.00081 -0.00002
Cl17 -0.00049 -0.00008 -0.00140
Cl18 0.00666 0.01254 -0.00692
Cl19 -0.00078 0.00098 0.00025
Cl20 0.00115 -0.00148 -0.00230
Cl21 -0.00037 0.00022 -0.00048
Cl22 -0.00017 0.00037 0.00130
Cl23 -0.00015 -0.00011 -0.00360
Cl24 -0.00049 0.00221 0.00029
Cl25 -0.00078 0.00049 -0.00032
Cl26 0.00080 -0.00095 -0.00027
Cl27 -0.00220 0.00351 0.00188
Cl28 0.00134 0.00427 -0.00569
Cl29 0.00101 -0.00005 -0.00076
Cl30 0.00092 -0.00006 0.00001
Cl31 0.01311 -0.07413 -0.00404
Cl32 -0.00021 0.00199 0.00025
V1 -0.00247 -0.00192 0.00450
V2 0.00160 0.00109 -0.00012
V3 -0.00176 -0.00051 -0.00124
V4 0.00108 0.00090 0.00218
Mn1 -0.00250 -0.00226 -0.00034
Mn2 -0.00468 0.00548 -0.00320
Mn3 -0.00362 0.03098 0.00487
Mn4 -0.00067 -0.00247 0.00077
Fe1 -0.00017 -0.00356 -0.00074
Fe2 -0.00019 -0.00065 -0.00051
Fe3 -0.00283 0.00851 0.00562
Fe4 0.00061 -0.00047 -0.00082

Cl31 moved by 0.00151 -0.01492 0.00000
Cl1 -0.00101 0.00008 -0.00009
Cl2 -0.00201 -0.00534 -0.00320
Cl3 -0.00054 0.00108 -0.00009
Cl4 0.00084 -0.00167 -0.00072
Cl5 -0.00088 0.00012 -0.00006
Cl6 0.00100 -0.00017 0.00287
Cl7 0.00035 -0.00067 -0.00081
Cl8 0.00638 0.00024 -0.01198
Cl9 -0.00098 0.00033 0.00039
Cl10 0.00069 -0.00041 -0.00040
Cl11 0.00594 -0.00516 0.00631
Cl12 -0.00253 -0.00291 -0.00290
Cl13 0.00099 0.00018 -0.00174
Cl14 0.00035 -0.00075 0.00101
Cl15 0.00050 -0.00158 -0.00055
Cl16 -0.00336 0.00151 0.00058
Cl17 -0.00140 -0.00060 0.00221
Cl18 -0.00473 -0.01334 0.00625
Cl19 -0.00074 0.00186 -0.00018
Cl20 0.00141 0.00077 -0.00016
Cl21 -0.00004 0.00115 0.00007
Cl22 -0.00048 0.00035 0.00112
Cl23 0.00111 0.00011 0.00289
Cl24 -0.00114 -0.00065 0.00047
Cl25 -0.00102 0.00003 0.00057
Cl26 0.00054 -0.00143 0.00024
Cl27 0.00045 -0.00288 -0.00055
Cl28 -0.00144 -0.00586 0.00359
Cl29 0.00096 -0.00014 -0.00119
Cl30 0.00067 -0.00070 -0.00031
Cl31 -0.01179 0.07554 0.00404
Cl32 -0.00088 -0.00141 -0.00015
V1 -0.00207 -0.00150 -0.00230
V2 0.00098 0.00034 -0.00186
V3 -0.00028 -0.00075 0.00201
V4 0.00070 0.00082 -0.00189
Mn1 0.00188 0.00165 0.00070
Mn2 0.00444 -0.00416 0.00458
Mn3 0.00263 -0.03407 -0.00493
Mn4 0.00024 0.00339 0.00053
Fe1 0.00002 0.00367 0.00111
Fe2 0.00032 0.00042 0.00064
Fe3 0.00256 -0.00824 -0.00529
Fe4 0.00133 0.00074 -0.00088

Cl31 moved by -0.00329 -0.00206 0.01449
Cl1 -0.00075 0.00017 0.00021
Cl2 0.00106 -0.00044 -0.00101
Cl3 -0.00043 0.00114 -0.00036
Cl4 0.00103 -0.00057 -0.00013
Cl5 -0.00058 0.00042 0.00038
Cl6 0.00144 -0.00045 0.00397
Cl7 0.00022 -0.00036 -0.00035
Cl8 -0.00740 0.01315 0.00925
Cl9 -0.00116 0.00040 0.00085
Cl10 0.00037 -0.00027 0.00032
Cl11 0.00199 -0.00448 0.00174
Cl12 0.00281 0.00285 -0.00040
Cl13 0.00118 -0.00021 -0.00102
Cl14 0.00080 -0.00064 0.00176
Cl15 0.00056 -0.00074 -0.00175
Cl16 -0.00915 -0.00103 -0.00351
Cl17 -0.00184 -0.00110 0.00484
Cl18 -0.00278 -0.01277 0.00116
Cl19 -0.00237 0.00312 0.00233
Cl20 0.00226 -0.00436 0.00624
Cl21 0.00056 0.00132 0.00055
Cl22 -0.00033 0.00015 0.00231
Cl23 0.00301 -0.00156 0.00967
Cl24 -0.00093 0.00008 0.00001
Cl25 -0.00125 -0.00061 0.00174
Cl26 0.00034 -0.00202 0.00084
Cl27 -0.00147 0.00111 0.00011
Cl28 -0.00095 -0.00573 0.00085
Cl29 0.00123 -0.00021 0.00044
Cl30 0.00099 -0.00032 0.00011
Cl31 0.02826 0.00550 -0.07083
Cl32 -0.00062 0.00013 -0.00098
V1 -0.00306 0.00205 -0.00147
V2 0.00066 0.00044 -0.00436
V3 -0.00156 -0.00209 -0.00158
V4 0.00019 0.00173 -0.00532
Mn1 0.00130 0.00078 0.00395
Mn2 -0.00106 -0.00110 0.00482
Mn3 -0.00169 0.00723 0.00753
Mn4 -0.00014 0.00181 0.00222
Fe1 0.00016 0.00077 0.00169
Fe2 0.00011 -0.00030 -0.00094
Fe3 -0.01174 -0.00411 0.02758
Fe4 0.00072 0.00112 -0.00348

Cl31 moved by 0.00329 0.00206 -0.01449
Cl1 -0.00111 0.00023 0.00038
Cl2 0.00089 -0.00084 0.00041
Cl3 -0.00050 0.00260 0.00001
Cl4 0.00098 -0.00063 -0.00092
Cl5 -0.00097 0.00053 -0.00016
Cl6 0.00031 0.00013 0.00043
Cl7 0.00111 -0.00036 -0.00045
Cl8 0.00598 -0.01180 -0.00851
Cl9 -0.00078 0.00046 -0.00003
Cl10 0.00089 -0.00052 -0.00113
Cl11 -0.00376 0.00429 0.00017
Cl12 -0.00186 -0.00386 -0.00073
Cl13 0.00082 0.00078 -0.00391
Cl14 -0.00069 -0.00154 -0.00090
Cl15 0.00104 -0.00020 0.00063
Cl16 0.00767 0.00177 0.00414
Cl17 -0.00002 0.00042 -0.00410
Cl18 0.00462 0.01189 -0.00162
Cl19 0.00075 -0.00026 -0.00217
Cl20 0.00036 0.00355 -0.00851
Cl21 -0.00098 0.00004 -0.00097
Cl22 -0.00033 0.00058 0.00010
Cl23 -0.00216 0.00161 -0.01071
Cl24 -0.00070 0.00150 0.00075
Cl25 -0.00054 0.00114 -0.00151
Cl26 0.00100 -0.00034 -0.00087
Cl27 -0.00020 -0.00059 0.00117
Cl28 0.00089 0.00418 -0.00305
Cl29 0.00074 0.00002 -0.00240
Cl30 0.00060 -0.00043 -0.00041
Cl31 -0.02871 -0.00758 0.07301
Cl32 -0.00047 0.00045 0.00108
V1 -0.00149 -0.00544 0.00375
V2 0.00193 0.00100 0.00241
V3 -0.00047 0.00080 0.00236
V4 0.00159 -0.00002 0.00568
Mn1 -0.00193 -0.00141 -0.00360
Mn2 0.00113 0.00242 -0.00330
Mn3 0.00050 -0.00733 -0.00693
Mn4 -0.00029 -0.00091 -0.00091
Fe1 -0.00030 -0.00072 -0.00135
Fe2 0.00003 0.00007 0.00106
Fe3 0.01319 0.00517 -0.03019
Fe4 0.00121 -0.00088 0.00180

Cl32 moved by 0.01500 0.00003 0.00001
Cl1 -0.00154 -0.00034 0.00401
Cl2 0.00839 -0.01275 0.00202
Cl3 0.00003 0.00259 0.00299
Cl4 0.00094 -0.00063 -0.00043
Cl5 -0.00064 0.00060 0.00029
Cl6 0.00118 -0.00025 0.00293
Cl7 0.00458 -0.00061 0.00045
Cl8 -0.00037 0.00391 -0.00087
Cl9 -0.00101 0.00017 0.00078
Cl10 0.00041 -0.00069 -0.00004
Cl11 0.00078 0.00298 0.00409
Cl12 0.00053 -0.00011 -0.00077
Cl13 0.00089 0.00040 -0.00221
Cl14 0.00007 -0.00106 0.00045
Cl15 0.01884 0.00380 -0.00449
Cl16 -0.00038 0.00069 0.00017
Cl17 -0.00080 -0.00008 -0.00003
Cl18 0.00145 -0.00105 -0.00027
Cl19 -0.00066 0.00177 0.00020
Cl20 0.00095 -0.00002 -0.00112
Cl21 -0.00021 0.00065 -0.00011
Cl22 -0.00034 0.00039 0.00147
Cl23 0.00009 0.00011 -0.00057
Cl24 0.00220 0.00917 0.00361
Cl25 -0.00092 0.00041 0.00015
Cl26 0.00066 -0.00098 0.00011
Cl27 -0.00126 0.00118 0.00006
Cl28 -0.00073 -0.00280 -0.00328
Cl29 0.00103 -0.00010 -0.00070
Cl30 0.00084 -0.00015 0.00032
Cl31 0.00073 -0.00030 -0.00038
Cl32 -0.07637 0.00891 -0.00436
V1 -0.00133 -0.00304 -0.00047
V2 0.00166 0.00111 -0.00193
V3 -0.00091 -0.00086 -0.00002
V4 0.00099 0.00065 0.00020
Mn1 -0.00091 -0.00246 0.00102
Mn2 -0.00007 -0.00069 0.00074
Mn3 0.00368 -0.01272 -0.00081
Mn4 0.00961 0.00355 -0.01279
Fe1 0.02672 -0.00018 0.01235
Fe2 0.00020 0.00017 -0.00160
Fe3 0.00020 -0.00096 0.00025
Fe4 0.00077 -0.00037 -0.00145

Cl32 moved by -0.01500 -0.00003 -0.00001
Cl1 -0.00029 0.00075 -0.00343
Cl2 -0.00655 0.01167 -0.00269
Cl3 -0.00102 0.00114 -0.00336
Cl4 0.00109 -0.00055 -0.00064
Cl5 -0.00091 0.00034 -0.00008
Cl6 0.00058 -0.00007 0.00148
Cl7 -0.00325 -0.00009 -0.00133
Cl8 -0.00119 -0.00228 0.00176
Cl9 -0.00093 0.00069 0.00003
Cl10 0.00086 -0.00009 -0.00078
Cl11 -0.00253 -0.00319 -0.00208
Cl12 0.00043 -0.00089 -0.00033
Cl13 0.00111 0.00017 -0.00273
Cl14 0.00004 -0.00112 0.00042
Cl15 -0.01757 -0.00489 0.00359
Cl16 -0.00118 0.00006 0.00036
Cl17 -0.00108 -0.00060 0.00083
Cl18 0.00033 -0.00007 -0.00017
Cl19 -0.00085 0.00107 -0.00011
Cl20 0.00160 -0.00073 -0.00132
Cl21 -0.00021 0.00072 -0.00031
Cl22 -0.00031 0.00034 0.00094
Cl23 0.00085 -0.00010 -0.00018
Cl24 -0.00385 -0.00771 -0.00290
Cl25 -0.00088 0.00011 0.00009
Cl26 0.00068 -0.00139 -0.00014
Cl27 -0.00039 -0.00062 0.00122
Cl28 0.00069 0.00129 0.00103
Cl29 0.00094 -0.00009 -0.00127
Cl30 0.00075 -0.00061 -0.00063
Cl31 0.00083 -0.00097 -0.00030
Cl32 0.07768 -0.00808 0.00562
V1 -0.00318 -0.00036 0.00273
V2 0.00093 0.00032 -0.00002
V3 -0.00113 -0.00043 0.00080
V4 0.00078 0.00107 0.00012
Mn1 0.00027 0.00185 -0.00067
Mn2 -0.00010 0.00198 0.00067
Mn3 -0.00472 0.01241 0.00129
Mn4 -0.01007 -0.00278 0.01451
Fe1 -0.02895 0.00020 -0.01356
Fe2 -0.00007 -0.00042 0.00177
Fe3 -0.00043 0.00127 0.00002
Fe4 0.00117 0.00064 -0.00022

Cl32 moved by -0.00151 0.01492 0.00000
Cl1 -0.00137 -0.00041 -0.00041
Cl2 -0.01359 0.00595 -0.00635
Cl3 -0.00138 -0.00035 -0.00226
Cl4 0.00126 -0.00043 -0.00093
Cl5 -0.00073 0.00038 0.00009
Cl6 0.00080 -0.00031 0.00234
Cl7 0.00092 -0.00054 0.00004
Cl8 0.00071 0.00757 -0.00238
Cl9 -0.00096 0.00016 0.00045
Cl10 0.00073 -0.00076 -0.00041
Cl11 0.00214 0.00232 0.00477
Cl12 0.00085 0.00006 -0.00055
Cl13 0.00105 0.00009 -0.00207
Cl14 0.00008 -0.00100 0.00041
Cl15 0.00371 -0.00161 -0.00064
Cl16 -0.00050 0.00139 0.00036
Cl17 -0.00079 0.00016 -0.00001
Cl18 0.00058 0.00275 0.00051
Cl19 -0.00047 0.00253 0.00020
Cl20 0.00133 -0.00018 -0.00091
Cl21 -0.00024 0.00074 -0.00019
Cl22 -0.00044 0.00047 0.00091
Cl23 0.00037 0.00021 -0.00070
Cl24 0.00661 0.00833 0.00562
Cl25 -0.00086 0.00054 -0.00001
Cl26 0.00066 -0.00095 -0.00009
Cl27 0.00147 0.00493 -0.00278
Cl28 -0.00230 0.00017 0.00611
Cl29 0.00110 0.00003 -0.00135
Cl30 0.00078 -0.00047 -0.00016
Cl31 0.00118 0.00107 -0.00016
Cl32 0.01598 -0.07478 -0.00445
V1 -0.00299 0.00049 -0.00076
V2 0.00113 0.00092 -0.00104
V3 -0.00188 -0.00166 0.00231
V4 0.00083 0.00031 0.00060
Mn1 -0.00187 -0.00233 0.00079
Mn2 -0.00069 -0.00123 -0.00001
Mn3 -0.00434 0.03545 0.00519
Mn4 -0.00147 0.00390 0.00409
Fe1 -0.00853 0.01025 -0.00518
Fe2 0.00015 0.00062 -0.00024
Fe3 0.00003 -0.00465 -0.00015
Fe4 0.00090 -0.00016 -0.00062

Cl32 moved by 0.00151 -0.01492 0.00000
Cl1 -0.00048 0.00080 0.00104
Cl2 0.01521 -0.00716 0.00559
Cl3 0.00043 0.00408 0.00188
Cl4 0.00076 -0.00075 -0.00014
Cl5 -0.00082 0.00057 0.00013
Cl6 0.00096 -0.00002 0.00207
Cl7 0.00041 -0.00017 -0.00084
Cl8 -0.00222 -0.00581 0.00319
Cl9 -0.00098 0.00069 0.00038
Cl10 0.00054 -0.00003 -0.00040
Cl11 -0.00383 -0.00254 -0.00275
Cl12 0.00010 -0.00105 -0.00056
Cl13 0.00095 0.00047 -0.00286
Cl14 0.00003 -0.00118 0.00047
Cl15 -0.00197 0.00071 -0.00050
Cl16 -0.00105 -0.00063 0.00017
Cl17 -0.00109 -0.00084 0.00081
Cl18 0.00123 -0.00392 -0.00097
Cl19 -0.00106 0.00031 -0.00012
Cl20 0.00123 -0.00057 -0.00153
Cl21 -0.00018 0.00063 -0.00022
Cl22 -0.00021 0.00026 0.00151
Cl23 0.00057 -0.00020 -0.00005
Cl24 -0.00840 -0.00684 -0.00499
Cl25 -0.00094 -0.00002 0.00025
Cl26 0.00068 -0.00142 0.00007
Cl27 -0.00321 -0.00450 0.00416
Cl28 0.00219 -0.00165 -0.00821
Cl29 0.00086 -0.00022 -0.00060
Cl30 0.00081 -0.00028 -0.00014
Cl31 0.00038 -0.00235 -0.00052
Cl32 -0.01668 0.07242 0.00416
V1 -0.00155 -0.00388 0.00299
V2 0.00145 0.00052 -0.00093
V3 -0.00013 0.00037 -0.00157
V4 0.00095 0.00141 -0.00028
Mn1 0.00126 0.00166 -0.00042
Mn2 0.00052 0.00251 0.00142
Mn3 0.00292 -0.03263 -0.00413
Mn4 0.00109 -0.00298 -0.00283
Fe1 0.00846 -0.01026 0.00557
Fe2 -0.00003 -0.00085 0.00034
Fe3 -0.00025 0.00492 0.00042
Fe4 0.00103 0.00042 -0.00108

Cl32 moved by -0.00329 -0.00206 0.01449
Cl1 0.00393 -0.00067 0.00978
Cl2 0.00502 -0.00511 -0.00218
Cl3 0.00364 0.00320 0.00744
Cl4 0.00040 -0.00186 0.00029
Cl5 -0.00031 0.00114 0.00075
Cl6 0.00086 -0.00019 0.00332
Cl7 0.00065 -0.00079 0.00269
Cl8 -0.00132 -0.00343 0.00106
Cl9 -0.00129 -0.00033 0.00181
Cl10 0.00039 -0.00122 0.00042
Cl11 -0.00010 0.00138 0.00061
Cl12 0.00028 -0.00070 -0.00090
Cl13 0.00123 0.00011 -0.00078
Cl14 0.00028 -0.00098 0.00067
Cl15 -0.00874 -0.00210 -0.00466
Cl16 -0.00101 0.00025 -0.00066
Cl17 -0.00078 -0.00053 0.00065
Cl18 0.00080 -0.00065 -0.00063
Cl19 -0.00091 0.00111 0.00014
Cl20 0.00150 0.00041 -0.00107
Cl21 0.00007 0.00068 0.00017
Cl22 -0.00023 0.00023 0.00231
Cl23 0.00043 -0.00010 -0.00018
Cl24 0.00247 0.00624 -0.00006
Cl25 -0.00101 0.00033 0.00051
Cl26 0.00058 -0.00111 0.00035
Cl27 -0.00289 -0.00535 0.00243
Cl28 -0.00197 0.00669 0.00517
Cl29 0.00108 -0.00029 0.00023
Cl30 0.00154 0.00020 0.00076
Cl31 0.00074 -0.00076 -0.00136
Cl32 0.01102 0.00404 -0.05563
V1 -0.00355 -0.00417 -0.00137
V2 0.00087 0.00151 -0.00374
V3 -0.00049 0.00071 -0.00181
V4 0.00073 0.00077 -0.00082
Mn1 -0.00013 0.00076 0.00346
Mn2 0.00010 0.00022 0.00195
Mn3 -0.00090 0.00288 0.00604
Mn4 -0.00807 -0.00172 0.01997
Fe1 -0.00269 -0.00240 0.00845
Fe2 -0.00214 0.00036 -0.00406
Fe3 -0.00051 0.00178 0.00160
Fe4 0.00041 -0.00056 -0.00313

Cl32 moved by 0.00329 0.00206 -0.01449
Cl1 -0.00594 0.00110 -0.00946
Cl2 -0.00301 0.00370 0.00162
Cl3 -0.00448 0.00053 -0.00761
Cl4 0.00163 0.00067 -0.00137
Cl5 -0.00124 -0.00020 -0.00053
Cl6 0.00088 -0.00012 0.00108
Cl7 0.00074 0.00007 -0.00355
Cl8 -0.00022 0.00511 -0.00019
Cl9 -0.00065 0.00120 -0.00099
Cl10 0.00088 0.00044 -0.00123
Cl11 -0.00165 -0.00163 0.00133
Cl12 0.00067 -0.00030 -0.00022
Cl13 0.00078 0.00044 -0.00413
Cl14 -0.00017 -0.00119 0.00021
Cl15 0.01025 0.00115 0.00348
Cl16 -0.00055 0.00050 0.00118
Cl17 -0.00110 -0.00015 0.00016
Cl18 0.00098 -0.00044 0.00019
Cl19 -0.00061 0.00173 -0.00006
Cl20 0.00106 -0.00115 -0.00137
Cl21 -0.00048 0.00069 -0.00058
Cl22 -0.00043 0.00049 0.00011
Cl23 0.00051 0.00011 -0.00057
Cl24 -0.00410 -0.00462 0.00086
Cl25 -0.00079 0.00019 -0.00026
Cl26 0.00077 -0.00126 -0.00037
Cl27 0.00119 0.00576 -0.00112
Cl28 0.00187 -0.00800 -0.00727
Cl29 0.00089 0.00010 -0.00218
Cl30 0.00004 -0.00096 -0.00106
Cl31 0.00081 -0.00052 0.00067
Cl32 -0.01094 -0.00293 0.05391
V1 -0.00099 0.00075 0.00360
V2 0.00170 -0.00009 0.00176
V3 -0.00153 -0.00198 0.00257
V4 0.00105 0.00095 0.00112
Mn1 -0.00048 -0.00141 -0.00308
Mn2 -0.00026 0.00108 -0.00053
Mn3 -0.00026 -0.00320 -0.00553
Mn4 0.00668 0.00219 -0.01674
Fe1 0.00236 0.00244 -0.00817
Fe2 0.00232 -0.00059 0.00418
Fe3 0.00028 -0.00148 -0.00132
Fe4 0.00153 0.00083 0.00144

V1 moved by 0.01500 0.00003 0.00001
Cl1 -0.00089 0.00013 0.00004
Cl2 0.00032 -0.00107 -0.00202
Cl3 0.01416 -0.01335 0.00535
Cl4 0.00149 -0.00128 -0.00032
Cl5 -0.00065 0.00053 0.00009
Cl6 0.05882 0.00269 0.01544
Cl7 0.00058 -0.00035 -0.00073
Cl8 -0.00023 0.00016 0.00131
Cl9 0.00020 0.00101 -0.00023
Cl10 0.00316 -0.00014 0.00005
Cl11 0.02596 0.00219 -0.01667
Cl12 0.00082 -0.00040 -0.00094
Cl13 0.03929 0.00668 -0.02172
Cl14 0.00105 -0.00183 -0.00015
Cl15 0.00010 -0.00124 -0.00132
Cl16 -0.00064 -0.00038 0.00066
Cl17 -0.00095 -0.00051 0.00043
Cl18 0.00093 -0.00077 -0.00034
Cl19 -0.00032 0.00035 -0.00031
Cl20 0.01363 -0.00765 0.00021
Cl21 -0.00004 0.00050 -0.00287
Cl22 -0.00042 0.00023 0.00104
Cl23 0.00048 -0.00014 -0.00050
Cl24 -0.00086 0.00050 0.00042
Cl25 -0.00103 -0.00004 0.00021
Cl26 0.00061 -0.00148 0.00016
Cl27 -0.00042 0.00032 0.00086
Cl28 0.04510 -0.00409 0.00994
Cl29 0.00117 -0.00010 -0.00105
Cl30 0.00111 -0.00075 -0.00008
Cl31 0.00226 -0.00068 -0.00089
Cl32 0.00031 -0.00032 -0.00110
V1 -0.16341 0.00260 -0.01238
V2 -0.02413 -0.00484 0.01229
V3 -0.00189 0.00005 0.00093
V4 0.00131 0.00241 0.00066
Mn1 -0.00055 0.00038 0.00034
Mn2 -0.00335 0.00744 0.00317
Mn3 -0.01100 -0.00289 0.00643
Mn4 -0.00150 0.01302 0.00256
Fe1 0.00021 0.00104 0.00104
Fe2 -0.00081 0.00018 0.00048
Fe3 -0.00076 0.00119 0.00042
Fe4 0.00075 0.00067 -0.00095

V1 moved by -0.01500 -0.00003 -0.00001
Cl1 -0.00097 0.00026 0.00054
Cl2 0.00166 -0.00026 0.00147
Cl3 -0.01595 0.01623 -0.00502
Cl4 0.00057 0.00035 -0.00085
Cl5 -0.00090 0.00041 0.00013
Cl6 -0.05492 -0.00282 -0.01010
Cl7 0.00074 -0.00036 -0.00008
Cl8 -0.00133 0.00150 -0.00046
Cl9 -0.00211 -0.00011 0.00104
Cl10 -0.00173 -0.00064 -0.00079
Cl11 -0.02781 -0.00184 0.01708
Cl12 0.00020 -0.00056 -0.00015
Cl13 -0.03760 -0.00692 0.01973
Cl14 -0.00085 -0.00038 0.00096
Cl15 0.00157 0.00033 0.00028
Cl16 -0.00091 0.00121 -0.00016
Cl17 -0.00093 -0.00017 0.00036
Cl18 0.00085 -0.00031 -0.00009
Cl19 -0.00110 0.00242 0.00048
Cl20 -0.01099 0.00633 -0.00211
Cl21 -0.00039 0.00087 0.00237
Cl22 -0.00032 0.00050 0.00139
Cl23 0.00045 0.00015 -0.00027
Cl24 -0.00077 0.00108 0.00034
Cl25 -0.00078 0.00055 0.00002
Cl26 0.00073 -0.00090 -0.00018
Cl27 -0.00126 0.00024 0.00048
Cl28 -0.04751 0.00297 -0.01372
Cl29 0.00079 -0.00007 -0.00098
Cl30 0.00049 -0.00004 -0.00022
Cl31 -0.00084 -0.00060 0.00005
Cl32 -0.00152 0.00093 0.00131
V1 0.16096 -0.00417 0.01320
V2 0.02521 0.00598 -0.01407
V3 -0.00012 -0.00139 -0.00013
V4 0.00048 -0.00065 -0.00028
Mn1 -0.00009 -0.00108 0.00001
Mn2 0.00293 -0.00656 -0.00189
Mn3 0.01029 0.00286 -0.00626
Mn4 0.00141 -0.01271 -0.00149
Fe1 -0.00034 -0.00097 -0.00075
Fe2 0.00091 -0.00036 -0.00038
Fe3 0.00054 -0.00095 -0.00010
Fe4 0.00124 -0.00035 -0.00073

V1 moved by -0.00151 0.01492 0.00000
Cl1 -0.00095 0.00010 0.00027
Cl2 0.00089 0.00109 0.00039
Cl3 -0.02200 0.07407 0.00790
Cl4 -0.00078 -0.00609 -0.00019
Cl5 -0.00120 -0.00069 -0.00026
Cl6 -0.00806 0.01126 -0.00367
Cl7 0.00033 -0.00044 -0.00033
Cl8 -0.00096 0.00152 0.00114
Cl9 -0.00130 0.00040 0.00257
Cl10 0.00031 -0.00152 -0.00029
Cl11 0.00170 0.01274 -0.00512
Cl12 -0.00057 -0.00562 0.00054
Cl13 0.00637 0.00796 -0.00594
Cl14 -0.00063 0.00020 -0.00015
Cl15 0.00126 -0.00019 -0.00181
Cl16 -0.00104 -0.00048 0.00136
Cl17 -0.00126 -0.00038 0.00066
Cl18 0.00076 -0.00195 -0.00033
Cl19 -0.00336 -0.00479 -0.00033
Cl20 -0.01311 0.07713 0.02225
Cl21 0.00036 0.00086 0.00104
Cl22 -0.00010 -0.00081 0.00136
Cl23 0.00051 -0.00010 -0.00028
Cl24 -0.00084 -0.00023 0.00011
Cl25 -0.00058 -0.00001 -0.00063
Cl26 0.00076 -0.00174 -0.00012
Cl27 -0.00295 -0.00347 0.00057
Cl28 -0.00337 0.01810 -0.00317
Cl29 -0.00007 -0.00090 -0.00110
Cl30 0.00053 -0.00159 -0.00063
Cl31 0.00106 -0.00078 0.00363
Cl32 -0.00199 0.00238 -0.00233
V1 0.01800 -0.20130 -0.00100
V2 -0.00468 -0.00192 -0.00605
V3 -0.00017 0.01277 0.00003
V4 0.00168 -0.00012 0.00086
Mn1 0.00095 0.00255 0.00041
Mn2 0.01036 0.01090 -0.01982
Mn3 -0.00219 -0.00441 -0.00352
Mn4 0.02047 0.00041 0.01298
Fe1 0.00105 -0.00121 0.00190
Fe2 0.00181 0.00204 -0.00114
Fe3 0.00090 0.00137 -0.00246
Fe4 0.00205 0.00286 0.00068

V1 moved by 0.00151 -0.01492 0.00000
Cl1 -0.00091 0.00029 0.00031
Cl2 0.00106 -0.00244 -0.00101
Cl3 0.02176 -0.07736 -0.00991
Cl4 0.00281 0.00496 -0.00090
Cl5 -0.00036 0.00162 0.00047
Cl6 0.00897 -0.01149 0.00727
Cl7 0.00099 -0.00028 -0.00048
Cl8 -0.00059 0.00016 -0.00028
Cl9 -0.00062 0.00048 -0.00177
Cl10 0.00100 0.00068 -0.00042
Cl11 -0.00371 -0.01277 0.00715
Cl12 0.00154 0.00461 -0.00162
Cl13 -0.00410 -0.00728 0.00131
Cl14 0.00076 -0.00239 0.00099
Cl15 0.00036 -0.00074 0.00076
Cl16 -0.00052 0.00127 -0.00081
Cl17 -0.00062 -0.00030 0.00014
Cl18 0.00102 0.00087 -0.00010
Cl19 0.00186 0.00758 0.00048
Cl20 0.01491 -0.07140 -0.02340
Cl21 -0.00072 0.00055 -0.00143
Cl22 -0.00056 0.00154 0.00102
Cl23 0.00043 0.00012 -0.00048
Cl24 -0.00080 0.00180 0.00066
Cl25 -0.00121 0.00054 0.00084
Cl26 0.00059 -0.00062 0.00009
Cl27 0.00127 0.00398 0.00074
Cl28 0.00394 -0.01961 0.00137
Cl29 0.00201 0.00070 -0.00090
Cl30 0.00107 0.00080 0.00032
Cl31 0.00044 -0.00047 -0.00434
Cl32 0.00087 -0.00184 0.00252
V1 -0.02193 0.19837 0.00410
V2 0.00662 0.00324 0.00397
V3 -0.00184 -0.01400 0.00075
V4 0.00012 0.00180 -0.00051
Mn1 -0.00157 -0.00322 -0.00008
Mn2 -0.01049 -0.00974 0.02090
Mn3 0.00125 0.00427 0.00400
Mn4 -0.02096 0.00027 -0.01183
Fe1 -0.00120 0.00133 -0.00159
Fe2 -0.00172 -0.00219 0.00129
Fe3 -0.00112 -0.00114 0.00273
Fe4 -0.00010 -0.00257 -0.00231

V1 moved by -0.00329 -0.00206 0.01449
Cl1 -0.00148 0.00075 -0.00337
Cl2 0.00067 -0.00267 -0.00239
Cl3 0.00166 0.01090 0.00959
Cl4 -0.00007 -0.00079 0.00195
Cl5 -0.00086 0.00107 -0.00004
Cl6 0.01312 -0.00317 0.02767
Cl7 0.00015 0.00028 -0.00391
Cl8 -0.00045 0.00307 -0.00295
Cl9 -0.00109 0.00421 -0.00207
Cl10 0.00105 0.00291 -0.00478
Cl11 -0.02736 -0.00170 0.04614
Cl12 0.00061 -0.00029 0.00068
Cl13 -0.04362 -0.01453 0.06076
Cl14 -0.00288 -0.00370 -0.00208
Cl15 0.00100 -0.00191 -0.00234
Cl16 -0.00115 0.00250 -0.00186
Cl17 -0.00156 0.00018 -0.00324
Cl18 0.00052 -0.00041 -0.00105
Cl19 0.00032 0.00467 0.00211
Cl20 -0.00106 0.00100 0.01177
Cl21 -0.00299 -0.00156 -0.00203
Cl22 -0.00012 0.00024 0.00329
Cl23 -0.00033 0.00038 -0.00380
Cl24 -0.00061 0.00036 -0.00090
Cl25 -0.00079 -0.00152 -0.00067
Cl26 0.00087 -0.00194 -0.00042
Cl27 -0.00106 -0.00013 0.00174
Cl28 0.00383 -0.00652 0.01624
Cl29 0.00115 -0.00040 0.00162
Cl30 0.00052 0.00113 -0.00034
Cl31 -0.00016 0.00264 -0.00305
Cl32 -0.00209 -0.00184 -0.00244
V1 0.02131 0.02132 -0.19371
V2 0.02485 -0.00046 0.02117
V3 -0.00049 -0.00286 -0.00432
V4 0.00367 0.00372 0.00677
Mn1 -0.00015 -0.00010 0.00048
Mn2 0.00173 -0.01728 -0.00472
Mn3 0.00923 -0.00122 0.01565
Mn4 0.00100 0.00922 -0.00105
Fe1 0.00134 0.00173 0.00804
Fe2 0.00029 -0.00534 0.00713
Fe3 0.00092 -0.00263 0.00801
Fe4 0.00050 0.00071 -0.00334

V1 moved by 0.00329 0.00206 -0.01449
Cl1 -0.00038 -0.00034 0.00392
Cl2 0.00126 0.00134 0.00173
Cl3 -0.00290 -0.00619 -0.01022
Cl4 0.00206 -0.00044 -0.00296
Cl5 -0.00069 -0.00011 0.00026
Cl6 -0.01099 0.00287 -0.02327
Cl7 0.00117 -0.00100 0.00307
Cl8 -0.00110 -0.00142 0.00381
Cl9 -0.00086 -0.00333 0.00288
Cl10 0.00020 -0.00370 0.00396
Cl11 0.02812 0.00256 -0.04833
Cl12 0.00034 -0.00071 -0.00180
Cl13 0.04260 0.01389 -0.06050
Cl14 0.00293 0.00152 0.00293
Cl15 0.00059 0.00097 0.00118
Cl16 -0.00042 -0.00176 0.00239
Cl17 -0.00032 -0.00086 0.00403
Cl18 0.00126 -0.00070 0.00060
Cl19 -0.00182 -0.00181 -0.00204
Cl20 0.00348 -0.00256 -0.01496
Cl21 0.00259 0.00292 0.00163
Cl22 -0.00053 0.00049 -0.00085
Cl23 0.00127 -0.00037 0.00304
Cl24 -0.00102 0.00122 0.00165
Cl25 -0.00101 0.00201 0.00091
Cl26 0.00047 -0.00044 0.00039
Cl27 -0.00064 0.00063 -0.00047
Cl28 -0.00442 0.00497 -0.01863
Cl29 0.00082 0.00020 -0.00354
Cl30 0.00106 -0.00185 0.00004
Cl31 0.00174 -0.00392 0.00239
Cl32 0.00103 0.00241 0.00255
V1 -0.02497 -0.02487 0.19565
V2 -0.02192 0.00191 -0.02286
V3 -0.00153 0.00159 0.00503
V4 -0.00187 -0.00200 -0.00644
Mn1 -0.00045 -0.00053 -0.00009
Mn2 -0.00185 0.01869 0.00625
Mn3 -0.01054 0.00101 -0.01516
Mn4 -0.00142 -0.00825 0.00247
Fe1 -0.00150 -0.00164 -0.00763
Fe2 -0.00015 0.00508 -0.00696
Fe3 -0.00114 0.00292 -0.00770
Fe4 0.00142 -0.00045 0.00160

V2 moved by 0.01500 0.00003 0.00001
Cl1 0.00098 -0.00095 0.00083
Cl2 0.00141 -0.00086 -0.00020
Cl3 0.00135 0.00335 -0.00287
Cl4 0.00084 -0.00173 -0.00023
Cl5 -0.00086 -0.00067 -0.00083
Cl6 0.03334 0.00493 -0.01796
Cl7 0.00073 -0.00164 0.00078
Cl8 -0.00054 0.00122 -0.00087
Cl9 0.01312 -0.00620 -0.00375
Cl10 0.02833 -0.00041 -0.03328
Cl11 0.00187 0.00008 0.00092
Cl12 0.00051 -0.00055 -0.00075
Cl13 0.05043 0.00323 0.00447
Cl14 0.01658 -0.01005 0.00069
Cl15 0.00069 -0.00086 -0.00084
Cl16 -0.00102 0.00017 -0.00032
Cl17 -0.00219 -0.00162 -0.00142
Cl18 0.00069 -0.00121 -0.00069
Cl19 -0.00050 0.00118 -0.00003
Cl20 0.00231 0.00149 -0.00387
Cl21 0.07026 -0.00620 0.03383
Cl22 -0.00024 0.00008 0.00168
Cl23 0.00067 -0.00096 -0.00276
Cl24 -0.00072 0.00008 0.00031
Cl25 -0.00145 -0.00271 0.00096
Cl26 0.00086 -0.00385 0.00076
Cl27 -0.00094 -0.00010 0.00053
Cl28 -0.00166 -0.00148 -0.00351
Cl29 0.00125 -0.00054 -0.00067
Cl30 0.00038 -0.00259 -0.00113
Cl31 0.00111 -0.00028 -0.00090
Cl32 -0.00020 0.00016 -0.00029
V1 -0.02647 -0.00955 0.01845
V2 -0.18255 -0.01048 -0.00399
V3 -0.00137 0.00039 0.00008
V4 -0.00039 0.02511 0.00446
Mn1 0.00000 0.00045 0.00066
Mn2 -0.00032 0.00098 0.00191
Mn3 -0.00273 -0.00136 0.00212
Mn4 -0.00022 0.00244 0.00178
Fe1 -0.00105 0.00142 0.00005
Fe2 -0.00377 0.01550 0.00378
Fe3 0.00063 0.00101 0.00330
Fe4 0.00083 0.00361 -0.00126

V2 moved by -0.01500 -0.00003 -0.00001
Cl1 -0.00284 0.00137 -0.00026
Cl2 0.00053 -0.00047 -0.00040
Cl3 -0.00246 -0.00018 0.00266
Cl4 0.00119 0.00064 -0.00087
Cl5 -0.00071 0.00159 0.00105
Cl6 -0.03190 -0.00489 0.02095
Cl7 0.00059 0.00092 -0.00158
Cl8 -0.00101 0.00044 0.00171
Cl9 -0.01524 0.00730 0.00457
Cl10 -0.02732 -0.00065 0.03395
Cl11 -0.00371 -0.00016 0.00073
Cl12 0.00047 -0.00043 -0.00035
Cl13 -0.05166 -0.00284 -0.01069
Cl14 -0.01629 0.00780 0.00015
Cl15 0.00095 -0.00006 -0.00025
Cl16 -0.00054 0.00062 0.00083
Cl17 0.00034 0.00097 0.00222
Cl18 0.00109 0.00012 0.00024
Cl19 -0.00098 0.00164 0.00014
Cl20 0.00024 -0.00228 0.00165
Cl21 -0.06606 0.00809 -0.03126
Cl22 -0.00044 0.00065 0.00073
Cl23 0.00031 0.00096 0.00200
Cl24 -0.00091 0.00151 0.00045
Cl25 -0.00032 0.00326 -0.00068
Cl26 0.00047 0.00150 -0.00083
Cl27 -0.00073 0.00063 0.00077
Cl28 0.00198 0.00018 0.00160
Cl29 0.00072 0.00036 -0.00132
Cl30 0.00120 0.00183 0.00083
Cl31 0.00039 -0.00098 0.00016
Cl32 -0.00093 0.00041 0.00045
V1 0.02273 0.00681 -0.01658
V2 0.18319 0.01110 0.00066
V3 -0.00066 -0.00170 0.00072
V4 0.00209 -0.02338 -0.00410
Mn1 -0.00062 -0.00112 -0.00030
Mn2 0.00009 0.00014 -0.00056
Mn3 0.00175 0.00124 -0.00171
Mn4 -0.00008 -0.00177 -0.00054
Fe1 0.00090 -0.00134 0.00028
Fe2 0.00391 -0.01572 -0.00377
Fe3 -0.00084 -0.00077 -0.00300
Fe4 0.00110 -0.00334 -0.00042

V2 moved by -0.00151 0.01492 0.00000
Cl1 -0.00060 -0.00072 0.00435
Cl2 0.00138 0.00028 0.00063
Cl3 -0.00040 0.00425 0.00052
Cl4 0.00136 -0.00079 -0.00101
Cl5 -0.00275 -0.00474 -0.00046
Cl6 0.00482 0.01164 -0.00462
Cl7 0.00024 -0.00036 0.00212
Cl8 -0.00102 0.00247 0.00053
Cl9 -0.01162 0.05470 0.01767
Cl10 0.00228 0.01486 -0.00860
Cl11 -0.00092 0.00001 0.00197
Cl12 0.00029 -0.00104 -0.00074
Cl13 -0.00466 0.01257 -0.00356
Cl14 -0.01678 0.05160 0.00193
Cl15 0.00066 -0.00095 0.00032
Cl16 -0.00115 0.00007 -0.00027
Cl17 -0.00301 0.00022 -0.00198
Cl18 0.00058 -0.00159 -0.00076
Cl19 -0.00088 0.00049 -0.00026
Cl20 0.00084 0.00011 -0.00032
Cl21 -0.00839 0.01753 -0.00139
Cl22 -0.00115 -0.00033 0.00109
Cl23 -0.00110 0.00049 -0.00345
Cl24 -0.00091 -0.00074 0.00087
Cl25 -0.00297 -0.00393 0.00048
Cl26 -0.00116 -0.00551 0.00090
Cl27 -0.00081 -0.00017 0.00047
Cl28 0.00013 -0.00051 -0.00017
Cl29 0.00104 -0.00078 -0.00104
Cl30 -0.00170 -0.00410 -0.00066
Cl31 0.00088 -0.00026 -0.00050
Cl32 -0.00019 0.00052 0.00102
V1 -0.00518 -0.00403 -0.00342
V2 0.00975 -0.17523 0.00501
V3 -0.00055 0.00121 0.00143
V4 0.02538 0.00694 0.01436
Mn1 0.00034 0.00089 0.00021
Mn2 0.00071 0.00154 0.00005
Mn3 -0.00149 -0.00134 -0.00098
Mn4 -0.00050 -0.00026 0.00029
Fe1 0.00011 0.00140 -0.00455
Fe2 0.01383 0.01439 -0.01970
Fe3 0.00139 -0.00076 0.00334
Fe4 0.00386 0.00996 -0.00113

V2 moved by 0.00151 -0.01492 0.00000
Cl1 -0.00124 0.00109 -0.00383
Cl2 0.00053 -0.00164 -0.00129
Cl3 -0.00050 -0.00055 -0.00090
Cl4 0.00065 -0.00044 -0.00001
Cl5 0.00122 0.00569 0.00068
Cl6 -0.00345 -0.01246 0.00915
Cl7 0.00108 -0.00038 -0.00294
Cl8 -0.00053 -0.00078 0.00033
Cl9 0.01031 -0.05894 -0.01767
Cl10 -0.00129 -0.01578 0.00744
Cl11 -0.00080 -0.00022 -0.00005
Cl12 0.00067 0.00005 -0.00036
Cl13 0.00680 -0.01170 -0.00160
Cl14 0.01613 -0.04942 -0.00004
Cl15 0.00095 -0.00001 -0.00145
Cl16 -0.00041 0.00069 0.00079
Cl17 0.00112 -0.00090 0.00276
Cl18 0.00120 0.00050 0.00031
Cl19 -0.00064 0.00237 0.00036
Cl20 0.00170 -0.00078 -0.00211
Cl21 0.00769 -0.01587 0.00043
Cl22 0.00051 0.00106 0.00135
Cl23 0.00198 -0.00047 0.00266
Cl24 -0.00072 0.00230 -0.00012
Cl25 0.00113 0.00441 -0.00031
Cl26 0.00252 0.00309 -0.00089
Cl27 -0.00087 0.00068 0.00083
Cl28 -0.00023 -0.00100 -0.00211
Cl29 0.00091 0.00058 -0.00087
Cl30 0.00331 0.00333 0.00034
Cl31 0.00068 -0.00097 -0.00020
Cl32 -0.00090 0.00002 -0.00094
V1 0.00060 0.00056 0.00584
V2 -0.00628 0.17751 -0.00682
V3 -0.00147 -0.00247 -0.00075
V4 -0.02325 -0.00514 -0.01371
Mn1 -0.00095 -0.00152 0.00016
Mn2 -0.00089 -0.00030 0.00136
Mn3 0.00030 0.00114 0.00158
Mn4 0.00008 0.00125 0.00102
Fe1 -0.00026 -0.00127 0.00496
Fe2 -0.01387 -0.01461 0.02021
Fe3 -0.00162 0.00103 -0.00300
Fe4 -0.00190 -0.00969 -0.00060

V2 moved by -0.00329 -0.00206 0.01449
Cl1 -0.00195 0.00222 -0.00269
Cl2 -0.00019 -0.00080 -0.00253
Cl3 -0.00280 -0.00294 -0.00253
Cl4 0.00090 -0.00281 -0.00074
Cl5 -0.00047 0.00266 0.00189
Cl6 -0.04067 -0.01357 0.05704
Cl7 0.00009 0.00157 -0.00351
Cl8 -0.00018 0.00057 -0.00188
Cl9 -0.00738 0.00248 0.01724
Cl10 -0.04031 -0.00331 0.06510
Cl11 -0.00188 0.00203 -0.00479
Cl12 0.00063 0.00002 -0.00152
Cl13 0.01406 -0.00005 0.01451
Cl14 -0.00134 0.00064 0.01255
Cl15 0.00085 -0.00028 -0.00327
Cl16 -0.00125 0.00069 -0.00190
Cl17 0.00025 0.00092 -0.00088
Cl18 0.00053 -0.00115 -0.00135
Cl19 -0.00058 0.00318 0.00028
Cl20 0.00093 0.00408 -0.00255
Cl21 0.01687 -0.00093 0.01640
Cl22 -0.00033 0.00023 0.00367
Cl23 -0.00062 -0.00086 -0.00126
Cl24 -0.00067 0.00157 -0.00098
Cl25 -0.00199 0.00075 0.00232
Cl26 0.00074 -0.00106 0.00007
Cl27 -0.00121 -0.00009 -0.00043
Cl28 -0.00129 -0.00108 -0.00544
Cl29 0.00132 -0.00017 0.00166
Cl30 0.00277 0.00373 0.00198
Cl31 0.00059 0.00007 -0.00349
Cl32 -0.00160 0.00013 -0.00296
V1 0.01648 -0.00291 0.02193
V2 0.04124 0.03316 -0.19131
V3 -0.00110 0.00001 -0.00216
V4 0.00155 0.00729 -0.00202
Mn1 0.00002 -0.00031 0.00328
Mn2 -0.00058 -0.00319 0.00545
Mn3 0.00120 -0.00078 0.00760
Mn4 0.00218 0.00274 0.00528
Fe1 0.00127 -0.00182 0.00802
Fe2 0.00320 -0.02947 -0.00661
Fe3 0.00072 0.00049 0.00601
Fe4 0.00000 -0.00367 -0.00550

V2 moved by 0.00329 0.00206 -0.01449
Cl1 0.00008 -0.00180 0.00329
Cl2 0.00211 -0.00052 0.00190
Cl3 0.00187 0.00652 0.00226
Cl4 0.00112 0.00166 -0.00033
Cl5 -0.00110 -0.00176 -0.00167
Cl6 0.04526 0.01450 -0.05786
Cl7 0.00124 -0.00230 0.00273
Cl8 -0.00136 0.00108 0.00275
Cl9 0.00538 -0.00119 -0.01623
Cl10 0.03819 0.00082 -0.06142
Cl11 0.00010 -0.00224 0.00670
Cl12 0.00032 -0.00102 0.00041
Cl13 -0.01221 0.00054 -0.01900
Cl14 0.00148 -0.00298 -0.01187
Cl15 0.00076 -0.00066 0.00218
Cl16 -0.00031 0.00007 0.00244
Cl17 -0.00212 -0.00165 0.00171
Cl18 0.00126 0.00006 0.00091
Cl19 -0.00093 -0.00036 -0.00019
Cl20 0.00167 -0.00485 0.00018
Cl21 -0.01738 0.00241 -0.01692
Cl22 -0.00034 0.00050 -0.00127
Cl23 0.00153 0.00088 0.00055
Cl24 -0.00097 0.00001 0.00175
Cl25 0.00022 -0.00019 -0.00216
Cl26 0.00059 -0.00139 -0.00005
Cl27 -0.00046 0.00062 0.00172
Cl28 0.00138 -0.00036 0.00332
Cl29 0.00065 -0.00002 -0.00364
Cl30 -0.00118 -0.00446 -0.00226
Cl31 0.00096 -0.00134 0.00280
Cl32 0.00051 0.00044 0.00310
V1 -0.02118 -0.00018 -0.01993
V2 -0.03794 -0.03162 0.19003
V3 -0.00093 -0.00131 0.00295
V4 0.00029 -0.00553 0.00228
Mn1 -0.00064 -0.00034 -0.00293
Mn2 0.00040 0.00446 -0.00407
Mn3 -0.00232 0.00062 -0.00712
Mn4 -0.00259 -0.00190 -0.00402
Fe1 -0.00142 0.00189 -0.00770
Fe2 -0.00303 0.02919 0.00666
Fe3 -0.00096 -0.00020 -0.00576
Fe4 0.00201 0.00390 0.00378

V3 moved by 0.01500 0.00003 0.00001
Cl1 -0.00092 0.00006 0.00033
Cl2 0.00100 -0.00092 -0.00045
Cl3 -0.00019 0.00090 -0.00064
Cl4 0.01381 -0.00729 0.00009
Cl5 -0.00112 -0.00015 -0.00235
Cl6 0.00089 -0.00031 0.00203
Cl7 0.00069 -0.00051 -0.00052
Cl8 -0.00081 0.00051 0.00048
Cl9 -0.00112 0.00015 0.00054
Cl10 0.00059 -0.00060 -0.00028
Cl11 -0.00045 -0.00010 0.00114
Cl12 0.04317 -0.00451 0.00917
Cl13 0.00123 0.00025 -0.00239
Cl14 0.00037 -0.00142 0.00058
Cl15 0.00246 -0.00051 -0.00088
Cl16 0.00023 -0.00025 -0.00100
Cl17 -0.00091 -0.00044 0.00019
Cl18 0.00019 -0.00096 -0.00201
Cl19 0.01507 -0.01137 0.00484
Cl20 0.00166 -0.00139 -0.00083
Cl21 -0.00009 0.00066 -0.00025
Cl22 0.05906 0.00192 0.01688
Cl23 0.00041 -0.00007 -0.00072
Cl24 -0.00026 0.00012 0.00132
Cl25 0.00077 0.00065 -0.00060
Cl26 0.00222 -0.00166 0.00126
Cl27 0.02620 0.00189 -0.01564
Cl28 0.00025 -0.00069 -0.00150
Cl29 0.04005 0.00708 -0.02405
Cl30 0.00212 -0.00112 -0.00095
Cl31 -0.00001 -0.00144 -0.00119
Cl32 -0.00043 -0.00057 0.00049
V1 -0.00315 -0.00095 0.00157
V2 0.00095 0.00116 -0.00108
V3 -0.16524 0.00102 -0.01071
V4 0.00008 0.00156 0.00067
Mn1 -0.01130 -0.00330 0.00672
Mn2 -0.00167 0.01393 0.00288
Mn3 -0.00079 0.00070 0.00044
Mn4 -0.00307 0.00785 0.00326
Fe1 -0.00068 0.00111 0.00039
Fe2 0.00034 0.00143 0.00039
Fe3 0.00013 0.00121 0.00103
Fe4 -0.02176 -0.00363 0.01134

V3 moved by -0.01500 -0.00003 -0.00001
Cl1 -0.00094 0.00034 0.00025
Cl2 0.00092 -0.00040 -0.00018
Cl3 -0.00071 0.00277 0.00032
Cl4 -0.01147 0.00558 -0.00070
Cl5 -0.00044 0.00111 0.00254
Cl6 0.00082 -0.00002 0.00238
Cl7 0.00063 -0.00021 -0.00030
Cl8 -0.00073 0.00115 0.00040
Cl9 -0.00082 0.00071 0.00028
Cl10 0.00068 -0.00018 -0.00054
Cl11 -0.00129 -0.00012 0.00088
Cl12 -0.04481 0.00369 -0.01214
Cl13 0.00078 0.00033 -0.00259
Cl14 -0.00026 -0.00078 0.00030
Cl15 -0.00092 -0.00047 -0.00032
Cl16 -0.00186 0.00105 0.00157
Cl17 -0.00097 -0.00025 0.00063
Cl18 0.00162 -0.00013 0.00161
Cl19 -0.01701 0.01400 -0.00408
Cl20 0.00094 0.00080 -0.00168
Cl21 -0.00033 0.00071 -0.00018
Cl22 -0.05678 -0.00122 -0.01258
Cl23 0.00054 0.00008 -0.00002
Cl24 -0.00139 0.00145 -0.00056
Cl25 -0.00253 -0.00009 0.00084
Cl26 -0.00083 -0.00074 -0.00123
Cl27 -0.02789 -0.00100 0.01574
Cl28 -0.00027 -0.00078 -0.00069
Cl29 -0.03826 -0.00777 0.02408
Cl30 -0.00047 0.00033 0.00060
Cl31 0.00160 0.00021 0.00055
Cl32 -0.00065 0.00116 -0.00039
V1 -0.00138 -0.00249 0.00069
V2 0.00166 0.00030 -0.00087
V3 0.16351 -0.00125 0.00985
V4 0.00169 0.00021 -0.00038
Mn1 0.01091 0.00274 -0.00658
Mn2 0.00171 -0.01297 -0.00164
Mn3 -0.00041 -0.00092 0.00008
Mn4 0.00244 -0.00711 -0.00203
Fe1 0.00053 -0.00103 -0.00003
Fe2 -0.00022 -0.00167 -0.00023
Fe3 -0.00034 -0.00093 -0.00080
Fe4 0.02297 0.00381 -0.01288

V3 moved by -0.00151 0.01492 0.00000
Cl1 -0.00111 0.00017 0.00064
Cl2 0.00084 -0.00204 -0.00041
Cl3 -0.00319 -0.00424 -0.00071
Cl4 -0.01313 0.07700 0.02264
Cl5 -0.00041 0.00160 0.00079
Cl6 0.00107 -0.00147 0.00253
Cl7 0.00080 -0.00042 -0.00012
Cl8 -0.00080 -0.00015 0.00015
Cl9 -0.00038 0.00064 -0.00044
Cl10 0.00065 -0.00084 -0.00059
Cl11 -0.00297 -0.00385 0.00092
Cl12 -0.00381 0.01818 -0.00346
Cl13 0.00001 -0.00039 -0.00257
Cl14 -0.00023 -0.00194 0.00012
Cl15 0.00127 -0.00061 0.00361
Cl16 -0.00214 0.00242 -0.00226
Cl17 -0.00094 -0.00032 0.00034
Cl18 0.00075 0.00117 0.00039
Cl19 -0.02155 0.07464 0.00845
Cl20 -0.00044 -0.00601 -0.00088
Cl21 -0.00060 -0.00017 -0.00056
Cl22 -0.00784 0.01252 -0.00277
Cl23 0.00016 -0.00006 -0.00031
Cl24 -0.00098 0.00140 0.00110
Cl25 -0.00162 0.00056 0.00148
Cl26 0.00066 -0.00118 0.00058
Cl27 0.00182 0.01222 -0.00446
Cl28 -0.00119 -0.00588 -0.00006
Cl29 0.00702 0.00792 -0.00613
Cl30 0.00063 0.00158 0.00047
Cl31 0.00115 -0.00039 -0.00163
Cl32 -0.00077 -0.00066 0.00121
V1 -0.00148 0.01170 0.00086
V2 0.00237 0.00263 0.00025
V3 0.01719 -0.20228 -0.00274
V4 0.00226 0.00238 -0.00137
Mn1 -0.00245 -0.00475 -0.00328
Mn2 0.02030 0.00113 0.01301
Mn3 0.00065 0.00277 0.00048
Mn4 0.01035 0.01092 -0.01970
Fe1 0.00085 0.00131 -0.00261
Fe2 0.00000 -0.00154 0.00074
Fe3 0.00104 -0.00109 0.00200
Fe4 -0.00383 -0.00457 -0.00570

V3 moved by 0.00151 -0.01492 0.00000
Cl1 -0.00075 0.00024 -0.00006
Cl2 0.00108 0.00072 -0.00021
Cl3 0.00225 0.00791 0.00039
Cl4 0.01445 -0.07166 -0.02240
Cl5 -0.00114 -0.00063 -0.00056
Cl6 0.00068 0.00115 0.00185
Cl7 0.00052 -0.00029 -0.00069
Cl8 -0.00075 0.00180 0.00073
Cl9 -0.00154 0.00023 0.00124
Cl10 0.00063 0.00006 -0.00023
Cl11 0.00123 0.00360 0.00108
Cl12 0.00524 -0.01920 0.00257
Cl13 0.00198 0.00095 -0.00239
Cl14 0.00033 -0.00026 0.00075
Cl15 0.00030 -0.00032 -0.00473
Cl16 0.00057 -0.00168 0.00285
Cl17 -0.00094 -0.00036 0.00048
Cl18 0.00105 -0.00228 -0.00083
Cl19 0.02074 -0.07872 -0.00996
Cl20 0.00302 0.00532 -0.00159
Cl21 0.00018 0.00153 0.00014
Cl22 0.00657 -0.01174 0.00461
Cl23 0.00079 0.00007 -0.00043
Cl24 -0.00067 0.00020 -0.00035
Cl25 -0.00014 -0.00008 -0.00123
Cl26 0.00071 -0.00122 -0.00057
Cl27 -0.00382 -0.01164 0.00591
Cl28 0.00114 0.00437 -0.00212
Cl29 -0.00471 -0.00795 0.00415
Cl30 0.00100 -0.00231 -0.00079
Cl31 0.00042 -0.00086 0.00100
Cl32 -0.00032 0.00124 -0.00108
V1 -0.00306 -0.01506 0.00139
V2 0.00022 -0.00118 -0.00216
V3 -0.01881 0.20135 0.00440
V4 -0.00050 -0.00061 0.00167
Mn1 0.00199 0.00413 0.00363
Mn2 -0.02055 0.00002 -0.01174
Mn3 -0.00184 -0.00297 0.00002
Mn4 -0.01073 -0.01008 0.02070
Fe1 -0.00098 -0.00125 0.00294
Fe2 0.00012 0.00126 -0.00059
Fe3 -0.00128 0.00140 -0.00176
Fe4 0.00529 0.00481 0.00397

V3 moved by -0.00329 -0.00206 0.01449
Cl1 -0.00157 0.00060 -0.00349
Cl2 0.00054 -0.00061 -0.00124
Cl3 0.00072 0.00517 0.00188
Cl4 -0.00180 0.00003 0.01123
Cl5 -0.00234 -0.00178 -0.00095
Cl6 0.00111 -0.00014 0.00423
Cl7 -0.00010 0.00004 -0.00410
Cl8 -0.00056 0.00033 -0.00085
Cl9 -0.00086 -0.00135 -0.00045
Cl10 0.00055 -0.00145 -0.00065
Cl11 -0.00109 -0.00049 0.00204
Cl12 0.00393 -0.00612 0.01670
Cl13 0.00098 -0.00009 0.00017
Cl14 -0.00025 0.00043 -0.00026
Cl15 -0.00022 0.00283 -0.00340
Cl16 -0.00238 -0.00168 -0.00211
Cl17 -0.00133 0.00036 -0.00343
Cl18 0.00067 -0.00257 -0.00224
Cl19 0.00070 0.01033 0.00881
Cl20 0.00015 -0.00048 0.00121
Cl21 -0.00020 0.00119 0.00001
Cl22 0.01161 -0.00211 0.02527
Cl23 0.00000 0.00061 -0.00396
Cl24 -0.00051 0.00315 -0.00305
Cl25 -0.00124 0.00461 -0.00308
Cl26 0.00107 0.00173 -0.00387
Cl27 -0.02664 -0.00046 0.04406
Cl28 0.00014 -0.00048 0.00011
Cl29 -0.04671 -0.01484 0.06458
Cl30 -0.00252 -0.00355 -0.00320
Cl31 0.00103 -0.00203 -0.00214
Cl32 -0.00094 0.00245 -0.00223
V1 -0.00165 -0.00402 -0.00358
V2 0.00091 0.00138 -0.00363
V3 0.02612 0.02256 -0.19162
V4 0.00065 -0.00421 0.00774
Mn1 0.00985 -0.00150 0.01547
Mn2 0.00125 0.00903 -0.00093
Mn3 -0.00037 0.00017 0.00068
Mn4 0.00155 -0.01785 -0.00451
Fe1 0.00110 -0.00288 0.00837
Fe2 0.00303 0.00331 0.00736
Fe3 0.00128 0.00172 0.00805
Fe4 0.02428 -0.00134 0.02099

V3 moved by 0.00329 0.00206 -0.01449
Cl1 -0.00030 -0.00020 0.00405
Cl2 0.00137 -0.00073 0.00059
Cl3 -0.00162 -0.00144 -0.00223
Cl4 0.00359 -0.00206 -0.01297
Cl5 0.00081 0.00273 0.00119
Cl6 0.00063 -0.00018 0.00021
Cl7 0.00141 -0.00076 0.00327
Cl8 -0.00098 0.00132 0.00171
Cl9 -0.00108 0.00217 0.00127
Cl10 0.00072 0.00066 -0.00016
Cl11 -0.00067 0.00023 -0.00007
Cl12 -0.00343 0.00511 -0.01791
Cl13 0.00101 0.00065 -0.00506
Cl14 0.00035 -0.00259 0.00113
Cl15 0.00183 -0.00380 0.00230
Cl16 0.00084 0.00246 0.00266
Cl17 -0.00055 -0.00104 0.00422
Cl18 0.00112 0.00147 0.00179
Cl19 -0.00266 -0.00669 -0.00899
Cl20 0.00239 -0.00026 -0.00362
Cl21 -0.00021 0.00018 -0.00042
Cl22 -0.01210 0.00290 -0.02315
Cl23 0.00094 -0.00059 0.00319
Cl24 -0.00112 -0.00157 0.00380
Cl25 -0.00057 -0.00408 0.00329
Cl26 0.00028 -0.00410 0.00385
Cl27 0.02738 0.00207 -0.04697
Cl28 -0.00019 -0.00098 -0.00232
Cl29 0.04549 0.01340 -0.06099
Cl30 0.00406 0.00279 0.00287
Cl31 0.00052 0.00078 0.00142
Cl32 -0.00016 -0.00190 0.00233
V1 -0.00287 0.00062 0.00576
V2 0.00166 0.00006 0.00162
V3 -0.02657 -0.02370 0.19197
V4 0.00112 0.00592 -0.00738
Mn1 -0.01053 0.00087 -0.01520
Mn2 -0.00137 -0.00777 0.00245
Mn3 -0.00080 -0.00036 -0.00011
Mn4 -0.00196 0.01883 0.00591
Fe1 -0.00122 0.00297 -0.00799
Fe2 -0.00286 -0.00354 -0.00720
Fe3 -0.00153 -0.00145 -0.00773
Fe4 -0.02221 0.00155 -0.02241

V4 moved by 0.01500 0.00003 0.00001
Cl1 -0.00068 -0.00020 0.00040
Cl2 0.00127 -0.00097 -0.00029
Cl3 -0.00060 0.00123 -0.00059
Cl4 0.00108 -0.00130 -0.00061
Cl5 -0.00113 -0.00181 -0.00083
Cl6 0.00125 -0.00125 -0.00015
Cl7 0.00068 -0.00067 0.00007
Cl8 0.00097 0.00226 -0.00077
Cl9 -0.00072 -0.00206 0.00133
Cl10 -0.00007 -0.00370 0.00043
Cl11 -0.00074 0.00017 0.00018
Cl12 0.00061 -0.00052 -0.00071
Cl13 -0.00016 -0.00092 -0.00424
Cl14 0.06697 -0.00919 0.03151
Cl15 0.00075 -0.00075 -0.00055
Cl16 -0.00055 0.00052 -0.00195
Cl17 0.05314 0.00009 0.01349
Cl18 0.00226 -0.00139 -0.00133
Cl19 -0.00027 0.00124 0.00025
Cl20 0.00146 0.00012 -0.00256
Cl21 0.01656 -0.00833 0.00020
Cl22 -0.00039 -0.00101 0.00241
Cl23 0.02919 0.00448 -0.01702
Cl24 -0.00084 0.00005 0.00033
Cl25 0.02822 0.00135 -0.03613
Cl26 0.01490 -0.00884 -0.00370
Cl27 -0.00085 -0.00006 0.00053
Cl28 -0.00022 -0.00085 -0.00164
Cl29 0.00271 -0.00120 -0.00038
Cl30 0.00074 -0.00148 -0.00111
Cl31 0.00224 -0.00029 -0.00070
Cl32 -0.00044 0.00023 -0.00009
V1 -0.00186 -0.00086 0.00421
V2 0.00007 0.02503 0.00283
V3 -0.00181 0.00067 0.00014
V4 -0.18353 -0.00717 -0.00489
Mn1 0.00027 0.00089 0.00098
Mn2 -0.00150 -0.00033 0.00198
Mn3 -0.00126 -0.00009 0.00108
Mn4 -0.00003 0.00107 0.00110
Fe1 -0.00048 0.00093 0.00000
Fe2 0.00005 0.00359 -0.00024
Fe3 -0.02470 -0.00416 0.01452
Fe4 -0.00256 0.01549 0.00253

V4 moved by -0.01500 -0.00003 -0.00001
Cl1 -0.00119 0.00060 0.00018
Cl2 0.00065 -0.00037 -0.00035
Cl3 -0.00032 0.00250 0.00024
Cl4 0.00094 0.00009 -0.00044
Cl5 -0.00040 0.00274 0.00106
Cl6 0.00047 0.00093 0.00457
Cl7 0.00064 -0.00005 -0.00089
Cl8 -0.00251 -0.00058 0.00162
Cl9 -0.00118 0.00294 -0.00047
Cl10 0.00129 0.00286 -0.00127
Cl11 -0.00100 -0.00041 0.00180
Cl12 0.00035 -0.00047 -0.00040
Cl13 0.00214 0.00148 -0.00068
Cl14 -0.07159 0.00645 -0.03370
Cl15 0.00085 -0.00020 -0.00056
Cl16 -0.00102 0.00024 0.00247
Cl17 -0.05173 -0.00095 -0.01054
Cl18 -0.00047 0.00028 0.00087
Cl19 -0.00125 0.00161 -0.00016
Cl20 0.00110 -0.00085 0.00012
Cl21 -0.01708 0.00979 -0.00058
Cl22 -0.00027 0.00174 0.00000
Cl23 -0.02847 -0.00469 0.01697
Cl24 -0.00080 0.00151 0.00042
Cl25 -0.02967 -0.00046 0.03486
Cl26 -0.01342 0.00616 0.00367
Cl27 -0.00083 0.00058 0.00076
Cl28 0.00017 -0.00063 -0.00056
Cl29 -0.00074 0.00099 -0.00157
Cl30 0.00087 0.00075 0.00082
Cl31 -0.00068 -0.00097 0.00000
Cl32 -0.00065 0.00033 0.00020
V1 -0.00269 -0.00251 -0.00197
V2 0.00255 -0.02362 -0.00485
V3 -0.00020 -0.00194 0.00062
V4 0.18674 0.00969 0.00683
Mn1 -0.00087 -0.00153 -0.00061
Mn2 0.00133 0.00162 -0.00057
Mn3 0.00007 -0.00010 -0.00053
Mn4 -0.00040 -0.00016 0.00020
Fe1 0.00034 -0.00082 0.00035
Fe2 0.00010 -0.00380 0.00038
Fe3 0.02433 0.00449 -0.01413
Fe4 0.00449 -0.01526 -0.00418

V4 moved by -0.00151 0.01492 0.00000
Cl1 -0.00082 -0.00049 0.00006
Cl2 0.00082 -0.00173 -0.00070
Cl3 -0.00078 0.00086 -0.00061
Cl4 0.00093 -0.00208 0.00003
Cl5 -0.00332 -0.00341 -0.00038
Cl6 -0.00070 -0.00015 -0.00116
Cl7 -0.00022 -0.00092 -0.00073
Cl8 -0.00110 0.00109 0.00140
Cl9 -0.00265 -0.00362 0.00128
Cl10 -0.00150 -0.00463 0.00015
Cl11 -0.00083 0.00019 0.00080
Cl12 0.00089 -0.00012 0.00047
Cl13 -0.00092 0.00114 -0.00469
Cl14 -0.00897 0.01261 0.00199
Cl15 0.00089 -0.00080 -0.00076
Cl16 -0.00044 0.00095 0.00161
Cl17 -0.00840 0.00849 -0.00010
Cl18 0.00095 0.00206 0.00072
Cl19 -0.00034 0.00231 0.00116
Cl20 0.00104 0.00112 -0.00095
Cl21 -0.01528 0.05063 -0.00090
Cl22 -0.00108 0.00037 0.00376
Cl23 0.00325 0.01210 -0.00500
Cl24 -0.00042 0.00072 -0.00026
Cl25 0.00150 0.01624 -0.00865
Cl26 -0.01166 0.05820 0.01921
Cl27 -0.00113 -0.00020 0.00157
Cl28 -0.00031 -0.00107 -0.00152
Cl29 0.00101 -0.00104 0.00350
Cl30 -0.00134 -0.00570 -0.00078
Cl31 0.00072 -0.00065 0.00069
Cl32 -0.00077 -0.00029 -0.00016
V1 -0.00080 -0.00255 0.00395
V2 0.02527 0.00684 0.01160
V3 -0.00025 0.00076 -0.00450
V4 0.01152 -0.17297 0.00510
Mn1 -0.00063 -0.00138 -0.00026
Mn2 -0.00080 -0.00049 -0.00090
Mn3 0.00022 0.00098 -0.00045
Mn4 0.00032 0.00155 0.00064
Fe1 0.00057 0.00175 0.00162
Fe2 0.00287 0.00998 0.00019
Fe3 -0.00325 -0.00102 -0.00565
Fe4 0.01596 0.01438 -0.02240

V4 moved by 0.00151 -0.01492 0.00000
Cl1 -0.00100 0.00090 0.00045
Cl2 0.00109 0.00033 0.00003
Cl3 -0.00015 0.00285 0.00026
Cl4 0.00108 0.00089 -0.00107
Cl5 0.00173 0.00437 0.00065
Cl6 0.00252 -0.00023 0.00565
Cl7 0.00150 0.00020 -0.00015
Cl8 -0.00042 0.00044 -0.00059
Cl9 0.00071 0.00449 -0.00045
Cl10 0.00282 0.00387 -0.00092
Cl11 -0.00090 -0.00048 0.00121
Cl12 0.00008 -0.00084 -0.00154
Cl13 0.00295 -0.00061 -0.00017
Cl14 0.00899 -0.01565 -0.00040
Cl15 0.00072 -0.00013 -0.00038
Cl16 -0.00108 -0.00017 -0.00093
Cl17 0.00619 -0.00988 0.00107
Cl18 0.00082 -0.00302 -0.00115
Cl19 -0.00118 0.00059 -0.00104
Cl20 0.00153 -0.00191 -0.00149
Cl21 0.01572 -0.05343 -0.00046
Cl22 0.00041 0.00039 -0.00128
Cl23 -0.00221 -0.01162 0.00459
Cl24 -0.00120 0.00090 0.00097
Cl25 -0.00292 -0.01540 0.00895
Cl26 0.01217 -0.05623 -0.01807
Cl27 -0.00055 0.00073 -0.00025
Cl28 0.00025 -0.00043 -0.00067
Cl29 0.00092 0.00090 -0.00533
Cl30 0.00286 0.00490 0.00050
Cl31 0.00085 -0.00068 -0.00124
Cl32 -0.00033 0.00084 0.00025
V1 -0.00375 -0.00078 -0.00178
V2 -0.02318 -0.00525 -0.01416
V3 -0.00175 -0.00210 0.00515
V4 -0.00971 0.17516 -0.00494
Mn1 -0.00001 0.00061 0.00062
Mn2 0.00062 0.00178 0.00223
Mn3 -0.00139 -0.00106 0.00100
Mn4 -0.00074 -0.00064 0.00066
Fe1 -0.00069 -0.00165 -0.00109
Fe2 -0.00272 -0.01019 0.00000
Fe3 0.00285 0.00148 0.00554
Fe4 -0.01351 -0.01428 0.01982

V4 moved by -0.00329 -0.00206 0.01449
Cl1 -0.00054 0.00017 0.00298
Cl2 0.00115 0.00145 -0.00002
Cl3 -0.00075 0.00113 -0.00127
Cl4 0.00126 0.00028 -0.00200
Cl5 0.00118 0.00453 0.00228
Cl6 -0.00031 -0.00085 0.00157
Cl7 0.00090 -0.00052 0.00221
Cl8 -0.00160 0.00578 -0.00169
Cl9 -0.00107 0.00000 0.00079
Cl10 -0.00030 0.00022 0.00152
Cl11 -0.00093 0.00066 -0.00208
Cl12 -0.00043 -0.00078 -0.00362
Cl13 0.00215 0.00085 -0.00390
Cl14 0.01616 -0.00224 0.01685
Cl15 0.00047 -0.00093 -0.00163
Cl16 -0.00253 -0.00028 -0.00395
Cl17 0.01311 -0.00069 0.01791
Cl18 -0.00142 -0.00480 -0.00338
Cl19 -0.00182 0.00119 -0.00228
Cl20 0.00202 -0.00057 -0.00361
Cl21 -0.00144 0.00205 0.01168
Cl22 -0.00062 0.00246 -0.00184
Cl23 -0.03899 -0.01160 0.04989
Cl24 -0.00106 -0.00171 0.00048
Cl25 -0.04003 -0.00231 0.06479
Cl26 -0.00587 0.00097 0.01677
Cl27 -0.00077 0.00048 -0.00205
Cl28 -0.00035 -0.00032 -0.00310
Cl29 0.00019 0.00188 -0.00441
Cl30 0.00106 0.00183 0.00175
Cl31 0.00005 0.00123 -0.00572
Cl32 -0.00050 0.00080 -0.00078
V1 -0.00213 -0.00108 0.00681
V2 0.00235 0.00824 -0.00277
V3 -0.00042 -0.00255 0.00860
V4 0.03648 0.03068 -0.18777
Mn1 0.00203 0.00244 0.00463
Mn2 0.00140 -0.00023 0.00843
Mn3 -0.00120 -0.00380 0.00494
Mn4 0.00019 0.00037 0.00387
Fe1 -0.00043 0.00060 -0.00271
Fe2 -0.00078 -0.00397 -0.00506
Fe3 0.02032 -0.00235 0.02416
Fe4 0.00380 -0.02874 -0.00726

V4 moved by 0.00329 0.00206 -0.01449
Cl1 -0.00132 0.00023 -0.00238
Cl2 0.00077 -0.00276 -0.00061
Cl3 -0.00018 0.00260 0.00091
Cl4 0.00076 -0.00148 0.00094
Cl5 -0.00273 -0.00361 -0.00207
Cl6 0.00210 0.00056 0.00282
Cl7 0.00043 -0.00020 -0.00300
Cl8 0.00003 -0.00411 0.00256
Cl9 -0.00088 0.00088 0.00000
Cl10 0.00156 -0.00100 -0.00229
Cl11 -0.00080 -0.00089 0.00405
Cl12 0.00138 -0.00023 0.00250
Cl13 -0.00017 -0.00027 -0.00105
Cl14 -0.01586 0.00018 -0.01587
Cl15 0.00113 -0.00003 0.00052
Cl16 0.00096 0.00103 0.00446
Cl17 -0.01474 0.00019 -0.01732
Cl18 0.00317 0.00367 0.00291
Cl19 0.00031 0.00163 0.00236
Cl20 0.00053 -0.00017 0.00116
Cl21 0.00098 -0.00049 -0.01190
Cl22 -0.00003 -0.00172 0.00422
Cl23 0.03731 0.01058 -0.04612
Cl24 -0.00058 0.00326 0.00028
Cl25 0.04173 0.00454 -0.06918
Cl26 0.00728 -0.00359 -0.01701
Cl27 -0.00091 0.00004 0.00332
Cl28 0.00029 -0.00115 0.00089
Cl29 0.00179 -0.00208 0.00242
Cl30 0.00056 -0.00253 -0.00205
Cl31 0.00150 -0.00247 0.00501
Cl32 -0.00059 -0.00024 0.00089
V1 -0.00241 -0.00235 -0.00457
V2 0.00021 -0.00683 0.00099
V3 -0.00160 0.00130 -0.00779
V4 -0.03618 -0.02985 0.18789
Mn1 -0.00262 -0.00306 -0.00425
Mn2 -0.00157 0.00151 -0.00699
Mn3 0.00001 0.00358 -0.00439
Mn4 -0.00062 0.00054 -0.00256
Fe1 0.00029 -0.00050 0.00303
Fe2 0.00087 0.00373 0.00517
Fe3 -0.02023 0.00247 -0.02361
Fe4 -0.00195 0.02910 0.00572

Mn1 moved by 0.01500 0.00003 0.00001
Cl1 -0.00089 -0.00068 0.00143
Cl2 0.00087 -0.00198 -0.00108
Cl3 -0.00107 0.00078 -0.00081
Cl4 0.00265 -0.00107 -0.00160
Cl5 -0.00037 0.00053 0.00025
Cl6 0.00095 -0.00027 0.00207
Cl7 0.00211 -0.00106 0.00012
Cl8 -0.00039 -0.00119 0.00099
Cl9 -0.00094 0.00013 0.00046
Cl10 0.00067 -0.00084 -0.00042
Cl11 -0.00070 -0.00061 0.00114
Cl12 0.01085 -0.00054 -0.00672
Cl13 0.00092 0.00022 -0.00266
Cl14 -0.00018 -0.00125 -0.00004
Cl15 0.00439 -0.00327 -0.00122
Cl16 0.00344 -0.00265 0.00043
Cl17 -0.00046 -0.00089 -0.00200
Cl18 0.04318 -0.00613 0.01945
Cl19 0.00081 0.00208 0.00058
Cl20 0.00128 -0.00120 -0.00095
Cl21 -0.00044 0.00033 -0.00043
Cl22 -0.00036 0.00072 -0.00021
Cl23 -0.00106 -0.00089 -0.00237
Cl24 0.01571 0.00298 -0.02389
Cl25 -0.00067 0.00086 -0.00041
Cl26 0.00105 -0.00066 -0.00072
Cl27 0.01775 -0.00224 0.00296
Cl28 -0.00008 -0.00140 -0.00098
Cl29 0.00215 0.00007 -0.00135
Cl30 0.00092 -0.00027 -0.00010
Cl31 0.00041 -0.00285 0.00093
Cl32 -0.00112 -0.00137 -0.00012
V1 -0.00250 -0.00045 0.00139
V2 0.00160 0.00140 -0.00047
V3 -0.01216 -0.00400 0.00794
V4 0.00146 0.00060 0.00266
Mn1 -0.07999 -0.01837 -0.00221
Mn2 -0.00206 0.00555 -0.00014
Mn3 -0.00031 0.00201 0.00001
Mn4 -0.00047 0.00969 0.00281
Fe1 -0.00303 0.01053 0.00175
Fe2 -0.00064 0.00068 -0.00055
Fe3 -0.00266 0.01798 0.00383
Fe4 -0.00064 -0.00100 0.00020

Mn1 moved by -0.01500 -0.00003 -0.00001
Cl1 -0.00097 0.00109 -0.00087
Cl2 0.00106 0.00066 0.00045
Cl3 0.00014 0.00294 0.00046
Cl4 -0.00061 -0.00015 0.00055
Cl5 -0.00119 0.00042 -0.00003
Cl6 0.00080 -0.00006 0.00234
Cl7 -0.00080 0.00034 -0.00094
Cl8 -0.00116 0.00283 -0.00013
Cl9 -0.00100 0.00072 0.00036
Cl10 0.00060 0.00006 -0.00040
Cl11 -0.00105 0.00037 0.00085
Cl12 -0.00990 -0.00051 0.00589
Cl13 0.00108 0.00035 -0.00227
Cl14 0.00029 -0.00093 0.00091
Cl15 -0.00271 0.00204 0.00003
Cl16 -0.00509 0.00367 0.00013
Cl17 -0.00143 0.00022 0.00282
Cl18 -0.04423 0.00468 -0.02170
Cl19 -0.00232 0.00075 -0.00047
Cl20 0.00128 0.00046 -0.00149
Cl21 0.00003 0.00104 0.00001
Cl22 -0.00032 0.00001 0.00258
Cl23 0.00200 0.00090 0.00162
Cl24 -0.01713 -0.00109 0.02376
Cl25 -0.00113 -0.00034 0.00065
Cl26 0.00030 -0.00171 0.00070
Cl27 -0.01830 0.00274 -0.00088
Cl28 0.00002 -0.00008 -0.00122
Cl29 -0.00017 -0.00027 -0.00057
Cl30 0.00067 -0.00049 -0.00020
Cl31 0.00114 0.00163 -0.00162
Cl32 0.00006 0.00191 0.00024
V1 -0.00204 -0.00295 0.00083
V2 0.00098 0.00003 -0.00149
V3 0.01008 0.00274 -0.00714
V4 0.00032 0.00111 -0.00235
Mn1 0.08096 0.01789 0.00415
Mn2 0.00193 -0.00425 0.00152
Mn3 -0.00087 -0.00220 0.00052
Mn4 -0.00001 -0.00869 -0.00150
Fe1 0.00284 -0.01049 -0.00134
Fe2 0.00078 -0.00091 0.00069
Fe3 0.00251 -0.01778 -0.00356
Fe4 0.00254 0.00126 -0.00188

Mn1 moved by -0.00151 0.01492 0.00000
Cl1 -0.00124 0.00010 0.00237
Cl2 -0.00011 -0.00544 -0.00046
Cl3 -0.00047 0.00074 -0.00088
Cl4 0.00101 0.00212 -0.00169
Cl5 -0.00028 0.00116 0.00076
Cl6 0.00084 -0.00034 0.00217
Cl7 0.00098 -0.00111 0.00265
Cl8 -0.00220 -0.00292 0.00005
Cl9 -0.00111 -0.00015 0.00100
Cl10 0.00049 -0.00128 -0.00008
Cl11 -0.00139 -0.00293 0.00177
Cl12 0.00256 0.00318 -0.00116
Cl13 0.00087 0.00006 -0.00276
Cl14 -0.00039 -0.00144 -0.00022
Cl15 -0.01067 0.03339 0.00941
Cl16 -0.01359 0.03108 0.00469
Cl17 -0.00183 0.00010 -0.00193
Cl18 0.00097 0.00468 0.00086
Cl19 0.00006 0.00257 0.00205
Cl20 0.00092 -0.00209 -0.00077
Cl21 -0.00062 0.00010 -0.00055
Cl22 -0.00023 0.00050 0.00184
Cl23 -0.00028 0.00071 -0.00178
Cl24 0.00516 0.00654 -0.00897
Cl25 -0.00077 0.00095 -0.00035
Cl26 0.00064 -0.00041 0.00009
Cl27 -0.00328 0.00519 -0.00114
Cl28 -0.00145 -0.00271 -0.00203
Cl29 0.00127 0.00020 -0.00012
Cl30 0.00119 0.00026 0.00055
Cl31 -0.00126 -0.00257 -0.00012
Cl32 -0.00263 -0.00177 0.00039
V1 -0.00152 0.00113 0.00191
V2 0.00204 0.00193 -0.00066
V3 -0.00290 -0.00503 -0.00300
V4 0.00203 0.00002 0.00289
Mn1 -0.01022 -0.09021 0.00511
Mn2 0.00482 0.00778 -0.01101
Mn3 0.00143 0.00609 -0.00015
Mn4 0.00914 -0.00003 0.00944
Fe1 0.00732 0.00991 -0.01541
Fe2 0.00003 0.00065 -0.00347
Fe3 0.01458 0.00074 0.01094
Fe4 0.00011 -0.00144 -0.00223

Mn1 moved by 0.00151 -0.01492 0.00000
Cl1 -0.00062 0.00033 -0.00180
Cl2 0.00203 0.00413 -0.00017
Cl3 -0.00046 0.00299 0.00052
Cl4 0.00100 -0.00329 0.00063
Cl5 -0.00127 -0.00021 -0.00053
Cl6 0.00092 0.00002 0.00224
Cl7 0.00033 0.00040 -0.00344
Cl8 0.00066 0.00456 0.00082
Cl9 -0.00083 0.00101 -0.00018
Cl10 0.00078 0.00050 -0.00074
Cl11 -0.00034 0.00269 0.00019
Cl12 -0.00153 -0.00417 -0.00006
Cl13 0.00113 0.00050 -0.00217
Cl14 0.00050 -0.00073 0.00109
Cl15 0.01200 -0.03141 -0.00992
Cl16 0.01235 -0.03326 -0.00468
Cl17 -0.00004 -0.00079 0.00275
Cl18 0.00121 -0.00576 -0.00110
Cl19 -0.00159 0.00024 -0.00198
Cl20 0.00164 0.00133 -0.00168
Cl21 0.00021 0.00126 0.00013
Cl22 -0.00042 0.00023 0.00058
Cl23 0.00121 -0.00070 0.00103
Cl24 -0.00686 -0.00510 0.00985
Cl25 -0.00102 -0.00043 0.00060
Cl26 0.00071 -0.00197 -0.00011
Cl27 0.00144 -0.00461 0.00236
Cl28 0.00139 0.00122 -0.00017
Cl29 0.00070 -0.00039 -0.00181
Cl30 0.00041 -0.00101 -0.00084
Cl31 0.00284 0.00131 -0.00056
Cl32 0.00153 0.00233 -0.00027
V1 -0.00302 -0.00453 0.00034
V2 0.00055 -0.00050 -0.00131
V3 0.00086 0.00379 0.00368
V4 -0.00025 0.00171 -0.00258
Mn1 0.00934 0.08965 -0.00494
Mn2 -0.00506 -0.00653 0.01258
Mn3 -0.00261 -0.00628 0.00068
Mn4 -0.00947 0.00089 -0.00806
Fe1 -0.00737 -0.00985 0.01563
Fe2 0.00012 -0.00089 0.00358
Fe3 -0.01491 -0.00036 -0.01072
Fe4 0.00182 0.00170 0.00053

Mn1 moved by -0.00329 -0.00206 0.01449
Cl1 -0.00128 0.00164 -0.00228
Cl2 0.00105 0.00134 0.00137
Cl3 -0.00062 0.00046 -0.00019
Cl4 0.00021 -0.00307 -0.00159
Cl5 -0.00208 0.00002 -0.00127
Cl6 0.00093 0.00003 0.00096
Cl7 -0.00024 0.00106 -0.00284
Cl8 -0.00071 0.00072 0.00122
Cl9 -0.00054 0.00084 -0.00083
Cl10 0.00094 0.00024 -0.00148
Cl11 -0.00064 0.00052 0.00233
Cl12 -0.01544 0.00095 0.01886
Cl13 0.00077 0.00054 -0.00376
Cl14 -0.00046 -0.00130 -0.00015
Cl15 -0.00011 0.00019 0.00561
Cl16 -0.00107 0.00114 0.00582
Cl17 -0.00197 -0.00046 -0.00020
Cl18 0.01297 -0.00255 0.00722
Cl19 -0.00201 0.00435 -0.00073
Cl20 0.00165 0.00194 -0.00168
Cl21 -0.00064 0.00043 -0.00082
Cl22 -0.00067 0.00084 -0.00237
Cl23 0.00100 -0.00007 -0.00115
Cl24 -0.02815 -0.00111 0.04265
Cl25 -0.00047 0.00083 -0.00124
Cl26 0.00135 -0.00065 -0.00201
Cl27 0.00504 -0.00283 0.00603
Cl28 0.00004 -0.00098 0.00017
Cl29 -0.00019 0.00052 -0.00557
Cl30 -0.00009 -0.00111 -0.00135
Cl31 0.00099 -0.00036 0.00301
Cl32 0.00069 0.00160 0.00359
V1 -0.00216 -0.00213 0.00129
V2 0.00158 0.00046 0.00208
V3 0.00834 -0.00193 0.01555
V4 0.00136 0.00068 0.00377
Mn1 0.01616 0.02054 -0.08551
Mn2 -0.00102 -0.01347 -0.00295
Mn3 -0.00118 -0.00182 -0.00248
Mn4 0.00073 0.00723 -0.00299
Fe1 0.00195 -0.02099 -0.00522
Fe2 0.00104 -0.00103 0.00549
Fe3 0.00009 0.00705 -0.00291
Fe4 0.00287 -0.00030 0.00657

Mn1 moved by 0.00329 0.00206 -0.01449
Cl1 -0.00059 -0.00124 0.00284
Cl2 0.00088 -0.00266 -0.00201
Cl3 -0.00030 0.00326 -0.00016
Cl4 0.00179 0.00185 0.00055
Cl5 0.00053 0.00092 0.00149
Cl6 0.00083 -0.00035 0.00346
Cl7 0.00156 -0.00179 0.00202
Cl8 -0.00084 0.00091 -0.00035
Cl9 -0.00140 0.00002 0.00165
Cl10 0.00033 -0.00103 0.00067
Cl11 -0.00110 -0.00077 -0.00034
Cl12 0.01538 -0.00235 -0.01801
Cl13 0.00124 0.00002 -0.00117
Cl14 0.00057 -0.00087 0.00102
Cl15 0.00177 -0.00142 -0.00681
Cl16 -0.00056 -0.00009 -0.00521
Cl17 0.00011 -0.00021 0.00099
Cl18 -0.01112 0.00141 -0.00747
Cl19 0.00046 -0.00151 0.00082
Cl20 0.00092 -0.00266 -0.00076
Cl21 0.00023 0.00093 0.00040
Cl22 -0.00001 -0.00011 0.00475
Cl23 -0.00007 0.00008 0.00038
Cl24 0.02867 0.00383 -0.04482
Cl25 -0.00133 -0.00030 0.00148
Cl26 0.00000 -0.00171 0.00199
Cl27 -0.00658 0.00336 -0.00471
Cl28 -0.00009 -0.00049 -0.00236
Cl29 0.00216 -0.00072 0.00364
Cl30 0.00168 0.00035 0.00104
Cl31 0.00057 -0.00089 -0.00367
Cl32 -0.00178 -0.00106 -0.00350
V1 -0.00238 -0.00128 0.00092
V2 0.00100 0.00097 -0.00404
V3 -0.01021 0.00068 -0.01468
V4 0.00041 0.00103 -0.00344
Mn1 -0.01818 -0.02184 0.08651
Mn2 0.00085 0.01459 0.00430
Mn3 -0.00001 0.00163 0.00300
Mn4 -0.00119 -0.00633 0.00423
Fe1 -0.00209 0.02117 0.00565
Fe2 -0.00089 0.00081 -0.00534
Fe3 -0.00027 -0.00671 0.00328
Fe4 -0.00096 0.00056 -0.00824

Mn2 moved by 0.01500 0.00003 0.00001
Cl1 -0.00100 0.00012 0.00016
Cl2 0.00031 -0.00179 -0.00099
Cl3 -0.00050 0.00052 -0.00127
Cl4 0.00141 -0.00366 0.00026
Cl5 -0.00097 0.00024 -0.00023
Cl6 0.00251 -0.00055 0.00287
Cl7 0.00069 -0.00047 -0.00065
Cl8 0.00083 0.00045 -0.00103
Cl9 -0.00093 0.00007 0.00030
Cl10 0.00062 -0.00068 -0.00038
Cl11 0.00298 -0.00317 0.00026
Cl12 0.00531 -0.00455 -0.00039
Cl13 0.00097 -0.00052 -0.00214
Cl14 0.00053 -0.00103 0.00060
Cl15 0.00092 -0.00092 -0.00052
Cl16 0.00907 0.00009 -0.00509
Cl17 0.00003 -0.00011 0.00007
Cl18 0.00266 0.00042 -0.00013
Cl19 0.04069 -0.00573 0.01964
Cl20 0.01549 0.00115 -0.02377
Cl21 -0.00015 0.00073 -0.00016
Cl22 -0.00193 -0.00033 -0.00068
Cl23 0.00077 0.00032 -0.00179
Cl24 -0.00082 -0.00001 0.00067
Cl25 -0.00046 0.00073 -0.00061
Cl26 0.00085 -0.00076 -0.00044
Cl27 -0.00138 -0.00184 0.00159
Cl28 -0.00092 -0.00238 -0.00120
Cl29 0.00141 -0.00088 -0.00286
Cl30 0.00061 -0.00073 -0.00045
Cl31 0.01991 -0.00320 0.00220
Cl32 -0.00054 -0.00033 0.00015
V1 -0.00538 0.00848 0.00365
V2 0.00109 0.00150 -0.00143
V3 -0.00275 0.01982 0.00426
V4 -0.00052 0.00000 0.00125
Mn1 -0.00232 0.00444 -0.00058
Mn2 -0.07750 -0.01537 -0.00423
Mn3 -0.00097 0.00910 0.00254
Mn4 -0.00001 0.00254 0.00025
Fe1 -0.00026 0.00125 0.00049
Fe2 0.00025 0.00052 0.00067
Fe3 -0.01190 -0.00348 0.00763
Fe4 0.00130 -0.00001 0.00151

Mn2 moved by -0.01500 -0.00003 -0.00001
Cl1 -0.00087 0.00028 0.00042
Cl2 0.00161 0.00047 0.00036
Cl3 -0.00044 0.00321 0.00091
Cl4 0.00062 0.00245 -0.00131
Cl5 -0.00058 0.00071 0.00045
Cl6 -0.00075 0.00023 0.00156
Cl7 0.00063 -0.00025 -0.00017
Cl8 -0.00239 0.00122 0.00191
Cl9 -0.00101 0.00079 0.00053
Cl10 0.00064 -0.00010 -0.00043
Cl11 -0.00481 0.00317 0.00177
Cl12 -0.00424 0.00328 -0.00075
Cl13 0.00103 0.00108 -0.00278
Cl14 -0.00042 -0.00114 0.00027
Cl15 0.00069 -0.00003 -0.00060
Cl16 -0.01061 0.00073 0.00535
Cl17 -0.00190 -0.00057 0.00074
Cl18 -0.00089 -0.00154 -0.00032
Cl19 -0.03955 0.00878 -0.01787
Cl20 -0.01308 -0.00217 0.02208
Cl21 -0.00026 0.00064 -0.00026
Cl22 0.00126 0.00106 0.00307
Cl23 0.00017 -0.00031 0.00105
Cl24 -0.00081 0.00159 0.00009
Cl25 -0.00133 -0.00021 0.00085
Cl26 0.00050 -0.00161 0.00042
Cl27 -0.00029 0.00234 -0.00032
Cl28 0.00083 0.00092 -0.00101
Cl29 0.00058 0.00067 0.00092
Cl30 0.00098 -0.00003 0.00015
Cl31 -0.01957 0.00196 -0.00379
Cl32 -0.00056 0.00089 -0.00005
V1 0.00089 -0.01185 -0.00145
V2 0.00150 -0.00007 -0.00054
V3 0.00068 -0.02090 -0.00347
V4 0.00230 0.00172 -0.00094
Mn1 0.00168 -0.00509 0.00097
Mn2 0.07595 0.01659 0.00437
Mn3 -0.00017 -0.00939 -0.00201
Mn4 -0.00042 -0.00163 0.00105
Fe1 0.00012 -0.00116 -0.00012
Fe2 -0.00011 -0.00075 -0.00055
Fe3 0.01174 0.00378 -0.00739
Fe4 0.00061 0.00027 -0.00319

Mn2 moved by -0.00151 0.01492 0.00000
Cl1 -0.00103 -0.00004 0.00010
Cl2 0.00090 -0.00181 -0.00104
Cl3 -0.00152 -0.00250 -0.00072
Cl4 -0.00068 -0.00373 -0.00135
Cl5 -0.00112 -0.00002 -0.00034
Cl6 0.00192 -0.00078 0.00551
Cl7 0.00055 -0.00054 -0.00051
Cl8 -0.00074 0.00370 -0.00082
Cl9 -0.00107 -0.00034 0.00062
Cl10 0.00031 -0.00110 0.00030
Cl11 -0.01180 0.02839 0.01015
Cl12 -0.01201 0.03744 0.00625
Cl13 0.00035 0.00000 -0.00031
Cl14 0.00060 -0.00051 0.00105
Cl15 0.00018 -0.00346 0.00020
Cl16 0.00120 0.00411 0.00031
Cl17 -0.00069 -0.00009 0.00110
Cl18 0.00178 0.00079 0.00184
Cl19 -0.00300 0.00784 -0.00052
Cl20 0.00654 0.00563 -0.01066
Cl21 0.00023 0.00116 0.00051
Cl22 -0.00073 0.00095 -0.00021
Cl23 0.00071 0.00025 0.00026
Cl24 -0.00117 -0.00094 0.00090
Cl25 -0.00102 0.00100 0.00021
Cl26 0.00067 -0.00065 -0.00039
Cl27 -0.00224 -0.00164 0.00088
Cl28 -0.00229 -0.00288 -0.00127
Cl29 0.00011 0.00036 -0.00366
Cl30 0.00042 -0.00097 -0.00055
Cl31 -0.00146 0.00439 -0.00182
Cl32 -0.00187 -0.00166 -0.00098
V1 0.00500 0.00833 -0.01443
V2 0.00170 0.00160 -0.00463
V3 0.01262 -0.00078 0.01200
V4 0.00006 -0.00029 -0.00124
Mn1 0.00481 0.00686 -0.01208
Mn2 -0.00799 -0.09318 0.00561
Mn3 0.00830 -0.00055 0.00925
Mn4 0.00169 0.00683 0.00067
Fe1 0.00094 0.00282 0.00087
Fe2 0.00060 0.00123 0.00039
Fe3 -0.00225 -0.00477 -0.00301
Fe4 0.00246 -0.00050 0.00157

Mn2 moved by 0.00151 -0.01492 0.00000
Cl1 -0.00083 0.00044 0.00048
Cl2 0.00101 0.00047 0.00041
Cl3 0.00059 0.00618 0.00038
Cl4 0.00271 0.00256 0.00031
Cl5 -0.00043 0.00097 0.00056
Cl6 -0.00019 0.00046 -0.00115
Cl7 0.00077 -0.00018 -0.00031
Cl8 -0.00080 -0.00209 0.00170
Cl9 -0.00087 0.00120 0.00020
Cl10 0.00096 0.00031 -0.00111
Cl11 0.01033 -0.03142 -0.00873
Cl12 0.01270 -0.03518 -0.00678
Cl13 0.00166 0.00054 -0.00458
Cl14 -0.00049 -0.00167 -0.00018
Cl15 0.00141 0.00250 -0.00131
Cl16 -0.00284 -0.00336 0.00033
Cl17 -0.00119 -0.00059 -0.00031
Cl18 0.00001 -0.00185 -0.00225
Cl19 0.00110 -0.00501 0.00045
Cl20 -0.00392 -0.00625 0.00810
Cl21 -0.00065 0.00020 -0.00093
Cl22 0.00004 -0.00022 0.00258
Cl23 0.00024 -0.00024 -0.00103
Cl24 -0.00047 0.00252 -0.00014
Cl25 -0.00078 -0.00047 0.00003
Cl26 0.00068 -0.00172 0.00036
Cl27 0.00053 0.00217 0.00037
Cl28 0.00227 0.00141 -0.00092
Cl29 0.00186 -0.00056 0.00176
Cl30 0.00118 0.00021 0.00025
Cl31 0.00320 -0.00570 0.00120
Cl32 0.00078 0.00222 0.00110
V1 -0.00960 -0.01168 0.01681
V2 0.00084 -0.00017 0.00269
V3 -0.01449 -0.00052 -0.01118
V4 0.00171 0.00201 0.00156
Mn1 -0.00534 -0.00747 0.01228
Mn2 0.00804 0.09390 -0.00418
Mn3 -0.00958 0.00041 -0.00880
Mn4 -0.00212 -0.00595 0.00063
Fe1 -0.00108 -0.00274 -0.00053
Fe2 -0.00047 -0.00146 -0.00027
Fe3 0.00205 0.00502 0.00340
Fe4 -0.00057 0.00074 -0.00325

Mn2 moved by -0.00329 -0.00206 0.01449
Cl1 -0.00124 0.00042 -0.00106
Cl2 0.00073 -0.00232 -0.00040
Cl3 -0.00044 0.00538 0.00171
Cl4 0.00082 -0.00114 -0.00004
Cl5 -0.00128 0.00011 -0.00052
Cl6 0.00034 0.00104 -0.00006
Cl7 0.00058 -0.00019 -0.00174
Cl8 -0.00152 -0.00206 -0.00033
Cl9 -0.00069 0.00096 -0.00054
Cl10 0.00110 -0.00002 -0.00179
Cl11 -0.00208 0.00112 0.00799
Cl12 -0.00014 -0.00047 0.00494
Cl13 0.00063 0.00199 -0.00524
Cl14 -0.00153 -0.00143 -0.00125
Cl15 0.00101 0.00019 0.00090
Cl16 -0.01585 0.00221 0.01561
Cl17 -0.00204 0.00026 -0.00363
Cl18 -0.00064 0.00240 -0.00061
Cl19 0.01014 -0.00069 0.00660
Cl20 -0.02646 -0.00272 0.04431
Cl21 -0.00120 0.00007 -0.00133
Cl22 0.00060 0.00027 0.00029
Cl23 -0.00043 0.00049 -0.00397
Cl24 -0.00044 0.00327 -0.00007
Cl25 -0.00016 0.00082 -0.00195
Cl26 0.00117 -0.00053 -0.00141
Cl27 -0.00046 0.00039 0.00394
Cl28 0.00074 0.00009 0.00214
Cl29 -0.00016 -0.00022 -0.00213
Cl30 0.00032 -0.00079 -0.00086
Cl31 0.00753 -0.00338 0.00536
Cl32 -0.00033 0.00000 0.00132
V1 -0.00004 -0.02502 -0.00505
V2 0.00247 -0.00011 0.00458
V3 -0.00033 0.00683 -0.00162
V4 0.00256 -0.00017 0.00788
Mn1 -0.00131 -0.01387 -0.00337
Mn2 0.01555 0.02198 -0.08491
Mn3 0.00027 0.00655 -0.00336
Mn4 -0.00094 -0.00097 -0.00228
Fe1 0.00014 -0.00027 0.00048
Fe2 0.00049 -0.00019 0.00327
Fe3 0.01075 -0.00056 0.01499
Fe4 0.00175 0.00026 0.00321

Mn2 moved by 0.00329 0.00206 -0.01449
Cl1 -0.00062 -0.00001 0.00164
Cl2 0.00119 0.00099 -0.00024
Cl3 -0.00049 -0.00163 -0.00206
Cl4 0.00120 -0.00004 -0.00101
Cl5 -0.00027 0.00084 0.00075
Cl6 0.00143 -0.00135 0.00449
Cl7 0.00074 -0.00053 0.00093
Cl8 0.00000 0.00374 0.00119
Cl9 -0.00125 -0.00011 0.00137
Cl10 0.00016 -0.00076 0.00098
Cl11 0.00029 -0.00112 -0.00592
Cl12 0.00116 -0.00084 -0.00613
Cl13 0.00137 -0.00143 0.00031
Cl14 0.00163 -0.00074 0.00212
Cl15 0.00059 -0.00114 -0.00203
Cl16 0.01530 -0.00108 -0.01693
Cl17 0.00016 -0.00094 0.00444
Cl18 0.00245 -0.00352 0.00017
Cl19 -0.01171 0.00358 -0.00668
Cl20 0.02696 0.00083 -0.04374
Cl21 0.00079 0.00130 0.00092
Cl22 -0.00124 0.00046 0.00214
Cl23 0.00138 -0.00048 0.00321
Cl24 -0.00119 -0.00172 0.00083
Cl25 -0.00164 -0.00030 0.00219
Cl26 0.00018 -0.00184 0.00139
Cl27 -0.00122 0.00012 -0.00268
Cl28 -0.00081 -0.00156 -0.00434
Cl29 0.00211 0.00002 0.00020
Cl30 0.00127 0.00003 0.00057
Cl31 -0.00615 0.00211 -0.00609
Cl32 -0.00077 0.00056 -0.00123
V1 -0.00449 0.02150 0.00721
V2 0.00012 0.00154 -0.00656
V3 -0.00173 -0.00817 0.00229
V4 -0.00078 0.00189 -0.00758
Mn1 0.00070 0.01339 0.00380
Mn2 -0.01437 -0.01992 0.08546
Mn3 -0.00143 -0.00674 0.00397
Mn4 0.00051 0.00188 0.00359
Fe1 -0.00027 0.00037 -0.00010
Fe2 -0.00035 -0.00005 -0.00315
Fe3 -0.01110 0.00083 -0.01477
Fe4 0.00018 0.00001 -0.00492

Mn3 moved by 0.01500 0.00003 0.00001
Cl1 -0.00059 -0.00042 -0.00208
Cl2 0.04376 -0.00625 0.01967
Cl3 0.00098 0.00200 0.00045
Cl4 0.00104 -0.00133 -0.00031
Cl5 -0.00101 0.00007 -0.00023
Cl6 0.00034 0.00026 0.00018
Cl7 -0.00087 -0.00122 -0.00238
Cl8 0.01577 0.00310 -0.02374
Cl9 -0.00082 0.00091 -0.00004
Cl10 0.00116 0.00014 -0.00115
Cl11 0.01772 -0.00236 0.00303
Cl12 0.00046 -0.00113 -0.00043
Cl13 0.00215 0.00024 -0.00212
Cl14 0.00020 -0.00102 0.00052
Cl15 0.00048 -0.00266 0.00071
Cl16 -0.00136 -0.00124 0.00006
Cl17 -0.00094 -0.00127 0.00155
Cl18 0.00082 -0.00185 -0.00098
Cl19 -0.00134 0.00027 -0.00058
Cl20 0.00295 -0.00084 -0.00214
Cl21 0.00029 0.00078 -0.00007
Cl22 -0.00030 0.00026 0.00100
Cl23 0.00199 -0.00067 0.00018
Cl24 -0.00043 -0.00122 0.00096
Cl25 -0.00088 -0.00009 0.00022
Cl26 0.00069 -0.00161 -0.00008
Cl27 -0.00067 -0.00020 0.00077
Cl28 0.01070 -0.00060 -0.00682
Cl29 0.00090 -0.00017 -0.00120
Cl30 0.00060 -0.00070 -0.00052
Cl31 0.00436 -0.00348 -0.00107
Cl32 0.00358 -0.00274 0.00026
V1 -0.01295 -0.00449 0.00852
V2 -0.00097 -0.00042 0.00019
V3 -0.00120 0.00060 0.00074
V4 0.00023 0.00160 -0.00052
Mn1 -0.00003 0.00175 -0.00007
Mn2 -0.00051 0.00963 0.00278
Mn3 -0.08058 -0.01797 -0.00286
Mn4 -0.00209 0.00507 -0.00021
Fe1 -0.00249 0.01784 0.00385
Fe2 0.00073 -0.00018 0.00245
Fe3 -0.00316 0.01063 0.00177
Fe4 0.00127 0.00098 -0.00026

Mn3 moved by -0.01500 -0.00003 -0.00001
Cl1 -0.00129 0.00084 0.00267
Cl2 -0.04469 0.00457 -0.02213
Cl3 -0.00191 0.00167 -0.00078
Cl4 0.00098 0.00014 -0.00075
Cl5 -0.00054 0.00088 0.00045
Cl6 0.00135 -0.00058 0.00415
Cl7 0.00219 0.00050 0.00157
Cl8 -0.01709 -0.00113 0.02372
Cl9 -0.00112 -0.00005 0.00087
Cl10 0.00011 -0.00092 0.00034
Cl11 -0.01834 0.00212 -0.00027
Cl12 0.00050 0.00014 -0.00068
Cl13 -0.00014 0.00030 -0.00272
Cl14 -0.00009 -0.00115 0.00035
Cl15 0.00112 0.00174 -0.00182
Cl16 -0.00017 0.00198 0.00048
Cl17 -0.00094 0.00060 -0.00076
Cl18 0.00097 0.00077 0.00053
Cl19 -0.00018 0.00256 0.00067
Cl20 -0.00037 0.00008 -0.00029
Cl21 -0.00071 0.00059 -0.00035
Cl22 -0.00036 0.00047 0.00142
Cl23 -0.00105 0.00067 -0.00094
Cl24 -0.00121 0.00278 -0.00020
Cl25 -0.00091 0.00062 0.00002
Cl26 0.00065 -0.00076 0.00005
Cl27 -0.00102 0.00071 0.00052
Cl28 -0.01073 -0.00092 0.00493
Cl29 0.00107 -0.00002 -0.00076
Cl30 0.00098 -0.00006 0.00022
Cl31 -0.00272 0.00195 0.00032
Cl32 -0.00478 0.00357 -0.00011
V1 0.00840 0.00115 -0.00628
V2 0.00349 0.00184 -0.00213
V3 -0.00082 -0.00187 0.00002
V4 0.00155 0.00012 0.00084
Mn1 -0.00059 -0.00239 0.00043
Mn2 0.00028 -0.00827 -0.00136
Mn3 0.08102 0.01792 0.00499
Mn4 0.00171 -0.00417 0.00147
Fe1 0.00243 -0.01783 -0.00350
Fe2 -0.00059 -0.00006 -0.00233
Fe3 0.00288 -0.01040 -0.00144
Fe4 0.00067 -0.00071 -0.00143

Mn3 moved by -0.00151 0.01492 0.00000
Cl1 -0.00189 0.00048 -0.00199
Cl2 0.00081 0.00456 0.00062
Cl3 0.00033 0.00291 0.00182
Cl4 0.00066 -0.00228 -0.00008
Cl5 -0.00113 -0.00021 -0.00036
Cl6 0.00088 -0.00002 0.00266
Cl7 -0.00007 0.00047 -0.00182
Cl8 0.00534 0.00658 -0.00903
Cl9 -0.00094 0.00098 0.00001
Cl10 0.00060 0.00043 -0.00038
Cl11 -0.00320 0.00477 -0.00087
Cl12 -0.00090 -0.00246 -0.00148
Cl13 0.00128 0.00051 -0.00149
Cl14 0.00046 -0.00068 0.00121
Cl15 -0.00124 -0.00241 -0.00037
Cl16 -0.00288 -0.00166 0.00056
Cl17 -0.00134 -0.00062 0.00253
Cl18 -0.00018 -0.00536 -0.00039
Cl19 -0.00080 0.00025 -0.00068
Cl20 0.00130 0.00235 -0.00237
Cl21 0.00039 0.00128 0.00034
Cl22 -0.00041 0.00019 0.00106
Cl23 0.00080 -0.00063 0.00263
Cl24 -0.00225 -0.00294 0.00001
Cl25 -0.00118 -0.00047 0.00084
Cl26 0.00054 -0.00203 0.00025
Cl27 -0.00137 -0.00254 0.00135
Cl28 0.00209 0.00293 -0.00156
Cl29 0.00085 -0.00036 -0.00124
Cl30 0.00040 -0.00095 -0.00069
Cl31 -0.01076 0.03250 0.00948
Cl32 -0.01338 0.03187 0.00471
V1 -0.00406 -0.00603 -0.00214
V2 0.00022 -0.00054 -0.00232
V3 -0.00019 0.00219 0.00123
V4 0.00097 0.00180 -0.00343
Mn1 0.00175 0.00587 -0.00019
Mn2 0.00920 0.00017 0.00954
Mn3 -0.01030 -0.09009 0.00522
Mn4 0.00474 0.00756 -0.01113
Fe1 0.01456 0.00053 0.01093
Fe2 0.00127 -0.00077 0.00276
Fe3 0.00737 0.01020 -0.01532
Fe4 0.00161 0.00165 -0.00044

Mn3 moved by 0.00151 -0.01492 0.00000
Cl1 0.00003 -0.00008 0.00258
Cl2 0.00151 -0.00589 -0.00105
Cl3 -0.00127 0.00078 -0.00220
Cl4 0.00136 0.00107 -0.00098
Cl5 -0.00042 0.00116 0.00058
Cl6 0.00088 -0.00030 0.00176
Cl7 0.00137 -0.00120 0.00100
Cl8 -0.00694 -0.00508 0.01001
Cl9 -0.00100 -0.00013 0.00082
Cl10 0.00067 -0.00122 -0.00044
Cl11 0.00129 -0.00495 0.00277
Cl12 0.00185 0.00145 0.00036
Cl13 0.00072 0.00005 -0.00341
Cl14 -0.00035 -0.00149 -0.00033
Cl15 0.00287 0.00145 -0.00074
Cl16 0.00131 0.00242 -0.00001
Cl17 -0.00054 -0.00005 -0.00174
Cl18 0.00196 0.00429 -0.00004
Cl19 -0.00072 0.00260 0.00076
Cl20 0.00125 -0.00306 -0.00008
Cl21 -0.00081 0.00009 -0.00076
Cl22 -0.00025 0.00054 0.00135
Cl23 0.00014 0.00064 -0.00336
Cl24 0.00062 0.00450 0.00076
Cl25 -0.00062 0.00100 -0.00059
Cl26 0.00080 -0.00034 -0.00027
Cl27 -0.00030 0.00306 -0.00009
Cl28 -0.00207 -0.00441 -0.00075
Cl29 0.00112 0.00017 -0.00072
Cl30 0.00119 0.00019 0.00040
Cl31 0.01205 -0.03088 -0.00957
Cl32 0.01260 -0.03432 -0.00512
V1 -0.00049 0.00266 0.00428
V2 0.00235 0.00197 0.00034
V3 -0.00183 -0.00346 -0.00044
V4 0.00082 -0.00008 0.00373
Mn1 -0.00236 -0.00651 0.00055
Mn2 -0.00926 0.00107 -0.00804
Mn3 0.00884 0.09010 -0.00486
Mn4 -0.00524 -0.00668 0.01260
Fe1 -0.01480 -0.00033 -0.01064
Fe2 -0.00114 0.00055 -0.00263
Fe3 -0.00752 -0.00996 0.01546
Fe4 0.00033 -0.00139 -0.00125

Mn3 moved by -0.00329 -0.00206 0.01449
Cl1 -0.00199 0.00005 -0.00044
Cl2 0.01323 -0.00276 0.00723
Cl3 -0.00156 0.00532 -0.00092
Cl4 0.00135 0.00168 -0.00097
Cl5 -0.00121 0.00010 -0.00055
Cl6 0.00089 0.00023 -0.00089
Cl7 0.00117 -0.00045 -0.00124
Cl8 -0.02801 -0.00120 0.04234
Cl9 -0.00052 0.00096 -0.00085
Cl10 0.00127 0.00010 -0.00244
Cl11 0.00516 -0.00332 0.00671
Cl12 0.00050 -0.00077 0.00072
Cl13 -0.00011 0.00119 -0.00767
Cl14 -0.00096 -0.00168 -0.00070
Cl15 0.00100 -0.00019 0.00276
Cl16 0.00048 0.00168 0.00388
Cl17 -0.00126 0.00117 -0.00209
Cl18 0.00097 0.00150 0.00148
Cl19 -0.00098 0.00002 -0.00002
Cl20 0.00049 -0.00293 -0.00237
Cl21 -0.00174 0.00027 -0.00177
Cl22 -0.00024 0.00054 -0.00007
Cl23 -0.00045 0.00137 -0.00268
Cl24 -0.00075 0.00073 0.00115
Cl25 -0.00041 0.00067 -0.00125
Cl26 0.00097 -0.00062 -0.00095
Cl27 -0.00060 0.00090 0.00196
Cl28 -0.01619 0.00055 0.01773
Cl29 0.00072 0.00014 -0.00229
Cl30 0.00032 -0.00067 -0.00072
Cl31 -0.00014 0.00009 0.00597
Cl32 -0.00080 0.00103 0.00556
V1 0.00670 -0.00345 0.01626
V2 0.00378 0.00009 0.00657
V3 -0.00091 -0.00107 0.00065
V4 0.00181 -0.00006 0.00557
Mn1 -0.00090 -0.00208 -0.00257
Mn2 0.00090 0.00759 -0.00291
Mn3 0.01519 0.02068 -0.08489
Mn4 -0.00126 -0.01344 -0.00298
Fe1 0.00014 0.00694 -0.00269
Fe2 0.00064 -0.00006 0.00377
Fe3 0.00192 -0.02082 -0.00564
Fe4 0.00135 -0.00004 0.00225

Mn3 moved by 0.00329 0.00206 -0.01449
Cl1 0.00014 0.00036 0.00099
Cl2 -0.01125 0.00137 -0.00766
Cl3 0.00060 -0.00161 0.00057
Cl4 0.00067 -0.00286 -0.00008
Cl5 -0.00034 0.00085 0.00077
Cl6 0.00082 -0.00054 0.00525
Cl7 0.00013 -0.00027 0.00040
Cl8 0.02861 0.00400 -0.04437
Cl9 -0.00142 -0.00010 0.00167
Cl10 0.00001 -0.00088 0.00163
Cl11 -0.00675 0.00310 -0.00471
Cl12 0.00046 -0.00023 -0.00181
Cl13 0.00211 -0.00065 0.00280
Cl14 0.00106 -0.00050 0.00156
Cl15 0.00061 -0.00075 -0.00384
Cl16 -0.00204 -0.00095 -0.00337
Cl17 -0.00062 -0.00185 0.00288
Cl18 0.00082 -0.00258 -0.00193
Cl19 -0.00054 0.00282 0.00012
Cl20 0.00205 0.00217 -0.00006
Cl21 0.00133 0.00109 0.00135
Cl22 -0.00042 0.00019 0.00249
Cl23 0.00139 -0.00138 0.00193
Cl24 -0.00089 0.00083 -0.00040
Cl25 -0.00139 -0.00015 0.00149
Cl26 0.00037 -0.00175 0.00092
Cl27 -0.00108 -0.00039 -0.00066
Cl28 0.01515 -0.00242 -0.01798
Cl29 0.00125 -0.00033 0.00033
Cl30 0.00127 -0.00008 0.00042
Cl31 0.00176 -0.00162 -0.00674
Cl32 -0.00037 -0.00018 -0.00537
V1 -0.01106 0.00010 -0.01393
V2 -0.00124 0.00133 -0.00851
V3 -0.00112 -0.00021 0.00010
V4 -0.00003 0.00179 -0.00524
Mn1 0.00028 0.00144 0.00292
Mn2 -0.00110 -0.00633 0.00426
Mn3 -0.01779 -0.02155 0.08603
Mn4 0.00084 0.01417 0.00422
Fe1 -0.00023 -0.00678 0.00314
Fe2 -0.00051 -0.00019 -0.00363
Fe3 -0.00216 0.02118 0.00600
Fe4 0.00058 0.00030 -0.00394

Mn4 moved by 0.01500 0.00003 0.00001
Cl1 -0.00001 0.00042 -0.00003
Cl2 0.00274 0.00028 -0.00020
Cl3 0.04071 -0.00552 0.01942
Cl4 0.01525 0.00092 -0.02334
Cl5 -0.00071 0.00055 0.00012
Cl6 -0.00103 -0.00077 -0.00006
Cl7 0.00093 -0.00001 -0.00183
Cl8 -0.00079 0.00002 0.00072
Cl9 -0.00063 0.00088 -0.00027
Cl10 0.00092 0.00016 -0.00087
Cl11 -0.00143 -0.00214 0.00178
Cl12 -0.00034 -0.00207 -0.00051
Cl13 0.00149 -0.00060 -0.00394
Cl14 -0.00010 -0.00140 0.00022
Cl15 0.01975 -0.00314 0.00183
Cl16 -0.00078 -0.00021 0.00039
Cl17 -0.00101 -0.00042 0.00030
Cl18 0.00026 -0.00165 -0.00087
Cl19 -0.00084 -0.00007 -0.00110
Cl20 0.00167 -0.00343 -0.00043
Cl21 -0.00045 0.00053 -0.00065
Cl22 0.00110 -0.00003 0.00163
Cl23 0.00050 -0.00009 -0.00057
Cl24 0.00077 0.00042 -0.00110
Cl25 -0.00085 -0.00012 0.00005
Cl26 0.00069 -0.00144 -0.00003
Cl27 0.00298 -0.00260 -0.00012
Cl28 0.00507 -0.00475 -0.00072
Cl29 0.00093 -0.00092 -0.00043
Cl30 0.00118 -0.00037 -0.00002
Cl31 0.00088 -0.00108 -0.00031
Cl32 0.00930 0.00003 -0.00549
V1 -0.00377 0.01908 0.00499
V2 0.00121 0.00042 0.00144
V3 -0.00373 0.00971 0.00299
V4 0.00108 0.00141 0.00070
Mn1 -0.00051 0.00897 0.00245
Mn2 0.00012 0.00258 0.00027
Mn3 -0.00250 0.00473 -0.00058
Mn4 -0.07742 -0.01597 -0.00372
Fe1 -0.01170 -0.00354 0.00768
Fe2 -0.00119 -0.00106 0.00107
Fe3 -0.00032 0.00134 0.00040
Fe4 0.00055 0.00097 -0.00127

Mn4 moved by -0.01500 -0.00003 -0.00001
Cl1 -0.00185 -0.00002 0.00061
Cl2 -0.00084 -0.00164 -0.00044
Cl3 -0.03900 0.00946 -0.01810
Cl4 -0.01337 -0.00239 0.02305
Cl5 -0.00084 0.00040 0.00010
Cl6 0.00275 0.00046 0.00443
Cl7 0.00038 -0.00071 0.00102
Cl8 -0.00076 0.00163 0.00014
Cl9 -0.00131 -0.00002 0.00109
Cl10 0.00035 -0.00094 0.00006
Cl11 -0.00030 0.00188 0.00018
Cl12 0.00127 0.00110 -0.00060
Cl13 0.00052 0.00114 -0.00094
Cl14 0.00021 -0.00078 0.00065
Cl15 -0.01938 0.00221 -0.00385
Cl16 -0.00078 0.00097 0.00013
Cl17 -0.00087 -0.00026 0.00050
Cl18 0.00152 0.00056 0.00043
Cl19 -0.00070 0.00290 0.00118
Cl20 0.00089 0.00268 -0.00200
Cl21 0.00003 0.00084 0.00023
Cl22 -0.00175 0.00076 0.00079
Cl23 0.00044 0.00010 -0.00018
Cl24 -0.00242 0.00118 0.00187
Cl25 -0.00095 0.00064 0.00019
Cl26 0.00066 -0.00093 0.00000
Cl27 -0.00475 0.00336 0.00146
Cl28 -0.00500 0.00301 -0.00150
Cl29 0.00103 0.00073 -0.00151
Cl30 0.00041 -0.00038 -0.00028
Cl31 0.00068 -0.00017 -0.00039
Cl32 -0.01038 0.00059 0.00534
V1 -0.00080 -0.02228 -0.00274
V2 0.00133 0.00101 -0.00340
V3 0.00177 -0.01093 -0.00226
V4 0.00070 0.00031 -0.00039
Mn1 -0.00005 -0.00970 -0.00210
Mn2 -0.00029 -0.00131 0.00114
Mn3 0.00130 -0.00494 0.00115
Mn4 0.07565 0.01678 0.00373
Fe1 0.01163 0.00365 -0.00736
Fe2 0.00133 0.00082 -0.00094
Fe3 0.00009 -0.00107 -0.00010
Fe4 0.00138 -0.00071 -0.00043

Mn4 moved by -0.00151 0.01492 0.00000
Cl1 -0.00070 0.00047 0.00102
Cl2 0.00184 0.00061 0.00173
Cl3 -0.00231 0.00888 -0.00066
Cl4 0.00621 0.00527 -0.00975
Cl5 -0.00038 0.00108 0.00077
Cl6 0.00098 0.00027 0.00138
Cl7 0.00088 -0.00012 0.00028
Cl8 -0.00112 -0.00092 0.00097
Cl9 -0.00108 0.00107 0.00060
Cl10 0.00063 0.00025 -0.00089
Cl11 -0.00217 -0.00220 0.00164
Cl12 -0.00154 -0.00253 -0.00050
Cl13 0.00021 0.00105 -0.00597
Cl14 -0.00038 -0.00159 0.00014
Cl15 -0.00163 0.00459 -0.00208
Cl16 -0.00213 -0.00156 -0.00069
Cl17 -0.00105 -0.00058 0.00026
Cl18 0.00087 -0.00172 -0.00089
Cl19 -0.00196 -0.00323 -0.00041
Cl20 -0.00040 -0.00349 -0.00224
Cl21 -0.00063 0.00030 -0.00071
Cl22 0.00036 -0.00026 0.00412
Cl23 0.00035 -0.00017 -0.00041
Cl24 -0.00081 0.00367 -0.00089
Cl25 -0.00101 -0.00058 0.00044
Cl26 0.00052 -0.00175 0.00055
Cl27 -0.01179 0.02930 0.00961
Cl28 -0.01294 0.03589 0.00517
Cl29 0.00034 -0.00045 0.00171
Cl30 0.00127 0.00032 0.00051
Cl31 0.00024 -0.00357 0.00051
Cl32 0.00156 0.00406 -0.00010
V1 0.01081 -0.00239 0.01286
V2 0.00334 0.00018 0.00158
V3 0.00667 0.00960 -0.01540
V4 0.00148 0.00196 0.00031
Mn1 0.00880 -0.00078 0.00904
Mn2 0.00196 0.00703 0.00069
Mn3 0.00425 0.00702 -0.01184
Mn4 -0.00852 -0.09253 0.00565
Fe1 -0.00221 -0.00476 -0.00307
Fe2 -0.00062 -0.00156 -0.00143
Fe3 0.00088 0.00299 0.00075
Fe4 0.00092 0.00086 -0.00434

Mn4 moved by 0.00151 -0.01492 0.00000
Cl1 -0.00117 -0.00007 -0.00045
Cl2 0.00009 -0.00191 -0.00233
Cl3 0.00099 -0.00521 0.00014
Cl4 -0.00412 -0.00634 0.00856
Cl5 -0.00117 -0.00014 -0.00056
Cl6 0.00070 -0.00058 0.00293
Cl7 0.00044 -0.00059 -0.00111
Cl8 -0.00043 0.00258 -0.00009
Cl9 -0.00086 -0.00021 0.00023
Cl10 0.00064 -0.00102 0.00007
Cl11 0.00041 0.00199 0.00028
Cl12 0.00252 0.00153 -0.00062
Cl13 0.00178 -0.00051 0.00117
Cl14 0.00049 -0.00058 0.00073
Cl15 0.00341 -0.00560 0.00104
Cl16 0.00059 0.00233 0.00122
Cl17 -0.00083 -0.00010 0.00055
Cl18 0.00090 0.00062 0.00045
Cl19 0.00045 0.00604 0.00050
Cl20 0.00296 0.00277 -0.00018
Cl21 0.00021 0.00107 0.00029
Cl22 -0.00102 0.00098 -0.00174
Cl23 0.00060 0.00018 -0.00034
Cl24 -0.00082 -0.00212 0.00166
Cl25 -0.00078 0.00110 -0.00020
Cl26 0.00083 -0.00063 -0.00058
Cl27 0.01036 -0.03161 -0.00888
Cl28 0.01265 -0.03417 -0.00675
Cl29 0.00163 0.00024 -0.00366
Cl30 0.00032 -0.00108 -0.00081
Cl31 0.00130 0.00231 -0.00120
Cl32 -0.00274 -0.00351 0.00033
V1 -0.01513 -0.00098 -0.01060
V2 -0.00085 0.00122 -0.00352
V3 -0.00878 -0.01084 0.01632
V4 0.00029 -0.00024 0.00000
Mn1 -0.00951 0.00018 -0.00876
Mn2 -0.00213 -0.00578 0.00072
Mn3 -0.00532 -0.00718 0.01220
Mn4 0.00834 0.09302 -0.00433
Fe1 0.00210 0.00482 0.00354
Fe2 0.00076 0.00133 0.00156
Fe3 -0.00111 -0.00272 -0.00049
Fe4 0.00100 -0.00058 0.00267

Mn4 moved by -0.00329 -0.00206 0.01449
Cl1 -0.00205 0.00062 -0.00373
Cl2 -0.00061 0.00223 -0.00076
Cl3 0.01052 -0.00014 0.00645
Cl4 -0.02692 -0.00291 0.04540
Cl5 -0.00165 -0.00026 -0.00111
Cl6 0.00186 -0.00030 0.00149
Cl7 -0.00024 0.00018 -0.00405
Cl8 -0.00040 0.00326 0.00001
Cl9 -0.00027 0.00100 -0.00163
Cl10 0.00109 0.00026 -0.00186
Cl11 -0.00052 -0.00005 0.00436
Cl12 0.00125 0.00031 0.00265
Cl13 -0.00006 0.00024 -0.00370
Cl14 -0.00043 -0.00137 -0.00021
Cl15 0.00736 -0.00326 0.00502
Cl16 -0.00055 0.00011 0.00155
Cl17 -0.00122 -0.00009 -0.00091
Cl18 0.00067 -0.00215 -0.00028
Cl19 -0.00076 0.00487 0.00189
Cl20 0.00115 -0.00095 -0.00070
Cl21 -0.00075 0.00043 -0.00086
Cl22 -0.00085 0.00157 -0.00118
Cl23 0.00040 0.00018 -0.00166
Cl24 -0.00157 -0.00204 -0.00039
Cl25 -0.00061 0.00086 -0.00099
Cl26 0.00112 -0.00077 -0.00131
Cl27 -0.00199 0.00138 0.00749
Cl28 -0.00069 -0.00066 0.00433
Cl29 0.00055 0.00157 -0.00381
Cl30 -0.00057 -0.00085 -0.00162
Cl31 0.00099 0.00002 0.00114
Cl32 -0.01584 0.00204 0.01604
V1 -0.00177 0.00578 -0.00103
V2 0.00213 0.00062 0.00297
V3 0.00117 -0.02385 -0.00545
V4 0.00119 0.00061 0.00332
Mn1 0.00057 0.00628 -0.00345
Mn2 -0.00080 -0.00071 -0.00221
Mn3 -0.00160 -0.01372 -0.00327
Mn4 0.01600 0.02192 -0.08582
Fe1 0.01082 -0.00065 0.01504
Fe2 0.00161 -0.00073 0.00776
Fe3 0.00006 -0.00016 0.00032
Fe4 0.00219 -0.00071 0.00474

Mn4 moved by 0.00329 0.00206 -0.01449
Cl1 0.00019 -0.00022 0.00431
Cl2 0.00256 -0.00359 0.00013
Cl3 -0.01150 0.00392 -0.00697
Cl4 0.02687 0.00057 -0.04342
Cl5 0.00010 0.00121 0.00134
Cl6 -0.00009 -0.00003 0.00294
Cl7 0.00156 -0.00090 0.00323
Cl8 -0.00115 -0.00163 0.00086
Cl9 -0.00167 -0.00015 0.00246
Cl10 0.00018 -0.00105 0.00105
Cl11 -0.00122 -0.00020 -0.00241
Cl12 -0.00030 -0.00129 -0.00375
Cl13 0.00204 0.00031 -0.00119
Cl14 0.00054 -0.00080 0.00109
Cl15 -0.00593 0.00230 -0.00617
Cl16 -0.00101 0.00065 -0.00104
Cl17 -0.00066 -0.00060 0.00171
Cl18 0.00110 0.00105 -0.00017
Cl19 -0.00077 -0.00202 -0.00180
Cl20 0.00141 0.00022 -0.00174
Cl21 0.00034 0.00093 0.00044
Cl22 0.00020 -0.00083 0.00360
Cl23 0.00054 -0.00017 0.00091
Cl24 -0.00004 0.00364 0.00114
Cl25 -0.00119 -0.00034 0.00123
Cl26 0.00023 -0.00160 0.00129
Cl27 0.00026 -0.00060 -0.00612
Cl28 0.00070 -0.00111 -0.00661
Cl29 0.00142 -0.00177 0.00187
Cl30 0.00216 0.00010 0.00132
Cl31 0.00057 -0.00127 -0.00185
Cl32 0.01578 -0.00109 -0.01784
V1 -0.00279 -0.00924 0.00316
V2 0.00045 0.00082 -0.00495
V3 -0.00318 0.02247 0.00615
V4 0.00058 0.00111 -0.00302
Mn1 -0.00115 -0.00691 0.00388
Mn2 0.00063 0.00200 0.00363
Mn3 0.00041 0.01369 0.00387
Mn4 -0.01506 -0.02025 0.08626
Fe1 -0.01109 0.00074 -0.01474
Fe2 -0.00148 0.00050 -0.00764
Fe3 -0.00029 0.00044 -0.00001
Fe4 -0.00026 0.00096 -0.00645

Fe1 moved by 0.01500 0.00003 0.00001
Cl1 0.03043 0.00660 -0.02054
Cl2 0.01068 -0.00750 0.00034
Cl3 -0.00152 0.00137 -0.00242
Cl4 0.00161 -0.00108 0.00011
Cl5 0.00028 -0.00061 -0.00117
Cl6 0.00080 -0.00009 0.00144
Cl7 0.05629 0.00225 0.01130
Cl8 -0.00070 -0.00066 0.00126
Cl9 0.00073 0.00063 0.00041
Cl10 0.00243 0.00033 -0.00162
Cl11 -0.00167 -0.00118 -0.00012
Cl12 0.00047 -0.00136 -0.00030
Cl13 0.00102 0.00026 -0.00307
Cl14 0.00018 -0.00105 0.00048
Cl15 0.01729 -0.00167 -0.00899
Cl16 -0.00047 0.00054 -0.00004
Cl17 -0.00079 -0.00048 0.00082
Cl18 0.00116 -0.00122 -0.00059
Cl19 -0.00075 0.00112 -0.00023
Cl20 0.00131 -0.00080 -0.00129
Cl21 0.00016 0.00049 -0.00011
Cl22 -0.00034 0.00027 0.00075
Cl23 0.00063 -0.00012 -0.00027
Cl24 0.00699 -0.00722 -0.00322
Cl25 -0.00094 -0.00004 0.00023
Cl26 0.00057 -0.00172 -0.00003
Cl27 0.00099 0.00060 0.00001
Cl28 0.00137 -0.00173 -0.00310
Cl29 0.00099 -0.00017 -0.00140
Cl30 0.00052 -0.00106 -0.00264
Cl31 0.00115 -0.00070 -0.00003
Cl32 0.02837 -0.00542 0.00365
V1 -0.00200 -0.00054 0.00282
V2 0.00032 0.00080 0.00020
V3 -0.00162 0.00022 0.00157
V4 0.00048 0.00145 -0.00022
Mn1 -0.00320 0.00680 0.00254
Mn2 -0.00027 0.00165 0.00101
Mn3 -0.00310 0.01445 0.00197
Mn4 -0.01191 -0.00291 0.00888
Fe1 -0.11315 0.00156 -0.00391
Fe2 -0.02535 -0.00472 0.01528
Fe3 -0.00109 0.00076 0.00002
Fe4 0.00159 0.00190 0.00021

Fe1 moved by -0.01500 -0.00003 -0.00001
Cl1 -0.03209 -0.00598 0.02018
Cl2 -0.00858 0.00568 -0.00106
Cl3 0.00056 0.00236 0.00205
Cl4 0.00042 -0.00011 -0.00118
Cl5 -0.00184 0.00158 0.00143
Cl6 0.00095 -0.00023 0.00298
Cl7 -0.05844 -0.00292 -0.01436
Cl8 -0.00084 0.00228 -0.00039
Cl9 -0.00268 0.00023 0.00041
Cl10 -0.00117 -0.00114 0.00083
Cl11 -0.00008 0.00093 0.00209
Cl12 0.00049 0.00035 -0.00080
Cl13 0.00098 0.00030 -0.00185
Cl14 -0.00008 -0.00112 0.00040
Cl15 -0.01580 0.00059 0.00839
Cl16 -0.00110 0.00021 0.00057
Cl17 -0.00110 -0.00020 -0.00001
Cl18 0.00060 0.00014 0.00014
Cl19 -0.00076 0.00172 0.00031
Cl20 0.00124 0.00005 -0.00115
Cl21 -0.00058 0.00087 -0.00031
Cl22 -0.00031 0.00046 0.00167
Cl23 0.00033 0.00013 -0.00048
Cl24 -0.00883 0.00926 0.00407
Cl25 -0.00086 0.00057 0.00001
Cl26 0.00077 -0.00065 0.00001
Cl27 -0.00266 -0.00006 0.00128
Cl28 -0.00141 0.00023 0.00088
Cl29 0.00098 -0.00002 -0.00055
Cl30 0.00107 0.00030 0.00234
Cl31 0.00042 -0.00056 -0.00066
Cl32 -0.02734 0.00599 -0.00219
V1 -0.00254 -0.00286 -0.00059
V2 0.00227 0.00063 -0.00217
V3 -0.00041 -0.00150 -0.00080
V4 0.00130 0.00026 0.00054
Mn1 0.00265 -0.00738 -0.00224
Mn2 0.00010 -0.00035 0.00039
Mn3 0.00181 -0.01458 -0.00144
Mn4 0.01142 0.00380 -0.00756
Fe1 0.11430 -0.00167 0.00573
Fe2 0.02562 0.00450 -0.01526
Fe3 0.00087 -0.00047 0.00026
Fe4 0.00034 -0.00163 -0.00191

Fe1 moved by -0.00151 0.01492 0.00000
Cl1 0.00418 0.00680 -0.00520
Cl2 -0.01659 0.06357 0.00644
Cl3 -0.00063 0.00351 0.00031
Cl4 0.00085 -0.00013 0.00020
Cl5 -0.00122 0.00252 0.00073
Cl6 0.00062 -0.00027 0.00238
Cl7 -0.00506 0.00485 -0.00298
Cl8 -0.00260 -0.00529 0.00126
Cl9 -0.00119 0.00037 0.00105
Cl10 -0.00029 -0.00012 0.00088
Cl11 -0.00065 0.00005 -0.00016
Cl12 0.00019 -0.00146 0.00035
Cl13 0.00096 0.00031 -0.00254
Cl14 -0.00033 -0.00190 0.00014
Cl15 0.00366 0.00845 -0.00212
Cl16 -0.00192 -0.00445 0.00104
Cl17 -0.00197 -0.00105 0.00048
Cl18 -0.00145 -0.00648 -0.00082
Cl19 -0.00089 0.00020 -0.00009
Cl20 0.00123 -0.00111 -0.00148
Cl21 -0.00050 -0.00006 -0.00052
Cl22 -0.00019 0.00034 0.00147
Cl23 0.00071 -0.00106 -0.00008
Cl24 -0.01485 0.06149 0.01764
Cl25 -0.00087 -0.00015 -0.00002
Cl26 0.00116 -0.00100 -0.00075
Cl27 -0.00037 0.00012 0.00485
Cl28 -0.00109 0.00162 -0.00406
Cl29 0.00072 -0.00014 -0.00055
Cl30 0.00127 0.00083 0.00071
Cl31 -0.00139 -0.00447 -0.00064
Cl32 -0.00370 0.01113 -0.00139
V1 -0.00129 -0.00301 0.00276
V2 0.00276 0.00216 -0.00250
V3 0.00011 0.00068 -0.00229
V4 0.00180 0.00259 0.00119
Mn1 0.01040 0.00991 -0.01776
Mn2 0.00113 0.00344 0.00105
Mn3 0.01745 0.00063 0.01155
Mn4 -0.00262 -0.00434 -0.00249
Fe1 0.01312 -0.15687 -0.00194
Fe2 -0.00237 -0.00441 -0.00556
Fe3 0.00064 0.01349 -0.00026
Fe4 0.00107 -0.00132 -0.00028

Fe1 moved by 0.00151 -0.01492 0.00000
Cl1 -0.00632 -0.00657 0.00614
Cl2 0.01790 -0.05953 -0.00571
Cl3 -0.00029 0.00024 -0.00065
Cl4 0.00117 -0.00109 -0.00125
Cl5 -0.00033 -0.00161 -0.00051
Cl6 0.00114 -0.00005 0.00203
Cl7 0.00687 -0.00565 0.00239
Cl8 0.00103 0.00692 -0.00038
Cl9 -0.00075 0.00052 -0.00025
Cl10 0.00155 -0.00062 -0.00169
Cl11 -0.00108 -0.00029 0.00210
Cl12 0.00076 0.00045 -0.00148
Cl13 0.00104 0.00026 -0.00239
Cl14 0.00045 -0.00026 0.00075
Cl15 -0.00192 -0.00937 0.00080
Cl16 0.00037 0.00524 -0.00052
Cl17 0.00010 0.00037 0.00035
Cl18 0.00326 0.00540 0.00036
Cl19 -0.00063 0.00264 0.00017
Cl20 0.00133 0.00037 -0.00097
Cl21 0.00009 0.00144 0.00011
Cl22 -0.00047 0.00038 0.00094
Cl23 0.00023 0.00107 -0.00065
Cl24 0.01403 -0.06575 -0.01774
Cl25 -0.00093 0.00066 0.00028
Cl26 0.00017 -0.00138 0.00075
Cl27 -0.00131 0.00036 -0.00362
Cl28 0.00102 -0.00306 0.00182
Cl29 0.00125 -0.00006 -0.00142
Cl30 0.00030 -0.00161 -0.00104
Cl31 0.00294 0.00318 -0.00006
Cl32 0.00231 -0.01050 0.00137
V1 -0.00324 -0.00044 -0.00050
V2 -0.00018 -0.00077 0.00053
V3 -0.00214 -0.00193 0.00310
V4 -0.00002 -0.00087 -0.00093
Mn1 -0.01109 -0.01054 0.01830
Mn2 -0.00130 -0.00216 0.00040
Mn3 -0.01852 -0.00090 -0.01093
Mn4 0.00217 0.00528 0.00369
Fe1 -0.01355 0.15764 0.00133
Fe2 0.00256 0.00413 0.00587
Fe3 -0.00087 -0.01322 0.00052
Fe4 0.00088 0.00164 -0.00141

Fe1 moved by -0.00329 -0.00206 0.01449
Cl1 -0.04080 -0.01141 0.04576
Cl2 -0.00055 0.00521 0.00761
Cl3 -0.00042 -0.00011 -0.00212
Cl4 0.00137 0.00173 -0.00413
Cl5 -0.00345 -0.00272 -0.00258
Cl6 0.00073 0.00054 -0.00111
Cl7 0.01308 -0.00152 0.01528
Cl8 -0.00176 0.00089 0.00251
Cl9 -0.00045 0.00351 -0.00398
Cl10 0.00064 0.00384 -0.00325
Cl11 -0.00052 -0.00136 -0.00035
Cl12 0.00030 0.00177 -0.00242
Cl13 0.00073 0.00091 -0.00658
Cl14 0.00008 -0.00064 0.00076
Cl15 -0.02194 0.00194 0.02807
Cl16 -0.00060 0.00073 0.00161
Cl17 -0.00096 -0.00074 0.00270
Cl18 0.00208 0.00250 0.00192
Cl19 -0.00104 0.00159 -0.00081
Cl20 0.00153 -0.00089 -0.00257
Cl21 -0.00043 0.00200 -0.00073
Cl22 -0.00090 0.00060 -0.00237
Cl23 0.00079 0.00006 0.00183
Cl24 -0.00425 0.00020 0.01061
Cl25 -0.00102 -0.00088 -0.00005
Cl26 0.00062 -0.00296 -0.00060
Cl27 -0.00177 0.00386 -0.00240
Cl28 -0.00193 -0.00316 -0.00340
Cl29 0.00052 0.00035 -0.00489
Cl30 -0.00163 -0.00297 -0.00233
Cl31 0.00060 -0.00102 0.00093
Cl32 0.00592 -0.00382 0.01015
V1 -0.00161 -0.00001 0.00877
V2 0.00121 -0.00413 0.00612
V3 -0.00083 -0.00371 0.00832
V4 0.00069 0.00178 -0.00261
Mn1 0.00044 -0.01834 -0.00517
Mn2 0.00008 0.00073 0.00104
Mn3 0.00101 0.00721 -0.00229
Mn4 0.01015 -0.00057 0.01537
Fe1 0.01972 0.01910 -0.13846
Fe2 0.02070 -0.00218 0.02420
Fe3 -0.00004 -0.00215 -0.00456
Fe4 0.00388 0.00421 0.00620

Fe1 moved by 0.00329 0.00206 -0.01449
Cl1 0.04176 0.01286 -0.04959
Cl2 0.00258 -0.00702 -0.00845
Cl3 -0.00051 0.00384 0.00178
Cl4 0.00065 -0.00291 0.00306
Cl5 0.00193 0.00368 0.00281
Cl6 0.00103 -0.00086 0.00553
Cl7 -0.01187 0.00079 -0.01601
Cl8 0.00023 0.00077 -0.00165
Cl9 -0.00149 -0.00266 0.00479
Cl10 0.00065 -0.00464 0.00245
Cl11 -0.00120 0.00110 0.00234
Cl12 0.00066 -0.00275 0.00131
Cl13 0.00127 -0.00035 0.00165
Cl14 0.00002 -0.00153 0.00011
Cl15 0.02184 -0.00359 -0.02624
Cl16 -0.00096 0.00003 -0.00106
Cl17 -0.00093 0.00006 -0.00190
Cl18 -0.00029 -0.00358 -0.00235
Cl19 -0.00048 0.00126 0.00090
Cl20 0.00103 0.00014 0.00014
Cl21 0.00002 -0.00064 0.00031
Cl22 0.00025 0.00013 0.00478
Cl23 0.00016 -0.00005 -0.00259
Cl24 0.00250 0.00195 -0.00973
Cl25 -0.00078 0.00140 0.00029
Cl26 0.00072 0.00061 0.00058
Cl27 0.00007 -0.00332 0.00368
Cl28 0.00185 0.00166 0.00122
Cl29 0.00145 -0.00054 0.00293
Cl30 0.00322 0.00222 0.00203
Cl31 0.00097 -0.00022 -0.00160
Cl32 -0.00690 0.00440 -0.01005
V1 -0.00293 -0.00339 -0.00655
V2 0.00138 0.00557 -0.00810
V3 -0.00120 0.00241 -0.00755
V4 0.00109 -0.00006 0.00296
Mn1 -0.00102 0.01761 0.00541
Mn2 -0.00026 0.00055 0.00035
Mn3 -0.00226 -0.00746 0.00274
Mn4 -0.01047 0.00149 -0.01402
Fe1 -0.02077 -0.01938 0.14063
Fe2 -0.02089 0.00195 -0.02430
Fe3 -0.00019 0.00242 0.00485
Fe4 -0.00195 -0.00396 -0.00790

Fe2 moved by 0.01500 0.00003 0.00001
Cl1 0.04688 0.00339 0.00834
Cl2 0.00252 -0.00162 -0.00168
Cl3 0.00006 0.00156 -0.00002
Cl4 0.00115 -0.00003 -0.00158
Cl5 0.01025 -0.00528 0.00206
Cl6 0.00093 -0.00173 0.00261
Cl7 0.02646 0.00309 -0.01225
Cl8 -0.00077 0.00007 0.00039
Cl9 0.02232 0.00161 -0.02829
Cl10 0.00849 -0.00642 -0.00478
Cl11 -0.00085 -0.00046 0.00078
Cl12 0.00028 -0.00052 -0.00112
Cl13 0.00226 -0.00022 -0.00234
Cl14 -0.00024 -0.00274 -0.00049
Cl15 0.00219 -0.00008 -0.00111
Cl16 -0.00066 0.00036 0.00011
Cl17 -0.00082 -0.00062 0.00066
Cl18 0.00122 -0.00079 -0.00016
Cl19 -0.00091 0.00094 -0.00044
Cl20 0.00133 -0.00103 -0.00142
Cl21 -0.00023 -0.00112 -0.00083
Cl22 0.00064 -0.00061 -0.00141
Cl23 0.00044 -0.00028 0.00010
Cl24 0.00106 0.00223 -0.00078
Cl25 -0.00071 -0.00229 0.00062
Cl26 0.00039 -0.00405 0.00136
Cl27 -0.00070 0.00062 -0.00014
Cl28 0.00002 -0.00086 -0.00136
Cl29 -0.00058 -0.00133 -0.00363
Cl30 0.04691 -0.01244 0.01914
Cl31 0.00072 -0.00089 -0.00035
Cl32 -0.00041 0.00039 -0.00221
V1 -0.00312 -0.00002 0.00139
V2 -0.00260 0.01421 0.00326
V3 -0.00073 -0.00068 0.00350
V4 0.00086 0.00367 -0.00031
Mn1 -0.00102 -0.00044 0.00100
Mn2 0.00009 0.00120 0.00127
Mn3 0.00007 0.00118 0.00120
Mn4 -0.00147 -0.00037 0.00185
Fe1 -0.02562 -0.00503 0.01525
Fe2 -0.13236 -0.01020 -0.00139
Fe3 -0.00049 0.00109 -0.00012
Fe4 -0.00326 0.02655 0.00331

Fe2 moved by -0.01500 -0.00003 -0.00001
Cl1 -0.04588 -0.00295 -0.00588
Cl2 -0.00059 0.00027 0.00101
Cl3 -0.00099 0.00217 -0.00033
Cl4 0.00087 -0.00117 0.00054
Cl5 -0.01196 0.00667 -0.00178
Cl6 0.00084 0.00144 0.00179
Cl7 -0.02533 -0.00395 0.01213
Cl8 -0.00077 0.00157 0.00048
Cl9 -0.02393 -0.00040 0.02796
Cl10 -0.00706 0.00531 0.00391
Cl11 -0.00089 0.00022 0.00120
Cl12 0.00067 -0.00047 0.00001
Cl13 -0.00026 0.00077 -0.00260
Cl14 0.00037 0.00057 0.00138
Cl15 -0.00059 -0.00087 -0.00001
Cl16 -0.00089 0.00040 0.00042
Cl17 -0.00107 -0.00006 0.00015
Cl18 0.00056 -0.00030 -0.00028
Cl19 -0.00061 0.00191 0.00053
Cl20 0.00123 0.00030 -0.00102
Cl21 -0.00015 0.00251 0.00041
Cl22 -0.00131 0.00137 0.00385
Cl23 0.00050 0.00029 -0.00086
Cl24 -0.00269 -0.00062 0.00151
Cl25 -0.00109 0.00282 -0.00038
Cl26 0.00094 0.00172 -0.00138
Cl27 -0.00098 -0.00010 0.00143
Cl28 -0.00008 -0.00061 -0.00084
Cl29 0.00254 0.00114 0.00167
Cl30 -0.04885 0.01155 -0.02156
Cl31 0.00084 -0.00036 -0.00033
Cl32 -0.00068 0.00017 0.00232
V1 -0.00141 -0.00340 0.00084
V2 0.00508 -0.01286 -0.00516
V3 -0.00130 -0.00061 -0.00274
V4 0.00091 -0.00197 0.00063
Mn1 0.00040 -0.00020 -0.00064
Mn2 -0.00027 0.00008 0.00015
Mn3 -0.00124 -0.00138 -0.00065
Mn4 0.00105 0.00128 -0.00055
Fe1 0.02535 0.00510 -0.01481
Fe2 0.13309 0.01002 0.00214
Fe3 0.00027 -0.00081 0.00040
Fe4 0.00533 -0.02655 -0.00505

Fe2 moved by -0.00151 0.01492 0.00000
Cl1 -0.00500 0.00496 -0.00147
Cl2 0.00072 0.00170 0.00029
Cl3 -0.00004 0.00281 0.00089
Cl4 0.00086 0.00112 -0.00053
Cl5 -0.02054 0.04973 -0.00002
Cl6 -0.00050 -0.00105 0.00697
Cl7 0.00386 0.00538 -0.00373
Cl8 -0.00034 0.00038 -0.00030
Cl9 0.00390 0.01058 -0.00789
Cl10 -0.01374 0.04169 0.01873
Cl11 -0.00114 -0.00069 0.00187
Cl12 0.00008 -0.00084 -0.00115
Cl13 0.00107 -0.00088 0.00273
Cl14 -0.00203 -0.00623 -0.00057
Cl15 0.00075 -0.00014 0.00029
Cl16 -0.00102 -0.00028 0.00001
Cl17 -0.00092 -0.00115 0.00054
Cl18 0.00075 -0.00167 -0.00060
Cl19 -0.00113 0.00031 -0.00059
Cl20 0.00125 -0.00213 -0.00080
Cl21 -0.00349 -0.00340 -0.00041
Cl22 -0.00195 0.00101 -0.00247
Cl23 -0.00059 -0.00060 -0.00034
Cl24 -0.00135 0.00142 0.00168
Cl25 -0.00353 -0.00483 0.00095
Cl26 -0.00147 -0.00492 0.00071
Cl27 -0.00074 0.00073 0.00026
Cl28 0.00041 -0.00037 -0.00011
Cl29 -0.00085 0.00075 -0.00360
Cl30 -0.00367 0.01152 -0.00060
Cl31 0.00083 -0.00113 -0.00060
Cl32 -0.00026 0.00104 0.00096
V1 -0.00192 0.00028 -0.00393
V2 0.01729 0.01544 -0.02595
V3 0.00050 -0.00187 0.00376
V4 0.00456 0.01103 -0.00145
Mn1 0.00056 0.00055 -0.00055
Mn2 0.00053 0.00200 0.00092
Mn3 -0.00072 -0.00090 0.00013
Mn4 -0.00102 -0.00100 -0.00055
Fe1 -0.00210 -0.00415 -0.00525
Fe2 0.00361 -0.13012 0.00535
Fe3 0.00055 0.00257 0.00140
Fe4 0.02797 0.00136 0.01502

Fe2 moved by 0.00151 -0.01492 0.00000
Cl1 0.00272 -0.00450 0.00184
Cl2 0.00119 -0.00300 -0.00092
Cl3 -0.00089 0.00093 -0.00123
Cl4 0.00116 -0.00233 -0.00053
Cl5 0.01955 -0.05363 -0.00071
Cl6 0.00224 0.00074 -0.00252
Cl7 -0.00232 -0.00600 0.00259
Cl8 -0.00119 0.00128 0.00115
Cl9 -0.00598 -0.00989 0.00898
Cl10 0.01438 -0.03816 -0.01881
Cl11 -0.00060 0.00045 0.00012
Cl12 0.00088 -0.00016 0.00005
Cl13 0.00091 0.00142 -0.00759
Cl14 0.00213 0.00406 0.00140
Cl15 0.00085 -0.00082 -0.00138
Cl16 -0.00053 0.00104 0.00052
Cl17 -0.00096 0.00047 0.00025
Cl18 0.00103 0.00056 0.00015
Cl19 -0.00039 0.00253 0.00068
Cl20 0.00131 0.00139 -0.00164
Cl21 0.00306 0.00473 0.00005
Cl22 0.00133 -0.00029 0.00492
Cl23 0.00152 0.00060 -0.00042
Cl24 -0.00028 0.00011 -0.00093
Cl25 0.00172 0.00533 -0.00071
Cl26 0.00284 0.00254 -0.00072
Cl27 -0.00094 -0.00023 0.00103
Cl28 -0.00047 -0.00110 -0.00208
Cl29 0.00282 -0.00094 0.00166
Cl30 0.00574 -0.01234 0.00053
Cl31 0.00073 -0.00012 -0.00009
Cl32 -0.00082 -0.00047 -0.00083
V1 -0.00262 -0.00367 0.00613
V2 -0.01454 -0.01396 0.02371
V3 -0.00253 0.00062 -0.00301
V4 -0.00276 -0.00930 0.00175
Mn1 -0.00116 -0.00117 0.00091
Mn2 -0.00070 -0.00071 0.00049
Mn3 -0.00047 0.00068 0.00040
Mn4 0.00059 0.00191 0.00183
Fe1 0.00193 0.00430 0.00545
Fe2 -0.00342 0.13037 -0.00452
Fe3 -0.00077 -0.00229 -0.00108
Fe4 -0.02631 -0.00100 -0.01687

Fe2 moved by -0.00329 -0.00206 0.01449
Cl1 0.00999 -0.00073 0.01460
Cl2 -0.00136 -0.00453 -0.00324
Cl3 -0.00142 0.00175 -0.00230
Cl4 0.00180 -0.00066 -0.00291
Cl5 -0.00126 0.00239 0.00634
Cl6 0.00038 0.00115 -0.00010
Cl7 -0.03316 -0.00852 0.03530
Cl8 -0.00102 -0.00169 0.00049
Cl9 -0.03294 -0.00140 0.05587
Cl10 -0.00344 0.00047 0.00920
Cl11 -0.00081 0.00003 -0.00159
Cl12 0.00014 -0.00015 -0.00263
Cl13 0.00061 0.00195 -0.00551
Cl14 0.00038 0.00164 0.00227
Cl15 0.00007 0.00135 -0.00579
Cl16 -0.00077 0.00083 -0.00063
Cl17 -0.00061 -0.00066 0.00300
Cl18 0.00105 0.00140 0.00003
Cl19 -0.00108 0.00059 -0.00110
Cl20 0.00151 0.00033 -0.00263
Cl21 0.00153 0.00341 0.00138
Cl22 -0.00153 0.00006 0.00047
Cl23 0.00071 -0.00019 0.00213
Cl24 -0.00172 0.00549 -0.00165
Cl25 -0.00119 -0.00070 0.00115
Cl26 -0.00064 -0.00155 0.00227
Cl27 -0.00090 0.00104 -0.00246
Cl28 -0.00092 -0.00098 -0.00409
Cl29 0.00176 -0.00021 -0.00265
Cl30 0.01187 -0.00417 0.01123
Cl31 0.00047 -0.00109 -0.00146
Cl32 -0.00224 -0.00029 -0.00410
V1 -0.00171 -0.00349 0.00872
V2 0.00365 -0.02338 -0.00696
V3 -0.00100 0.00021 0.00664
V4 0.00010 -0.00112 -0.00470
Mn1 -0.00085 -0.00390 0.00488
Mn2 0.00038 0.00070 0.00395
Mn3 0.00158 0.00257 0.00470
Mn4 0.00115 -0.00051 0.00827
Fe1 0.02104 -0.00226 0.02457
Fe2 0.02846 0.02445 -0.14541
Fe3 -0.00043 0.00086 -0.00248
Fe4 0.00236 0.00952 -0.00306

Fe2 moved by 0.00329 0.00206 -0.01449
Cl1 -0.01166 0.00117 -0.01411
Cl2 0.00325 0.00319 0.00260
Cl3 0.00050 0.00197 0.00196
Cl4 0.00022 -0.00053 0.00186
Cl5 -0.00040 -0.00097 -0.00600
Cl6 0.00138 -0.00150 0.00449
Cl7 0.03223 0.00704 -0.03243
Cl8 -0.00053 0.00332 0.00038
Cl9 0.03397 0.00354 -0.05917
Cl10 0.00480 -0.00166 -0.01015
Cl11 -0.00093 -0.00028 0.00356
Cl12 0.00081 -0.00084 0.00151
Cl13 0.00141 -0.00138 0.00058
Cl14 -0.00028 -0.00385 -0.00141
Cl15 0.00153 -0.00230 0.00469
Cl16 -0.00079 -0.00007 0.00116
Cl17 -0.00128 -0.00002 -0.00218
Cl18 0.00073 -0.00248 -0.00047
Cl19 -0.00044 0.00226 0.00119
Cl20 0.00105 -0.00108 0.00018
Cl21 -0.00194 -0.00207 -0.00182
Cl22 0.00089 0.00068 0.00191
Cl23 0.00024 0.00019 -0.00287
Cl24 0.00006 -0.00390 0.00241
Cl25 -0.00062 0.00119 -0.00091
Cl26 0.00198 -0.00082 -0.00227
Cl27 -0.00078 -0.00052 0.00374
Cl28 0.00086 -0.00050 0.00189
Cl29 0.00018 0.00002 0.00066
Cl30 -0.01021 0.00337 -0.01131
Cl31 0.00109 -0.00017 0.00078
Cl32 0.00114 0.00085 0.00420
V1 -0.00283 0.00012 -0.00649
V2 -0.00115 0.02500 0.00517
V3 -0.00103 -0.00149 -0.00586
V4 0.00169 0.00287 0.00500
Mn1 0.00024 0.00325 -0.00451
Mn2 -0.00055 0.00058 -0.00253
Mn3 -0.00276 -0.00275 -0.00416
Mn4 -0.00159 0.00141 -0.00696
Fe1 -0.02088 0.00233 -0.02395
Fe2 -0.02950 -0.02541 0.14542
Fe3 0.00020 -0.00057 0.00275
Fe4 -0.00033 -0.00918 0.00148

Fe3 moved by 0.01500 0.00003 0.00001
Cl1 -0.00078 0.00007 0.00066
Cl2 0.00122 -0.00142 -0.00069
Cl3 -0.00044 0.00156 -0.00040
Cl4 0.00105 -0.00100 -0.00058
Cl5 -0.00044 0.00027 0.00017
Cl6 0.00084 -0.00023 0.00180
Cl7 0.00080 -0.00051 -0.00035
Cl8 0.00710 -0.00712 -0.00323
Cl9 -0.00100 0.00011 0.00054
Cl10 0.00057 -0.00094 -0.00045
Cl11 0.00100 0.00020 0.00038
Cl12 0.00193 -0.00150 -0.00256
Cl13 0.00097 0.00017 -0.00282
Cl14 0.00044 -0.00109 -0.00225
Cl15 0.00118 -0.00055 -0.00024
Cl16 0.02972 -0.00532 0.00472
Cl17 0.02891 0.00610 -0.01962
Cl18 0.01082 -0.00797 0.00031
Cl19 -0.00181 0.00089 -0.00220
Cl20 0.00189 -0.00087 -0.00055
Cl21 0.00027 -0.00031 -0.00095
Cl22 -0.00043 0.00053 0.00049
Cl23 0.05295 0.00270 0.01089
Cl24 -0.00075 -0.00072 0.00122
Cl25 0.00148 0.00090 -0.00053
Cl26 0.00203 -0.00019 -0.00109
Cl27 -0.00166 -0.00080 -0.00047
Cl28 0.00000 -0.00161 -0.00081
Cl29 0.00101 -0.00012 -0.00162
Cl30 0.00094 -0.00023 -0.00017
Cl31 0.01778 -0.00167 -0.00921
Cl32 -0.00024 0.00044 -0.00026
V1 -0.00292 -0.00076 0.00216
V2 0.00203 0.00231 0.00027
V3 -0.00078 0.00055 0.00207
V4 -0.02356 -0.00465 0.01481
Mn1 -0.00294 0.01428 0.00186
Mn2 -0.01194 -0.00273 0.00887
Mn3 -0.00358 0.00712 0.00265
Mn4 -0.00042 0.00144 0.00092
Fe1 -0.00105 0.00073 0.00013
Fe2 -0.00031 0.00051 -0.00026
Fe3 -0.11190 0.00167 -0.00404
Fe4 0.00000 -0.00026 0.00040

Fe3 moved by -0.01500 -0.00003 -0.00001
Cl1 -0.00108 0.00033 -0.00008
Cl2 0.00068 0.00010 0.00005
Cl3 -0.00048 0.00217 0.00005
Cl4 0.00096 -0.00020 -0.00047
Cl5 -0.00111 0.00067 0.00005
Cl6 0.00092 -0.00009 0.00261
Cl7 0.00053 -0.00021 -0.00047
Cl8 -0.00884 0.00924 0.00419
Cl9 -0.00094 0.00075 0.00028
Cl10 0.00069 0.00016 -0.00036
Cl11 -0.00272 -0.00042 0.00160
Cl12 -0.00096 0.00048 0.00144
Cl13 0.00103 0.00039 -0.00210
Cl14 -0.00034 -0.00110 0.00312
Cl15 0.00043 -0.00041 -0.00088
Cl16 -0.02908 0.00609 -0.00278
Cl17 -0.03062 -0.00660 0.01952
Cl18 -0.00884 0.00638 -0.00084
Cl19 0.00026 0.00195 0.00227
Cl20 0.00068 0.00014 -0.00190
Cl21 -0.00069 0.00170 0.00055
Cl22 -0.00022 0.00020 0.00193
Cl23 -0.05532 -0.00266 -0.01387
Cl24 -0.00088 0.00226 -0.00046
Cl25 -0.00329 -0.00038 0.00077
Cl26 -0.00070 -0.00221 0.00108
Cl27 -0.00003 0.00131 0.00175
Cl28 -0.00006 0.00013 -0.00138
Cl29 0.00096 -0.00007 -0.00034
Cl30 0.00065 -0.00052 -0.00013
Cl31 -0.01634 0.00027 0.00905
Cl32 -0.00087 0.00011 0.00036
V1 -0.00162 -0.00265 0.00006
V2 0.00055 -0.00087 -0.00225
V3 -0.00124 -0.00182 -0.00130
V4 0.02546 0.00640 -0.01448
Mn1 0.00222 -0.01486 -0.00151
Mn2 0.01171 0.00400 -0.00744
Mn3 0.00246 -0.00725 -0.00216
Mn4 -0.00001 -0.00053 0.00037
Fe1 0.00091 -0.00063 0.00024
Fe2 0.00045 -0.00075 0.00040
Fe3 0.11277 -0.00154 0.00557
Fe4 0.00195 0.00053 -0.00210

Fe3 moved by -0.00151 0.01492 0.00000
Cl1 -0.00195 -0.00055 0.00022
Cl2 -0.00141 -0.00662 -0.00093
Cl3 -0.00059 0.00062 -0.00035
Cl4 0.00095 -0.00139 -0.00075
Cl5 -0.00109 -0.00058 -0.00032
Cl6 0.00100 -0.00033 0.00237
Cl7 0.00098 -0.00139 -0.00017
Cl8 -0.01490 0.06160 0.01773
Cl9 -0.00087 -0.00005 0.00032
Cl10 0.00086 -0.00062 -0.00098
Cl11 -0.00041 -0.00026 0.00521
Cl12 -0.00056 0.00194 -0.00354
Cl13 0.00066 0.00029 -0.00220
Cl14 0.00033 -0.00138 0.00200
Cl15 -0.00136 -0.00433 -0.00087
Cl16 -0.00412 0.01124 -0.00127
Cl17 0.00344 0.00531 -0.00522
Cl18 -0.01717 0.06522 0.00684
Cl19 -0.00094 0.00308 0.00055
Cl20 0.00111 0.00015 -0.00049
Cl21 -0.00085 0.00234 -0.00082
Cl22 -0.00065 0.00022 0.00135
Cl23 -0.00473 0.00479 -0.00271
Cl24 -0.00265 -0.00538 0.00123
Cl25 -0.00139 -0.00051 0.00007
Cl26 -0.00012 -0.00179 0.00219
Cl27 -0.00062 0.00045 -0.00054
Cl28 -0.00035 -0.00172 -0.00025
Cl29 0.00091 -0.00014 -0.00094
Cl30 0.00036 -0.00147 -0.00047
Cl31 0.00376 0.00833 -0.00198
Cl32 -0.00167 -0.00462 0.00081
V1 -0.00114 -0.00041 -0.00139
V2 0.00209 -0.00022 -0.00068
V3 0.00003 -0.00191 0.00194
V4 -0.00090 -0.00031 -0.00484
Mn1 0.01779 0.00052 0.01152
Mn2 -0.00251 -0.00427 -0.00245
Mn3 0.01013 0.01033 -0.01756
Mn4 0.00100 0.00333 0.00102
Fe1 0.00062 0.01339 -0.00013
Fe2 0.00104 0.00234 0.00138
Fe3 0.01295 -0.15718 -0.00247
Fe4 0.00293 0.00192 -0.00242

Fe3 moved by 0.00151 -0.01492 0.00000
Cl1 0.00011 0.00096 0.00038
Cl2 0.00336 0.00530 0.00029
Cl3 -0.00034 0.00310 -0.00001
Cl4 0.00106 0.00020 -0.00031
Cl5 -0.00046 0.00155 0.00056
Cl6 0.00076 0.00000 0.00204
Cl7 0.00033 0.00066 -0.00062
Cl8 0.01417 -0.06579 -0.01776
Cl9 -0.00107 0.00090 0.00052
Cl10 0.00040 -0.00018 0.00019
Cl11 -0.00134 -0.00002 -0.00328
Cl12 0.00150 -0.00289 0.00239
Cl13 0.00134 0.00026 -0.00273
Cl14 -0.00029 -0.00083 -0.00120
Cl15 0.00295 0.00336 -0.00026
Cl16 0.00226 -0.01040 0.00166
Cl17 -0.00559 -0.00616 0.00636
Cl18 0.01830 -0.06085 -0.00591
Cl19 -0.00059 -0.00021 -0.00045
Cl20 0.00145 -0.00092 -0.00194
Cl21 0.00046 -0.00096 0.00042
Cl22 0.00000 0.00052 0.00106
Cl23 0.00615 -0.00487 0.00217
Cl24 0.00099 0.00694 -0.00045
Cl25 -0.00038 0.00110 0.00009
Cl26 0.00145 -0.00060 -0.00219
Cl27 -0.00105 0.00008 0.00179
Cl28 0.00030 0.00023 -0.00198
Cl29 0.00106 -0.00004 -0.00101
Cl30 0.00123 0.00073 0.00018
Cl31 -0.00207 -0.00955 0.00110
Cl32 0.00059 0.00521 -0.00072
V1 -0.00340 -0.00296 0.00366
V2 0.00047 0.00171 -0.00130
V3 -0.00205 0.00059 -0.00115
V4 0.00277 0.00198 0.00549
Mn1 -0.01828 -0.00125 -0.01107
Mn2 0.00231 0.00558 0.00376
Mn3 -0.01140 -0.01050 0.01827
Mn4 -0.00142 -0.00242 0.00031
Fe1 -0.00076 -0.01330 0.00048
Fe2 -0.00091 -0.00258 -0.00130
Fe3 -0.01343 0.15803 0.00179
Fe4 -0.00097 -0.00174 0.00068

Fe3 moved by -0.00329 -0.00206 0.01449
Cl1 -0.00078 -0.00002 0.00253
Cl2 0.00220 0.00238 0.00191
Cl3 -0.00070 0.00208 -0.00090
Cl4 0.00123 -0.00104 -0.00191
Cl5 -0.00099 0.00189 0.00006
Cl6 0.00017 0.00012 -0.00124
Cl7 0.00095 -0.00047 0.00187
Cl8 -0.00435 0.00056 0.01087
Cl9 -0.00079 -0.00035 0.00011
Cl10 0.00061 -0.00219 -0.00104
Cl11 -0.00184 0.00349 -0.00196
Cl12 -0.00140 -0.00297 -0.00278
Cl13 0.00056 0.00088 -0.00617
Cl14 -0.00309 -0.00309 -0.00231
Cl15 0.00062 -0.00087 0.00079
Cl16 0.00619 -0.00372 0.01083
Cl17 -0.03854 -0.01143 0.04559
Cl18 -0.00069 0.00545 0.00769
Cl19 -0.00078 -0.00064 -0.00194
Cl20 0.00164 0.00187 -0.00477
Cl21 -0.00286 -0.00208 -0.00249
Cl22 -0.00051 0.00108 -0.00212
Cl23 0.01202 -0.00162 0.01492
Cl24 -0.00182 0.00092 0.00250
Cl25 -0.00021 0.00374 -0.00452
Cl26 0.00086 0.00283 -0.00244
Cl27 -0.00046 -0.00097 -0.00071
Cl28 -0.00016 0.00156 -0.00286
Cl29 0.00058 0.00049 -0.00494
Cl30 0.00073 0.00027 -0.00022
Cl31 -0.02241 0.00148 0.02879
Cl32 -0.00035 0.00065 0.00148
V1 -0.00203 -0.00461 0.00877
V2 0.00403 0.00386 0.00573
V3 -0.00034 0.00117 0.00814
V4 0.02058 -0.00173 0.02383
Mn1 0.00133 0.00700 -0.00255
Mn2 0.01031 -0.00027 0.01545
Mn3 0.00023 -0.01803 -0.00545
Mn4 -0.00009 0.00045 0.00084
Fe1 -0.00004 -0.00234 -0.00454
Fe2 -0.00023 0.00057 -0.00253
Fe3 0.01943 0.01877 -0.13824
Fe4 0.00114 -0.00514 0.00597

Fe3 moved by 0.00329 0.00206 -0.01449
Cl1 -0.00109 0.00043 -0.00197
Cl2 -0.00027 -0.00369 -0.00253
Cl3 -0.00023 0.00166 0.00056
Cl4 0.00079 -0.00017 0.00086
Cl5 -0.00057 -0.00096 0.00016
Cl6 0.00159 -0.00044 0.00566
Cl7 0.00038 -0.00024 -0.00270
Cl8 0.00269 0.00167 -0.00989
Cl9 -0.00115 0.00122 0.00072
Cl10 0.00065 0.00143 0.00023
Cl11 0.00008 -0.00370 0.00394
Cl12 0.00233 0.00195 0.00169
Cl13 0.00144 -0.00031 0.00124
Cl14 0.00320 0.00092 0.00318
Cl15 0.00100 -0.00007 -0.00189
Cl16 -0.00763 0.00450 -0.01032
Cl17 0.03932 0.01178 -0.04921
Cl18 0.00260 -0.00703 -0.00835
Cl19 -0.00075 0.00348 0.00203
Cl20 0.00092 -0.00260 0.00232
Cl21 0.00247 0.00346 0.00208
Cl22 -0.00014 -0.00036 0.00454
Cl23 -0.01118 0.00164 -0.01559
Cl24 0.00020 0.00066 -0.00176
Cl25 -0.00158 -0.00320 0.00475
Cl26 0.00049 -0.00522 0.00242
Cl27 -0.00121 0.00148 0.00200
Cl28 0.00011 -0.00302 0.00066
Cl29 0.00139 -0.00068 0.00299
Cl30 0.00085 -0.00102 -0.00008
Cl31 0.02222 -0.00347 -0.02652
Cl32 -0.00074 -0.00009 -0.00136
V1 -0.00251 0.00118 -0.00654
V2 -0.00146 -0.00243 -0.00771
V3 -0.00169 -0.00245 -0.00738
V4 -0.01901 0.00345 -0.02367
Mn1 -0.00201 -0.00770 0.00282
Mn2 -0.01037 0.00157 -0.01398
Mn3 -0.00138 0.01776 0.00587
Mn4 -0.00034 0.00045 0.00044
Fe1 -0.00009 0.00242 0.00491
Fe2 0.00036 -0.00081 0.00269
Fe3 -0.02049 -0.01884 0.14033
Fe4 0.00079 0.00541 -0.00768

Fe4 moved by 0.01500 0.00003 0.00001
Cl1 -0.00270 -0.00115 -0.00236
Cl2 0.00074 -0.00127 -0.00083
Cl3 -0.00008 0.00157 -0.00012
Cl4 0.00206 0.00156 -0.00303
Cl5 0.04746 -0.01189 0.02130
Cl6 0.00079 -0.00051 0.00261
Cl7 0.00131 -0.00132 -0.00312
Cl8 -0.00067 0.00015 0.00027
Cl9 -0.00118 -0.00248 0.00173
Cl10 0.00088 -0.00297 0.00008
Cl11 -0.00099 -0.00043 0.00088
Cl12 -0.00048 -0.00089 -0.00217
Cl13 0.00113 -0.00001 -0.00200
Cl14 -0.00026 -0.00337 0.00009
Cl15 0.00099 -0.00009 -0.00122
Cl16 -0.00055 0.00023 0.00000
Cl17 0.00021 -0.00125 0.00069
Cl18 0.00140 -0.00086 -0.00004
Cl19 0.00078 0.00145 -0.00288
Cl20 0.00111 -0.00127 -0.00098
Cl21 -0.00038 -0.00088 -0.00141
Cl22 0.02637 0.00479 -0.01637
Cl23 0.00047 -0.00129 0.00015
Cl24 -0.00064 0.00131 -0.00066
Cl25 0.00664 -0.00481 -0.00431
Cl26 0.02277 -0.00104 -0.02600
Cl27 0.00169 0.00080 -0.00019
Cl28 0.00011 -0.00072 -0.00127
Cl29 0.04234 0.00330 0.00186
Cl30 0.01213 -0.00709 0.00149
Cl31 0.00073 -0.00099 -0.00065
Cl32 -0.00074 0.00020 -0.00059
V1 -0.00251 -0.00065 0.00074
V2 0.00116 0.00364 -0.00166
V3 -0.02313 -0.00725 0.01827
V4 -0.00257 0.01539 0.00430
Mn1 -0.00184 -0.00133 0.00162
Mn2 0.00029 0.00214 0.00179
Mn3 -0.00030 0.00058 0.00083
Mn4 -0.00065 0.00033 0.00180
Fe1 0.00056 0.00020 0.00338
Fe2 -0.00429 0.02687 0.00434
Fe3 -0.00110 0.00202 0.00035
Fe4 -0.12905 -0.01074 0.00328

Fe4 moved by -0.01500 -0.00003 -0.00001
Cl1 0.00085 0.00156 0.00294
Cl2 0.00118 -0.00007 0.00019
Cl3 -0.00083 0.00213 -0.00021
Cl4 0.00000 -0.00279 0.00220
Cl5 -0.04560 0.01296 -0.01898
Cl6 0.00094 0.00018 0.00180
Cl7 0.00002 0.00058 0.00227
Cl8 -0.00087 0.00149 0.00060
Cl9 -0.00074 0.00330 -0.00091
Cl10 0.00038 0.00217 -0.00090
Cl11 -0.00075 0.00020 0.00111
Cl12 0.00169 0.00000 0.00117
Cl13 0.00088 0.00058 -0.00294
Cl14 0.00031 0.00112 0.00080
Cl15 0.00058 -0.00087 0.00006
Cl16 -0.00103 0.00054 0.00056
Cl17 -0.00209 0.00055 0.00015
Cl18 0.00039 -0.00023 -0.00038
Cl19 -0.00240 0.00103 0.00316
Cl20 0.00146 0.00059 -0.00149
Cl21 -0.00003 0.00227 0.00096
Cl22 -0.02720 -0.00388 0.01766
Cl23 0.00046 0.00128 -0.00087
Cl24 -0.00100 0.00027 0.00141
Cl25 -0.00856 0.00566 0.00459
Cl26 -0.02174 -0.00172 0.02713
Cl27 -0.00350 -0.00021 0.00129
Cl28 -0.00016 -0.00076 -0.00092
Cl29 -0.04300 -0.00362 -0.00508
Cl30 -0.01035 0.00589 -0.00187
Cl31 0.00085 -0.00026 -0.00001
Cl32 -0.00035 0.00037 0.00069
V1 -0.00202 -0.00277 0.00151
V2 0.00143 -0.00215 -0.00032
V3 0.02154 0.00646 -0.01788
V4 0.00447 -0.01349 -0.00404
Mn1 0.00134 0.00072 -0.00134
Mn2 -0.00038 -0.00098 -0.00044
Mn3 -0.00089 -0.00078 -0.00030
Mn4 0.00017 0.00049 -0.00054
Fe1 -0.00069 -0.00011 -0.00301
Fe2 0.00430 -0.02685 -0.00416
Fe3 0.00086 -0.00171 -0.00009
Fe4 0.13004 0.01085 -0.00557

Fe4 moved by -0.00151 0.01492 0.00000
Cl1 -0.00265 0.00115 -0.00252
Cl2 0.00058 -0.00195 -0.00103
Cl3 -0.00059 0.00066 -0.00051
Cl4 0.00056 0.00009 0.00074
Cl5 -0.00577 0.01240 -0.00080
Cl6 -0.00025 -0.00093 0.00225
Cl7 -0.00093 0.00025 -0.00391
Cl8 -0.00083 -0.00103 0.00088
Cl9 -0.00305 -0.00314 0.00109
Cl10 -0.00204 -0.00554 0.00040
Cl11 -0.00087 -0.00068 0.00071
Cl12 0.00079 0.00004 0.00030
Cl13 0.00106 -0.00048 -0.00222
Cl14 -0.00320 -0.00493 0.00001
Cl15 0.00090 0.00002 -0.00096
Cl16 -0.00040 0.00069 0.00126
Cl17 -0.00043 -0.00127 0.00518
Cl18 0.00136 0.00067 0.00080
Cl19 -0.00106 0.00369 0.00062
Cl20 0.00172 -0.00083 -0.00188
Cl21 -0.00226 -0.00440 -0.00094
Cl22 0.00319 0.00693 -0.00324
Cl23 -0.00044 -0.00091 0.00437
Cl24 -0.00099 0.00265 0.00028
Cl25 -0.01400 0.03683 0.01857
Cl26 0.00549 0.00862 -0.00822
Cl27 -0.00100 0.00074 0.00141
Cl28 -0.00020 -0.00139 -0.00135
Cl29 -0.00284 0.00480 -0.00219
Cl30 -0.01967 0.05245 0.00098
Cl31 0.00064 -0.00121 0.00059
Cl32 -0.00103 -0.00005 -0.00076
V1 -0.00175 0.00096 0.00224
V2 0.00474 0.01059 -0.00259
V3 -0.00244 -0.00503 -0.00440
V4 0.01645 0.01527 -0.02420
Mn1 -0.00126 -0.00190 -0.00090
Mn2 -0.00025 -0.00014 0.00060
Mn3 0.00022 0.00144 0.00046
Mn4 0.00066 0.00126 -0.00002
Fe1 0.00163 -0.00128 0.00429
Fe2 0.02704 0.00098 0.01590
Fe3 -0.00041 0.00174 -0.00513
Fe4 0.00353 -0.12781 0.00382

Fe4 moved by 0.00151 -0.01492 0.00000
Cl1 0.00079 -0.00074 0.00308
Cl2 0.00133 0.00061 0.00039
Cl3 -0.00034 0.00308 0.00017
Cl4 0.00145 -0.00125 -0.00179
Cl5 0.00375 -0.01139 0.00079
Cl6 0.00201 0.00062 0.00218
Cl7 0.00222 -0.00096 0.00306
Cl8 -0.00071 0.00268 -0.00002
Cl9 0.00109 0.00401 -0.00027
Cl10 0.00331 0.00478 -0.00122
Cl11 -0.00087 0.00044 0.00128
Cl12 0.00016 -0.00104 -0.00143
Cl13 0.00093 0.00104 -0.00269
Cl14 0.00333 0.00279 0.00083
Cl15 0.00070 -0.00096 -0.00016
Cl16 -0.00116 0.00006 -0.00074
Cl17 -0.00143 0.00061 -0.00443
Cl18 0.00042 -0.00178 -0.00125
Cl19 -0.00046 -0.00089 -0.00054
Cl20 0.00083 0.00008 -0.00054
Cl21 0.00185 0.00576 0.00054
Cl22 -0.00411 -0.00634 0.00606
Cl23 0.00139 0.00092 -0.00516
Cl24 -0.00065 -0.00106 0.00048
Cl25 0.01276 -0.04055 -0.01903
Cl26 -0.00401 -0.01081 0.00794
Cl27 -0.00068 -0.00021 -0.00016
Cl28 0.00015 -0.00009 -0.00085
Cl29 0.00520 -0.00504 0.00041
Cl30 0.02067 -0.04846 -0.00027
Cl31 0.00091 -0.00005 -0.00129
Cl32 -0.00006 0.00061 0.00086
V1 -0.00279 -0.00437 -0.00004
V2 -0.00217 -0.00917 0.00063
V3 0.00044 0.00372 0.00531
V4 -0.01484 -0.01360 0.02476
Mn1 0.00066 0.00126 0.00128
Mn2 0.00009 0.00145 0.00082
Mn3 -0.00140 -0.00164 0.00009
Mn4 -0.00109 -0.00037 0.00132
Fe1 -0.00176 0.00135 -0.00391
Fe2 -0.02663 -0.00131 -0.01562
Fe3 0.00018 -0.00146 0.00545
Fe4 -0.00151 0.12765 -0.00632

Fe4 moved by -0.00329 -0.00206 0.01449
Cl1 -0.00025 0.00000 -0.00113
Cl2 0.00056 -0.00134 -0.00148
Cl3 -0.00034 0.00352 -0.00002
Cl4 0.00076 0.00377 -0.00186
Cl5 0.01123 -0.00342 0.01193
Cl6 0.00096 -0.00028 0.00463
Cl7 -0.00052 -0.00051 -0.00126
Cl8 -0.00065 0.00145 -0.00084
Cl9 -0.00231 0.00024 0.00269
Cl10 0.00036 -0.00135 0.00056
Cl11 -0.00122 -0.00049 -0.00013
Cl12 -0.00075 -0.00085 -0.00482
Cl13 0.00126 -0.00001 0.00011
Cl14 0.00198 0.00234 0.00153
Cl15 0.00067 0.00020 -0.00367
Cl16 -0.00179 0.00027 -0.00275
Cl17 -0.00125 0.00206 -0.00232
Cl18 -0.00018 -0.00065 -0.00228
Cl19 -0.00297 -0.00289 -0.00218
Cl20 0.00121 -0.00274 -0.00151
Cl21 -0.00006 0.00330 0.00189
Cl22 -0.03660 -0.00922 0.04588
Cl23 -0.00024 0.00080 -0.00299
Cl24 -0.00015 0.00064 -0.00189
Cl25 -0.00510 0.00126 0.01019
Cl26 -0.03269 -0.00302 0.05589
Cl27 -0.00183 0.00213 -0.00444
Cl28 0.00006 -0.00028 -0.00210
Cl29 0.01152 -0.00099 0.01167
Cl30 0.00027 0.00212 0.00615
Cl31 0.00079 -0.00044 -0.00303
Cl32 -0.00102 0.00051 -0.00208
V1 -0.00239 -0.00088 -0.00122
V2 0.00045 -0.00161 -0.00540
V3 0.01599 -0.00190 0.02060
V4 0.00291 -0.02462 -0.00611
Mn1 0.00121 -0.00110 0.00743
Mn2 0.00213 0.00293 0.00539
Mn3 -0.00021 -0.00001 0.00339
Mn4 -0.00065 -0.00309 0.00547
Fe1 0.00057 0.00085 0.00624
Fe2 0.00135 0.00931 -0.00225
Fe3 0.00134 -0.00189 0.00770
Fe4 0.03558 0.02587 -0.15160

Fe4 moved by 0.00329 0.00206 -0.01449
Cl1 -0.00158 0.00040 0.00173
Cl2 0.00135 0.00000 0.00085
Cl3 -0.00058 0.00018 -0.00033
Cl4 0.00130 -0.00498 0.00088
Cl5 -0.01282 0.00442 -0.01193
Cl6 0.00079 -0.00005 -0.00023
Cl7 0.00182 -0.00022 0.00046
Cl8 -0.00089 0.00020 0.00171
Cl9 0.00038 0.00062 -0.00188
Cl10 0.00091 0.00059 -0.00138
Cl11 -0.00052 0.00025 0.00211
Cl12 0.00180 -0.00011 0.00373
Cl13 0.00075 0.00058 -0.00506
Cl14 -0.00195 -0.00461 -0.00059
Cl15 0.00093 -0.00115 0.00255
Cl16 0.00023 0.00049 0.00330
Cl17 -0.00067 -0.00285 0.00315
Cl18 0.00196 -0.00042 0.00184
Cl19 0.00145 0.00564 0.00234
Cl20 0.00135 0.00204 -0.00093
Cl21 -0.00031 -0.00186 -0.00235
Cl22 0.03848 0.01085 -0.04798
Cl23 0.00117 -0.00071 0.00230
Cl24 -0.00149 0.00093 0.00264
Cl25 0.00325 -0.00033 -0.00990
Cl26 0.03117 -0.00070 -0.05192
Cl27 0.00011 -0.00160 0.00566
Cl28 -0.00012 -0.00119 -0.00010
Cl29 -0.00968 0.00075 -0.01345
Cl30 0.00144 -0.00334 -0.00659
Cl31 0.00077 -0.00082 0.00236
Cl32 -0.00006 0.00005 0.00219
V1 -0.00215 -0.00253 0.00349
V2 0.00213 0.00306 0.00338
V3 -0.01818 0.00074 -0.01999
V4 -0.00099 0.02637 0.00632
Mn1 -0.00179 0.00046 -0.00710
Mn2 -0.00229 -0.00169 -0.00400
Mn3 -0.00098 -0.00018 -0.00286
Mn4 0.00021 0.00399 -0.00420
Fe1 -0.00071 -0.00075 -0.00589
Fe2 -0.00130 -0.00961 0.00227
Fe3 -0.00160 0.00219 -0.00745
Fe4 -0.03315 -0.02510 0.15083
```

### The modes' shifts

Each relaxed mode's eigenvector was applied to the two cells' dynamical matrices, which gives its frequency in each to first order and keeps the modes paired. The bulk modulus from the two cells is 0.4399/0.02400 = 18.3 GPa. For the highest mode the slope is (359.81 − 356.76)/0.4399 = 6.95 cm⁻¹ per GPa, and its Grüneisen parameter, the modulus times the slope over the frequency, is 18.3 × 6.95/358.3 = 0.36. An error bar is half the difference between the slopes from squeezing and from stretching, so it holds both the noise and the curvature.

| cm⁻¹ | Symmetry | Squeezed | Stretched | Slope (cm⁻¹ per GPa) | Grüneisen parameter | Kinetic energy and motion |
| --- | --- | --- | --- | --- | --- | --- |
| 41.75 | A | 43.26 | 40.40 | 6.49 ± 0.15 | 2.85 | Cl 65% |
| 44.17 | A | 44.81 | 43.62 | 2.72 ± 0.10 | 1.13 | Cl 61%, Mn 17% |
| 47.38 | A | 48.50 | 46.41 | 4.73 ± 0.17 | 1.83 | Cl 57%, Mn 36% |
| 47.89 | A | 49.33 | 46.60 | 6.19 ± 0.12 | 2.37 | Cl 66% |
| 49.13 | A | 50.48 | 47.93 | 5.80 ± 0.16 | 2.16 | Cl 61%, Mn 29% |
| 61.32 | A | 62.59 | 60.18 | 5.48 ± 0.10 | 1.64 | Cl 70%, Fe 15% |
| 61.86 | A | 63.42 | 60.45 | 6.75 ± 0.13 | 2.00 | Cl 67% |
| 64.81 | A | 65.66 | 64.05 | 3.66 ± 0.08 | 1.03 | Cl 57%, Mn 19% |
| 65.94 | A | 66.45 | 65.49 | 2.17 ± 0.04 | 0.60 | Cl 57%, Mn 16% |
| 68.46 | A | 69.03 | 67.92 | 2.54 ± 0.02 | 0.68 | Cl 62% |
| 72.32 | A | 72.84 | 71.90 | 2.14 ± 0.15 | 0.54 | Mn 49%, Cl 44% |
| 72.92 | A | 73.68 | 72.24 | 3.27 ± 0.07 | 0.82 | Cl 50%, Mn 25%, Fe 21% |
| 75.80 | A | 76.62 | 75.06 | 3.54 ± 0.07 | 0.86 | Cl 55%, Mn 22% |
| 79.95 | A | 81.38 | 78.67 | 6.14 ± 0.14 | 1.41 | Cl 69%, Fe 26% |
| 83.81 | A | 85.52 | 82.25 | 7.44 ± 0.10 | 1.63 | Cl 77%, V 19% |
| 88.09 | A | 88.89 | 87.39 | 3.41 ± 0.11 | 0.71 | Cl 57%, Fe 18%, Mn 16% |
| 93.93 | A | 95.35 | 92.65 | 6.15 ± 0.13 | 1.20 | Cl 82% |
| 95.27 | A | 96.39 | 94.24 | 4.89 ± 0.06 | 0.94 | Cl 69%, Mn 18% |
| 96.43 | A | 97.39 | 95.55 | 4.19 ± 0.04 | 0.80 | Cl 76% |
| 97.16 | A | 98.49 | 95.96 | 5.76 ± 0.08 | 1.09 | Cl 86% |
| 99.21 | A | 100.68 | 97.84 | 6.46 ± 0.03 | 1.19 | Cl 92% |
| 101.76 | A | 102.82 | 100.79 | 4.61 ± 0.06 | 0.83 | Cl 69%, Mn 23% |
| 102.91 | A | 103.86 | 102.03 | 4.18 ± 0.02 | 0.74 | Cl 69%, Fe 15% |
| 103.31 | A | 104.38 | 102.31 | 4.71 ± 0.01 | 0.84 | Cl 65%, Mn 25% |
| 105.21 | A | 106.28 | 104.23 | 4.66 ± 0.02 | 0.81 | Cl 79% |
| 106.03 | A | 107.21 | 104.94 | 5.16 ± 0.01 | 0.89 | Cl 72% |
| 108.07 | A | 108.78 | 107.41 | 3.13 ± 0.02 | 0.53 | Cl 70% |
| 109.56 | A | 110.47 | 108.73 | 3.97 ± 0.03 | 0.66 | Cl 61%, Mn 20%, Fe 15% |
| 111.07 | A | 112.31 | 109.93 | 5.43 ± 0.03 | 0.90 | Cl 72% |
| 112.57 | A | 113.63 | 111.59 | 4.66 ± 0.03 | 0.76 | Cl 70% |
| 112.89 | A | 113.98 | 111.88 | 4.79 ± 0.02 | 0.78 | Cl 69%, Fe 16% |
| 115.10 | A | 116.31 | 114.00 | 5.25 ± 0.04 | 0.84 | Cl 78% |
| 117.64 | A | 118.34 | 117.00 | 3.04 ± 0.03 | 0.47 | Cl 63%, V 18% |
| 122.75 | A | 124.06 | 121.52 | 5.77 ± 0.01 | 0.86 | Cl 78% |
| 123.65 | A | 124.56 | 122.81 | 3.96 ± 0.03 | 0.59 | Cl 76% |
| 124.26 | A | 125.42 | 123.16 | 5.13 ± 0.02 | 0.76 | Cl 81% |
| 125.99 | A | 127.24 | 124.82 | 5.51 ± 0.04 | 0.80 | Cl 78% |
| 126.37 | A | 127.37 | 125.43 | 4.41 ± 0.03 | 0.64 | Cl 71% |
| 126.73 | A | 127.85 | 125.68 | 4.91 ± 0.03 | 0.71 | Cl 77% |
| 130.68 | A | 132.24 | 129.21 | 6.89 ± 0.03 | 0.97 | Cl 84% |
| 133.83 | A | 135.42 | 132.32 | 7.07 ± 0.07 | 0.97 | Cl 66%, Mn 27% |
| 134.69 | A | 135.90 | 133.55 | 5.34 ± 0.04 | 0.73 | Cl 77% |
| 138.49 | A | 140.00 | 137.07 | 6.66 ± 0.03 | 0.88 | Cl 76% |
| 144.33 | A | 145.98 | 142.76 | 7.31 ± 0.07 | 0.93 | Cl 86% |
| 145.54 | A | 146.58 | 144.57 | 4.56 ± 0.02 | 0.57 | Cl 74% |
| 147.64 | A | 148.85 | 146.49 | 5.36 ± 0.06 | 0.67 | Cl 81% |
| 148.21 | A | 149.33 | 147.16 | 4.94 ± 0.03 | 0.61 | Cl 77% |
| 149.67 | A | 150.78 | 148.62 | 4.91 ± 0.06 | 0.60 | Cl 69%, Mn 18% |
| 151.40 | A | 152.30 | 150.55 | 3.96 ± 0.03 | 0.48 | Cl 59%, Mn 28% |
| 157.27 | A | 158.24 | 156.34 | 4.32 ± 0.05 | 0.50 | Cl 73% |
| 158.56 | A | 159.54 | 157.61 | 4.39 ± 0.07 | 0.51 | Cl 77% |
| 159.08 | A | 160.43 | 157.82 | 5.93 ± 0.02 | 0.68 | Cl 75%, Fe 17% |
| 163.70 | A | 164.97 | 162.52 | 5.56 ± 0.01 | 0.62 | Cl 81% |
| 164.63 | A | 165.82 | 163.52 | 5.23 ± 0.02 | 0.58 | Cl 79% |
| 165.89 | A | 167.01 | 164.84 | 4.93 ± 0.02 | 0.54 | Cl 78% |
| 167.01 | A | 168.16 | 165.93 | 5.07 ± 0.01 | 0.56 | Cl 74%, Fe 18% |
| 168.04 | A | 168.96 | 167.18 | 4.06 ± 0.03 | 0.44 | Cl 69% |
| 170.63 | A | 171.67 | 169.63 | 4.64 ± 0.07 | 0.50 | Cl 80% |
| 170.73 | A | 172.04 | 169.49 | 5.79 ± 0.02 | 0.62 | Cl 83% |
| 173.19 | A | 174.44 | 172.03 | 5.48 ± 0.03 | 0.58 | Cl 84% |
| 177.16 | A | 177.89 | 176.50 | 3.16 ± 0.04 | 0.33 | Cl 61%, Fe 24% |
| 179.94 | A | 180.96 | 178.97 | 4.52 ± 0.05 | 0.46 | Cl 88% |
| 180.65 | A | 181.55 | 179.78 | 4.02 ± 0.08 | 0.41 | Cl 78% |
| 182.23 | A | 183.12 | 181.40 | 3.92 ± 0.02 | 0.39 | Cl 78%, V 15% |
| 185.95 | A | 186.85 | 185.08 | 4.03 ± 0.10 | 0.40 | Cl 74% |
| 188.52 | A | 189.46 | 187.60 | 4.23 ± 0.09 | 0.41 | Cl 72% |
| 192.99 | A | 194.10 | 191.89 | 5.04 ± 0.14 | 0.48 | Cl 93% |
| 197.36 | A | 198.68 | 196.04 | 6.00 ± 0.20 | 0.56 | Cl 94% |
| 199.25 | A | 200.52 | 197.99 | 5.74 ± 0.18 | 0.53 | Cl 90% |
| 202.53 | A | 203.95 | 201.14 | 6.40 ± 0.15 | 0.58 | Cl 94% |
| 203.16 | A | 204.46 | 201.85 | 5.94 ± 0.21 | 0.54 | Cl 94% |
| 205.00 | A | 206.42 | 203.63 | 6.35 ± 0.12 | 0.57 | Cl 87% |
| 208.06 | A | 209.41 | 206.76 | 6.02 ± 0.12 | 0.53 | Cl 90% |
| 209.52 | A | 210.61 | 208.47 | 4.87 ± 0.10 | 0.43 | Cl 91% |
| 214.10 | A | 215.62 | 212.59 | 6.89 ± 0.22 | 0.59 | Cl 89% |
| 217.80 | A | 219.41 | 216.23 | 7.23 ± 0.20 | 0.61 | Cl 86% |
| 218.54 | A | 220.09 | 216.98 | 7.07 ± 0.29 | 0.59 | Cl 87% |
| 219.98 | A | 221.61 | 218.38 | 7.32 ± 0.18 | 0.61 | Cl 88% |
| 221.86 | A | 223.30 | 220.43 | 6.53 ± 0.20 | 0.54 | Cl 90% |
| 222.70 | A | 224.19 | 221.24 | 6.72 ± 0.16 | 0.55 | Cl 89% |
| 224.35 | A | 225.94 | 222.80 | 7.16 ± 0.15 | 0.58 | Cl 86% |
| 226.65 | A | 228.15 | 225.18 | 6.76 ± 0.18 | 0.55 | Cl 91% |
| 228.84 | A | 230.36 | 227.35 | 6.84 ± 0.18 | 0.55 | Cl 86% |
| 230.37 | A | 232.19 | 228.59 | 8.20 ± 0.18 | 0.65 | Cl 81%, Mn 17% |
| 232.48 | A | 233.98 | 230.99 | 6.82 ± 0.21 | 0.54 | Cl 89% |
| 233.46 | A | 234.96 | 231.98 | 6.77 ± 0.19 | 0.53 | Cl 91% |
| 234.57 | A | 236.12 | 233.03 | 7.02 ± 0.21 | 0.55 | Cl 86% |
| 237.50 | A | 239.17 | 235.86 | 7.51 ± 0.22 | 0.58 | Cl 84% |
| 239.72 | A | 241.48 | 238.00 | 7.91 ± 0.17 | 0.60 | Cl 78% |
| 240.79 | A | 242.31 | 239.29 | 6.86 ± 0.19 | 0.52 | Cl 77%, Mn 22% |
| 243.52 | A | 245.00 | 242.06 | 6.68 ± 0.18 | 0.50 | Cl 78% |
| 247.94 | A | 249.68 | 246.24 | 7.82 ± 0.21 | 0.58 | Cl 80% |
| 252.38 | A | 253.98 | 250.79 | 7.24 ± 0.25 | 0.53 | Cl 74%, Fe 15%; stretches Fe–Cl |
| 252.94 | A | 254.75 | 251.17 | 8.13 ± 0.18 | 0.59 | Cl 71%, Mn 19% |
| 254.06 | A | 255.65 | 252.50 | 7.16 ± 0.19 | 0.52 | Cl 71% |
| 255.03 | A | 256.50 | 253.59 | 6.61 ± 0.15 | 0.47 | Cl 80%, Mn 18% |
| 256.43 | A | 257.76 | 255.13 | 5.97 ± 0.15 | 0.43 | Cl 77%, Mn 20% |
| 260.65 | A | 262.44 | 258.87 | 8.12 ± 0.26 | 0.57 | Cl 68% |
| 263.06 | A | 264.93 | 261.26 | 8.36 ± 0.15 | 0.58 | Cl 79%, Mn 17% |
| 271.44 | A | 273.09 | 269.87 | 7.32 ± 0.10 | 0.49 | Cl 83% |
| 272.98 | A | 274.52 | 271.46 | 6.95 ± 0.18 | 0.47 | Cl 70%, Fe 26%; stretches Fe–Cl |
| 273.26 | A | 274.71 | 271.86 | 6.47 ± 0.11 | 0.43 | Cl 79%, Mn 17% |
| 275.58 | A | 276.77 | 274.41 | 5.36 ± 0.14 | 0.36 | Cl 83%; stretches Fe–Cl |
| 277.60 | A | 278.86 | 276.39 | 5.60 ± 0.09 | 0.37 | Cl 92% |
| 278.52 | A | 279.80 | 277.27 | 5.75 ± 0.15 | 0.38 | Cl 73%, Fe 23%; stretches Fe–Cl |
| 280.39 | A | 281.80 | 279.02 | 6.32 ± 0.13 | 0.41 | Cl 93% |
| 281.84 | A | 283.15 | 280.56 | 5.88 ± 0.13 | 0.38 | Cl 96%; stretches V–Cl |
| 282.91 | A | 284.13 | 281.73 | 5.45 ± 0.13 | 0.35 | Cl 92% |
| 283.17 | A | 284.64 | 281.77 | 6.53 ± 0.08 | 0.42 | Cl 94%; stretches V–Cl |
| 286.55 | A | 287.98 | 285.12 | 6.50 ± 0.21 | 0.42 | Cl 71% |
| 288.18 | A | 289.78 | 286.58 | 7.28 ± 0.27 | 0.46 | Cl 68% |
| 292.09 | A | 293.37 | 290.82 | 5.80 ± 0.16 | 0.36 | Cl 70%, Fe 15%; stretches Fe–Cl and V–Cl |
| 296.55 | A | 297.79 | 295.32 | 5.61 ± 0.15 | 0.35 | Cl 71%; stretches Fe–Cl and V–Cl |
| 301.72 | A | 302.93 | 300.53 | 5.46 ± 0.15 | 0.33 | Cl 54%, Fe 27%; stretches Fe–Cl |
| 303.59 | A | 304.74 | 302.45 | 5.21 ± 0.15 | 0.31 | Cl 52%, V 25%, Fe 19%; stretches V–Cl and Fe–Cl |
| 307.19 | A | 308.37 | 306.03 | 5.32 ± 0.17 | 0.32 | Cl 56%, Fe 35%; stretches Fe–Cl |
| 309.98 | A | 311.34 | 308.63 | 6.16 ± 0.19 | 0.36 | Cl 55%, Fe 29%; stretches Fe–Cl |
| 312.47 | A | 313.84 | 311.11 | 6.20 ± 0.21 | 0.36 | Cl 51%, Fe 25%, V 21%; stretches Fe–Cl and V–Cl |
| 318.60 | A | 319.94 | 317.29 | 6.03 ± 0.18 | 0.35 | Cl 50%, Fe 43%; stretches Fe–Cl |
| 319.34 | A | 320.57 | 318.10 | 5.62 ± 0.20 | 0.32 | Cl 45%, V 31%, Fe 22%; stretches V–Cl and Fe–Cl |
| 328.21 | A | 329.64 | 326.78 | 6.49 ± 0.21 | 0.36 | Cl 47%, V 28%, Fe 24%; stretches V–Cl and Fe–Cl |
| 332.68 | A | 333.96 | 331.42 | 5.78 ± 0.17 | 0.32 | V 45%, Cl 44%; stretches V–Cl |
| 333.76 | A | 335.20 | 332.33 | 6.52 ± 0.23 | 0.36 | V 47%, Cl 44%; stretches V–Cl |
| 339.64 | A | 341.01 | 338.26 | 6.26 ± 0.24 | 0.34 | V 48%, Cl 44%; stretches V–Cl |
| 343.22 | A | 344.72 | 341.68 | 6.90 ± 0.33 | 0.37 | V 54%, Cl 41%; stretches V–Cl |
| 345.31 | A | 346.54 | 344.10 | 5.55 ± 0.19 | 0.29 | V 51%, Cl 43%; stretches V–Cl |
| 350.44 | A | 351.34 | 349.53 | 4.13 ± 0.15 | 0.22 | V 52%, Cl 41%; stretches V–Cl |
| 355.73 | A | 357.12 | 354.36 | 6.27 ± 0.19 | 0.32 | V 56%, Cl 41%; stretches V–Cl |
| 358.28 | A | 359.81 | 356.76 | 6.95 ± 0.24 | 0.36 | V 55%, Cl 42%; stretches V–Cl |

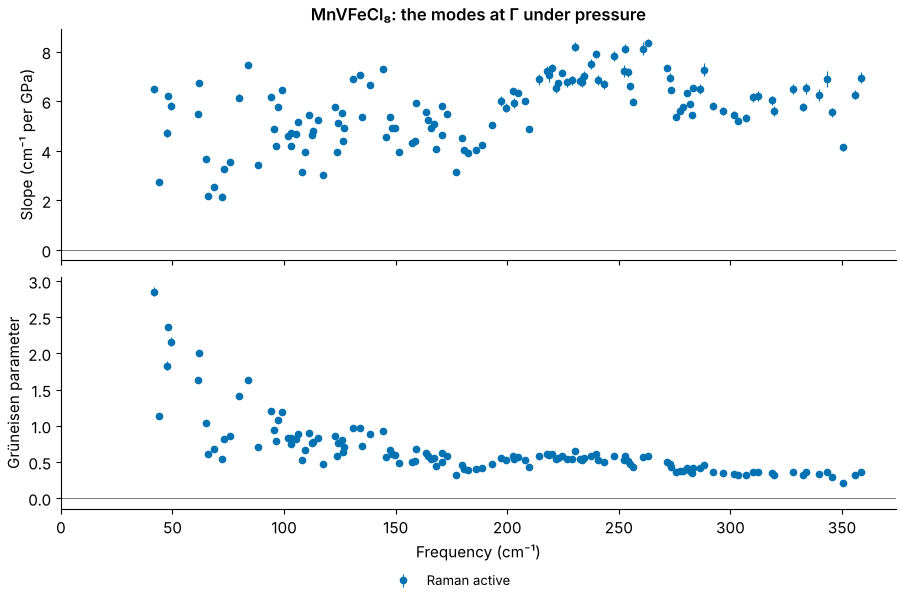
The slope with pressure (top) and the Grüneisen parameter (bottom) of each mode at Γ of ordering F3-11 (P1). An error bar is half the difference between the slopes from squeezing and from stretching.

The error bars are numerical, and rounded up. They leave out the functional's own error, which is usually the larger, and all effects of temperature.

```
Our DFT code, r²SCAN+rVV10+U with spin, the forces in the squeezed cell: 44 atoms (P1 at rest), 5×3×2 k-points, 500 eV, 12 s (median of 265 runs) on one NVIDIA H100 GPU
Our DFT code, r²SCAN+rVV10+U with spin, the forces in the stretched cell: 44 atoms (P1 at rest), 5×3×2 k-points, 500 eV, 12 s (median of 265 runs) on one NVIDIA H100 GPU
```

